# Simulated properties of Cs8Sr2Mn2HgPb3Br24, polymorph F2 (part 2 of 4)

The nominal charges in Cs8Sr2Mn2HgPb3Br24 are Cs +1, Sr +2, Mn +2, Hg +2, Pb +2 and Br -1. A structure search gave the polymorphs and their orderings their names. “The learned potential” is the interatomic potential of that search. PET-MAD and PET-OMat are open learned potentials, and are named wherever they're used. Our DFT code, like VASP, is a plane-wave DFT code. These logs supplement a report on the compound, whose other calculations supply the inputs that aren't derived here.

F2-1, one ordering of polymorph F2, as relaxed in r²SCAN+rVV10 with no U, in fractional coordinates:
P-1; a 7.994, b 13.966, c 13.980, α 69.8, β 90.0, γ 90.0
Cs 2i 0.997 0.863 0.361
Cs 2i 0.999 0.640 0.137
Cs 2i 0.501 0.616 0.614
Cs 2i 0.500 0.110 0.109
Sr 1e 0.500 0.500 0.000
Sr 1f 0.500 0.000 0.500
Mn 2i 0.500 0.753 0.247
Hg 1a 0.000 0.000 0.000
Pb 2i 0.000 0.754 0.754
Pb 1g 0.000 0.500 0.500
Br 2i 0.736 0.130 0.868
Br 2i 0.001 0.886 0.888
Br 2i 0.740 0.867 0.133
Br 2i 0.830 0.915 0.587
Br 2i 0.000 0.630 0.626
Br 2i 0.671 0.668 0.837
Br 2i 0.498 0.632 0.133
Br 2i 0.261 0.632 0.367
Br 2i 0.169 0.585 0.914
Br 2i 0.733 0.629 0.369
Br 2i 0.671 0.162 0.331
Br 2i 0.501 0.136 0.630
Cs has 10 Br at 3.70–4.07 Å; Sr has 6 Br at 2.97–3.05 Å; Mn has 6 Br at 2.64–2.71 Å; Hg has 6 Br at 2.59–2.97 Å; Pb has 6 Br at 2.89–3.04 Å.
By those neighbours, the Cs polyhedra share corners, edges and faces with one another and form a three-dimensional network; no two Sr share an anion; no two Mn share an anion; no two Hg share an anion; the Pb polyhedra share corners with one another and form isolated groups. All the bonds between cations and anions together form a three-dimensional network.

F2-6, an ordering of polymorph F2, as relaxed in r²SCAN+rVV10 with no U, in fractional coordinates:
P1; a 7.905, b 14.043, c 14.120, α 69.2, β 89.9, γ 89.7
Cs 0.006 0.626 0.143
Cs 0.995 0.872 0.356
Cs 0.490 0.386 0.362
Cs 0.492 0.618 0.612
Cs 0.991 0.131 0.618
Cs 0.013 0.369 0.884
Cs 0.507 0.880 0.888
Cs 0.509 0.118 0.134
Sr 0.496 0.007 0.498
Sr 0.999 0.750 0.750
Mn 0.500 0.250 0.750
Mn 0.000 0.249 0.251
Hg 0.500 0.750 0.249
Pb 0.505 0.493 0.002
Pb 0.006 0.016 0.994
Pb 0.994 0.484 0.506
Br 0.321 0.121 0.897
Br 0.011 0.133 0.135
Br 0.242 0.860 0.134
Br 0.189 0.392 0.115
Br 0.990 0.365 0.367
Br 0.283 0.162 0.343
Br 0.734 0.885 0.117
Br 0.498 0.875 0.369
Br 0.757 0.638 0.363
Br 0.810 0.107 0.387
Br 0.488 0.124 0.643
Br 0.670 0.840 0.660
Br 0.265 0.616 0.382
Br 0.985 0.609 0.635
Br 0.215 0.341 0.659
Br 0.168 0.907 0.578
Br 0.012 0.891 0.865
Br 0.328 0.658 0.841
Br 0.679 0.379 0.601
Br 0.514 0.377 0.856
Br 0.785 0.160 0.841
Br 0.828 0.591 0.923
Br 0.503 0.625 0.127
Br 0.719 0.338 0.158
Cs has 9 or 10 Br at 3.60–4.35 Å (uncounted ones from 4.34); Sr has 6 Br at 2.96–3.03 Å; Mn has 6 Br at 2.64–2.71 Å; Hg has 6 Br at 2.72–2.86 Å; Pb has 6 Br at 2.94–3.05 Å.
By those neighbours, the Cs polyhedra share corners, edges and faces with one another and form a three-dimensional network; the Sr polyhedra share corners with one another and form chains; no two Mn share an anion; no two Hg share an anion; no two Pb share an anion. All the bonds between cations and anions together form a three-dimensional network.

F2-60, an ordering of polymorph F2, as relaxed in r²SCAN+rVV10 with no U, in fractional coordinates:
P1; a 7.894, b 14.040, c 14.124, α 69.4, β 90.0, γ 89.7
Cs 0.993 0.869 0.361
Cs 0.991 0.631 0.109
Cs 0.515 0.618 0.636
Cs 0.483 0.379 0.365
Cs 0.008 0.366 0.891
Cs 0.008 0.134 0.639
Cs 0.492 0.128 0.104
Cs 0.510 0.877 0.893
Sr 0.491 0.734 0.255
Sr 0.500 0.999 0.500
Mn 0.499 0.501 0.999
Mn 0.997 0.501 0.499
Hg 0.999 0.000 0.999
Pb 0.505 0.267 0.743
Pb 0.007 0.746 0.749
Pb 0.992 0.255 0.251
Br 0.740 0.111 0.886
Br 0.006 0.877 0.878
Br 0.771 0.860 0.133
Br 0.833 0.912 0.590
Br 0.014 0.632 0.602
Br 0.697 0.641 0.867
Br 0.263 0.893 0.112
Br 0.486 0.618 0.115
Br 0.177 0.625 0.349
Br 0.223 0.590 0.901
Br 0.512 0.384 0.884
Br 0.301 0.361 0.132
Br 0.713 0.588 0.408
Br 0.981 0.368 0.397
Br 0.822 0.374 0.651
Br 0.774 0.409 0.097
Br 0.994 0.123 0.123
Br 0.668 0.156 0.327
Br 0.284 0.411 0.590
Br 0.514 0.143 0.613
Br 0.232 0.138 0.867
Br 0.170 0.090 0.410
Br 0.487 0.857 0.388
Br 0.333 0.842 0.673
Cs has 9 or 10 Br at 3.59–4.37 Å (uncounted ones from 4.38); Sr has 6 Br at 2.96–3.01 Å; Mn has 6 Br at 2.64–2.73 Å; Hg has 6 Br at 2.72–2.85 Å; Pb has 6 Br at 2.93–3.04 Å.
By those neighbours, the Cs polyhedra share corners, edges and faces with one another and form a three-dimensional network; the Sr polyhedra share corners with one another and form isolated groups; no two Mn share an anion; no two Hg share an anion; no two Pb share an anion. All the bonds between cations and anions together form a three-dimensional network.

A calculation below may use another cell or other axes, or relax the structure again.

## Isotope shifts of the vibrations: polymorph F2 of Cs8Sr2Mn2HgPb3Br24

### Ordering F2-1 (P-1)

It stands for 65% of the polymorph at 300 K. Its modes are its own, so what follows isn't averaged with other orderings.

The modes are from r²SCAN+rVV10 with a Hubbard U of 2.55 eV on Mn, in our DFT code. The log of the vibrations tells of the spins and the U.

Changing an isotope changes the masses and leaves the force constants alone, so the shifts show which atoms each line belongs to. The dynamical matrix was built again from the force constants that were calculated for the vibrations at Γ, with each of the elements below in turn given another mass, and modes were paired by the overlap of their eigenvectors. A star marks a pair whose squared overlap is under 0.7, where the new mass mixes neighbouring modes and the shift means little. The masses are physical constants.

| Element | Usual mass (amu) | Substituted mass (amu) |
| --- | --- | --- |
| Br | 79.904 | 80.916 |
| Sr | 87.620 | 85.909 |

| cm⁻¹ | Symmetry | Br's share (%), and shift with ⁸¹Br (cm⁻¹) | Sr's share (%), and shift with ⁸⁶Sr (cm⁻¹) |
| --- | --- | --- | --- |
| 13.9 | Ag | 88, -0.08 | 0, 0.00 |
| 14.4 | Ag | 88, -0.08 | 0, 0.00 |
| 24.1 | Au | 59, -0.09 | 1, 0.00 |
| 24.7 | Au | 66, -0.10 | 5, 0.01 |
| 25.1 | Ag | 55, -0.09 | 0, 0.00 |
| 25.2 | Au | 49, -0.08 | 4, 0.01 |
| 25.9 | Au | 50, -0.08 | 3, 0.01 |
| 28.2 | Ag | 51, -0.09 | 0, 0.00 |
| 28.7 | Au | 63, -0.12 | 2, 0.00 |
| 29.4 | Ag | 52, -0.10 | 0, 0.00 |
| 29.9 | Au | 47, -0.09 | 0, 0.00 |
| 30.2 | Au | 45, -0.09 | 0, 0.00 |
| 31.4 | Au | 55, -0.11 | 5, 0.02 |
| 31.5 | Ag | 25, -0.05 | 0, 0.00 |
| 31.6 | Ag | 28, -0.05 | 0, 0.00 |
| 32.3 | Ag | 18, -0.04 | 0, 0.00 |
| 33.0 | Au | 57, -0.12 | 0, 0.00 |
| 33.9 | Ag | 22, -0.05 | 0, 0.00 |
| 34.1 | Ag | 54, -0.12 | 0, 0.00 |
| 34.3 | Au | 16, -0.03 | 4, 0.01 |
| 34.6 | Au | 17, -0.04 | 5, 0.02 |
| 35.2 | Ag | 88, -0.19 | 0, 0.00 |
| 36.2 | Au | 37, -0.08 | 2, 0.01 |
| 37.3 | Au | 35, -0.08 | 3, 0.01 |
| 37.5 | Ag | 79, -0.18 | 0, 0.00 |
| 38.6 | Au | 27, -0.07 | 7, 0.02 |
| 39.6 | Au | 25, -0.06 | 5, 0.02 |
| 39.7 | Au | 45, -0.11 | 1, 0.00 |
| 41.5 | Ag | 35, -0.09 | 0, 0.00 |
| 41.9 | Ag | 29, -0.08 | 0, 0.00 |
| 43.6 | Au | 74, -0.20 | 1, 0.00 |
| 43.9 | Ag | 54, -0.15 | 0, 0.00 |
| 44.0 | Au | 67, -0.18 | 1, 0.00 |
| 45.0 | Ag | 69, -0.20 | 0, 0.00 |
| 47.2 | Au | 63, -0.19 | 1, 0.00 |
| 47.6 | Ag | 87, -0.26 | 0, 0.00 |
| 47.6 | Au | 49, -0.14 | 1, 0.01 |
| 48.2 | Au | 71, -0.22 | 0, 0.00 |
| 48.3 | Ag | 69, -0.21 | 0, 0.00 |
| 49.2 | Au | 60, -0.19 | 0, 0.00 |
| 49.8 | Ag | 39, -0.12 | 0, 0.00 |
| 50.4 | Ag | 8, -0.03 | 0, 0.00 |
| 51.1 | Ag | 69, -0.22 | 0, 0.00 |
| 51.2 | Au | 64, -0.21 | 0, 0.00 |
| 54.0 | Au | 55, -0.19 | 3, 0.02 |
| 54.1 | Au | 56, -0.19 | 3, 0.02 |
| 55.0 | Au | 41, -0.14 | 15, 0.08 |
| 55.5 | Au | 43, -0.15 | 7, 0.04 |
| 55.7 | Ag | 50, -0.18 | 0, 0.00 |
| 56.2 | Ag | 59, -0.22 | 0, 0.00 |
| 57.0 | Ag | 50, -0.17 | 0, 0.00 |
| 58.2 | Au | 66, -0.24 | 1, 0.00 |
| 59.0 | Au | 68, -0.25 | 1, 0.00 |
| 59.9 | Ag | 85, -0.32 | 0, 0.00 |
| 60.1 | Ag | 78, -0.29 | 0, 0.00 |
| 60.7 | Au | 92, -0.36 | 0, 0.00 |
| 60.7 | Au | 83, -0.30 | 1, 0.00 |
| 61.1 | Ag | 79, -0.30 | 0, 0.00 |
| 63.1 | Au | 65, -0.26 | 0, 0.00 |
| 64.7 | Au | 70, -0.28 | 1, 0.01 |
| 65.2 | Au | 57, -0.24 | 10, 0.06 |
| 65.5 | Au | 49, -0.20 | 0, 0.00 |
| 65.5 | Ag | 61, -0.25 | 0, 0.00 |
| 66.2 | Au | 55, -0.23 | 1, 0.00 |
| 66.6 | Ag | 95, -0.40 | 0, 0.00 |
| 67.9 | Au | 37, -0.16 | 6, 0.04 |
| 68.2 | Ag | 74, -0.31 | 0, 0.00 |
| 69.8 | Ag | 68, -0.30 | 0, 0.00 |
| 73.1 | Au | 49, -0.24 | 7, 0.04 |
| 73.2 | Au | 65, -0.29 | 17, 0.13 |
| 73.3 | Ag | 39, -0.18 | 0, 0.00 |
| 75.3 | Au | 98, -0.46 | 0, 0.00 |
| 76.3 | Ag | 47, -0.23 | 0, 0.00 |
| 76.7 | Ag | 80, -0.38 | 0, 0.00 |
| 77.7 | Ag | 96, -0.47 | 0, 0.00 |
| 78.0 | Ag | 95, -0.46 | 0, 0.00 |
| 80.0 | Au | 90, -0.45 | 7, 0.05 |
| 80.7 | Au | 85, -0.43 | 0, 0.00 |
| 84.5 | Ag | 93, -0.49 | 0, 0.00 |
| 88.9 | Ag | 99, -0.55 | 0, 0.00 |
| 89.6 | Au | 54, -0.31 | 35, 0.31 |
| 91.2 | Ag | 75, -0.43 | 0, 0.00 |
| 96.0 | Au | 14, -0.09 | 2, 0.02 |
| 96.1 | Ag | 90, -0.54 | 0, 0.00 |
| 98.9 | Au | 87, -0.54 | 0, 0.00 |
| 100.3 | Au | 59, -0.37 | 37, 0.36 |
| 100.9 | Ag | 93, -0.59 | 0, 0.00 |
| 107.0 | Ag | 62, -0.42 | 0, 0.00 |
| 107.5 | Au | 70, -0.47 | 28, 0.29 |
| 108.0 | Au | 43, -0.29 | 14, 0.14 |
| 108.1 | Au | 43, -0.29 | 14, 0.14 |
| 118.4 | Au | 64, -0.48 | 2, 0.03 |
| 118.7 | Au | 64, -0.48 | 1, 0.01 |
| 119.8 | Ag | 75, -0.57 | 0, 0.00 |
| 121.4 | Ag | 85, -0.65 | 0, 0.00 |
| 122.0 | Ag | 71, -0.55 | 0, 0.00 |
| 123.4 | Au | 62, -0.48 | 30, 0.38 |
| 126.8 | Au | 79, -0.63 | 4, 0.05 |
| 133.7 | Ag | 78, -0.65 | 0, 0.00 |
| 137.3 | Ag | 100, -0.86 | 0, 0.00 |
| 138.5 | Ag | 72, -0.63 | 0, 0.00 |
| 142.3 | Au | 26, -0.24 | 55, 0.78 |
| 156.5 | Au | 31, -0.30 | 7, 0.06 |
| 156.6 | Au | 37, -0.36 | 59, 0.96 |
| 156.7 | Ag | 99, -0.98 | 0, 0.00 |
| 156.9 | Au | 37, -0.37 | 62, 0.97 |
| 157.2 | Ag | 38, -0.37 | 0, 0.00 |
| 158.8 | Au | 28, -0.27 | 0, 0.01 |
| 160.6 | Au | 41, -0.40 | 0, 0.00 |
| 162.2 | Ag | 98, -1.00 | 0, 0.00 |
| 167.1 | Au | 51, -0.53 | 49, 0.81 |
| 171.6 | Ag | 99, -1.07 | 0, 0.00 |
| 173.6 | Au | 78, -0.84 | 12, 0.22 |
| 177.0 | Ag | 53, -0.59 | 0, 0.00 |
| 177.1 | Au | 58, -0.65 | 31, 0.53 |
| 189.9 | Ag | 55, -0.65 | 0, 0.00 |
| 194.3 | Au | 67, -0.81 | 13, 0.26 |

For a small change of mass, or a mode that the element dominates, and unless the mode mixes with a near one of its own symmetry, a shift is close to ω[√(1 − s(1 − m/m′)) − 1], where m and m′ are the two masses and s is the element's share of the kinetic energy. That is exact for a diatomic molecule, and for any mode to first order in the change of mass. For the mode at 172 cm⁻¹ (Ag) with ⁸¹Br that is 171.6 × [√(1 − 0.992 × 0.0125) − 1] = -1.07 cm⁻¹, against -1.07 from the whole matrix. The shifts are harmonic, and leave out the change of volume and the disorder of a mixture of isotopes.

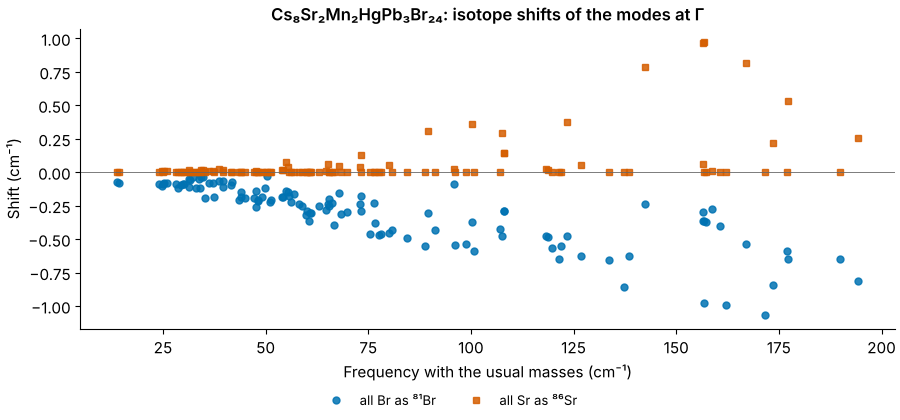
How far each real mode at Γ of ordering F2-1 (P-1) moves when all atoms of one element are given another isotope's mass.

### Ordering F2-6 (P1)

It stands for 18% of the polymorph at 300 K. Its modes are its own, so what follows isn't averaged with other orderings.

The modes are from r²SCAN+rVV10 with a Hubbard U of 2.55 eV on Mn, in our DFT code. The log of the vibrations tells of the spins and the U.

Changing an isotope changes the masses and leaves the force constants alone, so the shifts show which atoms each line belongs to. The dynamical matrix was built again from the force constants that were calculated for the vibrations at Γ, with each of the elements below in turn given another mass, and modes were paired by the overlap of their eigenvectors. A star marks a pair whose squared overlap is under 0.7, where the new mass mixes neighbouring modes and the shift means little. The masses are physical constants.

| Element | Usual mass (amu) | Substituted mass (amu) |
| --- | --- | --- |
| Br | 79.904 | 80.916 |
| Sr | 87.620 | 85.909 |

| cm⁻¹ | Symmetry | Br's share (%), and shift with ⁸¹Br (cm⁻¹) | Sr's share (%), and shift with ⁸⁶Sr (cm⁻¹) |
| --- | --- | --- | --- |
| 7.8 | A | 61, -0.03 | 1, 0.00 |
| 16.2 | A | 64, -0.07 | 1, 0.00 |
| 17.6 | A | 68, -0.08 | 1, 0.00 |
| 18.3 | A | 87, -0.10 | 0, 0.00 |
| 19.1 | A | 61, -0.07 | 3, 0.01 |
| 21.6 | A | 66, -0.09 | 1, 0.00 |
| 22.1 | A | 59, -0.08 | 2, 0.00 |
| 22.7 | A | 49, -0.07 | 2, 0.01 |
| 24.0 | A | 52, -0.08 | 1, 0.00 |
| 25.0 | A | 44, -0.07 | 1, 0.00 |
| 25.8 | A | 41, -0.07 | 0, 0.00 |
| 27.0 | A | 62, -0.11 | 1, 0.00 |
| 29.4 | A | 43, -0.08 | 1, 0.00 |
| 29.9 | A | 37, -0.07 | 0, 0.00 |
| 31.0 | A | 45, -0.09 | 0, 0.00 |
| 33.2 | A | 44, -0.09 | 0, 0.00 |
| 34.4 | A | 21, -0.05 | 2, 0.01 |
| 34.6 | A | 29, -0.06 | 1, 0.00 |
| 35.1 | A | 55, -0.13 | 1, 0.00 |
| 35.5 | A | 52, -0.11 | 1, 0.00 |
| 36.0 | A | 32, -0.07 | 1, 0.00 |
| 36.6 | A | 32, -0.08 | 3, 0.01 |
| 37.1 | A | 42, -0.10 | 0, 0.00 |
| 37.8 | A | 55, -0.13 | 2, 0.01 |
| 38.2 | A | 51, -0.12 | 1, 0.00 |
| 39.2 | A | 43, -0.11 | 2, 0.01 |
| 39.7 | A | 31, -0.08 | 3, 0.01 |
| 40.6 | A | 18, -0.04 | 0, 0.00 |
| 41.5 | A | 36, -0.10 | 4, 0.01 |
| 41.9 | A | 38, -0.11 | 4, 0.02 |
| 42.0 | A | 65, -0.15 | 3, 0.01 |
| 42.5 | A | 34, -0.09 | 5, 0.02 |
| 44.0 | A | 30, -0.09 | 5, 0.02 |
| 45.8 | A | 76, -0.22 | 0, 0.00 |
| 46.1 | A | 71, -0.20 | 2, 0.01 |
| 47.7 | A | 66, -0.20 | 0, 0.00 |
| 48.0 | A | 67, -0.20 | 1, 0.01 |
| 48.3 | A | 70, -0.21 | 1, 0.00 |
| 49.0 | A | 42, -0.13 | 1, 0.00 |
| 49.5 | A | 73, -0.23 | 1, 0.00 |
| 50.4 | A | 63, -0.20 | 0, 0.00 |
| 50.8 | A | 70, -0.22 | 1, 0.01 |
| 51.4 | A | 47, -0.15 | 0, 0.00 |
| 52.0 | A | 76, -0.25 | 1, 0.00 |
| 52.5 | A | 75, -0.25 | 1, 0.00 |
| 53.4 | A | 72, -0.24 | 0, 0.00 |
| 54.2 | A | 75, -0.25 | 1, 0.00 |
| 54.5 | A | 74, -0.25 | 2, 0.01 |
| 55.8 | A | 66, -0.23 | 1, 0.01 |
| 56.2 | A | 57, -0.20 | 2, 0.01 |
| 57.8 | A | 82, -0.30 | 1, 0.00 |
| 58.9 | A | 76, -0.28 | 2, 0.01 |
| 60.1 | A | 70, -0.27 | 1, 0.00 |
| 61.3 | A | 47, -0.18 | 0, 0.00 |
| 61.8 | A | 69, -0.27 | 1, 0.01 |
| 62.4 | A | 70, -0.28 | 2, 0.01 |
| 63.1 | A | 82, -0.32 | 1, 0.00 |
| 64.6 | A | 59, -0.25 | 2, 0.01 |
| 64.9 | A | 73, -0.29 | 2, 0.01 |
| 65.6 | A | 74, -0.31 | 0, 0.00 |
| 65.9 | A | 47, -0.19 | 1, 0.01 |
| 66.5 | A | 55, -0.23 | 2, 0.01 |
| 66.8 | A | 66, -0.27 | 2, 0.01 |
| 67.1 | A | 71, -0.30 | 2, 0.01 |
| 67.3 | A | 66, -0.28 | 1, 0.01 |
| 68.0 | A | 65, -0.28 | 8, 0.06 |
| 69.2 | A | 72, -0.31 | 4, 0.03 |
| 70.5 | A | 54, -0.24 | 2, 0.01 |
| 71.5 | A | 51, -0.23 | 4, 0.03 |
| 73.0 | A | 58, -0.27 | 3, 0.02 |
| 73.5 | A | 78, -0.36 | 1, 0.01 |
| 74.5 | A | 64, -0.30 | 0, 0.00 |
| 75.0 | A | 81, -0.38 | 0, 0.00 |
| 75.4 | A | 81, -0.38 | 2, 0.01 |
| 77.1 | A | 89, -0.43 | 0, 0.00 |
| 78.7 | A | 85, -0.43 | 1, 0.01 |
| 78.9 | A | 49, -0.25 | 3, 0.03 |
| 79.5 | A | 35, -0.16 | 1, 0.01 |
| 81.4 | A | 90, -0.46 | 1, 0.00 |
| 82.5 | A | 79, -0.41 | 8, 0.06 |
| 84.2 | A | 30, -0.16 | 1, 0.01 |
| 85.7 | A | 72, -0.39 | 2, 0.02 |
| 86.4 | A | 62, -0.34 | 5, 0.04 |
| 88.5 | A | 70, -0.39 | 9, 0.08 |
| 91.9 | A | 62, -0.36 | 14, 0.13 |
| 94.7 | A | 62, -0.37 | 17, 0.15 |
| 101.3 | A | 65, -0.42 | 17, 0.17 |
| 104.8 | A | 39, -0.26 | 35, 0.36 |
| 105.9 | A | 77, -0.51 | 8, 0.08 |
| 108.6 | A | 71, -0.48 | 9, 0.10 |
| 110.4 | A | 76, -0.53 | 4, 0.04 |
| 121.3 | A | 59, -0.45 | 2, 0.02 |
| 121.7 | A | 88, -0.70 | 1, 0.01 |
| 121.8 | A | 60, -0.44 | 4, 0.05 |
| 123.4 | A | 64, -0.50 | 1, 0.01 |
| 124.5 | A | 58, -0.38* | 8, 0.08 |
| 124.7 | A | 90, -0.77* | 2, 0.04 |
| 130.7 | A | 91, -0.74 | 4, 0.05 |
| 137.4 | A | 78, -0.68 | 1, 0.01 |
| 138.5 | A | 51, -0.45 | 35, 0.47 |
| 140.4 | A | 63, -0.55 | 31, 0.44 |
| 145.0 | A | 60, -0.55 | 0, 0.01 |
| 146.3 | A | 46, -0.42 | 5, 0.07 |
| 149.2 | A | 28, -0.25 | 22, 0.32 |
| 150.6 | A | 27, -0.26 | 51, 0.76 |
| 152.7 | A | 84, -0.79 | 7, 0.10 |
| 157.3 | A | 54, -0.53 | 19, 0.31 |
| 164.1 | A | 92, -0.95 | 6, 0.08 |
| 165.4 | A | 51, -0.53 | 15, 0.26 |
| 166.1 | A | 53, -0.55 | 16, 0.26 |
| 168.5 | A | 51, -0.54 | 38, 0.64 |
| 171.2 | A | 93, -1.01 | 4, 0.07 |
| 172.4 | A | 44, -0.47 | 8, 0.15 |
| 174.4 | A | 87, -0.95 | 7, 0.12 |
| 180.4 | A | 65, -0.73 | 29, 0.52 |
| 188.8 | A | 51, -0.60 | 21, 0.39 |
| 195.4 | A | 52, -0.64 | 5, 0.10 |

For a small change of mass, or a mode that the element dominates, and unless the mode mixes with a near one of its own symmetry, a shift is close to ω[√(1 − s(1 − m/m′)) − 1], where m and m′ are the two masses and s is the element's share of the kinetic energy. That is exact for a diatomic molecule, and for any mode to first order in the change of mass. For the mode at 171 cm⁻¹ (A) with ⁸¹Br that is 171.2 × [√(1 − 0.935 × 0.0125) − 1] = -1.00 cm⁻¹, against -1.01 from the whole matrix. The shifts are harmonic, and leave out the change of volume and the disorder of a mixture of isotopes.

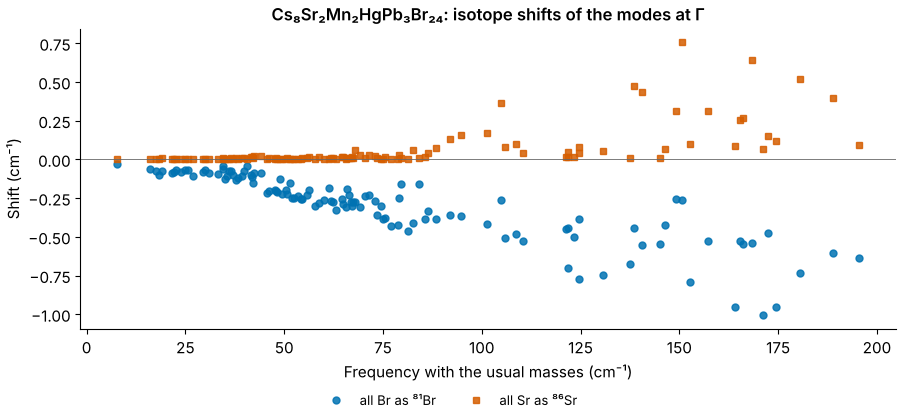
How far each real mode at Γ of ordering F2-6 (P1) moves when all atoms of one element are given another isotope's mass.

### Ordering F2-60 (P1)

It stands for 15% of the polymorph at 300 K. Its modes are its own, so what follows isn't averaged with other orderings.

The modes are from r²SCAN+rVV10 with a Hubbard U of 2.91 eV on Mn, in our DFT code. The log of the vibrations tells of the spins and the U.

Changing an isotope changes the masses and leaves the force constants alone, so the shifts show which atoms each line belongs to. The dynamical matrix was built again from the force constants that were calculated for the vibrations at Γ, with each of the elements below in turn given another mass, and modes were paired by the overlap of their eigenvectors. A star marks a pair whose squared overlap is under 0.7, where the new mass mixes neighbouring modes and the shift means little. The masses are physical constants.

| Element | Usual mass (amu) | Substituted mass (amu) |
| --- | --- | --- |
| Br | 79.904 | 80.916 |
| Sr | 87.620 | 85.909 |

| cm⁻¹ | Symmetry | Br's share (%), and shift with ⁸¹Br (cm⁻¹) | Sr's share (%), and shift with ⁸⁶Sr (cm⁻¹) |
| --- | --- | --- | --- |
| 12.4 | A | 59, -0.05 | 2, 0.00 |
| 14.8 | A | 61, -0.06 | 0, 0.00 |
| 16.7 | A | 58, -0.06 | 2, 0.00 |
| 17.7 | A | 57, -0.06 | 2, 0.00 |
| 21.1 | A | 52, -0.07 | 2, 0.00 |
| 21.5 | A | 83, -0.11 | 0, 0.00 |
| 21.8 | A | 49, -0.07 | 2, 0.00 |
| 23.1 | A | 65, -0.10 | 0, 0.00 |
| 23.8 | A | 69, -0.10 | 1, 0.00 |
| 25.7 | A | 39, -0.06 | 0, 0.00 |
| 26.0 | A | 46, -0.08 | 1, 0.00 |
| 27.9 | A | 50, -0.09 | 0, 0.00 |
| 29.0 | A | 42, -0.08 | 1, 0.00 |
| 30.9 | A | 43, -0.08 | 0, 0.00 |
| 31.9 | A | 38, -0.08 | 0, 0.00 |
| 33.5 | A | 46, -0.10 | 0, 0.00 |
| 34.0 | A | 27, -0.06 | 1, 0.00 |
| 34.6 | A | 30, -0.07 | 1, 0.00 |
| 35.0 | A | 25, -0.06 | 2, 0.01 |
| 36.3 | A | 42, -0.10 | 1, 0.01 |
| 36.4 | A | 33, -0.08 | 3, 0.01 |
| 36.6 | A | 71, -0.15 | 1, 0.00 |
| 37.2 | A | 39, -0.09 | 2, 0.01 |
| 38.2 | A | 69, -0.17 | 0, 0.00 |
| 38.6 | A | 42, -0.10 | 3, 0.01 |
| 39.4 | A | 39, -0.10 | 4, 0.01 |
| 40.4 | A | 41, -0.10 | 0, 0.00 |
| 41.2 | A | 21, -0.06 | 4, 0.01 |
| 41.5 | A | 25, -0.07 | 1, 0.00 |
| 42.1 | A | 38, -0.11 | 3, 0.01 |
| 42.4 | A | 66, -0.16 | 1, 0.00 |
| 42.9 | A | 44, -0.12 | 0, 0.00 |
| 45.6 | A | 73, -0.21 | 1, 0.01 |
| 46.4 | A | 69, -0.20 | 2, 0.01 |
| 47.2 | A | 47, -0.14 | 8, 0.04 |
| 48.2 | A | 61, -0.19 | 1, 0.01 |
| 48.7 | A | 69, -0.21 | 1, 0.01 |
| 49.1 | A | 64, -0.20 | 1, 0.00 |
| 49.7 | A | 72, -0.22 | 2, 0.01 |
| 50.0 | A | 56, -0.17 | 1, 0.00 |
| 50.7 | A | 77, -0.24 | 1, 0.00 |
| 52.0 | A | 56, -0.18 | 0, 0.00 |
| 53.2 | A | 62, -0.21 | 1, 0.00 |
| 53.2 | A | 66, -0.22 | 1, 0.01 |
| 53.9 | A | 74, -0.25 | 1, 0.00 |
| 54.7 | A | 71, -0.24 | 1, 0.01 |
| 54.8 | A | 72, -0.25 | 1, 0.01 |
| 55.8 | A | 41, -0.14 | 0, 0.00 |
| 56.3 | A | 70, -0.25 | 1, 0.00 |
| 57.2 | A | 73, -0.26 | 1, 0.00 |
| 57.9 | A | 76, -0.28 | 0, 0.00 |
| 59.2 | A | 66, -0.25 | 1, 0.01 |
| 59.6 | A | 63, -0.23 | 1, 0.01 |
| 60.4 | A | 50, -0.19 | 1, 0.00 |
| 62.0 | A | 69, -0.27 | 0, 0.00 |
| 63.3 | A | 75, -0.30 | 1, 0.00 |
| 64.1 | A | 65, -0.27 | 1, 0.00 |
| 64.4 | A | 64, -0.26 | 1, 0.00 |
| 65.8 | A | 79, -0.33 | 1, 0.01 |
| 66.3 | A | 54, -0.23 | 1, 0.01 |
| 66.8 | A | 59, -0.25 | 3, 0.02 |
| 67.3 | A | 70, -0.29 | 0, 0.00 |
| 67.9 | A | 58, -0.25 | 5, 0.03 |
| 68.6 | A | 68, -0.29 | 1, 0.00 |
| 69.3 | A | 71, -0.31 | 2, 0.01 |
| 69.8 | A | 75, -0.33 | 1, 0.01 |
| 69.9 | A | 59, -0.26 | 2, 0.02 |
| 71.9 | A | 58, -0.26 | 3, 0.02 |
| 72.7 | A | 67, -0.31 | 1, 0.00 |
| 74.2 | A | 66, -0.31 | 4, 0.03 |
| 75.0 | A | 79, -0.37 | 1, 0.01 |
| 76.1 | A | 66, -0.32 | 1, 0.01 |
| 76.6 | A | 71, -0.35 | 6, 0.04 |
| 76.7 | A | 80, -0.38 | 1, 0.01 |
| 77.7 | A | 57, -0.27 | 1, 0.01 |
| 78.6 | A | 81, -0.40 | 3, 0.02 |
| 79.1 | A | 67, -0.33 | 8, 0.07 |
| 79.9 | A | 56, -0.27 | 2, 0.02 |
| 81.8 | A | 71, -0.36 | 8, 0.06 |
| 84.3 | A | 59, -0.33 | 3, 0.03 |
| 85.0 | A | 70, -0.36 | 5, 0.05 |
| 85.8 | A | 78, -0.42 | 1, 0.01 |
| 86.2 | A | 79, -0.42 | 1, 0.01 |
| 89.2 | A | 69, -0.38 | 4, 0.03 |
| 97.0 | A | 49, -0.30 | 26, 0.25 |
| 101.1 | A | 53, -0.35 | 23, 0.20 |
| 101.2 | A | 61, -0.37 | 16, 0.20 |
| 102.8 | A | 84, -0.54 | 4, 0.04 |
| 105.2 | A | 59, -0.39 | 20, 0.21 |
| 108.2 | A | 59, -0.40 | 20, 0.21 |
| 110.8 | A | 87, -0.61 | 1, 0.01 |
| 112.1 | A | 71, -0.50 | 3, 0.03 |
| 113.1 | A | 72, -0.51 | 3, 0.04 |
| 117.3 | A | 48, -0.38 | 0, 0.00 |
| 117.7 | A | 51, -0.36 | 1, 0.01 |
| 120.6 | A | 93, -0.70 | 0, 0.00 |
| 122.6 | A | 92, -0.71 | 0, 0.00 |
| 132.2 | A | 65, -0.55 | 9, 0.12 |
| 135.1 | A | 95, -0.81 | 0, 0.00 |
| 138.2 | A | 44, -0.38 | 25, 0.34 |
| 141.2 | A | 60, -0.53 | 2, 0.03 |
| 144.6 | A | 34, -0.32 | 39, 0.55 |
| 148.7 | A | 65, -0.61 | 13, 0.19 |
| 151.8 | A | 41, -0.48 | 19, 0.26 |
| 152.5 | A | 76, -0.65 | 8, 0.14 |
| 156.8 | A | 40, -0.40 | 39, 0.44* |
| 157.3 | A | 54, -0.51 | 13, 0.36* |
| 159.4 | A | 58, -0.58 | 28, 0.46 |
| 164.5 | A | 88, -0.92 | 5, 0.09 |
| 167.3 | A | 62, -0.64 | 17, 0.29 |
| 168.9 | A | 45, -0.47 | 21, 0.35 |
| 170.3 | A | 98, -1.04 | 1, 0.02 |
| 174.9 | A | 49, -0.54 | 8, 0.15 |
| 182.3 | A | 62, -0.71 | 32, 0.58 |
| 183.2 | A | 68, -0.78 | 28, 0.51 |
| 190.4 | A | 51, -0.61 | 16, 0.32 |
| 196.2 | A | 49, -0.60 | 5, 0.11 |

For a small change of mass, or a mode that the element dominates, and unless the mode mixes with a near one of its own symmetry, a shift is close to ω[√(1 − s(1 − m/m′)) − 1], where m and m′ are the two masses and s is the element's share of the kinetic energy. That is exact for a diatomic molecule, and for any mode to first order in the change of mass. For the mode at 170 cm⁻¹ (A) with ⁸¹Br that is 170.3 × [√(1 − 0.981 × 0.0125) − 1] = -1.05 cm⁻¹, against -1.04 from the whole matrix. The shifts are harmonic, and leave out the change of volume and the disorder of a mixture of isotopes.

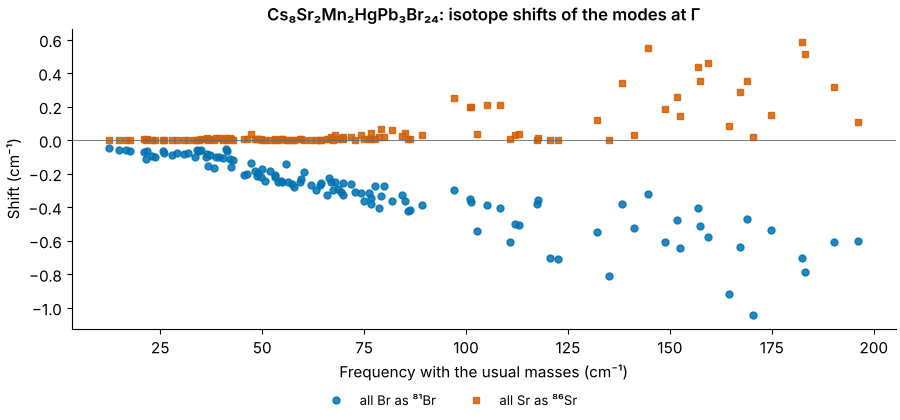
How far each real mode at Γ of ordering F2-60 (P1) moves when all atoms of one element are given another isotope's mass.

## The vibrations under pressure: polymorph F2 of Cs8Sr2Mn2HgPb3Br24

### Ordering F2-1 (P-1)

It stands for 65% of the polymorph at 300 K. Its modes are its own, so what follows isn't averaged with other orderings.

The modes are from r²SCAN+rVV10 with a Hubbard U of 2.55 eV on Mn, in our DFT code. The log of the vibrations tells of the spins and the U.

Pressure shortens bonds and usually raises their frequencies, and a mode that falls instead may point to a coming distortion. The elastic constants and the atoms' shifts under strain, from strained cells, gave the cell and the atoms for a small pressure of each sign. Each of those cells then had its force constants calculated as the relaxed one had, by displacements of 0.015 Å in r²SCAN+rVV10 with a Hubbard U of 2.55 eV on Mn, in our DFT code.

### The squeezed cell

Its vectors, as rows in Å, are:

```
 7.9491   0.0024  -0.0016
 0.0052  13.9467   0.0312
 0.0067   4.8454  13.0760
```

It returned this stress in GPa, positive in tension:

```
-0.2933   0.0003   0.0006
 0.0003  -0.2955  -0.0007
 0.0006  -0.0007  -0.2947
```

So its pressure is +0.2915 GPa from the relaxed cell's 0.0030, at a volume -1.20% from it. The largest force left on an atom is 4.8 meV/Å. Its displaced cells returned these forces in eV/Å, with the shifts in Å:

```
at rest
Mn1 0.00001 0.00202 -0.00354
Mn2 -0.00001 -0.00202 0.00354
Br1 -0.00152 0.00163 -0.00195
Br2 -0.00019 0.00024 -0.00048
Br3 -0.00086 -0.00161 0.00209
Br4 -0.00050 -0.00046 0.00077
Br5 -0.00004 0.00341 0.00333
Br6 0.00121 0.00023 0.00063
Br7 0.00152 -0.00163 0.00195
Br8 0.00006 -0.00138 0.00062
Br9 0.00078 0.00090 -0.00054
Br10 0.00048 0.00135 -0.00076
Br11 -0.00006 0.00138 -0.00062
Br12 -0.00121 -0.00023 -0.00063
Br13 -0.00064 0.00034 0.00009
Br14 0.00004 -0.00341 -0.00333
Br15 -0.00078 -0.00090 0.00054
Br16 -0.00048 -0.00135 0.00076
Br17 0.00019 -0.00024 0.00048
Br18 0.00109 -0.00030 0.00031
Br19 0.00064 -0.00034 -0.00009
Br20 0.00040 -0.00061 -0.00101
Br21 0.00086 0.00161 -0.00209
Br22 0.00050 0.00046 -0.00077
Br23 -0.00040 0.00061 0.00101
Br24 -0.00109 0.00030 -0.00031
Sr1 0.00000 0.00000 0.00000
Sr2 0.00000 0.00000 0.00000
Cs1 0.00035 -0.00119 -0.00141
Cs2 -0.00015 0.00178 0.00125
Cs3 0.00023 -0.00139 -0.00105
Cs4 -0.00023 0.00139 0.00105
Cs5 0.00015 -0.00178 -0.00125
Cs6 -0.00035 0.00119 0.00141
Cs7 0.00028 -0.00091 -0.00060
Cs8 -0.00028 0.00091 0.00060
Hg1 0.00000 0.00000 0.00000
Pb1 0.00004 -0.00300 -0.00174
Pb2 0.00000 0.00000 0.00000
Pb3 -0.00004 0.00300 0.00174

Mn1 moved by 0.01500 0.00000 0.00000
Mn1 -0.06355 0.00169 -0.00312
Mn2 -0.00057 -0.00200 0.00352
Br1 -0.00068 0.00072 -0.00065
Br2 -0.00181 0.00020 -0.00048
Br3 0.01125 0.00469 -0.00686
Br4 -0.00041 -0.00046 0.00090
Br5 -0.00056 0.00342 0.00335
Br6 0.00125 0.00025 0.00059
Br7 0.01232 -0.00731 0.00997
Br8 0.00185 -0.00119 0.00076
Br9 0.00768 0.00459 -0.00577
Br10 0.00055 0.00136 -0.00062
Br11 -0.00001 0.00138 -0.00063
Br12 -0.00118 -0.00023 -0.00067
Br13 0.00651 -0.00379 0.00588
Br14 -0.00047 -0.00343 -0.00334
Br15 -0.00284 -0.00182 0.00186
Br16 -0.00039 -0.00148 0.00081
Br17 -0.00144 -0.00022 0.00051
Br18 0.00112 -0.00027 0.00028
Br19 -0.00131 0.00054 -0.00135
Br20 0.00045 -0.00061 -0.00101
Br21 0.00167 0.00249 -0.00335
Br22 0.00058 0.00032 -0.00072
Br23 0.00139 0.00045 0.00091
Br24 -0.00105 0.00033 -0.00033
Sr1 0.00044 0.00003 0.00002
Sr2 0.00044 -0.00001 -0.00001
Cs1 0.00395 -0.00112 -0.00137
Cs2 0.00345 0.00174 0.00121
Cs3 -0.00091 -0.00138 -0.00106
Cs4 -0.00138 0.00139 0.00103
Cs5 0.00023 -0.00179 -0.00125
Cs6 -0.00027 0.00119 0.00142
Cs7 -0.00112 -0.00088 -0.00061
Cs8 -0.00168 0.00091 0.00056
Hg1 0.01251 0.00007 -0.00007
Pb1 -0.00021 -0.00294 -0.00180
Pb2 0.01449 0.00015 -0.00019
Pb3 -0.00027 0.00303 0.00166

Mn1 moved by -0.01500 0.00000 0.00000
Mn1 0.06355 0.00207 -0.00356
Mn2 0.00054 -0.00203 0.00355
Br1 -0.00235 0.00253 -0.00325
Br2 0.00144 0.00024 -0.00050
Br3 -0.01204 -0.00727 0.01015
Br4 -0.00058 -0.00047 0.00063
Br5 0.00047 0.00340 0.00330
Br6 0.00118 0.00022 0.00068
Br7 -0.01018 0.00468 -0.00695
Br8 -0.00173 -0.00139 0.00060
Br9 -0.00678 -0.00328 0.00538
Br10 0.00040 0.00134 -0.00090
Br11 -0.00011 0.00138 -0.00062
Br12 -0.00125 -0.00024 -0.00060
Br13 -0.00716 0.00399 -0.00504
Br14 0.00056 -0.00338 -0.00332
Br15 0.00127 0.00003 -0.00078
Br16 -0.00056 -0.00122 0.00071
Br17 0.00182 -0.00022 0.00047
Br18 0.00106 -0.00033 0.00033
Br19 0.00261 -0.00122 0.00118
Br20 0.00035 -0.00060 -0.00100
Br21 0.00006 0.00072 -0.00082
Br22 0.00041 0.00060 -0.00081
Br23 -0.00219 0.00059 0.00098
Br24 -0.00113 0.00027 -0.00028
Sr1 -0.00044 -0.00001 0.00000
Sr2 -0.00044 -0.00001 -0.00001
Cs1 -0.00325 -0.00122 -0.00142
Cs2 -0.00375 0.00179 0.00126
Cs3 0.00137 -0.00140 -0.00104
Cs4 0.00092 0.00139 0.00107
Cs5 0.00008 -0.00178 -0.00125
Cs6 -0.00042 0.00119 0.00140
Cs7 0.00168 -0.00093 -0.00058
Cs8 0.00111 0.00091 0.00063
Hg1 -0.01250 -0.00008 0.00009
Pb1 0.00028 -0.00304 -0.00168
Pb2 -0.01450 -0.00016 0.00019
Pb3 0.00020 0.00295 0.00181

Mn1 moved by 0.00001 0.01500 0.00003
Mn1 -0.00017 -0.06239 -0.00057
Mn2 0.00000 0.00052 0.00163
Br1 -0.00116 0.00085 -0.00086
Br2 -0.00015 0.00295 0.00249
Br3 0.00630 0.00419 -0.00317
Br4 -0.00186 -0.00034 -0.00113
Br5 0.00000 0.00574 0.00488
Br6 0.00271 0.00090 -0.00136
Br7 -0.00554 0.00414 -0.00334
Br8 0.00012 0.01451 0.00919
Br9 0.00566 0.00584 -0.00438
Br10 -0.00107 0.00174 -0.00283
Br11 -0.00006 0.00010 -0.00079
Br12 -0.00250 -0.00253 -0.00001
Br13 -0.00537 0.00535 -0.00376
Br14 0.00002 -0.00587 -0.00429
Br15 -0.00248 -0.00234 0.00262
Br16 0.00100 -0.00339 0.00154
Br17 0.00019 -0.00290 -0.00015
Br18 -0.00007 -0.00249 0.00090
Br19 0.00236 -0.00178 0.00201
Br20 0.00041 -0.00238 -0.00152
Br21 0.00048 0.00081 -0.00098
Br22 0.00185 -0.00144 -0.00005
Br23 -0.00044 0.01665 0.01090
Br24 0.00011 0.00075 -0.00212
Sr1 -0.00002 0.00629 0.00417
Sr2 0.00002 0.00643 0.00402
Cs1 0.00035 -0.00281 0.00010
Cs2 -0.00018 0.00002 0.00284
Cs3 0.00032 -0.00364 -0.00084
Cs4 -0.00032 0.00461 -0.00062
Cs5 0.00016 -0.00107 -0.00169
Cs6 -0.00033 0.00218 0.00110
Cs7 0.00020 0.00252 -0.00266
Cs8 -0.00021 -0.00112 0.00069
Hg1 -0.00012 0.00421 -0.00582
Pb1 -0.00074 -0.00753 0.00002
Pb2 -0.00010 0.00505 -0.00661
Pb3 0.00064 0.00769 0.00042

Mn1 moved by -0.00001 -0.01500 -0.00003
Mn1 0.00021 0.06664 -0.00649
Mn2 -0.00003 -0.00456 0.00545
Br1 -0.00187 0.00240 -0.00305
Br2 -0.00022 -0.00250 -0.00346
Br3 -0.00781 -0.00742 0.00716
Br4 0.00085 -0.00058 0.00266
Br5 -0.00008 0.00109 0.00178
Br6 -0.00029 -0.00043 0.00264
Br7 0.00834 -0.00740 0.00706
Br8 0.00000 -0.01862 -0.00901
Br9 -0.00430 -0.00405 0.00346
Br10 0.00203 0.00097 0.00132
Br11 -0.00006 0.00267 -0.00045
Br12 0.00008 0.00207 -0.00126
Br13 0.00429 -0.00468 0.00410
Br14 0.00007 -0.00096 -0.00238
Br15 0.00090 0.00054 -0.00153
Br16 -0.00196 0.00070 -0.00002
Br17 0.00019 0.00246 0.00112
Br18 0.00224 0.00188 -0.00029
Br19 -0.00107 0.00110 -0.00217
Br20 0.00039 0.00116 -0.00051
Br21 0.00125 0.00240 -0.00320
Br22 -0.00085 0.00236 -0.00149
Br23 -0.00036 -0.01426 -0.00784
Br24 -0.00229 -0.00016 0.00150
Sr1 0.00002 -0.00633 -0.00419
Sr2 -0.00002 -0.00640 -0.00401
Cs1 0.00035 0.00042 -0.00293
Cs2 -0.00013 0.00356 -0.00034
Cs3 0.00014 0.00085 -0.00127
Cs4 -0.00014 -0.00185 0.00274
Cs5 0.00014 -0.00251 -0.00081
Cs6 -0.00036 0.00020 0.00172
Cs7 0.00037 -0.00432 0.00144
Cs8 -0.00035 0.00295 0.00051
Hg1 0.00012 -0.00423 0.00586
Pb1 0.00081 0.00154 -0.00349
Pb2 0.00010 -0.00504 0.00657
Pb3 -0.00072 -0.00171 0.00305

Mn1 moved by 0.00001 0.00521 0.01407
Mn1 0.00012 -0.01753 -0.06520
Mn2 -0.00002 -0.00293 0.00657
Br1 -0.00187 0.00238 -0.00305
Br2 -0.00018 -0.00128 -0.00274
Br3 -0.00776 -0.00437 0.00925
Br4 -0.00198 -0.00044 -0.00142
Br5 -0.00002 0.00169 0.00136
Br6 0.00237 0.00004 -0.00164
Br7 0.00830 -0.00447 0.00906
Br8 0.00012 0.01201 0.01164
Br9 -0.00423 -0.00116 0.00541
Br10 -0.00087 0.00137 -0.00279
Br11 -0.00007 0.00029 -0.00210
Br12 -0.00241 -0.00177 0.00043
Br13 0.00424 -0.00173 0.00610
Br14 0.00001 -0.00119 -0.00172
Br15 0.00088 0.00054 -0.00151
Br16 0.00089 -0.00310 0.00154
Br17 0.00015 0.00347 0.00196
Br18 -0.00041 -0.00195 0.00163
Br19 -0.00104 0.00110 -0.00213
Br20 0.00039 -0.00123 -0.00216
Br21 0.00124 0.00237 -0.00321
Br22 0.00206 -0.00137 0.00033
Br23 -0.00044 0.01559 0.01405
Br24 0.00021 0.00009 -0.00269
Sr1 -0.00002 0.00602 0.00459
Sr2 0.00002 0.00618 0.00446
Cs1 0.00040 -0.00032 -0.00362
Cs2 -0.00012 0.00265 -0.00079
Cs3 0.00032 -0.00189 0.00259
Cs4 -0.00032 0.00082 -0.00109
Cs5 0.00014 -0.00173 -0.00022
Cs6 -0.00036 0.00104 0.00224
Cs7 0.00021 -0.00153 -0.00252
Cs8 -0.00020 0.00016 0.00452
Hg1 0.00011 -0.00395 0.00595
Pb1 -0.00064 -0.00264 0.00313
Pb2 0.00010 -0.00432 0.00695
Pb3 0.00072 0.00312 -0.00314

Mn1 moved by -0.00001 -0.00521 -0.01407
Mn1 -0.00008 0.02148 0.05793
Mn2 0.00000 -0.00110 0.00050
Br1 -0.00116 0.00087 -0.00085
Br2 -0.00019 0.00172 0.00176
Br3 0.00625 0.00133 -0.00511
Br4 0.00098 -0.00049 0.00295
Br5 -0.00007 0.00514 0.00530
Br6 0.00005 0.00043 0.00291
Br7 -0.00549 0.00140 -0.00521
Br8 0.00000 -0.01617 -0.01117
Br9 0.00560 0.00280 -0.00643
Br10 0.00183 0.00133 0.00128
Br11 -0.00005 0.00248 0.00086
Br12 -0.00001 0.00131 -0.00169
Br13 -0.00532 0.00225 -0.00586
Br14 0.00008 -0.00565 -0.00494
Br15 -0.00245 -0.00234 0.00260
Br16 -0.00185 0.00040 -0.00002
Br17 0.00023 -0.00392 -0.00099
Br18 0.00259 0.00134 -0.00101
Br19 0.00233 -0.00178 0.00197
Br20 0.00041 0.00001 0.00013
Br21 0.00049 0.00085 -0.00097
Br22 -0.00106 0.00228 -0.00186
Br23 -0.00036 -0.01292 -0.01111
Br24 -0.00238 0.00050 0.00207
Sr1 0.00002 -0.00605 -0.00462
Sr2 -0.00002 -0.00615 -0.00444
Cs1 0.00029 -0.00206 0.00079
Cs2 -0.00018 0.00093 0.00330
Cs3 0.00014 -0.00091 -0.00467
Cs4 -0.00014 0.00197 0.00321
Cs5 0.00017 -0.00184 -0.00228
Cs6 -0.00034 0.00135 0.00059
Cs7 0.00036 -0.00030 0.00131
Cs8 -0.00037 0.00168 -0.00336
Hg1 -0.00011 0.00392 -0.00591
Pb1 0.00072 -0.00334 -0.00660
Pb2 -0.00010 0.00435 -0.00698
Pb3 -0.00080 0.00287 0.00661

Br1 moved by 0.01500 0.00000 0.00000
Mn1 0.00085 0.00238 -0.00404
Mn2 0.01075 -0.00867 0.01301
Br1 -0.04621 0.01662 -0.02343
Br2 0.00268 -0.00813 -0.00274
Br3 -0.00243 -0.00260 0.00352
Br4 -0.00096 -0.00013 0.00044
Br5 -0.00005 0.00218 0.00253
Br6 0.00062 -0.00005 0.00086
Br7 0.00070 -0.00102 0.00108
Br8 -0.00003 -0.00162 0.00052
Br9 0.00036 0.00057 -0.00008
Br10 0.00102 0.00099 -0.00055
Br11 0.00218 -0.00548 -0.00201
Br12 -0.00070 -0.00017 -0.00097
Br13 -0.00037 -0.00004 0.00062
Br14 0.00004 -0.00222 -0.00243
Br15 -0.00335 -0.00261 0.00298
Br16 -0.00094 -0.00116 0.00034
Br17 0.00304 0.00483 0.00751
Br18 0.00049 -0.00041 0.00065
Br19 0.00163 -0.00084 0.00063
Br20 0.00267 0.00303 0.00496
Br21 0.01831 0.00437 -0.00605
Br22 0.00104 0.00039 -0.00035
Br23 -0.00049 0.00077 0.00120
Br24 -0.00058 0.00060 -0.00048
Sr1 0.00006 0.00118 0.00096
Sr2 0.00006 -0.00132 -0.00077
Cs1 0.00030 -0.00093 -0.00168
Cs2 -0.00020 0.00195 0.00091
Cs3 0.00021 -0.00093 -0.00130
Cs4 -0.00025 0.00147 0.00053
Cs5 0.00138 -0.00004 -0.00095
Cs6 0.00093 0.00030 -0.00019
Cs7 0.00164 -0.00144 -0.00164
Cs8 0.00112 0.00216 0.00071
Hg1 0.00365 -0.00470 0.00677
Pb1 0.00024 -0.00139 -0.00041
Pb2 0.00044 0.00094 -0.00137
Pb3 0.00016 0.00120 0.00068

Br1 moved by -0.01500 0.00000 0.00000
Mn1 -0.00082 0.00166 -0.00303
Mn2 -0.01175 0.00527 -0.00685
Br1 0.04381 -0.01367 0.01995
Br2 -0.00304 0.00840 0.00171
Br3 0.00070 -0.00060 0.00064
Br4 -0.00005 -0.00078 0.00109
Br5 -0.00004 0.00463 0.00412
Br6 0.00180 0.00052 0.00041
Br7 0.00230 -0.00221 0.00279
Br8 0.00015 -0.00114 0.00072
Br9 0.00119 0.00122 -0.00100
Br10 -0.00006 0.00171 -0.00096
Br11 -0.00229 0.00829 0.00077
Br12 -0.00172 -0.00029 -0.00030
Br13 -0.00091 0.00071 -0.00045
Br14 0.00004 -0.00458 -0.00421
Br15 0.00178 0.00076 -0.00182
Br16 -0.00003 -0.00154 0.00117
Br17 -0.00265 -0.00516 -0.00639
Br18 0.00168 -0.00019 -0.00004
Br19 -0.00034 0.00016 -0.00080
Br20 -0.00186 -0.00426 -0.00703
Br21 -0.01670 -0.00115 0.00186
Br22 -0.00004 0.00053 -0.00117
Br23 -0.00031 0.00043 0.00081
Br24 -0.00159 0.00001 -0.00014
Sr1 -0.00006 -0.00117 -0.00096
Sr2 -0.00006 0.00131 0.00076
Cs1 0.00040 -0.00144 -0.00114
Cs2 -0.00010 0.00162 0.00158
Cs3 0.00025 -0.00185 -0.00080
Cs4 -0.00021 0.00131 0.00157
Cs5 -0.00102 -0.00343 -0.00154
Cs6 -0.00156 0.00204 0.00292
Cs7 -0.00112 -0.00036 0.00053
Cs8 -0.00174 -0.00044 0.00048
Hg1 -0.00324 0.00442 -0.00636
Pb1 -0.00017 -0.00457 -0.00304
Pb2 -0.00041 -0.00093 0.00135
Pb3 -0.00023 0.00475 0.00278

Br1 moved by 0.00001 0.01500 0.00003
Mn1 -0.00088 0.00125 -0.00245
Mn2 -0.00612 0.00376 -0.00181
Br1 0.01366 -0.02699 0.01054
Br2 -0.00380 0.00777 0.00097
Br3 0.00012 -0.00014 -0.00058
Br4 -0.00038 -0.00048 0.00100
Br5 -0.00004 0.00489 0.00399
Br6 0.00163 0.00113 0.00044
Br7 0.00210 -0.00210 0.00209
Br8 0.00012 -0.00080 0.00053
Br9 0.00142 0.00140 -0.00129
Br10 0.00002 0.00270 -0.00096
Br11 -0.00438 0.00956 0.00029
Br12 -0.00156 -0.00025 -0.00022
Br13 -0.00103 0.00094 -0.00079
Br14 0.00008 -0.00400 -0.00378
Br15 0.00097 0.00265 -0.00578
Br16 -0.00021 -0.00121 0.00138
Br17 0.00017 -0.00275 -0.00043
Br18 0.00115 -0.00038 0.00044
Br19 0.00011 -0.00033 -0.00073
Br20 0.00135 -0.00209 0.00003
Br21 -0.00192 -0.00078 -0.00047
Br22 0.00052 0.00040 -0.00055
Br23 -0.00030 0.00056 0.00084
Br24 -0.00118 0.00051 0.00009
Sr1 -0.00011 -0.00205 -0.00104
Sr2 -0.00002 0.00035 -0.00030
Cs1 0.00044 -0.00124 -0.00123
Cs2 -0.00010 0.00125 0.00165
Cs3 0.00031 -0.00219 -0.00068
Cs4 -0.00013 0.00155 0.00139
Cs5 0.00165 0.00080 -0.00171
Cs6 -0.00095 0.00248 0.00207
Cs7 -0.00028 0.00023 -0.00022
Cs8 0.00168 0.00445 0.00023
Hg1 -0.00279 0.00227 -0.00352
Pb1 -0.00013 -0.00557 -0.00275
Pb2 -0.00114 -0.00146 0.00187
Pb3 -0.00007 0.00391 0.00146

Br1 moved by -0.00001 -0.01500 -0.00003
Mn1 0.00092 0.00279 -0.00463
Mn2 0.00582 -0.00777 0.00868
Br1 -0.01651 0.03016 -0.01429
Br2 0.00352 -0.00748 -0.00196
Br3 -0.00186 -0.00309 0.00481
Br4 -0.00062 -0.00044 0.00052
Br5 -0.00005 0.00192 0.00266
Br6 0.00080 -0.00066 0.00082
Br7 0.00092 -0.00114 0.00180
Br8 0.00000 -0.00196 0.00072
Br9 0.00014 0.00039 0.00020
Br10 0.00093 0.00000 -0.00056
Br11 0.00414 -0.00663 -0.00153
Br12 -0.00087 -0.00022 -0.00104
Br13 -0.00025 -0.00026 0.00097
Br14 0.00001 -0.00284 -0.00289
Br15 -0.00253 -0.00442 0.00679
Br16 -0.00075 -0.00150 0.00014
Br17 0.00020 0.00227 0.00137
Br18 0.00103 -0.00022 0.00018
Br19 0.00118 -0.00035 0.00057
Br20 -0.00053 0.00092 -0.00200
Br21 0.00370 0.00400 -0.00372
Br22 0.00048 0.00053 -0.00098
Br23 -0.00050 0.00066 0.00119
Br24 -0.00099 0.00010 -0.00071
Sr1 0.00010 0.00205 0.00102
Sr2 0.00002 -0.00037 0.00030
Cs1 0.00025 -0.00114 -0.00159
Cs2 -0.00021 0.00232 0.00085
Cs3 0.00015 -0.00059 -0.00142
Cs4 -0.00033 0.00124 0.00071
Cs5 -0.00121 -0.00417 -0.00080
Cs6 0.00027 -0.00010 0.00074
Cs7 0.00085 -0.00207 -0.00096
Cs8 -0.00240 -0.00287 0.00100
Hg1 0.00286 -0.00223 0.00361
Pb1 0.00021 -0.00041 -0.00069
Pb2 0.00113 0.00147 -0.00187
Pb3 0.00000 0.00209 0.00201

Br1 moved by 0.00001 0.00521 0.01407
Mn1 0.00092 0.00278 -0.00464
Mn2 0.00571 -0.00482 0.01061
Br1 -0.01653 0.00336 -0.03285
Br2 -0.00015 -0.00153 -0.00252
Br3 -0.00187 -0.00364 0.00444
Br4 -0.00077 0.00018 0.00068
Br5 -0.00008 0.00280 0.00294
Br6 0.00116 0.00033 0.00051
Br7 0.00092 -0.00165 0.00144
Br8 -0.00004 -0.00156 0.00063
Br9 0.00014 0.00037 0.00019
Br10 0.00046 0.00153 -0.00089
Br11 -0.00103 0.00186 -0.00238
Br12 -0.00111 0.00021 -0.00058
Br13 -0.00025 -0.00028 0.00096
Br14 0.00004 -0.00227 -0.00214
Br15 -0.00252 -0.00555 0.00594
Br16 -0.00060 -0.00113 0.00065
Br17 0.00390 0.00389 0.00721
Br18 0.00067 -0.00017 0.00121
Br19 0.00118 -0.00095 0.00015
Br20 0.00460 0.00294 0.00617
Br21 0.00370 0.00231 -0.00490
Br22 0.00095 0.00074 0.00056
Br23 -0.00047 0.00072 0.00158
Br24 -0.00074 0.00068 -0.00046
Sr1 0.00002 -0.00015 0.00043
Sr2 0.00010 -0.00167 -0.00156
Cs1 0.00029 -0.00100 -0.00205
Cs2 -0.00024 0.00194 0.00113
Cs3 0.00013 -0.00102 -0.00102
Cs4 -0.00031 0.00147 0.00017
Cs5 0.00075 -0.00072 -0.00026
Cs6 -0.00178 0.00161 0.00389
Cs7 -0.00173 -0.00001 0.00293
Cs8 0.00030 0.00169 0.00153
Hg1 0.00296 -0.00266 0.00343
Pb1 0.00008 -0.00295 -0.00077
Pb2 0.00112 0.00123 -0.00202
Pb3 0.00013 0.00112 -0.00034

Br1 moved by -0.00001 -0.00521 -0.01407
Mn1 -0.00088 0.00126 -0.00244
Mn2 -0.00600 0.00097 -0.00363
Br1 0.01366 -0.00023 0.02907
Br2 -0.00023 0.00202 0.00156
Br3 0.00013 0.00040 -0.00023
Br4 -0.00022 -0.00110 0.00086
Br5 0.00000 0.00403 0.00372
Br6 0.00127 0.00014 0.00076
Br7 0.00210 -0.00160 0.00245
Br8 0.00016 -0.00120 0.00061
Br9 0.00142 0.00142 -0.00127
Br10 0.00050 0.00117 -0.00062
Br11 0.00093 0.00085 0.00112
Br12 -0.00131 -0.00067 -0.00069
Br13 -0.00103 0.00096 -0.00078
Br14 0.00005 -0.00454 -0.00451
Br15 0.00096 0.00382 -0.00490
Br16 -0.00036 -0.00157 0.00086
Br17 -0.00343 -0.00427 -0.00610
Br18 0.00150 -0.00043 -0.00060
Br19 0.00011 0.00027 -0.00031
Br20 -0.00392 -0.00421 -0.00835
Br21 -0.00193 0.00091 0.00071
Br22 0.00004 0.00018 -0.00210
Br23 -0.00033 0.00049 0.00044
Br24 -0.00144 -0.00008 -0.00014
Sr1 -0.00001 0.00016 -0.00041
Sr2 -0.00010 0.00168 0.00155
Cs1 0.00041 -0.00137 -0.00078
Cs2 -0.00006 0.00163 0.00137
Cs3 0.00033 -0.00176 -0.00109
Cs4 -0.00015 0.00131 0.00194
Cs5 -0.00044 -0.00283 -0.00224
Cs6 0.00123 0.00071 -0.00125
Cs7 0.00215 -0.00176 -0.00390
Cs8 -0.00087 0.00013 -0.00033
Hg1 -0.00289 0.00256 -0.00345
Pb1 -0.00001 -0.00304 -0.00272
Pb2 -0.00113 -0.00123 0.00201
Pb3 -0.00019 0.00484 0.00382

Br2 moved by 0.01500 0.00000 0.00000
Mn1 -0.00161 0.00205 -0.00354
Mn2 -0.00165 -0.00201 0.00349
Br1 0.00136 -0.00202 -0.00054
Br2 -0.01086 0.00035 -0.00038
Br3 0.00193 -0.00155 -0.00175
Br4 -0.00043 -0.00010 0.00132
Br5 -0.00004 0.00339 0.00331
Br6 0.00168 0.00123 0.00098
Br7 0.00435 -0.00163 0.00587
Br8 0.00017 -0.00139 0.00062
Br9 0.00069 0.00075 -0.00037
Br10 0.00055 0.00071 -0.00089
Br11 0.00028 0.00140 -0.00063
Br12 -0.00119 -0.00023 -0.00064
Br13 -0.00073 0.00049 -0.00009
Br14 0.00004 -0.00342 -0.00334
Br15 -0.00088 -0.00101 0.00074
Br16 -0.00051 -0.00133 0.00075
Br17 -0.00060 -0.00022 0.00049
Br18 0.00111 -0.00030 0.00031
Br19 0.00056 -0.00023 -0.00028
Br20 0.00051 -0.00059 -0.00099
Br21 0.00362 0.00519 -0.00345
Br22 0.00047 0.00047 -0.00079
Br23 -0.00006 0.00059 0.00098
Br24 -0.00059 -0.00037 -0.00116
Sr1 -0.00029 -0.00006 0.00016
Sr2 -0.00029 -0.00013 0.00013
Cs1 0.00058 -0.00121 -0.00143
Cs2 0.00037 0.00179 0.00119
Cs3 0.00014 -0.00135 -0.00111
Cs4 -0.00025 0.00139 0.00105
Cs5 0.00038 -0.00176 -0.00124
Cs6 0.00018 0.00123 0.00139
Cs7 0.00000 -0.00092 -0.00059
Cs8 0.00196 0.00099 0.00049
Hg1 -0.00115 -0.00025 -0.00019
Pb1 -0.00005 -0.00294 -0.00161
Pb2 0.00030 0.00001 0.00001
Pb3 -0.00005 0.00299 0.00175

Br2 moved by -0.01500 0.00000 0.00000
Mn1 0.00164 0.00198 -0.00352
Mn2 0.00162 -0.00202 0.00357
Br1 -0.00436 0.00530 -0.00333
Br2 0.01048 0.00026 -0.00048
Br3 -0.00363 -0.00163 0.00594
Br4 -0.00058 -0.00081 0.00021
Br5 -0.00005 0.00338 0.00332
Br6 0.00073 -0.00077 0.00030
Br7 -0.00134 -0.00159 -0.00196
Br8 -0.00005 -0.00136 0.00063
Br9 0.00088 0.00105 -0.00071
Br10 0.00041 0.00198 -0.00061
Br11 -0.00040 0.00135 -0.00062
Br12 -0.00124 -0.00023 -0.00063
Br13 -0.00056 0.00019 0.00025
Br14 0.00005 -0.00342 -0.00333
Br15 -0.00069 -0.00079 0.00034
Br16 -0.00045 -0.00137 0.00077
Br17 0.00098 -0.00022 0.00049
Br18 0.00107 -0.00030 0.00031
Br19 0.00073 -0.00045 0.00011
Br20 0.00029 -0.00062 -0.00102
Br21 -0.00192 -0.00196 -0.00071
Br22 0.00053 0.00046 -0.00075
Br23 -0.00074 0.00061 0.00103
Br24 -0.00157 0.00098 0.00053
Sr1 0.00028 0.00007 -0.00016
Sr2 0.00029 0.00013 -0.00012
Cs1 0.00012 -0.00117 -0.00139
Cs2 -0.00067 0.00178 0.00130
Cs3 0.00032 -0.00143 -0.00100
Cs4 -0.00021 0.00139 0.00105
Cs5 -0.00008 -0.00180 -0.00126
Cs6 -0.00088 0.00114 0.00143
Cs7 0.00057 -0.00091 -0.00060
Cs8 -0.00253 0.00084 0.00071
Hg1 0.00115 -0.00012 -0.00007
Pb1 0.00012 -0.00292 -0.00177
Pb2 -0.00030 0.00001 0.00001
Pb3 -0.00002 0.00300 0.00173

Br2 moved by 0.00001 0.01500 0.00003
Mn1 -0.00001 0.00474 -0.00615
Mn2 -0.00001 -0.00471 0.00850
Br1 -0.00988 0.00934 -0.00672
Br2 -0.00013 -0.07315 -0.04338
Br3 -0.00564 -0.00410 0.00720
Br4 0.00083 -0.00204 0.00265
Br5 -0.00003 0.01430 0.01092
Br6 0.00344 0.00189 -0.00019
Br7 0.00654 -0.00417 0.00726
Br8 0.00004 -0.00292 -0.00025
Br9 0.00018 0.00037 0.00025
Br10 -0.00105 0.00378 -0.00220
Br11 -0.00011 0.00468 0.00009
Br12 -0.00119 0.00020 -0.00087
Br13 -0.00005 -0.00019 0.00087
Br14 0.00005 -0.00173 -0.00252
Br15 0.00020 0.00025 -0.00078
Br16 -0.00058 -0.00083 0.00045
Br17 0.00019 -0.00726 -0.00370
Br18 0.00117 -0.00034 0.00054
Br19 -0.00033 0.00080 -0.00142
Br20 0.00042 -0.00215 -0.00247
Br21 0.00891 0.00916 -0.00676
Br22 0.00051 0.00026 -0.00068
Br23 -0.00037 0.00164 0.00284
Br24 -0.00313 -0.00070 0.00121
Sr1 0.00054 -0.00186 0.00133
Sr2 -0.00036 0.00121 -0.00139
Cs1 0.00041 -0.00139 -0.00273
Cs2 -0.00028 0.00314 0.00169
Cs3 0.00023 -0.00234 -0.00161
Cs4 -0.00023 0.00141 0.00138
Cs5 0.00006 -0.00375 -0.00120
Cs6 -0.00029 0.00325 0.00137
Cs7 0.00028 -0.00184 -0.00169
Cs8 -0.00033 0.00373 0.00150
Hg1 -0.00004 0.04795 0.03329
Pb1 0.00005 0.00453 0.00303
Pb2 0.00000 -0.00412 -0.00184
Pb3 0.00000 0.00294 0.00218

Br2 moved by -0.00001 -0.01500 -0.00003
Mn1 0.00004 -0.00072 -0.00091
Mn2 -0.00002 0.00067 -0.00139
Br1 0.00667 -0.00594 0.00273
Br2 -0.00023 0.07170 0.04092
Br3 0.00389 0.00085 -0.00301
Br4 -0.00183 0.00116 -0.00111
Br5 -0.00006 -0.00766 -0.00439
Br6 -0.00105 -0.00145 0.00146
Br7 -0.00348 0.00088 -0.00334
Br8 0.00008 0.00017 0.00150
Br9 0.00138 0.00143 -0.00134
Br10 0.00203 -0.00113 0.00069
Br11 -0.00001 -0.00192 -0.00133
Br12 -0.00124 -0.00067 -0.00039
Br13 -0.00124 0.00087 -0.00070
Br14 0.00004 -0.00513 -0.00416
Br15 -0.00176 -0.00204 0.00186
Br16 -0.00037 -0.00187 0.00107
Br17 0.00019 0.00670 0.00463
Br18 0.00101 -0.00026 0.00007
Br19 0.00161 -0.00148 0.00124
Br20 0.00038 0.00093 0.00045
Br21 -0.00701 -0.00580 0.00249
Br22 0.00048 0.00066 -0.00085
Br23 -0.00043 -0.00044 -0.00083
Br24 0.00097 0.00133 -0.00182
Sr1 -0.00055 0.00186 -0.00135
Sr2 0.00036 -0.00121 0.00139
Cs1 0.00029 -0.00100 -0.00008
Cs2 -0.00002 0.00037 0.00087
Cs3 0.00023 -0.00044 -0.00049
Cs4 -0.00023 0.00137 0.00072
Cs5 0.00024 0.00019 -0.00131
Cs6 -0.00040 -0.00081 0.00137
Cs7 0.00029 0.00003 0.00049
Cs8 -0.00024 -0.00192 -0.00031
Hg1 0.00004 -0.04531 -0.03100
Pb1 0.00002 -0.01123 -0.00704
Pb2 0.00000 0.00418 0.00190
Pb3 -0.00007 0.00309 0.00131

Br2 moved by 0.00001 0.00521 0.01407
Mn1 0.00001 0.00578 -0.00774
Mn2 0.00001 -0.00355 0.00694
Br1 -0.00649 0.00566 -0.00616
Br2 -0.00012 -0.06536 -0.05434
Br3 -0.00891 -0.00335 0.01078
Br4 0.00102 -0.00098 0.00353
Br5 -0.00003 0.01423 0.01097
Br6 0.00324 0.00129 -0.00081
Br7 0.00986 -0.00338 0.01085
Br8 0.00004 -0.00328 -0.00034
Br9 -0.00019 0.00005 0.00098
Br10 -0.00085 0.00260 -0.00288
Br11 -0.00009 0.00344 -0.00027
Br12 -0.00129 -0.00003 -0.00076
Br13 0.00033 -0.00051 0.00160
Br14 0.00004 -0.00208 -0.00204
Br15 -0.00019 -0.00033 -0.00022
Br16 -0.00050 -0.00134 0.00054
Br17 0.00019 -0.00658 -0.00464
Br18 0.00107 -0.00038 0.00079
Br19 0.00006 0.00022 -0.00085
Br20 0.00042 -0.00195 -0.00215
Br21 0.00560 0.00550 -0.00617
Br22 0.00060 0.00036 -0.00018
Br23 -0.00034 0.00241 0.00388
Br24 -0.00333 0.00012 0.00157
Sr1 0.00037 -0.00087 0.00162
Sr2 -0.00054 0.00060 -0.00221
Cs1 0.00043 -0.00181 -0.00328
Cs2 -0.00021 0.00237 0.00335
Cs3 0.00023 -0.00224 -0.00176
Cs4 -0.00024 0.00171 0.00097
Cs5 0.00009 -0.00308 -0.00099
Cs6 -0.00021 0.00215 0.00242
Cs7 0.00029 -0.00227 -0.00108
Cs8 -0.00023 0.00274 0.00292
Hg1 -0.00007 0.04780 0.03309
Pb1 0.00002 0.00416 0.00371
Pb2 0.00000 -0.00318 -0.00318
Pb3 -0.00006 0.00338 0.00154

Br2 moved by -0.00001 -0.00521 -0.01407
Mn1 0.00002 -0.00171 0.00065
Mn2 -0.00003 -0.00048 0.00011
Br1 0.00343 -0.00241 0.00221
Br2 -0.00025 0.06378 0.05212
Br3 0.00701 0.00010 -0.00643
Br4 -0.00205 0.00005 -0.00205
Br5 -0.00006 -0.00760 -0.00444
Br6 -0.00083 -0.00081 0.00212
Br7 -0.00665 0.00010 -0.00677
Br8 0.00008 0.00050 0.00156
Br9 0.00175 0.00174 -0.00206
Br10 0.00182 0.00012 0.00140
Br11 -0.00003 -0.00069 -0.00097
Br12 -0.00114 -0.00044 -0.00051
Br13 -0.00161 0.00118 -0.00143
Br14 0.00004 -0.00479 -0.00465
Br15 -0.00138 -0.00147 0.00131
Br16 -0.00046 -0.00136 0.00098
Br17 0.00019 0.00605 0.00553
Br18 0.00112 -0.00022 -0.00018
Br19 0.00123 -0.00090 0.00068
Br20 0.00038 0.00075 0.00014
Br21 -0.00385 -0.00230 0.00195
Br22 0.00039 0.00057 -0.00136
Br23 -0.00046 -0.00119 -0.00185
Br24 0.00119 0.00048 -0.00220
Sr1 -0.00037 0.00088 -0.00162
Sr2 0.00055 -0.00062 0.00221
Cs1 0.00026 -0.00057 0.00047
Cs2 -0.00010 0.00115 -0.00076
Cs3 0.00023 -0.00054 -0.00035
Cs4 -0.00023 0.00108 0.00114
Cs5 0.00021 -0.00047 -0.00152
Cs6 -0.00048 0.00027 0.00033
Cs7 0.00028 0.00044 -0.00011
Cs8 -0.00034 -0.00091 -0.00173
Hg1 0.00007 -0.04475 -0.03144
Pb1 0.00005 -0.01089 -0.00768
Pb2 0.00000 0.00326 0.00321
Pb3 -0.00001 0.00263 0.00196

Br3 moved by 0.01500 0.00000 0.00000
Mn1 0.01116 0.00878 -0.01318
Mn2 0.00079 -0.00240 0.00408
Br1 -0.00309 0.00262 -0.00338
Br2 0.00260 -0.00459 -0.00729
Br3 -0.04563 -0.01630 0.02306
Br4 -0.00096 -0.00035 0.00039
Br5 -0.00006 0.00225 0.00246
Br6 0.00067 0.00016 0.00099
Br7 0.01896 -0.00445 0.00599
Br8 0.00240 0.00547 0.00204
Br9 0.00177 0.00139 -0.00125
Br10 0.00093 0.00121 -0.00038
Br11 -0.00015 0.00163 -0.00052
Br12 -0.00061 0.00009 -0.00082
Br13 -0.00320 0.00212 -0.00246
Br14 0.00003 -0.00221 -0.00254
Br15 -0.00051 -0.00052 0.00000
Br16 -0.00094 -0.00103 0.00053
Br17 0.00296 0.00782 0.00261
Br18 0.00054 -0.00061 0.00050
Br19 0.00022 -0.00001 -0.00055
Br20 0.00031 -0.00078 -0.00121
Br21 0.00012 0.00105 -0.00130
Br22 0.00095 0.00016 -0.00050
Br23 0.00191 -0.00305 -0.00494
Br24 -0.00048 0.00036 -0.00068
Sr1 0.00011 -0.00118 -0.00096
Sr2 0.00011 0.00132 0.00076
Cs1 0.00184 -0.00019 0.00051
Cs2 0.00130 -0.00030 0.00097
Cs3 0.00021 -0.00147 -0.00053
Cs4 -0.00025 0.00093 0.00130
Cs5 0.00009 -0.00195 -0.00092
Cs6 -0.00041 0.00094 0.00168
Cs7 0.00154 -0.00195 -0.00072
Cs8 0.00096 0.00139 0.00152
Hg1 0.00309 0.00443 -0.00637
Pb1 0.00016 -0.00125 -0.00070
Pb2 0.00048 -0.00093 0.00135
Pb3 0.00008 0.00143 0.00045

Br3 moved by -0.01500 0.00000 0.00000
Mn1 -0.01213 -0.00539 0.00703
Mn2 -0.00082 -0.00163 0.00299
Br1 0.00005 0.00062 -0.00051
Br2 -0.00296 0.00493 0.00617
Br3 0.04460 0.01342 -0.01935
Br4 -0.00004 -0.00057 0.00114
Br5 -0.00003 0.00455 0.00418
Br6 0.00175 0.00031 0.00028
Br7 -0.01605 0.00120 -0.00209
Br8 -0.00227 -0.00828 -0.00080
Br9 -0.00021 0.00041 0.00016
Br10 0.00003 0.00149 -0.00113
Br11 0.00003 0.00112 -0.00073
Br12 -0.00181 -0.00055 -0.00045
Br13 0.00191 -0.00138 0.00254
Br14 0.00005 -0.00460 -0.00410
Br15 -0.00106 -0.00128 0.00108
Br16 -0.00002 -0.00167 0.00098
Br17 -0.00257 -0.00809 -0.00158
Br18 0.00163 0.00001 0.00012
Br19 0.00106 -0.00066 0.00038
Br20 0.00049 -0.00042 -0.00080
Br21 0.00157 0.00214 -0.00285
Br22 0.00005 0.00076 -0.00103
Br23 -0.00270 0.00428 0.00701
Br24 -0.00169 0.00024 0.00006
Sr1 -0.00011 0.00117 0.00096
Sr2 -0.00011 -0.00132 -0.00076
Cs1 -0.00109 -0.00215 -0.00324
Cs2 -0.00155 0.00377 0.00152
Cs3 0.00025 -0.00131 -0.00157
Cs4 -0.00022 0.00185 0.00080
Cs5 0.00022 -0.00161 -0.00158
Cs6 -0.00028 0.00143 0.00114
Cs7 -0.00102 0.00022 -0.00048
Cs8 -0.00157 0.00041 -0.00041
Hg1 -0.00270 -0.00417 0.00599
Pb1 -0.00009 -0.00471 -0.00276
Pb2 -0.00045 0.00092 -0.00134
Pb3 -0.00014 0.00453 0.00300

Br3 moved by 0.00001 0.01500 0.00003
Mn1 0.00584 0.00781 -0.00862
Mn2 0.00087 -0.00281 0.00464
Br1 -0.00253 0.00311 -0.00467
Br2 -0.00016 -0.00222 -0.00138
Br3 -0.01559 -0.03011 0.01413
Br4 -0.00049 -0.00056 0.00092
Br5 -0.00008 0.00284 0.00291
Br6 0.00086 0.00025 0.00106
Br7 0.00430 -0.00402 0.00359
Br8 0.00427 0.00644 0.00157
Br9 0.00131 0.00089 -0.00119
Br10 0.00076 0.00150 -0.00005
Br11 -0.00013 0.00196 -0.00071
Br12 -0.00080 0.00106 -0.00073
Br13 -0.00230 0.00383 -0.00614
Br14 0.00004 -0.00192 -0.00268
Br15 -0.00039 -0.00029 -0.00035
Br16 -0.00085 -0.00039 0.00048
Br17 0.00381 0.00733 0.00187
Br18 0.00093 -0.00012 0.00066
Br19 0.00001 0.00016 -0.00082
Br20 0.00030 -0.00066 -0.00120
Br21 0.00032 0.00116 -0.00197
Br22 0.00062 0.00043 -0.00057
Br23 -0.00135 -0.00088 0.00204
Br24 -0.00106 0.00024 -0.00011
Sr1 0.00014 -0.00206 -0.00098
Sr2 0.00001 0.00035 -0.00031
Cs1 0.00109 0.00017 -0.00058
Cs2 -0.00182 0.00476 0.00078
Cs3 0.00013 -0.00123 -0.00073
Cs4 -0.00029 0.00058 0.00141
Cs5 0.00007 -0.00231 -0.00084
Cs6 -0.00044 0.00114 0.00160
Cs7 -0.00160 0.00242 -0.00100
Cs8 0.00022 0.00201 0.00093
Hg1 0.00266 0.00221 -0.00344
Pb1 0.00014 -0.00207 -0.00205
Pb2 0.00113 -0.00144 0.00185
Pb3 0.00009 0.00046 0.00065

Br3 moved by -0.00001 -0.01500 -0.00003
Mn1 -0.00608 -0.00380 0.00175
Mn2 -0.00089 -0.00123 0.00244
Br1 -0.00052 0.00016 0.00072
Br2 -0.00022 0.00270 0.00044
Br3 0.01402 0.02700 -0.01010
Br4 -0.00051 -0.00036 0.00061
Br5 -0.00001 0.00399 0.00375
Br6 0.00157 0.00022 0.00021
Br7 -0.00121 0.00076 0.00033
Br8 -0.00426 -0.00936 -0.00033
Br9 0.00026 0.00091 0.00011
Br10 0.00019 0.00120 -0.00148
Br11 0.00001 0.00080 -0.00054
Br12 -0.00163 -0.00152 -0.00054
Br13 0.00103 -0.00318 0.00639
Br14 0.00005 -0.00489 -0.00397
Br15 -0.00117 -0.00150 0.00142
Br16 -0.00011 -0.00231 0.00103
Br17 -0.00334 -0.00762 -0.00089
Br18 0.00124 -0.00048 -0.00005
Br19 0.00127 -0.00084 0.00065
Br20 0.00050 -0.00055 -0.00083
Br21 0.00140 0.00204 -0.00220
Br22 0.00039 0.00048 -0.00096
Br23 0.00058 0.00205 -0.00006
Br24 -0.00111 0.00036 -0.00051
Sr1 -0.00014 0.00206 0.00099
Sr2 -0.00001 -0.00032 0.00031
Cs1 -0.00038 -0.00255 -0.00223
Cs2 0.00167 -0.00141 0.00173
Cs3 0.00033 -0.00156 -0.00137
Cs4 -0.00018 0.00220 0.00069
Cs5 0.00023 -0.00126 -0.00165
Cs6 -0.00026 0.00124 0.00122
Cs7 0.00202 -0.00402 -0.00022
Cs8 -0.00079 -0.00018 0.00026
Hg1 -0.00260 -0.00226 0.00335
Pb1 -0.00007 -0.00393 -0.00142
Pb2 -0.00113 0.00143 -0.00184
Pb3 -0.00015 0.00551 0.00280

Br3 moved by 0.00001 0.00521 0.01407
Mn1 -0.00600 -0.00090 0.00368
Mn2 -0.00089 -0.00126 0.00242
Br1 -0.00052 -0.00038 0.00037
Br2 -0.00373 0.00410 0.00595
Br3 0.01389 -0.00006 -0.02900
Br4 -0.00012 -0.00039 0.00176
Br5 -0.00004 0.00452 0.00450
Br6 0.00137 0.00063 0.00069
Br7 -0.00120 -0.00093 -0.00085
Br8 0.00106 -0.00082 -0.00109
Br9 0.00026 0.00029 -0.00033
Br10 0.00037 0.00152 -0.00084
Br11 0.00004 0.00119 -0.00061
Br12 -0.00123 -0.00006 -0.00077
Br13 0.00101 -0.00436 0.00549
Br14 0.00008 -0.00400 -0.00372
Br15 -0.00116 -0.00152 0.00141
Br16 -0.00049 -0.00124 0.00061
Br17 0.00014 -0.00197 -0.00150
Br18 0.00144 0.00010 0.00017
Br19 0.00127 -0.00085 0.00063
Br20 0.00047 -0.00047 -0.00044
Br21 0.00140 0.00156 -0.00253
Br22 0.00022 0.00119 -0.00088
Br23 -0.00470 0.00421 0.00820
Br24 -0.00150 0.00066 0.00094
Sr1 0.00000 -0.00018 0.00040
Sr2 -0.00014 -0.00164 -0.00158
Cs1 0.00222 -0.00051 0.00184
Cs2 -0.00086 0.00299 0.00225
Cs3 0.00028 -0.00132 -0.00194
Cs4 -0.00013 0.00175 0.00110
Cs5 0.00024 -0.00162 -0.00137
Cs6 -0.00027 0.00138 0.00078
Cs7 -0.00022 -0.00021 0.00030
Cs8 0.00144 0.00164 0.00362
Hg1 -0.00264 -0.00239 0.00332
Pb1 -0.00010 -0.00486 -0.00375
Pb2 -0.00112 0.00121 -0.00197
Pb3 -0.00014 0.00301 0.00274

Br3 moved by -0.00001 -0.00521 -0.01407
Mn1 0.00577 0.00477 -0.01066
Mn2 0.00087 -0.00279 0.00466
Br1 -0.00253 0.00366 -0.00430
Br2 0.00345 -0.00372 -0.00707
Br3 -0.01547 -0.00305 0.03303
Br4 -0.00087 -0.00053 -0.00022
Br5 -0.00005 0.00230 0.00215
Br6 0.00105 -0.00016 0.00059
Br7 0.00428 -0.00233 0.00476
Br8 -0.00092 -0.00188 0.00236
Br9 0.00131 0.00151 -0.00076
Br10 0.00060 0.00118 -0.00067
Br11 -0.00016 0.00157 -0.00063
Br12 -0.00119 -0.00040 -0.00050
Br13 -0.00229 0.00498 -0.00528
Br14 0.00001 -0.00283 -0.00294
Br15 -0.00039 -0.00027 -0.00033
Br16 -0.00047 -0.00146 0.00091
Br17 0.00022 0.00148 0.00246
Br18 0.00074 -0.00070 0.00044
Br19 0.00001 0.00018 -0.00080
Br20 0.00033 -0.00073 -0.00158
Br21 0.00031 0.00165 -0.00163
Br22 0.00078 -0.00026 -0.00066
Br23 0.00379 -0.00294 -0.00602
Br24 -0.00068 -0.00006 -0.00156
Sr1 0.00000 0.00017 -0.00042
Sr2 0.00013 0.00163 0.00159
Cs1 -0.00137 -0.00180 -0.00445
Cs2 0.00057 0.00056 0.00025
Cs3 0.00018 -0.00145 -0.00017
Cs4 -0.00033 0.00103 0.00101
Cs5 0.00006 -0.00195 -0.00113
Cs6 -0.00043 0.00099 0.00205
Cs7 0.00079 -0.00160 -0.00151
Cs8 -0.00215 0.00014 -0.00265
Hg1 0.00270 0.00249 -0.00331
Pb1 0.00017 -0.00110 0.00027
Pb2 0.00112 -0.00121 0.00199
Pb3 0.00006 0.00297 0.00075

Br4 moved by 0.01500 0.00000 0.00000
Mn1 0.00010 0.00067 -0.00462
Mn2 0.00007 -0.00068 0.00471
Br1 -0.00197 0.00175 -0.00228
Br2 -0.00012 0.00156 0.00067
Br3 -0.00132 -0.00160 0.00248
Br4 -0.05215 0.01557 -0.02298
Br5 0.00006 0.00117 0.00240
Br6 0.00023 0.00073 -0.00021
Br7 0.00205 -0.00161 0.00243
Br8 0.00016 -0.00109 0.00095
Br9 0.00107 0.00110 -0.00062
Br10 0.00494 -0.00292 0.00456
Br11 0.00005 0.00099 -0.00079
Br12 -0.00157 -0.00076 0.00008
Br13 -0.00090 0.00052 0.00003
Br14 -0.00001 -0.00403 -0.00362
Br15 -0.00107 -0.00113 0.00051
Br16 -0.00014 -0.00189 0.00149
Br17 0.00016 -0.00022 0.00058
Br18 0.00026 -0.00169 0.00241
Br19 0.00102 -0.00066 -0.00010
Br20 0.00153 -0.00367 -0.00242
Br21 0.00131 0.00172 -0.00243
Br22 0.00690 0.00128 -0.00191
Br23 0.00068 0.00293 0.00343
Br24 0.00621 0.00161 -0.00232
Sr1 -0.00149 0.00056 -0.00088
Sr2 0.02742 -0.00881 0.01283
Cs1 0.00161 -0.00292 -0.00338
Cs2 0.00002 0.00157 0.00072
Cs3 -0.00016 -0.00222 -0.00050
Cs4 -0.00033 0.00182 0.00086
Cs5 0.00033 -0.00121 -0.00125
Cs6 0.00101 0.00395 0.00243
Cs7 0.00019 -0.00091 -0.00108
Cs8 -0.00064 0.00073 0.00148
Hg1 -0.00004 -0.00084 -0.00066
Pb1 0.00327 -0.00669 0.00600
Pb2 -0.00002 0.00107 0.00081
Pb3 0.00126 0.00425 0.00019

Br4 moved by -0.01500 0.00000 0.00000
Mn1 -0.00007 0.00338 -0.00246
Mn2 -0.00010 -0.00337 0.00237
Br1 -0.00106 0.00150 -0.00162
Br2 -0.00026 -0.00109 -0.00162
Br3 -0.00040 -0.00161 0.00169
Br4 0.05276 -0.01699 0.02520
Br5 -0.00016 0.00566 0.00426
Br6 0.00217 -0.00026 0.00147
Br7 0.00097 -0.00164 0.00147
Br8 -0.00004 -0.00167 0.00029
Br9 0.00049 0.00069 -0.00046
Br10 -0.00398 0.00562 -0.00608
Br11 -0.00017 0.00177 -0.00046
Br12 -0.00085 0.00030 -0.00136
Br13 -0.00038 0.00016 0.00014
Br14 0.00009 -0.00280 -0.00303
Br15 -0.00049 -0.00066 0.00057
Br16 -0.00082 -0.00081 0.00003
Br17 0.00022 -0.00026 0.00037
Br18 0.00194 0.00109 -0.00181
Br19 0.00026 -0.00002 -0.00007
Br20 -0.00073 0.00249 0.00041
Br21 0.00041 0.00149 -0.00175
Br22 -0.00591 -0.00028 0.00028
Br23 -0.00149 -0.00174 -0.00143
Br24 -0.00840 -0.00105 0.00178
Sr1 0.00149 -0.00056 0.00088
Sr2 -0.02910 0.00941 -0.01371
Cs1 -0.00091 0.00051 0.00051
Cs2 -0.00032 0.00199 0.00178
Cs3 0.00061 -0.00056 -0.00160
Cs4 -0.00014 0.00096 0.00125
Cs5 -0.00003 -0.00235 -0.00125
Cs6 -0.00170 -0.00151 0.00041
Cs7 0.00038 -0.00092 -0.00011
Cs8 0.00006 0.00109 -0.00029
Hg1 0.00004 0.00084 0.00066
Pb1 -0.00307 0.00053 -0.00920
Pb2 0.00002 -0.00107 -0.00082
Pb3 -0.00133 0.00173 0.00329

Br4 moved by 0.00001 0.01500 0.00003
Mn1 0.00002 0.00213 -0.00357
Mn2 -0.00016 -0.00392 0.00229
Br1 -0.00119 0.00160 -0.00126
Br2 0.00017 -0.00136 -0.00043
Br3 -0.00076 -0.00171 0.00221
Br4 0.01548 -0.02648 0.01804
Br5 -0.00146 0.00726 0.00316
Br6 0.00202 0.00077 -0.00059
Br7 0.00145 -0.00169 0.00227
Br8 0.00001 -0.00156 0.00032
Br9 0.00083 0.00116 -0.00060
Br10 -0.00305 0.00523 -0.00531
Br11 -0.00014 0.00211 -0.00042
Br12 -0.00077 0.00045 -0.00159
Br13 -0.00069 0.00058 0.00006
Br14 0.00007 -0.00238 -0.00317
Br15 -0.00051 -0.00003 0.00035
Br16 -0.00098 -0.00061 -0.00020
Br17 0.00019 -0.00043 0.00044
Br18 0.00121 0.00067 -0.00210
Br19 0.00033 0.00093 -0.00032
Br20 -0.00127 0.00237 0.00014
Br21 0.00056 0.00158 -0.00130
Br22 0.00129 0.00161 -0.00379
Br23 0.00032 0.00002 0.00166
Br24 -0.00245 -0.00152 0.00104
Sr1 0.00103 -0.00107 0.00132
Sr2 -0.00680 0.00389 -0.00332
Cs1 -0.00080 0.00126 0.00102
Cs2 -0.00027 0.00192 0.00164
Cs3 -0.00033 -0.00259 -0.00119
Cs4 -0.00017 0.00064 0.00143
Cs5 0.00000 -0.00268 -0.00122
Cs6 0.00159 0.00659 0.00219
Cs7 0.00033 -0.00067 -0.00042
Cs8 0.00008 0.00164 -0.00025
Hg1 0.00005 0.00088 -0.00032
Pb1 -0.00471 0.00468 -0.01166
Pb2 0.00003 -0.00273 -0.00059
Pb3 -0.00057 0.00148 0.00404

Br4 moved by -0.00001 -0.01500 -0.00003
Mn1 0.00001 0.00190 -0.00352
Mn2 0.00012 -0.00013 0.00478
Br1 -0.00184 0.00165 -0.00264
Br2 -0.00055 0.00184 -0.00052
Br3 -0.00097 -0.00151 0.00198
Br4 -0.01694 0.02542 -0.01687
Br5 0.00142 -0.00054 0.00353
Br6 0.00041 -0.00031 0.00187
Br7 0.00159 -0.00156 0.00163
Br8 0.00011 -0.00120 0.00092
Br9 0.00073 0.00064 -0.00049
Br10 0.00400 -0.00252 0.00378
Br11 0.00002 0.00066 -0.00082
Br12 -0.00166 -0.00092 0.00032
Br13 -0.00060 0.00011 0.00011
Br14 0.00002 -0.00445 -0.00349
Br15 -0.00105 -0.00176 0.00073
Br16 0.00002 -0.00209 0.00172
Br17 0.00018 -0.00004 0.00052
Br18 0.00096 -0.00127 0.00270
Br19 0.00095 -0.00160 0.00015
Br20 0.00203 -0.00355 -0.00215
Br21 0.00116 0.00163 -0.00287
Br22 -0.00026 -0.00071 0.00225
Br23 -0.00112 0.00121 0.00036
Br24 0.00029 0.00213 -0.00166
Sr1 -0.00103 0.00106 -0.00132
Sr2 0.00680 -0.00396 0.00331
Cs1 0.00154 -0.00367 -0.00393
Cs2 -0.00004 0.00165 0.00086
Cs3 0.00080 -0.00020 -0.00091
Cs4 -0.00029 0.00214 0.00068
Cs5 0.00030 -0.00089 -0.00128
Cs6 -0.00212 -0.00385 0.00071
Cs7 0.00024 -0.00116 -0.00078
Cs8 -0.00065 0.00020 0.00145
Hg1 -0.00005 -0.00088 0.00031
Pb1 0.00499 -0.01073 0.00854
Pb2 -0.00003 0.00272 0.00061
Pb3 0.00050 0.00452 -0.00057

Br4 moved by 0.00001 0.00521 0.01407
Mn1 0.00014 0.00030 -0.00507
Mn2 -0.00002 -0.00200 0.00396
Br1 -0.00170 0.00184 -0.00188
Br2 0.00047 0.00144 0.00170
Br3 -0.00118 -0.00150 0.00306
Br4 -0.01771 0.00719 -0.03067
Br5 -0.00084 0.00295 0.00085
Br6 0.00025 -0.00078 0.00153
Br7 0.00188 -0.00145 0.00331
Br8 0.00015 -0.00088 0.00129
Br9 0.00100 0.00156 -0.00072
Br10 0.00472 -0.00295 0.00492
Br11 0.00002 0.00100 -0.00074
Br12 -0.00170 -0.00101 0.00043
Br13 -0.00085 0.00090 -0.00003
Br14 0.00002 -0.00398 -0.00369
Br15 -0.00065 -0.00067 0.00020
Br16 0.00006 -0.00212 0.00183
Br17 0.00017 -0.00023 0.00102
Br18 0.00094 -0.00222 0.00229
Br19 0.00052 0.00007 -0.00042
Br20 -0.00025 -0.00031 -0.00191
Br21 0.00101 0.00178 -0.00200
Br22 -0.00023 -0.00197 0.00156
Br23 0.00122 0.00273 0.00346
Br24 0.00051 0.00096 -0.00278
Sr1 -0.00123 0.00092 -0.00159
Sr2 0.00647 -0.00168 0.00486
Cs1 -0.00113 0.00089 0.00251
Cs2 0.00001 0.00144 0.00036
Cs3 -0.00015 -0.00194 0.00002
Cs4 -0.00028 0.00167 0.00118
Cs5 0.00030 -0.00132 -0.00122
Cs6 0.00105 0.00482 0.00299
Cs7 0.00022 -0.00085 -0.00147
Cs8 0.00026 0.00034 -0.00045
Hg1 -0.00005 -0.00111 -0.00183
Pb1 0.00604 -0.00868 0.01252
Pb2 -0.00002 -0.00015 0.00119
Pb3 0.00057 0.00499 -0.00058

Br4 moved by -0.00001 -0.00521 -0.01407
Mn1 -0.00011 0.00376 -0.00200
Mn2 -0.00001 -0.00203 0.00313
Br1 -0.00133 0.00141 -0.00202
Br2 -0.00082 -0.00096 -0.00261
Br3 -0.00055 -0.00171 0.00111
Br4 0.01622 -0.00768 0.03214
Br5 0.00074 0.00387 0.00579
Br6 0.00218 0.00123 -0.00026
Br7 0.00116 -0.00180 0.00058
Br8 -0.00003 -0.00188 -0.00004
Br9 0.00056 0.00022 -0.00035
Br10 -0.00376 0.00565 -0.00642
Br11 -0.00014 0.00176 -0.00051
Br12 -0.00073 0.00054 -0.00169
Br13 -0.00043 -0.00023 0.00021
Br14 0.00006 -0.00285 -0.00297
Br15 -0.00092 -0.00113 0.00088
Br16 -0.00102 -0.00058 -0.00031
Br17 0.00020 -0.00025 -0.00007
Br18 0.00123 0.00164 -0.00169
Br19 0.00076 -0.00075 0.00025
Br20 0.00106 -0.00092 -0.00012
Br21 0.00072 0.00143 -0.00219
Br22 0.00127 0.00290 -0.00308
Br23 -0.00206 -0.00154 -0.00146
Br24 -0.00266 -0.00035 0.00215
Sr1 0.00123 -0.00092 0.00159
Sr2 -0.00649 0.00171 -0.00481
Cs1 0.00197 -0.00346 -0.00563
Cs2 -0.00031 0.00213 0.00214
Cs3 0.00061 -0.00085 -0.00213
Cs4 -0.00018 0.00111 0.00092
Cs5 0.00001 -0.00224 -0.00128
Cs6 -0.00170 -0.00234 -0.00017
Cs7 0.00035 -0.00098 0.00028
Cs8 -0.00083 0.00149 0.00165
Hg1 0.00005 0.00110 0.00184
Pb1 -0.00569 0.00232 -0.01570
Pb2 0.00002 0.00016 -0.00120
Pb3 -0.00064 0.00100 0.00404

Br5 moved by 0.01500 0.00000 0.00000
Mn1 -0.00050 0.00206 -0.00352
Mn2 -0.00053 -0.00205 0.00351
Br1 -0.00152 0.00163 -0.00199
Br2 -0.00019 0.00024 -0.00048
Br3 -0.00087 -0.00164 0.00210
Br4 -0.00039 -0.00189 0.00046
Br5 -0.00754 0.00353 0.00320
Br6 0.00197 -0.00115 -0.00095
Br7 0.00151 -0.00159 0.00193
Br8 0.00029 -0.00140 0.00054
Br9 0.00110 0.00007 -0.00163
Br10 0.00059 0.00212 0.00048
Br11 0.00003 0.00140 -0.00061
Br12 -0.00119 -0.00025 -0.00064
Br13 -0.00032 0.00115 0.00115
Br14 0.00015 -0.00339 -0.00330
Br15 -0.00046 0.00037 0.00092
Br16 -0.00053 -0.00133 0.00073
Br17 0.00018 -0.00023 0.00048
Br18 0.00112 -0.00028 0.00032
Br19 0.00097 -0.00164 -0.00047
Br20 0.00063 -0.00053 -0.00102
Br21 0.00085 0.00160 -0.00205
Br22 0.00045 0.00049 -0.00080
Br23 -0.00031 0.00059 0.00099
Br24 -0.00032 0.00229 0.00046
Sr1 -0.00053 -0.00021 0.00021
Sr2 -0.00053 -0.00013 0.00027
Cs1 0.00089 -0.00119 -0.00145
Cs2 0.00002 0.00175 0.00122
Cs3 0.00162 -0.00130 -0.00120
Cs4 -0.00039 0.00139 0.00106
Cs5 0.00069 -0.00174 -0.00126
Cs6 -0.00018 0.00123 0.00144
Cs7 0.00028 -0.00092 -0.00059
Cs8 -0.00041 0.00098 0.00050
Hg1 0.00009 -0.00001 0.00001
Pb1 0.00215 -0.00309 -0.00174
Pb2 0.00108 0.00009 0.00002
Pb3 0.00002 0.00298 0.00174

Br5 moved by -0.01500 0.00000 0.00000
Mn1 0.00053 0.00198 -0.00355
Mn2 0.00050 -0.00199 0.00356
Br1 -0.00151 0.00161 -0.00190
Br2 -0.00019 0.00020 -0.00050
Br3 -0.00085 -0.00157 0.00207
Br4 -0.00060 0.00098 0.00108
Br5 0.00745 0.00331 0.00347
Br6 0.00044 0.00164 0.00226
Br7 0.00151 -0.00166 0.00196
Br8 -0.00017 -0.00136 0.00070
Br9 0.00046 0.00172 0.00052
Br10 0.00036 0.00059 -0.00199
Br11 -0.00015 0.00136 -0.00063
Br12 -0.00124 -0.00022 -0.00062
Br13 -0.00097 -0.00048 -0.00101
Br14 -0.00007 -0.00341 -0.00334
Br15 -0.00110 -0.00219 0.00016
Br16 -0.00043 -0.00137 0.00080
Br17 0.00019 -0.00024 0.00048
Br18 0.00106 -0.00032 0.00029
Br19 0.00032 0.00094 0.00030
Br20 0.00017 -0.00068 -0.00100
Br21 0.00087 0.00161 -0.00212
Br22 0.00055 0.00043 -0.00074
Br23 -0.00049 0.00062 0.00102
Br24 -0.00184 -0.00164 -0.00106
Sr1 0.00053 0.00021 -0.00021
Sr2 0.00053 0.00012 -0.00027
Cs1 -0.00019 -0.00119 -0.00136
Cs2 -0.00032 0.00182 0.00128
Cs3 -0.00115 -0.00150 -0.00091
Cs4 -0.00008 0.00140 0.00105
Cs5 -0.00039 -0.00182 -0.00124
Cs6 -0.00052 0.00116 0.00139
Cs7 0.00029 -0.00091 -0.00060
Cs8 -0.00016 0.00085 0.00069
Hg1 -0.00009 0.00002 0.00000
Pb1 -0.00208 -0.00308 -0.00187
Pb2 -0.00108 0.00008 0.00010
Pb3 -0.00010 0.00300 0.00173

Br5 moved by 0.00001 0.01500 0.00003
Mn1 0.00002 0.00436 -0.00626
Mn2 -0.00004 -0.00450 0.00684
Br1 -0.00275 0.00313 -0.00317
Br2 -0.00018 0.01126 0.00714
Br3 -0.00202 -0.00219 0.00350
Br4 -0.00276 0.00349 -0.00118
Br5 0.00008 -0.05898 -0.03494
Br6 -0.00153 -0.00154 0.00238
Br7 0.00271 -0.00222 0.00339
Br8 0.00009 -0.00126 0.00182
Br9 -0.00164 -0.00117 0.00187
Br10 0.00211 -0.00118 0.00135
Br11 -0.00001 0.00079 -0.00144
Br12 -0.00174 -0.00048 0.00014
Br13 0.00180 -0.00169 0.00247
Br14 0.00005 0.01008 0.00596
Br15 0.00190 0.00190 -0.00127
Br16 0.00000 -0.00188 0.00150
Br17 0.00019 0.00146 0.00129
Br18 0.00176 0.00060 -0.00042
Br19 -0.00206 0.00242 -0.00187
Br20 0.00030 0.00136 -0.00106
Br21 0.00207 0.00310 -0.00328
Br22 -0.00012 0.00149 -0.00176
Br23 -0.00046 -0.00047 0.00055
Br24 0.00198 0.00243 -0.00144
Sr1 -0.00056 0.00178 -0.00202
Sr2 0.00094 -0.00208 0.00255
Cs1 0.00020 0.00001 -0.00111
Cs2 -0.00007 0.00231 -0.00046
Cs3 0.00017 0.00135 -0.00016
Cs4 -0.00024 0.00087 0.00052
Cs5 0.00021 -0.00093 -0.00061
Cs6 -0.00050 -0.00079 0.00231
Cs7 0.00029 -0.00140 -0.00067
Cs8 -0.00029 0.00017 0.00004
Hg1 0.00001 -0.00517 -0.00313
Pb1 0.00009 0.01888 0.01169
Pb2 0.00001 0.01639 0.00990
Pb3 -0.00003 -0.00169 -0.00094

Br5 moved by -0.00001 -0.01500 -0.00003
Mn1 0.00000 -0.00030 -0.00084
Mn2 0.00001 0.00043 0.00025
Br1 -0.00030 0.00014 -0.00075
Br2 -0.00019 -0.01071 -0.00804
Br3 0.00028 -0.00104 0.00070
Br4 0.00173 -0.00432 0.00271
Br5 -0.00016 0.06574 0.04154
Br6 0.00394 0.00197 -0.00113
Br7 0.00035 -0.00105 0.00053
Br8 0.00003 -0.00151 -0.00058
Br9 0.00321 0.00300 -0.00293
Br10 -0.00116 0.00384 -0.00291
Br11 -0.00011 0.00199 0.00019
Br12 -0.00068 0.00002 -0.00142
Br13 -0.00309 0.00241 -0.00229
Br14 0.00003 -0.01707 -0.01273
Br15 -0.00350 -0.00373 0.00236
Br16 -0.00097 -0.00081 0.00001
Br17 0.00019 -0.00194 -0.00034
Br18 0.00041 -0.00120 0.00104
Br19 0.00339 -0.00314 0.00171
Br20 0.00050 -0.00258 -0.00097
Br21 -0.00032 0.00013 -0.00092
Br22 0.00112 -0.00058 0.00023
Br23 -0.00034 0.00168 0.00148
Br24 -0.00411 -0.00181 0.00084
Sr1 0.00056 -0.00179 0.00205
Sr2 -0.00093 0.00210 -0.00255
Cs1 0.00049 -0.00235 -0.00180
Cs2 -0.00023 0.00125 0.00296
Cs3 0.00029 -0.00414 -0.00195
Cs4 -0.00023 0.00191 0.00159
Cs5 0.00009 -0.00271 -0.00181
Cs6 -0.00020 0.00317 0.00051
Cs7 0.00028 -0.00043 -0.00052
Cs8 -0.00028 0.00167 0.00116
Hg1 -0.00001 0.00515 0.00310
Pb1 -0.00002 -0.02348 -0.01404
Pb2 -0.00001 -0.01763 -0.01090
Pb3 -0.00005 0.00771 0.00446

Br5 moved by 0.00001 0.00521 0.01407
Mn1 0.00004 0.00428 -0.00700
Mn2 -0.00003 -0.00379 0.00664
Br1 -0.00270 0.00278 -0.00300
Br2 -0.00019 0.01125 0.00723
Br3 -0.00207 -0.00221 0.00391
Br4 -0.00215 0.00071 -0.00233
Br5 -0.00013 -0.05407 -0.04208
Br6 -0.00188 -0.00012 0.00305
Br7 0.00277 -0.00225 0.00380
Br8 0.00016 -0.00075 0.00249
Br9 -0.00191 0.00020 0.00274
Br10 0.00273 0.00082 0.00355
Br11 -0.00001 0.00059 -0.00147
Br12 -0.00188 -0.00061 0.00046
Br13 0.00206 -0.00035 0.00330
Br14 0.00006 0.00997 0.00604
Br15 0.00162 0.00061 -0.00223
Br16 0.00014 -0.00193 0.00206
Br17 0.00018 0.00112 0.00177
Br18 0.00161 0.00034 -0.00020
Br19 -0.00178 0.00116 -0.00283
Br20 0.00037 0.00055 -0.00131
Br21 0.00202 0.00274 -0.00312
Br22 0.00001 0.00097 -0.00152
Br23 -0.00045 -0.00037 0.00073
Br24 0.00165 0.00135 -0.00256
Sr1 -0.00093 0.00166 -0.00284
Sr2 0.00057 -0.00127 0.00239
Cs1 0.00029 -0.00039 -0.00065
Cs2 0.00000 0.00194 -0.00091
Cs3 0.00029 0.00040 0.00120
Cs4 -0.00023 0.00070 0.00075
Cs5 0.00030 -0.00098 -0.00036
Cs6 -0.00043 -0.00023 0.00251
Cs7 0.00028 -0.00115 -0.00103
Cs8 -0.00028 0.00013 0.00008
Hg1 0.00002 -0.00477 -0.00375
Pb1 -0.00001 0.01721 0.01446
Pb2 -0.00003 0.01487 0.01178
Pb3 -0.00007 -0.00109 -0.00177

Br5 moved by -0.00001 -0.00521 -0.01407
Mn1 -0.00001 -0.00025 -0.00011
Mn2 0.00000 -0.00027 0.00047
Br1 -0.00036 0.00050 -0.00092
Br2 -0.00018 -0.01070 -0.00813
Br3 0.00033 -0.00102 0.00029
Br4 0.00115 -0.00168 0.00384
Br5 0.00003 0.06078 0.04866
Br6 0.00426 0.00060 -0.00176
Br7 0.00028 -0.00101 0.00012
Br8 -0.00004 -0.00202 -0.00125
Br9 0.00351 0.00158 -0.00386
Br10 -0.00173 0.00190 -0.00498
Br11 -0.00011 0.00219 0.00022
Br12 -0.00054 0.00015 -0.00173
Br13 -0.00338 0.00101 -0.00317
Br14 0.00003 -0.01695 -0.01282
Br15 -0.00319 -0.00238 0.00334
Br16 -0.00110 -0.00077 -0.00055
Br17 0.00019 -0.00160 -0.00083
Br18 0.00056 -0.00094 0.00082
Br19 0.00307 -0.00181 0.00268
Br20 0.00043 -0.00176 -0.00071
Br21 -0.00027 0.00049 -0.00108
Br22 0.00099 -0.00006 0.00000
Br23 -0.00035 0.00158 0.00131
Br24 -0.00382 -0.00078 0.00192
Sr1 0.00093 -0.00166 0.00286
Sr2 -0.00057 0.00129 -0.00241
Cs1 0.00040 -0.00194 -0.00227
Cs2 -0.00030 0.00163 0.00341
Cs3 0.00018 -0.00319 -0.00332
Cs4 -0.00023 0.00208 0.00134
Cs5 0.00000 -0.00264 -0.00207
Cs6 -0.00026 0.00261 0.00032
Cs7 0.00029 -0.00067 -0.00017
Cs8 -0.00029 0.00170 0.00112
Hg1 -0.00002 0.00474 0.00373
Pb1 0.00008 -0.02165 -0.01700
Pb2 0.00003 -0.01622 -0.01257
Pb3 0.00000 0.00712 0.00527

Br6 moved by 0.01500 0.00000 0.00000
Mn1 0.00005 0.00353 -0.00286
Mn2 0.00002 -0.00332 0.00273
Br1 -0.00211 0.00204 -0.00216
Br2 0.00029 0.00249 0.00087
Br3 -0.00141 -0.00196 0.00239
Br4 -0.00148 0.00035 -0.00057
Br5 0.00073 0.00066 0.00105
Br6 -0.04969 -0.01686 0.02452
Br7 0.00203 -0.00197 0.00218
Br8 0.00033 -0.00301 -0.00160
Br9 0.00117 0.00079 -0.00079
Br10 0.00778 -0.00025 0.00131
Br11 0.00017 0.00390 0.00013
Br12 0.00079 0.00128 -0.00268
Br13 -0.00096 0.00025 -0.00012
Br14 0.00007 -0.00394 -0.00385
Br15 -0.00102 -0.00083 0.00073
Br16 -0.00133 -0.00120 0.00056
Br17 0.00021 -0.00021 0.00039
Br18 0.00165 0.00019 -0.00044
Br19 0.00087 -0.00025 0.00009
Br20 0.00040 -0.00001 -0.00077
Br21 0.00147 0.00202 -0.00227
Br22 0.00013 0.00091 -0.00145
Br23 -0.00040 0.00017 0.00059
Br24 0.01408 0.00163 -0.00312
Sr1 0.00533 0.00684 -0.00953
Sr2 0.00019 -0.00133 0.00195
Cs1 0.00032 -0.00103 -0.00092
Cs2 -0.00028 0.00201 0.00091
Cs3 0.00086 0.00026 -0.00024
Cs4 -0.00018 0.00127 0.00143
Cs5 0.00005 -0.00161 -0.00155
Cs6 -0.00037 0.00065 0.00143
Cs7 0.00034 -0.00124 -0.00039
Cs8 0.00035 -0.00037 -0.00059
Hg1 -0.00008 -0.00117 -0.00070
Pb1 0.02053 0.00579 -0.01073
Pb2 -0.00002 0.00132 0.00098
Pb3 -0.00087 0.00222 0.00311

Br6 moved by -0.01500 0.00000 0.00000
Mn1 -0.00002 0.00053 -0.00422
Mn2 -0.00005 -0.00074 0.00434
Br1 -0.00093 0.00121 -0.00174
Br2 -0.00066 -0.00199 -0.00181
Br3 -0.00032 -0.00126 0.00179
Br4 0.00045 -0.00126 0.00209
Br5 -0.00081 0.00613 0.00557
Br6 0.05065 0.01694 -0.02272
Br7 0.00101 -0.00128 0.00172
Br8 -0.00020 0.00024 0.00283
Br9 0.00040 0.00100 -0.00029
Br10 -0.00683 0.00292 -0.00278
Br11 -0.00027 -0.00112 -0.00137
Br12 -0.00322 -0.00174 0.00140
Br13 -0.00033 0.00043 0.00030
Br14 0.00002 -0.00289 -0.00281
Br15 -0.00054 -0.00096 0.00035
Br16 0.00035 -0.00149 0.00094
Br17 0.00016 -0.00027 0.00057
Br18 0.00053 -0.00078 0.00104
Br19 0.00041 -0.00043 -0.00026
Br20 0.00040 -0.00119 -0.00124
Br21 0.00026 0.00119 -0.00191
Br22 0.00085 0.00002 -0.00010
Br23 -0.00039 0.00104 0.00143
Br24 -0.01613 -0.00093 0.00235
Sr1 -0.00544 -0.00712 0.00990
Sr2 -0.00020 0.00131 -0.00192
Cs1 0.00038 -0.00134 -0.00190
Cs2 -0.00001 0.00156 0.00160
Cs3 -0.00041 -0.00306 -0.00191
Cs4 -0.00029 0.00151 0.00068
Cs5 0.00027 -0.00197 -0.00095
Cs6 -0.00032 0.00173 0.00139
Cs7 0.00023 -0.00059 -0.00080
Cs8 -0.00093 0.00225 0.00178
Hg1 0.00008 0.00116 0.00070
Pb1 -0.01900 -0.01123 0.00657
Pb2 0.00002 -0.00131 -0.00098
Pb3 0.00081 0.00375 0.00039

Br6 moved by 0.00001 0.01500 0.00003
Mn1 0.00003 0.00268 -0.00399
Mn2 -0.00001 -0.00431 0.00276
Br1 -0.00180 0.00252 -0.00218
Br2 0.00083 0.00191 0.00003
Br3 -0.00093 -0.00159 0.00251
Br4 0.00000 0.00008 -0.00051
Br5 -0.00144 0.00166 0.00359
Br6 -0.01538 -0.02725 0.01909
Br7 0.00157 -0.00164 0.00243
Br8 -0.00029 -0.00243 0.00104
Br9 0.00074 0.00079 -0.00007
Br10 0.00195 -0.00074 0.00069
Br11 0.00104 0.00532 -0.00007
Br12 0.00029 0.00106 -0.00239
Br13 -0.00059 0.00017 0.00040
Br14 0.00003 -0.00366 -0.00364
Br15 -0.00097 -0.00064 0.00079
Br16 -0.00196 -0.00017 -0.00171
Br17 0.00019 0.00019 0.00054
Br18 0.00161 0.00018 -0.00042
Br19 0.00086 -0.00008 0.00017
Br20 0.00039 0.00014 -0.00106
Br21 0.00118 0.00290 -0.00239
Br22 -0.00003 0.00114 -0.00184
Br23 -0.00039 0.00033 0.00088
Br24 0.00103 0.00222 -0.00430
Sr1 0.00843 0.01108 -0.01343
Sr2 0.00012 -0.00105 0.00189
Cs1 0.00033 -0.00100 -0.00125
Cs2 -0.00036 0.00247 0.00074
Cs3 0.00123 0.00106 0.00072
Cs4 -0.00022 0.00141 0.00123
Cs5 0.00090 -0.00311 -0.00133
Cs6 -0.00038 0.00051 0.00164
Cs7 0.00031 -0.00161 -0.00044
Cs8 -0.00253 0.00656 0.00145
Hg1 0.00007 -0.00156 -0.00067
Pb1 0.00435 0.00252 -0.00434
Pb2 -0.00007 0.00041 -0.00023
Pb3 -0.00012 0.00156 0.00369

Br6 moved by -0.00001 -0.01500 -0.00003
Mn1 0.00000 0.00137 -0.00309
Mn2 -0.00002 0.00028 0.00434
Br1 -0.00123 0.00073 -0.00172
Br2 -0.00117 -0.00141 -0.00098
Br3 -0.00079 -0.00162 0.00167
Br4 -0.00098 -0.00100 0.00203
Br5 0.00135 0.00516 0.00306
Br6 0.01832 0.02761 -0.01826
Br7 0.00146 -0.00161 0.00147
Br8 0.00042 -0.00034 0.00020
Br9 0.00083 0.00100 -0.00101
Br10 -0.00099 0.00346 -0.00221
Br11 -0.00119 -0.00263 -0.00117
Br12 -0.00272 -0.00153 0.00113
Br13 -0.00070 0.00051 -0.00023
Br14 0.00006 -0.00316 -0.00302
Br15 -0.00059 -0.00115 0.00029
Br16 0.00101 -0.00253 0.00325
Br17 0.00019 -0.00067 0.00042
Br18 0.00056 -0.00078 0.00104
Br19 0.00042 -0.00060 -0.00035
Br20 0.00041 -0.00136 -0.00097
Br21 0.00054 0.00032 -0.00179
Br22 0.00102 -0.00022 0.00031
Br23 -0.00040 0.00089 0.00115
Br24 -0.00326 -0.00164 0.00370
Sr1 -0.00874 -0.01120 0.01390
Sr2 -0.00012 0.00107 -0.00190
Cs1 0.00037 -0.00138 -0.00158
Cs2 0.00006 0.00110 0.00176
Cs3 -0.00081 -0.00388 -0.00291
Cs4 -0.00024 0.00137 0.00088
Cs5 -0.00060 -0.00046 -0.00117
Cs6 -0.00032 0.00187 0.00119
Cs7 0.00025 -0.00021 -0.00076
Cs8 0.00180 -0.00438 -0.00017
Hg1 -0.00006 0.00157 0.00066
Pb1 -0.00426 -0.00856 0.00084
Pb2 0.00007 -0.00042 0.00023
Pb3 0.00005 0.00443 -0.00022

Br6 moved by 0.00001 0.00521 0.01407
Mn1 -0.00002 0.00037 -0.00528
Mn2 -0.00005 -0.00223 0.00410
Br1 -0.00140 0.00176 -0.00209
Br2 0.00048 0.00005 -0.00148
Br3 -0.00055 -0.00120 0.00213
Br4 -0.00110 -0.00142 0.00165
Br5 -0.00200 0.00444 0.00520
Br6 0.01770 0.00849 -0.03037
Br7 0.00122 -0.00125 0.00203
Br8 -0.00122 0.00050 0.00436
Br9 0.00048 0.00110 0.00067
Br10 -0.00084 0.00199 -0.00294
Br11 0.00028 0.00151 -0.00165
Br12 -0.00260 -0.00143 0.00099
Br13 -0.00037 0.00043 0.00098
Br14 0.00003 -0.00278 -0.00262
Br15 -0.00080 -0.00061 0.00050
Br16 0.00092 -0.00329 0.00252
Br17 0.00018 -0.00032 0.00045
Br18 0.00060 -0.00075 0.00098
Br19 0.00071 -0.00001 -0.00014
Br20 0.00040 -0.00082 -0.00119
Br21 0.00080 0.00196 -0.00229
Br22 0.00099 -0.00020 0.00025
Br23 -0.00039 0.00080 0.00171
Br24 -0.00237 -0.00224 0.00264
Sr1 -0.00839 -0.00926 0.01447
Sr2 -0.00015 0.00126 -0.00154
Cs1 0.00037 -0.00120 -0.00212
Cs2 -0.00097 0.00125 0.00001
Cs3 0.00235 0.00121 0.00368
Cs4 -0.00026 0.00136 0.00037
Cs5 0.00034 -0.00203 -0.00050
Cs6 -0.00033 0.00143 0.00153
Cs7 0.00027 -0.00078 -0.00062
Cs8 -0.00130 0.00350 0.00219
Hg1 0.00010 -0.00001 0.00039
Pb1 -0.00306 -0.00418 0.00293
Pb2 -0.00009 -0.00149 -0.00162
Pb3 0.00003 0.00406 -0.00029

Br6 moved by -0.00001 -0.00521 -0.01407
Mn1 0.00005 0.00365 -0.00181
Mn2 0.00002 -0.00181 0.00297
Br1 -0.00163 0.00149 -0.00181
Br2 -0.00085 0.00043 0.00052
Br3 -0.00117 -0.00201 0.00204
Br4 0.00013 0.00051 -0.00012
Br5 0.00197 0.00237 0.00142
Br6 -0.01477 -0.00758 0.03166
Br7 0.00181 -0.00200 0.00187
Br8 0.00130 -0.00324 -0.00305
Br9 0.00107 0.00069 -0.00175
Br10 0.00179 0.00071 0.00141
Br11 -0.00040 0.00126 0.00041
Br12 0.00017 0.00097 -0.00225
Br13 -0.00091 0.00025 -0.00081
Br14 0.00006 -0.00405 -0.00404
Br15 -0.00076 -0.00119 0.00059
Br16 -0.00187 0.00057 -0.00100
Br17 0.00019 -0.00016 0.00050
Br18 0.00157 0.00015 -0.00037
Br19 0.00057 -0.00067 -0.00003
Br20 0.00040 -0.00040 -0.00083
Br21 0.00092 0.00125 -0.00189
Br22 0.00001 0.00112 -0.00178
Br23 -0.00041 0.00042 0.00031
Br24 0.00012 0.00283 -0.00322
Sr1 0.00812 0.00889 -0.01426
Sr2 0.00015 -0.00125 0.00152
Cs1 0.00032 -0.00118 -0.00071
Cs2 0.00066 0.00232 0.00249
Cs3 -0.00205 -0.00420 -0.00609
Cs4 -0.00020 0.00142 0.00174
Cs5 -0.00003 -0.00154 -0.00200
Cs6 -0.00036 0.00095 0.00130
Cs7 0.00030 -0.00104 -0.00058
Cs8 0.00069 -0.00158 -0.00099
Hg1 -0.00009 0.00001 -0.00038
Pb1 0.00311 -0.00179 -0.00637
Pb2 0.00010 0.00150 0.00162
Pb3 -0.00010 0.00193 0.00376

Br8 moved by 0.01500 0.00000 0.00000
Mn1 0.00181 0.00203 -0.00354
Mn2 0.00003 -0.00202 0.00353
Br1 -0.00161 0.00169 -0.00208
Br2 -0.00007 0.00022 -0.00049
Br3 0.00146 0.00268 0.00157
Br4 -0.00040 -0.00051 0.00088
Br5 0.00019 0.00345 0.00342
Br6 0.00148 -0.00012 -0.00058
Br7 0.00376 -0.00586 0.00248
Br8 -0.01360 -0.00126 0.00073
Br9 0.00324 -0.00017 -0.00506
Br10 0.00159 0.00200 0.00073
Br11 -0.00008 0.00138 -0.00061
Br12 -0.00099 0.00088 -0.00068
Br13 0.00177 0.00136 0.00457
Br14 0.00013 -0.00336 -0.00329
Br15 -0.00056 -0.00081 0.00039
Br16 0.00063 -0.00302 0.00060
Br17 0.00053 -0.00029 0.00047
Br18 0.00108 -0.00031 0.00030
Br19 0.00085 -0.00043 0.00007
Br20 0.00040 -0.00061 -0.00100
Br21 0.00077 0.00153 -0.00196
Br22 0.00061 0.00038 -0.00065
Br23 -0.00054 0.00061 0.00101
Br24 -0.00109 0.00030 -0.00030
Sr1 0.00103 -0.00006 -0.00003
Sr2 -0.00003 0.00000 -0.00001
Cs1 0.00001 -0.00119 -0.00142
Cs2 0.00069 0.00169 0.00143
Cs3 0.00048 -0.00136 -0.00103
Cs4 0.00039 0.00140 0.00112
Cs5 0.00003 -0.00184 -0.00117
Cs6 -0.00035 0.00119 0.00140
Cs7 0.00053 -0.00095 -0.00061
Cs8 0.00035 0.00086 0.00061
Hg1 -0.00128 0.00003 0.00004
Pb1 -0.00076 -0.00267 -0.00214
Pb2 -0.00171 -0.00007 0.00000
Pb3 -0.00076 0.00321 0.00131

Br8 moved by -0.01500 0.00000 0.00000
Mn1 -0.00178 0.00190 -0.00362
Mn2 -0.00006 -0.00203 0.00355
Br1 -0.00142 0.00156 -0.00182
Br2 -0.00030 0.00026 -0.00046
Br3 -0.00320 -0.00585 0.00262
Br4 -0.00060 -0.00041 0.00066
Br5 -0.00028 0.00338 0.00324
Br6 0.00095 0.00058 0.00184
Br7 -0.00072 0.00266 0.00142
Br8 0.01371 -0.00161 0.00043
Br9 -0.00167 0.00198 0.00403
Br10 -0.00064 0.00069 -0.00226
Br11 -0.00004 0.00139 -0.00063
Br12 -0.00143 -0.00135 -0.00058
Br13 -0.00306 -0.00066 -0.00435
Br14 -0.00004 -0.00347 -0.00337
Br15 -0.00100 -0.00098 0.00069
Br16 -0.00158 0.00030 0.00091
Br17 -0.00015 -0.00019 0.00049
Br18 0.00109 -0.00029 0.00031
Br19 0.00043 -0.00025 -0.00024
Br20 0.00040 -0.00060 -0.00102
Br21 0.00095 0.00168 -0.00222
Br22 0.00039 0.00054 -0.00088
Br23 -0.00026 0.00060 0.00101
Br24 -0.00109 0.00030 -0.00032
Sr1 -0.00103 0.00017 0.00011
Sr2 0.00003 0.00000 0.00001
Cs1 0.00068 -0.00120 -0.00140
Cs2 -0.00101 0.00189 0.00107
Cs3 -0.00001 -0.00142 -0.00108
Cs4 -0.00086 0.00139 0.00098
Cs5 0.00028 -0.00173 -0.00133
Cs6 -0.00035 0.00119 0.00142
Cs7 0.00004 -0.00088 -0.00059
Cs8 -0.00092 0.00097 0.00059
Hg1 0.00128 -0.00003 -0.00004
Pb1 0.00083 -0.00332 -0.00133
Pb2 0.00171 0.00007 0.00000
Pb3 0.00069 0.00278 0.00217

Br8 moved by 0.00001 0.01500 0.00003
Mn1 0.00012 0.01928 0.00593
Mn2 -0.00001 -0.00330 0.00285
Br1 -0.00175 0.00220 -0.00236
Br2 -0.00020 -0.00132 -0.00193
Br3 0.00608 0.00638 -0.00030
Br4 -0.00020 -0.00064 0.00137
Br5 -0.00006 0.00354 0.00397
Br6 -0.00042 -0.00081 0.00304
Br7 -0.00545 0.00656 -0.00053
Br8 0.00024 -0.06010 -0.03033
Br9 -0.00304 -0.00043 0.00405
Br10 0.00287 0.00065 0.00176
Br11 -0.00006 0.00498 0.00183
Br12 0.00128 0.00371 -0.00197
Br13 0.00307 -0.00101 0.00459
Br14 0.00006 -0.00401 -0.00396
Br15 -0.00168 -0.00136 0.00132
Br16 -0.00357 0.00171 0.00003
Br17 0.00021 0.00308 0.00146
Br18 0.00163 0.00042 -0.00019
Br19 0.00154 -0.00079 0.00068
Br20 0.00039 -0.00064 -0.00148
Br21 0.00112 0.00219 -0.00251
Br22 0.00011 0.00118 -0.00144
Br23 -0.00040 0.00174 0.00200
Br24 -0.00152 0.00005 0.00002
Sr1 -0.00007 0.01601 0.00990
Sr2 0.00000 -0.00089 -0.00010
Cs1 0.00035 -0.00194 -0.00234
Cs2 -0.00012 0.00475 0.00203
Cs3 0.00018 -0.00155 -0.00211
Cs4 -0.00010 0.00248 0.00222
Cs5 0.00015 -0.00268 -0.00181
Cs6 -0.00036 0.00122 0.00177
Cs7 0.00038 -0.00272 -0.00054
Cs8 -0.00029 0.00249 0.00094
Hg1 0.00005 -0.00228 0.00357
Pb1 0.00052 -0.00089 -0.00366
Pb2 0.00000 0.00252 -0.00194
Pb3 -0.00105 0.00023 0.00416

Br8 moved by -0.00001 -0.01500 -0.00003
Mn1 -0.00008 -0.01387 -0.01191
Mn2 -0.00002 -0.00073 0.00424
Br1 -0.00128 0.00104 -0.00155
Br2 -0.00017 0.00177 0.00096
Br3 -0.00767 -0.00943 0.00444
Br4 -0.00079 -0.00028 0.00016
Br5 -0.00003 0.00329 0.00269
Br6 0.00284 0.00130 -0.00175
Br7 0.00833 -0.00964 0.00440
Br8 -0.00013 0.05683 0.03141
Br9 0.00461 0.00219 -0.00515
Br10 -0.00192 0.00208 -0.00327
Br11 -0.00006 -0.00225 -0.00310
Br12 -0.00374 -0.00424 0.00072
Br13 -0.00436 0.00166 -0.00443
Br14 0.00002 -0.00280 -0.00269
Br15 0.00013 -0.00043 -0.00025
Br16 0.00265 -0.00443 0.00148
Br17 0.00016 -0.00353 -0.00049
Br18 0.00054 -0.00102 0.00081
Br19 -0.00026 0.00012 -0.00086
Br20 0.00041 -0.00058 -0.00054
Br21 0.00061 0.00102 -0.00167
Br22 0.00089 -0.00027 -0.00009
Br23 -0.00040 -0.00055 0.00000
Br24 -0.00066 0.00055 -0.00063
Sr1 0.00008 -0.01710 -0.01077
Sr2 0.00000 0.00089 0.00009
Cs1 0.00034 -0.00043 -0.00048
Cs2 -0.00019 -0.00118 0.00047
Cs3 0.00028 -0.00124 0.00001
Cs4 -0.00037 0.00026 -0.00006
Cs5 0.00015 -0.00089 -0.00068
Cs6 -0.00034 0.00116 0.00106
Cs7 0.00018 0.00090 -0.00066
Cs8 -0.00028 -0.00060 0.00018
Hg1 -0.00005 0.00228 -0.00354
Pb1 -0.00045 -0.00509 0.00018
Pb2 0.00000 -0.00254 0.00196
Pb3 0.00099 0.00576 -0.00071

Br8 moved by 0.00001 0.00521 0.01407
Mn1 0.00013 0.01702 0.00819
Mn2 -0.00002 -0.00261 0.00187
Br1 -0.00169 0.00173 -0.00205
Br2 -0.00020 -0.00112 -0.00162
Br3 0.00285 0.00203 -0.00080
Br4 -0.00009 -0.00080 0.00174
Br5 -0.00012 0.00458 0.00500
Br6 -0.00141 0.00025 0.00499
Br7 -0.00218 0.00203 -0.00098
Br8 0.00026 -0.05068 -0.04381
Br9 -0.00641 0.00172 0.00827
Br10 0.00352 0.00166 0.00226
Br11 -0.00006 0.00493 0.00190
Br12 0.00036 0.00168 -0.00231
Br13 0.00639 0.00108 0.00878
Br14 0.00006 -0.00439 -0.00411
Br15 -0.00201 -0.00162 0.00202
Br16 -0.00281 0.00079 -0.00067
Br17 0.00019 0.00158 0.00092
Br18 0.00152 -0.00010 -0.00006
Br19 0.00187 -0.00105 0.00138
Br20 0.00040 -0.00111 -0.00086
Br21 0.00104 0.00173 -0.00220
Br22 0.00021 0.00090 -0.00119
Br23 -0.00041 0.00187 0.00176
Br24 -0.00167 0.00009 0.00057
Sr1 -0.00007 0.01498 0.01175
Sr2 0.00000 -0.00036 -0.00078
Cs1 0.00034 -0.00226 -0.00184
Cs2 -0.00024 0.00357 0.00362
Cs3 0.00013 -0.00207 -0.00276
Cs4 -0.00020 0.00220 0.00261
Cs5 0.00015 -0.00267 -0.00184
Cs6 -0.00034 0.00154 0.00133
Cs7 0.00033 -0.00191 -0.00033
Cs8 -0.00041 0.00228 0.00134
Hg1 0.00002 -0.00094 0.00258
Pb1 0.00112 -0.00136 -0.00503
Pb2 -0.00002 0.00313 -0.00379
Pb3 -0.00053 0.00172 0.00415

Br8 moved by -0.00001 -0.00521 -0.01407
Mn1 -0.00009 -0.01152 -0.01450
Mn2 -0.00001 -0.00141 0.00521
Br1 -0.00134 0.00151 -0.00185
Br2 -0.00017 0.00160 0.00067
Br3 -0.00458 -0.00526 0.00496
Br4 -0.00091 -0.00012 -0.00021
Br5 0.00004 0.00225 0.00166
Br6 0.00387 0.00021 -0.00379
Br7 0.00522 -0.00531 0.00486
Br8 -0.00015 0.04764 0.04473
Br9 0.00781 0.00010 -0.00917
Br10 -0.00260 0.00103 -0.00380
Br11 -0.00007 -0.00220 -0.00317
Br12 -0.00279 -0.00212 0.00106
Br13 -0.00752 -0.00037 -0.00843
Br14 0.00003 -0.00244 -0.00256
Br15 0.00045 -0.00017 -0.00094
Br16 0.00186 -0.00348 0.00221
Br17 0.00018 -0.00205 0.00004
Br18 0.00066 -0.00049 0.00067
Br19 -0.00058 0.00037 -0.00155
Br20 0.00040 -0.00010 -0.00116
Br21 0.00068 0.00148 -0.00198
Br22 0.00079 0.00002 -0.00035
Br23 -0.00039 -0.00067 0.00024
Br24 -0.00050 0.00052 -0.00119
Sr1 0.00008 -0.01616 -0.01246
Sr2 0.00001 0.00036 0.00079
Cs1 0.00035 -0.00012 -0.00097
Cs2 -0.00007 0.00000 -0.00112
Cs3 0.00034 -0.00072 0.00066
Cs4 -0.00026 0.00054 -0.00042
Cs5 0.00016 -0.00090 -0.00066
Cs6 -0.00035 0.00084 0.00149
Cs7 0.00023 0.00009 -0.00087
Cs8 -0.00016 -0.00042 -0.00020
Hg1 -0.00002 0.00094 -0.00260
Pb1 -0.00107 -0.00465 0.00156
Pb2 0.00002 -0.00309 0.00379
Pb3 0.00046 0.00427 -0.00067

Br9 moved by 0.01500 0.00000 0.00000
Mn1 0.00760 0.00728 -0.01101
Mn2 -0.00206 -0.00371 0.00593
Br1 -0.00193 0.00226 -0.00286
Br2 -0.00028 -0.00036 -0.00129
Br3 0.00012 -0.00108 0.00133
Br4 -0.00021 -0.00041 0.00098
Br5 0.00028 0.00100 0.00134
Br6 0.00160 0.00019 0.00034
Br7 -0.00105 0.00011 -0.00053
Br8 0.00251 -0.00521 -0.00558
Br9 -0.04665 -0.01670 0.02469
Br10 0.00019 0.00122 -0.00099
Br11 0.00015 0.00048 -0.00159
Br12 -0.00145 -0.00042 -0.00059
Br13 0.01615 -0.00229 0.00384
Br14 0.00037 -0.00073 -0.00177
Br15 0.00741 0.00372 -0.00607
Br16 -0.00019 -0.00157 0.00079
Br17 0.00009 0.00074 0.00075
Br18 0.00147 -0.00001 0.00024
Br19 0.00004 -0.00047 0.00010
Br20 0.00061 0.00061 -0.00049
Br21 0.00114 0.00199 -0.00264
Br22 0.00021 0.00073 -0.00072
Br23 0.00206 0.00772 0.00251
Br24 -0.00133 0.00032 -0.00011
Sr1 0.00011 0.00171 0.00099
Sr2 0.00011 -0.00153 -0.00124
Cs1 0.00164 -0.00280 -0.00165
Cs2 0.00119 0.00258 0.00275
Cs3 0.00088 -0.00050 -0.00078
Cs4 0.00044 0.00079 0.00032
Cs5 0.00032 -0.00164 -0.00057
Cs6 -0.00018 0.00051 0.00151
Cs7 0.00024 -0.00134 -0.00010
Cs8 -0.00033 0.00058 0.00117
Hg1 0.00066 -0.00120 0.00173
Pb1 -0.00010 -0.00175 -0.00084
Pb2 0.00831 0.00746 -0.01077
Pb3 -0.00018 0.00173 0.00087

Br9 moved by -0.01500 0.00000 0.00000
Mn1 -0.00686 -0.00272 0.00320
Mn2 0.00206 -0.00032 0.00112
Br1 -0.00110 0.00098 -0.00103
Br2 -0.00009 0.00084 0.00034
Br3 -0.00186 -0.00214 0.00285
Br4 -0.00079 -0.00051 0.00055
Br5 -0.00036 0.00585 0.00533
Br6 0.00083 0.00028 0.00093
Br7 0.00409 -0.00341 0.00449
Br8 -0.00240 0.00242 0.00677
Br9 0.04796 0.01845 -0.02572
Br10 0.00076 0.00149 -0.00053
Br11 -0.00028 0.00229 0.00036
Br12 -0.00097 -0.00004 -0.00068
Br13 -0.01718 0.00294 -0.00364
Br14 -0.00027 -0.00612 -0.00491
Br15 -0.00908 -0.00557 0.00724
Br16 -0.00077 -0.00113 0.00073
Br17 0.00028 -0.00122 0.00021
Br18 0.00071 -0.00059 0.00037
Br19 0.00128 -0.00020 -0.00028
Br20 0.00018 -0.00183 -0.00153
Br21 0.00059 0.00122 -0.00153
Br22 0.00078 0.00019 -0.00081
Br23 -0.00287 -0.00644 -0.00048
Br24 -0.00085 0.00028 -0.00050
Sr1 -0.00011 -0.00171 -0.00100
Sr2 -0.00011 0.00154 0.00125
Cs1 -0.00100 0.00051 -0.00117
Cs2 -0.00155 0.00096 -0.00034
Cs3 -0.00037 -0.00227 -0.00126
Cs4 -0.00086 0.00193 0.00179
Cs5 -0.00002 -0.00193 -0.00193
Cs6 -0.00052 0.00188 0.00131
Cs7 0.00033 -0.00048 -0.00110
Cs8 -0.00024 0.00124 0.00002
Hg1 -0.00067 0.00121 -0.00175
Pb1 0.00017 -0.00424 -0.00264
Pb2 -0.00894 -0.00787 0.01136
Pb3 0.00011 0.00426 0.00261

Br9 moved by 0.00001 0.01500 0.00003
Mn1 0.00405 0.00698 -0.00757
Mn2 -0.00093 -0.00347 0.00560
Br1 -0.00184 0.00213 -0.00269
Br2 -0.00033 -0.00029 -0.00118
Br3 -0.00037 -0.00162 0.00144
Br4 -0.00030 -0.00020 0.00139
Br5 -0.00087 0.00133 0.00337
Br6 0.00111 0.00012 0.00089
Br7 -0.00017 0.00192 -0.00438
Br8 -0.00103 -0.00267 0.00200
Br9 -0.01678 -0.02660 0.01444
Br10 0.00059 0.00111 -0.00054
Br11 0.00003 0.00092 -0.00122
Br12 -0.00115 0.00002 -0.00042
Br13 0.00189 -0.00247 0.00234
Br14 0.00130 -0.00063 -0.00278
Br15 0.00384 0.00181 -0.00358
Br16 -0.00047 -0.00129 0.00078
Br17 0.00008 0.00090 0.00066
Br18 0.00136 0.00090 0.00029
Br19 0.00070 0.00033 -0.00150
Br20 0.00051 0.00053 -0.00082
Br21 0.00124 0.00221 -0.00297
Br22 0.00026 0.00132 -0.00085
Br23 0.00430 0.00912 0.00206
Br24 -0.00129 0.00036 0.00001
Sr1 0.00001 0.00050 -0.00014
Sr2 0.00014 -0.00220 -0.00119
Cs1 -0.00103 0.00125 -0.00181
Cs2 0.00051 0.00303 0.00186
Cs3 0.00041 -0.00004 -0.00104
Cs4 -0.00131 0.00338 0.00040
Cs5 0.00020 -0.00163 -0.00078
Cs6 -0.00029 0.00039 0.00164
Cs7 0.00020 -0.00165 -0.00007
Cs8 -0.00041 0.00093 0.00097
Hg1 0.00108 -0.00127 0.00183
Pb1 -0.00003 -0.00216 -0.00193
Pb2 0.00488 0.00591 -0.00553
Pb3 -0.00010 0.00079 0.00101

Br9 moved by -0.00001 -0.01500 -0.00003
Mn1 -0.00379 -0.00291 0.00029
Mn2 0.00091 -0.00058 0.00147
Br1 -0.00119 0.00112 -0.00120
Br2 -0.00004 0.00076 0.00022
Br3 -0.00136 -0.00160 0.00274
Br4 -0.00070 -0.00072 0.00015
Br5 0.00079 0.00550 0.00329
Br6 0.00132 0.00034 0.00037
Br7 0.00320 -0.00515 0.00821
Br8 0.00114 -0.00006 -0.00073
Br9 0.01825 0.02821 -0.01545
Br10 0.00037 0.00160 -0.00098
Br11 -0.00015 0.00185 -0.00002
Br12 -0.00127 -0.00048 -0.00085
Br13 -0.00322 0.00316 -0.00219
Br14 -0.00126 -0.00625 -0.00387
Br15 -0.00542 -0.00362 0.00468
Br16 -0.00049 -0.00141 0.00074
Br17 0.00030 -0.00138 0.00030
Br18 0.00082 -0.00150 0.00032
Br19 0.00057 -0.00101 0.00134
Br20 0.00028 -0.00174 -0.00120
Br21 0.00048 0.00100 -0.00120
Br22 0.00074 -0.00040 -0.00069
Br23 -0.00496 -0.00772 -0.00004
Br24 -0.00089 0.00024 -0.00062
Sr1 -0.00001 -0.00052 0.00014
Sr2 -0.00014 0.00220 0.00118
Cs1 0.00160 -0.00344 -0.00102
Cs2 -0.00082 0.00053 0.00062
Cs3 0.00006 -0.00274 -0.00105
Cs4 0.00096 -0.00078 0.00173
Cs5 0.00011 -0.00194 -0.00172
Cs6 -0.00040 0.00199 0.00118
Cs7 0.00036 -0.00017 -0.00113
Cs8 -0.00016 0.00090 0.00022
Hg1 -0.00107 0.00128 -0.00183
Pb1 0.00010 -0.00381 -0.00156
Pb2 -0.00502 -0.00593 0.00566
Pb3 0.00002 0.00520 0.00249

Br9 moved by 0.00001 0.00521 0.01407
Mn1 -0.00372 0.00014 0.00233
Mn2 0.00090 -0.00057 0.00148
Br1 -0.00119 0.00110 -0.00122
Br2 -0.00008 0.00080 0.00052
Br3 -0.00135 -0.00222 0.00231
Br4 -0.00051 -0.00042 0.00081
Br5 -0.00136 0.00494 0.00584
Br6 0.00095 0.00063 0.00177
Br7 0.00318 -0.00628 0.00735
Br8 -0.00451 0.00243 0.00813
Br9 0.01824 0.00544 -0.03143
Br10 0.00072 0.00158 0.00007
Br11 -0.00017 0.00195 0.00038
Br12 -0.00102 0.00008 -0.00069
Br13 -0.00320 0.00150 -0.00334
Br14 0.00085 -0.00413 -0.00530
Br15 -0.00542 -0.00384 0.00452
Br16 -0.00068 -0.00067 0.00079
Br17 0.00033 -0.00108 0.00024
Br18 0.00119 -0.00009 0.00011
Br19 0.00057 -0.00145 0.00105
Br20 0.00031 -0.00132 -0.00124
Br21 0.00049 0.00099 -0.00122
Br22 0.00038 0.00058 -0.00107
Br23 0.00070 0.00147 -0.00067
Br24 -0.00115 0.00059 -0.00015
Sr1 -0.00014 -0.00188 -0.00165
Sr2 -0.00001 0.00004 0.00052
Cs1 -0.00030 -0.00020 -0.00044
Cs2 0.00116 0.00222 0.00360
Cs3 0.00138 -0.00128 0.00116
Cs4 -0.00041 0.00187 0.00231
Cs5 0.00010 -0.00184 -0.00208
Cs6 -0.00039 0.00169 0.00139
Cs7 0.00041 -0.00056 -0.00072
Cs8 -0.00021 0.00116 -0.00028
Hg1 -0.00106 0.00126 -0.00182
Pb1 0.00008 -0.00445 -0.00356
Pb2 -0.00510 -0.00327 0.00760
Pb3 0.00003 0.00310 0.00259

Br9 moved by -0.00001 -0.00521 -0.01407
Mn1 0.00398 0.00408 -0.00950
Mn2 -0.00093 -0.00347 0.00560
Br1 -0.00183 0.00215 -0.00268
Br2 -0.00029 -0.00032 -0.00148
Br3 -0.00038 -0.00100 0.00188
Br4 -0.00049 -0.00050 0.00071
Br5 0.00123 0.00190 0.00088
Br6 0.00148 -0.00016 -0.00050
Br7 -0.00015 0.00308 -0.00349
Br8 0.00476 -0.00526 -0.00706
Br9 -0.01675 -0.00365 0.03055
Br10 0.00024 0.00113 -0.00159
Br11 0.00005 0.00081 -0.00162
Br12 -0.00141 -0.00055 -0.00058
Br13 0.00187 -0.00081 0.00350
Br14 -0.00076 -0.00269 -0.00137
Br15 0.00383 0.00203 -0.00342
Br16 -0.00028 -0.00203 0.00074
Br17 0.00004 0.00060 0.00072
Br18 0.00098 -0.00051 0.00050
Br19 0.00071 0.00076 -0.00122
Br20 0.00049 0.00011 -0.00078
Br21 0.00124 0.00223 -0.00296
Br22 0.00061 0.00034 -0.00046
Br23 -0.00151 -0.00030 0.00267
Br24 -0.00103 0.00001 -0.00047
Sr1 0.00014 0.00189 0.00165
Sr2 0.00001 -0.00003 -0.00050
Cs1 0.00099 -0.00217 -0.00238
Cs2 -0.00159 0.00129 -0.00128
Cs3 -0.00081 -0.00145 -0.00309
Cs4 -0.00004 0.00090 -0.00020
Cs5 0.00021 -0.00172 -0.00042
Cs6 -0.00030 0.00070 0.00143
Cs7 0.00016 -0.00127 -0.00048
Cs8 -0.00036 0.00066 0.00148
Hg1 0.00107 -0.00126 0.00181
Pb1 -0.00002 -0.00155 0.00009
Pb2 0.00496 0.00315 -0.00754
Pb3 -0.00010 0.00289 0.00087

Br10 moved by 0.01500 0.00000 0.00000
Mn1 0.00009 0.00047 -0.00441
Mn2 0.00007 -0.00054 0.00445
Br1 -0.00097 0.00117 -0.00181
Br2 -0.00011 -0.00130 -0.00133
Br3 -0.00041 -0.00132 0.00186
Br4 0.00396 -0.00400 0.00660
Br5 0.00008 0.00504 0.00510
Br6 0.00852 0.00173 -0.00135
Br7 0.00106 -0.00135 0.00172
Br8 0.00117 0.00102 0.00301
Br9 0.00049 0.00101 -0.00033
Br10 -0.05269 0.01833 -0.02481
Br11 0.00105 -0.00174 -0.00197
Br12 -0.00206 -0.00173 0.00141
Br13 -0.00026 0.00046 0.00038
Br14 0.00000 -0.00293 -0.00285
Br15 -0.00049 -0.00089 0.00032
Br16 0.00591 -0.00065 -0.00030
Br17 0.00016 -0.00034 0.00049
Br18 0.00073 -0.00079 0.00105
Br19 0.00038 -0.00035 -0.00028
Br20 0.00050 -0.00102 -0.00117
Br21 0.00040 0.00123 -0.00196
Br22 0.00084 -0.00004 -0.00001
Br23 -0.00029 0.00090 0.00132
Br24 -0.00204 0.00092 -0.00106
Sr1 0.02905 -0.00946 0.01365
Sr2 -0.00149 0.00062 -0.00084
Cs1 0.00052 -0.00138 -0.00195
Cs2 0.00117 -0.00004 -0.00085
Cs3 -0.00015 -0.00162 -0.00007
Cs4 -0.00033 0.00142 0.00058
Cs5 0.00144 0.00071 -0.00031
Cs6 -0.00017 0.00176 0.00142
Cs7 0.00019 -0.00045 -0.00077
Cs8 -0.00063 0.00015 0.00108
Hg1 -0.00005 0.00091 0.00056
Pb1 0.00313 -0.00879 0.00409
Pb2 -0.00002 -0.00114 -0.00072
Pb3 0.00126 0.00403 0.00003

Br10 moved by -0.01500 0.00000 0.00000
Mn1 -0.00006 0.00357 -0.00268
Mn2 -0.00010 -0.00349 0.00263
Br1 -0.00206 0.00208 -0.00209
Br2 -0.00025 0.00177 0.00038
Br3 -0.00131 -0.00189 0.00231
Br4 -0.00496 0.00308 -0.00506
Br5 -0.00016 0.00179 0.00156
Br6 -0.00609 -0.00121 0.00255
Br7 0.00197 -0.00190 0.00218
Br8 -0.00105 -0.00376 -0.00174
Br9 0.00106 0.00078 -0.00075
Br10 0.05204 -0.01516 0.02259
Br11 -0.00116 0.00447 0.00071
Br12 -0.00038 0.00126 -0.00267
Br13 -0.00102 0.00022 -0.00021
Br14 0.00009 -0.00390 -0.00381
Br15 -0.00107 -0.00090 0.00076
Br16 -0.00686 -0.00212 0.00192
Br17 0.00022 -0.00013 0.00046
Br18 0.00145 0.00019 -0.00044
Br19 0.00090 -0.00033 0.00010
Br20 0.00030 -0.00019 -0.00085
Br21 0.00132 0.00198 -0.00222
Br22 0.00016 0.00096 -0.00152
Br23 -0.00051 0.00031 0.00070
Br24 -0.00011 -0.00032 0.00045
Sr1 -0.02736 0.00885 -0.01277
Sr2 0.00149 -0.00062 0.00083
Cs1 0.00017 -0.00100 -0.00088
Cs2 -0.00148 0.00364 0.00339
Cs3 0.00062 -0.00117 -0.00203
Cs4 -0.00013 0.00136 0.00152
Cs5 -0.00114 -0.00434 -0.00220
Cs6 -0.00052 0.00062 0.00140
Cs7 0.00038 -0.00137 -0.00042
Cs8 0.00007 0.00167 0.00012
Hg1 0.00005 -0.00090 -0.00056
Pb1 -0.00318 0.00299 -0.00782
Pb2 0.00002 0.00114 0.00071
Pb3 -0.00133 0.00197 0.00344

Br10 moved by 0.00001 0.01500 0.00003
Mn1 0.00003 0.00241 -0.00366
Mn2 -0.00014 -0.00406 0.00244
Br1 -0.00188 0.00297 -0.00225
Br2 -0.00083 0.00271 -0.00007
Br3 -0.00101 -0.00146 0.00222
Br4 -0.00477 0.00343 -0.00524
Br5 0.00073 0.00090 0.00369
Br6 -0.00037 -0.00187 0.00210
Br7 0.00170 -0.00148 0.00213
Br8 0.00071 -0.00210 0.00122
Br9 0.00064 0.00065 -0.00021
Br10 0.01741 -0.02575 0.01733
Br11 -0.00171 0.00443 0.00051
Br12 -0.00107 0.00095 -0.00311
Br13 -0.00052 0.00017 0.00059
Br14 0.00006 -0.00395 -0.00375
Br15 -0.00100 -0.00084 0.00124
Br16 0.00024 -0.00006 -0.00230
Br17 0.00021 0.00028 0.00029
Br18 0.00157 0.00043 -0.00078
Br19 0.00085 -0.00026 0.00049
Br20 0.00031 0.00020 -0.00077
Br21 0.00118 0.00256 -0.00232
Br22 -0.00004 0.00120 -0.00186
Br23 -0.00048 0.00036 0.00070
Br24 -0.00012 0.00081 -0.00157
Sr1 -0.00627 0.00391 -0.00319
Sr2 0.00124 -0.00116 0.00143
Cs1 0.00020 -0.00100 -0.00099
Cs2 -0.00150 0.00449 0.00403
Cs3 0.00062 -0.00057 -0.00194
Cs4 -0.00018 0.00161 0.00127
Cs5 0.00172 0.00280 -0.00063
Cs6 -0.00051 0.00023 0.00139
Cs7 0.00035 -0.00171 -0.00023
Cs8 -0.00082 -0.00026 0.00042
Hg1 0.00005 -0.00211 -0.00041
Pb1 -0.00600 0.00855 -0.01200
Pb2 0.00002 0.00109 -0.00056
Pb3 -0.00064 0.00151 0.00440

Br10 moved by -0.00001 -0.01500 -0.00003
Mn1 0.00000 0.00164 -0.00341
Mn2 0.00012 0.00002 0.00465
Br1 -0.00115 0.00027 -0.00164
Br2 0.00044 -0.00219 -0.00089
Br3 -0.00072 -0.00176 0.00196
Br4 0.00376 -0.00433 0.00676
Br5 -0.00081 0.00591 0.00296
Br6 0.00278 0.00233 -0.00082
Br7 0.00133 -0.00177 0.00177
Br8 -0.00060 -0.00068 0.00001
Br9 0.00092 0.00114 -0.00088
Br10 -0.01594 0.02855 -0.01842
Br11 0.00162 -0.00170 -0.00176
Br12 -0.00135 -0.00141 0.00187
Br13 -0.00077 0.00051 -0.00042
Br14 0.00003 -0.00288 -0.00291
Br15 -0.00056 -0.00095 -0.00017
Br16 -0.00123 -0.00263 0.00383
Br17 0.00017 -0.00076 0.00067
Br18 0.00061 -0.00103 0.00139
Br19 0.00043 -0.00042 -0.00067
Br20 0.00049 -0.00141 -0.00126
Br21 0.00055 0.00065 -0.00185
Br22 0.00104 -0.00028 0.00032
Br23 -0.00032 0.00085 0.00132
Br24 -0.00206 -0.00021 0.00095
Sr1 0.00628 -0.00385 0.00320
Sr2 -0.00123 0.00117 -0.00143
Cs1 0.00049 -0.00138 -0.00184
Cs2 0.00115 -0.00089 -0.00143
Cs3 -0.00016 -0.00222 -0.00017
Cs4 -0.00028 0.00118 0.00084
Cs5 -0.00157 -0.00671 -0.00194
Cs6 -0.00018 0.00215 0.00144
Cs7 0.00022 -0.00011 -0.00097
Cs8 0.00025 0.00210 0.00078
Hg1 -0.00005 0.00212 0.00040
Pb1 0.00579 -0.01439 0.00808
Pb2 -0.00002 -0.00110 0.00058
Pb3 0.00057 0.00447 -0.00091

Br10 moved by 0.00001 0.00521 0.01407
Mn1 0.00015 0.00020 -0.00490
Mn2 -0.00002 -0.00200 0.00366
Br1 -0.00145 0.00191 -0.00212
Br2 -0.00054 -0.00026 -0.00197
Br3 -0.00056 -0.00088 0.00180
Br4 0.00301 -0.00340 0.00593
Br5 0.00135 0.00453 0.00693
Br6 0.00258 0.00087 -0.00153
Br7 0.00119 -0.00099 0.00169
Br8 0.00171 0.00074 0.00300
Br9 0.00051 0.00102 0.00034
Br10 -0.01573 0.00858 -0.03079
Br11 -0.00078 0.00177 -0.00142
Br12 -0.00134 -0.00216 0.00113
Br13 -0.00033 0.00055 0.00135
Br14 0.00002 -0.00291 -0.00243
Br15 -0.00083 -0.00086 0.00080
Br16 -0.00128 -0.00379 0.00293
Br17 0.00018 -0.00035 0.00030
Br18 0.00065 -0.00096 0.00128
Br19 0.00069 -0.00028 0.00015
Br20 0.00045 -0.00095 -0.00107
Br21 0.00076 0.00168 -0.00222
Br22 0.00100 -0.00018 0.00026
Br23 -0.00032 0.00104 0.00162
Br24 -0.00189 -0.00066 0.00061
Sr1 0.00700 -0.00180 0.00491
Sr2 -0.00102 0.00085 -0.00146
Cs1 0.00049 -0.00147 -0.00226
Cs2 -0.00198 0.00429 0.00588
Cs3 0.00081 -0.00193 -0.00214
Cs4 -0.00029 0.00148 0.00022
Cs5 0.00135 0.00143 0.00020
Cs6 -0.00023 0.00160 0.00140
Cs7 0.00024 -0.00066 -0.00042
Cs8 -0.00065 0.00037 0.00156
Hg1 -0.00006 0.00001 0.00092
Pb1 0.00471 -0.00959 0.00870
Pb2 -0.00004 -0.00149 -0.00234
Pb3 0.00050 0.00465 -0.00049

Br10 moved by -0.00001 -0.00521 -0.01407
Mn1 -0.00012 0.00383 -0.00219
Mn2 -0.00001 -0.00205 0.00341
Br1 -0.00159 0.00135 -0.00178
Br2 0.00017 0.00074 0.00102
Br3 -0.00116 -0.00232 0.00238
Br4 -0.00400 0.00247 -0.00439
Br5 -0.00149 0.00229 -0.00038
Br6 -0.00017 -0.00041 0.00281
Br7 0.00184 -0.00226 0.00220
Br8 -0.00155 -0.00348 -0.00173
Br9 0.00105 0.00078 -0.00141
Br10 0.01713 -0.00624 0.02926
Br11 0.00066 0.00100 0.00018
Br12 -0.00108 0.00168 -0.00239
Br13 -0.00095 0.00013 -0.00117
Br14 0.00007 -0.00392 -0.00423
Br15 -0.00073 -0.00094 0.00028
Br16 0.00029 0.00107 -0.00142
Br17 0.00019 -0.00013 0.00065
Br18 0.00153 0.00036 -0.00066
Br19 0.00060 -0.00040 -0.00031
Br20 0.00035 -0.00027 -0.00095
Br21 0.00097 0.00153 -0.00196
Br22 0.00000 0.00110 -0.00179
Br23 -0.00048 0.00018 0.00040
Br24 -0.00029 0.00127 -0.00123
Sr1 -0.00699 0.00176 -0.00497
Sr2 0.00102 -0.00085 0.00146
Cs1 0.00020 -0.00092 -0.00056
Cs2 0.00152 -0.00053 -0.00309
Cs3 -0.00035 -0.00085 0.00002
Cs4 -0.00017 0.00131 0.00188
Cs5 -0.00109 -0.00510 -0.00270
Cs6 -0.00046 0.00078 0.00142
Cs7 0.00033 -0.00117 -0.00077
Cs8 0.00008 0.00147 -0.00036
Hg1 0.00006 -0.00002 -0.00091
Pb1 -0.00484 0.00390 -0.01234
Pb2 0.00003 0.00150 0.00233
Pb3 -0.00057 0.00134 0.00397

Br13 moved by 0.01500 0.00000 0.00000
Mn1 0.00651 -0.00258 0.00299
Mn2 -0.00199 -0.00029 0.00109
Br1 -0.00124 0.00124 -0.00139
Br2 -0.00027 0.00083 0.00034
Br3 -0.00342 -0.00330 0.00450
Br4 -0.00076 -0.00050 0.00055
Br5 0.00028 0.00586 0.00533
Br6 0.00090 0.00029 0.00090
Br7 0.00250 -0.00217 0.00272
Br8 0.00248 0.00231 0.00663
Br9 0.01732 0.00344 -0.00419
Br10 0.00086 0.00148 -0.00048
Br11 0.00015 0.00228 0.00036
Br12 -0.00098 -0.00002 -0.00064
Br13 -0.04753 0.01748 -0.02455
Br14 0.00037 -0.00615 -0.00492
Br15 -0.00141 -0.00082 0.00044
Br16 -0.00074 -0.00113 0.00073
Br17 0.00010 -0.00121 0.00021
Br18 0.00077 -0.00057 0.00035
Br19 0.00893 -0.00494 0.00652
Br20 0.00060 -0.00183 -0.00153
Br21 0.00044 0.00097 -0.00118
Br22 0.00088 0.00015 -0.00078
Br23 0.00199 -0.00631 -0.00042
Br24 -0.00086 0.00023 -0.00051
Sr1 0.00011 -0.00169 -0.00100
Sr2 0.00011 0.00153 0.00122
Cs1 0.00156 0.00035 -0.00117
Cs2 0.00110 0.00102 -0.00017
Cs3 0.00100 -0.00235 -0.00146
Cs4 0.00059 0.00220 0.00180
Cs5 0.00032 -0.00192 -0.00193
Cs6 -0.00018 0.00188 0.00131
Cs7 0.00023 -0.00049 -0.00110
Cs8 -0.00034 0.00124 0.00003
Hg1 0.00061 0.00121 -0.00174
Pb1 0.00002 -0.00423 -0.00267
Pb2 0.00906 -0.00778 0.01123
Pb3 -0.00005 0.00430 0.00259

Br13 moved by -0.01500 0.00000 0.00000
Mn1 -0.00716 0.00713 -0.01079
Mn2 0.00193 -0.00373 0.00596
Br1 -0.00179 0.00201 -0.00250
Br2 -0.00010 -0.00035 -0.00129
Br3 0.00169 0.00004 -0.00026
Br4 -0.00024 -0.00042 0.00098
Br5 -0.00037 0.00099 0.00134
Br6 0.00153 0.00018 0.00037
Br7 0.00054 -0.00109 0.00118
Br8 -0.00235 -0.00510 -0.00544
Br9 -0.01601 -0.00167 0.00313
Br10 0.00010 0.00123 -0.00104
Br11 -0.00027 0.00049 -0.00159
Br12 -0.00145 -0.00045 -0.00063
Br13 0.04644 -0.01683 0.02475
Br14 -0.00028 -0.00071 -0.00176
Br15 -0.00018 -0.00096 0.00064
Br16 -0.00022 -0.00156 0.00079
Br17 0.00027 0.00073 0.00074
Br18 0.00140 -0.00003 0.00026
Br19 -0.00753 0.00420 -0.00661
Br20 0.00020 0.00060 -0.00049
Br21 0.00128 0.00223 -0.00299
Br22 0.00012 0.00077 -0.00075
Br23 -0.00278 0.00758 0.00245
Br24 -0.00132 0.00037 -0.00010
Sr1 -0.00011 0.00168 0.00100
Sr2 -0.00011 -0.00152 -0.00122
Cs1 -0.00081 -0.00264 -0.00165
Cs2 -0.00135 0.00252 0.00259
Cs3 -0.00058 -0.00042 -0.00057
Cs4 -0.00109 0.00051 0.00032
Cs5 -0.00001 -0.00165 -0.00057
Cs6 -0.00051 0.00051 0.00152
Cs7 0.00034 -0.00133 -0.00010
Cs8 -0.00023 0.00059 0.00116
Hg1 -0.00059 -0.00120 0.00172
Pb1 0.00005 -0.00176 -0.00081
Pb2 -0.00842 0.00738 -0.01065
Pb3 -0.00002 0.00170 0.00089

Br13 moved by 0.00001 0.01500 0.00003
Mn1 -0.00398 0.00705 -0.00761
Mn2 0.00086 -0.00346 0.00560
Br1 -0.00189 0.00223 -0.00283
Br2 -0.00004 -0.00029 -0.00118
Br3 0.00088 0.00191 -0.00421
Br4 -0.00032 -0.00023 0.00128
Br5 0.00077 0.00137 0.00337
Br6 0.00112 0.00006 0.00080
Br7 0.00102 -0.00162 0.00130
Br8 0.00109 -0.00269 0.00193
Br9 -0.00180 -0.00191 0.00171
Br10 0.00060 0.00118 -0.00046
Br11 -0.00015 0.00093 -0.00120
Br12 -0.00112 0.00003 -0.00038
Br13 0.01651 -0.02721 0.01485
Br14 -0.00122 -0.00066 -0.00278
Br15 -0.00091 -0.00023 -0.00087
Br16 -0.00049 -0.00127 0.00079
Br17 0.00030 0.00089 0.00065
Br18 0.00132 0.00057 0.00023
Br19 -0.00390 0.00228 -0.00411
Br20 0.00029 0.00052 -0.00083
Br21 0.00119 0.00210 -0.00282
Br22 0.00018 0.00172 -0.00080
Br23 -0.00499 0.00905 0.00202
Br24 -0.00129 0.00036 0.00002
Sr1 -0.00005 0.00050 -0.00014
Sr2 -0.00016 -0.00218 -0.00121
Cs1 0.00158 0.00098 -0.00182
Cs2 -0.00073 0.00299 0.00178
Cs3 -0.00005 0.00002 -0.00094
Cs4 0.00112 0.00388 0.00037
Cs5 0.00011 -0.00164 -0.00079
Cs6 -0.00042 0.00039 0.00163
Cs7 0.00039 -0.00165 -0.00006
Cs8 -0.00016 0.00093 0.00098
Hg1 -0.00105 -0.00127 0.00183
Pb1 0.00014 -0.00219 -0.00193
Pb2 -0.00467 0.00581 -0.00529
Pb3 -0.00008 0.00074 0.00111

Br13 moved by -0.00001 -0.01500 -0.00003
Mn1 0.00377 -0.00298 0.00032
Mn2 -0.00089 -0.00058 0.00147
Br1 -0.00114 0.00102 -0.00107
Br2 -0.00033 0.00076 0.00023
Br3 -0.00260 -0.00510 0.00832
Br4 -0.00068 -0.00070 0.00026
Br5 -0.00087 0.00546 0.00329
Br6 0.00130 0.00041 0.00047
Br7 0.00202 -0.00164 0.00260
Br8 -0.00096 -0.00004 -0.00065
Br9 0.00341 0.00371 -0.00281
Br10 0.00036 0.00152 -0.00105
Br11 0.00003 0.00184 -0.00004
Br12 -0.00130 -0.00049 -0.00090
Br13 -0.01768 0.02772 -0.01459
Br14 0.00136 -0.00622 -0.00387
Br15 -0.00064 -0.00157 0.00197
Br16 -0.00047 -0.00143 0.00073
Br17 0.00008 -0.00137 0.00030
Br18 0.00086 -0.00117 0.00038
Br19 0.00521 -0.00297 0.00396
Br20 0.00051 -0.00173 -0.00118
Br21 0.00054 0.00111 -0.00136
Br22 0.00082 -0.00080 -0.00074
Br23 0.00406 -0.00765 0.00001
Br24 -0.00089 0.00023 -0.00063
Sr1 0.00005 -0.00051 0.00014
Sr2 0.00015 0.00218 0.00120
Cs1 -0.00076 -0.00318 -0.00102
Cs2 0.00044 0.00058 0.00070
Cs3 0.00050 -0.00280 -0.00115
Cs4 -0.00171 -0.00130 0.00175
Cs5 0.00020 -0.00193 -0.00171
Cs6 -0.00028 0.00199 0.00119
Cs7 0.00018 -0.00018 -0.00113
Cs8 -0.00041 0.00090 0.00021
Hg1 0.00104 0.00128 -0.00183
Pb1 -0.00007 -0.00379 -0.00155
Pb2 0.00479 -0.00583 0.00541
Pb3 0.00002 0.00525 0.00239

Br13 moved by 0.00001 0.00521 0.01407
Mn1 0.00367 0.00015 0.00238
Mn2 -0.00090 -0.00055 0.00148
Br1 -0.00114 0.00101 -0.00108
Br2 -0.00030 0.00079 0.00052
Br3 -0.00259 -0.00625 0.00746
Br4 -0.00049 -0.00041 0.00083
Br5 0.00128 0.00493 0.00578
Br6 0.00099 0.00046 0.00147
Br7 0.00202 -0.00223 0.00219
Br8 0.00453 0.00234 0.00802
Br9 0.00341 0.00206 -0.00397
Br10 0.00080 0.00176 0.00043
Br11 0.00006 0.00194 0.00038
Br12 -0.00102 0.00010 -0.00068
Br13 -0.01777 0.00467 -0.03060
Br14 -0.00077 -0.00412 -0.00528
Br15 -0.00065 -0.00201 0.00168
Br16 -0.00066 -0.00078 0.00080
Br17 0.00004 -0.00109 0.00024
Br18 0.00118 -0.00021 0.00009
Br19 0.00523 -0.00323 0.00381
Br20 0.00049 -0.00131 -0.00124
Br21 0.00054 0.00109 -0.00137
Br22 0.00037 0.00068 -0.00103
Br23 -0.00145 0.00141 -0.00068
Br24 -0.00117 0.00063 -0.00015
Sr1 0.00015 -0.00189 -0.00162
Sr2 0.00005 0.00005 0.00051
Cs1 0.00092 -0.00028 -0.00046
Cs2 -0.00133 0.00212 0.00333
Cs3 -0.00115 -0.00115 0.00156
Cs4 0.00007 0.00201 0.00233
Cs5 0.00022 -0.00185 -0.00208
Cs6 -0.00030 0.00168 0.00139
Cs7 0.00016 -0.00055 -0.00072
Cs8 -0.00039 0.00117 -0.00028
Hg1 0.00104 0.00127 -0.00183
Pb1 0.00009 -0.00438 -0.00363
Pb2 0.00493 -0.00311 0.00746
Pb3 -0.00013 0.00309 0.00257

Br13 moved by -0.00001 -0.00521 -0.01407
Mn1 -0.00387 0.00407 -0.00956
Mn2 0.00086 -0.00348 0.00560
Br1 -0.00189 0.00224 -0.00282
Br2 -0.00008 -0.00031 -0.00147
Br3 0.00088 0.00309 -0.00332
Br4 -0.00051 -0.00052 0.00070
Br5 -0.00132 0.00190 0.00093
Br6 0.00144 0.00000 -0.00021
Br7 0.00102 -0.00102 0.00172
Br8 -0.00454 -0.00516 -0.00695
Br9 -0.00180 -0.00025 0.00288
Br10 0.00016 0.00094 -0.00195
Br11 -0.00017 0.00082 -0.00162
Br12 -0.00141 -0.00057 -0.00058
Br13 0.01658 -0.00402 0.03096
Br14 0.00085 -0.00270 -0.00139
Br15 -0.00091 0.00020 -0.00059
Br16 -0.00030 -0.00192 0.00072
Br17 0.00033 0.00061 0.00072
Br18 0.00100 -0.00039 0.00052
Br19 -0.00392 0.00254 -0.00396
Br20 0.00031 0.00009 -0.00078
Br21 0.00119 0.00212 -0.00281
Br22 0.00062 0.00024 -0.00051
Br23 0.00067 -0.00024 0.00268
Br24 -0.00100 -0.00003 -0.00046
Sr1 -0.00015 0.00190 0.00162
Sr2 -0.00005 -0.00004 -0.00050
Cs1 -0.00022 -0.00209 -0.00237
Cs2 0.00114 0.00140 -0.00101
Cs3 0.00150 -0.00158 -0.00348
Cs4 -0.00054 0.00076 -0.00021
Cs5 0.00008 -0.00171 -0.00042
Cs6 -0.00039 0.00071 0.00144
Cs7 0.00041 -0.00127 -0.00048
Cs8 -0.00018 0.00066 0.00147
Hg1 -0.00104 -0.00127 0.00182
Pb1 -0.00001 -0.00163 0.00016
Pb2 -0.00480 0.00300 -0.00740
Pb3 0.00006 0.00290 0.00089

Br18 moved by 0.01500 0.00000 0.00000
Mn1 0.00005 0.00086 -0.00472
Mn2 0.00002 -0.00082 0.00448
Br1 -0.00211 0.00168 -0.00242
Br2 -0.00016 0.00032 -0.00053
Br3 -0.00141 -0.00176 0.00253
Br4 -0.00135 -0.00033 0.00055
Br5 -0.00002 0.00409 0.00364
Br6 0.00178 0.00076 -0.00008
Br7 0.00202 -0.00172 0.00236
Br8 0.00006 -0.00083 0.00088
Br9 0.00116 0.00117 -0.00053
Br10 0.00012 0.00184 -0.00142
Br11 -0.00006 0.00095 -0.00109
Br12 0.01395 0.00197 -0.00284
Br13 -0.00096 0.00057 0.00010
Br14 0.00081 -0.00035 -0.00153
Br15 -0.00102 -0.00109 0.00055
Br16 -0.00146 -0.00037 -0.00046
Br17 0.00068 -0.00230 -0.00119
Br18 -0.04983 -0.01692 0.02450
Br19 0.00087 -0.00054 -0.00011
Br20 0.00062 -0.00220 -0.00311
Br21 0.00147 0.00163 -0.00254
Br22 0.00780 -0.00093 0.00145
Br23 -0.00012 0.00324 0.00176
Br24 0.00091 0.00169 -0.00243
Sr1 0.00019 -0.00135 0.00193
Sr2 0.00533 0.00655 -0.00973
Cs1 0.00022 -0.00095 -0.00174
Cs2 -0.00018 0.00127 0.00127
Cs3 0.00028 -0.00170 -0.00081
Cs4 0.00037 0.00013 -0.00021
Cs5 0.00013 -0.00162 -0.00073
Cs6 -0.00046 0.00141 0.00114
Cs7 0.00094 0.00067 0.00026
Cs8 -0.00023 0.00083 0.00098
Hg1 -0.00009 0.00107 0.00084
Pb1 -0.00080 -0.00402 -0.00055
Pb2 -0.00002 -0.00139 -0.00089
Pb3 0.02047 0.00847 -0.00958

Br18 moved by -0.01500 0.00000 0.00000
Mn1 -0.00002 0.00317 -0.00237
Mn2 -0.00005 -0.00321 0.00261
Br1 -0.00092 0.00157 -0.00149
Br2 -0.00021 0.00016 -0.00042
Br3 -0.00032 -0.00145 0.00166
Br4 0.00033 -0.00058 0.00095
Br5 -0.00007 0.00275 0.00302
Br6 0.00066 -0.00029 0.00134
Br7 0.00101 -0.00153 0.00155
Br8 0.00006 -0.00192 0.00037
Br9 0.00040 0.00063 -0.00055
Br10 0.00083 0.00088 -0.00011
Br11 -0.00006 0.00180 -0.00016
Br12 -0.01625 -0.00232 0.00142
Br13 -0.00033 0.00011 0.00008
Br14 -0.00071 -0.00643 -0.00511
Br15 -0.00054 -0.00070 0.00053
Br16 0.00047 -0.00232 0.00196
Br17 -0.00030 0.00180 0.00212
Br18 0.05054 0.01595 -0.02335
Br19 0.00041 -0.00014 -0.00007
Br20 0.00019 0.00098 0.00108
Br21 0.00026 0.00158 -0.00165
Br22 -0.00681 0.00182 -0.00294
Br23 -0.00066 -0.00201 0.00027
Br24 -0.00309 -0.00109 0.00181
Sr1 -0.00020 0.00133 -0.00190
Sr2 -0.00544 -0.00680 0.01012
Cs1 0.00048 -0.00144 -0.00109
Cs2 -0.00012 0.00229 0.00123
Cs3 0.00018 -0.00108 -0.00130
Cs4 -0.00085 0.00270 0.00231
Cs5 0.00018 -0.00195 -0.00176
Cs6 -0.00023 0.00097 0.00169
Cs7 -0.00038 -0.00252 -0.00151
Cs8 -0.00034 0.00099 0.00022
Hg1 0.00009 -0.00106 -0.00083
Pb1 0.00088 -0.00198 -0.00291
Pb2 0.00002 0.00138 0.00088
Pb3 -0.01908 -0.00203 0.01231

Br18 moved by 0.00001 0.01500 0.00003
Mn1 0.00005 -0.00016 -0.00447
Mn2 0.00002 -0.00157 0.00315
Br1 -0.00163 0.00155 -0.00178
Br2 -0.00018 0.00019 -0.00054
Br3 -0.00117 -0.00142 0.00245
Br4 -0.00189 0.00051 -0.00164
Br5 -0.00003 0.00431 0.00368
Br6 0.00170 0.00071 -0.00002
Br7 0.00181 -0.00142 0.00228
Br8 0.00005 -0.00066 0.00056
Br9 0.00107 0.00210 -0.00077
Br10 -0.00001 0.00208 -0.00173
Br11 -0.00006 0.00113 -0.00076
Br12 0.00003 0.00168 -0.00403
Br13 -0.00091 0.00121 -0.00014
Br14 0.00204 -0.00128 -0.00299
Br15 -0.00076 -0.00084 0.00083
Br16 0.00015 -0.00084 -0.00047
Br17 -0.00049 -0.00125 0.00066
Br18 -0.01505 -0.02654 0.01828
Br19 0.00057 -0.00027 0.00024
Br20 0.00005 -0.00152 -0.00052
Br21 0.00092 0.00154 -0.00168
Br22 0.00183 -0.00136 0.00060
Br23 0.00084 0.00466 0.00147
Br24 0.00030 0.00140 -0.00199
Sr1 0.00015 -0.00100 0.00172
Sr2 0.00807 0.01020 -0.01322
Cs1 0.00117 -0.00255 -0.00148
Cs2 -0.00018 0.00112 0.00148
Cs3 0.00026 -0.00204 -0.00084
Cs4 -0.00245 0.00698 0.00194
Cs5 0.00014 -0.00159 -0.00107
Cs6 -0.00053 0.00181 0.00092
Cs7 0.00129 0.00145 0.00125
Cs8 -0.00027 0.00094 0.00073
Hg1 -0.00010 0.00036 -0.00015
Pb1 -0.00003 -0.00454 -0.00006
Pb2 0.00009 -0.00204 -0.00084
Pb3 0.00314 0.00696 -0.00105

Br18 moved by -0.00001 -0.01500 -0.00003
Mn1 -0.00002 0.00421 -0.00259
Mn2 -0.00005 -0.00247 0.00393
Br1 -0.00140 0.00171 -0.00212
Br2 -0.00019 0.00028 -0.00041
Br3 -0.00055 -0.00178 0.00172
Br4 0.00089 -0.00143 0.00319
Br5 -0.00006 0.00252 0.00298
Br6 0.00073 -0.00025 0.00129
Br7 0.00122 -0.00183 0.00162
Br8 0.00007 -0.00210 0.00068
Br9 0.00049 -0.00030 -0.00031
Br10 0.00097 0.00062 0.00021
Br11 -0.00006 0.00163 -0.00048
Br12 -0.00253 -0.00217 0.00278
Br13 -0.00037 -0.00053 0.00031
Br14 -0.00189 -0.00551 -0.00367
Br15 -0.00080 -0.00096 0.00026
Br16 -0.00109 -0.00186 0.00197
Br17 0.00086 0.00077 0.00029
Br18 0.01772 0.02576 -0.01807
Br19 0.00071 -0.00041 -0.00041
Br20 0.00075 0.00031 -0.00150
Br21 0.00080 0.00167 -0.00250
Br22 -0.00083 0.00230 -0.00214
Br23 -0.00167 -0.00353 0.00056
Br24 -0.00248 -0.00080 0.00138
Sr1 -0.00015 0.00101 -0.00173
Sr2 -0.00833 -0.01027 0.01364
Cs1 -0.00048 0.00017 -0.00135
Cs2 -0.00013 0.00245 0.00102
Cs3 0.00020 -0.00074 -0.00127
Cs4 0.00183 -0.00384 0.00026
Cs5 0.00017 -0.00198 -0.00144
Cs6 -0.00017 0.00058 0.00191
Cs7 -0.00076 -0.00331 -0.00253
Cs8 -0.00030 0.00089 0.00047
Hg1 0.00010 -0.00036 0.00015
Pb1 0.00011 -0.00145 -0.00342
Pb2 -0.00009 0.00204 0.00083
Pb3 -0.00322 -0.00102 0.00452

Br18 moved by 0.00001 0.00521 0.01407
Mn1 0.00000 0.00182 -0.00276
Mn2 -0.00003 -0.00356 0.00165
Br1 -0.00123 0.00172 -0.00103
Br2 -0.00019 0.00045 -0.00009
Br3 -0.00079 -0.00121 0.00196
Br4 0.00100 -0.00239 0.00276
Br5 -0.00003 0.00304 0.00320
Br6 0.00069 -0.00028 0.00134
Br7 0.00146 -0.00118 0.00177
Br8 0.00005 -0.00160 0.00041
Br9 0.00082 0.00130 -0.00081
Br10 0.00101 0.00058 0.00025
Br11 -0.00005 0.00159 0.00010
Br12 -0.00335 -0.00332 0.00251
Br13 -0.00069 0.00057 -0.00018
Br14 0.00144 -0.00374 -0.00505
Br15 -0.00059 -0.00058 0.00069
Br16 -0.00096 -0.00235 0.00169
Br17 -0.00083 0.00082 0.00189
Br18 0.01804 0.00795 -0.03214
Br19 0.00042 -0.00001 0.00007
Br20 -0.00073 0.00132 0.00257
Br21 0.00054 0.00177 -0.00077
Br22 -0.00096 0.00110 -0.00323
Br23 -0.00005 0.00062 -0.00012
Br24 -0.00259 -0.00090 0.00153
Sr1 -0.00012 0.00140 -0.00165
Sr2 -0.00879 -0.00919 0.01545
Cs1 0.00056 -0.00144 -0.00059
Cs2 -0.00013 0.00200 0.00137
Cs3 0.00022 -0.00122 -0.00110
Cs4 -0.00125 0.00394 0.00275
Cs5 0.00018 -0.00180 -0.00196
Cs6 -0.00109 0.00066 0.00021
Cs7 0.00243 0.00169 0.00421
Cs8 -0.00031 0.00082 -0.00012
Hg1 -0.00006 -0.00117 -0.00124
Pb1 0.00012 -0.00164 -0.00376
Pb2 0.00007 -0.00007 0.00045
Pb3 -0.00424 0.00250 0.00779

Br18 moved by -0.00001 -0.00521 -0.01407
Mn1 0.00003 0.00222 -0.00433
Mn2 -0.00001 -0.00050 0.00543
Br1 -0.00180 0.00153 -0.00286
Br2 -0.00019 0.00003 -0.00086
Br3 -0.00093 -0.00200 0.00222
Br4 -0.00199 0.00145 -0.00122
Br5 -0.00006 0.00379 0.00346
Br6 0.00174 0.00075 -0.00006
Br7 0.00157 -0.00208 0.00214
Br8 0.00007 -0.00116 0.00083
Br9 0.00074 0.00050 -0.00028
Br10 -0.00005 0.00212 -0.00177
Br11 -0.00007 0.00117 -0.00134
Br12 0.00087 0.00285 -0.00375
Br13 -0.00059 0.00010 0.00036
Br14 -0.00135 -0.00308 -0.00161
Br15 -0.00097 -0.00121 0.00039
Br16 0.00002 -0.00034 -0.00017
Br17 0.00123 -0.00131 -0.00096
Br18 -0.01534 -0.00809 0.03270
Br19 0.00085 -0.00067 -0.00024
Br20 0.00150 -0.00251 -0.00453
Br21 0.00118 0.00144 -0.00341
Br22 0.00195 -0.00018 0.00168
Br23 -0.00074 0.00060 0.00214
Br24 0.00041 0.00150 -0.00214
Sr1 0.00012 -0.00139 0.00163
Sr2 0.00848 0.00879 -0.01517
Cs1 0.00014 -0.00095 -0.00223
Cs2 -0.00017 0.00157 0.00113
Cs3 0.00024 -0.00156 -0.00101
Cs4 0.00074 -0.00106 -0.00064
Cs5 0.00012 -0.00177 -0.00054
Cs6 0.00039 0.00172 0.00261
Cs7 -0.00203 -0.00372 -0.00571
Cs8 -0.00025 0.00101 0.00131
Hg1 0.00007 0.00118 0.00123
Pb1 -0.00005 -0.00434 0.00028
Pb2 -0.00007 0.00007 -0.00045
Pb3 0.00419 0.00353 -0.00427

Br20 moved by 0.01500 0.00000 0.00000
Mn1 0.00007 0.00203 -0.00355
Mn2 0.00178 -0.00211 0.00347
Br1 0.00074 0.00257 0.00226
Br2 -0.00007 0.00026 -0.00047
Br3 -0.00095 -0.00171 0.00221
Br4 0.00063 -0.00212 0.00068
Br5 0.00019 0.00332 0.00333
Br6 0.00121 0.00023 0.00064
Br7 0.00142 -0.00153 0.00184
Br8 0.00006 -0.00139 0.00063
Br9 0.00100 0.00101 -0.00068
Br10 0.00058 0.00126 -0.00068
Br11 -0.00020 0.00138 -0.00063
Br12 -0.00122 -0.00023 -0.00062
Br13 -0.00044 0.00023 0.00022
Br14 0.00013 -0.00347 -0.00336
Br15 0.00168 0.00376 0.00001
Br16 -0.00037 -0.00143 0.00087
Br17 0.00053 -0.00021 0.00052
Br18 0.00130 -0.00064 -0.00076
Br19 0.00303 -0.00484 0.00046
Br20 -0.01324 -0.00084 -0.00115
Br21 0.00317 0.00066 -0.00624
Br22 0.00158 0.00117 0.00071
Br23 -0.00042 0.00061 0.00102
Br24 -0.00082 0.00155 -0.00040
Sr1 -0.00003 0.00000 -0.00001
Sr2 0.00104 0.00016 0.00012
Cs1 0.00022 -0.00124 -0.00133
Cs2 -0.00015 0.00179 0.00124
Cs3 0.00048 -0.00143 -0.00107
Cs4 0.00039 0.00133 0.00108
Cs5 -0.00018 -0.00178 -0.00126
Cs6 0.00051 0.00105 0.00156
Cs7 0.00053 -0.00089 -0.00057
Cs8 0.00035 0.00092 0.00065
Hg1 -0.00129 -0.00004 -0.00002
Pb1 -0.00076 -0.00273 -0.00218
Pb2 -0.00170 0.00002 0.00007
Pb3 -0.00075 0.00332 0.00139

Br20 moved by -0.01500 0.00000 0.00000
Mn1 -0.00004 0.00201 -0.00353
Mn2 -0.00181 -0.00204 0.00353
Br1 -0.00378 0.00070 -0.00612
Br2 -0.00030 0.00022 -0.00048
Br3 -0.00077 -0.00150 0.00197
Br4 -0.00162 0.00118 0.00085
Br5 -0.00028 0.00351 0.00333
Br6 0.00122 0.00024 0.00063
Br7 0.00161 -0.00172 0.00206
Br8 0.00006 -0.00137 0.00062
Br9 0.00056 0.00078 -0.00040
Br10 0.00038 0.00144 -0.00084
Br11 0.00008 0.00138 -0.00062
Br12 -0.00121 -0.00024 -0.00064
Br13 -0.00084 0.00045 -0.00005
Br14 -0.00004 -0.00336 -0.00330
Br15 -0.00325 -0.00550 0.00108
Br16 -0.00059 -0.00127 0.00065
Br17 -0.00015 -0.00027 0.00043
Br18 0.00087 0.00004 0.00137
Br19 -0.00174 0.00421 -0.00063
Br20 0.01405 -0.00048 -0.00094
Br21 -0.00144 0.00257 0.00210
Br22 -0.00059 -0.00026 -0.00226
Br23 -0.00038 0.00061 0.00100
Br24 -0.00136 -0.00096 -0.00021
Sr1 0.00003 0.00000 0.00001
Sr2 -0.00103 -0.00004 -0.00004
Cs1 0.00047 -0.00113 -0.00149
Cs2 -0.00015 0.00177 0.00126
Cs3 -0.00001 -0.00135 -0.00104
Cs4 -0.00085 0.00145 0.00103
Cs5 0.00048 -0.00179 -0.00124
Cs6 -0.00121 0.00134 0.00127
Cs7 0.00004 -0.00094 -0.00062
Cs8 -0.00092 0.00090 0.00054
Hg1 0.00129 0.00004 0.00002
Pb1 0.00083 -0.00326 -0.00130
Pb2 0.00170 -0.00002 -0.00007
Pb3 0.00068 0.00267 0.00210

Br20 moved by 0.00001 0.01500 0.00003
Mn1 0.00001 0.00025 -0.00354
Mn2 -0.00009 0.01404 0.01360
Br1 0.00214 0.00010 0.00243
Br2 -0.00017 -0.00130 -0.00135
Br3 -0.00104 -0.00166 0.00225
Br4 -0.00356 0.00249 -0.00001
Br5 0.00003 0.00538 0.00383
Br6 0.00180 0.00098 0.00013
Br7 0.00169 -0.00168 0.00209
Br8 0.00006 -0.00141 0.00009
Br9 0.00201 0.00203 -0.00173
Br10 0.00007 0.00215 -0.00142
Br11 -0.00005 0.00251 0.00030
Br12 -0.00165 -0.00052 -0.00032
Br13 -0.00186 0.00147 -0.00108
Br14 0.00003 -0.00450 -0.00397
Br15 0.00638 0.00762 -0.00166
Br16 -0.00019 -0.00160 0.00132
Br17 0.00018 0.00081 0.00202
Br18 -0.00051 -0.00121 0.00270
Br19 -0.00638 0.00811 -0.00232
Br20 0.00023 -0.05924 -0.03189
Br21 -0.00281 0.00012 0.00227
Br22 0.00284 -0.00013 0.00174
Br23 -0.00040 0.00420 0.00346
Br24 0.00152 0.00437 -0.00181
Sr1 0.00000 -0.00085 -0.00007
Sr2 0.00008 0.01626 0.00994
Cs1 0.00036 -0.00205 -0.00203
Cs2 -0.00016 0.00183 0.00161
Cs3 0.00033 -0.00323 -0.00109
Cs4 -0.00026 0.00324 0.00114
Cs5 0.00016 -0.00255 -0.00211
Cs6 -0.00028 0.00402 0.00227
Cs7 0.00023 -0.00101 -0.00163
Cs8 -0.00016 0.00201 0.00172
Hg1 -0.00002 0.00207 -0.00177
Pb1 -0.00104 -0.00553 0.00093
Pb2 0.00003 -0.00245 0.00426
Pb3 0.00047 0.00484 -0.00029

Br20 moved by -0.00001 -0.01500 -0.00003
Mn1 0.00002 0.00380 -0.00352
Mn2 0.00006 -0.01688 -0.00542
Br1 -0.00518 0.00312 -0.00635
Br2 -0.00020 0.00178 0.00039
Br3 -0.00068 -0.00155 0.00193
Br4 0.00260 -0.00344 0.00154
Br5 -0.00012 0.00145 0.00283
Br6 0.00062 -0.00052 0.00114
Br7 0.00134 -0.00157 0.00180
Br8 0.00006 -0.00135 0.00115
Br9 -0.00044 -0.00024 0.00064
Br10 0.00089 0.00054 -0.00010
Br11 -0.00007 0.00023 -0.00156
Br12 -0.00078 0.00005 -0.00094
Br13 0.00057 -0.00079 0.00125
Br14 0.00006 -0.00235 -0.00269
Br15 -0.00779 -0.00923 0.00271
Br16 -0.00077 -0.00110 0.00021
Br17 0.00019 -0.00128 -0.00106
Br18 0.00268 0.00063 -0.00207
Br19 0.00751 -0.00861 0.00212
Br20 0.00058 0.05766 0.02972
Br21 0.00454 0.00306 -0.00647
Br22 -0.00185 0.00107 -0.00327
Br23 -0.00040 -0.00303 -0.00147
Br24 -0.00374 -0.00383 0.00121
Sr1 -0.00001 0.00086 0.00006
Sr2 -0.00008 -0.01735 -0.01080
Cs1 0.00034 -0.00033 -0.00079
Cs2 -0.00015 0.00174 0.00089
Cs3 0.00013 0.00045 -0.00101
Cs4 -0.00021 -0.00039 0.00089
Cs5 0.00015 -0.00101 -0.00039
Cs6 -0.00042 -0.00165 0.00055
Cs7 0.00034 -0.00082 0.00044
Cs8 -0.00041 -0.00022 -0.00048
Hg1 0.00002 -0.00208 0.00178
Pb1 0.00113 -0.00046 -0.00443
Pb2 -0.00003 0.00246 -0.00422
Pb3 -0.00054 0.00115 0.00376

Br20 moved by 0.00001 0.00521 0.01407
Mn1 0.00001 0.00094 -0.00451
Mn2 -0.00008 0.01287 0.01664
Br1 0.00545 0.00204 0.00657
Br2 -0.00017 -0.00167 -0.00143
Br3 -0.00112 -0.00180 0.00278
Br4 -0.00289 0.00165 -0.00078
Br5 -0.00003 0.00405 0.00322
Br6 0.00164 0.00045 0.00029
Br7 0.00176 -0.00181 0.00263
Br8 0.00007 -0.00184 0.00075
Br9 0.00169 0.00147 -0.00125
Br10 0.00019 0.00186 -0.00113
Br11 -0.00006 0.00271 0.00011
Br12 -0.00175 -0.00045 0.00022
Br13 -0.00155 0.00089 -0.00061
Br14 0.00002 -0.00422 -0.00367
Br15 0.00308 0.00301 -0.00227
Br16 -0.00009 -0.00173 0.00167
Br17 0.00016 0.00185 0.00325
Br18 -0.00141 -0.00017 0.00448
Br19 -0.00312 0.00350 -0.00290
Br20 0.00024 -0.04987 -0.04542
Br21 -0.00608 0.00208 0.00625
Br22 0.00357 0.00085 0.00233
Br23 -0.00039 0.00414 0.00352
Br24 0.00053 0.00217 -0.00211
Sr1 0.00001 -0.00040 -0.00080
Sr2 0.00008 0.01474 0.01145
Cs1 0.00035 -0.00203 -0.00205
Cs2 -0.00014 0.00213 0.00115
Cs3 0.00028 -0.00244 -0.00083
Cs4 -0.00036 0.00279 0.00179
Cs5 0.00015 -0.00291 -0.00164
Cs6 -0.00040 0.00294 0.00393
Cs7 0.00018 -0.00148 -0.00231
Cs8 -0.00027 0.00186 0.00182
Hg1 -0.00005 0.00256 -0.00340
Pb1 -0.00044 -0.00409 0.00088
Pb2 0.00000 -0.00093 0.00308
Pb3 0.00098 0.00432 -0.00169

Br20 moved by -0.00001 -0.00521 -0.01407
Mn1 0.00002 0.00311 -0.00256
Mn2 0.00004 -0.01540 -0.00862
Br1 -0.00834 0.00123 -0.01030
Br2 -0.00021 0.00213 0.00045
Br3 -0.00061 -0.00141 0.00139
Br4 0.00190 -0.00256 0.00234
Br5 -0.00006 0.00277 0.00344
Br6 0.00079 0.00001 0.00097
Br7 0.00127 -0.00144 0.00127
Br8 0.00005 -0.00093 0.00049
Br9 -0.00013 0.00032 0.00017
Br10 0.00077 0.00084 -0.00039
Br11 -0.00006 0.00004 -0.00137
Br12 -0.00067 -0.00001 -0.00149
Br13 0.00027 -0.00022 0.00079
Br14 0.00007 -0.00260 -0.00297
Br15 -0.00464 -0.00482 0.00333
Br16 -0.00087 -0.00097 -0.00015
Br17 0.00022 -0.00231 -0.00227
Br18 0.00362 -0.00044 -0.00393
Br19 0.00441 -0.00420 0.00271
Br20 0.00057 0.04832 0.04296
Br21 0.00767 0.00116 -0.01027
Br22 -0.00261 0.00006 -0.00388
Br23 -0.00041 -0.00297 -0.00152
Br24 -0.00270 -0.00154 0.00151
Sr1 0.00000 0.00040 0.00081
Sr2 -0.00008 -0.01592 -0.01216
Cs1 0.00035 -0.00035 -0.00078
Cs2 -0.00016 0.00144 0.00135
Cs3 0.00018 -0.00034 -0.00128
Cs4 -0.00010 0.00003 0.00025
Cs5 0.00016 -0.00066 -0.00085
Cs6 -0.00029 -0.00056 -0.00111
Cs7 0.00039 -0.00035 0.00112
Cs8 -0.00030 -0.00007 -0.00054
Hg1 0.00005 -0.00252 0.00339
Pb1 0.00050 -0.00190 -0.00435
Pb2 0.00000 0.00094 -0.00311
Pb3 -0.00106 0.00164 0.00516

Sr1 moved by 0.01500 0.00000 0.00000
Mn1 0.00046 0.00199 -0.00356
Mn2 0.00043 -0.00202 0.00354
Br1 -0.00145 0.00152 -0.00189
Br2 -0.00047 0.00078 -0.00029
Br3 -0.00074 -0.00147 0.00203
Br4 -0.00198 0.00057 -0.00092
Br5 -0.00057 0.00286 0.00255
Br6 0.00663 0.00897 -0.01153
Br7 0.00157 -0.00173 0.00200
Br8 0.00109 -0.00152 0.00052
Br9 0.00089 0.00091 -0.00069
Br10 0.02779 -0.00466 0.00859
Br11 0.00097 0.00137 -0.00063
Br12 0.00414 0.00826 -0.01248
Br13 -0.00053 0.00029 0.00026
Br14 -0.00049 -0.00397 -0.00412
Br15 -0.00066 -0.00088 0.00039
Br16 0.02861 -0.00796 0.01098
Br17 -0.00010 0.00032 0.00067
Br18 0.00128 -0.00015 0.00012
Br19 0.00075 -0.00039 0.00009
Br20 0.00037 -0.00060 -0.00101
Br21 0.00097 0.00174 -0.00214
Br22 -0.00099 0.00149 -0.00246
Br23 -0.00043 0.00061 0.00101
Br24 -0.00089 0.00045 -0.00049
Sr1 -0.08743 -0.00030 -0.00056
Sr2 0.00046 -0.00015 0.00020
Cs1 0.00027 -0.00128 -0.00129
Cs2 0.00290 0.00228 0.00061
Cs3 -0.00048 -0.00160 -0.00116
Cs4 -0.00094 0.00118 0.00094
Cs5 0.00320 -0.00134 -0.00192
Cs6 -0.00043 0.00110 0.00153
Cs7 -0.00037 -0.00073 -0.00043
Cs8 -0.00094 0.00109 0.00077
Hg1 -0.00018 -0.00055 -0.00038
Pb1 0.00874 -0.00662 0.00359
Pb2 -0.00022 0.00079 0.00046
Pb3 0.00875 -0.00065 0.00708

Sr1 moved by 0.00001 0.01500 0.00003
Mn1 0.00003 0.00833 0.00057
Mn2 0.00000 0.00429 0.00765
Br1 -0.00034 -0.00042 -0.00136
Br2 -0.00025 -0.00162 -0.00072
Br3 -0.00204 -0.00367 0.00266
Br4 0.00006 -0.00152 0.00213
Br5 -0.00025 0.00519 0.00443
Br6 0.00832 0.01145 -0.01338
Br7 0.00269 -0.00368 0.00254
Br8 -0.00006 0.01572 0.01156
Br9 0.00249 0.00141 -0.00274
Br10 -0.00862 0.00519 -0.00408
Br11 -0.00017 0.01739 0.00944
Br12 0.00559 0.01084 -0.01419
Br13 -0.00233 0.00085 -0.00212
Br14 -0.00016 -0.00163 -0.00222
Br15 0.00093 -0.00038 -0.00166
Br16 -0.00960 0.00258 -0.00256
Br17 0.00012 -0.00210 0.00024
Br18 -0.00025 -0.00131 0.00216
Br19 -0.00104 0.00017 -0.00229
Br20 0.00040 -0.00146 -0.00112
Br21 -0.00031 -0.00046 -0.00151
Br22 0.00106 -0.00061 0.00061
Br23 -0.00040 -0.00025 0.00090
Br24 -0.00242 -0.00070 0.00154
Sr1 -0.00032 -0.07499 0.01251
Sr2 -0.00012 0.00222 -0.00208
Cs1 0.00038 -0.00041 -0.00156
Cs2 -0.00014 0.00146 0.00263
Cs3 0.00001 -0.00344 -0.00058
Cs4 -0.00045 -0.00067 0.00152
Cs5 0.00016 -0.00209 0.00013
Cs6 -0.00031 0.00197 0.00126
Cs7 0.00012 0.00287 -0.00185
Cs8 -0.00044 0.00474 -0.00067
Hg1 -0.00003 0.00383 -0.00120
Pb1 0.00390 -0.00030 -0.00605
Pb2 -0.00004 -0.00448 0.00208
Pb3 0.00384 0.00571 -0.00261

Sr1 moved by 0.00001 0.00521 0.01407
Mn1 0.00003 0.00813 0.00104
Mn2 0.00000 0.00408 0.00812
Br1 -0.00021 -0.00005 -0.00096
Br2 -0.00006 0.00084 0.00060
Br3 -0.00218 -0.00325 0.00304
Br4 -0.00113 0.00041 -0.00081
Br5 0.00008 0.00212 0.00157
Br6 -0.00533 -0.00856 0.01484
Br7 0.00283 -0.00331 0.00293
Br8 -0.00005 0.01464 0.01314
Br9 0.00231 0.00094 -0.00290
Br10 0.00971 -0.00030 0.00418
Br11 -0.00017 0.01620 0.01118
Br12 -0.00802 -0.00937 0.01380
Br13 -0.00216 0.00039 -0.00225
Br14 0.00017 -0.00469 -0.00508
Br15 0.00075 -0.00084 -0.00182
Br16 0.00872 -0.00303 0.00561
Br17 0.00032 0.00036 0.00155
Br18 0.00241 0.00097 -0.00129
Br19 -0.00088 -0.00028 -0.00243
Br20 0.00039 -0.00096 -0.00183
Br21 -0.00045 -0.00003 -0.00114
Br22 -0.00013 0.00133 -0.00233
Br23 -0.00040 0.00025 0.00018
Br24 0.00025 0.00157 -0.00191
Sr1 -0.00067 -0.01416 -0.07318
Sr2 0.00016 -0.00113 0.00279
Cs1 0.00031 -0.00107 -0.00062
Cs2 -0.00015 0.00297 0.00037
Cs3 0.00039 -0.00136 0.00305
Cs4 -0.00007 0.00142 0.00520
Cs5 0.00016 -0.00060 -0.00211
Cs6 -0.00038 0.00130 0.00220
Cs7 0.00050 -0.00104 -0.00266
Cs8 -0.00007 0.00078 -0.00147
Hg1 0.00000 0.00049 -0.00376
Pb1 -0.00346 -0.00567 0.00240
Pb2 0.00001 0.00017 0.00497
Pb3 -0.00353 0.00033 0.00584

Sr2 moved by 0.01500 0.00000 0.00000
Mn1 0.00046 0.00205 -0.00352
Mn2 0.00043 -0.00202 0.00354
Br1 -0.00145 0.00161 -0.00183
Br2 -0.00048 -0.00012 -0.00093
Br3 -0.00074 -0.00160 0.00194
Br4 0.02865 -0.00760 0.01064
Br5 -0.00058 0.00435 0.00359
Br6 0.00141 0.00035 0.00043
Br7 0.00157 -0.00164 0.00206
Br8 0.00003 -0.00139 0.00062
Br9 0.00089 0.00103 -0.00060
Br10 -0.00101 0.00259 -0.00231
Br11 -0.00009 0.00138 -0.00062
Br12 -0.00101 -0.00011 -0.00084
Br13 -0.00052 0.00018 0.00019
Br14 -0.00048 -0.00248 -0.00307
Br15 -0.00066 -0.00076 0.00048
Br16 -0.00196 -0.00011 -0.00079
Br17 -0.00010 -0.00059 0.00003
Br18 0.00651 0.00804 -0.01213
Br19 0.00075 -0.00049 0.00002
Br20 0.00143 -0.00059 -0.00100
Br21 0.00097 0.00161 -0.00223
Br22 0.02787 -0.00608 0.00823
Br23 0.00064 0.00075 0.00111
Br24 0.00426 0.00842 -0.01241
Sr1 0.00046 -0.00012 0.00022
Sr2 -0.08754 0.00048 -0.00006
Cs1 0.00340 -0.00079 -0.00212
Cs2 -0.00023 0.00170 0.00137
Cs3 -0.00047 -0.00121 -0.00090
Cs4 -0.00093 0.00157 0.00121
Cs5 0.00007 -0.00187 -0.00113
Cs6 0.00270 0.00164 0.00074
Cs7 -0.00038 -0.00114 -0.00070
Cs8 -0.00095 0.00069 0.00049
Hg1 -0.00018 0.00054 0.00038
Pb1 0.00883 -0.00679 0.00351
Pb2 -0.00023 -0.00072 -0.00059
Pb3 0.00868 -0.00079 0.00696

Sr2 moved by 0.00001 0.01500 0.00003
Mn1 0.00002 0.00843 0.00066
Mn2 -0.00001 0.00439 0.00775
Br1 -0.00283 0.00198 -0.00388
Br2 -0.00032 0.00145 -0.00028
Br3 0.00046 -0.00127 0.00022
Br4 -0.00958 0.00351 -0.00248
Br5 -0.00017 0.00133 0.00274
Br6 -0.00011 -0.00083 0.00237
Br7 0.00020 -0.00126 0.00003
Br8 0.00006 -0.00227 0.00057
Br9 -0.00075 -0.00131 0.00032
Br10 0.00110 0.00018 0.00058
Br11 -0.00006 0.00049 -0.00068
Br12 -0.00252 -0.00129 0.00110
Br13 0.00089 -0.00185 0.00095
Br14 -0.00008 -0.00549 -0.00391
Br15 -0.00231 -0.00310 0.00140
Br16 0.00013 -0.00251 0.00209
Br17 0.00006 0.00096 0.00067
Br18 0.00787 0.00998 -0.01324
Br19 0.00217 -0.00253 0.00077
Br20 0.00050 0.01675 0.00958
Br21 0.00218 0.00194 -0.00397
Br22 -0.00855 0.00433 -0.00401
Br23 -0.00030 0.01686 0.01072
Br24 0.00543 0.01049 -0.01346
Sr1 -0.00015 0.00222 -0.00202
Sr2 0.00046 -0.07335 0.01205
Cs1 0.00031 -0.00159 -0.00001
Cs2 -0.00012 0.00256 0.00109
Cs3 0.00008 0.00248 -0.00245
Cs4 -0.00038 0.00530 -0.00037
Cs5 0.00019 -0.00101 -0.00141
Cs6 -0.00039 0.00078 0.00282
Cs7 0.00007 -0.00288 -0.00001
Cs8 -0.00050 -0.00106 0.00118
Hg1 0.00000 -0.00337 0.00179
Pb1 0.00353 -0.00006 -0.00559
Pb2 0.00000 0.00472 -0.00158
Pb3 0.00346 0.00589 -0.00209

Sr2 moved by 0.00001 0.00521 0.01407
Mn1 0.00001 0.00800 0.00098
Mn2 -0.00002 0.00396 0.00806
Br1 -0.00269 0.00147 -0.00407
Br2 -0.00012 -0.00064 -0.00214
Br3 0.00031 -0.00177 -0.00004
Br4 0.00878 -0.00224 0.00559
Br5 0.00017 0.00507 0.00464
Br6 0.00256 0.00164 -0.00095
Br7 0.00034 -0.00177 -0.00017
Br8 0.00006 -0.00177 -0.00015
Br9 -0.00092 -0.00098 0.00068
Br10 -0.00009 0.00229 -0.00225
Br11 -0.00007 0.00098 -0.00139
Br12 0.00015 0.00118 -0.00222
Br13 0.00103 -0.00155 0.00131
Br14 0.00025 -0.00175 -0.00202
Br15 -0.00248 -0.00278 0.00176
Br16 -0.00105 -0.00041 -0.00074
Br17 0.00026 -0.00112 -0.00118
Br18 -0.00574 -0.00917 0.01549
Br19 0.00231 -0.00223 0.00113
Br20 0.00051 0.01552 0.01107
Br21 0.00203 0.00143 -0.00422
Br22 0.00980 -0.00129 0.00414
Br23 -0.00030 0.01555 0.01239
Br24 -0.00822 -0.00895 0.01518
Sr1 0.00013 -0.00119 0.00281
Sr2 0.00007 -0.01402 -0.07474
Cs1 0.00030 0.00000 -0.00218
Cs2 -0.00019 0.00190 0.00203
Cs3 0.00045 -0.00166 -0.00315
Cs4 -0.00001 0.00112 -0.00105
Cs5 0.00012 -0.00166 -0.00046
Cs6 -0.00039 0.00238 0.00063
Cs7 0.00045 -0.00076 0.00337
Cs8 -0.00011 0.00105 0.00461
Hg1 0.00003 0.00021 0.00401
Pb1 -0.00384 -0.00619 0.00231
Pb2 0.00004 0.00037 -0.00489
Pb3 -0.00392 -0.00022 0.00581

Cs1 moved by 0.01500 0.00000 0.00000
Mn1 0.00361 0.00199 -0.00350
Mn2 0.00006 -0.00201 0.00352
Br1 -0.00157 0.00172 -0.00205
Br2 0.00004 0.00030 -0.00040
Br3 0.00057 -0.00089 0.00370
Br4 0.00075 -0.00162 -0.00043
Br5 0.00050 0.00327 0.00332
Br6 0.00118 0.00021 0.00067
Br7 0.00278 -0.00225 0.00054
Br8 -0.00027 -0.00137 0.00062
Br9 0.00213 -0.00045 -0.00074
Br10 0.00066 0.00121 -0.00055
Br11 -0.00006 0.00137 -0.00061
Br12 -0.00124 -0.00026 -0.00061
Br13 0.00052 0.00148 0.00026
Br14 0.00021 -0.00356 -0.00336
Br15 -0.00061 -0.00084 0.00047
Br16 -0.00030 -0.00152 0.00094
Br17 0.00071 -0.00019 0.00060
Br18 0.00096 0.00052 0.00022
Br19 0.00081 -0.00041 -0.00001
Br20 0.00028 -0.00060 -0.00101
Br21 0.00080 0.00151 -0.00197
Br22 0.00186 0.00233 0.00002
Br23 0.00045 0.00068 0.00093
Br24 -0.00120 0.00012 -0.00103
Sr1 -0.00008 0.00003 -0.00005
Sr2 0.00305 -0.00001 -0.00002
Cs1 -0.01240 -0.00281 0.00017
Cs2 -0.00058 0.00180 0.00124
Cs3 0.00096 -0.00140 -0.00106
Cs4 0.00002 0.00137 0.00104
Cs5 0.00016 -0.00176 -0.00128
Cs6 -0.00053 0.00112 0.00153
Cs7 0.00107 -0.00090 -0.00058
Cs8 -0.00003 0.00093 0.00061
Hg1 -0.00133 -0.00011 -0.00008
Pb1 -0.00094 -0.00254 -0.00226
Pb2 -0.00181 0.00013 0.00009
Pb3 -0.00117 0.00341 0.00112

Cs1 moved by -0.01500 0.00000 0.00000
Mn1 -0.00358 0.00200 -0.00362
Mn2 -0.00009 -0.00204 0.00356
Br1 -0.00146 0.00153 -0.00185
Br2 -0.00042 0.00018 -0.00055
Br3 -0.00235 -0.00235 0.00041
Br4 -0.00176 0.00072 0.00200
Br5 -0.00058 0.00356 0.00334
Br6 0.00124 0.00025 0.00060
Br7 0.00030 -0.00103 0.00330
Br8 0.00039 -0.00139 0.00063
Br9 -0.00052 0.00218 -0.00034
Br10 0.00030 0.00150 -0.00097
Br11 -0.00006 0.00139 -0.00063
Br12 -0.00119 -0.00020 -0.00066
Br13 -0.00185 -0.00086 -0.00009
Br14 -0.00013 -0.00326 -0.00330
Br15 -0.00095 -0.00095 0.00061
Br16 -0.00066 -0.00119 0.00058
Br17 -0.00034 -0.00030 0.00035
Br18 0.00121 -0.00113 0.00039
Br19 0.00047 -0.00027 -0.00016
Br20 0.00052 -0.00061 -0.00101
Br21 0.00093 0.00170 -0.00221
Br22 -0.00085 -0.00137 -0.00154
Br23 -0.00126 0.00054 0.00110
Br24 -0.00097 0.00048 0.00041
Sr1 0.00008 -0.00004 0.00005
Sr2 -0.00305 0.00007 0.00005
Cs1 0.01311 0.00054 -0.00290
Cs2 0.00028 0.00177 0.00126
Cs3 -0.00049 -0.00139 -0.00103
Cs4 -0.00048 0.00141 0.00107
Cs5 0.00014 -0.00181 -0.00122
Cs6 -0.00017 0.00126 0.00130
Cs7 -0.00050 -0.00092 -0.00063
Cs8 -0.00054 0.00090 0.00059
Hg1 0.00133 0.00012 0.00009
Pb1 0.00100 -0.00345 -0.00123
Pb2 0.00182 -0.00012 -0.00009
Pb3 0.00110 0.00257 0.00236

Cs1 moved by 0.00001 0.01500 0.00003
Mn1 0.00007 0.00042 -0.00202
Mn2 -0.00001 -0.00104 0.00301
Br1 -0.00126 0.00157 -0.00173
Br2 -0.00020 0.00004 -0.00107
Br3 0.00011 -0.00025 0.00227
Br4 -0.00223 0.00203 0.00222
Br5 -0.00004 0.00458 0.00374
Br6 0.00137 0.00042 0.00055
Br7 0.00064 -0.00034 0.00195
Br8 0.00007 -0.00214 -0.00024
Br9 -0.00082 0.00315 -0.00035
Br10 0.00028 0.00154 -0.00112
Br11 -0.00006 0.00141 -0.00026
Br12 -0.00175 -0.00091 -0.00012
Br13 0.00080 0.00233 0.00029
Br14 0.00008 -0.00539 -0.00411
Br15 -0.00146 -0.00169 0.00136
Br16 0.00010 -0.00232 0.00155
Br17 0.00023 0.00182 0.00071
Br18 0.00134 -0.00166 0.00055
Br19 0.00132 -0.00114 0.00072
Br20 0.00034 -0.00147 -0.00158
Br21 0.00062 0.00155 -0.00186
Br22 0.00331 0.00586 0.00117
Br23 -0.00055 0.00344 0.00183
Br24 -0.00087 0.00092 -0.00111
Sr1 -0.00009 0.00078 -0.00017
Sr2 0.00043 -0.00042 0.00142
Cs1 -0.00140 -0.02161 -0.00555
Cs2 -0.00015 0.00309 0.00249
Cs3 0.00022 -0.00184 -0.00195
Cs4 -0.00021 0.00289 0.00116
Cs5 0.00017 -0.00157 -0.00181
Cs6 -0.00042 0.00196 0.00202
Cs7 0.00030 -0.00144 -0.00136
Cs8 -0.00030 0.00092 0.00122
Hg1 -0.00001 -0.00220 0.00025
Pb1 0.00048 -0.00549 -0.00054
Pb2 -0.00003 0.00470 -0.00271
Pb3 -0.00043 0.00745 -0.00081

Cs1 moved by -0.00001 -0.01500 -0.00003
Mn1 -0.00003 0.00366 -0.00507
Mn2 -0.00001 -0.00301 0.00407
Br1 -0.00177 0.00168 -0.00217
Br2 -0.00017 0.00044 0.00012
Br3 -0.00185 -0.00297 0.00189
Br4 0.00120 -0.00292 -0.00060
Br5 -0.00004 0.00222 0.00295
Br6 0.00106 0.00004 0.00072
Br7 0.00239 -0.00292 0.00194
Br8 0.00006 -0.00063 0.00149
Br9 0.00250 -0.00154 -0.00072
Br10 0.00067 0.00116 -0.00039
Br11 -0.00006 0.00135 -0.00099
Br12 -0.00068 0.00045 -0.00114
Br13 -0.00219 -0.00183 -0.00011
Br14 0.00001 -0.00144 -0.00255
Br15 -0.00010 -0.00010 -0.00029
Br16 -0.00105 -0.00039 -0.00003
Br17 0.00014 -0.00225 0.00020
Br18 0.00085 0.00106 0.00006
Br19 -0.00005 0.00046 -0.00090
Br20 0.00045 0.00026 -0.00044
Br21 0.00111 0.00166 -0.00232
Br22 -0.00215 -0.00457 -0.00261
Br23 -0.00026 -0.00223 0.00019
Br24 -0.00131 -0.00031 0.00050
Sr1 0.00009 -0.00078 0.00016
Sr2 -0.00042 0.00040 -0.00141
Cs1 0.00194 0.01917 0.00258
Cs2 -0.00016 0.00047 -0.00001
Cs3 0.00024 -0.00093 -0.00016
Cs4 -0.00025 -0.00011 0.00095
Cs5 0.00013 -0.00200 -0.00068
Cs6 -0.00028 0.00042 0.00081
Cs7 0.00027 -0.00040 0.00016
Cs8 -0.00027 0.00091 -0.00002
Hg1 0.00001 0.00218 -0.00024
Pb1 -0.00041 -0.00050 -0.00295
Pb2 0.00003 -0.00473 0.00274
Pb3 0.00036 -0.00143 0.00426

Cs1 moved by 0.00001 0.00521 0.01407
Mn1 0.00005 0.00289 -0.00572
Mn2 -0.00001 -0.00197 0.00429
Br1 -0.00168 0.00178 -0.00257
Br2 -0.00021 -0.00107 -0.00210
Br3 0.00117 -0.00040 0.00491
Br4 -0.00300 0.00281 0.00462
Br5 -0.00009 0.00413 0.00419
Br6 0.00173 0.00046 -0.00016
Br7 -0.00018 -0.00059 0.00420
Br8 0.00005 -0.00251 0.00021
Br9 -0.00002 0.00133 0.00063
Br10 -0.00009 0.00182 -0.00189
Br11 -0.00007 0.00172 -0.00070
Br12 -0.00138 -0.00026 -0.00042
Br13 0.00010 0.00068 0.00125
Br14 0.00008 -0.00326 -0.00282
Br15 -0.00092 -0.00096 0.00073
Br16 -0.00027 -0.00171 0.00103
Br17 0.00018 0.00048 0.00159
Br18 0.00087 -0.00083 0.00123
Br19 0.00078 -0.00041 0.00010
Br20 0.00046 -0.00149 -0.00163
Br21 0.00103 0.00177 -0.00271
Br22 0.00241 0.00301 0.00121
Br23 -0.00031 0.00239 0.00351
Br24 -0.00128 0.00005 -0.00161
Sr1 0.00009 0.00012 0.00078
Sr2 -0.00050 0.00118 -0.00078
Cs1 0.00127 -0.01212 -0.01872
Cs2 -0.00016 0.00346 0.00203
Cs3 0.00021 -0.00232 -0.00124
Cs4 -0.00021 0.00201 0.00089
Cs5 0.00013 -0.00232 -0.00082
Cs6 -0.00026 0.00203 0.00200
Cs7 0.00031 -0.00195 -0.00065
Cs8 -0.00030 0.00150 0.00198
Hg1 0.00000 -0.00047 0.00380
Pb1 0.00051 -0.00354 0.00311
Pb2 0.00000 -0.00068 -0.00261
Pb3 -0.00050 0.00323 -0.00112

Cs1 moved by -0.00001 -0.00521 -0.01407
Mn1 -0.00002 0.00115 -0.00132
Mn2 -0.00002 -0.00207 0.00279
Br1 -0.00135 0.00147 -0.00133
Br2 -0.00016 0.00155 0.00115
Br3 -0.00303 -0.00288 -0.00094
Br4 0.00185 -0.00354 -0.00278
Br5 0.00000 0.00267 0.00254
Br6 0.00070 0.00001 0.00142
Br7 0.00334 -0.00272 -0.00048
Br8 0.00007 -0.00025 0.00103
Br9 0.00158 0.00045 -0.00171
Br10 0.00105 0.00089 0.00036
Br11 -0.00005 0.00104 -0.00054
Br12 -0.00105 -0.00021 -0.00085
Br13 -0.00139 -0.00001 -0.00108
Br14 0.00001 -0.00357 -0.00384
Br15 -0.00064 -0.00084 0.00036
Br16 -0.00069 -0.00099 0.00049
Br17 0.00019 -0.00093 -0.00068
Br18 0.00131 0.00024 -0.00062
Br19 0.00050 -0.00027 -0.00026
Br20 0.00034 0.00027 -0.00039
Br21 0.00069 0.00144 -0.00147
Br22 -0.00138 -0.00199 -0.00275
Br23 -0.00048 -0.00118 -0.00150
Br24 -0.00091 0.00054 0.00100
Sr1 -0.00008 -0.00013 -0.00078
Sr2 0.00049 -0.00118 0.00076
Cs1 -0.00044 0.00959 0.01596
Cs2 -0.00014 0.00009 0.00047
Cs3 0.00026 -0.00047 -0.00087
Cs4 -0.00025 0.00077 0.00122
Cs5 0.00018 -0.00124 -0.00168
Cs6 -0.00043 0.00036 0.00082
Cs7 0.00026 0.00013 -0.00053
Cs8 -0.00027 0.00033 -0.00079
Hg1 0.00000 0.00049 -0.00382
Pb1 -0.00044 -0.00247 -0.00655
Pb2 0.00000 0.00070 0.00259
Pb3 0.00043 0.00275 0.00461

Cs2 moved by 0.01500 0.00000 0.00000
Mn1 0.00361 0.00203 -0.00348
Mn2 0.00006 -0.00201 0.00352
Br1 -0.00157 0.00168 -0.00207
Br2 0.00034 0.00011 -0.00049
Br3 0.00053 -0.00331 0.00197
Br4 -0.00033 -0.00058 0.00098
Br5 0.00012 0.00349 0.00346
Br6 0.00107 0.00003 -0.00015
Br7 0.00274 -0.00016 0.00206
Br8 0.00091 -0.00135 0.00051
Br9 0.00217 0.00157 0.00071
Br10 0.00181 0.00002 -0.00216
Br11 -0.00018 0.00138 -0.00063
Br12 -0.00132 0.00052 -0.00072
Br13 0.00056 -0.00023 -0.00099
Br14 0.00059 -0.00335 -0.00319
Br15 -0.00061 -0.00085 0.00046
Br16 0.00080 0.00027 0.00145
Br17 0.00041 -0.00033 0.00044
Br18 0.00106 -0.00033 0.00034
Br19 0.00081 -0.00038 0.00001
Br20 0.00040 -0.00061 -0.00100
Br21 0.00080 0.00153 -0.00196
Br22 0.00068 0.00031 -0.00056
Br23 -0.00073 0.00061 0.00100
Br24 -0.00111 0.00028 -0.00027
Sr1 0.00305 -0.00002 -0.00002
Sr2 -0.00008 0.00004 -0.00005
Cs1 -0.00009 -0.00119 -0.00143
Cs2 -0.01291 0.00073 0.00321
Cs3 0.00048 -0.00137 -0.00104
Cs4 0.00049 0.00140 0.00106
Cs5 -0.00003 -0.00186 -0.00114
Cs6 -0.00033 0.00121 0.00138
Cs7 0.00054 -0.00093 -0.00061
Cs8 0.00050 0.00090 0.00059
Hg1 -0.00133 0.00011 0.00007
Pb1 -0.00108 -0.00256 -0.00232
Pb2 -0.00183 -0.00014 -0.00009
Pb3 -0.00102 0.00334 0.00113

Cs2 moved by -0.01500 0.00000 0.00000
Mn1 -0.00358 0.00208 -0.00356
Mn2 -0.00009 -0.00203 0.00356
Br1 -0.00146 0.00157 -0.00183
Br2 -0.00071 0.00037 -0.00046
Br3 -0.00231 0.00017 0.00221
Br4 -0.00067 -0.00035 0.00055
Br5 -0.00021 0.00333 0.00320
Br6 0.00135 0.00044 0.00143
Br7 0.00034 -0.00303 0.00185
Br8 -0.00080 -0.00142 0.00072
Br9 -0.00056 0.00025 -0.00173
Br10 -0.00084 0.00266 0.00060
Br11 0.00006 0.00138 -0.00061
Br12 -0.00110 -0.00098 -0.00055
Br13 -0.00189 0.00093 0.00121
Br14 -0.00050 -0.00347 -0.00346
Br15 -0.00095 -0.00094 0.00062
Br16 -0.00177 -0.00302 0.00006
Br17 -0.00004 -0.00015 0.00051
Br18 0.00112 -0.00027 0.00027
Br19 0.00047 -0.00029 -0.00018
Br20 0.00040 -0.00060 -0.00102
Br21 0.00093 0.00169 -0.00222
Br22 0.00032 0.00061 -0.00098
Br23 -0.00007 0.00060 0.00102
Br24 -0.00106 0.00032 -0.00034
Sr1 -0.00305 -0.00004 -0.00002
Sr2 0.00008 -0.00003 0.00005
Cs1 0.00078 -0.00120 -0.00140
Cs2 0.01259 0.00272 -0.00079
Cs3 -0.00002 -0.00141 -0.00107
Cs4 -0.00096 0.00137 0.00105
Cs5 0.00033 -0.00170 -0.00136
Cs6 -0.00036 0.00117 0.00144
Cs7 0.00003 -0.00090 -0.00059
Cs8 -0.00107 0.00094 0.00060
Hg1 0.00133 -0.00012 -0.00008
Pb1 0.00116 -0.00343 -0.00114
Pb2 0.00183 0.00013 0.00008
Pb3 0.00094 0.00266 0.00235

Cs2 moved by 0.00001 0.01500 0.00003
Mn1 -0.00001 0.00024 -0.00197
Mn2 -0.00002 -0.00130 0.00333
Br1 -0.00135 0.00109 -0.00159
Br2 -0.00018 0.00165 -0.00036
Br3 -0.00297 0.00158 0.00224
Br4 -0.00071 -0.00032 0.00034
Br5 -0.00008 0.00394 0.00330
Br6 0.00143 0.00091 -0.00019
Br7 0.00327 0.00095 0.00215
Br8 -0.00003 0.00159 0.00144
Br9 0.00159 0.00215 -0.00050
Br10 -0.00135 0.00403 0.00078
Br11 -0.00012 0.00049 -0.00123
Br12 -0.00104 -0.00155 -0.00041
Br13 -0.00140 0.00155 0.00003
Br14 0.00009 -0.00255 -0.00276
Br15 -0.00064 -0.00074 0.00042
Br16 0.00197 0.00322 0.00244
Br17 0.00021 -0.00221 -0.00018
Br18 0.00058 -0.00097 0.00079
Br19 0.00050 -0.00020 -0.00022
Br20 0.00041 -0.00056 -0.00066
Br21 0.00069 0.00108 -0.00172
Br22 0.00107 -0.00044 0.00005
Br23 -0.00039 -0.00016 0.00009
Br24 -0.00092 0.00050 -0.00040
Sr1 0.00047 -0.00030 0.00137
Sr2 -0.00008 0.00077 -0.00015
Cs1 0.00036 0.00012 -0.00009
Cs2 -0.00107 -0.01815 -0.00292
Cs3 0.00021 -0.00133 -0.00042
Cs4 -0.00021 0.00090 0.00025
Cs5 0.00007 -0.00094 -0.00067
Cs6 -0.00032 0.00140 0.00076
Cs7 0.00030 0.00059 -0.00053
Cs8 -0.00031 0.00049 -0.00035
Hg1 -0.00001 0.00342 -0.00177
Pb1 0.00049 -0.00562 -0.00053
Pb2 -0.00001 -0.00264 0.00026
Pb3 -0.00050 0.00733 -0.00043

Cs2 moved by -0.00001 -0.01500 -0.00003
Mn1 0.00004 0.00377 -0.00510
Mn2 -0.00001 -0.00274 0.00375
Br1 -0.00168 0.00216 -0.00231
Br2 -0.00019 -0.00113 -0.00064
Br3 0.00110 -0.00458 0.00193
Br4 -0.00029 -0.00060 0.00119
Br5 -0.00001 0.00289 0.00336
Br6 0.00099 -0.00045 0.00146
Br7 -0.00012 -0.00401 0.00174
Br8 0.00016 -0.00434 -0.00019
Br9 -0.00003 -0.00036 -0.00057
Br10 0.00234 -0.00136 -0.00238
Br11 0.00000 0.00227 -0.00001
Br12 -0.00140 0.00109 -0.00086
Br13 0.00011 -0.00087 0.00015
Br14 0.00000 -0.00433 -0.00387
Br15 -0.00092 -0.00105 0.00067
Br16 -0.00308 -0.00628 -0.00100
Br17 0.00016 0.00173 0.00114
Br18 0.00160 0.00037 -0.00018
Br19 0.00078 -0.00048 0.00005
Br20 0.00039 -0.00065 -0.00136
Br21 0.00103 0.00213 -0.00246
Br22 -0.00007 0.00136 -0.00160
Br23 -0.00041 0.00138 0.00193
Br24 -0.00125 0.00011 -0.00022
Sr1 -0.00047 0.00033 -0.00138
Sr2 0.00009 -0.00078 0.00016
Cs1 0.00034 -0.00250 -0.00272
Cs2 0.00091 0.02172 0.00559
Cs3 0.00025 -0.00145 -0.00169
Cs4 -0.00026 0.00189 0.00186
Cs5 0.00023 -0.00263 -0.00183
Cs6 -0.00037 0.00098 0.00206
Cs7 0.00027 -0.00241 -0.00067
Cs8 -0.00026 0.00132 0.00155
Hg1 0.00001 -0.00340 0.00175
Pb1 -0.00042 -0.00038 -0.00294
Pb2 0.00001 0.00266 -0.00028
Pb3 0.00043 -0.00137 0.00393

Cs2 moved by 0.00001 0.00521 0.01407
Mn1 -0.00002 0.00290 -0.00561
Mn2 -0.00001 -0.00219 0.00465
Br1 -0.00177 0.00182 -0.00208
Br2 -0.00023 0.00112 0.00145
Br3 -0.00183 -0.00097 0.00331
Br4 -0.00107 -0.00005 -0.00040
Br5 -0.00008 0.00200 0.00175
Br6 0.00097 -0.00001 -0.00071
Br7 0.00238 -0.00119 0.00317
Br8 0.00019 0.00037 0.00301
Br9 0.00257 0.00193 0.00178
Br10 -0.00207 0.00473 0.00317
Br11 -0.00001 0.00054 -0.00123
Br12 -0.00143 -0.00077 0.00022
Br13 -0.00226 0.00129 0.00213
Br14 0.00005 -0.00255 -0.00248
Br15 -0.00009 -0.00039 -0.00050
Br16 0.00127 0.00087 0.00258
Br17 0.00020 -0.00087 0.00049
Br18 0.00093 -0.00032 0.00052
Br19 -0.00005 0.00015 -0.00112
Br20 0.00040 -0.00025 -0.00111
Br21 0.00111 0.00180 -0.00222
Br22 0.00069 0.00018 -0.00046
Br23 -0.00041 -0.00047 0.00059
Br24 -0.00055 0.00054 -0.00111
Sr1 -0.00045 0.00118 -0.00086
Sr2 0.00008 0.00012 0.00079
Cs1 0.00034 0.00044 -0.00061
Cs2 0.00130 -0.00902 -0.01652
Cs3 0.00021 -0.00077 0.00032
Cs4 -0.00022 0.00039 0.00093
Cs5 0.00022 -0.00095 -0.00073
Cs6 -0.00036 0.00073 0.00181
Cs7 0.00030 -0.00033 -0.00081
Cs8 -0.00030 0.00002 0.00038
Hg1 0.00000 -0.00054 -0.00215
Pb1 0.00044 -0.00383 0.00328
Pb2 0.00002 -0.00094 0.00538
Pb3 -0.00048 0.00329 -0.00100

Cs2 moved by -0.00001 -0.00521 -0.01407
Mn1 0.00005 0.00114 -0.00151
Mn2 -0.00002 -0.00186 0.00243
Br1 -0.00126 0.00144 -0.00182
Br2 -0.00014 -0.00061 -0.00247
Br3 0.00010 -0.00222 0.00087
Br4 0.00008 -0.00088 0.00194
Br5 0.00000 0.00483 0.00491
Br6 0.00147 0.00047 0.00198
Br7 0.00065 -0.00205 0.00073
Br8 -0.00008 -0.00313 -0.00176
Br9 -0.00089 -0.00009 -0.00269
Br10 0.00319 -0.00224 -0.00500
Br11 -0.00012 0.00222 -0.00002
Br12 -0.00100 0.00030 -0.00149
Br13 0.00086 -0.00056 -0.00179
Br14 0.00004 -0.00429 -0.00415
Br15 -0.00146 -0.00139 0.00157
Br16 -0.00226 -0.00366 -0.00106
Br17 0.00017 0.00040 0.00046
Br18 0.00125 -0.00028 0.00010
Br19 0.00132 -0.00082 0.00095
Br20 0.00040 -0.00096 -0.00091
Br21 0.00061 0.00141 -0.00196
Br22 0.00030 0.00074 -0.00107
Br23 -0.00039 0.00168 0.00143
Br24 -0.00163 0.00005 0.00051
Sr1 0.00046 -0.00118 0.00088
Sr2 -0.00009 -0.00012 -0.00079
Cs1 0.00035 -0.00281 -0.00222
Cs2 -0.00175 0.01273 0.01901
Cs3 0.00025 -0.00201 -0.00242
Cs4 -0.00025 0.00239 0.00117
Cs5 0.00008 -0.00262 -0.00176
Cs6 -0.00033 0.00165 0.00102
Cs7 0.00027 -0.00150 -0.00039
Cs8 -0.00027 0.00181 0.00083
Hg1 -0.00001 0.00053 0.00216
Pb1 -0.00037 -0.00214 -0.00680
Pb2 -0.00002 0.00092 -0.00533
Pb3 0.00041 0.00270 0.00447

Cs3 moved by 0.01500 0.00000 0.00000
Mn1 -0.00113 0.00211 -0.00347
Mn2 -0.00117 -0.00211 0.00348
Br1 -0.00154 0.00171 -0.00209
Br2 -0.00028 0.00024 -0.00048
Br3 -0.00088 -0.00171 0.00218
Br4 -0.00088 -0.00103 0.00057
Br5 0.00134 0.00336 0.00342
Br6 0.00185 0.00127 0.00262
Br7 0.00149 -0.00152 0.00183
Br8 0.00031 -0.00143 0.00053
Br9 0.00139 0.00106 0.00054
Br10 0.00009 0.00174 -0.00029
Br11 0.00056 0.00151 -0.00064
Br12 -0.00116 -0.00022 -0.00067
Br13 0.00016 0.00005 -0.00125
Br14 -0.00011 -0.00341 -0.00332
Br15 -0.00011 -0.00205 0.00076
Br16 -0.00058 -0.00130 0.00068
Br17 0.00017 -0.00023 0.00047
Br18 0.00114 -0.00027 0.00029
Br19 0.00146 0.00105 -0.00029
Br20 0.00065 -0.00051 -0.00099
Br21 0.00085 0.00155 -0.00196
Br22 0.00040 0.00052 -0.00084
Br23 0.00022 0.00058 0.00088
Br24 -0.00048 -0.00181 -0.00057
Sr1 -0.00071 -0.00022 0.00025
Sr2 -0.00070 -0.00016 0.00029
Cs1 0.00107 -0.00120 -0.00144
Cs2 0.00010 0.00176 0.00124
Cs3 -0.01225 -0.00019 -0.00288
Cs4 -0.00058 0.00139 0.00106
Cs5 0.00088 -0.00176 -0.00124
Cs6 -0.00010 0.00121 0.00143
Cs7 0.00028 -0.00093 -0.00057
Cs8 -0.00046 0.00098 0.00050
Hg1 0.00017 -0.00001 0.00002
Pb1 0.00340 -0.00297 -0.00174
Pb2 0.00515 0.00002 -0.00008
Pb3 -0.00002 0.00295 0.00180

Cs3 moved by -0.01500 0.00000 0.00000
Mn1 0.00116 0.00194 -0.00360
Mn2 0.00114 -0.00193 0.00361
Br1 -0.00149 0.00154 -0.00181
Br2 -0.00010 0.00023 -0.00048
Br3 -0.00085 -0.00150 0.00199
Br4 -0.00011 0.00010 0.00097
Br5 -0.00143 0.00349 0.00325
Br6 0.00059 -0.00077 -0.00132
Br7 0.00154 -0.00173 0.00207
Br8 -0.00019 -0.00133 0.00071
Br9 0.00014 0.00071 -0.00166
Br10 0.00086 0.00096 -0.00123
Br11 -0.00068 0.00124 -0.00060
Br12 -0.00127 -0.00024 -0.00060
Br13 -0.00141 0.00060 0.00137
Br14 0.00020 -0.00340 -0.00333
Br15 -0.00142 0.00021 0.00032
Br16 -0.00038 -0.00140 0.00084
Br17 0.00021 -0.00024 0.00048
Br18 0.00104 -0.00033 0.00033
Br19 -0.00022 -0.00178 0.00012
Br20 0.00015 -0.00070 -0.00102
Br21 0.00088 0.00166 -0.00222
Br22 0.00059 0.00040 -0.00069
Br23 -0.00102 0.00063 0.00114
Br24 -0.00170 0.00245 -0.00003
Sr1 0.00071 0.00022 -0.00026
Sr2 0.00070 0.00014 -0.00029
Cs1 -0.00038 -0.00117 -0.00140
Cs2 -0.00040 0.00180 0.00126
Cs3 0.01271 -0.00251 0.00082
Cs4 0.00012 0.00140 0.00105
Cs5 -0.00057 -0.00181 -0.00125
Cs6 -0.00060 0.00117 0.00140
Cs7 0.00029 -0.00090 -0.00062
Cs8 -0.00011 0.00084 0.00070
Hg1 -0.00017 0.00001 -0.00002
Pb1 -0.00333 -0.00297 -0.00170
Pb2 -0.00515 -0.00009 0.00003
Pb3 -0.00005 0.00304 0.00167

Cs3 moved by 0.00001 0.01500 0.00003
Mn1 0.00003 -0.00023 -0.00321
Mn2 -0.00002 0.00120 0.00173
Br1 -0.00106 0.00082 -0.00126
Br2 -0.00015 -0.00071 -0.00103
Br3 -0.00094 -0.00144 0.00209
Br4 -0.00134 -0.00165 0.00063
Br5 0.00006 0.00616 0.00423
Br6 0.00289 0.00272 0.00266
Br7 0.00159 -0.00147 0.00197
Br8 0.00009 -0.00154 -0.00005
Br9 0.00166 0.00225 -0.00095
Br10 0.00025 0.00218 -0.00164
Br11 -0.00006 0.00247 -0.00013
Br12 -0.00134 -0.00022 -0.00067
Br13 -0.00160 0.00175 -0.00021
Br14 0.00004 -0.00394 -0.00387
Br15 -0.00131 0.00110 0.00030
Br16 -0.00045 -0.00114 0.00077
Br17 0.00019 -0.00021 0.00081
Br18 0.00078 -0.00095 0.00073
Br19 0.00144 0.00216 -0.00037
Br20 0.00036 -0.00244 -0.00145
Br21 0.00040 0.00080 -0.00141
Br22 0.00093 -0.00029 -0.00019
Br23 -0.00046 0.00244 0.00179
Br24 -0.00245 0.00589 0.00040
Sr1 -0.00021 -0.00205 0.00080
Sr2 0.00018 0.00391 -0.00175
Cs1 0.00034 -0.00165 -0.00223
Cs2 -0.00013 0.00184 0.00189
Cs3 0.00146 -0.02070 -0.00527
Cs4 -0.00023 0.00253 0.00224
Cs5 0.00017 -0.00228 -0.00214
Cs6 -0.00037 0.00269 0.00152
Cs7 0.00027 -0.00057 -0.00123
Cs8 -0.00021 0.00182 0.00120
Hg1 0.00000 0.00103 -0.00033
Pb1 -0.00085 -0.00405 -0.00008
Pb2 0.00001 -0.00214 0.00228
Pb3 0.00004 0.00392 0.00145

Cs3 moved by -0.00001 -0.01500 -0.00003
Mn1 0.00001 0.00426 -0.00385
Mn2 -0.00001 -0.00526 0.00537
Br1 -0.00198 0.00243 -0.00264
Br2 -0.00023 0.00119 0.00008
Br3 -0.00078 -0.00177 0.00208
Br4 0.00033 0.00073 0.00090
Br5 -0.00014 0.00067 0.00243
Br6 -0.00042 -0.00222 -0.00131
Br7 0.00144 -0.00178 0.00192
Br8 0.00003 -0.00122 0.00129
Br9 -0.00011 -0.00046 -0.00014
Br10 0.00070 0.00053 0.00012
Br11 -0.00007 0.00025 -0.00108
Br12 -0.00109 -0.00025 -0.00059
Br13 0.00033 -0.00107 0.00037
Br14 0.00005 -0.00290 -0.00279
Br15 -0.00016 -0.00306 0.00080
Br16 -0.00051 -0.00157 0.00075
Br17 0.00019 -0.00026 0.00015
Br18 0.00140 0.00035 -0.00012
Br19 -0.00026 -0.00303 0.00022
Br20 0.00044 0.00123 -0.00057
Br21 0.00132 0.00242 -0.00277
Br22 0.00007 0.00121 -0.00134
Br23 -0.00034 -0.00118 0.00018
Br24 0.00013 -0.00493 -0.00094
Sr1 0.00021 0.00206 -0.00081
Sr2 -0.00018 -0.00387 0.00172
Cs1 0.00035 -0.00074 -0.00059
Cs2 -0.00017 0.00173 0.00061
Cs3 -0.00085 0.01787 0.00301
Cs4 -0.00023 0.00025 -0.00015
Cs5 0.00013 -0.00129 -0.00036
Cs6 -0.00033 -0.00031 0.00131
Cs7 0.00030 -0.00126 0.00004
Cs8 -0.00036 0.00001 0.00000
Hg1 0.00000 -0.00103 0.00034
Pb1 0.00090 -0.00197 -0.00338
Pb2 -0.00001 0.00219 -0.00230
Pb3 -0.00011 0.00207 0.00202

Cs3 moved by 0.00001 0.00521 0.01407
Mn1 0.00001 0.00144 0.00011
Mn2 -0.00003 -0.00247 0.00134
Br1 -0.00159 0.00170 -0.00180
Br2 -0.00023 -0.00061 -0.00118
Br3 -0.00040 -0.00124 0.00110
Br4 -0.00027 -0.00101 0.00185
Br5 -0.00015 0.00520 0.00559
Br6 0.00265 0.00288 0.00574
Br7 0.00106 -0.00125 0.00096
Br8 0.00010 -0.00243 -0.00095
Br9 0.00127 0.00134 0.00136
Br10 0.00133 0.00081 -0.00184
Br11 0.00001 0.00282 0.00069
Br12 -0.00091 -0.00006 -0.00139
Br13 -0.00135 0.00089 0.00238
Br14 0.00005 -0.00410 -0.00363
Br15 -0.00166 -0.00080 0.00194
Br16 -0.00091 -0.00107 -0.00015
Br17 0.00019 0.00008 0.00039
Br18 0.00121 -0.00033 0.00034
Br19 0.00162 -0.00009 0.00132
Br20 0.00037 -0.00128 -0.00093
Br21 0.00094 0.00166 -0.00193
Br22 0.00046 0.00055 -0.00057
Br23 -0.00040 0.00136 0.00199
Br24 -0.00274 0.00301 0.00133
Sr1 -0.00017 -0.00029 0.00426
Sr2 0.00021 0.00003 -0.00221
Cs1 0.00033 -0.00219 -0.00157
Cs2 -0.00013 0.00240 0.00262
Cs3 -0.00118 -0.01203 -0.01756
Cs4 -0.00023 0.00290 0.00170
Cs5 0.00016 -0.00271 -0.00140
Cs6 -0.00037 0.00181 0.00125
Cs7 0.00030 -0.00139 -0.00006
Cs8 -0.00035 0.00179 0.00124
Hg1 0.00000 0.00005 0.00107
Pb1 0.00090 -0.00179 -0.00332
Pb2 0.00001 0.00139 -0.00278
Pb3 -0.00011 0.00304 0.00271

Cs3 moved by -0.00001 -0.00521 -0.01407
Mn1 0.00002 0.00261 -0.00722
Mn2 0.00000 -0.00157 0.00573
Br1 -0.00144 0.00155 -0.00209
Br2 -0.00015 0.00109 0.00023
Br3 -0.00132 -0.00197 0.00308
Br4 -0.00072 0.00009 -0.00031
Br5 0.00005 0.00163 0.00107
Br6 -0.00007 -0.00221 -0.00416
Br7 0.00198 -0.00200 0.00294
Br8 0.00002 -0.00033 0.00219
Br9 0.00020 0.00041 -0.00261
Br10 -0.00035 0.00189 0.00032
Br11 -0.00012 -0.00008 -0.00188
Br12 -0.00152 -0.00040 0.00012
Br13 0.00016 -0.00027 -0.00239
Br14 0.00004 -0.00273 -0.00304
Br15 0.00011 -0.00099 -0.00086
Br16 -0.00005 -0.00163 0.00166
Br17 0.00019 -0.00056 0.00057
Br18 0.00097 -0.00027 0.00028
Br19 -0.00035 -0.00059 -0.00149
Br20 0.00043 0.00007 -0.00109
Br21 0.00079 0.00155 -0.00224
Br22 0.00053 0.00037 -0.00097
Br23 -0.00040 -0.00013 -0.00002
Br24 0.00052 -0.00232 -0.00194
Sr1 0.00017 0.00028 -0.00422
Sr2 -0.00021 -0.00003 0.00222
Cs1 0.00037 -0.00019 -0.00125
Cs2 -0.00017 0.00117 -0.00012
Cs3 0.00150 0.00907 0.01546
Cs4 -0.00023 -0.00013 0.00040
Cs5 0.00014 -0.00086 -0.00111
Cs6 -0.00033 0.00057 0.00158
Cs7 0.00027 -0.00043 -0.00114
Cs8 -0.00022 0.00004 -0.00005
Hg1 0.00000 -0.00004 -0.00108
Pb1 -0.00082 -0.00420 -0.00019
Pb2 -0.00001 -0.00139 0.00283
Pb3 0.00004 0.00295 0.00078

Cs7 moved by 0.01500 0.00000 0.00000
Mn1 -0.00139 0.00195 -0.00359
Mn2 -0.00141 -0.00195 0.00361
Br1 -0.00011 0.00105 -0.00385
Br2 -0.00047 0.00023 -0.00047
Br3 0.00044 -0.00345 0.00222
Br4 -0.00059 -0.00042 0.00068
Br5 -0.00005 0.00342 0.00332
Br6 0.00127 0.00026 0.00061
Br7 0.00292 0.00038 0.00182
Br8 0.00031 -0.00128 0.00064
Br9 0.00073 0.00081 -0.00038
Br10 0.00039 0.00141 -0.00083
Br11 0.00057 0.00137 -0.00076
Br12 -0.00058 -0.00237 -0.00089
Br13 -0.00069 0.00045 -0.00009
Br14 -0.00008 -0.00342 -0.00333
Br15 -0.00082 -0.00102 0.00067
Br16 -0.00082 -0.00189 0.00057
Br17 0.00243 -0.00027 0.00055
Br18 0.00175 0.00074 0.00232
Br19 0.00059 -0.00021 -0.00025
Br20 0.00064 -0.00066 -0.00110
Br21 0.00210 0.00209 -0.00039
Br22 0.00015 0.00083 -0.00032
Br23 0.00023 0.00073 0.00098
Br24 -0.00103 0.00031 -0.00034
Sr1 -0.00066 -0.00017 0.00029
Sr2 -0.00066 -0.00022 0.00026
Cs1 0.00113 -0.00118 -0.00138
Cs2 0.00011 0.00180 0.00126
Cs3 0.00023 -0.00141 -0.00103
Cs4 -0.00041 0.00146 0.00095
Cs5 0.00094 -0.00180 -0.00126
Cs6 -0.00009 0.00118 0.00140
Cs7 -0.01356 0.00033 -0.00249
Cs8 -0.00072 0.00091 0.00060
Hg1 0.00336 0.00000 -0.00005
Pb1 0.00005 -0.00304 -0.00167
Pb2 0.00024 -0.00002 0.00003
Pb3 0.00356 0.00306 0.00168

Cs7 moved by -0.01500 0.00000 0.00000
Mn1 0.00141 0.00211 -0.00349
Mn2 0.00138 -0.00209 0.00348
Br1 -0.00287 0.00217 -0.00012
Br2 0.00009 0.00025 -0.00048
Br3 -0.00212 0.00017 0.00196
Br4 -0.00040 -0.00051 0.00085
Br5 -0.00004 0.00341 0.00334
Br6 0.00116 0.00020 0.00066
Br7 0.00006 -0.00371 0.00208
Br8 -0.00018 -0.00148 0.00061
Br9 0.00082 0.00098 -0.00070
Br10 0.00057 0.00129 -0.00069
Br11 -0.00069 0.00139 -0.00049
Br12 -0.00186 0.00195 -0.00037
Br13 -0.00059 0.00023 0.00026
Br14 0.00016 -0.00342 -0.00333
Br15 -0.00073 -0.00077 0.00041
Br16 -0.00013 -0.00082 0.00095
Br17 -0.00206 -0.00018 0.00041
Br18 0.00044 -0.00131 -0.00167
Br19 0.00069 -0.00046 0.00007
Br20 0.00015 -0.00055 -0.00092
Br21 -0.00042 0.00109 -0.00384
Br22 0.00084 0.00009 -0.00122
Br23 -0.00103 0.00048 0.00104
Br24 -0.00115 0.00029 -0.00027
Sr1 0.00065 0.00015 -0.00029
Sr2 0.00066 0.00022 -0.00027
Cs1 -0.00044 -0.00121 -0.00143
Cs2 -0.00041 0.00177 0.00124
Cs3 0.00024 -0.00138 -0.00107
Cs4 -0.00005 0.00132 0.00115
Cs5 -0.00064 -0.00175 -0.00125
Cs6 -0.00061 0.00120 0.00142
Cs7 0.01413 -0.00204 0.00137
Cs8 0.00015 0.00091 0.00060
Hg1 -0.00336 -0.00004 0.00001
Pb1 0.00003 -0.00295 -0.00181
Pb2 -0.00024 0.00002 -0.00003
Pb3 -0.00364 0.00298 0.00182

Cs7 moved by 0.00001 0.01500 0.00003
Mn1 0.00004 0.00543 -0.00546
Mn2 -0.00001 -0.00406 0.00350
Br1 -0.00205 0.00278 -0.00144
Br2 -0.00019 -0.00070 -0.00157
Br3 -0.00189 0.00150 0.00165
Br4 -0.00049 -0.00022 0.00074
Br5 -0.00005 0.00293 0.00325
Br6 0.00088 -0.00047 0.00104
Br7 0.00275 0.00192 0.00144
Br8 0.00003 -0.00319 0.00022
Br9 0.00035 0.00015 0.00011
Br10 0.00094 0.00055 -0.00019
Br11 -0.00012 0.00295 0.00023
Br12 -0.00260 0.00542 0.00009
Br13 -0.00022 -0.00040 0.00074
Br14 0.00011 -0.00416 -0.00389
Br15 -0.00111 -0.00088 0.00080
Br16 -0.00125 -0.00253 0.00061
Br17 0.00026 0.00259 0.00138
Br18 0.00271 0.00210 0.00236
Br19 0.00097 -0.00033 0.00018
Br20 0.00042 -0.00070 -0.00159
Br21 0.00135 0.00270 -0.00169
Br22 0.00032 0.00118 -0.00165
Br23 -0.00039 0.00170 0.00164
Br24 -0.00117 0.00033 -0.00042
Sr1 0.00018 0.00382 -0.00156
Sr2 -0.00022 -0.00197 0.00089
Cs1 0.00036 -0.00171 -0.00233
Cs2 -0.00017 0.00328 0.00132
Cs3 0.00021 -0.00105 -0.00169
Cs4 -0.00016 0.00229 0.00165
Cs5 0.00013 -0.00220 -0.00205
Cs6 -0.00033 0.00120 0.00204
Cs7 0.00154 -0.02203 -0.00515
Cs8 -0.00028 0.00218 0.00199
Hg1 0.00001 -0.00190 0.00166
Pb1 0.00009 -0.00193 -0.00188
Pb2 0.00001 0.00135 -0.00045
Pb3 -0.00095 0.00207 0.00346

Cs7 moved by -0.00001 -0.01500 -0.00003
Mn1 -0.00001 -0.00142 -0.00160
Mn2 -0.00001 0.00001 0.00360
Br1 -0.00097 0.00048 -0.00247
Br2 -0.00018 0.00117 0.00063
Br3 0.00029 -0.00493 0.00255
Br4 -0.00050 -0.00071 0.00080
Br5 -0.00004 0.00390 0.00341
Br6 0.00154 0.00093 0.00024
Br7 0.00015 -0.00540 0.00248
Br8 0.00010 0.00043 0.00102
Br9 0.00121 0.00164 -0.00120
Br10 0.00002 0.00215 -0.00133
Br11 -0.00001 -0.00014 -0.00152
Br12 0.00003 -0.00552 -0.00129
Br13 -0.00106 0.00107 -0.00057
Br14 -0.00002 -0.00266 -0.00277
Br15 -0.00045 -0.00090 0.00028
Br16 0.00028 -0.00017 0.00091
Br17 0.00011 -0.00307 -0.00043
Br18 -0.00049 -0.00267 -0.00166
Br19 0.00031 -0.00035 -0.00035
Br20 0.00038 -0.00051 -0.00044
Br21 0.00037 0.00051 -0.00249
Br22 0.00068 -0.00025 0.00011
Br23 -0.00041 -0.00052 0.00041
Br24 -0.00101 0.00027 -0.00019
Sr1 -0.00018 -0.00379 0.00154
Sr2 0.00022 0.00197 -0.00090
Cs1 0.00034 -0.00067 -0.00050
Cs2 -0.00014 0.00028 0.00118
Cs3 0.00025 -0.00174 -0.00042
Cs4 -0.00030 0.00049 0.00046
Cs5 0.00017 -0.00137 -0.00045
Cs6 -0.00036 0.00118 0.00079
Cs7 -0.00083 0.02023 0.00377
Cs8 -0.00028 -0.00036 -0.00081
Hg1 -0.00001 0.00194 -0.00168
Pb1 -0.00002 -0.00406 -0.00160
Pb2 -0.00001 -0.00135 0.00046
Pb3 0.00086 0.00389 0.00003

Cs7 moved by 0.00001 0.00521 0.01407
Mn1 0.00001 0.00130 -0.00543
Mn2 -0.00004 -0.00264 0.00741
Br1 -0.00266 0.00234 0.00140
Br2 -0.00018 -0.00111 -0.00096
Br3 -0.00135 -0.00086 0.00297
Br4 -0.00096 -0.00020 -0.00018
Br5 -0.00004 0.00318 0.00290
Br6 0.00129 0.00014 0.00070
Br7 0.00207 -0.00072 0.00284
Br8 0.00004 -0.00195 0.00073
Br9 0.00110 0.00113 -0.00061
Br10 0.00047 0.00142 -0.00052
Br11 -0.00007 0.00228 0.00030
Br12 -0.00280 0.00246 0.00092
Br13 -0.00096 0.00058 0.00001
Br14 -0.00002 -0.00420 -0.00385
Br15 -0.00035 -0.00054 -0.00038
Br16 -0.00029 -0.00193 0.00174
Br17 0.00011 0.00159 0.00280
Br18 0.00255 0.00239 0.00546
Br19 0.00022 0.00002 -0.00100
Br20 0.00043 -0.00160 -0.00257
Br21 0.00188 0.00227 0.00097
Br22 0.00127 -0.00009 -0.00183
Br23 -0.00034 0.00202 0.00205
Br24 -0.00076 0.00043 -0.00110
Sr1 0.00022 0.00014 -0.00216
Sr2 -0.00017 -0.00015 0.00412
Cs1 0.00037 -0.00209 -0.00153
Cs2 -0.00016 0.00237 0.00104
Cs3 0.00025 -0.00187 -0.00051
Cs4 -0.00030 0.00227 0.00170
Cs5 0.00014 -0.00282 -0.00142
Cs6 -0.00033 0.00177 0.00280
Cs7 -0.00119 -0.01248 -0.01873
Cs8 -0.00028 0.00266 0.00130
Hg1 0.00000 0.00089 -0.00235
Pb1 -0.00002 -0.00276 -0.00069
Pb2 0.00000 0.00005 0.00141
Pb3 0.00086 0.00430 0.00027

Cs7 moved by -0.00001 -0.00521 -0.01407
Mn1 0.00002 0.00276 -0.00168
Mn2 0.00001 -0.00139 -0.00036
Br1 -0.00025 0.00086 -0.00552
Br2 -0.00019 0.00159 0.00001
Br3 -0.00037 -0.00236 0.00121
Br4 -0.00004 -0.00071 0.00171
Br5 -0.00005 0.00365 0.00376
Br6 0.00114 0.00032 0.00057
Br7 0.00095 -0.00254 0.00107
Br8 0.00008 -0.00081 0.00051
Br9 0.00046 0.00065 -0.00046
Br10 0.00048 0.00128 -0.00100
Br11 -0.00005 0.00050 -0.00159
Br12 0.00033 -0.00284 -0.00218
Br13 -0.00032 0.00009 0.00017
Br14 0.00011 -0.00263 -0.00281
Br15 -0.00121 -0.00126 0.00146
Br16 -0.00066 -0.00077 -0.00021
Br17 0.00026 -0.00206 -0.00186
Br18 -0.00022 -0.00280 -0.00454
Br19 0.00106 -0.00070 0.00083
Br20 0.00037 0.00039 0.00055
Br21 -0.00028 0.00089 -0.00535
Br22 -0.00026 0.00101 0.00029
Br23 -0.00046 -0.00082 0.00003
Br24 -0.00141 0.00017 0.00049
Sr1 -0.00022 -0.00015 0.00217
Sr2 0.00018 0.00014 -0.00408
Cs1 0.00032 -0.00030 -0.00130
Cs2 -0.00014 0.00120 0.00146
Cs3 0.00021 -0.00091 -0.00159
Cs4 -0.00016 0.00052 0.00041
Cs5 0.00016 -0.00075 -0.00107
Cs6 -0.00036 0.00061 0.00003
Cs7 0.00162 0.01049 0.01762
Cs8 -0.00028 -0.00085 -0.00010
Hg1 0.00000 -0.00089 0.00240
Pb1 0.00009 -0.00323 -0.00278
Pb2 0.00000 -0.00005 -0.00142
Pb3 -0.00091 0.00169 0.00317

Hg1 moved by 0.01500 0.00000 0.00000
Mn1 0.01252 0.00187 -0.00335
Mn2 0.01249 -0.00212 0.00365
Br1 0.00175 -0.00106 0.00200
Br2 -0.00134 0.00024 -0.00050
Br3 0.00186 0.00090 -0.00154
Br4 -0.00055 -0.00040 0.00068
Br5 0.00005 0.00339 0.00332
Br6 0.00112 0.00029 0.00072
Br7 0.00515 -0.00461 0.00633
Br8 -0.00122 -0.00131 0.00063
Br9 0.00145 0.00198 -0.00209
Br10 0.00044 0.00139 -0.00083
Br11 -0.00134 0.00142 -0.00062
Br12 -0.00128 -0.00017 -0.00056
Br13 -0.00005 -0.00070 0.00157
Br14 0.00013 -0.00337 -0.00330
Br15 -0.00012 0.00017 -0.00098
Br16 -0.00053 -0.00129 0.00067
Br17 -0.00096 -0.00031 0.00039
Br18 0.00099 -0.00040 0.00028
Br19 0.00125 -0.00140 0.00142
Br20 -0.00089 -0.00062 -0.00104
Br21 0.00393 0.00439 -0.00612
Br22 0.00046 0.00051 -0.00083
Br23 -0.00169 0.00057 0.00095
Br24 -0.00116 0.00021 -0.00035
Sr1 -0.00018 -0.00003 0.00001
Sr2 -0.00018 0.00000 0.00003
Cs1 -0.00099 -0.00118 -0.00140
Cs2 -0.00148 0.00177 0.00125
Cs3 0.00040 -0.00139 -0.00105
Cs4 -0.00006 0.00138 0.00105
Cs5 -0.00118 -0.00178 -0.00123
Cs6 -0.00168 0.00117 0.00141
Cs7 0.00364 -0.00088 -0.00058
Cs8 0.00308 0.00089 0.00058
Hg1 -0.03281 0.00055 -0.00065
Pb1 0.00070 -0.00297 -0.00169
Pb2 -0.00233 -0.00004 0.00004
Pb3 0.00063 0.00292 0.00172

Hg1 moved by 0.00001 0.01500 0.00003
Mn1 0.00009 0.00624 -0.00929
Mn2 0.00006 0.00220 -0.00221
Br1 -0.00613 0.00385 -0.00563
Br2 -0.00026 0.04559 0.03050
Br3 0.00335 0.00065 -0.00127
Br4 -0.00134 0.00042 -0.00075
Br5 -0.00006 -0.00175 0.00016
Br6 0.00005 -0.00133 0.00121
Br7 -0.00295 0.00065 -0.00159
Br8 0.00009 -0.00365 0.00046
Br9 -0.00042 -0.00038 0.00127
Br10 0.00139 -0.00077 0.00004
Br11 -0.00003 -0.00089 -0.00078
Br12 -0.00237 -0.00180 -0.00006
Br13 0.00056 -0.00094 0.00191
Br14 0.00003 -0.00856 -0.00649
Br15 -0.00198 -0.00217 0.00235
Br16 0.00043 -0.00347 0.00156
Br17 0.00011 0.04767 0.03379
Br18 0.00215 0.00006 -0.00108
Br19 0.00184 -0.00161 0.00174
Br20 0.00036 0.00146 0.00093
Br21 0.00521 0.00381 -0.00558
Br22 -0.00034 0.00134 -0.00228
Br23 -0.00044 0.00267 0.00294
Br24 -0.00002 0.00067 -0.00170
Sr1 -0.00055 0.00383 -0.00090
Sr2 0.00054 -0.00337 0.00149
Cs1 0.00023 -0.00338 -0.00110
Cs2 -0.00004 0.00518 -0.00058
Cs3 0.00022 -0.00036 -0.00138
Cs4 -0.00025 0.00242 0.00072
Cs5 0.00027 0.00164 -0.00310
Cs6 -0.00046 -0.00100 0.00172
Cs7 0.00031 -0.00284 0.00106
Cs8 -0.00026 -0.00101 0.00225
Hg1 0.00056 -0.11481 -0.05149
Pb1 0.00006 0.00628 0.00432
Pb2 0.00000 0.00518 -0.00097
Pb3 -0.00001 0.01227 0.00780

Hg1 moved by 0.00001 0.00521 0.01407
Mn1 -0.00003 -0.00200 0.00243
Mn2 -0.00006 -0.00604 0.00950
Br1 0.00298 -0.00087 0.00147
Br2 -0.00027 0.04497 0.03101
Br3 -0.00523 -0.00409 0.00539
Br4 -0.00141 -0.00044 -0.00149
Br5 -0.00005 -0.00130 -0.00043
Br6 0.00015 -0.00093 0.00145
Br7 0.00616 -0.00427 0.00537
Br8 0.00011 0.00116 0.00192
Br9 0.00199 0.00217 -0.00236
Br10 0.00132 0.00024 0.00058
Br11 -0.00001 0.00392 0.00068
Br12 -0.00227 -0.00140 0.00018
Br13 -0.00185 0.00162 -0.00174
Br14 0.00004 -0.00811 -0.00708
Br15 0.00043 0.00038 -0.00128
Br16 0.00036 -0.00247 0.00209
Br17 0.00010 0.04757 0.03352
Br18 0.00224 -0.00031 -0.00136
Br19 -0.00056 0.00094 -0.00191
Br20 0.00037 -0.00155 -0.00311
Br21 -0.00336 -0.00074 0.00121
Br22 -0.00041 0.00047 -0.00302
Br23 -0.00043 -0.00033 -0.00109
Br24 0.00007 0.00029 -0.00197
Sr1 -0.00055 0.00021 -0.00366
Sr2 0.00055 0.00050 0.00390
Cs1 0.00023 -0.00173 0.00243
Cs2 -0.00004 0.00132 -0.00093
Cs3 0.00025 -0.00135 0.00002
Cs4 -0.00022 0.00143 0.00213
Cs5 0.00027 -0.00225 -0.00343
Cs6 -0.00047 0.00065 0.00523
Cs7 0.00026 -0.00001 -0.00298
Cs8 -0.00030 0.00181 -0.00178
Hg1 -0.00042 -0.08797 -0.08934
Pb1 0.00006 0.00582 0.00491
Pb2 0.00000 0.00089 0.00515
Pb3 -0.00001 0.01182 0.00839

Pb1 moved by 0.01500 0.00000 0.00000
Mn1 -0.00023 0.00125 -0.00398
Mn2 -0.00025 -0.00134 0.00410
Br1 -0.00132 0.00146 -0.00184
Br2 -0.00027 0.00023 -0.00051
Br3 -0.00075 -0.00151 0.00191
Br4 0.00260 -0.00523 0.00866
Br5 0.00207 0.00352 0.00329
Br6 0.02017 0.00429 -0.00394
Br7 0.00172 -0.00167 0.00214
Br8 -0.00073 -0.00090 0.00160
Br9 0.00065 0.00083 -0.00046
Br10 0.00371 -0.00466 0.00666
Br11 -0.00078 0.00037 -0.00077
Br12 -0.00205 -0.00032 -0.00053
Br13 -0.00066 0.00044 0.00010
Br14 0.00010 -0.00342 -0.00338
Br15 -0.00093 -0.00096 0.00063
Br16 0.00082 -0.00195 0.00155
Br17 0.00017 -0.00021 0.00043
Br18 0.00024 -0.00037 0.00043
Br19 0.00063 -0.00039 -0.00016
Br20 -0.00040 -0.00171 -0.00111
Br21 0.00098 0.00173 -0.00225
Br22 0.00180 -0.00008 0.00009
Br23 -0.00112 0.00111 0.00192
Br24 0.01951 0.00372 -0.00635
Sr1 0.00871 0.00386 -0.00514
Sr2 0.00879 0.00353 -0.00547
Cs1 -0.00062 -0.00075 -0.00107
Cs2 -0.00127 0.00224 0.00151
Cs3 0.00360 -0.00230 0.00017
Cs4 -0.00022 0.00147 0.00095
Cs5 -0.00083 -0.00225 -0.00156
Cs6 -0.00149 0.00080 0.00107
Cs7 0.00029 -0.00086 -0.00068
Cs8 0.00332 0.00003 0.00190
Hg1 0.00067 0.00000 0.00000
Pb1 -0.06682 -0.00332 -0.00132
Pb2 0.00081 0.00010 -0.00002
Pb3 -0.00060 0.00322 0.00145

Pb1 moved by -0.01500 0.00000 0.00000
Mn1 0.00026 0.00280 -0.00310
Mn2 0.00022 -0.00270 0.00298
Br1 -0.00173 0.00180 -0.00207
Br2 -0.00010 0.00020 -0.00047
Br3 -0.00100 -0.00171 0.00228
Br4 -0.00374 0.00450 -0.00744
Br5 -0.00216 0.00341 0.00343
Br6 -0.01937 -0.00434 0.00587
Br7 0.00133 -0.00159 0.00177
Br8 0.00086 -0.00187 -0.00038
Br9 0.00092 0.00096 -0.00062
Br10 -0.00260 0.00714 -0.00789
Br11 0.00067 0.00242 -0.00047
Br12 -0.00037 -0.00014 -0.00074
Br13 -0.00063 0.00024 0.00007
Br14 -0.00002 -0.00344 -0.00331
Br15 -0.00064 -0.00083 0.00045
Br16 -0.00178 -0.00074 -0.00004
Br17 0.00020 -0.00028 0.00051
Br18 0.00193 -0.00023 0.00019
Br19 0.00066 -0.00029 0.00000
Br20 0.00119 0.00047 -0.00091
Br21 0.00076 0.00149 -0.00194
Br22 -0.00080 0.00099 -0.00160
Br23 0.00032 0.00011 0.00012
Br24 -0.02005 -0.00267 0.00503
Sr1 -0.00878 -0.00391 0.00520
Sr2 -0.00871 -0.00348 0.00541
Cs1 0.00131 -0.00164 -0.00175
Cs2 0.00097 0.00133 0.00099
Cs3 -0.00313 -0.00054 -0.00231
Cs4 -0.00024 0.00132 0.00116
Cs5 0.00114 -0.00132 -0.00095
Cs6 0.00078 0.00158 0.00176
Cs7 0.00027 -0.00097 -0.00052
Cs8 -0.00388 0.00185 -0.00066
Hg1 -0.00067 -0.00006 -0.00004
Pb1 0.06689 -0.00261 -0.00211
Pb2 -0.00081 -0.00003 0.00007
Pb3 0.00053 0.00278 0.00204

Pb1 moved by 0.00001 0.01500 0.00003
Mn1 0.00006 -0.00252 -0.00147
Mn2 0.00003 0.00268 0.00192
Br1 0.00008 -0.00096 -0.00095
Br2 -0.00020 0.00854 0.00497
Br3 0.00087 -0.00068 -0.00027
Br4 -0.00420 0.00730 -0.00809
Br5 -0.00006 0.02382 0.01562
Br6 0.00968 0.00580 -0.00268
Br7 -0.00026 -0.00072 -0.00038
Br8 0.00038 0.00072 0.00160
Br9 0.00203 0.00173 -0.00240
Br10 -0.00526 0.01271 -0.01194
Br11 0.00016 -0.00138 -0.00096
Br12 -0.00198 -0.00167 0.00103
Br13 -0.00188 0.00115 -0.00168
Br14 0.00003 -0.00813 -0.00599
Br15 -0.00205 -0.00310 0.00148
Br16 0.00055 -0.00284 0.00307
Br17 0.00018 -0.00031 0.00091
Br18 0.00007 -0.00184 0.00231
Br19 0.00194 -0.00259 0.00086
Br20 0.00066 -0.00313 -0.00123
Br21 -0.00069 -0.00092 -0.00113
Br22 0.00175 -0.00106 0.00192
Br23 -0.00007 0.00244 0.00174
Br24 0.00413 0.00426 -0.00232
Sr1 -0.00362 0.00271 -0.00385
Sr2 -0.00378 0.00292 -0.00449
Cs1 0.00080 -0.00368 -0.00105
Cs2 0.00028 -0.00084 0.00133
Cs3 0.00023 -0.00243 0.00061
Cs4 -0.00027 0.00231 0.00076
Cs5 0.00049 0.00255 -0.00254
Cs6 0.00007 0.00565 0.00000
Cs7 0.00024 0.00016 -0.00074
Cs8 -0.00024 -0.00001 0.00233
Hg1 -0.00002 0.00931 0.00600
Pb1 -0.00032 -0.07712 -0.00058
Pb2 -0.00001 0.01161 0.00744
Pb3 0.00018 0.00759 -0.00118

Pb1 moved by -0.00001 -0.01500 -0.00003
Mn1 -0.00003 0.00656 -0.00561
Mn2 -0.00005 -0.00672 0.00516
Br1 -0.00311 0.00421 -0.00297
Br2 -0.00018 -0.00723 -0.00527
Br3 -0.00260 -0.00254 0.00444
Br4 0.00300 -0.00810 0.00928
Br5 -0.00003 -0.01854 -0.01020
Br6 -0.00730 -0.00528 0.00397
Br7 0.00329 -0.00254 0.00428
Br8 -0.00026 -0.00347 -0.00035
Br9 -0.00047 0.00007 0.00132
Br10 0.00651 -0.01024 0.01089
Br11 -0.00028 0.00413 -0.00029
Br12 -0.00045 0.00120 -0.00229
Br13 0.00060 -0.00046 0.00185
Br14 0.00005 0.00127 -0.00070
Br15 0.00049 0.00131 -0.00039
Br16 -0.00151 0.00013 -0.00155
Br17 0.00019 -0.00016 0.00005
Br18 0.00211 0.00124 -0.00170
Br19 -0.00066 0.00192 -0.00102
Br20 0.00014 0.00193 -0.00079
Br21 0.00242 0.00413 -0.00306
Br22 -0.00076 0.00199 -0.00345
Br23 -0.00072 -0.00124 0.00027
Br24 -0.00633 -0.00371 0.00171
Sr1 0.00362 -0.00270 0.00383
Sr2 0.00377 -0.00292 0.00450
Cs1 -0.00011 0.00131 -0.00177
Cs2 -0.00059 0.00439 0.00117
Cs3 0.00023 -0.00034 -0.00272
Cs4 -0.00019 0.00046 0.00135
Cs5 -0.00018 -0.00614 0.00006
Cs6 -0.00077 -0.00323 0.00279
Cs7 0.00033 -0.00197 -0.00045
Cs8 -0.00033 0.00182 -0.00113
Hg1 0.00002 -0.00925 -0.00597
Pb1 0.00036 0.07192 -0.00247
Pb2 0.00001 -0.01161 -0.00743
Pb3 -0.00025 -0.00159 0.00466

Pb1 moved by 0.00001 0.00521 0.01407
Mn1 -0.00002 0.00208 0.00143
Mn2 -0.00007 -0.00161 -0.00144
Br1 0.00027 -0.00025 -0.00028
Br2 -0.00012 0.00815 0.00553
Br3 0.00070 -0.00158 -0.00063
Br4 0.00524 -0.00712 0.01519
Br5 0.00001 0.02195 0.01855
Br6 -0.00391 -0.00028 0.00500
Br7 -0.00009 -0.00157 -0.00084
Br8 -0.00020 -0.00244 -0.00166
Br9 0.00205 0.00102 -0.00294
Br10 0.00412 -0.00424 0.00940
Br11 -0.00039 0.00270 0.00082
Br12 -0.00020 0.00110 -0.00276
Br13 -0.00194 0.00045 -0.00236
Br14 0.00005 -0.00759 -0.00684
Br15 -0.00203 -0.00236 0.00199
Br16 -0.00172 0.00063 -0.00159
Br17 0.00019 0.00014 0.00027
Br18 0.00184 0.00075 -0.00160
Br19 0.00189 -0.00172 0.00131
Br20 0.00008 0.00102 0.00060
Br21 -0.00087 -0.00029 -0.00039
Br22 -0.00052 0.00209 -0.00294
Br23 -0.00062 -0.00065 -0.00146
Br24 -0.00949 -0.00092 0.00601
Sr1 0.00375 -0.00312 0.00428
Sr2 0.00360 -0.00260 0.00384
Cs1 0.00002 -0.00093 0.00312
Cs2 -0.00055 0.00199 0.00592
Cs3 0.00021 -0.00020 -0.00260
Cs4 -0.00019 0.00144 0.00201
Cs5 -0.00031 -0.00231 -0.00367
Cs6 -0.00079 0.00036 -0.00107
Cs7 0.00033 -0.00067 0.00045
Cs8 -0.00033 0.00220 -0.00085
Hg1 0.00000 0.00892 0.00664
Pb1 0.00025 -0.02751 -0.07172
Pb2 0.00001 0.01113 0.00825
Pb3 -0.00024 0.00185 0.00705

Pb1 moved by -0.00001 -0.00521 -0.01407
Mn1 0.00005 0.00196 -0.00851
Mn2 0.00004 -0.00243 0.00852
Br1 -0.00330 0.00349 -0.00363
Br2 -0.00026 -0.00676 -0.00592
Br3 -0.00243 -0.00165 0.00481
Br4 -0.00652 0.00655 -0.01402
Br5 -0.00010 -0.01683 -0.01295
Br6 0.00637 0.00074 -0.00378
Br7 0.00312 -0.00169 0.00474
Br8 0.00032 -0.00031 0.00291
Br9 -0.00049 0.00078 0.00186
Br10 -0.00297 0.00667 -0.01069
Br11 0.00027 0.00006 -0.00207
Br12 -0.00222 -0.00157 0.00150
Br13 0.00066 0.00024 0.00253
Br14 0.00004 0.00073 0.00016
Br15 0.00047 0.00057 -0.00090
Br16 0.00076 -0.00333 0.00311
Br17 0.00018 -0.00062 0.00069
Br18 0.00034 -0.00134 0.00221
Br19 -0.00061 0.00105 -0.00147
Br20 0.00073 -0.00223 -0.00262
Br21 0.00260 0.00349 -0.00379
Br22 0.00151 -0.00118 0.00141
Br23 -0.00018 0.00185 0.00347
Br24 0.00735 0.00155 -0.00658
Sr1 -0.00374 0.00314 -0.00429
Sr2 -0.00360 0.00259 -0.00382
Cs1 0.00067 -0.00144 -0.00597
Cs2 0.00025 0.00157 -0.00338
Cs3 0.00025 -0.00258 0.00051
Cs4 -0.00028 0.00134 0.00009
Cs5 0.00061 -0.00125 0.00118
Cs6 0.00009 0.00201 0.00387
Cs7 0.00024 -0.00115 -0.00164
Cs8 -0.00023 -0.00038 0.00203
Hg1 0.00000 -0.00886 -0.00660
Pb1 -0.00015 0.02220 0.06886
Pb2 -0.00002 -0.01113 -0.00825
Pb3 0.00017 0.00415 -0.00357

Pb2 moved by 0.01500 0.00000 0.00000
Mn1 0.01451 0.00192 -0.00341
Mn2 0.01448 -0.00213 0.00368
Br1 -0.00109 0.00049 -0.00033
Br2 0.00011 0.00025 -0.00047
Br3 -0.00040 -0.00048 0.00048
Br4 -0.00052 -0.00043 0.00073
Br5 0.00104 0.00338 0.00326
Br6 0.00119 0.00016 0.00056
Br7 0.00195 -0.00277 0.00358
Br8 -0.00165 -0.00138 0.00060
Br9 0.00976 0.00610 -0.00809
Br10 0.00046 0.00137 -0.00080
Br11 -0.00177 0.00139 -0.00065
Br12 -0.00123 -0.00030 -0.00071
Br13 0.00773 -0.00418 0.00670
Br14 0.00112 -0.00335 -0.00333
Br15 0.00749 0.00385 -0.00635
Br16 -0.00050 -0.00133 0.00071
Br17 0.00048 -0.00026 0.00047
Br18 0.00107 -0.00021 0.00035
Br19 0.00974 -0.00532 0.00719
Br20 -0.00130 -0.00058 -0.00103
Br21 0.00133 0.00275 -0.00371
Br22 0.00048 0.00048 -0.00080
Br23 -0.00210 0.00063 0.00100
Br24 -0.00110 0.00039 -0.00026
Sr1 -0.00022 -0.00005 0.00002
Sr2 -0.00023 0.00000 0.00005
Cs1 -0.00147 -0.00121 -0.00139
Cs2 -0.00198 0.00177 0.00127
Cs3 0.00539 -0.00136 -0.00102
Cs4 0.00492 0.00136 0.00104
Cs5 -0.00168 -0.00178 -0.00122
Cs6 -0.00216 0.00116 0.00142
Cs7 0.00053 -0.00090 -0.00060
Cs8 -0.00004 0.00092 0.00059
Hg1 -0.00233 0.00000 0.00000
Pb1 0.00085 -0.00303 -0.00174
Pb2 -0.06363 -0.00035 0.00044
Pb3 0.00078 0.00302 0.00178

Pb2 moved by 0.00001 0.01500 0.00003
Mn1 0.00017 0.00705 -0.00999
Mn2 0.00014 0.00303 -0.00296
Br1 -0.00058 0.00016 -0.00010
Br2 -0.00019 -0.00392 -0.00239
Br3 -0.00178 -0.00304 0.00391
Br4 0.00058 -0.00319 0.00161
Br5 -0.00004 0.02109 0.01415
Br6 0.00254 0.00065 -0.00113
Br7 0.00245 -0.00309 0.00380
Br8 -0.00001 0.00113 0.00300
Br9 0.00852 0.00683 -0.00624
Br10 -0.00066 0.00245 -0.00277
Br11 -0.00013 0.00391 0.00176
Br12 0.00011 0.00019 -0.00239
Br13 -0.00830 0.00617 -0.00539
Br14 0.00004 0.01294 0.00645
Br15 0.00674 0.00500 -0.00497
Br16 -0.00162 -0.00025 -0.00124
Br17 0.00019 -0.00438 -0.00142
Br18 -0.00029 -0.00234 0.00100
Br19 -0.00681 0.00546 -0.00539
Br20 0.00042 -0.00307 -0.00111
Br21 -0.00006 0.00017 -0.00027
Br22 0.00157 -0.00227 0.00008
Br23 -0.00038 -0.00182 0.00093
Br24 -0.00248 -0.00175 0.00038
Sr1 0.00079 -0.00447 0.00186
Sr2 -0.00072 0.00472 -0.00137
Cs1 0.00047 0.00354 -0.00392
Cs2 -0.00028 -0.00085 0.00126
Cs3 0.00029 -0.00356 0.00122
Cs4 -0.00018 -0.00076 0.00333
Cs5 0.00002 -0.00444 -0.00125
Cs6 -0.00023 0.00589 -0.00106
Cs7 0.00027 0.00043 -0.00105
Cs8 -0.00030 0.00226 0.00015
Hg1 -0.00004 0.00518 -0.00096
Pb1 0.00010 0.00864 0.00587
Pb2 -0.00034 -0.07827 -0.00272
Pb3 0.00003 0.01457 0.00931

Pb2 moved by 0.00001 0.00521 0.01407
Mn1 -0.00010 -0.00244 0.00348
Mn2 -0.00013 -0.00645 0.01053
Br1 -0.00246 0.00287 -0.00397
Br2 -0.00019 -0.00296 -0.00369
Br3 0.00008 -0.00037 0.00010
Br4 0.00064 -0.00198 0.00246
Br5 -0.00008 0.01976 0.01590
Br6 0.00259 0.00016 -0.00152
Br7 0.00056 -0.00038 -0.00007
Br8 0.00004 -0.00234 -0.00168
Br9 -0.00681 -0.00222 0.00698
Br10 -0.00059 0.00120 -0.00359
Br11 -0.00008 0.00045 -0.00290
Br12 0.00016 -0.00029 -0.00278
Br13 0.00688 -0.00260 0.00745
Br14 0.00001 0.01151 0.00838
Br15 -0.00859 -0.00418 0.00816
Br16 -0.00154 -0.00150 -0.00207
Br17 0.00019 -0.00342 -0.00273
Br18 -0.00022 -0.00179 0.00129
Br19 0.00838 -0.00343 0.00737
Br20 0.00047 0.00251 0.00057
Br21 0.00180 0.00284 -0.00407
Br22 0.00163 -0.00104 0.00093
Br23 -0.00033 0.00373 0.00261
Br24 -0.00240 -0.00120 0.00067
Sr1 0.00071 0.00038 0.00489
Sr2 -0.00080 0.00017 -0.00482
Cs1 0.00047 -0.00211 -0.00394
Cs2 -0.00028 0.00112 0.00649
Cs3 0.00020 0.00001 -0.00387
Cs4 -0.00027 0.00280 -0.00175
Cs5 0.00002 -0.00247 0.00404
Cs6 -0.00022 0.00029 -0.00110
Cs7 0.00030 -0.00088 0.00081
Cs8 -0.00027 0.00096 0.00202
Hg1 0.00002 0.00087 0.00516
Pb1 0.00001 0.00802 0.00659
Pb2 0.00025 -0.02958 -0.07235
Pb3 -0.00006 0.01396 0.01002
```

### The stretched cell

Its vectors, as rows in Å, are:

```
 8.0221   0.0021  -0.0018
 0.0047  14.0413   0.0065
 0.0062   4.8550  13.1737
```

It returned this stress in GPa, positive in tension:

```
 0.2711   0.0003   0.0006
 0.0003   0.2691  -0.0006
 0.0006  -0.0006   0.2699
```

So its pressure is -0.2730 GPa from the relaxed cell's 0.0030, at a volume +1.20% from it. The largest force left on an atom is 4.8 meV/Å. Its displaced cells returned these forces in eV/Å, with the shifts in Å:

```
at rest
Mn1 0.00001 0.00201 -0.00350
Mn2 -0.00001 -0.00201 0.00350
Br1 -0.00143 0.00158 -0.00189
Br2 -0.00019 0.00015 -0.00055
Br3 -0.00078 -0.00156 0.00203
Br4 -0.00044 -0.00045 0.00072
Br5 -0.00005 0.00341 0.00334
Br6 0.00113 0.00023 0.00060
Br7 0.00143 -0.00158 0.00189
Br8 0.00006 -0.00138 0.00061
Br9 0.00077 0.00090 -0.00055
Br10 0.00042 0.00133 -0.00072
Br11 -0.00006 0.00138 -0.00061
Br12 -0.00113 -0.00023 -0.00060
Br13 -0.00064 0.00035 0.00008
Br14 0.00005 -0.00341 -0.00334
Br15 -0.00077 -0.00090 0.00055
Br16 -0.00042 -0.00133 0.00072
Br17 0.00019 -0.00015 0.00055
Br18 0.00101 -0.00029 0.00028
Br19 0.00064 -0.00035 -0.00008
Br20 0.00040 -0.00062 -0.00099
Br21 0.00078 0.00156 -0.00203
Br22 0.00044 0.00045 -0.00072
Br23 -0.00040 0.00062 0.00099
Br24 -0.00101 0.00029 -0.00028
Sr1 0.00000 0.00000 0.00000
Sr2 0.00000 0.00000 0.00000
Cs1 0.00034 -0.00119 -0.00141
Cs2 -0.00015 0.00178 0.00124
Cs3 0.00024 -0.00139 -0.00105
Cs4 -0.00024 0.00139 0.00105
Cs5 0.00015 -0.00178 -0.00124
Cs6 -0.00034 0.00119 0.00141
Cs7 0.00029 -0.00091 -0.00059
Cs8 -0.00029 0.00091 0.00059
Hg1 0.00000 0.00000 0.00000
Pb1 0.00004 -0.00290 -0.00167
Pb2 0.00000 0.00000 0.00000
Pb3 -0.00004 0.00290 0.00167

Mn1 moved by 0.01500 0.00000 0.00000
Mn1 -0.05781 0.00162 -0.00300
Mn2 -0.00049 -0.00199 0.00348
Br1 -0.00072 0.00077 -0.00073
Br2 -0.00183 0.00011 -0.00056
Br3 0.01043 0.00395 -0.00581
Br4 -0.00035 -0.00045 0.00085
Br5 -0.00055 0.00342 0.00336
Br6 0.00117 0.00025 0.00056
Br7 0.01142 -0.00650 0.00882
Br8 0.00209 -0.00121 0.00073
Br9 0.00578 0.00333 -0.00397
Br10 0.00049 0.00134 -0.00059
Br11 -0.00001 0.00138 -0.00061
Br12 -0.00110 -0.00023 -0.00064
Br13 0.00457 -0.00243 0.00394
Br14 -0.00046 -0.00343 -0.00334
Br15 -0.00279 -0.00179 0.00181
Br16 -0.00033 -0.00145 0.00077
Br17 -0.00147 -0.00012 0.00058
Br18 0.00104 -0.00026 0.00026
Br19 -0.00127 0.00049 -0.00128
Br20 0.00045 -0.00062 -0.00099
Br21 0.00146 0.00234 -0.00315
Br22 0.00051 0.00032 -0.00067
Br23 0.00163 0.00048 0.00090
Br24 -0.00097 0.00032 -0.00030
Sr1 0.00043 0.00003 0.00002
Sr2 0.00043 -0.00001 -0.00001
Cs1 0.00388 -0.00111 -0.00137
Cs2 0.00340 0.00173 0.00120
Cs3 -0.00089 -0.00137 -0.00105
Cs4 -0.00138 0.00138 0.00103
Cs5 0.00022 -0.00179 -0.00124
Cs6 -0.00027 0.00119 0.00142
Cs7 -0.00112 -0.00088 -0.00060
Cs8 -0.00169 0.00091 0.00056
Hg1 0.01219 0.00005 -0.00005
Pb1 -0.00020 -0.00285 -0.00172
Pb2 0.01439 0.00016 -0.00019
Pb3 -0.00026 0.00294 0.00159

Mn1 moved by -0.01500 0.00000 0.00000
Mn1 0.05783 0.00206 -0.00353
Mn2 0.00047 -0.00202 0.00351
Br1 -0.00215 0.00238 -0.00304
Br2 0.00146 0.00017 -0.00056
Br3 -0.01110 -0.00647 0.00901
Br4 -0.00052 -0.00045 0.00060
Br5 0.00046 0.00340 0.00331
Br6 0.00110 0.00022 0.00064
Br7 -0.00941 0.00393 -0.00588
Br8 -0.00197 -0.00139 0.00059
Br9 -0.00484 -0.00196 0.00348
Br10 0.00034 0.00133 -0.00086
Br11 -0.00010 0.00137 -0.00061
Br12 -0.00116 -0.00024 -0.00057
Br13 -0.00527 0.00270 -0.00319
Br14 0.00056 -0.00338 -0.00333
Br15 0.00124 -0.00002 -0.00071
Br16 -0.00050 -0.00121 0.00067
Br17 0.00184 -0.00015 0.00053
Br18 0.00098 -0.00032 0.00031
Br19 0.00256 -0.00118 0.00113
Br20 0.00036 -0.00061 -0.00098
Br21 0.00010 0.00077 -0.00090
Br22 0.00036 0.00058 -0.00077
Br23 -0.00243 0.00060 0.00096
Br24 -0.00104 0.00026 -0.00026
Sr1 -0.00043 0.00000 0.00000
Sr2 -0.00043 -0.00002 -0.00001
Cs1 -0.00321 -0.00123 -0.00143
Cs2 -0.00369 0.00180 0.00126
Cs3 0.00137 -0.00139 -0.00104
Cs4 0.00090 0.00139 0.00106
Cs5 0.00008 -0.00178 -0.00125
Cs6 -0.00041 0.00119 0.00141
Cs7 0.00170 -0.00093 -0.00057
Cs8 0.00111 0.00091 0.00062
Hg1 -0.01219 -0.00007 0.00007
Pb1 0.00027 -0.00294 -0.00161
Pb2 -0.01440 -0.00016 0.00020
Pb3 0.00019 0.00286 0.00174

Mn1 moved by 0.00000 0.01500 0.00001
Mn1 -0.00021 -0.05850 -0.00179
Mn2 0.00000 0.00057 0.00157
Br1 -0.00103 0.00077 -0.00076
Br2 -0.00015 0.00279 0.00240
Br3 0.00561 0.00427 -0.00264
Br4 -0.00180 -0.00031 -0.00117
Br5 -0.00001 0.00576 0.00488
Br6 0.00262 0.00091 -0.00138
Br7 -0.00485 0.00420 -0.00279
Br8 0.00011 0.01313 0.00801
Br9 0.00436 0.00544 -0.00335
Br10 -0.00113 0.00174 -0.00278
Br11 -0.00005 0.00011 -0.00078
Br12 -0.00242 -0.00251 0.00003
Br13 -0.00405 0.00492 -0.00268
Br14 0.00002 -0.00588 -0.00431
Br15 -0.00247 -0.00235 0.00263
Br16 0.00106 -0.00336 0.00149
Br17 0.00019 -0.00280 -0.00006
Br18 -0.00018 -0.00248 0.00090
Br19 0.00236 -0.00179 0.00201
Br20 0.00041 -0.00238 -0.00147
Br21 0.00036 0.00074 -0.00089
Br22 0.00179 -0.00147 0.00002
Br23 -0.00044 0.01516 0.00971
Br24 0.00022 0.00076 -0.00209
Sr1 -0.00002 0.00627 0.00423
Sr2 0.00002 0.00646 0.00398
Cs1 0.00035 -0.00279 0.00010
Cs2 -0.00018 -0.00003 0.00282
Cs3 0.00032 -0.00362 -0.00081
Cs4 -0.00033 0.00455 -0.00061
Cs5 0.00016 -0.00107 -0.00168
Cs6 -0.00032 0.00217 0.00109
Cs7 0.00021 0.00245 -0.00260
Cs8 -0.00022 -0.00108 0.00063
Hg1 -0.00012 0.00412 -0.00571
Pb1 -0.00072 -0.00741 0.00008
Pb2 -0.00010 0.00499 -0.00654
Pb3 0.00063 0.00756 0.00033

Mn1 moved by 0.00000 -0.01500 -0.00001
Mn1 0.00024 0.06272 -0.00517
Mn2 -0.00003 -0.00457 0.00543
Br1 -0.00183 0.00239 -0.00302
Br2 -0.00022 -0.00251 -0.00352
Br3 -0.00695 -0.00739 0.00651
Br4 0.00093 -0.00060 0.00261
Br5 -0.00008 0.00107 0.00180
Br6 -0.00037 -0.00044 0.00260
Br7 0.00749 -0.00735 0.00638
Br8 -0.00001 -0.01720 -0.00780
Br9 -0.00300 -0.00365 0.00240
Br10 0.00197 0.00093 0.00134
Br11 -0.00006 0.00265 -0.00043
Br12 0.00016 0.00205 -0.00124
Br13 0.00296 -0.00425 0.00299
Br14 0.00007 -0.00095 -0.00237
Br15 0.00091 0.00053 -0.00152
Br16 -0.00190 0.00070 -0.00005
Br17 0.00018 0.00253 0.00117
Br18 0.00218 0.00189 -0.00034
Br19 -0.00107 0.00109 -0.00215
Br20 0.00040 0.00114 -0.00051
Br21 0.00120 0.00238 -0.00317
Br22 -0.00091 0.00236 -0.00146
Br23 -0.00037 -0.01280 -0.00673
Br24 -0.00223 -0.00017 0.00152
Sr1 0.00002 -0.00631 -0.00424
Sr2 -0.00002 -0.00643 -0.00396
Cs1 0.00032 0.00040 -0.00294
Cs2 -0.00012 0.00362 -0.00033
Cs3 0.00016 0.00083 -0.00129
Cs4 -0.00015 -0.00179 0.00273
Cs5 0.00014 -0.00251 -0.00081
Cs6 -0.00035 0.00021 0.00174
Cs7 0.00037 -0.00425 0.00139
Cs8 -0.00036 0.00291 0.00056
Hg1 0.00012 -0.00415 0.00576
Pb1 0.00080 0.00162 -0.00342
Pb2 0.00010 -0.00497 0.00651
Pb3 -0.00071 -0.00176 0.00300

Mn1 moved by 0.00001 0.00519 0.01407
Mn1 0.00015 -0.01741 -0.06110
Mn2 -0.00002 -0.00293 0.00656
Br1 -0.00183 0.00235 -0.00303
Br2 -0.00018 -0.00134 -0.00280
Br3 -0.00691 -0.00377 0.00900
Br4 -0.00192 -0.00043 -0.00145
Br5 -0.00002 0.00167 0.00137
Br6 0.00232 0.00006 -0.00167
Br7 0.00745 -0.00385 0.00879
Br8 0.00011 0.01044 0.01064
Br9 -0.00295 -0.00031 0.00468
Br10 -0.00094 0.00137 -0.00277
Br11 -0.00007 0.00031 -0.00209
Br12 -0.00236 -0.00176 0.00047
Br13 0.00291 -0.00084 0.00532
Br14 0.00001 -0.00118 -0.00172
Br15 0.00089 0.00052 -0.00149
Br16 0.00096 -0.00306 0.00153
Br17 0.00015 0.00352 0.00197
Br18 -0.00049 -0.00193 0.00162
Br19 -0.00104 0.00108 -0.00211
Br20 0.00040 -0.00125 -0.00212
Br21 0.00119 0.00233 -0.00318
Br22 0.00200 -0.00136 0.00039
Br23 -0.00044 0.01398 0.01312
Br24 0.00029 0.00010 -0.00266
Sr1 -0.00002 0.00600 0.00463
Sr2 0.00002 0.00623 0.00442
Cs1 0.00041 -0.00035 -0.00367
Cs2 -0.00013 0.00265 -0.00077
Cs3 0.00033 -0.00189 0.00253
Cs4 -0.00033 0.00084 -0.00108
Cs5 0.00013 -0.00175 -0.00021
Cs6 -0.00035 0.00104 0.00224
Cs7 0.00022 -0.00158 -0.00245
Cs8 -0.00021 0.00018 0.00443
Hg1 0.00010 -0.00387 0.00584
Pb1 -0.00063 -0.00258 0.00317
Pb2 0.00009 -0.00427 0.00687
Pb3 0.00071 0.00303 -0.00319

Mn1 moved by -0.00001 -0.00519 -0.01407
Mn1 -0.00013 0.02129 0.05390
Mn2 0.00000 -0.00108 0.00044
Br1 -0.00104 0.00080 -0.00075
Br2 -0.00019 0.00161 0.00168
Br3 0.00556 0.00082 -0.00501
Br4 0.00104 -0.00047 0.00289
Br5 -0.00007 0.00516 0.00531
Br6 -0.00006 0.00040 0.00288
Br7 -0.00480 0.00086 -0.00507
Br8 0.00000 -0.01453 -0.01017
Br9 0.00431 0.00197 -0.00571
Br10 0.00178 0.00130 0.00133
Br11 -0.00005 0.00245 0.00088
Br12 0.00010 0.00131 -0.00167
Br13 -0.00401 0.00139 -0.00510
Br14 0.00008 -0.00565 -0.00497
Br15 -0.00244 -0.00234 0.00260
Br16 -0.00180 0.00041 -0.00008
Br17 0.00022 -0.00380 -0.00085
Br18 0.00250 0.00134 -0.00105
Br19 0.00233 -0.00178 0.00197
Br20 0.00041 0.00001 0.00014
Br21 0.00037 0.00078 -0.00087
Br22 -0.00112 0.00225 -0.00183
Br23 -0.00037 -0.01134 -0.01024
Br24 -0.00230 0.00048 0.00209
Sr1 0.00002 -0.00603 -0.00466
Sr2 -0.00002 -0.00620 -0.00440
Cs1 0.00027 -0.00203 0.00083
Cs2 -0.00017 0.00092 0.00327
Cs3 0.00015 -0.00090 -0.00460
Cs4 -0.00015 0.00194 0.00319
Cs5 0.00016 -0.00183 -0.00228
Cs6 -0.00033 0.00134 0.00059
Cs7 0.00036 -0.00025 0.00125
Cs8 -0.00037 0.00166 -0.00328
Hg1 -0.00010 0.00384 -0.00579
Pb1 0.00071 -0.00322 -0.00650
Pb2 -0.00009 0.00429 -0.00689
Pb3 -0.00078 0.00277 0.00652

Br1 moved by 0.01500 0.00000 0.00000
Mn1 0.00073 0.00240 -0.00406
Mn2 0.00993 -0.00788 0.01187
Br1 -0.04210 0.01476 -0.02075
Br2 0.00263 -0.00792 -0.00269
Br3 -0.00216 -0.00242 0.00327
Br4 -0.00088 -0.00016 0.00042
Br5 -0.00005 0.00224 0.00258
Br6 0.00057 -0.00006 0.00081
Br7 0.00096 -0.00116 0.00129
Br8 -0.00002 -0.00163 0.00051
Br9 0.00036 0.00057 -0.00008
Br10 0.00095 0.00097 -0.00054
Br11 0.00206 -0.00529 -0.00200
Br12 -0.00064 -0.00016 -0.00093
Br13 -0.00036 -0.00002 0.00060
Br14 0.00004 -0.00228 -0.00249
Br15 -0.00333 -0.00253 0.00287
Br16 -0.00086 -0.00115 0.00034
Br17 0.00298 0.00470 0.00734
Br18 0.00044 -0.00038 0.00063
Br19 0.00165 -0.00085 0.00065
Br20 0.00255 0.00295 0.00481
Br21 0.01737 0.00417 -0.00577
Br22 0.00096 0.00040 -0.00032
Br23 -0.00048 0.00079 0.00120
Br24 -0.00052 0.00057 -0.00046
Sr1 0.00006 0.00118 0.00097
Sr2 0.00006 -0.00133 -0.00076
Cs1 0.00030 -0.00094 -0.00170
Cs2 -0.00019 0.00197 0.00091
Cs3 0.00022 -0.00094 -0.00130
Cs4 -0.00026 0.00147 0.00054
Cs5 0.00120 -0.00037 -0.00093
Cs6 0.00076 0.00040 0.00013
Cs7 0.00153 -0.00138 -0.00140
Cs8 0.00100 0.00192 0.00073
Hg1 0.00177 -0.00334 0.00480
Pb1 0.00023 -0.00131 -0.00037
Pb2 0.00042 0.00092 -0.00134
Pb3 0.00015 0.00114 0.00061

Br1 moved by -0.01500 0.00000 0.00000
Mn1 -0.00070 0.00160 -0.00293
Mn2 -0.01089 0.00448 -0.00574
Br1 0.03991 -0.01193 0.01742
Br2 -0.00298 0.00802 0.00152
Br3 0.00059 -0.00068 0.00077
Br4 0.00000 -0.00074 0.00102
Br5 -0.00004 0.00456 0.00408
Br6 0.00169 0.00052 0.00040
Br7 0.00188 -0.00198 0.00246
Br8 0.00013 -0.00112 0.00071
Br9 0.00118 0.00123 -0.00102
Br10 -0.00011 0.00169 -0.00090
Br11 -0.00216 0.00810 0.00079
Br12 -0.00161 -0.00030 -0.00029
Br13 -0.00091 0.00071 -0.00045
Br14 0.00005 -0.00452 -0.00417
Br15 0.00177 0.00067 -0.00169
Br16 0.00002 -0.00151 0.00110
Br17 -0.00259 -0.00487 -0.00608
Br18 0.00157 -0.00020 -0.00006
Br19 -0.00036 0.00016 -0.00080
Br20 -0.00173 -0.00420 -0.00683
Br21 -0.01594 -0.00105 0.00171
Br22 -0.00009 0.00050 -0.00112
Br23 -0.00033 0.00044 0.00078
Br24 -0.00149 0.00002 -0.00011
Sr1 -0.00006 -0.00117 -0.00097
Sr2 -0.00006 0.00132 0.00076
Cs1 0.00038 -0.00143 -0.00113
Cs2 -0.00011 0.00160 0.00158
Cs3 0.00026 -0.00183 -0.00080
Cs4 -0.00022 0.00130 0.00155
Cs5 -0.00085 -0.00311 -0.00155
Cs6 -0.00138 0.00194 0.00262
Cs7 -0.00100 -0.00042 0.00030
Cs8 -0.00163 -0.00019 0.00045
Hg1 -0.00142 0.00311 -0.00448
Pb1 -0.00016 -0.00446 -0.00294
Pb2 -0.00039 -0.00091 0.00132
Pb3 -0.00022 0.00463 0.00271

Br1 moved by 0.00000 0.01500 0.00001
Mn1 -0.00079 0.00120 -0.00238
Mn2 -0.00536 0.00379 -0.00124
Br1 0.01198 -0.02501 0.00907
Br2 -0.00367 0.00731 0.00078
Br3 0.00008 -0.00030 -0.00033
Br4 -0.00034 -0.00044 0.00094
Br5 -0.00004 0.00485 0.00397
Br6 0.00153 0.00113 0.00043
Br7 0.00183 -0.00193 0.00187
Br8 0.00011 -0.00079 0.00052
Br9 0.00141 0.00142 -0.00131
Br10 -0.00003 0.00265 -0.00092
Br11 -0.00421 0.00931 0.00033
Br12 -0.00147 -0.00026 -0.00019
Br13 -0.00103 0.00094 -0.00079
Br14 0.00009 -0.00401 -0.00379
Br15 0.00101 0.00250 -0.00555
Br16 -0.00015 -0.00120 0.00134
Br17 0.00010 -0.00271 -0.00050
Br18 0.00105 -0.00039 0.00041
Br19 0.00011 -0.00034 -0.00073
Br20 0.00131 -0.00213 -0.00003
Br21 -0.00187 -0.00081 -0.00045
Br22 0.00046 0.00037 -0.00051
Br23 -0.00032 0.00057 0.00080
Br24 -0.00107 0.00051 0.00011
Sr1 -0.00010 -0.00205 -0.00106
Sr2 -0.00002 0.00034 -0.00029
Cs1 0.00042 -0.00125 -0.00121
Cs2 -0.00010 0.00125 0.00164
Cs3 0.00032 -0.00218 -0.00067
Cs4 -0.00014 0.00155 0.00138
Cs5 0.00138 0.00044 -0.00169
Cs6 -0.00084 0.00247 0.00191
Cs7 -0.00019 0.00025 -0.00033
Cs8 0.00135 0.00394 0.00024
Hg1 -0.00148 0.00200 -0.00242
Pb1 -0.00011 -0.00542 -0.00263
Pb2 -0.00114 -0.00143 0.00186
Pb3 -0.00008 0.00388 0.00141

Br1 moved by 0.00000 -0.01500 -0.00001
Mn1 0.00082 0.00281 -0.00463
Mn2 0.00506 -0.00776 0.00803
Br1 -0.01466 0.02809 -0.01269
Br2 0.00339 -0.00717 -0.00190
Br3 -0.00166 -0.00284 0.00442
Br4 -0.00054 -0.00046 0.00049
Br5 -0.00006 0.00196 0.00270
Br6 0.00074 -0.00067 0.00078
Br7 0.00102 -0.00121 0.00191
Br8 0.00000 -0.00197 0.00070
Br9 0.00013 0.00039 0.00021
Br10 0.00087 0.00002 -0.00053
Br11 0.00399 -0.00639 -0.00154
Br12 -0.00079 -0.00021 -0.00101
Br13 -0.00025 -0.00025 0.00094
Br14 0.00001 -0.00282 -0.00289
Br15 -0.00255 -0.00428 0.00658
Br16 -0.00069 -0.00147 0.00011
Br17 0.00027 0.00241 0.00158
Br18 0.00096 -0.00020 0.00015
Br19 0.00118 -0.00036 0.00058
Br20 -0.00048 0.00093 -0.00191
Br21 0.00348 0.00393 -0.00361
Br22 0.00041 0.00053 -0.00093
Br23 -0.00049 0.00066 0.00118
Br24 -0.00093 0.00008 -0.00068
Sr1 0.00010 0.00205 0.00104
Sr2 0.00002 -0.00036 0.00029
Cs1 0.00025 -0.00113 -0.00161
Cs2 -0.00020 0.00233 0.00084
Cs3 0.00016 -0.00059 -0.00142
Cs4 -0.00034 0.00123 0.00071
Cs5 -0.00096 -0.00383 -0.00081
Cs6 0.00017 -0.00009 0.00090
Cs7 0.00076 -0.00208 -0.00084
Cs8 -0.00207 -0.00234 0.00097
Hg1 0.00153 -0.00196 0.00250
Pb1 0.00019 -0.00036 -0.00068
Pb2 0.00114 0.00145 -0.00187
Pb3 0.00000 0.00193 0.00192

Br1 moved by 0.00001 0.00519 0.01407
Mn1 0.00083 0.00279 -0.00464
Mn2 0.00495 -0.00423 0.01036
Br1 -0.01466 0.00256 -0.03036
Br2 -0.00008 -0.00176 -0.00259
Br3 -0.00166 -0.00336 0.00407
Br4 -0.00071 0.00018 0.00064
Br5 -0.00009 0.00279 0.00295
Br6 0.00109 0.00032 0.00047
Br7 0.00102 -0.00172 0.00155
Br8 -0.00003 -0.00157 0.00062
Br9 0.00013 0.00037 0.00019
Br10 0.00039 0.00150 -0.00087
Br11 -0.00098 0.00179 -0.00237
Br12 -0.00105 0.00021 -0.00054
Br13 -0.00025 -0.00026 0.00093
Br14 0.00004 -0.00231 -0.00218
Br15 -0.00254 -0.00541 0.00574
Br16 -0.00052 -0.00112 0.00065
Br17 0.00377 0.00372 0.00696
Br18 0.00061 -0.00015 0.00119
Br19 0.00118 -0.00096 0.00016
Br20 0.00444 0.00286 0.00596
Br21 0.00348 0.00223 -0.00480
Br22 0.00089 0.00072 0.00057
Br23 -0.00046 0.00074 0.00157
Br24 -0.00066 0.00067 -0.00045
Sr1 0.00002 -0.00015 0.00042
Sr2 0.00009 -0.00169 -0.00155
Cs1 0.00029 -0.00101 -0.00206
Cs2 -0.00023 0.00195 0.00112
Cs3 0.00014 -0.00102 -0.00102
Cs4 -0.00032 0.00147 0.00017
Cs5 0.00064 -0.00088 -0.00021
Cs6 -0.00151 0.00151 0.00356
Cs7 -0.00140 -0.00017 0.00245
Cs8 0.00020 0.00158 0.00158
Hg1 0.00163 -0.00171 0.00279
Pb1 0.00009 -0.00281 -0.00065
Pb2 0.00113 0.00123 -0.00200
Pb3 0.00011 0.00109 -0.00039

Br1 moved by -0.00001 -0.00519 -0.01407
Mn1 -0.00079 0.00123 -0.00236
Mn2 -0.00524 0.00040 -0.00347
Br1 0.01196 0.00047 0.02670
Br2 -0.00030 0.00208 0.00148
Br3 0.00008 0.00022 0.00001
Br4 -0.00016 -0.00109 0.00081
Br5 -0.00001 0.00404 0.00374
Br6 0.00117 0.00014 0.00074
Br7 0.00184 -0.00143 0.00221
Br8 0.00014 -0.00119 0.00059
Br9 0.00141 0.00143 -0.00129
Br10 0.00045 0.00116 -0.00057
Br11 0.00089 0.00091 0.00113
Br12 -0.00120 -0.00067 -0.00068
Br13 -0.00103 0.00095 -0.00077
Br14 0.00005 -0.00450 -0.00449
Br15 0.00100 0.00365 -0.00468
Br16 -0.00032 -0.00154 0.00078
Br17 -0.00330 -0.00394 -0.00571
Br18 0.00140 -0.00043 -0.00062
Br19 0.00011 0.00027 -0.00030
Br20 -0.00375 -0.00415 -0.00809
Br21 -0.00186 0.00090 0.00074
Br22 -0.00002 0.00018 -0.00202
Br23 -0.00035 0.00049 0.00041
Br24 -0.00135 -0.00009 -0.00011
Sr1 -0.00002 0.00016 -0.00040
Sr2 -0.00010 0.00170 0.00154
Cs1 0.00039 -0.00137 -0.00078
Cs2 -0.00007 0.00162 0.00138
Cs3 0.00034 -0.00175 -0.00109
Cs4 -0.00016 0.00130 0.00193
Cs5 -0.00034 -0.00267 -0.00228
Cs6 0.00096 0.00082 -0.00090
Cs7 0.00184 -0.00161 -0.00342
Cs8 -0.00079 0.00023 -0.00039
Hg1 -0.00158 0.00163 -0.00280
Pb1 -0.00002 -0.00299 -0.00270
Pb2 -0.00114 -0.00123 0.00198
Pb3 -0.00018 0.00467 0.00372

Br2 moved by 0.01500 0.00000 0.00000
Mn1 -0.00163 0.00203 -0.00350
Mn2 -0.00167 -0.00200 0.00345
Br1 0.00138 -0.00194 -0.00046
Br2 -0.01036 0.00029 -0.00045
Br3 0.00196 -0.00144 -0.00169
Br4 -0.00037 -0.00013 0.00122
Br5 -0.00005 0.00339 0.00331
Br6 0.00156 0.00112 0.00089
Br7 0.00421 -0.00165 0.00569
Br8 0.00018 -0.00139 0.00060
Br9 0.00068 0.00076 -0.00038
Br10 0.00049 0.00076 -0.00083
Br11 0.00027 0.00140 -0.00061
Br12 -0.00111 -0.00024 -0.00061
Br13 -0.00073 0.00049 -0.00010
Br14 0.00004 -0.00342 -0.00335
Br15 -0.00087 -0.00102 0.00075
Br16 -0.00044 -0.00131 0.00071
Br17 -0.00071 -0.00013 0.00056
Br18 0.00103 -0.00029 0.00028
Br19 0.00055 -0.00023 -0.00027
Br20 0.00053 -0.00060 -0.00097
Br21 0.00348 0.00500 -0.00340
Br22 0.00041 0.00046 -0.00074
Br23 -0.00007 0.00061 0.00096
Br24 -0.00054 -0.00029 -0.00105
Sr1 -0.00027 -0.00006 0.00014
Sr2 -0.00027 -0.00012 0.00011
Cs1 0.00056 -0.00120 -0.00143
Cs2 0.00038 0.00179 0.00119
Cs3 0.00015 -0.00135 -0.00110
Cs4 -0.00026 0.00139 0.00105
Cs5 0.00037 -0.00176 -0.00124
Cs6 0.00020 0.00123 0.00140
Cs7 0.00001 -0.00092 -0.00058
Cs8 0.00121 0.00098 0.00050
Hg1 -0.00059 -0.00026 -0.00019
Pb1 0.00005 -0.00286 -0.00156
Pb2 0.00030 0.00001 0.00001
Pb3 -0.00006 0.00289 0.00168

Br2 moved by -0.01500 0.00000 0.00000
Mn1 0.00166 0.00196 -0.00348
Mn2 0.00164 -0.00200 0.00353
Br1 -0.00423 0.00512 -0.00330
Br2 0.00999 0.00017 -0.00053
Br3 -0.00350 -0.00164 0.00575
Br4 -0.00051 -0.00076 0.00021
Br5 -0.00004 0.00338 0.00333
Br6 0.00069 -0.00067 0.00032
Br7 -0.00137 -0.00148 -0.00190
Br8 -0.00007 -0.00136 0.00062
Br9 0.00087 0.00105 -0.00073
Br10 0.00035 0.00190 -0.00060
Br11 -0.00039 0.00135 -0.00061
Br12 -0.00115 -0.00023 -0.00060
Br13 -0.00055 0.00020 0.00024
Br14 0.00006 -0.00342 -0.00334
Br15 -0.00067 -0.00079 0.00035
Br16 -0.00039 -0.00135 0.00073
Br17 0.00108 -0.00013 0.00056
Br18 0.00098 -0.00030 0.00028
Br19 0.00073 -0.00046 0.00012
Br20 0.00028 -0.00063 -0.00100
Br21 -0.00194 -0.00187 -0.00063
Br22 0.00046 0.00045 -0.00070
Br23 -0.00074 0.00062 0.00101
Br24 -0.00145 0.00088 0.00047
Sr1 0.00026 0.00006 -0.00015
Sr2 0.00027 0.00012 -0.00011
Cs1 0.00011 -0.00117 -0.00139
Cs2 -0.00068 0.00178 0.00129
Cs3 0.00033 -0.00142 -0.00100
Cs4 -0.00022 0.00139 0.00105
Cs5 -0.00008 -0.00180 -0.00125
Cs6 -0.00087 0.00114 0.00143
Cs7 0.00057 -0.00090 -0.00060
Cs8 -0.00179 0.00085 0.00069
Hg1 0.00059 -0.00013 -0.00007
Pb1 0.00003 -0.00283 -0.00170
Pb2 -0.00030 0.00001 0.00001
Pb3 -0.00001 0.00291 0.00166

Br2 moved by 0.00000 0.01500 0.00001
Mn1 -0.00002 0.00465 -0.00604
Mn2 0.00000 -0.00467 0.00840
Br1 -0.00949 0.00889 -0.00665
Br2 -0.00011 -0.07058 -0.04198
Br3 -0.00533 -0.00407 0.00683
Br4 0.00086 -0.00188 0.00262
Br5 -0.00003 0.01361 0.01045
Br6 0.00327 0.00191 -0.00018
Br7 0.00623 -0.00416 0.00692
Br8 0.00004 -0.00289 -0.00029
Br9 0.00020 0.00041 0.00019
Br10 -0.00107 0.00370 -0.00209
Br11 -0.00011 0.00461 0.00011
Br12 -0.00110 0.00020 -0.00085
Br13 -0.00008 -0.00014 0.00081
Br14 0.00005 -0.00188 -0.00261
Br15 0.00018 0.00020 -0.00074
Br16 -0.00053 -0.00081 0.00041
Br17 0.00019 -0.00742 -0.00372
Br18 0.00107 -0.00035 0.00053
Br19 -0.00031 0.00075 -0.00136
Br20 0.00042 -0.00218 -0.00245
Br21 0.00850 0.00868 -0.00665
Br22 0.00047 0.00025 -0.00060
Br23 -0.00037 0.00164 0.00277
Br24 -0.00297 -0.00060 0.00127
Sr1 0.00052 -0.00187 0.00132
Sr2 -0.00036 0.00122 -0.00141
Cs1 0.00040 -0.00138 -0.00270
Cs2 -0.00027 0.00295 0.00195
Cs3 0.00024 -0.00233 -0.00159
Cs4 -0.00024 0.00141 0.00137
Cs5 0.00006 -0.00370 -0.00120
Cs6 -0.00028 0.00315 0.00150
Cs7 0.00028 -0.00179 -0.00165
Cs8 -0.00033 0.00372 0.00148
Hg1 -0.00004 0.05028 0.03452
Pb1 0.00004 0.00149 0.00088
Pb2 0.00000 -0.00389 -0.00169
Pb3 -0.00001 0.00289 0.00212

Br2 moved by 0.00000 -0.01500 -0.00001
Mn1 0.00005 -0.00066 -0.00094
Mn2 -0.00003 0.00066 -0.00137
Br1 0.00646 -0.00560 0.00278
Br2 -0.00025 0.06870 0.03916
Br3 0.00374 0.00092 -0.00278
Br4 -0.00175 0.00102 -0.00117
Br5 -0.00006 -0.00698 -0.00391
Br6 -0.00104 -0.00147 0.00139
Br7 -0.00334 0.00097 -0.00313
Br8 0.00008 0.00015 0.00150
Br9 0.00135 0.00140 -0.00130
Br10 0.00193 -0.00109 0.00066
Br11 0.00000 -0.00186 -0.00132
Br12 -0.00117 -0.00067 -0.00036
Br13 -0.00121 0.00084 -0.00067
Br14 0.00004 -0.00498 -0.00410
Br15 -0.00173 -0.00201 0.00184
Br16 -0.00031 -0.00186 0.00104
Br17 0.00018 0.00705 0.00481
Br18 0.00094 -0.00024 0.00004
Br19 0.00159 -0.00145 0.00121
Br20 0.00039 0.00094 0.00047
Br21 -0.00678 -0.00543 0.00252
Br22 0.00041 0.00065 -0.00084
Br23 -0.00044 -0.00041 -0.00080
Br24 0.00098 0.00122 -0.00183
Sr1 -0.00053 0.00187 -0.00134
Sr2 0.00035 -0.00122 0.00141
Cs1 0.00028 -0.00100 -0.00012
Cs2 -0.00002 0.00057 0.00060
Cs3 0.00024 -0.00044 -0.00050
Cs4 -0.00024 0.00137 0.00073
Cs5 0.00024 0.00014 -0.00130
Cs6 -0.00040 -0.00072 0.00126
Cs7 0.00030 -0.00003 0.00047
Cs8 -0.00025 -0.00191 -0.00030
Hg1 0.00004 -0.04753 -0.03215
Pb1 0.00003 -0.00784 -0.00461
Pb2 0.00000 0.00395 0.00174
Pb3 -0.00007 0.00294 0.00123

Br2 moved by 0.00001 0.00519 0.01407
Mn1 0.00000 0.00571 -0.00765
Mn2 0.00002 -0.00350 0.00680
Br1 -0.00618 0.00533 -0.00603
Br2 -0.00013 -0.06315 -0.05235
Br3 -0.00850 -0.00341 0.01029
Br4 0.00105 -0.00093 0.00340
Br5 -0.00004 0.01355 0.01049
Br6 0.00308 0.00137 -0.00075
Br7 0.00947 -0.00346 0.01040
Br8 0.00003 -0.00327 -0.00037
Br9 -0.00018 0.00008 0.00092
Br10 -0.00089 0.00265 -0.00271
Br11 -0.00009 0.00338 -0.00025
Br12 -0.00119 -0.00002 -0.00074
Br13 0.00030 -0.00048 0.00154
Br14 0.00005 -0.00220 -0.00217
Br15 -0.00021 -0.00037 -0.00016
Br16 -0.00045 -0.00130 0.00049
Br17 0.00019 -0.00667 -0.00477
Br18 0.00098 -0.00037 0.00076
Br19 0.00008 0.00018 -0.00079
Br20 0.00042 -0.00197 -0.00210
Br21 0.00528 0.00516 -0.00602
Br22 0.00055 0.00035 -0.00013
Br23 -0.00035 0.00240 0.00379
Br24 -0.00316 0.00015 0.00159
Sr1 0.00036 -0.00089 0.00164
Sr2 -0.00052 0.00059 -0.00221
Cs1 0.00042 -0.00180 -0.00324
Cs2 -0.00021 0.00245 0.00321
Cs3 0.00024 -0.00222 -0.00175
Cs4 -0.00024 0.00170 0.00096
Cs5 0.00009 -0.00304 -0.00100
Cs6 -0.00021 0.00232 0.00215
Cs7 0.00029 -0.00221 -0.00103
Cs8 -0.00024 0.00272 0.00291
Hg1 -0.00008 0.04976 0.03478
Pb1 0.00002 0.00109 0.00158
Pb2 0.00000 -0.00296 -0.00301
Pb3 -0.00006 0.00331 0.00152

Br2 moved by -0.00001 -0.00519 -0.01407
Mn1 0.00003 -0.00168 0.00064
Mn2 -0.00004 -0.00050 0.00017
Br1 0.00329 -0.00218 0.00222
Br2 -0.00025 0.06110 0.04983
Br3 0.00678 0.00026 -0.00608
Br4 -0.00195 0.00002 -0.00201
Br5 -0.00006 -0.00691 -0.00395
Br6 -0.00083 -0.00089 0.00199
Br7 -0.00644 0.00027 -0.00646
Br8 0.00008 0.00051 0.00157
Br9 0.00172 0.00172 -0.00203
Br10 0.00173 0.00004 0.00130
Br11 -0.00003 -0.00064 -0.00096
Br12 -0.00107 -0.00044 -0.00047
Br13 -0.00158 0.00117 -0.00139
Br14 0.00005 -0.00466 -0.00454
Br15 -0.00134 -0.00144 0.00128
Br16 -0.00039 -0.00136 0.00095
Br17 0.00019 0.00633 0.00581
Br18 0.00104 -0.00021 -0.00020
Br19 0.00120 -0.00088 0.00065
Br20 0.00039 0.00074 0.00013
Br21 -0.00370 -0.00206 0.00194
Br22 0.00032 0.00056 -0.00132
Br23 -0.00046 -0.00116 -0.00181
Br24 0.00118 0.00043 -0.00218
Sr1 -0.00036 0.00089 -0.00163
Sr2 0.00053 -0.00061 0.00222
Cs1 0.00025 -0.00058 0.00042
Cs2 -0.00009 0.00107 -0.00064
Cs3 0.00024 -0.00055 -0.00035
Cs4 -0.00024 0.00108 0.00114
Cs5 0.00021 -0.00051 -0.00150
Cs6 -0.00046 0.00009 0.00062
Cs7 0.00029 0.00039 -0.00014
Cs8 -0.00034 -0.00090 -0.00173
Hg1 0.00007 -0.04660 -0.03306
Pb1 0.00006 -0.00746 -0.00531
Pb2 0.00000 0.00304 0.00305
Pb3 -0.00001 0.00251 0.00184

Br3 moved by 0.01500 0.00000 0.00000
Mn1 0.01030 0.00798 -0.01203
Mn2 0.00067 -0.00243 0.00409
Br1 -0.00282 0.00244 -0.00313
Br2 0.00255 -0.00445 -0.00710
Br3 -0.04157 -0.01442 0.02035
Br4 -0.00089 -0.00037 0.00036
Br5 -0.00006 0.00231 0.00252
Br6 0.00062 0.00016 0.00094
Br7 0.01803 -0.00426 0.00572
Br8 0.00226 0.00529 0.00202
Br9 0.00179 0.00140 -0.00126
Br10 0.00085 0.00119 -0.00038
Br11 -0.00013 0.00164 -0.00051
Br12 -0.00055 0.00010 -0.00077
Br13 -0.00318 0.00203 -0.00233
Br14 0.00004 -0.00227 -0.00259
Br15 -0.00049 -0.00053 0.00002
Br16 -0.00087 -0.00102 0.00052
Br17 0.00291 0.00758 0.00255
Br18 0.00049 -0.00058 0.00047
Br19 0.00022 -0.00001 -0.00055
Br20 0.00033 -0.00080 -0.00121
Br21 0.00037 0.00119 -0.00150
Br22 0.00087 0.00018 -0.00047
Br23 0.00177 -0.00298 -0.00480
Br24 -0.00042 0.00033 -0.00066
Sr1 0.00011 -0.00118 -0.00097
Sr2 0.00011 0.00132 0.00076
Cs1 0.00165 -0.00030 0.00018
Cs2 0.00112 0.00004 0.00096
Cs3 0.00022 -0.00147 -0.00054
Cs4 -0.00025 0.00094 0.00130
Cs5 0.00009 -0.00198 -0.00092
Cs6 -0.00039 0.00095 0.00170
Cs7 0.00145 -0.00175 -0.00074
Cs8 0.00086 0.00135 0.00132
Hg1 0.00127 0.00309 -0.00444
Pb1 0.00016 -0.00119 -0.00064
Pb2 0.00045 -0.00091 0.00132
Pb3 0.00007 0.00136 0.00040

Br3 moved by -0.01500 0.00000 0.00000
Mn1 -0.01123 -0.00460 0.00592
Mn2 -0.00070 -0.00158 0.00290
Br1 -0.00006 0.00070 -0.00063
Br2 -0.00291 0.00462 0.00585
Br3 0.04073 0.01165 -0.01680
Br4 0.00001 -0.00053 0.00108
Br5 -0.00004 0.00449 0.00414
Br6 0.00164 0.00031 0.00027
Br7 -0.01529 0.00110 -0.00194
Br8 -0.00214 -0.00810 -0.00081
Br9 -0.00024 0.00041 0.00016
Br10 -0.00001 0.00147 -0.00106
Br11 0.00002 0.00111 -0.00071
Br12 -0.00171 -0.00057 -0.00044
Br13 0.00189 -0.00128 0.00240
Br14 0.00006 -0.00453 -0.00407
Br15 -0.00105 -0.00127 0.00108
Br16 0.00003 -0.00164 0.00092
Br17 -0.00252 -0.00769 -0.00139
Br18 0.00151 -0.00001 0.00010
Br19 0.00105 -0.00067 0.00040
Br20 0.00048 -0.00043 -0.00077
Br21 0.00116 0.00191 -0.00253
Br22 0.00001 0.00072 -0.00097
Br23 -0.00257 0.00423 0.00682
Br24 -0.00159 0.00025 0.00009
Sr1 -0.00011 0.00117 0.00097
Sr2 -0.00011 -0.00132 -0.00076
Cs1 -0.00092 -0.00204 -0.00293
Cs2 -0.00136 0.00343 0.00153
Cs3 0.00025 -0.00130 -0.00155
Cs4 -0.00023 0.00183 0.00080
Cs5 0.00020 -0.00159 -0.00157
Cs6 -0.00028 0.00142 0.00113
Cs7 -0.00091 0.00002 -0.00045
Cs8 -0.00148 0.00045 -0.00022
Hg1 -0.00095 -0.00288 0.00414
Pb1 -0.00008 -0.00458 -0.00268
Pb2 -0.00043 0.00090 -0.00131
Pb3 -0.00014 0.00442 0.00291

Br3 moved by 0.00000 0.01500 0.00001
Mn1 0.00509 0.00782 -0.00799
Mn2 0.00077 -0.00283 0.00463
Br1 -0.00231 0.00286 -0.00428
Br2 -0.00009 -0.00235 -0.00158
Br3 -0.01372 -0.02809 0.01249
Br4 -0.00042 -0.00056 0.00088
Br5 -0.00008 0.00283 0.00292
Br6 0.00079 0.00024 0.00103
Br7 0.00407 -0.00396 0.00348
Br8 0.00411 0.00623 0.00158
Br9 0.00130 0.00090 -0.00120
Br10 0.00070 0.00147 -0.00002
Br11 -0.00012 0.00197 -0.00069
Br12 -0.00073 0.00104 -0.00070
Br13 -0.00234 0.00369 -0.00592
Br14 0.00004 -0.00197 -0.00272
Br15 -0.00038 -0.00031 -0.00032
Br16 -0.00079 -0.00038 0.00046
Br17 0.00367 0.00698 0.00180
Br18 0.00089 -0.00009 0.00063
Br19 0.00001 0.00016 -0.00082
Br20 0.00031 -0.00067 -0.00119
Br21 0.00042 0.00123 -0.00208
Br22 0.00054 0.00045 -0.00054
Br23 -0.00131 -0.00089 0.00196
Br24 -0.00099 0.00021 -0.00009
Sr1 0.00013 -0.00206 -0.00100
Sr2 0.00001 0.00034 -0.00030
Cs1 0.00097 0.00016 -0.00076
Cs2 -0.00154 0.00439 0.00079
Cs3 0.00014 -0.00123 -0.00073
Cs4 -0.00030 0.00058 0.00141
Cs5 0.00008 -0.00232 -0.00084
Cs6 -0.00042 0.00113 0.00162
Cs7 -0.00129 0.00196 -0.00097
Cs8 0.00013 0.00203 0.00082
Hg1 0.00134 0.00193 -0.00231
Pb1 0.00015 -0.00191 -0.00195
Pb2 0.00113 -0.00142 0.00184
Pb3 0.00007 0.00042 0.00064

Br3 moved by 0.00000 -0.01500 -0.00001
Mn1 -0.00533 -0.00385 0.00120
Mn2 -0.00079 -0.00118 0.00237
Br1 -0.00057 0.00032 0.00047
Br2 -0.00029 0.00265 0.00050
Br3 0.01232 0.02508 -0.00859
Br4 -0.00046 -0.00034 0.00056
Br5 -0.00001 0.00399 0.00376
Br6 0.00148 0.00023 0.00017
Br7 -0.00115 0.00079 0.00032
Br8 -0.00411 -0.00915 -0.00036
Br9 0.00025 0.00092 0.00010
Br10 0.00014 0.00119 -0.00143
Br11 0.00001 0.00079 -0.00053
Br12 -0.00153 -0.00150 -0.00051
Br13 0.00107 -0.00301 0.00614
Br14 0.00005 -0.00484 -0.00395
Br15 -0.00116 -0.00150 0.00141
Br16 -0.00005 -0.00228 0.00098
Br17 -0.00320 -0.00712 -0.00069
Br18 0.00112 -0.00050 -0.00006
Br19 0.00127 -0.00085 0.00067
Br20 0.00049 -0.00057 -0.00080
Br21 0.00113 0.00187 -0.00197
Br22 0.00034 0.00044 -0.00090
Br23 0.00053 0.00209 -0.00002
Br24 -0.00102 0.00037 -0.00047
Sr1 -0.00013 0.00206 0.00101
Sr2 -0.00001 -0.00032 0.00031
Cs1 -0.00028 -0.00253 -0.00205
Cs2 0.00139 -0.00103 0.00170
Cs3 0.00034 -0.00156 -0.00136
Cs4 -0.00018 0.00219 0.00068
Cs5 0.00022 -0.00125 -0.00165
Cs6 -0.00025 0.00125 0.00120
Cs7 0.00174 -0.00358 -0.00024
Cs8 -0.00072 -0.00020 0.00034
Hg1 -0.00129 -0.00196 0.00224
Pb1 -0.00008 -0.00390 -0.00138
Pb2 -0.00114 0.00140 -0.00184
Pb3 -0.00013 0.00536 0.00267

Br3 moved by 0.00001 0.00519 0.01407
Mn1 -0.00525 -0.00036 0.00355
Mn2 -0.00079 -0.00122 0.00234
Br1 -0.00057 -0.00020 0.00012
Br2 -0.00359 0.00376 0.00554
Br3 0.01219 -0.00080 -0.02669
Br4 -0.00007 -0.00037 0.00170
Br5 -0.00004 0.00447 0.00448
Br6 0.00125 0.00062 0.00068
Br7 -0.00114 -0.00092 -0.00087
Br8 0.00101 -0.00088 -0.00111
Br9 0.00025 0.00029 -0.00034
Br10 0.00032 0.00150 -0.00077
Br11 0.00003 0.00118 -0.00059
Br12 -0.00114 -0.00008 -0.00075
Br13 0.00105 -0.00418 0.00525
Br14 0.00008 -0.00401 -0.00374
Br15 -0.00116 -0.00151 0.00140
Br16 -0.00044 -0.00122 0.00056
Br17 0.00007 -0.00202 -0.00141
Br18 0.00135 0.00011 0.00014
Br19 0.00127 -0.00087 0.00065
Br20 0.00047 -0.00048 -0.00041
Br21 0.00114 0.00139 -0.00230
Br22 0.00016 0.00117 -0.00084
Br23 -0.00455 0.00416 0.00797
Br24 -0.00141 0.00064 0.00095
Sr1 -0.00001 -0.00018 0.00039
Sr2 -0.00013 -0.00166 -0.00158
Cs1 0.00193 -0.00062 0.00147
Cs2 -0.00075 0.00282 0.00229
Cs3 0.00029 -0.00131 -0.00193
Cs4 -0.00013 0.00174 0.00110
Cs5 0.00023 -0.00161 -0.00138
Cs6 -0.00027 0.00137 0.00078
Cs7 -0.00014 -0.00030 0.00036
Cs8 0.00114 0.00151 0.00321
Hg1 -0.00133 -0.00145 0.00265
Pb1 -0.00007 -0.00468 -0.00365
Pb2 -0.00113 0.00122 -0.00195
Pb3 -0.00015 0.00296 0.00272

Br3 moved by -0.00001 -0.00519 -0.01407
Mn1 0.00502 0.00419 -0.01045
Mn2 0.00078 -0.00279 0.00466
Br1 -0.00231 0.00338 -0.00393
Br2 0.00331 -0.00353 -0.00679
Br3 -0.01360 -0.00220 0.03059
Br4 -0.00081 -0.00053 -0.00026
Br5 -0.00005 0.00234 0.00219
Br6 0.00101 -0.00016 0.00053
Br7 0.00406 -0.00225 0.00467
Br8 -0.00088 -0.00182 0.00235
Br9 0.00130 0.00152 -0.00077
Br10 0.00052 0.00116 -0.00066
Br11 -0.00015 0.00158 -0.00062
Br12 -0.00112 -0.00038 -0.00046
Br13 -0.00233 0.00482 -0.00506
Br14 0.00001 -0.00282 -0.00295
Br15 -0.00038 -0.00029 -0.00031
Br16 -0.00040 -0.00144 0.00088
Br17 0.00030 0.00170 0.00252
Br18 0.00066 -0.00070 0.00042
Br19 0.00001 0.00018 -0.00081
Br20 0.00034 -0.00075 -0.00157
Br21 0.00041 0.00172 -0.00174
Br22 0.00071 -0.00026 -0.00061
Br23 0.00363 -0.00287 -0.00584
Br24 -0.00061 -0.00006 -0.00151
Sr1 0.00001 0.00017 -0.00041
Sr2 0.00013 0.00165 0.00158
Cs1 -0.00111 -0.00169 -0.00410
Cs2 0.00046 0.00073 0.00020
Cs3 0.00018 -0.00146 -0.00017
Cs4 -0.00034 0.00103 0.00101
Cs5 0.00006 -0.00196 -0.00112
Cs6 -0.00041 0.00100 0.00205
Cs7 0.00071 -0.00152 -0.00155
Cs8 -0.00186 0.00027 -0.00223
Hg1 0.00138 0.00153 -0.00265
Pb1 0.00015 -0.00109 0.00031
Pb2 0.00112 -0.00121 0.00196
Pb3 0.00007 0.00283 0.00063

Br4 moved by 0.01500 0.00000 0.00000
Mn1 0.00010 0.00065 -0.00457
Mn2 0.00006 -0.00066 0.00466
Br1 -0.00187 0.00168 -0.00222
Br2 -0.00012 0.00146 0.00057
Br3 -0.00123 -0.00154 0.00241
Br4 -0.04759 0.01449 -0.02159
Br5 0.00005 0.00109 0.00233
Br6 0.00010 0.00071 -0.00019
Br7 0.00196 -0.00155 0.00236
Br8 0.00016 -0.00108 0.00095
Br9 0.00107 0.00111 -0.00064
Br10 0.00488 -0.00284 0.00452
Br11 0.00006 0.00097 -0.00078
Br12 -0.00150 -0.00076 0.00012
Br13 -0.00090 0.00053 0.00001
Br14 0.00000 -0.00404 -0.00364
Br15 -0.00106 -0.00115 0.00052
Br16 -0.00008 -0.00187 0.00145
Br17 0.00016 -0.00013 0.00065
Br18 0.00013 -0.00167 0.00238
Br19 0.00102 -0.00067 -0.00009
Br20 0.00149 -0.00366 -0.00238
Br21 0.00121 0.00166 -0.00236
Br22 0.00605 0.00087 -0.00131
Br23 0.00064 0.00295 0.00338
Br24 0.00623 0.00163 -0.00233
Sr1 -0.00150 0.00059 -0.00090
Sr2 0.02430 -0.00791 0.01166
Cs1 0.00152 -0.00268 -0.00302
Cs2 0.00003 0.00158 0.00072
Cs3 -0.00016 -0.00222 -0.00049
Cs4 -0.00033 0.00182 0.00085
Cs5 0.00033 -0.00122 -0.00125
Cs6 0.00097 0.00360 0.00233
Cs7 0.00020 -0.00091 -0.00107
Cs8 -0.00065 0.00073 0.00147
Hg1 -0.00004 -0.00083 -0.00064
Pb1 0.00315 -0.00598 0.00513
Pb2 -0.00002 0.00110 0.00084
Pb3 0.00122 0.00415 0.00014

Br4 moved by -0.01500 0.00000 0.00000
Mn1 -0.00007 0.00337 -0.00242
Mn2 -0.00009 -0.00336 0.00234
Br1 -0.00099 0.00147 -0.00156
Br2 -0.00026 -0.00115 -0.00167
Br3 -0.00033 -0.00157 0.00164
Br4 0.04818 -0.01583 0.02365
Br5 -0.00015 0.00573 0.00435
Br6 0.00214 -0.00024 0.00140
Br7 0.00091 -0.00160 0.00142
Br8 -0.00005 -0.00168 0.00026
Br9 0.00047 0.00070 -0.00046
Br10 -0.00403 0.00550 -0.00597
Br11 -0.00017 0.00178 -0.00044
Br12 -0.00076 0.00030 -0.00133
Br13 -0.00037 0.00016 0.00014
Br14 0.00009 -0.00278 -0.00303
Br15 -0.00048 -0.00065 0.00058
Br16 -0.00076 -0.00079 -0.00001
Br17 0.00021 -0.00018 0.00044
Br18 0.00190 0.00109 -0.00182
Br19 0.00025 -0.00002 -0.00007
Br20 -0.00069 0.00245 0.00041
Br21 0.00035 0.00146 -0.00169
Br22 -0.00519 0.00009 -0.00022
Br23 -0.00145 -0.00174 -0.00142
Br24 -0.00825 -0.00109 0.00183
Sr1 0.00150 -0.00059 0.00090
Sr2 -0.02585 0.00847 -0.01249
Cs1 -0.00084 0.00027 0.00015
Cs2 -0.00032 0.00199 0.00177
Cs3 0.00063 -0.00055 -0.00160
Cs4 -0.00015 0.00096 0.00124
Cs5 -0.00003 -0.00235 -0.00123
Cs6 -0.00163 -0.00117 0.00051
Cs7 0.00038 -0.00091 -0.00011
Cs8 0.00006 0.00110 -0.00029
Hg1 0.00004 0.00083 0.00064
Pb1 -0.00293 0.00001 -0.00820
Pb2 0.00002 -0.00110 -0.00084
Pb3 -0.00129 0.00164 0.00320

Br4 moved by 0.00000 0.01500 0.00001
Mn1 0.00002 0.00214 -0.00354
Mn2 -0.00015 -0.00392 0.00228
Br1 -0.00114 0.00159 -0.00122
Br2 0.00013 -0.00130 -0.00051
Br3 -0.00070 -0.00167 0.00216
Br4 0.01449 -0.02458 0.01674
Br5 -0.00141 0.00721 0.00329
Br6 0.00196 0.00076 -0.00062
Br7 0.00139 -0.00166 0.00221
Br8 0.00001 -0.00157 0.00030
Br9 0.00082 0.00116 -0.00059
Br10 -0.00309 0.00508 -0.00518
Br11 -0.00014 0.00213 -0.00040
Br12 -0.00068 0.00044 -0.00154
Br13 -0.00068 0.00058 0.00006
Br14 0.00007 -0.00237 -0.00317
Br15 -0.00049 -0.00003 0.00035
Br16 -0.00092 -0.00060 -0.00022
Br17 0.00019 -0.00035 0.00051
Br18 0.00116 0.00065 -0.00209
Br19 0.00031 0.00090 -0.00032
Br20 -0.00121 0.00232 0.00013
Br21 0.00051 0.00156 -0.00126
Br22 0.00085 0.00142 -0.00338
Br23 0.00027 0.00001 0.00161
Br24 -0.00243 -0.00156 0.00111
Sr1 0.00102 -0.00109 0.00133
Sr2 -0.00589 0.00399 -0.00303
Cs1 -0.00059 0.00100 0.00049
Cs2 -0.00026 0.00192 0.00163
Cs3 -0.00033 -0.00258 -0.00120
Cs4 -0.00018 0.00065 0.00142
Cs5 0.00000 -0.00268 -0.00121
Cs6 0.00126 0.00576 0.00198
Cs7 0.00034 -0.00068 -0.00042
Cs8 0.00007 0.00164 -0.00024
Hg1 0.00005 0.00083 -0.00032
Pb1 -0.00406 0.00423 -0.01045
Pb2 0.00003 -0.00271 -0.00060
Pb3 -0.00059 0.00139 0.00391

Br4 moved by 0.00000 -0.01500 -0.00001
Mn1 0.00001 0.00186 -0.00347
Mn2 0.00011 -0.00010 0.00471
Br1 -0.00173 0.00157 -0.00256
Br2 -0.00050 0.00161 -0.00058
Br3 -0.00086 -0.00144 0.00190
Br4 -0.01578 0.02356 -0.01563
Br5 0.00137 -0.00049 0.00342
Br6 0.00031 -0.00030 0.00184
Br7 0.00148 -0.00150 0.00158
Br8 0.00010 -0.00119 0.00091
Br9 0.00073 0.00065 -0.00051
Br10 0.00392 -0.00242 0.00373
Br11 0.00002 0.00064 -0.00081
Br12 -0.00158 -0.00090 0.00033
Br13 -0.00060 0.00011 0.00009
Br14 0.00002 -0.00446 -0.00352
Br15 -0.00105 -0.00177 0.00075
Br16 0.00008 -0.00206 0.00167
Br17 0.00018 0.00004 0.00059
Br18 0.00084 -0.00124 0.00263
Br19 0.00096 -0.00159 0.00016
Br20 0.00199 -0.00352 -0.00211
Br21 0.00105 0.00156 -0.00278
Br22 0.00006 -0.00053 0.00193
Br23 -0.00108 0.00124 0.00038
Br24 0.00044 0.00216 -0.00169
Sr1 -0.00102 0.00109 -0.00133
Sr2 0.00588 -0.00404 0.00302
Cs1 0.00131 -0.00341 -0.00340
Cs2 -0.00004 0.00165 0.00086
Cs3 0.00081 -0.00020 -0.00090
Cs4 -0.00030 0.00213 0.00068
Cs5 0.00029 -0.00089 -0.00129
Cs6 -0.00179 -0.00306 0.00092
Cs7 0.00024 -0.00115 -0.00076
Cs8 -0.00066 0.00019 0.00143
Hg1 -0.00005 -0.00083 0.00031
Pb1 0.00434 -0.01010 0.00745
Pb2 -0.00002 0.00271 0.00062
Pb3 0.00051 0.00442 -0.00058

Br4 moved by 0.00001 0.00519 0.01407
Mn1 0.00013 0.00029 -0.00503
Mn2 -0.00001 -0.00197 0.00394
Br1 -0.00161 0.00179 -0.00183
Br2 0.00040 0.00143 0.00154
Br3 -0.00109 -0.00145 0.00299
Br4 -0.01666 0.00663 -0.02799
Br5 -0.00082 0.00280 0.00082
Br6 0.00016 -0.00077 0.00151
Br7 0.00180 -0.00141 0.00322
Br8 0.00014 -0.00088 0.00127
Br9 0.00100 0.00156 -0.00073
Br10 0.00457 -0.00277 0.00474
Br11 0.00002 0.00100 -0.00073
Br12 -0.00162 -0.00098 0.00043
Br13 -0.00085 0.00090 -0.00004
Br14 0.00002 -0.00400 -0.00370
Br15 -0.00064 -0.00069 0.00021
Br16 0.00012 -0.00208 0.00177
Br17 0.00017 -0.00011 0.00108
Br18 0.00082 -0.00218 0.00226
Br19 0.00052 0.00003 -0.00040
Br20 -0.00019 -0.00040 -0.00191
Br21 0.00092 0.00173 -0.00194
Br22 0.00008 -0.00170 0.00133
Br23 0.00117 0.00275 0.00339
Br24 0.00063 0.00098 -0.00275
Sr1 -0.00120 0.00093 -0.00159
Sr2 0.00570 -0.00138 0.00490
Cs1 -0.00074 0.00034 0.00168
Cs2 0.00001 0.00145 0.00038
Cs3 -0.00014 -0.00193 0.00002
Cs4 -0.00029 0.00167 0.00117
Cs5 0.00029 -0.00134 -0.00122
Cs6 0.00087 0.00429 0.00291
Cs7 0.00023 -0.00086 -0.00145
Cs8 0.00026 0.00034 -0.00045
Hg1 -0.00004 -0.00113 -0.00177
Pb1 0.00531 -0.00766 0.01138
Pb2 -0.00002 -0.00009 0.00119
Pb3 0.00058 0.00486 -0.00061

Br4 moved by -0.00001 -0.00519 -0.01407
Mn1 -0.00011 0.00373 -0.00197
Mn2 -0.00001 -0.00203 0.00307
Br1 -0.00126 0.00136 -0.00196
Br2 -0.00075 -0.00111 -0.00259
Br3 -0.00047 -0.00167 0.00106
Br4 0.01535 -0.00715 0.02938
Br5 0.00072 0.00402 0.00584
Br6 0.00210 0.00122 -0.00030
Br7 0.00107 -0.00175 0.00056
Br8 -0.00003 -0.00188 -0.00006
Br9 0.00054 0.00024 -0.00036
Br10 -0.00372 0.00542 -0.00617
Br11 -0.00013 0.00176 -0.00049
Br12 -0.00064 0.00052 -0.00164
Br13 -0.00042 -0.00022 0.00020
Br14 0.00007 -0.00283 -0.00297
Br15 -0.00090 -0.00112 0.00089
Br16 -0.00095 -0.00058 -0.00033
Br17 0.00020 -0.00019 0.00000
Br18 0.00118 0.00161 -0.00170
Br19 0.00076 -0.00073 0.00025
Br20 0.00100 -0.00084 -0.00008
Br21 0.00064 0.00139 -0.00211
Br22 0.00082 0.00261 -0.00276
Br23 -0.00201 -0.00153 -0.00143
Br24 -0.00262 -0.00038 0.00217
Sr1 0.00119 -0.00093 0.00159
Sr2 -0.00574 0.00142 -0.00486
Cs1 0.00155 -0.00288 -0.00477
Cs2 -0.00030 0.00212 0.00211
Cs3 0.00062 -0.00086 -0.00212
Cs4 -0.00019 0.00111 0.00092
Cs5 0.00001 -0.00223 -0.00127
Cs6 -0.00150 -0.00182 -0.00009
Cs7 0.00036 -0.00097 0.00027
Cs8 -0.00084 0.00149 0.00164
Hg1 0.00004 0.00112 0.00179
Pb1 -0.00498 0.00152 -0.01444
Pb2 0.00002 0.00010 -0.00120
Pb3 -0.00066 0.00095 0.00393

Br5 moved by 0.01500 0.00000 0.00000
Mn1 -0.00049 0.00204 -0.00349
Mn2 -0.00052 -0.00203 0.00347
Br1 -0.00143 0.00159 -0.00194
Br2 -0.00019 0.00015 -0.00055
Br3 -0.00079 -0.00159 0.00204
Br4 -0.00034 -0.00183 0.00042
Br5 -0.00717 0.00354 0.00321
Br6 0.00182 -0.00108 -0.00090
Br7 0.00143 -0.00154 0.00187
Br8 0.00028 -0.00139 0.00053
Br9 0.00108 0.00012 -0.00160
Br10 0.00052 0.00209 0.00047
Br11 0.00004 0.00140 -0.00060
Br12 -0.00111 -0.00025 -0.00061
Br13 -0.00033 0.00111 0.00110
Br14 0.00014 -0.00339 -0.00331
Br15 -0.00046 0.00031 0.00090
Br16 -0.00046 -0.00131 0.00069
Br17 0.00018 -0.00015 0.00055
Br18 0.00103 -0.00028 0.00029
Br19 0.00095 -0.00159 -0.00043
Br20 0.00063 -0.00054 -0.00100
Br21 0.00077 0.00155 -0.00198
Br22 0.00039 0.00048 -0.00076
Br23 -0.00031 0.00060 0.00097
Br24 -0.00031 0.00218 0.00045
Sr1 -0.00053 -0.00020 0.00019
Sr2 -0.00053 -0.00012 0.00026
Cs1 0.00089 -0.00119 -0.00145
Cs2 0.00002 0.00175 0.00122
Cs3 0.00089 -0.00131 -0.00118
Cs4 -0.00039 0.00138 0.00106
Cs5 0.00069 -0.00175 -0.00126
Cs6 -0.00017 0.00123 0.00144
Cs7 0.00028 -0.00091 -0.00059
Cs8 -0.00041 0.00097 0.00050
Hg1 0.00009 0.00000 0.00001
Pb1 0.00249 -0.00300 -0.00167
Pb2 0.00131 0.00008 0.00001
Pb3 0.00002 0.00289 0.00167

Br5 moved by -0.01500 0.00000 0.00000
Mn1 0.00052 0.00197 -0.00351
Mn2 0.00050 -0.00198 0.00352
Br1 -0.00143 0.00157 -0.00184
Br2 -0.00018 0.00012 -0.00057
Br3 -0.00077 -0.00152 0.00200
Br4 -0.00053 0.00094 0.00103
Br5 0.00707 0.00330 0.00348
Br6 0.00043 0.00157 0.00214
Br7 0.00143 -0.00162 0.00191
Br8 -0.00017 -0.00136 0.00068
Br9 0.00047 0.00167 0.00047
Br10 0.00031 0.00059 -0.00190
Br11 -0.00015 0.00136 -0.00061
Br12 -0.00116 -0.00022 -0.00060
Br13 -0.00095 -0.00043 -0.00097
Br14 -0.00004 -0.00341 -0.00335
Br15 -0.00108 -0.00214 0.00020
Br16 -0.00037 -0.00135 0.00076
Br17 0.00019 -0.00016 0.00055
Br18 0.00098 -0.00031 0.00027
Br19 0.00033 0.00087 0.00028
Br20 0.00018 -0.00069 -0.00098
Br21 0.00079 0.00156 -0.00206
Br22 0.00049 0.00042 -0.00069
Br23 -0.00050 0.00063 0.00100
Br24 -0.00169 -0.00155 -0.00101
Sr1 0.00053 0.00020 -0.00020
Sr2 0.00053 0.00012 -0.00026
Cs1 -0.00021 -0.00119 -0.00137
Cs2 -0.00032 0.00182 0.00128
Cs3 -0.00041 -0.00148 -0.00093
Cs4 -0.00009 0.00140 0.00104
Cs5 -0.00040 -0.00182 -0.00124
Cs6 -0.00051 0.00115 0.00139
Cs7 0.00030 -0.00091 -0.00059
Cs8 -0.00017 0.00085 0.00068
Hg1 -0.00009 0.00002 0.00000
Pb1 -0.00241 -0.00298 -0.00178
Pb2 -0.00131 0.00007 0.00010
Pb3 -0.00010 0.00291 0.00166

Br5 moved by 0.00000 0.01500 0.00001
Mn1 0.00002 0.00436 -0.00623
Mn2 -0.00004 -0.00449 0.00679
Br1 -0.00261 0.00303 -0.00310
Br2 -0.00018 0.01048 0.00659
Br3 -0.00188 -0.00214 0.00339
Br4 -0.00278 0.00344 -0.00136
Br5 0.00008 -0.05431 -0.03190
Br6 -0.00173 -0.00162 0.00242
Br7 0.00256 -0.00218 0.00329
Br8 0.00009 -0.00122 0.00184
Br9 -0.00168 -0.00115 0.00189
Br10 0.00215 -0.00128 0.00150
Br11 0.00000 0.00073 -0.00146
Br12 -0.00166 -0.00050 0.00018
Br13 0.00182 -0.00167 0.00249
Br14 0.00005 0.00961 0.00563
Br15 0.00192 0.00185 -0.00129
Br16 0.00008 -0.00187 0.00148
Br17 0.00019 0.00139 0.00128
Br18 0.00168 0.00061 -0.00046
Br19 -0.00208 0.00238 -0.00189
Br20 0.00031 0.00138 -0.00101
Br21 0.00192 0.00300 -0.00320
Br22 -0.00019 0.00149 -0.00173
Br23 -0.00046 -0.00050 0.00049
Br24 0.00214 0.00241 -0.00154
Sr1 -0.00057 0.00182 -0.00206
Sr2 0.00094 -0.00209 0.00261
Cs1 0.00020 -0.00002 -0.00098
Cs2 -0.00007 0.00227 -0.00046
Cs3 0.00018 0.00138 -0.00014
Cs4 -0.00024 0.00085 0.00050
Cs5 0.00021 -0.00107 -0.00041
Cs6 -0.00049 -0.00079 0.00228
Cs7 0.00030 -0.00138 -0.00066
Cs8 -0.00029 0.00013 0.00000
Hg1 0.00001 -0.00493 -0.00297
Pb1 0.00009 0.01818 0.01097
Pb2 0.00002 0.01405 0.00815
Pb3 -0.00003 -0.00164 -0.00093

Br5 moved by 0.00000 -0.01500 -0.00001
Mn1 0.00000 -0.00033 -0.00079
Mn2 0.00001 0.00045 0.00021
Br1 -0.00028 0.00014 -0.00070
Br2 -0.00019 -0.01011 -0.00764
Br3 0.00030 -0.00098 0.00069
Br4 0.00187 -0.00426 0.00279
Br5 -0.00016 0.06100 0.03847
Br6 0.00398 0.00205 -0.00123
Br7 0.00032 -0.00099 0.00052
Br8 0.00002 -0.00154 -0.00063
Br9 0.00323 0.00299 -0.00297
Br10 -0.00132 0.00391 -0.00298
Br11 -0.00011 0.00205 0.00024
Br12 -0.00059 0.00004 -0.00140
Br13 -0.00311 0.00240 -0.00232
Br14 0.00004 -0.01659 -0.01241
Br15 -0.00350 -0.00370 0.00240
Br16 -0.00092 -0.00079 -0.00005
Br17 0.00019 -0.00170 -0.00020
Br18 0.00032 -0.00120 0.00103
Br19 0.00340 -0.00311 0.00174
Br20 0.00050 -0.00262 -0.00097
Br21 -0.00034 0.00013 -0.00087
Br22 0.00107 -0.00060 0.00029
Br23 -0.00035 0.00173 0.00151
Br24 -0.00412 -0.00181 0.00098
Sr1 0.00058 -0.00184 0.00209
Sr2 -0.00094 0.00211 -0.00261
Cs1 0.00048 -0.00231 -0.00192
Cs2 -0.00023 0.00130 0.00295
Cs3 0.00029 -0.00417 -0.00196
Cs4 -0.00023 0.00192 0.00159
Cs5 0.00008 -0.00257 -0.00202
Cs6 -0.00019 0.00317 0.00055
Cs7 0.00029 -0.00045 -0.00053
Cs8 -0.00029 0.00170 0.00118
Hg1 -0.00001 0.00490 0.00295
Pb1 -0.00002 -0.02261 -0.01321
Pb2 -0.00002 -0.01520 -0.00906
Pb3 -0.00005 0.00748 0.00430

Br5 moved by 0.00001 0.00519 0.01407
Mn1 0.00004 0.00426 -0.00696
Mn2 -0.00003 -0.00378 0.00661
Br1 -0.00255 0.00268 -0.00293
Br2 -0.00019 0.01048 0.00667
Br3 -0.00192 -0.00216 0.00379
Br4 -0.00219 0.00080 -0.00250
Br5 -0.00014 -0.04961 -0.03874
Br6 -0.00204 -0.00024 0.00304
Br7 0.00262 -0.00221 0.00369
Br8 0.00015 -0.00071 0.00250
Br9 -0.00194 0.00017 0.00270
Br10 0.00275 0.00066 0.00358
Br11 0.00000 0.00053 -0.00147
Br12 -0.00181 -0.00063 0.00050
Br13 0.00207 -0.00038 0.00326
Br14 0.00006 0.00950 0.00570
Br15 0.00166 0.00064 -0.00222
Br16 0.00021 -0.00192 0.00203
Br17 0.00018 0.00108 0.00173
Br18 0.00154 0.00035 -0.00024
Br19 -0.00181 0.00119 -0.00281
Br20 0.00037 0.00059 -0.00127
Br21 0.00187 0.00264 -0.00305
Br22 -0.00007 0.00097 -0.00149
Br23 -0.00046 -0.00040 0.00067
Br24 0.00186 0.00138 -0.00264
Sr1 -0.00093 0.00172 -0.00287
Sr2 0.00058 -0.00129 0.00245
Cs1 0.00027 -0.00024 -0.00086
Cs2 0.00000 0.00190 -0.00091
Cs3 0.00029 0.00042 0.00124
Cs4 -0.00024 0.00069 0.00074
Cs5 0.00029 -0.00088 -0.00043
Cs6 -0.00042 -0.00025 0.00247
Cs7 0.00029 -0.00113 -0.00100
Cs8 -0.00029 0.00009 0.00005
Hg1 0.00002 -0.00454 -0.00356
Pb1 -0.00001 0.01629 0.01406
Pb2 -0.00003 0.01240 0.01020
Pb3 -0.00007 -0.00106 -0.00174

Br5 moved by -0.00001 -0.00519 -0.01407
Mn1 -0.00001 -0.00026 -0.00006
Mn2 0.00000 -0.00025 0.00042
Br1 -0.00034 0.00049 -0.00087
Br2 -0.00018 -0.01011 -0.00772
Br3 0.00034 -0.00096 0.00028
Br4 0.00132 -0.00175 0.00391
Br5 0.00004 0.05625 0.04529
Br6 0.00426 0.00072 -0.00182
Br7 0.00027 -0.00095 0.00011
Br8 -0.00004 -0.00206 -0.00129
Br9 0.00352 0.00163 -0.00384
Br10 -0.00187 0.00202 -0.00495
Br11 -0.00011 0.00224 0.00025
Br12 -0.00045 0.00016 -0.00171
Br13 -0.00339 0.00106 -0.00315
Br14 0.00003 -0.01648 -0.01249
Br15 -0.00321 -0.00242 0.00335
Br16 -0.00105 -0.00074 -0.00060
Br17 0.00019 -0.00139 -0.00064
Br18 0.00046 -0.00094 0.00081
Br19 0.00309 -0.00185 0.00269
Br20 0.00044 -0.00182 -0.00072
Br21 -0.00029 0.00049 -0.00102
Br22 0.00095 -0.00008 0.00006
Br23 -0.00035 0.00164 0.00133
Br24 -0.00386 -0.00082 0.00204
Sr1 0.00093 -0.00171 0.00289
Sr2 -0.00059 0.00131 -0.00247
Cs1 0.00040 -0.00209 -0.00206
Cs2 -0.00030 0.00167 0.00340
Cs3 0.00019 -0.00321 -0.00334
Cs4 -0.00024 0.00209 0.00135
Cs5 0.00001 -0.00274 -0.00199
Cs6 -0.00025 0.00263 0.00036
Cs7 0.00030 -0.00069 -0.00018
Cs8 -0.00029 0.00174 0.00114
Hg1 -0.00001 0.00451 0.00355
Pb1 0.00008 -0.02058 -0.01646
Pb2 0.00003 -0.01365 -0.01095
Pb3 -0.00001 0.00690 0.00510

Br6 moved by 0.01500 0.00000 0.00000
Mn1 0.00005 0.00351 -0.00278
Mn2 0.00002 -0.00331 0.00266
Br1 -0.00200 0.00198 -0.00208
Br2 0.00025 0.00232 0.00075
Br3 -0.00129 -0.00191 0.00228
Br4 -0.00148 0.00038 -0.00063
Br5 0.00065 0.00054 0.00102
Br6 -0.04550 -0.01557 0.02305
Br7 0.00192 -0.00192 0.00210
Br8 0.00034 -0.00301 -0.00163
Br9 0.00116 0.00080 -0.00082
Br10 0.00766 -0.00031 0.00143
Br11 0.00017 0.00390 0.00017
Br12 0.00083 0.00124 -0.00258
Br13 -0.00096 0.00026 -0.00015
Br14 0.00007 -0.00395 -0.00387
Br15 -0.00102 -0.00085 0.00075
Br16 -0.00131 -0.00114 0.00047
Br17 0.00021 -0.00012 0.00047
Br18 0.00156 0.00019 -0.00046
Br19 0.00088 -0.00027 0.00011
Br20 0.00040 -0.00001 -0.00075
Br21 0.00136 0.00196 -0.00218
Br22 0.00006 0.00091 -0.00141
Br23 -0.00041 0.00016 0.00056
Br24 0.01307 0.00206 -0.00354
Sr1 0.00502 0.00602 -0.00832
Sr2 0.00017 -0.00131 0.00196
Cs1 0.00031 -0.00103 -0.00091
Cs2 -0.00027 0.00199 0.00089
Cs3 0.00079 0.00002 -0.00058
Cs4 -0.00019 0.00126 0.00142
Cs5 0.00005 -0.00159 -0.00154
Cs6 -0.00036 0.00065 0.00143
Cs7 0.00034 -0.00123 -0.00038
Cs8 0.00029 -0.00005 -0.00051
Hg1 -0.00007 -0.00112 -0.00068
Pb1 0.01807 0.00505 -0.00976
Pb2 -0.00001 0.00136 0.00100
Pb3 -0.00085 0.00213 0.00306

Br6 moved by -0.01500 0.00000 0.00000
Mn1 -0.00002 0.00052 -0.00421
Mn2 -0.00005 -0.00072 0.00433
Br1 -0.00088 0.00119 -0.00170
Br2 -0.00062 -0.00199 -0.00183
Br3 -0.00027 -0.00121 0.00177
Br4 0.00057 -0.00127 0.00205
Br5 -0.00074 0.00625 0.00563
Br6 0.04642 0.01570 -0.02136
Br7 0.00095 -0.00124 0.00169
Br8 -0.00021 0.00024 0.00283
Br9 0.00038 0.00100 -0.00028
Br10 -0.00683 0.00294 -0.00283
Br11 -0.00027 -0.00112 -0.00138
Br12 -0.00310 -0.00170 0.00137
Br13 -0.00031 0.00043 0.00030
Br14 0.00002 -0.00288 -0.00282
Br15 -0.00052 -0.00095 0.00035
Br16 0.00046 -0.00150 0.00095
Br17 0.00016 -0.00019 0.00062
Br18 0.00046 -0.00077 0.00101
Br19 0.00039 -0.00042 -0.00027
Br20 0.00041 -0.00121 -0.00123
Br21 0.00020 0.00116 -0.00187
Br22 0.00080 0.00001 -0.00004
Br23 -0.00040 0.00106 0.00142
Br24 -0.01495 -0.00139 0.00283
Sr1 -0.00515 -0.00629 0.00869
Sr2 -0.00017 0.00129 -0.00193
Cs1 0.00036 -0.00134 -0.00191
Cs2 -0.00001 0.00158 0.00160
Cs3 -0.00033 -0.00282 -0.00157
Cs4 -0.00029 0.00151 0.00068
Cs5 0.00026 -0.00199 -0.00095
Cs6 -0.00031 0.00172 0.00140
Cs7 0.00024 -0.00060 -0.00080
Cs8 -0.00089 0.00192 0.00169
Hg1 0.00007 0.00111 0.00068
Pb1 -0.01665 -0.01034 0.00578
Pb2 0.00001 -0.00135 -0.00099
Pb3 0.00078 0.00366 0.00030

Br6 moved by 0.00000 0.01500 0.00001
Mn1 0.00003 0.00268 -0.00393
Mn2 -0.00001 -0.00428 0.00271
Br1 -0.00172 0.00248 -0.00213
Br2 0.00072 0.00185 0.00004
Br3 -0.00085 -0.00155 0.00244
Br4 0.00005 0.00008 -0.00055
Br5 -0.00137 0.00157 0.00350
Br6 -0.01426 -0.02506 0.01755
Br7 0.00150 -0.00161 0.00237
Br8 -0.00027 -0.00247 0.00094
Br9 0.00072 0.00079 -0.00011
Br10 0.00190 -0.00075 0.00076
Br11 0.00101 0.00525 0.00000
Br12 0.00033 0.00101 -0.00230
Br13 -0.00059 0.00017 0.00037
Br14 0.00003 -0.00368 -0.00366
Br15 -0.00097 -0.00066 0.00080
Br16 -0.00190 -0.00015 -0.00172
Br17 0.00018 0.00028 0.00061
Br18 0.00153 0.00019 -0.00044
Br19 0.00086 -0.00010 0.00019
Br20 0.00040 0.00013 -0.00103
Br21 0.00111 0.00283 -0.00233
Br22 -0.00009 0.00112 -0.00177
Br23 -0.00040 0.00034 0.00086
Br24 0.00139 0.00207 -0.00389
Sr1 0.00761 0.01034 -0.01184
Sr2 0.00013 -0.00104 0.00187
Cs1 0.00031 -0.00101 -0.00125
Cs2 -0.00035 0.00247 0.00075
Cs3 0.00102 0.00079 0.00021
Cs4 -0.00023 0.00141 0.00123
Cs5 0.00089 -0.00310 -0.00133
Cs6 -0.00037 0.00052 0.00164
Cs7 0.00032 -0.00160 -0.00044
Cs8 -0.00218 0.00569 0.00122
Hg1 0.00008 -0.00156 -0.00067
Pb1 0.00360 0.00261 -0.00409
Pb2 -0.00006 0.00046 -0.00020
Pb3 -0.00009 0.00148 0.00362

Br6 moved by 0.00000 -0.01500 -0.00001
Mn1 0.00000 0.00133 -0.00307
Mn2 -0.00002 0.00028 0.00430
Br1 -0.00114 0.00068 -0.00165
Br2 -0.00107 -0.00152 -0.00112
Br3 -0.00070 -0.00156 0.00161
Br4 -0.00090 -0.00098 0.00197
Br5 0.00128 0.00525 0.00317
Br6 0.01699 0.02544 -0.01675
Br7 0.00137 -0.00155 0.00142
Br8 0.00038 -0.00030 0.00026
Br9 0.00082 0.00102 -0.00099
Br10 -0.00107 0.00343 -0.00220
Br11 -0.00115 -0.00255 -0.00121
Br12 -0.00260 -0.00148 0.00110
Br13 -0.00069 0.00052 -0.00022
Br14 0.00006 -0.00314 -0.00302
Br15 -0.00057 -0.00115 0.00029
Br16 0.00107 -0.00251 0.00318
Br17 0.00019 -0.00058 0.00048
Br18 0.00048 -0.00078 0.00100
Br19 0.00042 -0.00059 -0.00034
Br20 0.00041 -0.00137 -0.00095
Br21 0.00044 0.00029 -0.00172
Br22 0.00097 -0.00022 0.00033
Br23 -0.00041 0.00090 0.00113
Br24 -0.00345 -0.00150 0.00334
Sr1 -0.00790 -0.01046 0.01228
Sr2 -0.00013 0.00105 -0.00188
Cs1 0.00036 -0.00137 -0.00158
Cs2 0.00006 0.00110 0.00175
Cs3 -0.00057 -0.00360 -0.00239
Cs4 -0.00025 0.00137 0.00087
Cs5 -0.00060 -0.00048 -0.00116
Cs6 -0.00031 0.00186 0.00119
Cs7 0.00026 -0.00022 -0.00075
Cs8 0.00145 -0.00355 0.00004
Hg1 -0.00007 0.00156 0.00066
Pb1 -0.00350 -0.00846 0.00072
Pb2 0.00006 -0.00047 0.00021
Pb3 0.00002 0.00432 -0.00029

Br6 moved by 0.00001 0.00519 0.01407
Mn1 -0.00002 0.00036 -0.00524
Mn2 -0.00005 -0.00220 0.00407
Br1 -0.00134 0.00172 -0.00204
Br2 0.00039 0.00001 -0.00145
Br3 -0.00049 -0.00115 0.00209
Br4 -0.00101 -0.00141 0.00161
Br5 -0.00190 0.00448 0.00518
Br6 0.01674 0.00779 -0.02767
Br7 0.00116 -0.00120 0.00198
Br8 -0.00118 0.00047 0.00424
Br9 0.00046 0.00109 0.00064
Br10 -0.00093 0.00201 -0.00295
Br11 0.00027 0.00147 -0.00163
Br12 -0.00248 -0.00140 0.00094
Br13 -0.00036 0.00043 0.00097
Br14 0.00003 -0.00277 -0.00262
Br15 -0.00079 -0.00061 0.00051
Br16 0.00097 -0.00324 0.00245
Br17 0.00018 -0.00023 0.00051
Br18 0.00052 -0.00074 0.00096
Br19 0.00070 -0.00002 -0.00012
Br20 0.00040 -0.00085 -0.00117
Br21 0.00074 0.00191 -0.00224
Br22 0.00094 -0.00020 0.00028
Br23 -0.00039 0.00083 0.00171
Br24 -0.00274 -0.00203 0.00244
Sr1 -0.00746 -0.00797 0.01305
Sr2 -0.00015 0.00125 -0.00157
Cs1 0.00036 -0.00121 -0.00212
Cs2 -0.00098 0.00126 0.00000
Cs3 0.00197 0.00066 0.00287
Cs4 -0.00027 0.00137 0.00037
Cs5 0.00032 -0.00203 -0.00051
Cs6 -0.00032 0.00144 0.00153
Cs7 0.00028 -0.00079 -0.00061
Cs8 -0.00110 0.00300 0.00212
Hg1 0.00010 -0.00003 0.00037
Pb1 -0.00250 -0.00394 0.00302
Pb2 -0.00008 -0.00147 -0.00162
Pb3 0.00000 0.00395 -0.00035

Br6 moved by -0.00001 -0.00519 -0.01407
Mn1 0.00005 0.00363 -0.00177
Mn2 0.00002 -0.00181 0.00292
Br1 -0.00152 0.00144 -0.00174
Br2 -0.00076 0.00031 0.00035
Br3 -0.00107 -0.00196 0.00195
Br4 0.00015 0.00053 -0.00018
Br5 0.00187 0.00233 0.00146
Br6 -0.01405 -0.00693 0.02889
Br7 0.00171 -0.00195 0.00180
Br8 0.00126 -0.00321 -0.00296
Br9 0.00108 0.00071 -0.00174
Br10 0.00176 0.00066 0.00149
Br11 -0.00038 0.00129 0.00042
Br12 0.00022 0.00093 -0.00214
Br13 -0.00091 0.00026 -0.00082
Br14 0.00006 -0.00406 -0.00406
Br15 -0.00075 -0.00120 0.00059
Br16 -0.00180 0.00056 -0.00100
Br17 0.00019 -0.00007 0.00058
Br18 0.00149 0.00015 -0.00039
Br19 0.00057 -0.00067 -0.00002
Br20 0.00040 -0.00039 -0.00081
Br21 0.00082 0.00121 -0.00181
Br22 -0.00006 0.00110 -0.00172
Br23 -0.00041 0.00041 0.00027
Br24 0.00066 0.00261 -0.00298
Sr1 0.00722 0.00763 -0.01285
Sr2 0.00016 -0.00125 0.00155
Cs1 0.00031 -0.00117 -0.00071
Cs2 0.00068 0.00231 0.00249
Cs3 -0.00163 -0.00361 -0.00524
Cs4 -0.00021 0.00141 0.00172
Cs5 -0.00003 -0.00154 -0.00199
Cs6 -0.00036 0.00094 0.00130
Cs7 0.00030 -0.00103 -0.00057
Cs8 0.00049 -0.00109 -0.00093
Hg1 -0.00010 0.00003 -0.00036
Pb1 0.00257 -0.00184 -0.00633
Pb2 0.00009 0.00149 0.00162
Pb3 -0.00008 0.00186 0.00369

Br8 moved by 0.01500 0.00000 0.00000
Mn1 0.00204 0.00201 -0.00350
Mn2 0.00003 -0.00200 0.00349
Br1 -0.00151 0.00164 -0.00200
Br2 -0.00007 0.00014 -0.00056
Br3 0.00141 0.00257 0.00152
Br4 -0.00033 -0.00050 0.00083
Br5 0.00018 0.00345 0.00343
Br6 0.00140 -0.00010 -0.00058
Br7 0.00355 -0.00566 0.00241
Br8 -0.01287 -0.00127 0.00071
Br9 0.00316 -0.00009 -0.00489
Br10 0.00149 0.00193 0.00074
Br11 -0.00008 0.00138 -0.00060
Br12 -0.00091 0.00085 -0.00066
Br13 0.00170 0.00130 0.00438
Br14 0.00014 -0.00336 -0.00330
Br15 -0.00056 -0.00082 0.00040
Br16 0.00065 -0.00295 0.00059
Br17 0.00052 -0.00021 0.00053
Br18 0.00100 -0.00030 0.00028
Br19 0.00084 -0.00043 0.00007
Br20 0.00040 -0.00062 -0.00098
Br21 0.00070 0.00149 -0.00191
Br22 0.00055 0.00037 -0.00061
Br23 -0.00055 0.00062 0.00099
Br24 -0.00101 0.00029 -0.00027
Sr1 0.00126 -0.00006 -0.00003
Sr2 -0.00002 0.00001 -0.00001
Cs1 0.00001 -0.00118 -0.00143
Cs2 -0.00008 0.00171 0.00141
Cs3 0.00048 -0.00136 -0.00102
Cs4 0.00040 0.00139 0.00111
Cs5 0.00002 -0.00184 -0.00116
Cs6 -0.00034 0.00119 0.00140
Cs7 0.00054 -0.00095 -0.00060
Cs8 0.00035 0.00086 0.00060
Hg1 -0.00124 0.00003 0.00004
Pb1 -0.00077 -0.00258 -0.00206
Pb2 -0.00171 -0.00007 0.00000
Pb3 -0.00077 0.00312 0.00124

Br8 moved by -0.01500 0.00000 0.00000
Mn1 -0.00202 0.00189 -0.00357
Mn2 -0.00006 -0.00201 0.00351
Br1 -0.00136 0.00152 -0.00178
Br2 -0.00031 0.00018 -0.00053
Br3 -0.00298 -0.00565 0.00253
Br4 -0.00054 -0.00040 0.00061
Br5 -0.00027 0.00338 0.00325
Br6 0.00086 0.00056 0.00178
Br7 -0.00068 0.00254 0.00138
Br8 0.01298 -0.00159 0.00042
Br9 -0.00161 0.00191 0.00384
Br10 -0.00066 0.00073 -0.00220
Br11 -0.00003 0.00139 -0.00061
Br12 -0.00135 -0.00132 -0.00055
Br13 -0.00298 -0.00059 -0.00418
Br14 -0.00005 -0.00347 -0.00338
Br15 -0.00098 -0.00099 0.00070
Br16 -0.00148 0.00027 0.00084
Br17 -0.00014 -0.00011 0.00056
Br18 0.00101 -0.00028 0.00028
Br19 0.00044 -0.00026 -0.00022
Br20 0.00040 -0.00061 -0.00100
Br21 0.00086 0.00162 -0.00214
Br22 0.00032 0.00053 -0.00083
Br23 -0.00025 0.00061 0.00099
Br24 -0.00100 0.00029 -0.00029
Sr1 -0.00126 0.00016 0.00011
Sr2 0.00002 -0.00001 0.00001
Cs1 0.00067 -0.00119 -0.00140
Cs2 -0.00022 0.00187 0.00108
Cs3 -0.00001 -0.00142 -0.00108
Cs4 -0.00088 0.00139 0.00099
Cs5 0.00027 -0.00173 -0.00132
Cs6 -0.00034 0.00118 0.00142
Cs7 0.00004 -0.00088 -0.00058
Cs8 -0.00094 0.00096 0.00058
Hg1 0.00124 -0.00003 -0.00004
Pb1 0.00084 -0.00322 -0.00127
Pb2 0.00171 0.00007 0.00000
Pb3 0.00070 0.00269 0.00209

Br8 moved by 0.00000 0.01500 0.00001
Mn1 0.00010 0.01783 0.00475
Mn2 -0.00001 -0.00327 0.00283
Br1 -0.00169 0.00216 -0.00231
Br2 -0.00020 -0.00138 -0.00201
Br3 0.00598 0.00621 -0.00033
Br4 -0.00014 -0.00064 0.00132
Br5 -0.00006 0.00358 0.00400
Br6 -0.00050 -0.00084 0.00298
Br7 -0.00533 0.00635 -0.00055
Br8 0.00021 -0.05571 -0.02777
Br9 -0.00303 -0.00048 0.00395
Br10 0.00279 0.00059 0.00177
Br11 -0.00006 0.00489 0.00181
Br12 0.00136 0.00364 -0.00194
Br13 0.00305 -0.00106 0.00449
Br14 0.00007 -0.00406 -0.00401
Br15 -0.00167 -0.00137 0.00132
Br16 -0.00348 0.00167 -0.00002
Br17 0.00021 0.00309 0.00150
Br18 0.00157 0.00045 -0.00022
Br19 0.00153 -0.00080 0.00068
Br20 0.00040 -0.00066 -0.00146
Br21 0.00105 0.00215 -0.00245
Br22 0.00003 0.00120 -0.00140
Br23 -0.00040 0.00177 0.00202
Br24 -0.00145 0.00003 0.00004
Sr1 -0.00007 0.01416 0.00852
Sr2 0.00000 -0.00091 -0.00010
Cs1 0.00034 -0.00194 -0.00235
Cs2 -0.00012 0.00476 0.00200
Cs3 0.00019 -0.00154 -0.00210
Cs4 -0.00011 0.00241 0.00232
Cs5 0.00015 -0.00267 -0.00180
Cs6 -0.00035 0.00121 0.00177
Cs7 0.00039 -0.00272 -0.00053
Cs8 -0.00030 0.00226 0.00121
Hg1 0.00005 -0.00226 0.00350
Pb1 0.00051 -0.00083 -0.00360
Pb2 0.00001 0.00252 -0.00196
Pb3 -0.00103 0.00018 0.00413

Br8 moved by 0.00000 -0.01500 -0.00001
Mn1 -0.00007 -0.01251 -0.01071
Mn2 -0.00002 -0.00073 0.00418
Br1 -0.00118 0.00099 -0.00147
Br2 -0.00017 0.00166 0.00091
Br3 -0.00741 -0.00917 0.00435
Br4 -0.00074 -0.00026 0.00012
Br5 -0.00003 0.00325 0.00268
Br6 0.00275 0.00133 -0.00175
Br7 0.00806 -0.00935 0.00430
Br8 -0.00011 0.05243 0.02882
Br9 0.00457 0.00226 -0.00507
Br10 -0.00196 0.00210 -0.00321
Br11 -0.00005 -0.00217 -0.00305
Br12 -0.00366 -0.00416 0.00074
Br13 -0.00434 0.00172 -0.00435
Br14 0.00003 -0.00275 -0.00266
Br15 0.00013 -0.00044 -0.00023
Br16 0.00268 -0.00436 0.00146
Br17 0.00016 -0.00338 -0.00040
Br18 0.00044 -0.00104 0.00079
Br19 -0.00026 0.00011 -0.00084
Br20 0.00041 -0.00058 -0.00053
Br21 0.00051 0.00096 -0.00160
Br22 0.00084 -0.00030 -0.00004
Br23 -0.00041 -0.00056 -0.00005
Br24 -0.00057 0.00055 -0.00061
Sr1 0.00008 -0.01517 -0.00933
Sr2 0.00000 0.00092 0.00010
Cs1 0.00033 -0.00043 -0.00048
Cs2 -0.00018 -0.00119 0.00049
Cs3 0.00029 -0.00124 0.00001
Cs4 -0.00037 0.00033 -0.00018
Cs5 0.00015 -0.00090 -0.00068
Cs6 -0.00033 0.00116 0.00106
Cs7 0.00019 0.00090 -0.00066
Cs8 -0.00028 -0.00038 -0.00008
Hg1 -0.00005 0.00226 -0.00346
Pb1 -0.00043 -0.00496 0.00026
Pb2 -0.00001 -0.00254 0.00198
Pb3 0.00097 0.00562 -0.00082

Br8 moved by 0.00001 0.00519 0.01407
Mn1 0.00012 0.01535 0.00721
Mn2 -0.00001 -0.00260 0.00184
Br1 -0.00161 0.00169 -0.00198
Br2 -0.00020 -0.00121 -0.00171
Br3 0.00286 0.00200 -0.00086
Br4 -0.00001 -0.00080 0.00170
Br5 -0.00012 0.00463 0.00503
Br6 -0.00150 0.00017 0.00487
Br7 -0.00219 0.00200 -0.00103
Br8 0.00024 -0.04674 -0.04059
Br9 -0.00627 0.00158 0.00796
Br10 0.00344 0.00157 0.00228
Br11 -0.00005 0.00486 0.00188
Br12 0.00047 0.00170 -0.00229
Br13 0.00625 0.00095 0.00847
Br14 0.00006 -0.00444 -0.00415
Br15 -0.00199 -0.00163 0.00202
Br16 -0.00276 0.00080 -0.00073
Br17 0.00019 0.00164 0.00098
Br18 0.00145 -0.00008 -0.00009
Br19 0.00186 -0.00105 0.00138
Br20 0.00041 -0.00112 -0.00086
Br21 0.00097 0.00169 -0.00212
Br22 0.00014 0.00090 -0.00115
Br23 -0.00041 0.00190 0.00177
Br24 -0.00160 0.00006 0.00060
Sr1 -0.00006 0.01307 0.01064
Sr2 -0.00001 -0.00037 -0.00078
Cs1 0.00033 -0.00225 -0.00185
Cs2 -0.00022 0.00356 0.00361
Cs3 0.00014 -0.00205 -0.00274
Cs4 -0.00021 0.00227 0.00248
Cs5 0.00014 -0.00266 -0.00183
Cs6 -0.00033 0.00154 0.00134
Cs7 0.00034 -0.00191 -0.00032
Cs8 -0.00040 0.00244 0.00113
Hg1 0.00002 -0.00092 0.00253
Pb1 0.00111 -0.00126 -0.00498
Pb2 -0.00002 0.00311 -0.00380
Pb3 -0.00053 0.00164 0.00411

Br8 moved by -0.00001 -0.00519 -0.01407
Mn1 -0.00008 -0.00997 -0.01348
Mn2 -0.00001 -0.00139 0.00516
Br1 -0.00125 0.00146 -0.00179
Br2 -0.00017 0.00152 0.00062
Br3 -0.00443 -0.00514 0.00489
Br4 -0.00086 -0.00010 -0.00026
Br5 0.00003 0.00219 0.00165
Br6 0.00380 0.00029 -0.00373
Br7 0.00506 -0.00518 0.00479
Br8 -0.00014 0.04371 0.04150
Br9 0.00766 0.00026 -0.00888
Br10 -0.00264 0.00109 -0.00374
Br11 -0.00006 -0.00214 -0.00312
Br12 -0.00272 -0.00214 0.00110
Br13 -0.00738 -0.00023 -0.00815
Br14 0.00003 -0.00239 -0.00254
Br15 0.00045 -0.00018 -0.00092
Br16 0.00192 -0.00345 0.00219
Br17 0.00018 -0.00194 0.00011
Br18 0.00056 -0.00051 0.00065
Br19 -0.00057 0.00036 -0.00153
Br20 0.00040 -0.00012 -0.00113
Br21 0.00059 0.00142 -0.00192
Br22 0.00074 0.00000 -0.00030
Br23 -0.00040 -0.00068 0.00020
Br24 -0.00040 0.00053 -0.00117
Sr1 0.00007 -0.01419 -0.01133
Sr2 0.00001 0.00037 0.00079
Cs1 0.00034 -0.00013 -0.00097
Cs2 -0.00007 0.00001 -0.00113
Cs3 0.00034 -0.00073 0.00065
Cs4 -0.00027 0.00047 -0.00031
Cs5 0.00016 -0.00090 -0.00066
Cs6 -0.00034 0.00084 0.00149
Cs7 0.00024 0.00009 -0.00086
Cs8 -0.00018 -0.00059 0.00000
Hg1 -0.00002 0.00093 -0.00254
Pb1 -0.00105 -0.00456 0.00165
Pb2 0.00002 -0.00307 0.00379
Pb3 0.00045 0.00415 -0.00077

Br9 moved by 0.01500 0.00000 0.00000
Mn1 0.00565 0.00592 -0.00906
Mn2 -0.00201 -0.00369 0.00589
Br1 -0.00184 0.00222 -0.00280
Br2 -0.00028 -0.00042 -0.00135
Br3 0.00023 -0.00103 0.00128
Br4 -0.00014 -0.00040 0.00095
Br5 0.00026 0.00097 0.00134
Br6 0.00152 0.00018 0.00029
Br7 -0.00112 0.00018 -0.00063
Br8 0.00243 -0.00519 -0.00545
Br9 -0.04149 -0.01448 0.02153
Br10 0.00012 0.00120 -0.00097
Br11 0.00016 0.00049 -0.00157
Br12 -0.00138 -0.00043 -0.00055
Br13 0.01531 -0.00230 0.00385
Br14 0.00036 -0.00071 -0.00175
Br15 0.00724 0.00358 -0.00587
Br16 -0.00012 -0.00156 0.00076
Br17 0.00009 0.00080 0.00080
Br18 0.00140 0.00001 0.00022
Br19 -0.00003 -0.00043 0.00004
Br20 0.00061 0.00059 -0.00048
Br21 0.00106 0.00195 -0.00258
Br22 0.00014 0.00073 -0.00069
Br23 0.00199 0.00759 0.00253
Br24 -0.00126 0.00031 -0.00008
Sr1 0.00011 0.00172 0.00102
Sr2 0.00011 -0.00156 -0.00124
Cs1 0.00146 -0.00247 -0.00167
Cs2 0.00102 0.00248 0.00243
Cs3 0.00077 -0.00057 -0.00101
Cs4 0.00032 0.00104 0.00030
Cs5 0.00031 -0.00165 -0.00058
Cs6 -0.00018 0.00052 0.00152
Cs7 0.00025 -0.00134 -0.00010
Cs8 -0.00034 0.00059 0.00117
Hg1 0.00065 -0.00118 0.00170
Pb1 -0.00009 -0.00165 -0.00077
Pb2 0.00688 0.00637 -0.00920
Pb3 -0.00017 0.00163 0.00079

Br9 moved by -0.01500 0.00000 0.00000
Mn1 -0.00497 -0.00145 0.00141
Mn2 0.00201 -0.00030 0.00109
Br1 -0.00102 0.00093 -0.00097
Br2 -0.00009 0.00073 0.00026
Br3 -0.00180 -0.00209 0.00278
Br4 -0.00074 -0.00050 0.00049
Br5 -0.00035 0.00588 0.00535
Br6 0.00074 0.00028 0.00092
Br7 0.00399 -0.00339 0.00447
Br8 -0.00233 0.00241 0.00661
Br9 0.04283 0.01627 -0.02260
Br10 0.00071 0.00146 -0.00047
Br11 -0.00027 0.00228 0.00037
Br12 -0.00088 -0.00004 -0.00065
Br13 -0.01635 0.00296 -0.00366
Br14 -0.00026 -0.00614 -0.00494
Br15 -0.00889 -0.00544 0.00705
Br16 -0.00072 -0.00110 0.00069
Br17 0.00029 -0.00111 0.00029
Br18 0.00062 -0.00060 0.00035
Br19 0.00135 -0.00025 -0.00021
Br20 0.00019 -0.00183 -0.00151
Br21 0.00050 0.00117 -0.00146
Br22 0.00073 0.00017 -0.00076
Br23 -0.00280 -0.00629 -0.00054
Br24 -0.00075 0.00027 -0.00048
Sr1 -0.00011 -0.00172 -0.00103
Sr2 -0.00011 0.00157 0.00125
Cs1 -0.00084 0.00018 -0.00116
Cs2 -0.00137 0.00106 -0.00002
Cs3 -0.00025 -0.00220 -0.00102
Cs4 -0.00076 0.00168 0.00181
Cs5 -0.00002 -0.00192 -0.00192
Cs6 -0.00050 0.00187 0.00131
Cs7 0.00034 -0.00048 -0.00109
Cs8 -0.00024 0.00123 0.00001
Hg1 -0.00067 0.00119 -0.00172
Pb1 0.00016 -0.00416 -0.00257
Pb2 -0.00748 -0.00675 0.00975
Pb3 0.00010 0.00418 0.00255

Br9 moved by 0.00000 0.01500 0.00001
Mn1 0.00276 0.00657 -0.00648
Mn2 -0.00090 -0.00345 0.00555
Br1 -0.00176 0.00209 -0.00264
Br2 -0.00033 -0.00034 -0.00124
Br3 -0.00029 -0.00157 0.00138
Br4 -0.00023 -0.00020 0.00133
Br5 -0.00081 0.00134 0.00332
Br6 0.00103 0.00011 0.00085
Br7 -0.00017 0.00182 -0.00422
Br8 -0.00095 -0.00273 0.00183
Br9 -0.01463 -0.02443 0.01260
Br10 0.00053 0.00109 -0.00051
Br11 0.00003 0.00092 -0.00120
Br12 -0.00108 0.00001 -0.00039
Br13 0.00192 -0.00243 0.00234
Br14 0.00125 -0.00066 -0.00273
Br15 0.00372 0.00172 -0.00344
Br16 -0.00040 -0.00128 0.00075
Br17 0.00007 0.00095 0.00071
Br18 0.00129 0.00088 0.00024
Br19 0.00066 0.00032 -0.00151
Br20 0.00051 0.00051 -0.00080
Br21 0.00115 0.00215 -0.00289
Br22 0.00019 0.00132 -0.00082
Br23 0.00410 0.00880 0.00207
Br24 -0.00121 0.00035 0.00004
Sr1 0.00001 0.00053 -0.00013
Sr2 0.00014 -0.00221 -0.00117
Cs1 -0.00072 0.00079 -0.00179
Cs2 0.00040 0.00302 0.00169
Cs3 0.00035 -0.00004 -0.00117
Cs4 -0.00105 0.00299 0.00044
Cs5 0.00019 -0.00164 -0.00077
Cs6 -0.00029 0.00040 0.00165
Cs7 0.00021 -0.00165 -0.00007
Cs8 -0.00042 0.00092 0.00097
Hg1 0.00104 -0.00125 0.00179
Pb1 -0.00002 -0.00208 -0.00185
Pb2 0.00383 0.00564 -0.00469
Pb3 -0.00010 0.00071 0.00094

Br9 moved by 0.00000 -0.01500 -0.00001
Mn1 -0.00251 -0.00252 -0.00070
Mn2 0.00087 -0.00057 0.00144
Br1 -0.00110 0.00106 -0.00113
Br2 -0.00004 0.00065 0.00015
Br3 -0.00128 -0.00155 0.00268
Br4 -0.00064 -0.00070 0.00012
Br5 0.00073 0.00548 0.00335
Br6 0.00123 0.00035 0.00036
Br7 0.00304 -0.00496 0.00793
Br8 0.00105 0.00000 -0.00059
Br9 0.01610 0.02606 -0.01364
Br10 0.00031 0.00158 -0.00093
Br11 -0.00014 0.00185 -0.00001
Br12 -0.00118 -0.00047 -0.00083
Br13 -0.00324 0.00313 -0.00220
Br14 -0.00120 -0.00621 -0.00394
Br15 -0.00529 -0.00354 0.00456
Br16 -0.00044 -0.00138 0.00069
Br17 0.00030 -0.00126 0.00038
Br18 0.00072 -0.00147 0.00032
Br19 0.00061 -0.00102 0.00137
Br20 0.00029 -0.00175 -0.00118
Br21 0.00041 0.00096 -0.00116
Br22 0.00069 -0.00042 -0.00063
Br23 -0.00478 -0.00738 -0.00009
Br24 -0.00081 0.00023 -0.00060
Sr1 -0.00001 -0.00054 0.00012
Sr2 -0.00014 0.00221 0.00116
Cs1 0.00128 -0.00300 -0.00105
Cs2 -0.00070 0.00054 0.00078
Cs3 0.00014 -0.00274 -0.00092
Cs4 0.00067 -0.00037 0.00168
Cs5 0.00011 -0.00193 -0.00172
Cs6 -0.00039 0.00198 0.00118
Cs7 0.00037 -0.00017 -0.00111
Cs8 -0.00017 0.00091 0.00021
Hg1 -0.00104 0.00126 -0.00180
Pb1 0.00010 -0.00371 -0.00149
Pb2 -0.00395 -0.00566 0.00481
Pb3 0.00002 0.00509 0.00241

Br9 moved by 0.00001 0.00519 0.01407
Mn1 -0.00245 0.00096 0.00164
Mn2 0.00086 -0.00056 0.00145
Br1 -0.00110 0.00105 -0.00115
Br2 -0.00007 0.00068 0.00043
Br3 -0.00128 -0.00217 0.00224
Br4 -0.00045 -0.00040 0.00076
Br5 -0.00131 0.00498 0.00579
Br6 0.00085 0.00061 0.00173
Br7 0.00302 -0.00607 0.00707
Br8 -0.00432 0.00234 0.00780
Br9 0.01609 0.00449 -0.02879
Br10 0.00067 0.00155 0.00012
Br11 -0.00016 0.00195 0.00039
Br12 -0.00093 0.00009 -0.00065
Br13 -0.00323 0.00152 -0.00332
Br14 0.00080 -0.00418 -0.00528
Br15 -0.00528 -0.00376 0.00440
Br16 -0.00062 -0.00067 0.00074
Br17 0.00033 -0.00098 0.00033
Br18 0.00110 -0.00010 0.00009
Br19 0.00061 -0.00147 0.00107
Br20 0.00032 -0.00133 -0.00123
Br21 0.00041 0.00095 -0.00117
Br22 0.00033 0.00057 -0.00102
Br23 0.00062 0.00132 -0.00070
Br24 -0.00105 0.00058 -0.00013
Sr1 -0.00013 -0.00186 -0.00166
Sr2 -0.00001 0.00007 0.00053
Cs1 -0.00020 -0.00035 -0.00040
Cs2 0.00086 0.00209 0.00316
Cs3 0.00111 -0.00138 0.00077
Cs4 -0.00034 0.00174 0.00235
Cs5 0.00010 -0.00184 -0.00207
Cs6 -0.00038 0.00168 0.00139
Cs7 0.00042 -0.00055 -0.00072
Cs8 -0.00021 0.00115 -0.00028
Hg1 -0.00103 0.00124 -0.00179
Pb1 0.00008 -0.00435 -0.00347
Pb2 -0.00403 -0.00257 0.00706
Pb3 0.00002 0.00301 0.00251

Br9 moved by -0.00001 -0.00519 -0.01407
Mn1 0.00269 0.00321 -0.00874
Mn2 -0.00089 -0.00345 0.00555
Br1 -0.00176 0.00211 -0.00263
Br2 -0.00030 -0.00037 -0.00152
Br3 -0.00029 -0.00094 0.00182
Br4 -0.00042 -0.00050 0.00068
Br5 0.00117 0.00185 0.00094
Br6 0.00142 -0.00014 -0.00052
Br7 -0.00016 0.00297 -0.00333
Br8 0.00456 -0.00517 -0.00675
Br9 -0.01461 -0.00268 0.02788
Br10 0.00017 0.00112 -0.00157
Br11 0.00005 0.00081 -0.00160
Br12 -0.00134 -0.00056 -0.00055
Br13 0.00190 -0.00082 0.00346
Br14 -0.00070 -0.00264 -0.00141
Br15 0.00372 0.00194 -0.00329
Br16 -0.00021 -0.00200 0.00070
Br17 0.00004 0.00067 0.00077
Br18 0.00091 -0.00049 0.00048
Br19 0.00066 0.00077 -0.00121
Br20 0.00049 0.00009 -0.00076
Br21 0.00115 0.00216 -0.00288
Br22 0.00055 0.00033 -0.00042
Br23 -0.00144 -0.00012 0.00266
Br24 -0.00096 0.00001 -0.00044
Sr1 0.00014 0.00187 0.00166
Sr2 0.00001 -0.00006 -0.00052
Cs1 0.00087 -0.00201 -0.00243
Cs2 -0.00127 0.00143 -0.00083
Cs3 -0.00054 -0.00136 -0.00271
Cs4 -0.00013 0.00102 -0.00024
Cs5 0.00020 -0.00173 -0.00042
Cs6 -0.00030 0.00070 0.00144
Cs7 0.00017 -0.00127 -0.00047
Cs8 -0.00037 0.00067 0.00146
Hg1 0.00103 -0.00124 0.00178
Pb1 -0.00002 -0.00147 0.00014
Pb2 0.00391 0.00247 -0.00699
Pb3 -0.00009 0.00279 0.00081

Br10 moved by 0.01500 0.00000 0.00000
Mn1 0.00009 0.00046 -0.00438
Mn2 0.00007 -0.00053 0.00442
Br1 -0.00091 0.00113 -0.00175
Br2 -0.00012 -0.00135 -0.00139
Br3 -0.00035 -0.00128 0.00182
Br4 0.00401 -0.00396 0.00643
Br5 0.00006 0.00515 0.00516
Br6 0.00838 0.00174 -0.00141
Br7 0.00099 -0.00131 0.00168
Br8 0.00113 0.00100 0.00298
Br9 0.00048 0.00101 -0.00032
Br10 -0.04810 0.01730 -0.02316
Br11 0.00101 -0.00171 -0.00197
Br12 -0.00202 -0.00172 0.00142
Br13 -0.00026 0.00046 0.00038
Br14 0.00000 -0.00291 -0.00285
Br15 -0.00047 -0.00089 0.00033
Br16 0.00519 -0.00100 0.00021
Br17 0.00016 -0.00026 0.00055
Br18 0.00064 -0.00079 0.00103
Br19 0.00037 -0.00035 -0.00027
Br20 0.00051 -0.00104 -0.00115
Br21 0.00033 0.00119 -0.00191
Br22 0.00078 -0.00005 0.00004
Br23 -0.00029 0.00092 0.00131
Br24 -0.00201 0.00088 -0.00100
Sr1 0.02579 -0.00865 0.01234
Sr2 -0.00150 0.00063 -0.00087
Cs1 0.00051 -0.00137 -0.00195
Cs2 0.00112 0.00017 -0.00056
Cs3 -0.00015 -0.00162 -0.00006
Cs4 -0.00033 0.00142 0.00058
Cs5 0.00135 0.00028 -0.00041
Cs6 -0.00016 0.00176 0.00143
Cs7 0.00020 -0.00046 -0.00076
Cs8 -0.00064 0.00016 0.00107
Hg1 -0.00005 0.00089 0.00055
Pb1 0.00299 -0.00802 0.00326
Pb2 -0.00002 -0.00117 -0.00074
Pb3 0.00121 0.00392 -0.00004

Br10 moved by -0.01500 0.00000 0.00000
Mn1 -0.00006 0.00355 -0.00263
Mn2 -0.00010 -0.00348 0.00258
Br1 -0.00196 0.00203 -0.00203
Br2 -0.00025 0.00165 0.00030
Br3 -0.00121 -0.00184 0.00223
Br4 -0.00490 0.00306 -0.00498
Br5 -0.00015 0.00168 0.00152
Br6 -0.00611 -0.00123 0.00256
Br7 0.00187 -0.00185 0.00210
Br8 -0.00102 -0.00374 -0.00174
Br9 0.00106 0.00079 -0.00077
Br10 0.04748 -0.01421 0.02109
Br11 -0.00112 0.00444 0.00075
Br12 -0.00025 0.00125 -0.00263
Br13 -0.00102 0.00023 -0.00023
Br14 0.00009 -0.00391 -0.00382
Br15 -0.00107 -0.00092 0.00077
Br16 -0.00601 -0.00172 0.00132
Br17 0.00021 -0.00004 0.00054
Br18 0.00137 0.00020 -0.00046
Br19 0.00090 -0.00034 0.00012
Br20 0.00030 -0.00019 -0.00083
Br21 0.00123 0.00193 -0.00214
Br22 0.00010 0.00095 -0.00147
Br23 -0.00052 0.00032 0.00067
Br24 0.00003 -0.00029 0.00044
Sr1 -0.02424 0.00808 -0.01152
Sr2 0.00150 -0.00063 0.00087
Cs1 0.00016 -0.00100 -0.00088
Cs2 -0.00142 0.00343 0.00310
Cs3 0.00063 -0.00116 -0.00203
Cs4 -0.00014 0.00135 0.00152
Cs5 -0.00106 -0.00390 -0.00209
Cs6 -0.00051 0.00062 0.00140
Cs7 0.00038 -0.00136 -0.00042
Cs8 0.00007 0.00167 0.00011
Hg1 0.00005 -0.00089 -0.00055
Pb1 -0.00306 0.00241 -0.00684
Pb2 0.00002 0.00117 0.00073
Pb3 -0.00129 0.00189 0.00336

Br10 moved by 0.00000 0.01500 0.00001
Mn1 0.00002 0.00242 -0.00361
Mn2 -0.00013 -0.00403 0.00240
Br1 -0.00180 0.00289 -0.00219
Br2 -0.00077 0.00256 -0.00004
Br3 -0.00092 -0.00142 0.00215
Br4 -0.00461 0.00331 -0.00503
Br5 0.00071 0.00081 0.00357
Br6 -0.00050 -0.00186 0.00210
Br7 0.00161 -0.00144 0.00207
Br8 0.00065 -0.00214 0.00114
Br9 0.00064 0.00066 -0.00023
Br10 0.01637 -0.02339 0.01590
Br11 -0.00165 0.00438 0.00054
Br12 -0.00095 0.00095 -0.00305
Br13 -0.00052 0.00017 0.00055
Br14 0.00007 -0.00395 -0.00377
Br15 -0.00100 -0.00085 0.00124
Br16 -0.00007 -0.00019 -0.00199
Br17 0.00020 0.00037 0.00039
Br18 0.00149 0.00042 -0.00078
Br19 0.00086 -0.00027 0.00050
Br20 0.00032 0.00018 -0.00075
Br21 0.00109 0.00250 -0.00225
Br22 -0.00010 0.00118 -0.00179
Br23 -0.00048 0.00036 0.00068
Br24 -0.00004 0.00082 -0.00154
Sr1 -0.00552 0.00405 -0.00293
Sr2 0.00120 -0.00115 0.00144
Cs1 0.00020 -0.00101 -0.00100
Cs2 -0.00130 0.00424 0.00356
Cs3 0.00062 -0.00057 -0.00193
Cs4 -0.00019 0.00160 0.00127
Cs5 0.00132 0.00182 -0.00086
Cs6 -0.00050 0.00025 0.00140
Cs7 0.00035 -0.00170 -0.00024
Cs8 -0.00084 -0.00026 0.00041
Hg1 0.00004 -0.00207 -0.00044
Pb1 -0.00526 0.00781 -0.01064
Pb2 0.00002 0.00112 -0.00051
Pb3 -0.00066 0.00144 0.00427

Br10 moved by 0.00000 -0.01500 -0.00001
Mn1 0.00001 0.00161 -0.00338
Mn2 0.00011 0.00002 0.00461
Br1 -0.00107 0.00026 -0.00159
Br2 0.00037 -0.00222 -0.00106
Br3 -0.00064 -0.00170 0.00190
Br4 0.00373 -0.00419 0.00646
Br5 -0.00079 0.00600 0.00310
Br6 0.00274 0.00231 -0.00087
Br7 0.00126 -0.00172 0.00172
Br8 -0.00055 -0.00063 0.00007
Br9 0.00091 0.00115 -0.00087
Br10 -0.01509 0.02614 -0.01695
Br11 0.00157 -0.00165 -0.00176
Br12 -0.00130 -0.00141 0.00186
Br13 -0.00076 0.00052 -0.00040
Br14 0.00003 -0.00287 -0.00291
Br15 -0.00054 -0.00095 -0.00015
Br16 -0.00079 -0.00246 0.00343
Br17 0.00017 -0.00068 0.00070
Br18 0.00052 -0.00100 0.00134
Br19 0.00042 -0.00042 -0.00066
Br20 0.00049 -0.00142 -0.00123
Br21 0.00047 0.00061 -0.00180
Br22 0.00097 -0.00028 0.00035
Br23 -0.00033 0.00087 0.00130
Br24 -0.00198 -0.00023 0.00097
Sr1 0.00555 -0.00401 0.00295
Sr2 -0.00120 0.00116 -0.00144
Cs1 0.00047 -0.00137 -0.00183
Cs2 0.00096 -0.00064 -0.00098
Cs3 -0.00014 -0.00222 -0.00018
Cs4 -0.00029 0.00118 0.00083
Cs5 -0.00115 -0.00569 -0.00170
Cs6 -0.00018 0.00213 0.00144
Cs7 0.00023 -0.00012 -0.00095
Cs8 0.00025 0.00209 0.00077
Hg1 -0.00004 0.00207 0.00043
Pb1 0.00507 -0.01347 0.00689
Pb2 -0.00002 -0.00112 0.00052
Pb3 0.00059 0.00436 -0.00093

Br10 moved by 0.00001 0.00519 0.01407
Mn1 0.00014 0.00021 -0.00488
Mn2 -0.00001 -0.00199 0.00365
Br1 -0.00139 0.00185 -0.00208
Br2 -0.00049 -0.00031 -0.00190
Br3 -0.00051 -0.00085 0.00177
Br4 0.00305 -0.00334 0.00573
Br5 0.00130 0.00462 0.00686
Br6 0.00256 0.00090 -0.00161
Br7 0.00114 -0.00095 0.00167
Br8 0.00166 0.00071 0.00295
Br9 0.00049 0.00102 0.00034
Br10 -0.01471 0.00803 -0.02854
Br11 -0.00073 0.00173 -0.00141
Br12 -0.00129 -0.00213 0.00112
Br13 -0.00031 0.00055 0.00133
Br14 0.00002 -0.00289 -0.00243
Br15 -0.00082 -0.00086 0.00080
Br16 -0.00083 -0.00349 0.00259
Br17 0.00018 -0.00026 0.00037
Br18 0.00056 -0.00094 0.00124
Br19 0.00068 -0.00028 0.00015
Br20 0.00045 -0.00097 -0.00105
Br21 0.00070 0.00164 -0.00218
Br22 0.00094 -0.00019 0.00029
Br23 -0.00033 0.00106 0.00162
Br24 -0.00183 -0.00068 0.00063
Sr1 0.00607 -0.00149 0.00490
Sr2 -0.00101 0.00085 -0.00149
Cs1 0.00048 -0.00146 -0.00227
Cs2 -0.00164 0.00380 0.00518
Cs3 0.00082 -0.00194 -0.00213
Cs4 -0.00030 0.00148 0.00022
Cs5 0.00112 0.00084 0.00014
Cs6 -0.00022 0.00160 0.00141
Cs7 0.00024 -0.00067 -0.00043
Cs8 -0.00065 0.00038 0.00156
Hg1 -0.00006 -0.00001 0.00087
Pb1 0.00406 -0.00860 0.00786
Pb2 -0.00003 -0.00150 -0.00232
Pb3 0.00052 0.00450 -0.00054

Br10 moved by -0.00001 -0.00519 -0.01407
Mn1 -0.00011 0.00379 -0.00212
Mn2 -0.00002 -0.00203 0.00334
Br1 -0.00148 0.00131 -0.00171
Br2 0.00012 0.00062 0.00081
Br3 -0.00105 -0.00226 0.00228
Br4 -0.00392 0.00243 -0.00429
Br5 -0.00144 0.00220 -0.00028
Br6 -0.00031 -0.00044 0.00283
Br7 0.00173 -0.00221 0.00211
Br8 -0.00151 -0.00345 -0.00171
Br9 0.00105 0.00079 -0.00143
Br10 0.01595 -0.00572 0.02710
Br11 0.00062 0.00104 0.00020
Br12 -0.00096 0.00165 -0.00233
Br13 -0.00096 0.00014 -0.00117
Br14 0.00007 -0.00394 -0.00425
Br15 -0.00073 -0.00095 0.00030
Br16 -0.00004 0.00081 -0.00116
Br17 0.00019 -0.00004 0.00072
Br18 0.00146 0.00035 -0.00067
Br19 0.00060 -0.00042 -0.00030
Br20 0.00036 -0.00027 -0.00093
Br21 0.00086 0.00147 -0.00187
Br22 -0.00006 0.00109 -0.00173
Br23 -0.00048 0.00018 0.00037
Br24 -0.00019 0.00127 -0.00120
Sr1 -0.00605 0.00146 -0.00494
Sr2 0.00101 -0.00085 0.00148
Cs1 0.00020 -0.00093 -0.00056
Cs2 0.00121 -0.00006 -0.00242
Cs3 -0.00034 -0.00085 0.00002
Cs4 -0.00018 0.00130 0.00187
Cs5 -0.00086 -0.00449 -0.00263
Cs6 -0.00045 0.00078 0.00142
Cs7 0.00034 -0.00116 -0.00075
Cs8 0.00007 0.00145 -0.00037
Hg1 0.00006 0.00000 -0.00086
Pb1 -0.00418 0.00309 -0.01136
Pb2 0.00003 0.00151 0.00230
Pb3 -0.00059 0.00130 0.00388

Br13 moved by 0.01500 0.00000 0.00000
Mn1 0.00462 -0.00128 0.00116
Mn2 -0.00194 -0.00028 0.00106
Br1 -0.00116 0.00119 -0.00133
Br2 -0.00027 0.00072 0.00025
Br3 -0.00332 -0.00328 0.00449
Br4 -0.00070 -0.00049 0.00050
Br5 0.00026 0.00589 0.00535
Br6 0.00081 0.00029 0.00088
Br7 0.00244 -0.00212 0.00266
Br8 0.00240 0.00230 0.00648
Br9 0.01648 0.00347 -0.00422
Br10 0.00080 0.00145 -0.00042
Br11 0.00015 0.00227 0.00036
Br12 -0.00089 -0.00001 -0.00062
Br13 -0.04239 0.01525 -0.02135
Br14 0.00036 -0.00616 -0.00495
Br15 -0.00148 -0.00087 0.00051
Br16 -0.00068 -0.00111 0.00068
Br17 0.00010 -0.00110 0.00030
Br18 0.00068 -0.00057 0.00033
Br19 0.00873 -0.00480 0.00633
Br20 0.00060 -0.00183 -0.00151
Br21 0.00036 0.00092 -0.00112
Br22 0.00082 0.00012 -0.00073
Br23 0.00191 -0.00617 -0.00048
Br24 -0.00076 0.00023 -0.00049
Sr1 0.00011 -0.00170 -0.00103
Sr2 0.00011 0.00155 0.00122
Cs1 0.00141 0.00007 -0.00115
Cs2 0.00096 0.00110 0.00010
Cs3 0.00088 -0.00227 -0.00120
Cs4 0.00046 0.00193 0.00181
Cs5 0.00031 -0.00192 -0.00192
Cs6 -0.00017 0.00187 0.00130
Cs7 0.00023 -0.00049 -0.00108
Cs8 -0.00035 0.00123 0.00002
Hg1 0.00060 0.00118 -0.00170
Pb1 0.00002 -0.00415 -0.00260
Pb2 0.00755 -0.00666 0.00961
Pb3 -0.00005 0.00421 0.00253

Br13 moved by -0.01500 0.00000 0.00000
Mn1 -0.00522 0.00574 -0.00880
Mn2 0.00189 -0.00371 0.00591
Br1 -0.00171 0.00197 -0.00245
Br2 -0.00010 -0.00041 -0.00134
Br3 0.00175 0.00012 -0.00037
Br4 -0.00017 -0.00042 0.00094
Br5 -0.00036 0.00096 0.00135
Br6 0.00146 0.00018 0.00033
Br7 0.00043 -0.00104 0.00113
Br8 -0.00228 -0.00509 -0.00532
Br9 -0.01517 -0.00168 0.00315
Br10 0.00004 0.00121 -0.00102
Br11 -0.00026 0.00049 -0.00157
Br12 -0.00138 -0.00045 -0.00059
Br13 0.04127 -0.01457 0.02151
Br14 -0.00027 -0.00069 -0.00175
Br15 -0.00010 -0.00093 0.00058
Br16 -0.00015 -0.00155 0.00076
Br17 0.00027 0.00079 0.00079
Br18 0.00133 -0.00002 0.00023
Br19 -0.00734 0.00405 -0.00639
Br20 0.00021 0.00058 -0.00048
Br21 0.00119 0.00219 -0.00292
Br22 0.00005 0.00078 -0.00071
Br23 -0.00271 0.00746 0.00247
Br24 -0.00125 0.00035 -0.00007
Sr1 -0.00011 0.00169 0.00102
Sr2 -0.00011 -0.00155 -0.00122
Cs1 -0.00069 -0.00237 -0.00167
Cs2 -0.00121 0.00244 0.00232
Cs3 -0.00044 -0.00049 -0.00083
Cs4 -0.00097 0.00078 0.00030
Cs5 -0.00001 -0.00166 -0.00057
Cs6 -0.00050 0.00052 0.00152
Cs7 0.00035 -0.00133 -0.00010
Cs8 -0.00024 0.00059 0.00116
Hg1 -0.00058 -0.00117 0.00169
Pb1 0.00005 -0.00166 -0.00073
Pb2 -0.00694 0.00628 -0.00907
Pb3 -0.00003 0.00160 0.00081

Br13 moved by 0.00000 0.01500 0.00001
Mn1 -0.00265 0.00661 -0.00647
Mn2 0.00082 -0.00344 0.00555
Br1 -0.00180 0.00217 -0.00275
Br2 -0.00004 -0.00034 -0.00124
Br3 0.00087 0.00180 -0.00403
Br4 -0.00025 -0.00022 0.00123
Br5 0.00072 0.00138 0.00332
Br6 0.00105 0.00006 0.00076
Br7 0.00093 -0.00157 0.00124
Br8 0.00101 -0.00275 0.00177
Br9 -0.00183 -0.00187 0.00171
Br10 0.00054 0.00115 -0.00044
Br11 -0.00014 0.00092 -0.00119
Br12 -0.00105 0.00002 -0.00035
Br13 0.01430 -0.02507 0.01294
Br14 -0.00116 -0.00069 -0.00273
Br15 -0.00086 -0.00023 -0.00088
Br16 -0.00042 -0.00125 0.00077
Br17 0.00030 0.00094 0.00070
Br18 0.00125 0.00058 0.00020
Br19 -0.00377 0.00218 -0.00397
Br20 0.00030 0.00050 -0.00082
Br21 0.00111 0.00206 -0.00277
Br22 0.00011 0.00170 -0.00078
Br23 -0.00481 0.00875 0.00203
Br24 -0.00121 0.00036 0.00005
Sr1 -0.00006 0.00052 -0.00013
Sr2 -0.00015 -0.00219 -0.00119
Cs1 0.00128 0.00059 -0.00179
Cs2 -0.00063 0.00299 0.00164
Cs3 0.00004 0.00001 -0.00108
Cs4 0.00083 0.00345 0.00041
Cs5 0.00011 -0.00165 -0.00078
Cs6 -0.00040 0.00040 0.00164
Cs7 0.00040 -0.00164 -0.00007
Cs8 -0.00017 0.00092 0.00098
Hg1 -0.00100 -0.00125 0.00179
Pb1 0.00013 -0.00210 -0.00186
Pb2 -0.00360 0.00555 -0.00446
Pb3 -0.00009 0.00067 0.00103

Br13 moved by 0.00000 -0.01500 -0.00001
Mn1 0.00246 -0.00256 -0.00072
Mn2 -0.00085 -0.00057 0.00144
Br1 -0.00107 0.00099 -0.00103
Br2 -0.00033 0.00064 0.00015
Br3 -0.00243 -0.00490 0.00802
Br4 -0.00062 -0.00069 0.00021
Br5 -0.00082 0.00544 0.00335
Br6 0.00121 0.00041 0.00045
Br7 0.00194 -0.00159 0.00255
Br8 -0.00089 0.00003 -0.00052
Br9 0.00342 0.00368 -0.00282
Br10 0.00030 0.00151 -0.00100
Br11 0.00003 0.00184 -0.00002
Br12 -0.00121 -0.00048 -0.00086
Br13 -0.01548 0.02560 -0.01271
Br14 0.00130 -0.00618 -0.00394
Br15 -0.00068 -0.00157 0.00200
Br16 -0.00042 -0.00141 0.00067
Br17 0.00007 -0.00125 0.00039
Br18 0.00077 -0.00116 0.00037
Br19 0.00507 -0.00289 0.00384
Br20 0.00051 -0.00174 -0.00116
Br21 0.00045 0.00105 -0.00128
Br22 0.00076 -0.00079 -0.00067
Br23 0.00388 -0.00734 -0.00004
Br24 -0.00080 0.00022 -0.00061
Sr1 0.00006 -0.00054 0.00012
Sr2 0.00014 0.00219 0.00118
Cs1 -0.00050 -0.00281 -0.00105
Cs2 0.00035 0.00058 0.00083
Cs3 0.00043 -0.00279 -0.00101
Cs4 -0.00142 -0.00085 0.00170
Cs5 0.00019 -0.00192 -0.00170
Cs6 -0.00027 0.00198 0.00119
Cs7 0.00018 -0.00018 -0.00111
Cs8 -0.00042 0.00091 0.00020
Hg1 0.00100 0.00125 -0.00179
Pb1 -0.00006 -0.00369 -0.00148
Pb2 0.00372 -0.00557 0.00457
Pb3 0.00002 0.00514 0.00232

Br13 moved by 0.00001 0.00519 0.01407
Mn1 0.00237 0.00101 0.00164
Mn2 -0.00085 -0.00055 0.00145
Br1 -0.00107 0.00097 -0.00104
Br2 -0.00030 0.00068 0.00043
Br3 -0.00242 -0.00603 0.00717
Br4 -0.00044 -0.00038 0.00078
Br5 0.00121 0.00497 0.00573
Br6 0.00089 0.00045 0.00145
Br7 0.00194 -0.00219 0.00212
Br8 0.00434 0.00225 0.00770
Br9 0.00342 0.00208 -0.00395
Br10 0.00074 0.00171 0.00046
Br11 0.00005 0.00193 0.00039
Br12 -0.00093 0.00010 -0.00065
Br13 -0.01557 0.00364 -0.02795
Br14 -0.00071 -0.00417 -0.00525
Br15 -0.00068 -0.00203 0.00170
Br16 -0.00060 -0.00076 0.00076
Br17 0.00004 -0.00098 0.00033
Br18 0.00109 -0.00020 0.00006
Br19 0.00509 -0.00314 0.00369
Br20 0.00049 -0.00132 -0.00123
Br21 0.00045 0.00103 -0.00129
Br22 0.00032 0.00065 -0.00098
Br23 -0.00139 0.00127 -0.00071
Br24 -0.00108 0.00062 -0.00014
Sr1 0.00014 -0.00187 -0.00164
Sr2 0.00005 0.00007 0.00053
Cs1 0.00082 -0.00040 -0.00042
Cs2 -0.00104 0.00201 0.00296
Cs3 -0.00085 -0.00127 0.00113
Cs4 -0.00002 0.00187 0.00236
Cs5 0.00021 -0.00185 -0.00207
Cs6 -0.00030 0.00167 0.00139
Cs7 0.00017 -0.00054 -0.00072
Cs8 -0.00040 0.00116 -0.00028
Hg1 0.00099 0.00124 -0.00179
Pb1 0.00009 -0.00428 -0.00355
Pb2 0.00385 -0.00242 0.00692
Pb3 -0.00013 0.00300 0.00250

Br13 moved by -0.00001 -0.00519 -0.01407
Mn1 -0.00255 0.00316 -0.00875
Mn2 0.00082 -0.00346 0.00555
Br1 -0.00180 0.00219 -0.00274
Br2 -0.00008 -0.00037 -0.00151
Br3 0.00087 0.00297 -0.00315
Br4 -0.00044 -0.00052 0.00066
Br5 -0.00126 0.00186 0.00099
Br6 0.00137 0.00002 -0.00024
Br7 0.00093 -0.00097 0.00167
Br8 -0.00435 -0.00507 -0.00665
Br9 -0.00183 -0.00026 0.00284
Br10 0.00009 0.00095 -0.00190
Br11 -0.00016 0.00082 -0.00160
Br12 -0.00134 -0.00057 -0.00055
Br13 0.01437 -0.00296 0.02827
Br14 0.00080 -0.00265 -0.00143
Br15 -0.00085 0.00021 -0.00059
Br16 -0.00023 -0.00190 0.00069
Br17 0.00033 0.00067 0.00076
Br18 0.00092 -0.00038 0.00050
Br19 -0.00379 0.00244 -0.00382
Br20 0.00032 0.00008 -0.00076
Br21 0.00111 0.00208 -0.00275
Br22 0.00056 0.00024 -0.00046
Br23 0.00059 -0.00007 0.00267
Br24 -0.00093 -0.00003 -0.00043
Sr1 -0.00014 0.00188 0.00163
Sr2 -0.00005 -0.00006 -0.00051
Cs1 -0.00014 -0.00196 -0.00242
Cs2 0.00086 0.00151 -0.00063
Cs3 0.00122 -0.00147 -0.00305
Cs4 -0.00046 0.00089 -0.00026
Cs5 0.00008 -0.00172 -0.00043
Cs6 -0.00038 0.00071 0.00144
Cs7 0.00042 -0.00128 -0.00047
Cs8 -0.00019 0.00066 0.00146
Hg1 -0.00100 -0.00124 0.00178
Pb1 -0.00002 -0.00154 0.00022
Pb2 -0.00372 0.00231 -0.00686
Pb3 0.00005 0.00281 0.00083

Br18 moved by 0.01500 0.00000 0.00000
Mn1 0.00004 0.00082 -0.00466
Mn2 0.00002 -0.00077 0.00444
Br1 -0.00200 0.00162 -0.00233
Br2 -0.00016 0.00022 -0.00060
Br3 -0.00129 -0.00168 0.00244
Br4 -0.00133 -0.00028 0.00046
Br5 -0.00002 0.00410 0.00366
Br6 0.00169 0.00076 -0.00011
Br7 0.00192 -0.00165 0.00228
Br8 0.00005 -0.00081 0.00087
Br9 0.00116 0.00119 -0.00055
Br10 0.00004 0.00182 -0.00139
Br11 -0.00006 0.00094 -0.00109
Br12 0.01294 0.00224 -0.00338
Br13 -0.00096 0.00059 0.00008
Br14 0.00074 -0.00026 -0.00143
Br15 -0.00103 -0.00111 0.00057
Br16 -0.00145 -0.00035 -0.00052
Br17 0.00064 -0.00214 -0.00105
Br18 -0.04565 -0.01601 0.02278
Br19 0.00088 -0.00055 -0.00008
Br20 0.00063 -0.00224 -0.00309
Br21 0.00137 0.00157 -0.00246
Br22 0.00768 -0.00100 0.00156
Br23 -0.00012 0.00327 0.00173
Br24 0.00096 0.00164 -0.00235
Sr1 0.00017 -0.00137 0.00192
Sr2 0.00502 0.00570 -0.00854
Cs1 0.00022 -0.00093 -0.00173
Cs2 -0.00018 0.00126 0.00127
Cs3 0.00029 -0.00170 -0.00080
Cs4 0.00029 0.00052 -0.00011
Cs5 0.00012 -0.00161 -0.00073
Cs6 -0.00045 0.00141 0.00113
Cs7 0.00089 0.00047 -0.00001
Cs8 -0.00024 0.00083 0.00096
Hg1 -0.00007 0.00104 0.00080
Pb1 -0.00077 -0.00395 -0.00047
Pb2 -0.00001 -0.00142 -0.00091
Pb3 0.01802 0.00782 -0.00857

Br18 moved by -0.01500 0.00000 0.00000
Mn1 -0.00001 0.00318 -0.00235
Mn2 -0.00005 -0.00323 0.00258
Br1 -0.00087 0.00154 -0.00146
Br2 -0.00021 0.00009 -0.00049
Br3 -0.00027 -0.00144 0.00161
Br4 0.00044 -0.00060 0.00096
Br5 -0.00007 0.00273 0.00302
Br6 0.00058 -0.00029 0.00131
Br7 0.00095 -0.00151 0.00150
Br8 0.00006 -0.00194 0.00034
Br9 0.00038 0.00062 -0.00055
Br10 0.00078 0.00085 -0.00007
Br11 -0.00005 0.00181 -0.00013
Br12 -0.01508 -0.00260 0.00204
Br13 -0.00031 0.00011 0.00008
Br14 -0.00064 -0.00652 -0.00522
Br15 -0.00052 -0.00070 0.00053
Br16 0.00059 -0.00230 0.00194
Br17 -0.00026 0.00181 0.00212
Br18 0.04632 0.01508 -0.02174
Br19 0.00039 -0.00014 -0.00007
Br20 0.00019 0.00099 0.00109
Br21 0.00020 0.00155 -0.00160
Br22 -0.00681 0.00188 -0.00296
Br23 -0.00067 -0.00202 0.00025
Br24 -0.00297 -0.00105 0.00178
Sr1 -0.00017 0.00135 -0.00189
Sr2 -0.00515 -0.00594 0.00892
Cs1 0.00047 -0.00145 -0.00110
Cs2 -0.00012 0.00230 0.00122
Cs3 0.00019 -0.00108 -0.00129
Cs4 -0.00079 0.00231 0.00220
Cs5 0.00017 -0.00196 -0.00175
Cs6 -0.00022 0.00097 0.00171
Cs7 -0.00032 -0.00232 -0.00122
Cs8 -0.00035 0.00100 0.00023
Hg1 0.00007 -0.00103 -0.00080
Pb1 0.00086 -0.00187 -0.00284
Pb2 0.00001 0.00141 0.00090
Pb3 -0.01674 -0.00158 0.01120

Br18 moved by 0.00000 0.01500 0.00001
Mn1 0.00004 -0.00017 -0.00443
Mn2 0.00002 -0.00154 0.00312
Br1 -0.00152 0.00148 -0.00171
Br2 -0.00018 0.00010 -0.00061
Br3 -0.00107 -0.00135 0.00238
Br4 -0.00182 0.00050 -0.00164
Br5 -0.00003 0.00432 0.00370
Br6 0.00161 0.00071 -0.00005
Br7 0.00171 -0.00136 0.00221
Br8 0.00005 -0.00064 0.00056
Br9 0.00107 0.00208 -0.00078
Br10 -0.00008 0.00204 -0.00167
Br11 -0.00006 0.00112 -0.00076
Br12 0.00056 0.00154 -0.00373
Br13 -0.00091 0.00121 -0.00015
Br14 0.00194 -0.00128 -0.00295
Br15 -0.00075 -0.00084 0.00083
Br16 0.00018 -0.00081 -0.00052
Br17 -0.00040 -0.00106 0.00073
Br18 -0.01431 -0.02419 0.01670
Br19 0.00058 -0.00028 0.00024
Br20 0.00008 -0.00154 -0.00054
Br21 0.00082 0.00148 -0.00162
Br22 0.00180 -0.00140 0.00069
Br23 0.00080 0.00457 0.00145
Br24 0.00034 0.00133 -0.00190
Sr1 0.00016 -0.00102 0.00172
Sr2 0.00717 0.00932 -0.01156
Cs1 0.00118 -0.00255 -0.00147
Cs2 -0.00018 0.00111 0.00147
Cs3 0.00026 -0.00203 -0.00083
Cs4 -0.00205 0.00598 0.00167
Cs5 0.00013 -0.00159 -0.00105
Cs6 -0.00051 0.00180 0.00093
Cs7 0.00109 0.00122 0.00082
Cs8 -0.00028 0.00093 0.00071
Hg1 -0.00010 0.00033 -0.00016
Pb1 -0.00001 -0.00444 -0.00001
Pb2 0.00009 -0.00204 -0.00083
Pb3 0.00259 0.00694 -0.00099

Br18 moved by 0.00000 -0.01500 -0.00001
Mn1 -0.00001 0.00419 -0.00256
Mn2 -0.00005 -0.00247 0.00388
Br1 -0.00134 0.00167 -0.00208
Br2 -0.00019 0.00021 -0.00048
Br3 -0.00049 -0.00176 0.00167
Br4 0.00094 -0.00140 0.00310
Br5 -0.00006 0.00251 0.00298
Br6 0.00065 -0.00025 0.00126
Br7 0.00116 -0.00179 0.00156
Br8 0.00006 -0.00213 0.00065
Br9 0.00046 -0.00027 -0.00032
Br10 0.00092 0.00062 0.00023
Br11 -0.00006 0.00164 -0.00045
Br12 -0.00289 -0.00203 0.00254
Br13 -0.00036 -0.00052 0.00030
Br14 -0.00179 -0.00550 -0.00373
Br15 -0.00079 -0.00097 0.00027
Br16 -0.00099 -0.00185 0.00194
Br17 0.00077 0.00075 0.00036
Br18 0.01675 0.02345 -0.01650
Br19 0.00070 -0.00041 -0.00039
Br20 0.00074 0.00030 -0.00145
Br21 0.00074 0.00164 -0.00243
Br22 -0.00093 0.00232 -0.00214
Br23 -0.00164 -0.00341 0.00054
Br24 -0.00235 -0.00075 0.00134
Sr1 -0.00015 0.00104 -0.00173
Sr2 -0.00740 -0.00939 0.01193
Cs1 -0.00051 0.00017 -0.00136
Cs2 -0.00012 0.00246 0.00103
Cs3 0.00021 -0.00075 -0.00127
Cs4 0.00143 -0.00289 0.00050
Cs5 0.00017 -0.00198 -0.00144
Cs6 -0.00016 0.00058 0.00190
Cs7 -0.00055 -0.00307 -0.00208
Cs8 -0.00030 0.00089 0.00047
Hg1 0.00010 -0.00034 0.00016
Pb1 0.00008 -0.00136 -0.00333
Pb2 -0.00008 0.00204 0.00081
Pb3 -0.00266 -0.00118 0.00432

Br18 moved by 0.00001 0.00519 0.01407
Mn1 0.00000 0.00183 -0.00271
Mn2 -0.00003 -0.00354 0.00162
Br1 -0.00114 0.00167 -0.00097
Br2 -0.00018 0.00037 -0.00017
Br3 -0.00071 -0.00116 0.00189
Br4 0.00106 -0.00235 0.00270
Br5 -0.00003 0.00302 0.00320
Br6 0.00061 -0.00028 0.00130
Br7 0.00137 -0.00114 0.00170
Br8 0.00005 -0.00160 0.00040
Br9 0.00082 0.00127 -0.00081
Br10 0.00095 0.00058 0.00027
Br11 -0.00005 0.00160 0.00011
Br12 -0.00354 -0.00301 0.00228
Br13 -0.00069 0.00057 -0.00019
Br14 0.00138 -0.00386 -0.00511
Br15 -0.00058 -0.00058 0.00069
Br16 -0.00088 -0.00232 0.00164
Br17 -0.00072 0.00098 0.00195
Br18 0.01672 0.00726 -0.02959
Br19 0.00042 -0.00001 0.00006
Br20 -0.00069 0.00134 0.00250
Br21 0.00044 0.00171 -0.00072
Br22 -0.00104 0.00112 -0.00318
Br23 -0.00008 0.00055 -0.00015
Br24 -0.00248 -0.00087 0.00148
Sr1 -0.00013 0.00138 -0.00163
Sr2 -0.00795 -0.00793 0.01420
Cs1 0.00054 -0.00142 -0.00060
Cs2 -0.00012 0.00200 0.00136
Cs3 0.00023 -0.00122 -0.00109
Cs4 -0.00103 0.00336 0.00267
Cs5 0.00018 -0.00180 -0.00195
Cs6 -0.00107 0.00065 0.00023
Cs7 0.00209 0.00120 0.00350
Cs8 -0.00032 0.00082 -0.00011
Hg1 -0.00007 -0.00117 -0.00123
Pb1 0.00009 -0.00154 -0.00367
Pb2 0.00007 -0.00003 0.00049
Pb3 -0.00349 0.00258 0.00765

Br18 moved by -0.00001 -0.00519 -0.01407
Mn1 0.00003 0.00218 -0.00430
Mn2 0.00000 -0.00048 0.00538
Br1 -0.00172 0.00149 -0.00281
Br2 -0.00019 -0.00006 -0.00092
Br3 -0.00085 -0.00195 0.00217
Br4 -0.00193 0.00143 -0.00125
Br5 -0.00006 0.00380 0.00348
Br6 0.00165 0.00074 -0.00009
Br7 0.00150 -0.00202 0.00209
Br8 0.00006 -0.00116 0.00081
Br9 0.00073 0.00053 -0.00029
Br10 -0.00011 0.00208 -0.00171
Br11 -0.00006 0.00117 -0.00132
Br12 0.00122 0.00253 -0.00347
Br13 -0.00059 0.00013 0.00034
Br14 -0.00128 -0.00296 -0.00157
Br15 -0.00096 -0.00122 0.00041
Br16 0.00007 -0.00033 -0.00020
Br17 0.00112 -0.00130 -0.00088
Br18 -0.01423 -0.00742 0.03010
Br19 0.00086 -0.00068 -0.00022
Br20 0.00147 -0.00255 -0.00442
Br21 0.00111 0.00141 -0.00333
Br22 0.00191 -0.00022 0.00173
Br23 -0.00072 0.00070 0.00213
Br24 0.00046 0.00146 -0.00204
Sr1 0.00013 -0.00138 0.00161
Sr2 0.00766 0.00756 -0.01392
Cs1 0.00014 -0.00096 -0.00223
Cs2 -0.00017 0.00157 0.00113
Cs3 0.00025 -0.00156 -0.00101
Cs4 0.00051 -0.00050 -0.00056
Cs5 0.00012 -0.00177 -0.00054
Cs6 0.00039 0.00173 0.00260
Cs7 -0.00165 -0.00320 -0.00496
Cs8 -0.00026 0.00101 0.00129
Hg1 0.00008 0.00118 0.00122
Pb1 -0.00002 -0.00426 0.00033
Pb2 -0.00007 0.00003 -0.00048
Pb3 0.00344 0.00327 -0.00428

Br20 moved by 0.01500 0.00000 0.00000
Mn1 0.00006 0.00201 -0.00351
Mn2 0.00202 -0.00209 0.00344
Br1 0.00070 0.00248 0.00216
Br2 -0.00006 0.00017 -0.00054
Br3 -0.00086 -0.00165 0.00213
Br4 0.00066 -0.00206 0.00067
Br5 0.00018 0.00331 0.00334
Br6 0.00113 0.00023 0.00061
Br7 0.00135 -0.00149 0.00180
Br8 0.00006 -0.00139 0.00061
Br9 0.00098 0.00101 -0.00068
Br10 0.00052 0.00124 -0.00064
Br11 -0.00021 0.00138 -0.00061
Br12 -0.00113 -0.00023 -0.00059
Br13 -0.00044 0.00024 0.00020
Br14 0.00014 -0.00347 -0.00337
Br15 0.00162 0.00356 0.00001
Br16 -0.00031 -0.00141 0.00083
Br17 0.00052 -0.00012 0.00059
Br18 0.00122 -0.00062 -0.00075
Br19 0.00295 -0.00467 0.00047
Br20 -0.01251 -0.00083 -0.00112
Br21 0.00296 0.00065 -0.00602
Br22 0.00148 0.00112 0.00072
Br23 -0.00043 0.00062 0.00100
Br24 -0.00073 0.00151 -0.00039
Sr1 -0.00002 0.00001 -0.00001
Sr2 0.00127 0.00014 0.00010
Cs1 0.00021 -0.00124 -0.00133
Cs2 -0.00015 0.00179 0.00124
Cs3 0.00049 -0.00143 -0.00107
Cs4 0.00040 0.00133 0.00107
Cs5 -0.00018 -0.00178 -0.00125
Cs6 -0.00028 0.00106 0.00154
Cs7 0.00054 -0.00089 -0.00056
Cs8 0.00035 0.00092 0.00064
Hg1 -0.00125 -0.00004 -0.00002
Pb1 -0.00077 -0.00264 -0.00211
Pb2 -0.00170 0.00002 0.00007
Pb3 -0.00077 0.00322 0.00132

Br20 moved by -0.01500 0.00000 0.00000
Mn1 -0.00003 0.00200 -0.00349
Mn2 -0.00204 -0.00202 0.00349
Br1 -0.00358 0.00070 -0.00591
Br2 -0.00031 0.00014 -0.00055
Br3 -0.00070 -0.00147 0.00192
Br4 -0.00153 0.00114 0.00077
Br5 -0.00027 0.00351 0.00334
Br6 0.00113 0.00024 0.00060
Br7 0.00151 -0.00166 0.00198
Br8 0.00005 -0.00137 0.00060
Br9 0.00056 0.00079 -0.00042
Br10 0.00031 0.00142 -0.00080
Br11 0.00009 0.00137 -0.00060
Br12 -0.00113 -0.00023 -0.00061
Br13 -0.00083 0.00045 -0.00005
Br14 -0.00005 -0.00335 -0.00331
Br15 -0.00317 -0.00532 0.00110
Br16 -0.00053 -0.00126 0.00061
Br17 -0.00015 -0.00019 0.00049
Br18 0.00079 0.00004 0.00131
Br19 -0.00167 0.00402 -0.00062
Br20 0.01332 -0.00051 -0.00093
Br21 -0.00139 0.00249 0.00201
Br22 -0.00061 -0.00023 -0.00218
Br23 -0.00038 0.00062 0.00098
Br24 -0.00128 -0.00093 -0.00017
Sr1 0.00002 0.00000 0.00001
Sr2 -0.00127 -0.00004 -0.00003
Cs1 0.00046 -0.00113 -0.00149
Cs2 -0.00015 0.00178 0.00125
Cs3 -0.00001 -0.00135 -0.00103
Cs4 -0.00088 0.00144 0.00103
Cs5 0.00048 -0.00179 -0.00124
Cs6 -0.00043 0.00133 0.00129
Cs7 0.00004 -0.00094 -0.00062
Cs8 -0.00093 0.00090 0.00054
Hg1 0.00125 0.00003 0.00002
Pb1 0.00084 -0.00316 -0.00123
Pb2 0.00170 -0.00002 -0.00008
Pb3 0.00069 0.00258 0.00202

Br20 moved by 0.00000 0.01500 0.00001
Mn1 0.00001 0.00025 -0.00351
Mn2 -0.00008 0.01255 0.01237
Br1 0.00214 0.00003 0.00240
Br2 -0.00017 -0.00140 -0.00142
Br3 -0.00096 -0.00160 0.00219
Br4 -0.00347 0.00245 -0.00012
Br5 0.00003 0.00542 0.00389
Br6 0.00173 0.00098 0.00008
Br7 0.00161 -0.00162 0.00204
Br8 0.00005 -0.00142 0.00009
Br9 0.00199 0.00203 -0.00173
Br10 -0.00001 0.00213 -0.00139
Br11 -0.00005 0.00254 0.00033
Br12 -0.00158 -0.00051 -0.00028
Br13 -0.00185 0.00147 -0.00108
Br14 0.00003 -0.00454 -0.00402
Br15 0.00624 0.00727 -0.00168
Br16 -0.00012 -0.00159 0.00129
Br17 0.00018 0.00088 0.00206
Br18 -0.00061 -0.00120 0.00270
Br19 -0.00625 0.00779 -0.00234
Br20 0.00025 -0.05487 -0.02929
Br21 -0.00282 0.00005 0.00226
Br22 0.00278 -0.00015 0.00178
Br23 -0.00040 0.00416 0.00339
Br24 0.00161 0.00425 -0.00183
Sr1 0.00001 -0.00085 -0.00008
Sr2 0.00006 0.01457 0.00854
Cs1 0.00035 -0.00205 -0.00203
Cs2 -0.00015 0.00184 0.00159
Cs3 0.00033 -0.00321 -0.00108
Cs4 -0.00026 0.00315 0.00125
Cs5 0.00015 -0.00254 -0.00210
Cs6 -0.00028 0.00402 0.00227
Cs7 0.00024 -0.00101 -0.00162
Cs8 -0.00018 0.00186 0.00193
Hg1 -0.00002 0.00202 -0.00174
Pb1 -0.00103 -0.00546 0.00100
Pb2 0.00003 -0.00245 0.00423
Pb3 0.00046 0.00479 -0.00035

Br20 moved by 0.00000 -0.01500 -0.00001
Mn1 0.00002 0.00377 -0.00347
Mn2 0.00005 -0.01542 -0.00433
Br1 -0.00502 0.00310 -0.00620
Br2 -0.00020 0.00172 0.00032
Br3 -0.00060 -0.00151 0.00186
Br4 0.00264 -0.00338 0.00156
Br5 -0.00012 0.00141 0.00279
Br6 0.00053 -0.00051 0.00113
Br7 0.00126 -0.00153 0.00174
Br8 0.00006 -0.00134 0.00112
Br9 -0.00044 -0.00023 0.00062
Br10 0.00085 0.00053 -0.00005
Br11 -0.00006 0.00020 -0.00155
Br12 -0.00068 0.00005 -0.00093
Br13 0.00056 -0.00078 0.00123
Br14 0.00006 -0.00230 -0.00266
Br15 -0.00764 -0.00891 0.00275
Br16 -0.00072 -0.00108 0.00016
Br17 0.00019 -0.00118 -0.00097
Br18 0.00262 0.00064 -0.00212
Br19 0.00738 -0.00831 0.00216
Br20 0.00057 0.05329 0.02716
Br21 0.00439 0.00304 -0.00633
Br22 -0.00191 0.00108 -0.00322
Br23 -0.00041 -0.00297 -0.00144
Br24 -0.00367 -0.00373 0.00128
Sr1 -0.00001 0.00086 0.00008
Sr2 -0.00007 -0.01561 -0.00935
Cs1 0.00033 -0.00033 -0.00079
Cs2 -0.00014 0.00174 0.00090
Cs3 0.00014 0.00044 -0.00102
Cs4 -0.00021 -0.00031 0.00078
Cs5 0.00014 -0.00102 -0.00040
Cs6 -0.00040 -0.00165 0.00056
Cs7 0.00035 -0.00082 0.00044
Cs8 -0.00041 -0.00008 -0.00071
Hg1 0.00002 -0.00203 0.00175
Pb1 0.00112 -0.00034 -0.00436
Pb2 -0.00003 0.00247 -0.00420
Pb3 -0.00053 0.00102 0.00368

Br20 moved by 0.00001 0.00519 0.01407
Mn1 0.00001 0.00095 -0.00447
Mn2 -0.00007 0.01126 0.01568
Br1 0.00534 0.00194 0.00638
Br2 -0.00017 -0.00176 -0.00146
Br3 -0.00105 -0.00176 0.00273
Br4 -0.00281 0.00162 -0.00086
Br5 -0.00003 0.00409 0.00326
Br6 0.00156 0.00046 0.00026
Br7 0.00169 -0.00177 0.00258
Br8 0.00006 -0.00183 0.00073
Br9 0.00167 0.00147 -0.00125
Br10 0.00012 0.00184 -0.00110
Br11 -0.00006 0.00274 0.00014
Br12 -0.00169 -0.00045 0.00027
Br13 -0.00154 0.00089 -0.00062
Br14 0.00003 -0.00427 -0.00372
Br15 0.00306 0.00290 -0.00228
Br16 -0.00002 -0.00171 0.00165
Br17 0.00016 0.00189 0.00326
Br18 -0.00149 -0.00019 0.00439
Br19 -0.00310 0.00339 -0.00291
Br20 0.00026 -0.04597 -0.04220
Br21 -0.00598 0.00198 0.00610
Br22 0.00348 0.00081 0.00233
Br23 -0.00039 0.00409 0.00343
Br24 0.00060 0.00212 -0.00211
Sr1 0.00000 -0.00041 -0.00082
Sr2 0.00007 0.01281 0.01020
Cs1 0.00034 -0.00202 -0.00204
Cs2 -0.00014 0.00213 0.00114
Cs3 0.00029 -0.00243 -0.00082
Cs4 -0.00036 0.00287 0.00169
Cs5 0.00014 -0.00292 -0.00164
Cs6 -0.00039 0.00292 0.00395
Cs7 0.00019 -0.00148 -0.00231
Cs8 -0.00028 0.00203 0.00150
Hg1 -0.00005 0.00249 -0.00335
Pb1 -0.00042 -0.00401 0.00092
Pb2 0.00000 -0.00095 0.00310
Pb3 0.00096 0.00428 -0.00173

Br20 moved by -0.00001 -0.00519 -0.01407
Mn1 0.00002 0.00308 -0.00253
Mn2 0.00004 -0.01383 -0.00778
Br1 -0.00807 0.00124 -0.01000
Br2 -0.00020 0.00205 0.00036
Br3 -0.00051 -0.00136 0.00132
Br4 0.00193 -0.00250 0.00232
Br5 -0.00006 0.00274 0.00342
Br6 0.00070 0.00001 0.00095
Br7 0.00118 -0.00139 0.00120
Br8 0.00005 -0.00093 0.00049
Br9 -0.00013 0.00033 0.00016
Br10 0.00071 0.00083 -0.00034
Br11 -0.00006 0.00000 -0.00137
Br12 -0.00057 -0.00001 -0.00148
Br13 0.00026 -0.00021 0.00077
Br14 0.00007 -0.00254 -0.00295
Br15 -0.00461 -0.00473 0.00336
Br16 -0.00082 -0.00095 -0.00021
Br17 0.00021 -0.00218 -0.00215
Br18 0.00354 -0.00041 -0.00388
Br19 0.00439 -0.00411 0.00274
Br20 0.00055 0.04437 0.03976
Br21 0.00741 0.00116 -0.01000
Br22 -0.00264 0.00008 -0.00379
Br23 -0.00041 -0.00290 -0.00147
Br24 -0.00261 -0.00150 0.00156
Sr1 0.00000 0.00041 0.00083
Sr2 -0.00008 -0.01391 -0.01086
Cs1 0.00034 -0.00035 -0.00079
Cs2 -0.00016 0.00144 0.00135
Cs3 0.00019 -0.00034 -0.00128
Cs4 -0.00012 -0.00005 0.00035
Cs5 0.00015 -0.00066 -0.00084
Cs6 -0.00029 -0.00054 -0.00112
Cs7 0.00040 -0.00035 0.00113
Cs8 -0.00031 -0.00023 -0.00025
Hg1 0.00005 -0.00246 0.00334
Pb1 0.00049 -0.00179 -0.00424
Pb2 0.00000 0.00095 -0.00312
Pb3 -0.00104 0.00150 0.00507

Sr1 moved by 0.01500 0.00000 0.00000
Mn1 0.00045 0.00197 -0.00352
Mn2 0.00042 -0.00201 0.00350
Br1 -0.00137 0.00148 -0.00183
Br2 -0.00045 0.00067 -0.00035
Br3 -0.00067 -0.00142 0.00197
Br4 -0.00194 0.00057 -0.00093
Br5 -0.00057 0.00284 0.00257
Br6 0.00626 0.00811 -0.01024
Br7 0.00149 -0.00168 0.00194
Br8 0.00132 -0.00151 0.00052
Br9 0.00088 0.00091 -0.00069
Br10 0.02462 -0.00393 0.00737
Br11 0.00121 0.00136 -0.00061
Br12 0.00391 0.00741 -0.01113
Br13 -0.00052 0.00029 0.00025
Br14 -0.00048 -0.00398 -0.00412
Br15 -0.00066 -0.00089 0.00040
Br16 0.02541 -0.00716 0.00962
Br17 -0.00008 0.00038 0.00074
Br18 0.00117 -0.00014 0.00009
Br19 0.00075 -0.00040 0.00009
Br20 0.00038 -0.00061 -0.00099
Br21 0.00089 0.00169 -0.00208
Br22 -0.00106 0.00147 -0.00237
Br23 -0.00043 0.00062 0.00099
Br24 -0.00083 0.00045 -0.00048
Sr1 -0.08082 -0.00021 -0.00057
Sr2 0.00044 -0.00017 0.00022
Cs1 0.00026 -0.00127 -0.00129
Cs2 0.00282 0.00228 0.00062
Cs3 -0.00047 -0.00159 -0.00116
Cs4 -0.00095 0.00119 0.00094
Cs5 0.00312 -0.00134 -0.00190
Cs6 -0.00041 0.00110 0.00153
Cs7 -0.00036 -0.00073 -0.00043
Cs8 -0.00094 0.00109 0.00076
Hg1 -0.00018 -0.00053 -0.00037
Pb1 0.00881 -0.00644 0.00357
Pb2 -0.00021 0.00079 0.00046
Pb3 0.00881 -0.00065 0.00693

Sr1 moved by 0.00000 0.01500 0.00001
Mn1 0.00003 0.00830 0.00059
Mn2 0.00000 0.00428 0.00759
Br1 -0.00026 -0.00047 -0.00130
Br2 -0.00024 -0.00171 -0.00081
Br3 -0.00196 -0.00362 0.00260
Br4 0.00015 -0.00154 0.00211
Br5 -0.00025 0.00523 0.00449
Br6 0.00743 0.01071 -0.01176
Br7 0.00261 -0.00363 0.00248
Br8 -0.00006 0.01379 0.01014
Br9 0.00249 0.00143 -0.00274
Br10 -0.00792 0.00532 -0.00377
Br11 -0.00017 0.01554 0.00811
Br12 0.00487 0.01009 -0.01254
Br13 -0.00233 0.00087 -0.00212
Br14 -0.00015 -0.00158 -0.00219
Br15 0.00095 -0.00037 -0.00164
Br16 -0.00877 0.00274 -0.00233
Br17 0.00013 -0.00202 0.00028
Br18 -0.00036 -0.00132 0.00213
Br19 -0.00106 0.00019 -0.00227
Br20 0.00041 -0.00147 -0.00111
Br21 -0.00039 -0.00050 -0.00145
Br22 0.00103 -0.00064 0.00068
Br23 -0.00040 -0.00024 0.00086
Br24 -0.00236 -0.00074 0.00157
Sr1 -0.00023 -0.06989 0.01157
Sr2 -0.00014 0.00222 -0.00208
Cs1 0.00038 -0.00041 -0.00156
Cs2 -0.00013 0.00144 0.00260
Cs3 0.00002 -0.00342 -0.00060
Cs4 -0.00046 -0.00065 0.00149
Cs5 0.00016 -0.00212 0.00010
Cs6 -0.00030 0.00196 0.00126
Cs7 0.00013 0.00278 -0.00180
Cs8 -0.00045 0.00464 -0.00063
Hg1 -0.00003 0.00379 -0.00117
Pb1 0.00388 -0.00016 -0.00608
Pb2 -0.00004 -0.00449 0.00205
Pb3 0.00381 0.00566 -0.00277

Sr1 moved by 0.00001 0.00519 0.01407
Mn1 0.00003 0.00816 0.00110
Mn2 0.00000 0.00414 0.00810
Br1 -0.00012 -0.00011 -0.00091
Br2 -0.00007 0.00076 0.00054
Br3 -0.00210 -0.00322 0.00297
Br4 -0.00108 0.00042 -0.00085
Br5 0.00007 0.00209 0.00157
Br6 -0.00459 -0.00733 0.01342
Br7 0.00275 -0.00328 0.00287
Br8 -0.00005 0.01263 0.01201
Br9 0.00233 0.00097 -0.00293
Br10 0.00873 -0.00002 0.00420
Br11 -0.00016 0.01426 0.01011
Br12 -0.00710 -0.00811 0.01242
Br13 -0.00219 0.00041 -0.00228
Br14 0.00016 -0.00472 -0.00510
Br15 0.00078 -0.00083 -0.00183
Br16 0.00788 -0.00272 0.00556
Br17 0.00030 0.00045 0.00163
Br18 0.00232 0.00097 -0.00130
Br19 -0.00091 -0.00027 -0.00243
Br20 0.00040 -0.00098 -0.00183
Br21 -0.00053 -0.00009 -0.00108
Br22 -0.00020 0.00132 -0.00228
Br23 -0.00041 0.00025 0.00015
Br24 0.00032 0.00156 -0.00187
Sr1 -0.00065 -0.01328 -0.06810
Sr2 0.00018 -0.00108 0.00278
Cs1 0.00030 -0.00107 -0.00063
Cs2 -0.00013 0.00293 0.00034
Cs3 0.00039 -0.00138 0.00297
Cs4 -0.00008 0.00139 0.00511
Cs5 0.00017 -0.00064 -0.00214
Cs6 -0.00037 0.00130 0.00219
Cs7 0.00051 -0.00103 -0.00261
Cs8 -0.00007 0.00078 -0.00143
Hg1 0.00000 0.00049 -0.00371
Pb1 -0.00337 -0.00552 0.00251
Pb2 0.00000 0.00014 0.00496
Pb3 -0.00344 0.00030 0.00581

Sr2 moved by 0.01500 0.00000 0.00000
Mn1 0.00045 0.00204 -0.00348
Mn2 0.00042 -0.00200 0.00350
Br1 -0.00137 0.00156 -0.00178
Br2 -0.00046 -0.00020 -0.00098
Br3 -0.00067 -0.00155 0.00188
Br4 0.02545 -0.00663 0.00939
Br5 -0.00058 0.00435 0.00362
Br6 0.00130 0.00036 0.00039
Br7 0.00149 -0.00160 0.00200
Br8 0.00003 -0.00138 0.00060
Br9 0.00088 0.00104 -0.00061
Br10 -0.00108 0.00253 -0.00224
Br11 -0.00008 0.00138 -0.00061
Br12 -0.00096 -0.00010 -0.00082
Br13 -0.00052 0.00020 0.00019
Br14 -0.00048 -0.00248 -0.00306
Br15 -0.00066 -0.00076 0.00049
Br16 -0.00192 -0.00013 -0.00080
Br17 -0.00008 -0.00050 0.00012
Br18 0.00613 0.00711 -0.01089
Br19 0.00075 -0.00049 0.00003
Br20 0.00167 -0.00061 -0.00098
Br21 0.00088 0.00157 -0.00216
Br22 0.02469 -0.00517 0.00713
Br23 0.00086 0.00074 0.00108
Br24 0.00403 0.00748 -0.01113
Sr1 0.00044 -0.00014 0.00024
Sr2 -0.08093 0.00050 -0.00013
Cs1 0.00330 -0.00080 -0.00211
Cs2 -0.00022 0.00170 0.00137
Cs3 -0.00046 -0.00121 -0.00090
Cs4 -0.00093 0.00157 0.00120
Cs5 0.00008 -0.00187 -0.00112
Cs6 0.00263 0.00163 0.00075
Cs7 -0.00037 -0.00113 -0.00070
Cs8 -0.00095 0.00069 0.00048
Hg1 -0.00018 0.00053 0.00036
Pb1 0.00889 -0.00665 0.00347
Pb2 -0.00022 -0.00072 -0.00058
Pb3 0.00874 -0.00084 0.00678

Sr2 moved by 0.00000 0.01500 0.00001
Mn1 0.00002 0.00844 0.00074
Mn2 -0.00001 0.00444 0.00775
Br1 -0.00276 0.00193 -0.00383
Br2 -0.00030 0.00137 -0.00035
Br3 0.00054 -0.00123 0.00014
Br4 -0.00862 0.00361 -0.00224
Br5 -0.00016 0.00131 0.00272
Br6 -0.00018 -0.00082 0.00232
Br7 0.00011 -0.00122 -0.00005
Br8 0.00006 -0.00229 0.00055
Br9 -0.00079 -0.00131 0.00034
Br10 0.00105 0.00017 0.00062
Br11 -0.00005 0.00047 -0.00067
Br12 -0.00243 -0.00128 0.00111
Br13 0.00091 -0.00185 0.00096
Br14 -0.00007 -0.00551 -0.00395
Br15 -0.00233 -0.00312 0.00143
Br16 0.00021 -0.00248 0.00205
Br17 0.00007 0.00106 0.00073
Br18 0.00694 0.00911 -0.01160
Br19 0.00219 -0.00254 0.00080
Br20 0.00050 0.01499 0.00810
Br21 0.00210 0.00188 -0.00392
Br22 -0.00772 0.00443 -0.00368
Br23 -0.00032 0.01518 0.00926
Br24 0.00469 0.00961 -0.01180
Sr1 -0.00017 0.00222 -0.00197
Sr2 0.00048 -0.06830 0.01112
Cs1 0.00028 -0.00163 -0.00004
Cs2 -0.00011 0.00255 0.00109
Cs3 0.00010 0.00240 -0.00245
Cs4 -0.00038 0.00521 -0.00038
Cs5 0.00018 -0.00101 -0.00140
Cs6 -0.00040 0.00074 0.00279
Cs7 0.00007 -0.00283 -0.00002
Cs8 -0.00051 -0.00102 0.00116
Hg1 0.00000 -0.00333 0.00177
Pb1 0.00344 0.00008 -0.00547
Pb2 0.00000 0.00471 -0.00161
Pb3 0.00336 0.00585 -0.00211

Sr2 moved by 0.00001 0.00519 0.01407
Mn1 0.00002 0.00795 0.00101
Mn2 -0.00001 0.00395 0.00801
Br1 -0.00261 0.00142 -0.00401
Br2 -0.00012 -0.00075 -0.00220
Br3 0.00039 -0.00173 -0.00010
Br4 0.00807 -0.00193 0.00559
Br5 0.00016 0.00513 0.00468
Br6 0.00250 0.00163 -0.00100
Br7 0.00026 -0.00173 -0.00022
Br8 0.00005 -0.00179 -0.00016
Br9 -0.00094 -0.00096 0.00069
Br10 -0.00018 0.00228 -0.00224
Br11 -0.00006 0.00097 -0.00138
Br12 0.00025 0.00117 -0.00222
Br13 0.00104 -0.00153 0.00131
Br14 0.00025 -0.00169 -0.00199
Br15 -0.00248 -0.00277 0.00178
Br16 -0.00102 -0.00038 -0.00080
Br17 0.00025 -0.00106 -0.00111
Br18 -0.00502 -0.00790 0.01421
Br19 0.00232 -0.00222 0.00116
Br20 0.00050 0.01354 0.00977
Br21 0.00195 0.00138 -0.00415
Br22 0.00895 -0.00099 0.00422
Br23 -0.00031 0.01367 0.01111
Br24 -0.00733 -0.00767 0.01394
Sr1 0.00015 -0.00119 0.00282
Sr2 0.00002 -0.01315 -0.06961
Cs1 0.00029 -0.00003 -0.00220
Cs2 -0.00019 0.00191 0.00203
Cs3 0.00046 -0.00167 -0.00312
Cs4 -0.00002 0.00110 -0.00103
Cs5 0.00011 -0.00166 -0.00046
Cs6 -0.00039 0.00235 0.00062
Cs7 0.00046 -0.00075 0.00327
Cs8 -0.00012 0.00106 0.00449
Hg1 0.00003 0.00024 0.00395
Pb1 -0.00381 -0.00618 0.00245
Pb2 0.00004 0.00033 -0.00489
Pb3 -0.00389 -0.00040 0.00582

Cs1 moved by 0.01500 0.00000 0.00000
Mn1 0.00356 0.00199 -0.00346
Mn2 0.00006 -0.00199 0.00349
Br1 -0.00148 0.00166 -0.00197
Br2 0.00004 0.00022 -0.00047
Br3 0.00048 -0.00095 0.00338
Br4 0.00073 -0.00139 -0.00013
Br5 0.00050 0.00327 0.00332
Br6 0.00110 0.00021 0.00064
Br7 0.00252 -0.00209 0.00073
Br8 -0.00028 -0.00137 0.00060
Br9 0.00195 -0.00013 -0.00075
Br10 0.00059 0.00119 -0.00052
Br11 -0.00006 0.00137 -0.00060
Br12 -0.00116 -0.00026 -0.00057
Br13 0.00039 0.00121 0.00026
Br14 0.00021 -0.00356 -0.00337
Br15 -0.00061 -0.00085 0.00049
Br16 -0.00024 -0.00149 0.00090
Br17 0.00072 -0.00010 0.00066
Br18 0.00088 0.00055 0.00019
Br19 0.00080 -0.00041 -0.00001
Br20 0.00028 -0.00061 -0.00099
Br21 0.00072 0.00147 -0.00192
Br22 0.00175 0.00200 -0.00002
Br23 -0.00033 0.00068 0.00092
Br24 -0.00112 0.00012 -0.00100
Sr1 -0.00007 0.00004 -0.00005
Sr2 0.00297 -0.00004 -0.00002
Cs1 -0.01071 -0.00275 -0.00011
Cs2 -0.00058 0.00180 0.00123
Cs3 0.00094 -0.00140 -0.00106
Cs4 0.00001 0.00137 0.00103
Cs5 0.00016 -0.00176 -0.00127
Cs6 -0.00052 0.00112 0.00153
Cs7 0.00105 -0.00090 -0.00057
Cs8 -0.00003 0.00092 0.00060
Hg1 -0.00130 -0.00011 -0.00008
Pb1 -0.00093 -0.00245 -0.00216
Pb2 -0.00180 0.00013 0.00009
Pb3 -0.00118 0.00331 0.00105

Cs1 moved by -0.01500 0.00000 0.00000
Mn1 -0.00353 0.00197 -0.00359
Mn2 -0.00009 -0.00202 0.00352
Br1 -0.00139 0.00150 -0.00181
Br2 -0.00041 0.00010 -0.00061
Br3 -0.00209 -0.00219 0.00061
Br4 -0.00162 0.00051 0.00161
Br5 -0.00059 0.00355 0.00336
Br6 0.00116 0.00026 0.00057
Br7 0.00039 -0.00109 0.00300
Br8 0.00039 -0.00138 0.00061
Br9 -0.00036 0.00188 -0.00035
Br10 0.00024 0.00147 -0.00092
Br11 -0.00005 0.00139 -0.00062
Br12 -0.00110 -0.00020 -0.00064
Br13 -0.00171 -0.00057 -0.00011
Br14 -0.00012 -0.00326 -0.00330
Br15 -0.00093 -0.00095 0.00061
Br16 -0.00060 -0.00117 0.00054
Br17 -0.00035 -0.00022 0.00043
Br18 0.00113 -0.00114 0.00038
Br19 0.00048 -0.00028 -0.00015
Br20 0.00053 -0.00063 -0.00099
Br21 0.00084 0.00164 -0.00213
Br22 -0.00086 -0.00105 -0.00142
Br23 -0.00048 0.00056 0.00107
Br24 -0.00089 0.00046 0.00043
Sr1 0.00007 -0.00004 0.00005
Sr2 -0.00297 0.00009 0.00005
Cs1 0.01142 0.00047 -0.00264
Cs2 0.00029 0.00177 0.00126
Cs3 -0.00046 -0.00139 -0.00102
Cs4 -0.00049 0.00141 0.00106
Cs5 0.00014 -0.00181 -0.00122
Cs6 -0.00016 0.00126 0.00130
Cs7 -0.00047 -0.00091 -0.00062
Cs8 -0.00055 0.00090 0.00058
Hg1 0.00129 0.00012 0.00008
Pb1 0.00100 -0.00335 -0.00118
Pb2 0.00180 -0.00011 -0.00008
Pb3 0.00111 0.00248 0.00229

Cs1 moved by 0.00000 0.01500 0.00001
Mn1 0.00007 0.00043 -0.00203
Mn2 -0.00001 -0.00102 0.00298
Br1 -0.00119 0.00152 -0.00168
Br2 -0.00020 -0.00004 -0.00112
Br3 0.00008 -0.00021 0.00209
Br4 -0.00193 0.00177 0.00166
Br5 -0.00005 0.00454 0.00391
Br6 0.00129 0.00042 0.00052
Br7 0.00066 -0.00030 0.00178
Br8 0.00006 -0.00213 -0.00024
Br9 -0.00050 0.00271 -0.00036
Br10 0.00023 0.00151 -0.00107
Br11 -0.00005 0.00140 -0.00025
Br12 -0.00167 -0.00090 -0.00009
Br13 0.00053 0.00197 0.00028
Br14 0.00008 -0.00539 -0.00414
Br15 -0.00144 -0.00169 0.00136
Br16 0.00015 -0.00227 0.00150
Br17 0.00023 0.00180 0.00100
Br18 0.00127 -0.00165 0.00054
Br19 0.00131 -0.00113 0.00072
Br20 0.00035 -0.00147 -0.00156
Br21 0.00055 0.00150 -0.00180
Br22 0.00290 0.00502 0.00095
Br23 -0.00054 0.00345 0.00179
Br24 -0.00079 0.00090 -0.00108
Sr1 -0.00009 0.00078 -0.00016
Sr2 0.00042 -0.00046 0.00140
Cs1 -0.00135 -0.01926 -0.00492
Cs2 -0.00014 0.00306 0.00246
Cs3 0.00023 -0.00183 -0.00192
Cs4 -0.00022 0.00288 0.00115
Cs5 0.00017 -0.00157 -0.00180
Cs6 -0.00041 0.00195 0.00201
Cs7 0.00030 -0.00144 -0.00133
Cs8 -0.00030 0.00092 0.00120
Hg1 -0.00001 -0.00216 0.00023
Pb1 0.00047 -0.00536 -0.00053
Pb2 -0.00003 0.00456 -0.00265
Pb3 -0.00043 0.00722 -0.00085

Cs1 moved by 0.00000 -0.01500 -0.00001
Mn1 -0.00004 0.00362 -0.00499
Mn2 -0.00001 -0.00299 0.00403
Br1 -0.00168 0.00164 -0.00211
Br2 -0.00017 0.00034 0.00003
Br3 -0.00165 -0.00290 0.00195
Br4 0.00103 -0.00264 -0.00015
Br5 -0.00005 0.00225 0.00279
Br6 0.00097 0.00005 0.00069
Br7 0.00221 -0.00286 0.00199
Br8 0.00005 -0.00063 0.00146
Br9 0.00215 -0.00107 -0.00074
Br10 0.00060 0.00115 -0.00037
Br11 -0.00006 0.00135 -0.00097
Br12 -0.00059 0.00044 -0.00111
Br13 -0.00191 -0.00143 -0.00013
Br14 0.00001 -0.00143 -0.00254
Br15 -0.00010 -0.00011 -0.00027
Br16 -0.00098 -0.00040 -0.00005
Br17 0.00015 -0.00207 0.00005
Br18 0.00075 0.00106 0.00003
Br19 -0.00004 0.00045 -0.00088
Br20 0.00046 0.00024 -0.00042
Br21 0.00102 0.00162 -0.00225
Br22 -0.00187 -0.00379 -0.00232
Br23 -0.00027 -0.00222 0.00019
Br24 -0.00122 -0.00031 0.00052
Sr1 0.00009 -0.00077 0.00016
Sr2 -0.00041 0.00044 -0.00139
Cs1 0.00188 0.01683 0.00196
Cs2 -0.00015 0.00050 0.00001
Cs3 0.00025 -0.00094 -0.00018
Cs4 -0.00026 -0.00010 0.00095
Cs5 0.00013 -0.00200 -0.00069
Cs6 -0.00027 0.00043 0.00082
Cs7 0.00028 -0.00040 0.00014
Cs8 -0.00028 0.00091 -0.00002
Hg1 0.00001 0.00215 -0.00021
Pb1 -0.00040 -0.00044 -0.00282
Pb2 0.00003 -0.00459 0.00268
Pb3 0.00035 -0.00139 0.00415

Cs1 moved by 0.00001 0.00519 0.01407
Mn1 0.00006 0.00288 -0.00575
Mn2 -0.00001 -0.00197 0.00426
Br1 -0.00162 0.00174 -0.00252
Br2 -0.00021 -0.00112 -0.00213
Br3 0.00091 -0.00052 0.00452
Br4 -0.00250 0.00222 0.00372
Br5 -0.00008 0.00424 0.00400
Br6 0.00165 0.00045 -0.00019
Br7 0.00005 -0.00069 0.00383
Br8 0.00005 -0.00251 0.00020
Br9 0.00008 0.00120 0.00066
Br10 -0.00015 0.00179 -0.00184
Br11 -0.00006 0.00172 -0.00068
Br12 -0.00130 -0.00026 -0.00039
Br13 0.00003 0.00058 0.00128
Br14 0.00008 -0.00329 -0.00286
Br15 -0.00090 -0.00096 0.00073
Br16 -0.00021 -0.00167 0.00099
Br17 0.00018 0.00064 0.00141
Br18 0.00080 -0.00081 0.00121
Br19 0.00077 -0.00041 0.00010
Br20 0.00046 -0.00149 -0.00160
Br21 0.00097 0.00173 -0.00266
Br22 0.00214 0.00251 0.00116
Br23 -0.00033 0.00240 0.00350
Br24 -0.00121 0.00005 -0.00158
Sr1 0.00008 0.00013 0.00078
Sr2 -0.00050 0.00114 -0.00079
Cs1 0.00102 -0.01071 -0.01663
Cs2 -0.00016 0.00344 0.00200
Cs3 0.00021 -0.00229 -0.00123
Cs4 -0.00022 0.00200 0.00088
Cs5 0.00013 -0.00232 -0.00082
Cs6 -0.00025 0.00201 0.00199
Cs7 0.00032 -0.00194 -0.00065
Cs8 -0.00031 0.00149 0.00197
Hg1 0.00000 -0.00043 0.00369
Pb1 0.00051 -0.00345 0.00306
Pb2 0.00000 -0.00067 -0.00254
Pb3 -0.00049 0.00317 -0.00108

Cs1 moved by -0.00001 -0.00519 -0.01407
Mn1 -0.00004 0.00113 -0.00121
Mn2 -0.00002 -0.00204 0.00274
Br1 -0.00125 0.00141 -0.00125
Br2 -0.00016 0.00143 0.00104
Br3 -0.00261 -0.00266 -0.00065
Br4 0.00150 -0.00295 -0.00202
Br5 -0.00001 0.00256 0.00274
Br6 0.00061 0.00002 0.00140
Br7 0.00293 -0.00252 -0.00021
Br8 0.00006 -0.00024 0.00101
Br9 0.00147 0.00059 -0.00176
Br10 0.00098 0.00088 0.00039
Br11 -0.00005 0.00104 -0.00053
Br12 -0.00096 -0.00021 -0.00082
Br13 -0.00131 0.00010 -0.00112
Br14 0.00001 -0.00354 -0.00382
Br15 -0.00064 -0.00085 0.00038
Br16 -0.00063 -0.00099 0.00045
Br17 0.00019 -0.00092 -0.00037
Br18 0.00121 0.00023 -0.00064
Br19 0.00051 -0.00028 -0.00025
Br20 0.00035 0.00026 -0.00038
Br21 0.00059 0.00138 -0.00139
Br22 -0.00123 -0.00152 -0.00260
Br23 -0.00047 -0.00116 -0.00153
Br24 -0.00081 0.00054 0.00101
Sr1 -0.00008 -0.00013 -0.00077
Sr2 0.00049 -0.00113 0.00077
Cs1 -0.00023 0.00821 0.01387
Cs2 -0.00013 0.00011 0.00049
Cs3 0.00026 -0.00049 -0.00087
Cs4 -0.00026 0.00079 0.00122
Cs5 0.00017 -0.00125 -0.00167
Cs6 -0.00042 0.00037 0.00083
Cs7 0.00026 0.00012 -0.00053
Cs8 -0.00028 0.00034 -0.00079
Hg1 0.00000 0.00044 -0.00371
Pb1 -0.00044 -0.00237 -0.00636
Pb2 0.00000 0.00069 0.00251
Pb3 0.00042 0.00263 0.00442

Cs2 moved by 0.01500 0.00000 0.00000
Mn1 0.00356 0.00200 -0.00345
Mn2 0.00006 -0.00200 0.00348
Br1 -0.00148 0.00163 -0.00200
Br2 0.00035 0.00003 -0.00056
Br3 0.00044 -0.00299 0.00192
Br4 -0.00026 -0.00056 0.00093
Br5 0.00012 0.00349 0.00347
Br6 0.00099 0.00003 -0.00020
Br7 0.00249 -0.00038 0.00198
Br8 0.00012 -0.00135 0.00051
Br9 0.00199 0.00146 0.00040
Br10 0.00169 0.00019 -0.00184
Br11 -0.00018 0.00138 -0.00062
Br12 -0.00124 0.00052 -0.00069
Br13 0.00042 -0.00013 -0.00073
Br14 0.00059 -0.00335 -0.00321
Br15 -0.00061 -0.00086 0.00048
Br16 0.00078 -0.00012 0.00132
Br17 0.00041 -0.00025 0.00051
Br18 0.00098 -0.00032 0.00032
Br19 0.00080 -0.00039 0.00001
Br20 0.00040 -0.00062 -0.00098
Br21 0.00073 0.00149 -0.00191
Br22 0.00062 0.00031 -0.00052
Br23 -0.00074 0.00062 0.00098
Br24 -0.00103 0.00027 -0.00024
Sr1 0.00297 -0.00001 0.00000
Sr2 -0.00007 0.00004 -0.00005
Cs1 -0.00010 -0.00119 -0.00143
Cs2 -0.01120 0.00098 0.00306
Cs3 0.00049 -0.00137 -0.00104
Cs4 0.00046 0.00140 0.00106
Cs5 -0.00003 -0.00187 -0.00114
Cs6 -0.00033 0.00121 0.00138
Cs7 0.00055 -0.00093 -0.00060
Cs8 0.00047 0.00090 0.00058
Hg1 -0.00129 0.00011 0.00007
Pb1 -0.00109 -0.00247 -0.00225
Pb2 -0.00181 -0.00013 -0.00009
Pb3 -0.00102 0.00323 0.00107

Cs2 moved by -0.01500 0.00000 0.00000
Mn1 -0.00353 0.00207 -0.00351
Mn2 -0.00008 -0.00202 0.00352
Br1 -0.00139 0.00153 -0.00178
Br2 -0.00072 0.00028 -0.00052
Br3 -0.00205 -0.00006 0.00214
Br4 -0.00061 -0.00034 0.00051
Br5 -0.00022 0.00333 0.00321
Br6 0.00126 0.00043 0.00142
Br7 0.00043 -0.00272 0.00180
Br8 -0.00001 -0.00142 0.00070
Br9 -0.00040 0.00036 -0.00145
Br10 -0.00084 0.00245 0.00036
Br11 0.00007 0.00138 -0.00060
Br12 -0.00102 -0.00097 -0.00052
Br13 -0.00174 0.00085 0.00093
Br14 -0.00050 -0.00348 -0.00346
Br15 -0.00094 -0.00094 0.00062
Br16 -0.00163 -0.00258 0.00011
Br17 -0.00004 -0.00007 0.00058
Br18 0.00103 -0.00026 0.00025
Br19 0.00047 -0.00030 -0.00016
Br20 0.00041 -0.00061 -0.00100
Br21 0.00084 0.00163 -0.00214
Br22 0.00026 0.00059 -0.00092
Br23 -0.00007 0.00061 0.00099
Br24 -0.00098 0.00031 -0.00032
Sr1 -0.00297 -0.00004 -0.00004
Sr2 0.00007 -0.00004 0.00005
Cs1 0.00077 -0.00119 -0.00140
Cs2 0.01090 0.00249 -0.00065
Cs3 -0.00001 -0.00141 -0.00106
Cs4 -0.00094 0.00137 0.00105
Cs5 0.00033 -0.00170 -0.00135
Cs6 -0.00035 0.00117 0.00144
Cs7 0.00003 -0.00090 -0.00058
Cs8 -0.00106 0.00094 0.00059
Hg1 0.00129 -0.00012 -0.00008
Pb1 0.00117 -0.00333 -0.00107
Pb2 0.00181 0.00012 0.00008
Pb3 0.00094 0.00259 0.00227

Cs2 moved by 0.00000 0.01500 0.00001
Mn1 -0.00002 0.00016 -0.00190
Mn2 -0.00002 -0.00128 0.00328
Br1 -0.00125 0.00104 -0.00151
Br2 -0.00018 0.00136 -0.00027
Br3 -0.00254 0.00125 0.00214
Br4 -0.00065 -0.00031 0.00031
Br5 -0.00008 0.00390 0.00329
Br6 0.00134 0.00091 -0.00021
Br7 0.00286 0.00064 0.00206
Br8 -0.00002 0.00160 0.00141
Br9 0.00149 0.00215 -0.00064
Br10 -0.00120 0.00375 0.00040
Br11 -0.00011 0.00050 -0.00122
Br12 -0.00094 -0.00154 -0.00038
Br13 -0.00131 0.00155 -0.00009
Br14 0.00008 -0.00268 -0.00261
Br15 -0.00064 -0.00076 0.00044
Br16 0.00161 0.00227 0.00214
Br17 0.00021 -0.00207 -0.00009
Br18 0.00049 -0.00096 0.00076
Br19 0.00051 -0.00021 -0.00020
Br20 0.00041 -0.00057 -0.00064
Br21 0.00059 0.00102 -0.00164
Br22 0.00100 -0.00044 0.00008
Br23 -0.00040 -0.00015 0.00006
Br24 -0.00083 0.00049 -0.00037
Sr1 0.00047 -0.00033 0.00134
Sr2 -0.00008 0.00077 -0.00015
Cs1 0.00035 0.00009 -0.00010
Cs2 -0.00084 -0.01571 -0.00233
Cs3 0.00022 -0.00134 -0.00042
Cs4 -0.00021 0.00091 0.00026
Cs5 0.00007 -0.00095 -0.00068
Cs6 -0.00032 0.00140 0.00077
Cs7 0.00031 0.00058 -0.00053
Cs8 -0.00032 0.00050 -0.00035
Hg1 -0.00001 0.00333 -0.00169
Pb1 0.00049 -0.00541 -0.00047
Pb2 -0.00001 -0.00256 0.00024
Pb3 -0.00050 0.00711 -0.00047

Cs2 moved by 0.00000 -0.01500 -0.00001
Mn1 0.00005 0.00381 -0.00509
Mn2 -0.00001 -0.00273 0.00372
Br1 -0.00162 0.00212 -0.00227
Br2 -0.00019 -0.00102 -0.00086
Br3 0.00085 -0.00417 0.00190
Br4 -0.00023 -0.00059 0.00113
Br5 -0.00001 0.00293 0.00339
Br6 0.00093 -0.00045 0.00141
Br7 0.00012 -0.00362 0.00172
Br8 0.00014 -0.00435 -0.00019
Br9 0.00006 -0.00034 -0.00044
Br10 0.00207 -0.00112 -0.00192
Br11 0.00000 0.00226 0.00001
Br12 -0.00133 0.00108 -0.00083
Br13 0.00003 -0.00086 0.00025
Br14 0.00001 -0.00419 -0.00404
Br15 -0.00091 -0.00105 0.00067
Br16 -0.00257 -0.00524 -0.00077
Br17 0.00016 0.00177 0.00119
Br18 0.00153 0.00038 -0.00020
Br19 0.00077 -0.00049 0.00005
Br20 0.00040 -0.00067 -0.00134
Br21 0.00097 0.00209 -0.00241
Br22 -0.00013 0.00135 -0.00153
Br23 -0.00041 0.00138 0.00191
Br24 -0.00118 0.00010 -0.00019
Sr1 -0.00047 0.00035 -0.00135
Sr2 0.00008 -0.00077 0.00015
Cs1 0.00033 -0.00246 -0.00271
Cs2 0.00067 0.01927 0.00496
Cs3 0.00026 -0.00144 -0.00168
Cs4 -0.00026 0.00187 0.00183
Cs5 0.00023 -0.00262 -0.00182
Cs6 -0.00036 0.00098 0.00206
Cs7 0.00028 -0.00241 -0.00065
Cs8 -0.00027 0.00132 0.00153
Hg1 0.00001 -0.00332 0.00167
Pb1 -0.00041 -0.00040 -0.00285
Pb2 0.00001 0.00258 -0.00026
Pb3 0.00043 -0.00134 0.00383

Cs2 moved by 0.00001 0.00519 0.01407
Mn1 -0.00003 0.00285 -0.00553
Mn2 -0.00001 -0.00217 0.00461
Br1 -0.00168 0.00177 -0.00203
Br2 -0.00023 0.00121 0.00121
Br3 -0.00164 -0.00104 0.00327
Br4 -0.00100 -0.00004 -0.00042
Br5 -0.00009 0.00198 0.00175
Br6 0.00087 0.00000 -0.00075
Br7 0.00220 -0.00125 0.00314
Br8 0.00018 0.00036 0.00300
Br9 0.00222 0.00178 0.00133
Br10 -0.00180 0.00421 0.00256
Br11 0.00000 0.00055 -0.00121
Br12 -0.00134 -0.00077 0.00024
Br13 -0.00196 0.00116 0.00175
Br14 0.00005 -0.00240 -0.00257
Br15 -0.00009 -0.00041 -0.00048
Br16 0.00108 0.00032 0.00247
Br17 0.00020 -0.00077 0.00056
Br18 0.00085 -0.00032 0.00049
Br19 -0.00004 0.00014 -0.00110
Br20 0.00040 -0.00027 -0.00109
Br21 0.00102 0.00175 -0.00216
Br22 0.00062 0.00018 -0.00043
Br23 -0.00041 -0.00045 0.00057
Br24 -0.00047 0.00054 -0.00108
Sr1 -0.00043 0.00115 -0.00089
Sr2 0.00008 0.00012 0.00078
Cs1 0.00033 0.00041 -0.00063
Cs2 0.00126 -0.00761 -0.01454
Cs3 0.00022 -0.00078 0.00031
Cs4 -0.00023 0.00041 0.00093
Cs5 0.00022 -0.00096 -0.00074
Cs6 -0.00035 0.00074 0.00180
Cs7 0.00031 -0.00034 -0.00080
Cs8 -0.00030 0.00005 0.00036
Hg1 0.00001 -0.00056 -0.00210
Pb1 0.00043 -0.00376 0.00321
Pb2 0.00002 -0.00094 0.00522
Pb3 -0.00048 0.00316 -0.00102

Cs2 moved by -0.00001 -0.00519 -0.01407
Mn1 0.00006 0.00116 -0.00151
Mn2 -0.00001 -0.00185 0.00240
Br1 -0.00119 0.00139 -0.00175
Br2 -0.00014 -0.00088 -0.00236
Br3 0.00007 -0.00206 0.00078
Br4 0.00013 -0.00086 0.00187
Br5 -0.00001 0.00485 0.00493
Br6 0.00140 0.00047 0.00196
Br7 0.00067 -0.00190 0.00064
Br8 -0.00008 -0.00311 -0.00178
Br9 -0.00057 0.00007 -0.00227
Br10 0.00278 -0.00173 -0.00427
Br11 -0.00011 0.00221 -0.00001
Br12 -0.00092 0.00030 -0.00145
Br13 0.00059 -0.00043 -0.00145
Br14 0.00004 -0.00443 -0.00407
Br15 -0.00144 -0.00139 0.00157
Br16 -0.00195 -0.00306 -0.00103
Br17 0.00017 0.00047 0.00053
Br18 0.00116 -0.00027 0.00008
Br19 0.00131 -0.00082 0.00094
Br20 0.00041 -0.00096 -0.00089
Br21 0.00054 0.00136 -0.00189
Br22 0.00025 0.00072 -0.00101
Br23 -0.00040 0.00168 0.00141
Br24 -0.00155 0.00004 0.00052
Sr1 0.00044 -0.00115 0.00091
Sr2 -0.00009 -0.00012 -0.00079
Cs1 0.00034 -0.00277 -0.00220
Cs2 -0.00169 0.01131 0.01701
Cs3 0.00026 -0.00200 -0.00241
Cs4 -0.00025 0.00237 0.00116
Cs5 0.00008 -0.00261 -0.00175
Cs6 -0.00032 0.00163 0.00102
Cs7 0.00028 -0.00149 -0.00038
Cs8 -0.00028 0.00178 0.00083
Hg1 -0.00001 0.00055 0.00212
Pb1 -0.00036 -0.00203 -0.00659
Pb2 -0.00002 0.00092 -0.00518
Pb3 0.00040 0.00265 0.00435

Cs3 moved by 0.01500 0.00000 0.00000
Mn1 -0.00111 0.00209 -0.00344
Mn2 -0.00115 -0.00209 0.00344
Br1 -0.00145 0.00166 -0.00203
Br2 -0.00027 0.00015 -0.00055
Br3 -0.00079 -0.00166 0.00212
Br4 -0.00083 -0.00102 0.00053
Br5 0.00060 0.00336 0.00342
Br6 0.00170 0.00104 0.00224
Br7 0.00141 -0.00148 0.00177
Br8 0.00030 -0.00143 0.00052
Br9 0.00127 0.00100 0.00027
Br10 0.00002 0.00172 -0.00025
Br11 0.00058 0.00150 -0.00062
Br12 -0.00108 -0.00023 -0.00063
Br13 0.00004 0.00014 -0.00098
Br14 -0.00011 -0.00341 -0.00333
Br15 -0.00022 -0.00178 0.00075
Br16 -0.00051 -0.00128 0.00064
Br17 0.00016 -0.00015 0.00054
Br18 0.00106 -0.00027 0.00027
Br19 0.00134 0.00075 -0.00026
Br20 0.00065 -0.00052 -0.00098
Br21 0.00077 0.00150 -0.00189
Br22 0.00034 0.00051 -0.00080
Br23 0.00023 0.00059 0.00087
Br24 -0.00047 -0.00143 -0.00045
Sr1 -0.00070 -0.00022 0.00024
Sr2 -0.00070 -0.00015 0.00028
Cs1 0.00104 -0.00120 -0.00144
Cs2 0.00010 0.00176 0.00123
Cs3 -0.01071 -0.00036 -0.00263
Cs4 -0.00059 0.00139 0.00106
Cs5 0.00085 -0.00176 -0.00124
Cs6 -0.00008 0.00121 0.00143
Cs7 0.00028 -0.00093 -0.00057
Cs8 -0.00047 0.00098 0.00049
Hg1 0.00016 -0.00001 0.00002
Pb1 0.00335 -0.00287 -0.00168
Pb2 0.00500 0.00002 -0.00008
Pb3 -0.00002 0.00285 0.00173

Cs3 moved by -0.01500 0.00000 0.00000
Mn1 0.00114 0.00193 -0.00356
Mn2 0.00113 -0.00191 0.00357
Br1 -0.00141 0.00150 -0.00175
Br2 -0.00010 0.00015 -0.00055
Br3 -0.00077 -0.00145 0.00193
Br4 -0.00004 0.00011 0.00092
Br5 -0.00070 0.00347 0.00327
Br6 0.00058 -0.00055 -0.00100
Br7 0.00145 -0.00168 0.00201
Br8 -0.00019 -0.00133 0.00070
Br9 0.00024 0.00079 -0.00141
Br10 0.00080 0.00095 -0.00120
Br11 -0.00069 0.00125 -0.00059
Br12 -0.00118 -0.00024 -0.00057
Br13 -0.00128 0.00053 0.00108
Br14 0.00020 -0.00340 -0.00334
Br15 -0.00129 -0.00006 0.00035
Br16 -0.00032 -0.00139 0.00080
Br17 0.00021 -0.00016 0.00055
Br18 0.00096 -0.00032 0.00030
Br19 -0.00009 -0.00149 0.00010
Br20 0.00016 -0.00071 -0.00100
Br21 0.00079 0.00161 -0.00216
Br22 0.00053 0.00039 -0.00064
Br23 -0.00104 0.00064 0.00111
Br24 -0.00155 0.00205 -0.00010
Sr1 0.00071 0.00022 -0.00025
Sr2 0.00069 0.00013 -0.00028
Cs1 -0.00036 -0.00118 -0.00140
Cs2 -0.00040 0.00181 0.00126
Cs3 0.01119 -0.00235 0.00059
Cs4 0.00011 0.00139 0.00104
Cs5 -0.00055 -0.00181 -0.00124
Cs6 -0.00059 0.00117 0.00140
Cs7 0.00030 -0.00090 -0.00061
Cs8 -0.00011 0.00084 0.00069
Hg1 -0.00016 0.00001 -0.00002
Pb1 -0.00328 -0.00288 -0.00162
Pb2 -0.00500 -0.00008 0.00003
Pb3 -0.00006 0.00294 0.00160

Cs3 moved by 0.00000 0.01500 0.00001
Mn1 0.00002 -0.00023 -0.00320
Mn2 -0.00002 0.00116 0.00175
Br1 -0.00099 0.00078 -0.00121
Br2 -0.00015 -0.00079 -0.00109
Br3 -0.00087 -0.00139 0.00204
Br4 -0.00128 -0.00164 0.00059
Br5 0.00004 0.00619 0.00425
Br6 0.00257 0.00245 0.00211
Br7 0.00152 -0.00142 0.00192
Br8 0.00008 -0.00153 -0.00005
Br9 0.00158 0.00225 -0.00106
Br10 0.00019 0.00216 -0.00161
Br11 -0.00005 0.00240 -0.00001
Br12 -0.00126 -0.00021 -0.00063
Br13 -0.00152 0.00174 -0.00034
Br14 0.00004 -0.00395 -0.00389
Br15 -0.00106 0.00070 0.00033
Br16 -0.00038 -0.00112 0.00074
Br17 0.00019 -0.00013 0.00086
Br18 0.00070 -0.00093 0.00070
Br19 0.00117 0.00172 -0.00034
Br20 0.00037 -0.00244 -0.00143
Br21 0.00034 0.00075 -0.00135
Br22 0.00087 -0.00029 -0.00015
Br23 -0.00046 0.00237 0.00189
Br24 -0.00196 0.00489 0.00017
Sr1 -0.00020 -0.00203 0.00075
Sr2 0.00018 0.00382 -0.00171
Cs1 0.00033 -0.00164 -0.00221
Cs2 -0.00013 0.00184 0.00188
Cs3 0.00130 -0.01826 -0.00451
Cs4 -0.00024 0.00248 0.00220
Cs5 0.00017 -0.00226 -0.00211
Cs6 -0.00036 0.00268 0.00151
Cs7 0.00028 -0.00057 -0.00122
Cs8 -0.00022 0.00180 0.00118
Hg1 0.00000 0.00101 -0.00033
Pb1 -0.00083 -0.00401 -0.00005
Pb2 0.00001 -0.00214 0.00223
Pb3 0.00003 0.00383 0.00138

Cs3 moved by 0.00000 -0.01500 -0.00001
Mn1 0.00001 0.00423 -0.00379
Mn2 -0.00001 -0.00519 0.00527
Br1 -0.00188 0.00238 -0.00258
Br2 -0.00022 0.00110 0.00000
Br3 -0.00069 -0.00172 0.00201
Br4 0.00039 0.00074 0.00085
Br5 -0.00013 0.00063 0.00243
Br6 -0.00027 -0.00195 -0.00083
Br7 0.00135 -0.00174 0.00186
Br8 0.00003 -0.00123 0.00126
Br9 -0.00005 -0.00045 -0.00004
Br10 0.00064 0.00051 0.00016
Br11 -0.00006 0.00032 -0.00117
Br12 -0.00100 -0.00025 -0.00058
Br13 0.00026 -0.00106 0.00048
Br14 0.00005 -0.00288 -0.00279
Br15 -0.00041 -0.00266 0.00079
Br16 -0.00045 -0.00154 0.00071
Br17 0.00019 -0.00017 0.00023
Br18 0.00131 0.00035 -0.00014
Br19 0.00002 -0.00259 0.00020
Br20 0.00044 0.00121 -0.00055
Br21 0.00123 0.00236 -0.00270
Br22 0.00001 0.00119 -0.00129
Br23 -0.00035 -0.00109 0.00005
Br24 -0.00018 -0.00398 -0.00067
Sr1 0.00020 0.00203 -0.00076
Sr2 -0.00018 -0.00379 0.00169
Cs1 0.00034 -0.00075 -0.00062
Cs2 -0.00017 0.00173 0.00062
Cs3 -0.00069 0.01545 0.00228
Cs4 -0.00023 0.00029 -0.00011
Cs5 0.00013 -0.00130 -0.00038
Cs6 -0.00032 -0.00030 0.00132
Cs7 0.00031 -0.00125 0.00004
Cs8 -0.00036 0.00002 0.00000
Hg1 0.00000 -0.00101 0.00033
Pb1 0.00088 -0.00183 -0.00328
Pb2 -0.00001 0.00219 -0.00226
Pb3 -0.00011 0.00198 0.00195

Cs3 moved by 0.00001 0.00519 0.01407
Mn1 0.00001 0.00146 0.00007
Mn2 -0.00003 -0.00247 0.00132
Br1 -0.00152 0.00166 -0.00175
Br2 -0.00022 -0.00069 -0.00124
Br3 -0.00034 -0.00120 0.00104
Br4 -0.00020 -0.00100 0.00180
Br5 -0.00014 0.00523 0.00563
Br6 0.00215 0.00230 0.00486
Br7 0.00099 -0.00121 0.00091
Br8 0.00009 -0.00242 -0.00095
Br9 0.00102 0.00123 0.00098
Br10 0.00127 0.00080 -0.00180
Br11 0.00000 0.00290 0.00058
Br12 -0.00083 -0.00006 -0.00135
Br13 -0.00108 0.00077 0.00195
Br14 0.00005 -0.00411 -0.00365
Br15 -0.00158 -0.00090 0.00197
Br16 -0.00085 -0.00105 -0.00017
Br17 0.00019 0.00016 0.00046
Br18 0.00113 -0.00030 0.00031
Br19 0.00154 -0.00021 0.00136
Br20 0.00038 -0.00128 -0.00090
Br21 0.00086 0.00162 -0.00187
Br22 0.00040 0.00054 -0.00053
Br23 -0.00040 0.00144 0.00187
Br24 -0.00242 0.00242 0.00128
Sr1 -0.00017 -0.00029 0.00417
Sr2 0.00020 -0.00001 -0.00217
Cs1 0.00032 -0.00216 -0.00156
Cs2 -0.00013 0.00239 0.00261
Cs3 -0.00100 -0.01047 -0.01553
Cs4 -0.00024 0.00284 0.00167
Cs5 0.00016 -0.00269 -0.00139
Cs6 -0.00036 0.00180 0.00125
Cs7 0.00031 -0.00138 -0.00006
Cs8 -0.00036 0.00177 0.00122
Hg1 0.00000 0.00004 0.00105
Pb1 0.00088 -0.00175 -0.00328
Pb2 0.00001 0.00134 -0.00277
Pb3 -0.00011 0.00295 0.00263

Cs3 moved by -0.00001 -0.00519 -0.01407
Mn1 0.00001 0.00256 -0.00710
Mn2 0.00000 -0.00154 0.00566
Br1 -0.00135 0.00150 -0.00203
Br2 -0.00015 0.00100 0.00016
Br3 -0.00123 -0.00191 0.00301
Br4 -0.00067 0.00010 -0.00035
Br5 0.00004 0.00160 0.00105
Br6 0.00024 -0.00166 -0.00337
Br7 0.00188 -0.00195 0.00288
Br8 0.00002 -0.00034 0.00216
Br9 0.00045 0.00053 -0.00223
Br10 -0.00042 0.00187 0.00036
Br11 -0.00011 -0.00016 -0.00174
Br12 -0.00143 -0.00040 0.00014
Br13 -0.00011 -0.00013 -0.00197
Br14 0.00004 -0.00272 -0.00303
Br15 0.00005 -0.00091 -0.00088
Br16 0.00001 -0.00161 0.00161
Br17 0.00019 -0.00047 0.00063
Br18 0.00088 -0.00028 0.00026
Br19 -0.00027 -0.00049 -0.00151
Br20 0.00043 0.00004 -0.00108
Br21 0.00070 0.00149 -0.00218
Br22 0.00047 0.00036 -0.00091
Br23 -0.00040 -0.00019 0.00006
Br24 0.00037 -0.00175 -0.00184
Sr1 0.00017 0.00028 -0.00413
Sr2 -0.00020 0.00001 0.00218
Cs1 0.00036 -0.00021 -0.00126
Cs2 -0.00017 0.00118 -0.00012
Cs3 0.00135 0.00755 0.01344
Cs4 -0.00024 -0.00008 0.00043
Cs5 0.00014 -0.00088 -0.00110
Cs6 -0.00032 0.00058 0.00158
Cs7 0.00028 -0.00044 -0.00113
Cs8 -0.00022 0.00005 -0.00004
Hg1 0.00000 -0.00004 -0.00106
Pb1 -0.00079 -0.00405 -0.00009
Pb2 -0.00001 -0.00135 0.00282
Pb3 0.00003 0.00285 0.00071

Cs7 moved by 0.01500 0.00000 0.00000
Mn1 -0.00140 0.00193 -0.00355
Mn2 -0.00142 -0.00193 0.00356
Br1 -0.00015 0.00109 -0.00347
Br2 -0.00047 0.00015 -0.00054
Br3 0.00042 -0.00310 0.00213
Br4 -0.00053 -0.00040 0.00064
Br5 -0.00005 0.00342 0.00333
Br6 0.00118 0.00026 0.00058
Br7 0.00272 0.00009 0.00179
Br8 0.00030 -0.00128 0.00063
Br9 0.00072 0.00082 -0.00039
Br10 0.00033 0.00140 -0.00080
Br11 0.00059 0.00137 -0.00073
Br12 -0.00055 -0.00202 -0.00078
Br13 -0.00069 0.00045 -0.00010
Br14 -0.00008 -0.00342 -0.00334
Br15 -0.00082 -0.00103 0.00068
Br16 -0.00077 -0.00188 0.00054
Br17 0.00168 -0.00018 0.00062
Br18 0.00162 0.00054 0.00199
Br19 0.00058 -0.00022 -0.00024
Br20 0.00065 -0.00067 -0.00108
Br21 0.00193 0.00197 -0.00061
Br22 0.00008 0.00082 -0.00027
Br23 0.00024 0.00073 0.00096
Br24 -0.00095 0.00030 -0.00032
Sr1 -0.00066 -0.00016 0.00029
Sr2 -0.00066 -0.00022 0.00025
Cs1 0.00110 -0.00118 -0.00138
Cs2 0.00011 0.00180 0.00125
Cs3 0.00023 -0.00140 -0.00103
Cs4 -0.00042 0.00146 0.00095
Cs5 0.00091 -0.00181 -0.00125
Cs6 -0.00008 0.00117 0.00140
Cs7 -0.01204 0.00022 -0.00230
Cs8 -0.00073 0.00091 0.00059
Hg1 0.00325 -0.00001 -0.00004
Pb1 0.00005 -0.00295 -0.00160
Pb2 0.00025 -0.00001 0.00002
Pb3 0.00347 0.00297 0.00160

Cs7 moved by -0.01500 0.00000 0.00000
Mn1 0.00142 0.00209 -0.00345
Mn2 0.00139 -0.00207 0.00344
Br1 -0.00268 0.00204 -0.00037
Br2 0.00009 0.00016 -0.00055
Br3 -0.00194 -0.00008 0.00192
Br4 -0.00034 -0.00050 0.00081
Br5 -0.00004 0.00341 0.00335
Br6 0.00108 0.00021 0.00062
Br7 0.00010 -0.00332 0.00200
Br8 -0.00019 -0.00147 0.00059
Br9 0.00082 0.00099 -0.00071
Br10 0.00051 0.00127 -0.00065
Br11 -0.00070 0.00139 -0.00049
Br12 -0.00173 0.00160 -0.00042
Br13 -0.00058 0.00024 0.00025
Br14 0.00017 -0.00341 -0.00335
Br15 -0.00072 -0.00078 0.00042
Br16 -0.00006 -0.00079 0.00091
Br17 -0.00131 -0.00011 0.00049
Br18 0.00041 -0.00110 -0.00139
Br19 0.00069 -0.00047 0.00008
Br20 0.00016 -0.00056 -0.00090
Br21 -0.00041 0.00112 -0.00349
Br22 0.00079 0.00008 -0.00118
Br23 -0.00104 0.00050 0.00102
Br24 -0.00106 0.00028 -0.00025
Sr1 0.00065 0.00015 -0.00029
Sr2 0.00066 0.00022 -0.00026
Cs1 -0.00042 -0.00120 -0.00143
Cs2 -0.00041 0.00177 0.00124
Cs3 0.00025 -0.00137 -0.00107
Cs4 -0.00006 0.00131 0.00115
Cs5 -0.00062 -0.00176 -0.00125
Cs6 -0.00060 0.00120 0.00143
Cs7 0.01262 -0.00194 0.00119
Cs8 0.00015 0.00091 0.00059
Hg1 -0.00325 -0.00004 0.00001
Pb1 0.00002 -0.00285 -0.00174
Pb2 -0.00025 0.00002 -0.00002
Pb3 -0.00355 0.00287 0.00176

Cs7 moved by 0.00000 0.01500 0.00001
Mn1 0.00004 0.00534 -0.00543
Mn2 -0.00001 -0.00401 0.00346
Br1 -0.00191 0.00274 -0.00156
Br2 -0.00019 -0.00073 -0.00161
Br3 -0.00161 0.00111 0.00167
Br4 -0.00043 -0.00022 0.00069
Br5 -0.00005 0.00295 0.00327
Br6 0.00082 -0.00046 0.00099
Br7 0.00243 0.00145 0.00146
Br8 0.00002 -0.00319 0.00020
Br9 0.00034 0.00017 0.00011
Br10 0.00087 0.00054 -0.00017
Br11 -0.00010 0.00272 0.00050
Br12 -0.00218 0.00455 -0.00009
Br13 -0.00021 -0.00039 0.00073
Br14 0.00011 -0.00420 -0.00393
Br15 -0.00109 -0.00089 0.00080
Br16 -0.00118 -0.00251 0.00059
Br17 0.00025 0.00266 0.00144
Br18 0.00242 0.00187 0.00187
Br19 0.00096 -0.00034 0.00018
Br20 0.00043 -0.00071 -0.00156
Br21 0.00123 0.00267 -0.00178
Br22 0.00025 0.00118 -0.00160
Br23 -0.00039 0.00157 0.00185
Br24 -0.00109 0.00031 -0.00039
Sr1 0.00018 0.00373 -0.00151
Sr2 -0.00022 -0.00192 0.00087
Cs1 0.00034 -0.00171 -0.00232
Cs2 -0.00016 0.00328 0.00131
Cs3 0.00022 -0.00105 -0.00168
Cs4 -0.00017 0.00228 0.00164
Cs5 0.00013 -0.00220 -0.00202
Cs6 -0.00033 0.00119 0.00203
Cs7 0.00143 -0.01954 -0.00476
Cs8 -0.00029 0.00217 0.00199
Hg1 0.00001 -0.00187 0.00161
Pb1 0.00009 -0.00188 -0.00181
Pb2 0.00001 0.00133 -0.00045
Pb3 -0.00093 0.00197 0.00338

Cs7 moved by 0.00000 -0.01500 -0.00001
Mn1 -0.00001 -0.00136 -0.00155
Mn2 -0.00001 -0.00002 0.00356
Br1 -0.00095 0.00042 -0.00224
Br2 -0.00018 0.00103 0.00052
Br3 0.00016 -0.00443 0.00241
Br4 -0.00044 -0.00069 0.00075
Br5 -0.00004 0.00388 0.00340
Br6 0.00144 0.00092 0.00022
Br7 0.00032 -0.00483 0.00234
Br8 0.00009 0.00043 0.00101
Br9 0.00121 0.00164 -0.00121
Br10 -0.00003 0.00212 -0.00127
Br11 -0.00001 0.00008 -0.00175
Br12 -0.00021 -0.00469 -0.00105
Br13 -0.00106 0.00108 -0.00059
Br14 -0.00002 -0.00263 -0.00275
Br15 -0.00045 -0.00091 0.00029
Br16 0.00033 -0.00016 0.00085
Br17 0.00012 -0.00297 -0.00034
Br18 -0.00037 -0.00242 -0.00124
Br19 0.00032 -0.00035 -0.00034
Br20 0.00038 -0.00052 -0.00043
Br21 0.00033 0.00044 -0.00228
Br22 0.00062 -0.00027 0.00016
Br23 -0.00041 -0.00037 0.00015
Br24 -0.00092 0.00027 -0.00017
Sr1 -0.00018 -0.00369 0.00149
Sr2 0.00022 0.00193 -0.00088
Cs1 0.00033 -0.00067 -0.00051
Cs2 -0.00013 0.00029 0.00118
Cs3 0.00026 -0.00173 -0.00042
Cs4 -0.00031 0.00050 0.00046
Cs5 0.00017 -0.00138 -0.00047
Cs6 -0.00035 0.00119 0.00081
Cs7 -0.00072 0.01776 0.00342
Cs8 -0.00029 -0.00035 -0.00082
Hg1 -0.00001 0.00191 -0.00163
Pb1 -0.00002 -0.00392 -0.00153
Pb2 -0.00001 -0.00134 0.00045
Pb3 0.00084 0.00380 -0.00003

Cs7 moved by 0.00001 0.00519 0.01407
Mn1 0.00001 0.00130 -0.00534
Mn2 -0.00004 -0.00266 0.00731
Br1 -0.00234 0.00220 0.00097
Br2 -0.00018 -0.00114 -0.00099
Br3 -0.00122 -0.00095 0.00298
Br4 -0.00089 -0.00021 -0.00021
Br5 -0.00004 0.00319 0.00293
Br6 0.00122 0.00014 0.00066
Br7 0.00193 -0.00084 0.00285
Br8 0.00003 -0.00194 0.00071
Br9 0.00108 0.00113 -0.00063
Br10 0.00041 0.00139 -0.00049
Br11 -0.00006 0.00245 0.00010
Br12 -0.00252 0.00196 0.00088
Br13 -0.00095 0.00058 0.00000
Br14 -0.00002 -0.00424 -0.00388
Br15 -0.00034 -0.00054 -0.00037
Br16 -0.00023 -0.00191 0.00171
Br17 0.00012 0.00165 0.00286
Br18 0.00212 0.00189 0.00469
Br19 0.00021 0.00002 -0.00099
Br20 0.00044 -0.00162 -0.00255
Br21 0.00160 0.00214 0.00060
Br22 0.00120 -0.00008 -0.00179
Br23 -0.00036 0.00219 0.00173
Br24 -0.00069 0.00041 -0.00106
Sr1 0.00022 0.00014 -0.00212
Sr2 -0.00018 -0.00014 0.00401
Cs1 0.00036 -0.00206 -0.00154
Cs2 -0.00016 0.00236 0.00104
Cs3 0.00026 -0.00186 -0.00052
Cs4 -0.00031 0.00225 0.00168
Cs5 0.00014 -0.00281 -0.00142
Cs6 -0.00032 0.00176 0.00279
Cs7 -0.00105 -0.01126 -0.01654
Cs8 -0.00029 0.00266 0.00128
Hg1 0.00000 0.00086 -0.00232
Pb1 -0.00001 -0.00269 -0.00066
Pb2 0.00000 0.00005 0.00140
Pb3 0.00085 0.00420 0.00021

Cs7 moved by -0.00001 -0.00519 -0.01407
Mn1 0.00002 0.00273 -0.00168
Mn2 0.00002 -0.00134 -0.00034
Br1 -0.00041 0.00091 -0.00496
Br2 -0.00019 0.00146 -0.00010
Br3 -0.00034 -0.00218 0.00107
Br4 0.00001 -0.00069 0.00165
Br5 -0.00005 0.00363 0.00375
Br6 0.00105 0.00032 0.00055
Br7 0.00094 -0.00233 0.00094
Br8 0.00008 -0.00082 0.00050
Br9 0.00046 0.00067 -0.00047
Br10 0.00042 0.00127 -0.00095
Br11 -0.00005 0.00032 -0.00136
Br12 0.00022 -0.00234 -0.00209
Br13 -0.00032 0.00011 0.00016
Br14 0.00011 -0.00259 -0.00280
Br15 -0.00120 -0.00127 0.00147
Br16 -0.00060 -0.00075 -0.00026
Br17 0.00025 -0.00196 -0.00178
Br18 0.00002 -0.00230 -0.00384
Br19 0.00106 -0.00072 0.00084
Br20 0.00037 0.00038 0.00057
Br21 -0.00015 0.00092 -0.00485
Br22 -0.00032 0.00098 0.00034
Br23 -0.00045 -0.00096 0.00030
Br24 -0.00132 0.00017 0.00050
Sr1 -0.00022 -0.00015 0.00213
Sr2 0.00018 0.00013 -0.00397
Cs1 0.00031 -0.00032 -0.00130
Cs2 -0.00014 0.00121 0.00145
Cs3 0.00022 -0.00092 -0.00158
Cs4 -0.00017 0.00053 0.00041
Cs5 0.00016 -0.00076 -0.00107
Cs6 -0.00035 0.00061 0.00004
Cs7 0.00150 0.00929 0.01545
Cs8 -0.00029 -0.00085 -0.00009
Hg1 0.00000 -0.00086 0.00236
Pb1 0.00009 -0.00312 -0.00267
Pb2 0.00000 -0.00005 -0.00140
Pb3 -0.00091 0.00161 0.00309

Hg1 moved by 0.01500 0.00000 0.00000
Mn1 0.01221 0.00186 -0.00332
Mn2 0.01218 -0.00210 0.00361
Br1 0.00001 0.00019 0.00021
Br2 -0.00078 0.00015 -0.00058
Br3 0.00019 -0.00035 0.00025
Br4 -0.00049 -0.00039 0.00065
Br5 0.00004 0.00339 0.00333
Br6 0.00105 0.00030 0.00069
Br7 0.00318 -0.00321 0.00433
Br8 -0.00119 -0.00131 0.00062
Br9 0.00144 0.00195 -0.00204
Br10 0.00038 0.00136 -0.00079
Br11 -0.00130 0.00141 -0.00061
Br12 -0.00119 -0.00016 -0.00053
Br13 -0.00005 -0.00065 0.00150
Br14 0.00014 -0.00337 -0.00330
Br15 -0.00012 0.00013 -0.00092
Br16 -0.00047 -0.00129 0.00063
Br17 -0.00040 -0.00022 0.00046
Br18 0.00092 -0.00040 0.00024
Br19 0.00124 -0.00136 0.00137
Br20 -0.00085 -0.00063 -0.00102
Br21 0.00203 0.00299 -0.00412
Br22 0.00040 0.00050 -0.00077
Br23 -0.00165 0.00058 0.00093
Br24 -0.00107 0.00020 -0.00033
Sr1 -0.00018 -0.00003 0.00002
Sr2 -0.00018 0.00000 0.00004
Cs1 -0.00096 -0.00118 -0.00141
Cs2 -0.00143 0.00177 0.00124
Cs3 0.00040 -0.00138 -0.00104
Cs4 -0.00008 0.00138 0.00105
Cs5 -0.00114 -0.00178 -0.00122
Cs6 -0.00163 0.00117 0.00141
Cs7 0.00354 -0.00088 -0.00058
Cs8 0.00295 0.00089 0.00057
Hg1 -0.02629 0.00055 -0.00060
Pb1 0.00074 -0.00287 -0.00162
Pb2 -0.00226 -0.00005 0.00004
Pb3 0.00067 0.00283 0.00164

Hg1 moved by 0.00000 0.01500 0.00001
Mn1 0.00007 0.00614 -0.00913
Mn2 0.00005 0.00214 -0.00214
Br1 -0.00471 0.00354 -0.00446
Br2 -0.00026 0.04772 0.03157
Br3 0.00214 0.00040 -0.00022
Br4 -0.00127 0.00038 -0.00078
Br5 -0.00006 -0.00151 0.00032
Br6 0.00001 -0.00132 0.00115
Br7 -0.00173 0.00042 -0.00056
Br8 0.00008 -0.00363 0.00045
Br9 -0.00041 -0.00035 0.00123
Br10 0.00131 -0.00074 0.00004
Br11 -0.00003 -0.00087 -0.00076
Br12 -0.00224 -0.00179 -0.00007
Br13 0.00054 -0.00091 0.00186
Br14 0.00004 -0.00832 -0.00634
Br15 -0.00196 -0.00216 0.00233
Br16 0.00047 -0.00340 0.00148
Br17 0.00011 0.05009 0.03510
Br18 0.00203 0.00004 -0.00110
Br19 0.00182 -0.00160 0.00171
Br20 0.00037 0.00140 0.00090
Br21 0.00381 0.00348 -0.00438
Br22 -0.00039 0.00128 -0.00222
Br23 -0.00044 0.00264 0.00288
Br24 0.00003 0.00063 -0.00166
Sr1 -0.00053 0.00379 -0.00087
Sr2 0.00053 -0.00333 0.00148
Cs1 0.00022 -0.00334 -0.00108
Cs2 -0.00003 0.00510 -0.00056
Cs3 0.00023 -0.00038 -0.00137
Cs4 -0.00025 0.00240 0.00072
Cs5 0.00026 0.00155 -0.00306
Cs6 -0.00045 -0.00096 0.00174
Cs7 0.00031 -0.00280 0.00103
Cs8 -0.00027 -0.00098 0.00220
Hg1 0.00055 -0.11767 -0.05806
Pb1 0.00006 0.00607 0.00416
Pb2 0.00000 0.00500 -0.00099
Pb3 -0.00001 0.01186 0.00749

Hg1 moved by 0.00001 0.00519 0.01407
Mn1 -0.00001 -0.00195 0.00235
Mn2 -0.00004 -0.00596 0.00934
Br1 0.00175 0.00002 0.00088
Br2 -0.00027 0.04673 0.03256
Br3 -0.00383 -0.00308 0.00467
Br4 -0.00133 -0.00045 -0.00147
Br5 -0.00005 -0.00107 -0.00025
Br6 0.00010 -0.00093 0.00139
Br7 0.00474 -0.00327 0.00467
Br8 0.00010 0.00111 0.00189
Br9 0.00197 0.00216 -0.00234
Br10 0.00124 0.00021 0.00056
Br11 -0.00001 0.00386 0.00067
Br12 -0.00215 -0.00140 0.00018
Br13 -0.00182 0.00159 -0.00171
Br14 0.00004 -0.00788 -0.00691
Br15 0.00042 0.00035 -0.00124
Br16 0.00041 -0.00246 0.00200
Br17 0.00010 0.04962 0.03528
Br18 0.00211 -0.00033 -0.00136
Br19 -0.00055 0.00090 -0.00186
Br20 0.00037 -0.00156 -0.00308
Br21 -0.00215 0.00016 0.00061
Br22 -0.00045 0.00044 -0.00291
Br23 -0.00044 -0.00032 -0.00110
Br24 0.00010 0.00026 -0.00193
Sr1 -0.00053 0.00022 -0.00361
Sr2 0.00052 0.00051 0.00385
Cs1 0.00022 -0.00173 0.00234
Cs2 -0.00004 0.00135 -0.00091
Cs3 0.00025 -0.00135 0.00001
Cs4 -0.00023 0.00143 0.00210
Cs5 0.00026 -0.00221 -0.00340
Cs6 -0.00045 0.00065 0.00514
Cs7 0.00027 -0.00004 -0.00293
Cs8 -0.00031 0.00178 -0.00175
Hg1 -0.00038 -0.09513 -0.08958
Pb1 0.00006 0.00559 0.00478
Pb2 0.00000 0.00081 0.00499
Pb3 -0.00001 0.01138 0.00810

Pb1 moved by 0.01500 0.00000 0.00000
Mn1 -0.00022 0.00124 -0.00394
Mn2 -0.00024 -0.00133 0.00405
Br1 -0.00125 0.00143 -0.00178
Br2 -0.00018 0.00015 -0.00058
Br3 -0.00067 -0.00145 0.00187
Br4 0.00252 -0.00455 0.00759
Br5 0.00240 0.00351 0.00330
Br6 0.01773 0.00354 -0.00311
Br7 0.00163 -0.00162 0.00207
Br8 -0.00075 -0.00091 0.00157
Br9 0.00065 0.00085 -0.00048
Br10 0.00353 -0.00394 0.00571
Br11 -0.00079 0.00039 -0.00076
Br12 -0.00194 -0.00029 -0.00054
Br13 -0.00066 0.00045 0.00010
Br14 0.00011 -0.00342 -0.00339
Br15 -0.00091 -0.00097 0.00064
Br16 0.00083 -0.00195 0.00153
Br17 0.00016 -0.00013 0.00050
Br18 0.00019 -0.00034 0.00036
Br19 0.00063 -0.00040 -0.00015
Br20 -0.00041 -0.00170 -0.00108
Br21 0.00090 0.00166 -0.00219
Br22 0.00169 -0.00011 0.00015
Br23 -0.00114 0.00112 0.00188
Br24 0.01714 0.00314 -0.00529
Sr1 0.00877 0.00382 -0.00502
Sr2 0.00885 0.00342 -0.00539
Cs1 -0.00063 -0.00076 -0.00107
Cs2 -0.00128 0.00224 0.00150
Cs3 0.00356 -0.00227 0.00014
Cs4 -0.00022 0.00146 0.00095
Cs5 -0.00083 -0.00225 -0.00155
Cs6 -0.00149 0.00080 0.00107
Cs7 0.00031 -0.00086 -0.00066
Cs8 0.00322 0.00005 0.00187
Hg1 0.00070 0.00000 0.00000
Pb1 -0.06209 -0.00324 -0.00122
Pb2 0.00082 0.00010 -0.00002
Pb3 -0.00066 0.00314 0.00135

Pb1 moved by -0.01500 0.00000 0.00000
Mn1 0.00025 0.00277 -0.00307
Mn2 0.00021 -0.00268 0.00295
Br1 -0.00164 0.00173 -0.00201
Br2 -0.00019 0.00013 -0.00053
Br3 -0.00091 -0.00167 0.00219
Br4 -0.00356 0.00384 -0.00645
Br5 -0.00249 0.00339 0.00344
Br6 -0.01699 -0.00356 0.00495
Br7 0.00126 -0.00154 0.00173
Br8 0.00086 -0.00186 -0.00038
Br9 0.00090 0.00096 -0.00063
Br10 -0.00252 0.00639 -0.00687
Br11 0.00068 0.00239 -0.00045
Br12 -0.00031 -0.00017 -0.00067
Br13 -0.00063 0.00025 0.00005
Br14 -0.00001 -0.00344 -0.00332
Br15 -0.00064 -0.00084 0.00047
Br16 -0.00167 -0.00070 -0.00011
Br17 0.00021 -0.00019 0.00058
Br18 0.00182 -0.00025 0.00021
Br19 0.00065 -0.00029 0.00000
Br20 0.00121 0.00045 -0.00090
Br21 0.00068 0.00146 -0.00188
Br22 -0.00081 0.00100 -0.00158
Br23 0.00032 0.00012 0.00012
Br24 -0.01763 -0.00212 0.00406
Sr1 -0.00884 -0.00387 0.00508
Sr2 -0.00878 -0.00338 0.00533
Cs1 0.00130 -0.00163 -0.00176
Cs2 0.00099 0.00134 0.00099
Cs3 -0.00308 -0.00056 -0.00227
Cs4 -0.00026 0.00132 0.00115
Cs5 0.00113 -0.00132 -0.00095
Cs6 0.00080 0.00158 0.00176
Cs7 0.00027 -0.00097 -0.00052
Cs8 -0.00380 0.00183 -0.00065
Hg1 -0.00070 -0.00005 -0.00004
Pb1 0.06217 -0.00252 -0.00208
Pb2 -0.00082 -0.00002 0.00007
Pb3 0.00059 0.00267 0.00199

Pb1 moved by 0.00000 0.01500 0.00001
Mn1 0.00006 -0.00252 -0.00149
Mn2 0.00002 0.00266 0.00191
Br1 0.00014 -0.00095 -0.00086
Br2 -0.00020 0.00515 0.00255
Br3 0.00092 -0.00057 -0.00026
Br4 -0.00353 0.00677 -0.00696
Br5 -0.00006 0.02304 0.01487
Br6 0.00880 0.00578 -0.00255
Br7 -0.00031 -0.00060 -0.00038
Br8 0.00037 0.00069 0.00160
Br9 0.00203 0.00173 -0.00239
Br10 -0.00466 0.01187 -0.01065
Br11 0.00016 -0.00135 -0.00094
Br12 -0.00190 -0.00166 0.00104
Br13 -0.00189 0.00114 -0.00167
Br14 0.00003 -0.00799 -0.00591
Br15 -0.00205 -0.00309 0.00148
Br16 0.00060 -0.00279 0.00297
Br17 0.00018 -0.00018 0.00099
Br18 -0.00003 -0.00183 0.00229
Br19 0.00194 -0.00258 0.00085
Br20 0.00067 -0.00317 -0.00123
Br21 -0.00075 -0.00091 -0.00105
Br22 0.00169 -0.00107 0.00192
Br23 -0.00008 0.00250 0.00177
Br24 0.00369 0.00433 -0.00215
Sr1 -0.00354 0.00275 -0.00380
Sr2 -0.00374 0.00297 -0.00459
Cs1 0.00079 -0.00365 -0.00108
Cs2 0.00028 -0.00073 0.00125
Cs3 0.00025 -0.00247 0.00058
Cs4 -0.00028 0.00231 0.00076
Cs5 0.00047 0.00243 -0.00253
Cs6 0.00008 0.00551 0.00010
Cs7 0.00024 0.00011 -0.00074
Cs8 -0.00024 -0.00001 0.00231
Hg1 -0.00002 0.00900 0.00576
Pb1 -0.00033 -0.07144 0.00014
Pb2 0.00000 0.01140 0.00727
Pb3 0.00020 0.00740 -0.00118

Pb1 moved by 0.00000 -0.01500 -0.00001
Mn1 -0.00003 0.00652 -0.00550
Mn2 -0.00005 -0.00667 0.00508
Br1 -0.00301 0.00411 -0.00293
Br2 -0.00017 -0.00417 -0.00312
Br3 -0.00248 -0.00256 0.00431
Br4 0.00246 -0.00755 0.00809
Br5 -0.00004 -0.01775 -0.00941
Br6 -0.00659 -0.00528 0.00378
Br7 0.00318 -0.00256 0.00416
Br8 -0.00026 -0.00343 -0.00039
Br9 -0.00048 0.00009 0.00129
Br10 0.00578 -0.00942 0.00964
Br11 -0.00027 0.00409 -0.00028
Br12 -0.00037 0.00119 -0.00224
Br13 0.00061 -0.00044 0.00183
Br14 0.00006 0.00113 -0.00079
Br15 0.00050 0.00129 -0.00037
Br16 -0.00143 0.00013 -0.00152
Br17 0.00019 -0.00012 0.00011
Br18 0.00204 0.00125 -0.00173
Br19 -0.00067 0.00189 -0.00100
Br20 0.00014 0.00194 -0.00074
Br21 0.00231 0.00402 -0.00301
Br22 -0.00082 0.00197 -0.00336
Br23 -0.00072 -0.00127 0.00020
Br24 -0.00571 -0.00379 0.00158
Sr1 0.00354 -0.00274 0.00378
Sr2 0.00374 -0.00298 0.00460
Cs1 -0.00011 0.00128 -0.00175
Cs2 -0.00058 0.00428 0.00124
Cs3 0.00023 -0.00029 -0.00268
Cs4 -0.00019 0.00046 0.00134
Cs5 -0.00017 -0.00602 0.00005
Cs6 -0.00076 -0.00310 0.00270
Cs7 0.00034 -0.00193 -0.00044
Cs8 -0.00034 0.00182 -0.00113
Hg1 0.00002 -0.00893 -0.00572
Pb1 0.00037 0.06655 -0.00292
Pb2 0.00000 -0.01139 -0.00726
Pb3 -0.00027 -0.00159 0.00452

Pb1 moved by 0.00001 0.00519 0.01407
Mn1 -0.00002 0.00208 0.00143
Mn2 -0.00007 -0.00164 -0.00145
Br1 0.00032 -0.00022 -0.00017
Br2 -0.00013 0.00470 0.00316
Br3 0.00076 -0.00149 -0.00065
Br4 0.00465 -0.00622 0.01395
Br5 0.00000 0.02096 0.01809
Br6 -0.00348 -0.00012 0.00500
Br7 -0.00015 -0.00148 -0.00086
Br8 -0.00021 -0.00247 -0.00170
Br9 0.00205 0.00102 -0.00293
Br10 0.00345 -0.00335 0.00852
Br11 -0.00038 0.00276 0.00086
Br12 -0.00010 0.00111 -0.00273
Br13 -0.00195 0.00045 -0.00235
Br14 0.00005 -0.00746 -0.00676
Br15 -0.00204 -0.00235 0.00198
Br16 -0.00166 0.00061 -0.00161
Br17 0.00019 0.00026 0.00038
Br18 0.00176 0.00074 -0.00160
Br19 0.00190 -0.00172 0.00131
Br20 0.00009 0.00102 0.00058
Br21 -0.00092 -0.00025 -0.00029
Br22 -0.00056 0.00203 -0.00285
Br23 -0.00062 -0.00063 -0.00144
Br24 -0.00862 -0.00078 0.00597
Sr1 0.00371 -0.00320 0.00437
Sr2 0.00352 -0.00254 0.00386
Cs1 0.00003 -0.00096 0.00300
Cs2 -0.00055 0.00203 0.00575
Cs3 0.00021 -0.00025 -0.00264
Cs4 -0.00019 0.00144 0.00201
Cs5 -0.00030 -0.00233 -0.00363
Cs6 -0.00077 0.00033 -0.00093
Cs7 0.00034 -0.00069 0.00042
Cs8 -0.00035 0.00219 -0.00085
Hg1 0.00000 0.00859 0.00643
Pb1 0.00029 -0.02487 -0.06664
Pb2 0.00001 0.01091 0.00811
Pb3 -0.00026 0.00179 0.00687

Pb1 moved by -0.00001 -0.00519 -0.01407
Mn1 0.00005 0.00193 -0.00842
Mn2 0.00004 -0.00237 0.00844
Br1 -0.00319 0.00336 -0.00361
Br2 -0.00024 -0.00367 -0.00379
Br3 -0.00232 -0.00164 0.00470
Br4 -0.00580 0.00564 -0.01286
Br5 -0.00010 -0.01582 -0.01247
Br6 0.00575 0.00057 -0.00383
Br7 0.00302 -0.00169 0.00464
Br8 0.00032 -0.00027 0.00291
Br9 -0.00051 0.00079 0.00183
Br10 -0.00243 0.00576 -0.00975
Br11 0.00027 -0.00001 -0.00208
Br12 -0.00216 -0.00158 0.00153
Br13 0.00067 0.00025 0.00250
Br14 0.00004 0.00060 0.00005
Br15 0.00049 0.00055 -0.00087
Br16 0.00083 -0.00327 0.00305
Br17 0.00018 -0.00056 0.00071
Br18 0.00025 -0.00132 0.00216
Br19 -0.00062 0.00103 -0.00145
Br20 0.00072 -0.00224 -0.00255
Br21 0.00248 0.00336 -0.00376
Br22 0.00143 -0.00113 0.00141
Br23 -0.00019 0.00185 0.00341
Br24 0.00665 0.00140 -0.00651
Sr1 -0.00370 0.00321 -0.00438
Sr2 -0.00352 0.00253 -0.00384
Cs1 0.00064 -0.00141 -0.00586
Cs2 0.00025 0.00153 -0.00322
Cs3 0.00026 -0.00253 0.00055
Cs4 -0.00028 0.00133 0.00009
Cs5 0.00060 -0.00123 0.00115
Cs6 0.00010 0.00204 0.00374
Cs7 0.00024 -0.00113 -0.00160
Cs8 -0.00023 -0.00037 0.00202
Hg1 0.00000 -0.00853 -0.00639
Pb1 -0.00018 0.01991 0.06399
Pb2 -0.00001 -0.01090 -0.00811
Pb3 0.00018 0.00403 -0.00353

Pb2 moved by 0.01500 0.00000 0.00000
Mn1 0.01441 0.00191 -0.00338
Mn2 0.01438 -0.00211 0.00363
Br1 -0.00103 0.00044 -0.00027
Br2 0.00011 0.00016 -0.00053
Br3 -0.00035 -0.00043 0.00042
Br4 -0.00046 -0.00042 0.00069
Br5 0.00127 0.00339 0.00327
Br6 0.00111 0.00017 0.00054
Br7 0.00184 -0.00273 0.00353
Br8 -0.00165 -0.00138 0.00058
Br9 0.00829 0.00501 -0.00653
Br10 0.00040 0.00135 -0.00076
Br11 -0.00176 0.00139 -0.00063
Br12 -0.00114 -0.00029 -0.00067
Br13 0.00626 -0.00311 0.00515
Br14 0.00136 -0.00336 -0.00335
Br15 0.00608 0.00278 -0.00482
Br16 -0.00044 -0.00131 0.00068
Br17 0.00049 -0.00017 0.00054
Br18 0.00099 -0.00021 0.00033
Br19 0.00823 -0.00422 0.00561
Br20 -0.00129 -0.00059 -0.00101
Br21 0.00122 0.00270 -0.00365
Br22 0.00042 0.00047 -0.00075
Br23 -0.00210 0.00065 0.00098
Br24 -0.00101 0.00038 -0.00024
Sr1 -0.00021 -0.00004 0.00002
Sr2 -0.00022 0.00000 0.00004
Cs1 -0.00146 -0.00121 -0.00140
Cs2 -0.00196 0.00177 0.00127
Cs3 0.00524 -0.00136 -0.00102
Cs4 0.00476 0.00137 0.00104
Cs5 -0.00166 -0.00178 -0.00122
Cs6 -0.00214 0.00116 0.00142
Cs7 0.00054 -0.00090 -0.00060
Cs8 -0.00004 0.00092 0.00058
Hg1 -0.00226 0.00000 0.00000
Pb1 0.00086 -0.00294 -0.00167
Pb2 -0.05785 -0.00036 0.00048
Pb3 0.00079 0.00293 0.00171

Pb2 moved by 0.00000 0.01500 0.00001
Mn1 0.00017 0.00698 -0.00987
Mn2 0.00014 0.00298 -0.00292
Br1 -0.00052 0.00013 -0.00004
Br2 -0.00018 -0.00378 -0.00231
Br3 -0.00168 -0.00296 0.00384
Br4 0.00067 -0.00317 0.00162
Br5 -0.00004 0.01866 0.01232
Br6 0.00249 0.00069 -0.00115
Br7 0.00235 -0.00302 0.00373
Br8 -0.00002 0.00114 0.00296
Br9 0.00743 0.00657 -0.00541
Br10 -0.00076 0.00245 -0.00274
Br11 -0.00013 0.00392 0.00175
Br12 0.00022 0.00023 -0.00235
Br13 -0.00720 0.00593 -0.00457
Br14 0.00005 0.01060 0.00468
Br15 0.00567 0.00472 -0.00413
Br16 -0.00159 -0.00021 -0.00129
Br17 0.00019 -0.00407 -0.00120
Br18 -0.00041 -0.00233 0.00100
Br19 -0.00572 0.00520 -0.00455
Br20 0.00043 -0.00309 -0.00111
Br21 -0.00012 0.00014 -0.00021
Br22 0.00154 -0.00226 0.00018
Br23 -0.00038 -0.00182 0.00089
Br24 -0.00242 -0.00175 0.00044
Sr1 0.00079 -0.00449 0.00181
Sr2 -0.00072 0.00471 -0.00139
Cs1 0.00045 0.00340 -0.00385
Cs2 -0.00028 -0.00077 0.00121
Cs3 0.00029 -0.00357 0.00118
Cs4 -0.00019 -0.00077 0.00328
Cs5 0.00002 -0.00436 -0.00129
Cs6 -0.00022 0.00575 -0.00098
Cs7 0.00028 0.00042 -0.00103
Cs8 -0.00031 0.00225 0.00015
Hg1 -0.00005 0.00500 -0.00098
Pb1 0.00010 0.00852 0.00578
Pb2 -0.00036 -0.07226 -0.00253
Pb3 0.00002 0.01427 0.00908

Pb2 moved by 0.00001 0.00519 0.01407
Mn1 -0.00011 -0.00241 0.00344
Mn2 -0.00013 -0.00639 0.01041
Br1 -0.00237 0.00283 -0.00388
Br2 -0.00019 -0.00282 -0.00359
Br3 0.00014 -0.00032 0.00006
Br4 0.00073 -0.00197 0.00244
Br5 -0.00008 0.01720 0.01428
Br6 0.00254 0.00020 -0.00156
Br7 0.00050 -0.00032 -0.00011
Br8 0.00003 -0.00236 -0.00171
Br9 -0.00574 -0.00152 0.00642
Br10 -0.00068 0.00124 -0.00355
Br11 -0.00008 0.00042 -0.00289
Br12 0.00027 -0.00026 -0.00276
Br13 0.00578 -0.00190 0.00690
Br14 0.00001 0.00906 0.00679
Br15 -0.00749 -0.00348 0.00762
Br16 -0.00151 -0.00142 -0.00211
Br17 0.00019 -0.00311 -0.00249
Br18 -0.00033 -0.00176 0.00130
Br19 0.00727 -0.00274 0.00685
Br20 0.00048 0.00248 0.00061
Br21 0.00170 0.00279 -0.00398
Br22 0.00160 -0.00106 0.00100
Br23 -0.00033 0.00373 0.00261
Br24 -0.00235 -0.00119 0.00073
Sr1 0.00071 0.00037 0.00488
Sr2 -0.00080 0.00012 -0.00481
Cs1 0.00046 -0.00212 -0.00386
Cs2 -0.00027 0.00114 0.00633
Cs3 0.00021 -0.00003 -0.00386
Cs4 -0.00027 0.00276 -0.00174
Cs5 0.00003 -0.00245 0.00388
Cs6 -0.00022 0.00027 -0.00101
Cs7 0.00031 -0.00088 0.00081
Cs8 -0.00028 0.00095 0.00200
Hg1 0.00003 0.00079 0.00499
Pb1 0.00001 0.00788 0.00652
Pb2 0.00029 -0.02734 -0.06678
Pb3 -0.00006 0.01363 0.00981
```

### The modes' shifts

Each relaxed mode's eigenvector was applied to the two cells' dynamical matrices, which gives its frequency in each to first order and keeps the modes paired. The bulk modulus from the two cells is 0.5645/0.02400 = 23.5 GPa. For the highest mode the slope is (195.36 − 193.31)/0.5645 = 3.65 cm⁻¹ per GPa, and its Grüneisen parameter, the modulus times the slope over the frequency, is 23.5 × 3.65/194.3 = 0.44. An error bar is half the difference between the slopes from squeezing and from stretching, so it holds both the noise and the curvature.

| cm⁻¹ | Symmetry | Squeezed | Stretched | Slope (cm⁻¹ per GPa) | Grüneisen parameter | Kinetic energy and motion |
| --- | --- | --- | --- | --- | --- | --- |
| 13.91 | Ag | 14.56 | 13.35 | 2.16 ± 0.09 | 3.65 | Br 88% |
| 14.36 | Ag | 14.99 | 13.78 | 2.14 ± 0.05 | 3.50 | Br 88% |
| 24.06 | Au | 24.33 | 23.79 | 0.96 ± 0.02 | 0.94 | Br 59%, Cs 29% |
| 24.70 | Au | 25.22 | 24.24 | 1.73 ± 0.06 | 1.65 | Br 66%, Cs 28% |
| 25.06 | Ag | 25.34 | 24.82 | 0.92 ± 0.05 | 0.86 | Br 55%, Cs 26%, Pb 19% |
| 25.23 | Au | 25.48 | 24.97 | 0.91 ± 0.04 | 0.84 | Br 49%, Cs 25%, Pb 18% |
| 25.86 | Au | 26.25 | 25.49 | 1.34 ± 0.03 | 1.22 | Br 50%, Cs 28% |
| 28.20 | Ag | 28.63 | 27.81 | 1.46 ± 0.02 | 1.22 | Br 51%, Cs 47% |
| 28.68 | Au | 29.38 | 28.03 | 2.39 ± 0.02 | 1.96 | Br 63%, Cs 34% |
| 29.35 | Ag | 30.00 | 28.74 | 2.24 ± 0.02 | 1.79 | Br 52%, Cs 41% |
| 29.93 | Au | 30.30 | 29.56 | 1.30 ± 0.02 | 1.02 | Cs 53%, Br 47% |
| 30.18 | Au | 30.84 | 29.54 | 2.32 ± 0.03 | 1.80 | Cs 49%, Br 45% |
| 31.41 | Au | 31.83 | 31.03 | 1.41 ± 0.02 | 1.06 | Br 55%, Cs 38% |
| 31.45 | Ag | 32.18 | 30.74 | 2.55 ± 0.05 | 1.91 | Cs 74%, Br 25% |
| 31.62 | Ag | 32.37 | 30.90 | 2.60 ± 0.04 | 1.93 | Cs 70%, Br 28% |
| 32.26 | Ag | 32.93 | 31.60 | 2.36 ± 0.06 | 1.72 | Cs 81%, Br 18% |
| 32.99 | Au | 34.11 | 31.92 | 3.88 ± 0.07 | 2.76 | Br 57%, Cs 42% |
| 33.88 | Ag | 34.69 | 33.10 | 2.80 ± 0.03 | 1.95 | Cs 65%, Br 22% |
| 34.08 | Ag | 34.71 | 33.48 | 2.18 ± 0.03 | 1.51 | Br 54%, Cs 45% |
| 34.28 | Au | 35.07 | 33.56 | 2.66 ± 0.04 | 1.83 | Cs 36%, Hg 25%, Pb 17% |
| 34.64 | Au | 35.35 | 33.98 | 2.42 ± 0.02 | 1.64 | Cs 36%, Hg 20%, Pb 19% |
| 35.21 | Ag | 35.92 | 34.50 | 2.50 ± 0.09 | 1.67 | Br 88% |
| 36.19 | Au | 36.36 | 36.04 | 0.58 ± 0.01 | 0.38 | Br 37%, Pb 28%, Cs 27% |
| 37.25 | Au | 37.65 | 36.88 | 1.35 ± 0.01 | 0.86 | Cs 38%, Br 35%, Pb 18% |
| 37.48 | Ag | 38.39 | 36.60 | 3.18 ± 0.06 | 2.00 | Br 79%, Cs 21% |
| 38.61 | Au | 39.02 | 38.24 | 1.37 ± 0.03 | 0.84 | Cs 39%, Br 27% |
| 39.61 | Au | 40.10 | 39.15 | 1.68 ± 0.01 | 1.00 | Cs 46%, Br 25% |
| 39.71 | Au | 40.79 | 38.67 | 3.76 ± 0.06 | 2.23 | Cs 46%, Br 45% |
| 41.50 | Ag | 42.19 | 40.81 | 2.44 ± 0.08 | 1.38 | Cs 64%, Br 35% |
| 41.93 | Ag | 42.64 | 41.22 | 2.53 ± 0.07 | 1.42 | Cs 71%, Br 29% |
| 43.58 | Au | 44.83 | 42.41 | 4.30 ± 0.01 | 2.32 | Br 74%, Cs 15% |
| 43.94 | Ag | 44.76 | 43.16 | 2.83 ± 0.05 | 1.52 | Br 54%, Cs 41% |
| 44.01 | Au | 44.90 | 43.16 | 3.09 ± 0.03 | 1.65 | Br 67%, Cs 29% |
| 44.97 | Ag | 46.25 | 43.73 | 4.46 ± 0.08 | 2.33 | Br 69%, Cs 28% |
| 47.19 | Au | 48.55 | 45.91 | 4.68 ± 0.02 | 2.33 | Br 63%, Cs 24% |
| 47.56 | Ag | 48.49 | 46.67 | 3.23 ± 0.06 | 1.60 | Br 87% |
| 47.59 | Au | 48.96 | 46.27 | 4.77 ± 0.06 | 2.36 | Br 49%, Cs 45% |
| 48.17 | Au | 49.48 | 46.91 | 4.54 ± 0.07 | 2.22 | Br 71%, Cs 18% |
| 48.26 | Ag | 49.56 | 47.01 | 4.52 ± 0.09 | 2.20 | Br 69%, Cs 28% |
| 49.16 | Au | 50.89 | 47.50 | 6.00 ± 0.10 | 2.87 | Br 60%, Cs 22%, Hg 17% |
| 49.85 | Ag | 50.71 | 49.00 | 3.04 ± 0.08 | 1.43 | Cs 46%, Br 39% |
| 50.45 | Ag | 51.76 | 49.19 | 4.55 ± 0.08 | 2.12 | Cs 91% |
| 51.05 | Ag | 52.20 | 49.97 | 3.96 ± 0.03 | 1.83 | Br 69%, Cs 29% |
| 51.23 | Au | 52.55 | 49.94 | 4.62 ± 0.09 | 2.12 | Br 64%, Cs 25% |
| 54.01 | Au | 54.85 | 53.21 | 2.91 ± 0.05 | 1.27 | Br 55%, Cs 26% |
| 54.12 | Au | 54.84 | 53.42 | 2.52 ± 0.04 | 1.09 | Br 56%, Cs 28% |
| 55.00 | Au | 55.56 | 54.45 | 1.96 ± 0.04 | 0.84 | Br 41%, Cs 30%, Sr 15% |
| 55.46 | Au | 56.40 | 54.53 | 3.31 ± 0.07 | 1.40 | Cs 47%, Br 43% |
| 55.72 | Ag | 57.15 | 54.35 | 4.95 ± 0.08 | 2.09 | Br 50%, Cs 31%, Pb 18% |
| 56.19 | Ag | 57.48 | 54.94 | 4.51 ± 0.08 | 1.89 | Br 59%, Cs 40% |
| 57.00 | Ag | 58.36 | 55.68 | 4.75 ± 0.08 | 1.96 | Cs 50%, Br 50% |
| 58.19 | Au | 59.20 | 57.20 | 3.55 ± 0.06 | 1.43 | Br 66%, Pb 19% |
| 58.97 | Au | 60.01 | 57.96 | 3.64 ± 0.06 | 1.45 | Br 68% |
| 59.92 | Ag | 61.41 | 58.47 | 5.21 ± 0.11 | 2.05 | Br 85% |
| 60.14 | Ag | 61.87 | 58.45 | 6.07 ± 0.12 | 2.37 | Br 78% |
| 60.67 | Au | 61.74 | 59.62 | 3.74 ± 0.10 | 1.45 | Br 92% |
| 60.73 | Au | 62.12 | 59.36 | 4.90 ± 0.11 | 1.90 | Br 83% |
| 61.10 | Ag | 62.49 | 59.75 | 4.84 ± 0.10 | 1.86 | Br 79%, Cs 15% |
| 63.10 | Au | 64.45 | 61.79 | 4.70 ± 0.10 | 1.75 | Br 65%, Pb 22% |
| 64.74 | Au | 66.92 | 62.62 | 7.62 ± 0.15 | 2.77 | Br 70%, Cs 26% |
| 65.21 | Au | 66.98 | 63.53 | 6.11 ± 0.03 | 2.20 | Br 57%, Cs 15% |
| 65.48 | Au | 66.42 | 64.56 | 3.30 ± 0.09 | 1.18 | Br 49%, Pb 36% |
| 65.49 | Ag | 67.25 | 63.81 | 6.11 ± 0.07 | 2.19 | Br 61%, Pb 24% |
| 66.22 | Au | 68.37 | 64.12 | 7.53 ± 0.15 | 2.67 | Br 55%, Cs 40% |
| 66.58 | Ag | 67.70 | 65.48 | 3.93 ± 0.10 | 1.39 | Br 95% |
| 67.90 | Au | 69.42 | 66.45 | 5.27 ± 0.04 | 1.82 | Br 37%, Hg 23%, Pb 19% |
| 68.25 | Ag | 69.81 | 66.72 | 5.48 ± 0.13 | 1.89 | Br 74%, Cs 22% |
| 69.76 | Ag | 71.82 | 67.76 | 7.20 ± 0.15 | 2.43 | Br 68%, Cs 28% |
| 73.09 | Au | 74.77 | 71.46 | 5.86 ± 0.11 | 1.89 | Br 49%, Cs 31% |
| 73.22 | Au | 74.25 | 72.22 | 3.60 ± 0.08 | 1.16 | Br 65%, Sr 17% |
| 73.30 | Ag | 74.28 | 72.39 | 3.35 ± 0.01 | 1.08 | Pb 50%, Br 39% |
| 75.31 | Au | 76.36 | 74.29 | 3.68 ± 0.09 | 1.15 | Br 98% |
| 76.31 | Ag | 77.72 | 74.92 | 4.96 ± 0.12 | 1.53 | Pb 52%, Br 47% |
| 76.65 | Ag | 79.78 | 73.67 | 10.83 ± 0.09 | 3.32 | Br 80%, Cs 19% |
| 77.72 | Ag | 78.93 | 76.53 | 4.26 ± 0.10 | 1.29 | Br 96% |
| 78.03 | Ag | 79.25 | 76.85 | 4.25 ± 0.10 | 1.28 | Br 95% |
| 80.03 | Au | 81.24 | 78.84 | 4.26 ± 0.10 | 1.25 | Br 90% |
| 80.74 | Au | 81.77 | 79.74 | 3.58 ± 0.08 | 1.04 | Br 85% |
| 84.48 | Ag | 86.04 | 82.96 | 5.45 ± 0.11 | 1.52 | Br 93% |
| 88.91 | Ag | 91.63 | 86.36 | 9.32 ± 0.01 | 2.47 | Br 99% |
| 89.61 | Au | 90.50 | 88.74 | 3.12 ± 0.07 | 0.82 | Br 54%, Sr 35% |
| 91.23 | Ag | 93.67 | 88.91 | 8.43 ± 0.07 | 2.17 | Br 75%, Pb 24% |
| 95.99 | Au | 97.62 | 94.45 | 5.61 ± 0.04 | 1.38 | Pb 75% |
| 96.08 | Ag | 98.71 | 93.53 | 9.18 ± 0.17 | 2.25 | Br 90%; stretches Hg–Br |
| 98.88 | Au | 104.24 | 93.54 | 18.96 ± 0.58 | 4.51 | Br 87% |
| 100.32 | Au | 101.89 | 98.79 | 5.49 ± 0.14 | 1.29 | Br 59%, Sr 37% |
| 100.86 | Ag | 103.42 | 98.50 | 8.72 ± 0.11 | 2.03 | Br 93% |
| 106.99 | Ag | 107.69 | 106.30 | 2.46 ± 0.08 | 0.54 | Br 62%, Mn 37% |
| 107.46 | Au | 109.31 | 105.66 | 6.48 ± 0.13 | 1.42 | Br 70%, Sr 28% |
| 107.98 | Au | 110.11 | 105.86 | 7.51 ± 0.25 | 1.64 | Br 43%, Pb 43% |
| 108.10 | Au | 110.21 | 105.98 | 7.49 ± 0.25 | 1.63 | Pb 43%, Br 43% |
| 118.35 | Au | 121.10 | 115.71 | 9.55 ± 0.14 | 1.90 | Br 64%, Mn 16% |
| 118.69 | Au | 121.38 | 116.09 | 9.37 ± 0.15 | 1.86 | Br 64%, Mn 15% |
| 119.78 | Ag | 121.84 | 117.73 | 7.28 ± 0.20 | 1.43 | Br 75%, Mn 24% |
| 121.40 | Ag | 124.76 | 118.01 | 11.95 ± 0.46 | 2.32 | Br 85% |
| 122.01 | Ag | 123.91 | 120.17 | 6.62 ± 0.13 | 1.28 | Br 71%, Mn 28% |
| 123.42 | Au | 127.79 | 119.06 | 15.46 ± 0.50 | 2.95 | Br 62%, Sr 30% |
| 126.82 | Au | 130.05 | 123.64 | 11.34 ± 0.28 | 2.10 | Br 79% |
| 133.65 | Ag | 136.87 | 130.59 | 11.12 ± 0.11 | 1.96 | Br 78%, Mn 18% |
| 137.26 | Ag | 140.06 | 134.44 | 9.95 ± 0.37 | 1.71 | Br 100% |
| 138.49 | Ag | 141.60 | 135.35 | 11.08 ± 0.40 | 1.88 | Br 72%, Mn 15% |
| 142.35 | Au | 144.52 | 140.20 | 7.65 ± 0.22 | 1.26 | Sr 55%, Br 26%, Mn 18% |
| 156.47 | Au | 160.95 | 152.04 | 15.79 ± 0.42 | 2.37 | Mn 60%, Br 31%; stretches Mn–Br |
| 156.64 | Au | 160.62 | 152.67 | 14.09 ± 0.46 | 2.12 | Sr 59%, Br 37% |
| 156.67 | Ag | 159.05 | 154.29 | 8.43 ± 0.27 | 1.27 | Br 99% |
| 156.85 | Au | 160.75 | 152.96 | 13.80 ± 0.45 | 2.07 | Sr 62%, Br 37% |
| 157.19 | Ag | 162.15 | 152.29 | 17.47 ± 0.48 | 2.61 | Mn 62%, Br 38%; stretches Mn–Br |
| 158.79 | Au | 163.01 | 154.63 | 14.85 ± 0.37 | 2.20 | Mn 70%, Br 28%; stretches Mn–Br |
| 160.58 | Au | 163.70 | 157.44 | 11.10 ± 0.38 | 1.63 | Mn 59%, Br 41%; stretches Mn–Br |
| 162.19 | Ag | 164.92 | 159.50 | 9.61 ± 0.23 | 1.39 | Br 98% |
| 167.11 | Au | 170.98 | 163.24 | 13.71 ± 0.46 | 1.93 | Br 51%, Sr 49% |
| 171.57 | Ag | 174.23 | 169.00 | 9.26 ± 0.15 | 1.27 | Br 99% |
| 173.58 | Au | 176.67 | 170.55 | 10.84 ± 0.26 | 1.47 | Br 78% |
| 176.97 | Ag | 179.67 | 174.26 | 9.59 ± 0.32 | 1.27 | Br 53%, Mn 42%; stretches Mn–Br |
| 177.11 | Au | 179.35 | 174.95 | 7.80 ± 0.10 | 1.04 | Br 58%, Sr 31% |
| 189.93 | Ag | 193.82 | 186.14 | 13.60 ± 0.27 | 1.68 | Br 55%, Mn 43%; stretches Mn–Br |
| 194.28 | Au | 195.36 | 193.31 | 3.65 ± 0.10 | 0.44 | Br 67%, Hg 19%; stretches Hg–Br |

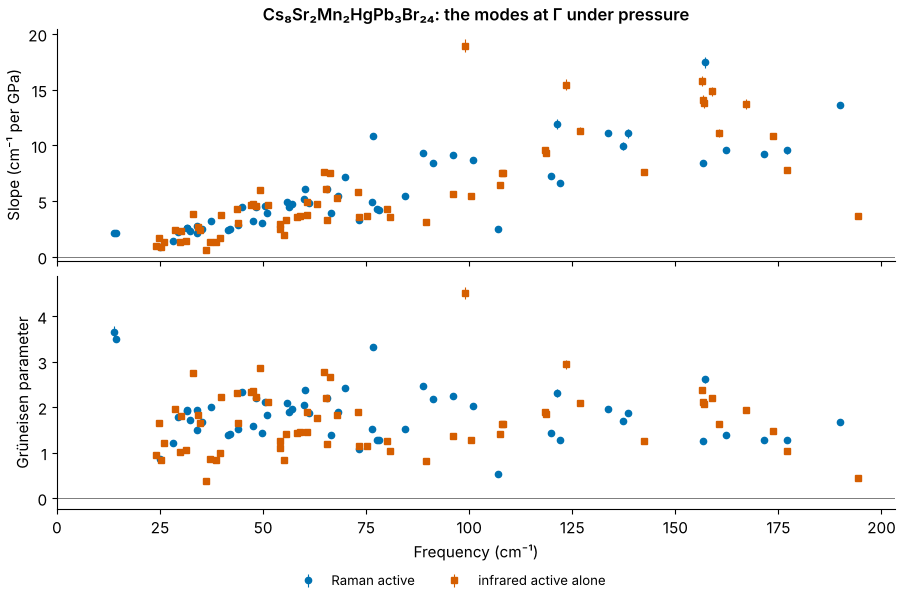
The slope with pressure (top) and the Grüneisen parameter (bottom) of each mode at Γ of ordering F2-1 (P-1). An error bar is half the difference between the slopes from squeezing and from stretching.

The error bars are numerical, and rounded up. They leave out the functional's own error, which is usually the larger, and all effects of temperature.

### Ordering F2-6 (P1)

It stands for 18% of the polymorph at 300 K. Its modes are its own, so what follows isn't averaged with other orderings.

The modes are from r²SCAN+rVV10 with a Hubbard U of 2.55 eV on Mn, in our DFT code. The log of the vibrations tells of the spins and the U.

Pressure shortens bonds and usually raises their frequencies, and a mode that falls instead may point to a coming distortion. The elastic constants and the atoms' shifts under strain, from strained cells, gave the cell and the atoms for a small pressure of each sign. Each of those cells then had its force constants calculated as the relaxed one had, by displacements of 0.015 Å in r²SCAN+rVV10 with a Hubbard U of 2.55 eV on Mn, in our DFT code.

### The squeezed cell

Its vectors, as rows in Å, are:

```
 7.8439   0.0005   0.0118
 0.0628  13.9836  -0.0044
 0.0409   4.9999  13.2258
```

It returned this stress in GPa, positive in tension:

```
-0.1998   0.0105  -0.0077
 0.0105  -0.2265  -0.0059
-0.0077  -0.0059  -0.2309
```

So its pressure is +0.2195 GPa from the relaxed cell's -0.0004, at a volume -1.20% from it. The largest force left on an atom is 51.1 meV/Å. Its displaced cells returned these forces in eV/Å, with the shifts in Å:

```
at rest
Mn1 0.00039 0.00090 0.00008
Mn2 0.00188 0.00122 0.00064
Br1 -0.00713 0.00618 -0.04815
Br2 -0.00102 -0.00009 0.00142
Br3 0.00151 0.00021 -0.00117
Br4 -0.00560 -0.00420 -0.00403
Br5 0.00135 0.00056 -0.00221
Br6 -0.00656 0.00341 0.00100
Br7 0.00005 -0.00072 -0.00431
Br8 -0.00056 -0.00516 0.00427
Br9 -0.00169 -0.00027 0.00062
Br10 0.00421 0.00230 0.00251
Br11 0.00622 0.01712 0.00843
Br12 0.00340 0.00000 -0.00043
Br13 -0.00004 0.00018 0.00364
Br14 0.00124 0.00652 0.00145
Br15 0.03879 -0.00090 0.00669
Br16 0.00324 -0.00131 0.01033
Br17 -0.00141 -0.00679 -0.00195
Br18 -0.00353 -0.00003 0.00091
Br19 0.00774 -0.00583 0.05017
Br20 -0.00497 -0.01964 -0.01192
Br21 -0.03898 0.00018 -0.00699
Br22 -0.00577 0.00019 -0.00950
Br23 0.00009 -0.00176 -0.00741
Br24 0.00587 -0.00329 -0.00253
Sr1 -0.00321 0.00291 -0.00187
Sr2 0.00023 -0.00044 -0.00070
Cs1 -0.00194 -0.00285 -0.00127
Cs2 0.00155 0.00253 0.00096
Cs3 0.00315 -0.00145 0.00579
Cs4 0.00109 0.00144 -0.00027
Cs5 0.00312 0.00308 0.00533
Cs6 -0.00251 -0.00325 -0.00617
Cs7 -0.00093 -0.00121 0.00062
Cs8 -0.00231 0.00328 -0.00178
Hg1 -0.00008 0.00289 0.00235
Pb1 0.00323 0.00259 0.00508
Pb2 0.01399 0.01735 -0.01367
Pb3 -0.01409 -0.01586 0.01408

Mn1 moved by 0.01500 0.00000 0.00002
Mn1 -0.06041 -0.00023 0.00513
Mn2 0.00185 0.00156 0.00117
Br1 -0.00306 0.01016 -0.05782
Br2 -0.00149 -0.00067 0.00092
Br3 -0.00109 0.00120 -0.00278
Br4 -0.00553 -0.00417 -0.00407
Br5 0.00088 -0.00004 -0.00271
Br6 -0.00666 0.00343 0.00085
Br7 -0.00004 -0.00076 -0.00438
Br8 -0.00068 -0.00520 0.00412
Br9 -0.00434 0.00074 -0.00106
Br10 0.00433 0.00233 0.00237
Br11 0.00855 0.01811 0.00890
Br12 0.00351 -0.00017 -0.00031
Br13 -0.00002 0.00022 0.00346
Br14 0.00067 0.00740 0.00174
Br15 0.05170 -0.00342 0.00892
Br16 0.00322 -0.00121 0.01043
Br17 -0.00197 -0.00592 -0.00165
Br18 -0.00344 -0.00014 0.00100
Br19 0.01194 -0.00164 0.03995
Br20 -0.00289 -0.01907 -0.01176
Br21 -0.02434 -0.00271 -0.00367
Br22 -0.00589 0.00029 -0.00932
Br23 -0.00002 -0.00208 -0.00774
Br24 0.00573 -0.00320 -0.00271
Sr1 -0.00282 0.00330 -0.00150
Sr2 -0.00005 -0.00108 -0.00125
Cs1 -0.00197 -0.00292 -0.00109
Cs2 0.00153 0.00247 0.00115
Cs3 0.00241 -0.00171 0.00564
Cs4 0.00028 0.00157 -0.00020
Cs5 0.00558 0.00333 0.00439
Cs6 -0.00013 -0.00302 -0.00712
Cs7 -0.00173 -0.00103 0.00063
Cs8 -0.00310 0.00302 -0.00196
Hg1 0.00115 0.00239 0.00372
Pb1 0.00383 0.00327 0.00566
Pb2 0.02635 0.01439 -0.00749
Pb3 -0.00183 -0.01875 0.02042

Mn1 moved by -0.01500 0.00000 -0.00002
Mn1 0.06120 0.00200 -0.00501
Mn2 0.00191 0.00089 0.00011
Br1 -0.01138 0.00197 -0.03800
Br2 -0.00055 0.00049 0.00191
Br3 0.00410 -0.00079 0.00044
Br4 -0.00567 -0.00424 -0.00399
Br5 0.00182 0.00117 -0.00170
Br6 -0.00648 0.00339 0.00114
Br7 0.00014 -0.00068 -0.00424
Br8 -0.00044 -0.00512 0.00442
Br9 0.00097 -0.00128 0.00231
Br10 0.00409 0.00226 0.00265
Br11 0.00391 0.01628 0.00802
Br12 0.00330 0.00017 -0.00055
Br13 -0.00005 0.00015 0.00382
Br14 0.00181 0.00563 0.00116
Br15 0.02443 0.00217 0.00365
Br16 0.00326 -0.00141 0.01024
Br17 -0.00086 -0.00764 -0.00226
Br18 -0.00362 0.00009 0.00081
Br19 0.00370 -0.00978 0.05991
Br20 -0.00709 -0.02033 -0.01214
Br21 -0.05214 0.00253 -0.00948
Br22 -0.00564 0.00010 -0.00968
Br23 0.00019 -0.00143 -0.00708
Br24 0.00602 -0.00338 -0.00235
Sr1 -0.00360 0.00254 -0.00223
Sr2 0.00051 0.00020 -0.00015
Cs1 -0.00192 -0.00278 -0.00145
Cs2 0.00158 0.00260 0.00078
Cs3 0.00390 -0.00120 0.00594
Cs4 0.00190 0.00131 -0.00033
Cs5 0.00066 0.00280 0.00624
Cs6 -0.00489 -0.00346 -0.00520
Cs7 -0.00013 -0.00139 0.00060
Cs8 -0.00153 0.00353 -0.00161
Hg1 -0.00131 0.00339 0.00097
Pb1 0.00263 0.00187 0.00447
Pb2 0.00173 0.02031 -0.01980
Pb3 -0.02643 -0.01295 0.00770

Mn1 moved by 0.00007 0.01500 0.00000
Mn1 -0.00102 -0.05244 0.01062
Mn2 0.00246 -0.00210 0.00230
Br1 -0.00403 0.01120 -0.05566
Br2 -0.00135 0.00135 0.00215
Br3 0.00288 -0.00144 0.00071
Br4 -0.00446 -0.00333 -0.00545
Br5 0.00104 0.00197 -0.00163
Br6 -0.00764 0.00414 -0.00078
Br7 -0.00174 -0.00243 -0.00201
Br8 -0.00055 -0.00693 0.00375
Br9 -0.00109 -0.00139 0.00176
Br10 0.00525 0.00276 0.00088
Br11 0.00755 0.03037 0.01273
Br12 0.00435 -0.00259 0.00020
Br13 -0.00121 -0.00103 0.00527
Br14 0.00111 0.00514 0.00139
Br15 0.03355 0.00284 0.00494
Br16 0.00218 -0.00317 0.01056
Br17 -0.00155 -0.00823 -0.00189
Br18 -0.00261 -0.00217 0.00175
Br19 0.01167 -0.00046 0.04147
Br20 -0.00356 -0.00967 -0.01001
Br21 -0.04323 0.00345 -0.00805
Br22 -0.00691 -0.00129 -0.00898
Br23 0.00009 -0.00611 -0.00972
Br24 0.00485 -0.00230 -0.00404
Sr1 -0.00345 0.00920 0.00346
Sr2 -0.00042 0.00319 -0.00213
Cs1 -0.00193 -0.00211 -0.00148
Cs2 0.00157 0.00337 0.00081
Cs3 0.00282 -0.00297 0.00617
Cs4 0.00101 0.00443 -0.00215
Cs5 0.00315 0.00170 0.00678
Cs6 -0.00252 -0.00476 -0.00491
Cs7 -0.00101 0.00206 -0.00170
Cs8 -0.00267 0.00190 -0.00175
Hg1 -0.00005 0.00694 0.00079
Pb1 0.00290 0.01199 0.01288
Pb2 0.01645 0.02146 -0.01901
Pb3 -0.01185 -0.01255 0.00995

Mn1 moved by -0.00007 -0.01500 0.00000
Mn1 0.00182 0.05435 -0.01038
Mn2 0.00130 0.00455 -0.00102
Br1 -0.01037 0.00120 -0.04046
Br2 -0.00069 -0.00152 0.00069
Br3 0.00014 0.00184 -0.00303
Br4 -0.00673 -0.00507 -0.00261
Br5 0.00166 -0.00086 -0.00280
Br6 -0.00548 0.00267 0.00278
Br7 0.00184 0.00099 -0.00661
Br8 -0.00057 -0.00337 0.00480
Br9 -0.00230 0.00086 -0.00053
Br10 0.00316 0.00184 0.00415
Br11 0.00477 0.00250 0.00325
Br12 0.00245 0.00260 -0.00106
Br13 0.00114 0.00141 0.00200
Br14 0.00136 0.00791 0.00152
Br15 0.04400 -0.00471 0.00841
Br16 0.00430 0.00056 0.01011
Br17 -0.00127 -0.00535 -0.00203
Br18 -0.00445 0.00211 0.00006
Br19 0.00394 -0.01125 0.05867
Br20 -0.00628 -0.02835 -0.01305
Br21 -0.03470 -0.00304 -0.00591
Br22 -0.00463 0.00167 -0.01002
Br23 0.00008 0.00256 -0.00512
Br24 0.00689 -0.00427 -0.00104
Sr1 -0.00297 -0.00343 -0.00724
Sr2 0.00088 -0.00407 0.00073
Cs1 -0.00196 -0.00359 -0.00106
Cs2 0.00153 0.00169 0.00111
Cs3 0.00349 0.00008 0.00541
Cs4 0.00116 -0.00153 0.00159
Cs5 0.00309 0.00447 0.00388
Cs6 -0.00250 -0.00176 -0.00744
Cs7 -0.00084 -0.00450 0.00297
Cs8 -0.00195 0.00464 -0.00182
Hg1 -0.00011 -0.00116 0.00390
Pb1 0.00356 -0.00676 -0.00268
Pb2 0.01155 0.01329 -0.00836
Pb3 -0.01634 -0.01920 0.01824

Mn1 moved by 0.00004 0.00530 0.01403
Mn1 0.00466 -0.00814 -0.06127
Mn2 0.00226 0.00187 0.00454
Br1 -0.01287 0.00109 -0.03289
Br2 -0.00091 -0.00118 -0.00041
Br3 0.00083 0.00139 -0.00312
Br4 -0.00455 -0.00403 -0.00588
Br5 0.00149 -0.00062 -0.00418
Br6 -0.00744 0.00316 -0.00110
Br7 0.00229 0.00119 -0.00704
Br8 -0.00053 -0.00589 0.00286
Br9 -0.00298 0.00130 -0.00195
Br10 0.00513 0.00213 0.00053
Br11 0.00732 0.02738 0.01530
Br12 0.00436 -0.00166 0.00064
Br13 0.00266 0.00240 0.00036
Br14 0.00123 0.00812 0.00291
Br15 0.04404 -0.00145 0.01055
Br16 0.00235 -0.00266 0.01066
Br17 -0.00142 -0.00523 -0.00040
Br18 -0.00263 -0.00133 0.00205
Br19 0.00313 -0.01026 0.06453
Br20 -0.00381 -0.01212 -0.00747
Br21 -0.03276 -0.00074 -0.00247
Br22 -0.00663 -0.00088 -0.00899
Br23 0.00011 -0.00450 -0.01012
Br24 0.00501 -0.00332 -0.00441
Sr1 -0.00343 0.00829 0.00316
Sr2 -0.00054 -0.00028 -0.00389
Cs1 -0.00193 -0.00292 -0.00024
Cs2 0.00157 0.00253 0.00205
Cs3 0.00343 -0.00142 0.00904
Cs4 0.00132 0.00067 -0.00239
Cs5 0.00301 0.00410 0.00433
Cs6 -0.00265 -0.00230 -0.00724
Cs7 -0.00070 -0.00175 -0.00185
Cs8 -0.00204 0.00345 0.00125
Hg1 -0.00041 0.00191 0.00739
Pb1 0.00283 0.01031 0.01223
Pb2 0.00875 0.01255 -0.00784
Pb3 -0.01955 -0.02117 0.02076

Mn1 moved by -0.00004 -0.00530 -0.01403
Mn1 -0.00390 0.01004 0.06146
Mn2 0.00150 0.00058 -0.00327
Br1 -0.00190 0.01081 -0.06285
Br2 -0.00113 0.00101 0.00325
Br3 0.00219 -0.00099 0.00079
Br4 -0.00664 -0.00437 -0.00218
Br5 0.00121 0.00173 -0.00025
Br6 -0.00568 0.00365 0.00310
Br7 -0.00218 -0.00262 -0.00158
Br8 -0.00059 -0.00441 0.00569
Br9 -0.00041 -0.00184 0.00318
Br10 0.00329 0.00247 0.00450
Br11 0.00503 0.00576 0.00106
Br12 0.00244 0.00167 -0.00150
Br13 -0.00273 -0.00203 0.00692
Br14 0.00124 0.00493 -0.00001
Br15 0.03349 -0.00030 0.00286
Br16 0.00413 0.00005 0.01000
Br17 -0.00141 -0.00835 -0.00352
Br18 -0.00443 0.00128 -0.00024
Br19 0.01285 -0.00094 0.03522
Br20 -0.00605 -0.02615 -0.01591
Br21 -0.04513 0.00103 -0.01155
Br22 -0.00491 0.00126 -0.01002
Br23 0.00007 0.00097 -0.00470
Br24 0.00673 -0.00326 -0.00066
Sr1 -0.00299 -0.00250 -0.00693
Sr2 0.00100 -0.00060 0.00249
Cs1 -0.00195 -0.00278 -0.00230
Cs2 0.00153 0.00253 -0.00012
Cs3 0.00287 -0.00148 0.00252
Cs4 0.00085 0.00220 0.00184
Cs5 0.00323 0.00207 0.00633
Cs6 -0.00237 -0.00421 -0.00511
Cs7 -0.00115 -0.00067 0.00310
Cs8 -0.00258 0.00309 -0.00480
Hg1 0.00025 0.00387 -0.00270
Pb1 0.00363 -0.00511 -0.00205
Pb2 0.01923 0.02218 -0.01951
Pb3 -0.00861 -0.01057 0.00742

Mn2 moved by 0.01500 0.00000 0.00002
Mn1 0.00036 0.00148 0.00028
Mn2 -0.06603 0.00444 -0.00680
Br1 -0.00720 0.00608 -0.04822
Br2 0.00057 -0.00037 0.00138
Br3 0.00136 0.00025 -0.00132
Br4 -0.00086 0.00115 -0.00993
Br5 0.00293 -0.00020 -0.00254
Br6 0.01347 -0.00281 0.01165
Br7 0.00013 -0.00061 -0.00433
Br8 -0.00131 -0.00475 0.00429
Br9 -0.00176 -0.00028 0.00051
Br10 0.00937 0.00770 -0.00383
Br11 0.00564 0.01686 0.00777
Br12 0.00286 0.00022 -0.00063
Br13 0.00000 0.00021 0.00363
Br14 0.00125 0.00671 0.00161
Br15 0.03880 -0.00092 0.00668
Br16 0.00381 -0.00063 0.00953
Br17 -0.00140 -0.00642 -0.00168
Br18 -0.00542 0.00156 -0.00126
Br19 0.00767 -0.00597 0.05006
Br20 -0.00527 -0.01995 -0.01238
Br21 -0.03898 0.00016 -0.00701
Br22 -0.00657 -0.00002 -0.00940
Br23 -0.00048 -0.00130 -0.00712
Br24 0.02211 -0.00726 0.00472
Sr1 0.00480 0.00037 0.00099
Sr2 0.00037 -0.00065 -0.00060
Cs1 -0.00280 -0.00248 -0.00103
Cs2 0.00059 0.00282 0.00124
Cs3 0.00638 -0.00051 0.00533
Cs4 0.00106 0.00148 -0.00011
Cs5 0.00186 0.00284 0.00519
Cs6 -0.00358 -0.00345 -0.00645
Cs7 -0.00096 -0.00139 0.00062
Cs8 0.00088 0.00385 -0.00241
Hg1 -0.00018 0.00257 0.00226
Pb1 0.01542 -0.00131 0.00966
Pb2 0.01458 0.01674 -0.01413
Pb3 -0.01350 -0.01621 0.01379

Mn2 moved by -0.01500 0.00000 -0.00002
Mn1 0.00042 0.00033 -0.00011
Mn2 0.06976 -0.00199 0.00808
Br1 -0.00707 0.00628 -0.04810
Br2 -0.00263 0.00034 0.00155
Br3 0.00166 0.00016 -0.00101
Br4 -0.01002 -0.00918 0.00138
Br5 -0.00020 0.00117 -0.00198
Br6 -0.02511 0.00901 -0.00861
Br7 -0.00003 -0.00082 -0.00429
Br8 0.00019 -0.00555 0.00425
Br9 -0.00163 -0.00025 0.00073
Br10 -0.00125 -0.00347 0.00933
Br11 0.00679 0.01738 0.00908
Br12 0.00394 -0.00021 -0.00023
Br13 -0.00007 0.00016 0.00365
Br14 0.00122 0.00635 0.00130
Br15 0.03879 -0.00089 0.00670
Br16 0.00267 -0.00198 0.01112
Br17 -0.00143 -0.00717 -0.00224
Br18 -0.00164 -0.00161 0.00306
Br19 0.00780 -0.00569 0.05028
Br20 -0.00468 -0.01934 -0.01147
Br21 -0.03898 0.00019 -0.00698
Br22 -0.00496 0.00041 -0.00960
Br23 0.00066 -0.00224 -0.00770
Br24 -0.01183 0.00128 -0.01081
Sr1 -0.01119 0.00543 -0.00471
Sr2 0.00009 -0.00023 -0.00079
Cs1 -0.00108 -0.00322 -0.00151
Cs2 0.00251 0.00225 0.00068
Cs3 -0.00008 -0.00237 0.00627
Cs4 0.00111 0.00140 -0.00043
Cs5 0.00437 0.00333 0.00547
Cs6 -0.00143 -0.00306 -0.00590
Cs7 -0.00089 -0.00103 0.00063
Cs8 -0.00551 0.00267 -0.00117
Hg1 0.00002 0.00321 0.00243
Pb1 -0.00902 0.00650 0.00050
Pb2 0.01341 0.01801 -0.01317
Pb3 -0.01468 -0.01555 0.01433

Mn2 moved by 0.00007 0.01500 0.00000
Mn1 0.00072 -0.00242 0.00203
Mn2 0.00477 -0.06131 0.00308
Br1 -0.00611 0.00671 -0.04974
Br2 -0.00229 0.01199 0.00695
Br3 0.00260 -0.00176 -0.00034
Br4 -0.00094 0.00361 -0.01018
Br5 -0.00010 0.01440 0.00500
Br6 -0.01381 0.00817 -0.00290
Br7 -0.00113 -0.00266 -0.00343
Br8 -0.00070 -0.00747 0.00399
Br9 -0.00071 -0.00213 0.00139
Br10 0.00917 0.00976 -0.00340
Br11 0.00611 0.01853 0.00937
Br12 0.00389 -0.00127 0.00094
Br13 -0.00114 -0.00166 0.00448
Br14 0.00129 0.00283 -0.00087
Br15 0.03796 -0.00002 0.00534
Br16 0.00257 -0.00244 0.01177
Br17 -0.00138 -0.01082 -0.00444
Br18 -0.00261 -0.00144 0.00258
Br19 0.00876 -0.00529 0.04863
Br20 -0.00497 -0.01820 -0.01123
Br21 -0.03983 0.00105 -0.00837
Br22 -0.00786 -0.00133 -0.00780
Br23 0.00002 -0.00396 -0.00791
Br24 -0.00108 0.00106 -0.00618
Sr1 -0.00113 0.00570 -0.00569
Sr2 0.00016 0.00291 -0.00237
Cs1 -0.00201 0.00046 -0.00240
Cs2 0.00142 0.00600 -0.00031
Cs3 0.00335 -0.00243 0.00708
Cs4 0.00109 0.00224 -0.00058
Cs5 0.00283 0.00070 0.00553
Cs6 -0.00274 -0.00571 -0.00576
Cs7 -0.00093 -0.00026 0.00040
Cs8 -0.00215 0.00250 -0.00032
Hg1 -0.00023 0.00724 0.00093
Pb1 0.00689 0.00654 -0.00011
Pb2 0.01418 0.02688 -0.00628
Pb3 -0.01393 -0.00674 0.02110

Mn2 moved by -0.00007 -0.01500 0.00000
Mn1 0.00006 0.00423 -0.00187
Mn2 -0.00103 0.06376 -0.00178
Br1 -0.00816 0.00565 -0.04656
Br2 0.00033 -0.01342 -0.00512
Br3 0.00040 0.00218 -0.00199
Br4 -0.00994 -0.01188 0.00177
Br5 0.00272 -0.01204 -0.00841
Br6 0.00070 -0.00125 0.00491
Br7 0.00124 0.00124 -0.00519
Br8 -0.00042 -0.00286 0.00454
Br9 -0.00267 0.00159 -0.00015
Br10 -0.00104 -0.00528 0.00874
Br11 0.00633 0.01572 0.00749
Br12 0.00291 0.00127 -0.00180
Br13 0.00106 0.00202 0.00280
Br14 0.00118 0.01022 0.00376
Br15 0.03962 -0.00179 0.00803
Br16 0.00391 -0.00019 0.00890
Br17 -0.00145 -0.00276 0.00053
Br18 -0.00446 0.00140 -0.00078
Br19 0.00672 -0.00638 0.05170
Br20 -0.00498 -0.02110 -0.01262
Br21 -0.03812 -0.00069 -0.00561
Br22 -0.00367 0.00173 -0.01121
Br23 0.00016 0.00044 -0.00690
Br24 0.01279 -0.00773 0.00109
Sr1 -0.00529 0.00012 0.00193
Sr2 0.00030 -0.00379 0.00098
Cs1 -0.00188 -0.00614 -0.00016
Cs2 0.00168 -0.00095 0.00225
Cs3 0.00296 -0.00049 0.00449
Cs4 0.00108 0.00064 0.00005
Cs5 0.00341 0.00545 0.00513
Cs6 -0.00228 -0.00079 -0.00659
Cs7 -0.00093 -0.00217 0.00084
Cs8 -0.00247 0.00407 -0.00324
Hg1 0.00007 -0.00146 0.00376
Pb1 -0.00044 -0.00138 0.01031
Pb2 0.01381 0.00780 -0.02106
Pb3 -0.01424 -0.02495 0.00706

Mn2 moved by 0.00004 0.00530 0.01403
Mn1 0.00100 0.00128 0.00409
Mn2 -0.00403 -0.01861 -0.05851
Br1 -0.00610 0.00624 -0.04979
Br2 -0.00223 0.01056 0.00987
Br3 0.00244 -0.00098 0.00003
Br4 -0.00944 -0.00744 0.00345
Br5 0.00001 0.01215 0.00692
Br6 0.00232 0.00139 0.00808
Br7 -0.00101 -0.00196 -0.00314
Br8 -0.00028 -0.00351 0.00568
Br9 -0.00066 -0.00153 0.00189
Br10 -0.00041 -0.00101 0.01023
Br11 0.00618 0.01628 0.00655
Br12 0.00287 0.00075 -0.00204
Br13 -0.00115 -0.00112 0.00487
Br14 0.00128 0.00301 -0.00178
Br15 0.03777 -0.00083 0.00468
Br16 0.00388 -0.00017 0.00895
Br17 -0.00138 -0.00996 -0.00496
Br18 -0.00464 0.00111 -0.00120
Br19 0.00883 -0.00580 0.04842
Br20 -0.00508 -0.02079 -0.01372
Br21 -0.03993 0.00025 -0.00896
Br22 -0.00411 0.00159 -0.01096
Br23 0.00033 -0.00040 -0.00604
Br24 0.01403 -0.00479 0.00388
Sr1 -0.00462 0.00013 0.00247
Sr2 0.00070 -0.00017 0.00259
Cs1 -0.00167 -0.00298 -0.00369
Cs2 0.00187 0.00228 -0.00132
Cs3 0.00333 -0.00046 0.00343
Cs4 0.00104 0.00157 0.00060
Cs5 0.00319 0.00281 0.00940
Cs6 -0.00248 -0.00345 -0.00235
Cs7 -0.00097 -0.00124 0.00137
Cs8 -0.00217 0.00404 -0.00416
Hg1 -0.00019 0.00315 -0.00196
Pb1 0.00107 -0.00107 0.01127
Pb2 0.01427 0.02615 -0.00610
Pb3 -0.01384 -0.00649 0.02198

Mn2 moved by -0.00004 -0.00530 -0.01403
Mn1 -0.00022 0.00053 -0.00392
Mn2 0.00779 0.02104 0.05979
Br1 -0.00817 0.00612 -0.04651
Br2 0.00026 -0.01211 -0.00784
Br3 0.00057 0.00140 -0.00236
Br4 -0.00156 -0.00076 -0.01161
Br5 0.00262 -0.00964 -0.01053
Br6 -0.01530 0.00532 -0.00611
Br7 0.00112 0.00053 -0.00549
Br8 -0.00084 -0.00681 0.00285
Br9 -0.00272 0.00098 -0.00065
Br10 0.00864 0.00540 -0.00510
Br11 0.00625 0.01797 0.01031
Br12 0.00394 -0.00075 0.00118
Br13 0.00108 0.00149 0.00241
Br14 0.00119 0.01003 0.00468
Br15 0.03981 -0.00097 0.00869
Br16 0.00260 -0.00245 0.01172
Br17 -0.00145 -0.00362 0.00105
Br18 -0.00243 -0.00115 0.00300
Br19 0.00665 -0.00586 0.05192
Br20 -0.00487 -0.01851 -0.01013
Br21 -0.03802 0.00010 -0.00503
Br22 -0.00741 -0.00119 -0.00804
Br23 -0.00016 -0.00312 -0.00877
Br24 -0.00245 -0.00168 -0.00893
Sr1 -0.00180 0.00570 -0.00623
Sr2 -0.00024 -0.00071 -0.00399
Cs1 -0.00222 -0.00272 0.00113
Cs2 0.00124 0.00280 0.00326
Cs3 0.00297 -0.00246 0.00813
Cs4 0.00114 0.00131 -0.00113
Cs5 0.00305 0.00334 0.00128
Cs6 -0.00253 -0.00304 -0.01003
Cs7 -0.00088 -0.00119 -0.00013
Cs8 -0.00245 0.00252 0.00061
Hg1 0.00003 0.00263 0.00665
Pb1 0.00538 0.00622 -0.00106
Pb2 0.01371 0.00854 -0.02125
Pb3 -0.01433 -0.02520 0.00619

Br1 moved by 0.01500 0.00000 0.00002
Mn1 0.00468 0.00419 -0.00725
Mn2 0.00181 0.00224 0.00135
Br1 -0.05330 -0.01138 -0.02614
Br2 -0.00028 -0.00232 -0.00082
Br3 0.00181 0.00081 -0.00179
Br4 -0.00588 -0.00436 -0.00382
Br5 0.00137 0.00057 -0.00239
Br6 -0.00697 0.00337 0.00069
Br7 0.00896 0.00464 -0.01169
Br8 -0.00044 -0.00641 0.00317
Br9 -0.00264 0.00069 -0.00077
Br10 0.00454 0.00214 0.00211
Br11 0.00659 0.01419 0.00438
Br12 0.00360 -0.00019 -0.00047
Br13 0.00020 0.00050 0.00318
Br14 0.00125 0.00670 0.00139
Br15 0.03717 -0.00088 0.00674
Br16 0.00310 -0.00152 0.01030
Br17 -0.00129 -0.00462 -0.00016
Br18 -0.00380 0.00015 0.00092
Br19 0.00869 -0.00536 0.04949
Br20 -0.00347 -0.01247 -0.01110
Br21 -0.02369 -0.00171 -0.00512
Br22 -0.00552 0.00047 -0.00941
Br23 0.00023 0.00034 -0.00628
Br24 0.00622 -0.00339 -0.00233
Sr1 -0.00317 0.00428 -0.00088
Sr2 0.00016 -0.00125 -0.00107
Cs1 -0.00188 -0.00344 -0.00124
Cs2 0.00164 0.00271 0.00162
Cs3 0.00316 -0.00169 0.00614
Cs4 0.00111 0.00114 0.00028
Cs5 0.00288 0.00337 0.00515
Cs6 -0.00247 -0.00322 -0.00659
Cs7 -0.00014 -0.00253 -0.00031
Cs8 -0.00085 0.00508 0.00146
Hg1 -0.00196 0.00060 0.00526
Pb1 0.00338 0.00049 0.00290
Pb2 0.02936 0.02503 -0.02270
Pb3 -0.01418 -0.01698 0.01579

Br1 moved by -0.01500 0.00000 -0.00002
Mn1 -0.00363 -0.00209 0.00682
Mn2 0.00195 0.00020 -0.00008
Br1 0.03976 0.02404 -0.07032
Br2 -0.00177 0.00218 0.00370
Br3 0.00122 -0.00040 -0.00055
Br4 -0.00531 -0.00405 -0.00424
Br5 0.00133 0.00055 -0.00203
Br6 -0.00616 0.00344 0.00131
Br7 -0.00900 -0.00616 0.00319
Br8 -0.00069 -0.00388 0.00539
Br9 -0.00071 -0.00125 0.00204
Br10 0.00388 0.00246 0.00291
Br11 0.00581 0.02007 0.01250
Br12 0.00320 0.00019 -0.00039
Br13 -0.00028 -0.00014 0.00411
Br14 0.00122 0.00633 0.00151
Br15 0.04048 -0.00096 0.00670
Br16 0.00338 -0.00109 0.01037
Br17 -0.00153 -0.00898 -0.00378
Br18 -0.00326 -0.00021 0.00089
Br19 0.00678 -0.00631 0.05086
Br20 -0.00651 -0.02682 -0.01275
Br21 -0.05401 0.00209 -0.00897
Br22 -0.00603 -0.00008 -0.00959
Br23 -0.00005 -0.00390 -0.00856
Br24 0.00552 -0.00319 -0.00274
Sr1 -0.00326 0.00151 -0.00288
Sr2 0.00030 0.00038 -0.00032
Cs1 -0.00201 -0.00225 -0.00131
Cs2 0.00146 0.00235 0.00030
Cs3 0.00314 -0.00121 0.00543
Cs4 0.00106 0.00174 -0.00082
Cs5 0.00335 0.00279 0.00551
Cs6 -0.00257 -0.00326 -0.00575
Cs7 -0.00170 0.00005 0.00155
Cs8 -0.00376 0.00149 -0.00494
Hg1 0.00183 0.00522 -0.00063
Pb1 0.00308 0.00472 0.00728
Pb2 -0.00249 0.00915 -0.00405
Pb3 -0.01402 -0.01471 0.01233

Br1 moved by 0.00007 0.01500 0.00000
Mn1 0.00459 0.00588 -0.00716
Mn2 0.00178 0.00177 0.00050
Br1 -0.02517 -0.02002 -0.03414
Br2 -0.00190 -0.00174 0.00151
Br3 0.00242 0.00171 -0.00342
Br4 -0.00575 -0.00416 -0.00368
Br5 0.00134 0.00041 -0.00236
Br6 -0.00655 0.00327 0.00113
Br7 0.00395 0.00190 -0.00820
Br8 -0.00054 -0.00563 0.00380
Br9 -0.00264 0.00059 -0.00062
Br10 0.00413 0.00217 0.00278
Br11 0.00532 0.01656 0.01035
Br12 0.00340 0.00028 -0.00008
Br13 0.00023 0.00060 0.00303
Br14 0.00127 0.00705 0.00141
Br15 0.03582 0.00118 0.00144
Br16 0.00323 -0.00126 0.01041
Br17 -0.00030 -0.00517 -0.00152
Br18 -0.00371 0.00088 0.00078
Br19 0.00812 -0.00586 0.04987
Br20 -0.00103 -0.00993 -0.01213
Br21 -0.03596 -0.00228 -0.00509
Br22 -0.00551 0.00112 -0.00952
Br23 0.00014 -0.00006 -0.00682
Br24 0.00598 -0.00329 -0.00232
Sr1 -0.00322 0.00318 -0.00217
Sr2 0.00032 -0.00198 -0.00107
Cs1 -0.00195 -0.00352 -0.00110
Cs2 0.00155 0.00271 0.00135
Cs3 0.00312 -0.00148 0.00592
Cs4 0.00108 0.00087 0.00026
Cs5 0.00303 0.00366 0.00491
Cs6 -0.00213 -0.00369 -0.00643
Cs7 -0.00277 0.00332 0.00054
Cs8 -0.00103 0.00475 0.00077
Hg1 -0.00062 0.00112 0.00454
Pb1 0.00343 -0.00027 0.00321
Pb2 0.01967 0.02251 -0.01675
Pb3 -0.01315 -0.01715 0.01609

Br1 moved by -0.00007 -0.01500 0.00000
Mn1 -0.00366 -0.00411 0.00709
Mn2 0.00198 0.00069 0.00077
Br1 0.01070 0.03255 -0.06197
Br2 -0.00013 0.00155 0.00132
Br3 0.00057 -0.00133 0.00115
Br4 -0.00545 -0.00425 -0.00437
Br5 0.00136 0.00071 -0.00206
Br6 -0.00657 0.00354 0.00087
Br7 -0.00384 -0.00333 -0.00042
Br8 -0.00058 -0.00468 0.00474
Br9 -0.00074 -0.00113 0.00187
Br10 0.00429 0.00242 0.00224
Br11 0.00711 0.01771 0.00652
Br12 0.00340 -0.00027 -0.00079
Br13 -0.00031 -0.00023 0.00426
Br14 0.00120 0.00599 0.00148
Br15 0.04176 -0.00299 0.01191
Br16 0.00325 -0.00135 0.01025
Br17 -0.00257 -0.00843 -0.00238
Br18 -0.00335 -0.00094 0.00104
Br19 0.00735 -0.00580 0.05048
Br20 -0.00881 -0.02915 -0.01177
Br21 -0.04204 0.00262 -0.00890
Br22 -0.00604 -0.00073 -0.00948
Br23 0.00003 -0.00346 -0.00800
Br24 0.00576 -0.00330 -0.00274
Sr1 -0.00320 0.00263 -0.00159
Sr2 0.00014 0.00110 -0.00032
Cs1 -0.00194 -0.00218 -0.00145
Cs2 0.00155 0.00235 0.00058
Cs3 0.00318 -0.00142 0.00565
Cs4 0.00110 0.00201 -0.00079
Cs5 0.00321 0.00249 0.00574
Cs6 -0.00291 -0.00277 -0.00592
Cs7 0.00106 -0.00606 0.00068
Cs8 -0.00359 0.00178 -0.00432
Hg1 0.00046 0.00466 0.00015
Pb1 0.00304 0.00545 0.00694
Pb2 0.00822 0.01221 -0.01051
Pb3 -0.01502 -0.01456 0.01206

Br1 moved by 0.00004 0.00530 0.01403
Mn1 -0.00718 -0.00415 0.01495
Mn2 0.00179 -0.00008 -0.00049
Br1 0.00679 0.00952 -0.08952
Br2 -0.00274 0.00076 0.00346
Br3 0.00051 -0.00162 0.00049
Br4 -0.00541 -0.00388 -0.00410
Br5 0.00134 0.00105 -0.00158
Br6 -0.00644 0.00369 0.00186
Br7 -0.00329 -0.00328 -0.00113
Br8 -0.00062 -0.00491 0.00525
Br9 -0.00058 -0.00126 0.00202
Br10 0.00394 0.00262 0.00364
Br11 0.00358 0.02189 0.01642
Br12 0.00327 0.00033 -0.00037
Br13 -0.00044 -0.00033 0.00437
Br14 0.00127 0.00623 0.00132
Br15 0.04271 -0.00512 0.01280
Br16 0.00337 -0.00101 0.01054
Br17 -0.00023 -0.00701 -0.00358
Br18 -0.00361 0.00014 0.00064
Br19 0.00718 -0.00625 0.05051
Br20 -0.00470 -0.02078 -0.01408
Br21 -0.04350 0.00118 -0.00996
Br22 -0.00568 0.00036 -0.00975
Br23 0.00006 -0.00257 -0.00780
Br24 0.00575 -0.00264 -0.00262
Sr1 -0.00323 0.00124 -0.00389
Sr2 0.00041 -0.00045 -0.00043
Cs1 -0.00193 -0.00253 -0.00131
Cs2 0.00153 0.00265 0.00020
Cs3 0.00317 -0.00147 0.00511
Cs4 0.00113 0.00174 -0.00043
Cs5 0.00268 0.00253 0.00440
Cs6 -0.00233 -0.00332 -0.00509
Cs7 -0.00173 0.00069 0.00196
Cs8 0.00169 0.00575 0.00697
Hg1 0.00034 0.00464 0.00025
Pb1 0.00316 0.00270 0.00644
Pb2 0.01312 0.01730 -0.00889
Pb3 -0.01516 -0.01435 0.01143

Br1 moved by -0.00004 -0.00530 -0.01403
Mn1 0.00849 0.00644 -0.01536
Mn2 0.00197 0.00252 0.00177
Br1 -0.02186 0.00232 -0.00651
Br2 0.00064 -0.00094 -0.00058
Br3 0.00249 0.00200 -0.00280
Br4 -0.00578 -0.00452 -0.00396
Br5 0.00136 0.00008 -0.00284
Br6 -0.00669 0.00312 0.00013
Br7 0.00345 0.00188 -0.00753
Br8 -0.00050 -0.00541 0.00329
Br9 -0.00281 0.00072 -0.00079
Br10 0.00448 0.00197 0.00139
Br11 0.00894 0.01225 0.00022
Br12 0.00353 -0.00032 -0.00048
Br13 0.00036 0.00070 0.00292
Br14 0.00120 0.00681 0.00157
Br15 0.03484 0.00338 0.00051
Br16 0.00311 -0.00162 0.01013
Br17 -0.00260 -0.00657 -0.00032
Br18 -0.00345 -0.00019 0.00117
Br19 0.00829 -0.00541 0.04983
Br20 -0.00526 -0.01855 -0.00977
Br21 -0.03447 -0.00082 -0.00401
Br22 -0.00586 0.00003 -0.00925
Br23 0.00011 -0.00095 -0.00703
Br24 0.00599 -0.00393 -0.00245
Sr1 -0.00319 0.00459 0.00014
Sr2 0.00005 -0.00043 -0.00097
Cs1 -0.00196 -0.00317 -0.00123
Cs2 0.00158 0.00243 0.00173
Cs3 0.00314 -0.00145 0.00647
Cs4 0.00104 0.00114 -0.00010
Cs5 0.00355 0.00363 0.00625
Cs6 -0.00268 -0.00318 -0.00726
Cs7 -0.00011 -0.00316 -0.00071
Cs8 -0.00608 0.00095 -0.01008
Hg1 -0.00051 0.00114 0.00446
Pb1 0.00330 0.00248 0.00374
Pb2 0.01489 0.01742 -0.01842
Pb3 -0.01300 -0.01738 0.01673

Br2 moved by 0.01500 0.00000 0.00002
Mn1 -0.00008 0.00057 0.00032
Mn2 0.00350 -0.00014 -0.00023
Br1 -0.00639 0.00528 -0.04964
Br2 -0.01489 0.00169 0.00299
Br3 0.00169 -0.00091 -0.00146
Br4 -0.00468 -0.00102 -0.00442
Br5 0.00121 0.00055 -0.00222
Br6 -0.00410 0.00518 0.00489
Br7 0.00043 0.00045 -0.00392
Br8 -0.00045 -0.00519 0.00427
Br9 -0.00174 -0.00026 0.00056
Br10 0.00565 0.00141 -0.00119
Br11 0.00640 0.01705 0.00836
Br12 0.00346 0.00000 -0.00040
Br13 -0.00005 0.00018 0.00368
Br14 0.00124 0.00655 0.00145
Br15 0.03870 -0.00085 0.00661
Br16 0.00320 -0.00136 0.01039
Br17 -0.00131 -0.00663 -0.00183
Br18 -0.00335 -0.00019 0.00112
Br19 0.00776 -0.00584 0.05017
Br20 -0.00489 -0.01954 -0.01183
Br21 -0.03897 0.00069 -0.00658
Br22 -0.00573 0.00022 -0.00951
Br23 0.00030 -0.00182 -0.00743
Br24 0.00940 -0.00819 -0.00241
Sr1 -0.00411 0.00317 -0.00214
Sr2 0.00022 -0.00047 -0.00073
Cs1 -0.00175 -0.00289 -0.00128
Cs2 0.00209 0.00260 0.00083
Cs3 0.00288 -0.00154 0.00590
Cs4 0.00109 0.00143 -0.00029
Cs5 0.00331 0.00312 0.00533
Cs6 -0.00194 -0.00327 -0.00607
Cs7 -0.00105 -0.00111 0.00059
Cs8 0.00024 0.00310 -0.00180
Hg1 -0.00048 0.00291 0.00243
Pb1 0.00200 0.00285 0.00446
Pb2 0.01521 0.01806 -0.01312
Pb3 -0.01403 -0.01589 0.01410

Br2 moved by -0.01500 0.00000 -0.00002
Mn1 0.00086 0.00123 -0.00016
Mn2 0.00029 0.00247 0.00142
Br1 -0.00787 0.00706 -0.04671
Br2 0.01280 -0.00196 -0.00026
Br3 0.00132 0.00130 -0.00087
Br4 -0.00653 -0.00737 -0.00363
Br5 0.00148 0.00057 -0.00221
Br6 -0.00903 0.00167 -0.00285
Br7 -0.00032 -0.00190 -0.00471
Br8 -0.00067 -0.00513 0.00427
Br9 -0.00164 -0.00029 0.00068
Br10 0.00279 0.00319 0.00623
Br11 0.00603 0.01719 0.00849
Br12 0.00334 0.00001 -0.00046
Br13 -0.00002 0.00018 0.00361
Br14 0.00123 0.00649 0.00144
Br15 0.03887 -0.00095 0.00676
Br16 0.00328 -0.00126 0.01027
Br17 -0.00152 -0.00693 -0.00206
Br18 -0.00371 0.00014 0.00070
Br19 0.00772 -0.00582 0.05017
Br20 -0.00506 -0.01975 -0.01202
Br21 -0.03898 -0.00034 -0.00741
Br22 -0.00582 0.00017 -0.00950
Br23 -0.00013 -0.00171 -0.00740
Br24 0.00232 0.00169 -0.00264
Sr1 -0.00231 0.00264 -0.00161
Sr2 0.00024 -0.00042 -0.00067
Cs1 -0.00214 -0.00281 -0.00127
Cs2 0.00101 0.00247 0.00108
Cs3 0.00342 -0.00137 0.00568
Cs4 0.00109 0.00145 -0.00024
Cs5 0.00293 0.00304 0.00533
Cs6 -0.00307 -0.00325 -0.00627
Cs7 -0.00081 -0.00131 0.00065
Cs8 -0.00485 0.00343 -0.00176
Hg1 0.00031 0.00288 0.00226
Pb1 0.00446 0.00233 0.00570
Pb2 0.01280 0.01678 -0.01410
Pb3 -0.01414 -0.01583 0.01405

Br2 moved by 0.00007 0.01500 0.00000
Mn1 -0.00019 0.00234 -0.00163
Mn2 0.00148 0.01457 0.00846
Br1 -0.00938 0.00456 -0.04662
Br2 0.00085 -0.05599 -0.02725
Br3 -0.00084 0.00321 -0.00273
Br4 -0.00007 0.00491 -0.00687
Br5 0.00131 0.00266 -0.00053
Br6 -0.00193 0.00335 0.00625
Br7 0.00249 0.00176 -0.00578
Br8 -0.00060 -0.00657 0.00321
Br9 -0.00183 0.00031 0.00030
Br10 0.00116 0.00090 0.00723
Br11 0.00625 0.01757 0.00965
Br12 0.00382 -0.00001 0.00027
Br13 0.00020 0.00090 0.00317
Br14 0.00121 0.00750 0.00163
Br15 0.03896 -0.00116 0.00687
Br16 0.00274 -0.00164 0.01101
Br17 -0.00161 0.00380 0.00570
Br18 -0.00469 0.00154 -0.00057
Br19 0.00775 -0.00597 0.05071
Br20 -0.00498 -0.02104 -0.01277
Br21 -0.03703 -0.00196 -0.00500
Br22 -0.00447 0.00162 -0.01049
Br23 0.00017 0.00110 -0.00663
Br24 -0.00250 0.00456 -0.00428
Sr1 -0.00283 0.00503 -0.00397
Sr2 0.00012 -0.00353 -0.00135
Cs1 -0.00185 -0.00482 -0.00103
Cs2 0.00162 0.00496 0.00026
Cs3 0.00304 -0.00269 0.00487
Cs4 0.00106 0.00134 0.00004
Cs5 0.00310 0.00323 0.00359
Cs6 -0.00232 -0.00133 -0.00605
Cs7 -0.00088 -0.00198 0.00018
Cs8 -0.00223 0.00615 -0.00089
Hg1 0.00013 0.00054 0.00463
Pb1 0.00223 -0.00071 0.00987
Pb2 0.01461 0.02845 -0.00676
Pb3 -0.01410 -0.01751 0.01325

Br2 moved by -0.00007 -0.01500 0.00000
Mn1 0.00097 -0.00053 0.00179
Mn2 0.00220 -0.01084 -0.00615
Br1 -0.00488 0.00784 -0.04967
Br2 -0.00277 0.05525 0.02987
Br3 0.00389 -0.00286 0.00039
Br4 -0.01101 -0.01312 -0.00122
Br5 0.00139 -0.00156 -0.00390
Br6 -0.01118 0.00343 -0.00424
Br7 -0.00242 -0.00323 -0.00284
Br8 -0.00052 -0.00373 0.00533
Br9 -0.00155 -0.00085 0.00095
Br10 0.00727 0.00365 -0.00224
Br11 0.00619 0.01668 0.00720
Br12 0.00297 0.00001 -0.00114
Br13 -0.00028 -0.00053 0.00411
Br14 0.00126 0.00553 0.00126
Br15 0.03862 -0.00064 0.00651
Br16 0.00375 -0.00098 0.00964
Br17 -0.00122 -0.01751 -0.00970
Br18 -0.00237 -0.00160 0.00238
Br19 0.00772 -0.00569 0.04963
Br20 -0.00497 -0.01826 -0.01108
Br21 -0.04095 0.00235 -0.00899
Br22 -0.00707 -0.00124 -0.00852
Br23 0.00001 -0.00463 -0.00819
Br24 0.01409 -0.01101 -0.00080
Sr1 -0.00360 0.00077 0.00024
Sr2 0.00034 0.00267 -0.00003
Cs1 -0.00204 -0.00089 -0.00152
Cs2 0.00147 0.00001 0.00177
Cs3 0.00327 -0.00021 0.00670
Cs4 0.00111 0.00154 -0.00057
Cs5 0.00314 0.00293 0.00708
Cs6 -0.00269 -0.00512 -0.00639
Cs7 -0.00097 -0.00045 0.00107
Cs8 -0.00239 0.00040 -0.00267
Hg1 -0.00030 0.00523 0.00004
Pb1 0.00422 0.00590 0.00031
Pb2 0.01334 0.00547 -0.02129
Pb3 -0.01407 -0.01420 0.01491

Br2 moved by 0.00004 0.00530 0.01403
Mn1 -0.00027 0.00208 -0.00261
Mn2 0.00163 0.01208 0.01036
Br1 -0.01002 0.00569 -0.04565
Br2 0.00121 -0.04664 -0.04378
Br3 -0.00065 0.00192 -0.00370
Br4 -0.00226 0.00030 -0.00728
Br5 0.00131 0.00300 -0.00062
Br6 0.00061 0.00579 0.00888
Br7 0.00239 0.00073 -0.00693
Br8 -0.00065 -0.00712 0.00301
Br9 -0.00188 -0.00013 0.00036
Br10 -0.00190 0.00297 0.01229
Br11 0.00626 0.01819 0.01046
Br12 0.00400 -0.00023 0.00081
Br13 0.00016 0.00054 0.00329
Br14 0.00125 0.00725 0.00233
Br15 0.03909 -0.00110 0.00742
Br16 0.00263 -0.00169 0.01177
Br17 -0.00164 0.00454 0.00648
Br18 -0.00454 0.00119 -0.00019
Br19 0.00758 -0.00603 0.05103
Br20 -0.00496 -0.02100 -0.01255
Br21 -0.03722 -0.00101 -0.00455
Br22 -0.00462 0.00111 -0.01031
Br23 0.00013 0.00018 -0.00704
Br24 0.00046 0.00135 -0.00556
Sr1 -0.00246 0.00539 -0.00531
Sr2 0.00008 -0.00310 -0.00234
Cs1 -0.00189 -0.00421 -0.00074
Cs2 0.00138 0.00311 0.00275
Cs3 0.00305 -0.00291 0.00527
Cs4 0.00107 0.00161 -0.00041
Cs5 0.00306 0.00280 0.00293
Cs6 -0.00242 -0.00295 -0.00385
Cs7 -0.00088 -0.00204 0.00031
Cs8 -0.00228 0.00523 0.00067
Hg1 0.00008 0.00153 0.00494
Pb1 0.00261 0.00044 0.00923
Pb2 0.01465 0.02832 -0.00351
Pb3 -0.01417 -0.01721 0.01231

Br2 moved by -0.00004 -0.00530 -0.01403
Mn1 0.00106 -0.00030 0.00277
Mn2 0.00206 -0.00820 -0.00824
Br1 -0.00420 0.00666 -0.05071
Br2 -0.00318 0.04618 0.04642
Br3 0.00367 -0.00149 0.00139
Br4 -0.00894 -0.00875 -0.00079
Br5 0.00138 -0.00189 -0.00382
Br6 -0.01359 0.00109 -0.00674
Br7 -0.00230 -0.00214 -0.00166
Br8 -0.00047 -0.00318 0.00553
Br9 -0.00150 -0.00041 0.00089
Br10 0.01019 0.00165 -0.00707
Br11 0.00617 0.01606 0.00639
Br12 0.00280 0.00023 -0.00168
Br13 -0.00024 -0.00017 0.00400
Br14 0.00122 0.00578 0.00055
Br15 0.03848 -0.00070 0.00595
Br16 0.00385 -0.00094 0.00888
Br17 -0.00118 -0.01829 -0.01052
Br18 -0.00251 -0.00125 0.00201
Br19 0.00789 -0.00563 0.04931
Br20 -0.00499 -0.01828 -0.01128
Br21 -0.04074 0.00136 -0.00946
Br22 -0.00693 -0.00073 -0.00868
Br23 0.00005 -0.00372 -0.00779
Br24 0.01129 -0.00796 0.00046
Sr1 -0.00396 0.00044 0.00157
Sr2 0.00038 0.00227 0.00095
Cs1 -0.00200 -0.00148 -0.00181
Cs2 0.00172 0.00189 -0.00075
Cs3 0.00326 0.00000 0.00632
Cs4 0.00110 0.00127 -0.00012
Cs5 0.00318 0.00335 0.00774
Cs6 -0.00259 -0.00349 -0.00860
Cs7 -0.00098 -0.00038 0.00092
Cs8 -0.00234 0.00131 -0.00424
Hg1 -0.00025 0.00427 -0.00024
Pb1 0.00385 0.00476 0.00090
Pb2 0.01330 0.00531 -0.02459
Pb3 -0.01400 -0.01451 0.01586

Br3 moved by 0.01500 0.00000 0.00002
Mn1 -0.00218 0.00228 -0.00116
Mn2 0.00173 0.00232 0.00122
Br1 -0.00683 0.00708 -0.04954
Br2 -0.00083 -0.00245 0.00001
Br3 -0.04607 0.01914 -0.02602
Br4 -0.00609 -0.00452 -0.00383
Br5 0.00131 0.00044 -0.00231
Br6 -0.00691 0.00347 0.00077
Br7 0.01883 0.00363 -0.01048
Br8 0.00142 0.00050 0.01044
Br9 -0.00586 0.00197 -0.00286
Br10 0.00463 0.00245 0.00235
Br11 0.00643 0.01776 0.00907
Br12 0.00373 0.00015 -0.00009
Br13 -0.00382 -0.00292 0.00818
Br14 0.00121 0.00671 0.00162
Br15 0.03869 -0.00110 0.00689
Br16 0.00282 -0.00117 0.01053
Br17 -0.00105 -0.00523 -0.00004
Br18 -0.00386 0.00024 0.00065
Br19 0.00679 -0.00684 0.05162
Br20 -0.00476 -0.02153 -0.01308
Br21 -0.03188 -0.00400 0.00006
Br22 -0.00531 0.00034 -0.00967
Br23 0.00228 -0.01102 -0.01090
Br24 0.00642 -0.00371 -0.00231
Sr1 -0.00299 0.00122 -0.00287
Sr2 0.00011 -0.00142 -0.00109
Cs1 -0.00041 -0.00071 -0.00133
Cs2 0.00329 0.00145 -0.00115
Cs3 0.00303 -0.00108 0.00541
Cs4 0.00092 0.00164 -0.00065
Cs5 0.00328 0.00295 0.00465
Cs6 -0.00231 -0.00252 -0.00621
Cs7 -0.00005 -0.00196 0.00015
Cs8 -0.00212 0.00308 -0.00127
Hg1 0.01900 -0.00857 0.02123
Pb1 0.00328 0.00492 0.00706
Pb2 0.01598 0.01242 -0.00851
Pb3 -0.01187 -0.01538 0.01347

Br3 moved by -0.01500 0.00000 -0.00002
Mn1 0.00301 -0.00048 0.00133
Mn2 0.00203 0.00012 0.00005
Br1 -0.00742 0.00525 -0.04673
Br2 -0.00120 0.00228 0.00284
Br3 0.04835 -0.01835 0.02304
Br4 -0.00511 -0.00389 -0.00422
Br5 0.00139 0.00069 -0.00210
Br6 -0.00622 0.00334 0.00123
Br7 -0.01858 -0.00497 0.00175
Br8 -0.00253 -0.01072 -0.00182
Br9 0.00240 -0.00248 0.00405
Br10 0.00379 0.00214 0.00267
Br11 0.00600 0.01649 0.00778
Br12 0.00307 -0.00015 -0.00078
Br13 0.00372 0.00329 -0.00090
Br14 0.00126 0.00633 0.00126
Br15 0.03888 -0.00069 0.00647
Br16 0.00366 -0.00145 0.01013
Br17 -0.00177 -0.00835 -0.00387
Br18 -0.00320 -0.00029 0.00117
Br19 0.00869 -0.00481 0.04870
Br20 -0.00520 -0.01776 -0.01077
Br21 -0.04617 0.00440 -0.01412
Br22 -0.00623 0.00005 -0.00933
Br23 -0.00211 0.00735 -0.00398
Br24 0.00532 -0.00287 -0.00275
Sr1 -0.00343 0.00460 -0.00087
Sr2 0.00035 0.00054 -0.00031
Cs1 -0.00352 -0.00508 -0.00122
Cs2 -0.00024 0.00367 0.00317
Cs3 0.00327 -0.00184 0.00616
Cs4 0.00126 0.00123 0.00011
Cs5 0.00296 0.00322 0.00601
Cs6 -0.00270 -0.00400 -0.00613
Cs7 -0.00176 -0.00047 0.00104
Cs8 -0.00247 0.00350 -0.00230
Hg1 -0.01808 0.01364 -0.01540
Pb1 0.00317 0.00027 0.00312
Pb2 0.01163 0.02259 -0.01920
Pb3 -0.01630 -0.01635 0.01472

Br3 moved by 0.00007 0.01500 0.00000
Mn1 0.00138 -0.00073 0.00197
Mn2 0.00193 -0.00074 0.00011
Br1 -0.00652 0.00771 -0.05070
Br2 -0.00214 0.00298 0.00209
Br3 0.02008 -0.02590 0.01463
Br4 -0.00519 -0.00332 -0.00430
Br5 0.00136 0.00110 -0.00232
Br6 -0.00651 0.00375 0.00121
Br7 -0.00342 -0.00385 -0.00168
Br8 -0.00001 -0.00682 0.00465
Br9 0.00061 -0.00202 0.00228
Br10 0.00410 0.00246 0.00267
Br11 0.00613 0.01673 0.00795
Br12 0.00342 -0.00018 -0.00023
Br13 0.00244 0.00356 -0.00242
Br14 0.00126 0.00635 0.00129
Br15 0.03857 -0.00046 0.00603
Br16 0.00327 -0.00147 0.01050
Br17 -0.00085 -0.00853 -0.00196
Br18 -0.00335 -0.00017 0.00124
Br19 0.00864 -0.00496 0.04890
Br20 -0.00503 -0.01762 -0.01088
Br21 -0.04348 0.00302 -0.01176
Br22 -0.00590 0.00039 -0.00892
Br23 -0.00343 0.00729 -0.00466
Br24 0.00537 -0.00210 -0.00281
Sr1 -0.00326 0.00333 -0.00192
Sr2 0.00026 0.00028 -0.00110
Cs1 0.00054 0.00193 -0.00170
Cs2 0.00045 0.00387 0.00219
Cs3 0.00326 -0.00217 0.00626
Cs4 0.00127 0.00157 -0.00006
Cs5 0.00304 0.00315 0.00574
Cs6 -0.00257 -0.00416 -0.00603
Cs7 -0.00113 0.00007 0.00062
Cs8 -0.00274 0.00270 -0.00223
Hg1 -0.00902 0.00752 -0.00570
Pb1 0.00304 -0.00043 0.00322
Pb2 0.01018 0.02267 -0.01771
Pb3 -0.01603 -0.01682 0.01552

Br3 moved by -0.00007 -0.01500 0.00000
Mn1 -0.00059 0.00254 -0.00180
Mn2 0.00183 0.00319 0.00115
Br1 -0.00774 0.00467 -0.04566
Br2 0.00006 -0.00309 0.00075
Br3 -0.01694 0.02651 -0.01695
Br4 -0.00600 -0.00508 -0.00375
Br5 0.00134 0.00003 -0.00210
Br6 -0.00661 0.00306 0.00079
Br7 0.00349 0.00240 -0.00691
Br8 -0.00112 -0.00354 0.00386
Br9 -0.00398 0.00149 -0.00103
Br10 0.00431 0.00213 0.00236
Br11 0.00630 0.01750 0.00889
Br12 0.00338 0.00019 -0.00064
Br13 -0.00253 -0.00321 0.00976
Br14 0.00121 0.00669 0.00160
Br15 0.03900 -0.00134 0.00733
Br16 0.00321 -0.00115 0.01016
Br17 -0.00196 -0.00505 -0.00192
Br18 -0.00372 0.00012 0.00057
Br19 0.00684 -0.00670 0.05142
Br20 -0.00492 -0.02167 -0.01297
Br21 -0.03451 -0.00264 -0.00227
Br22 -0.00564 0.00000 -0.01008
Br23 0.00369 -0.01099 -0.01019
Br24 0.00637 -0.00447 -0.00225
Sr1 -0.00317 0.00250 -0.00182
Sr2 0.00020 -0.00118 -0.00029
Cs1 -0.00461 -0.00792 -0.00082
Cs2 0.00263 0.00119 -0.00024
Cs3 0.00304 -0.00074 0.00531
Cs4 0.00090 0.00130 -0.00047
Cs5 0.00320 0.00303 0.00491
Cs6 -0.00244 -0.00235 -0.00632
Cs7 -0.00071 -0.00249 0.00061
Cs8 -0.00185 0.00391 -0.00134
Hg1 0.00907 -0.00167 0.01056
Pb1 0.00342 0.00562 0.00696
Pb2 0.01763 0.01212 -0.00981
Pb3 -0.01214 -0.01491 0.01265

Br3 moved by 0.00004 0.00530 0.01403
Mn1 -0.00076 0.00208 -0.00187
Mn2 0.00175 0.00130 0.00137
Br1 -0.00751 0.00460 -0.04660
Br2 -0.00168 -0.00049 -0.00034
Br3 -0.01493 0.00581 -0.03136
Br4 -0.00557 -0.00412 -0.00423
Br5 0.00130 0.00045 -0.00237
Br6 -0.00682 0.00369 0.00080
Br7 0.00402 0.00078 -0.00839
Br8 0.00258 -0.00002 0.01073
Br9 -0.00403 0.00054 -0.00174
Br10 0.00449 0.00294 0.00235
Br11 0.00635 0.01765 0.00937
Br12 0.00369 0.00040 0.00072
Br13 -0.00275 -0.00458 0.00940
Br14 0.00123 0.00673 0.00192
Br15 0.03907 -0.00133 0.00736
Br16 0.00306 -0.00096 0.01123
Br17 -0.00009 -0.00597 0.00074
Br18 -0.00365 0.00040 0.00098
Br19 0.00672 -0.00675 0.05152
Br20 -0.00494 -0.02068 -0.01230
Br21 -0.03478 -0.00249 -0.00254
Br22 -0.00556 0.00042 -0.00954
Br23 -0.00058 -0.00226 -0.00938
Br24 0.00583 -0.00309 -0.00275
Sr1 -0.00303 0.00095 -0.00353
Sr2 0.00015 -0.00163 -0.00202
Cs1 -0.00113 -0.00163 -0.00054
Cs2 -0.00157 0.00437 0.00607
Cs3 0.00300 -0.00118 0.00586
Cs4 0.00092 0.00163 -0.00111
Cs5 0.00321 0.00299 0.00446
Cs6 -0.00245 -0.00277 -0.00615
Cs7 -0.00133 -0.00142 0.00150
Cs8 -0.00240 0.00317 -0.00058
Hg1 0.01075 -0.00289 0.01173
Pb1 0.00319 0.00282 0.00593
Pb2 0.01625 0.01527 -0.00931
Pb3 -0.01202 -0.01475 0.01260

Br3 moved by -0.00004 -0.00530 -0.01403
Mn1 0.00155 -0.00029 0.00203
Mn2 0.00201 0.00114 -0.00008
Br1 -0.00676 0.00779 -0.04972
Br2 -0.00035 0.00029 0.00318
Br3 0.01787 -0.00543 0.02878
Br4 -0.00562 -0.00428 -0.00382
Br5 0.00139 0.00068 -0.00205
Br6 -0.00631 0.00313 0.00119
Br7 -0.00395 -0.00223 -0.00021
Br8 -0.00362 -0.01022 -0.00206
Br9 0.00065 -0.00109 0.00298
Br10 0.00393 0.00166 0.00266
Br11 0.00608 0.01660 0.00749
Br12 0.00311 -0.00039 -0.00159
Br13 0.00266 0.00490 -0.00207
Br14 0.00124 0.00630 0.00096
Br15 0.03851 -0.00047 0.00600
Br16 0.00342 -0.00166 0.00944
Br17 -0.00279 -0.00760 -0.00471
Br18 -0.00341 -0.00046 0.00084
Br19 0.00876 -0.00490 0.04881
Br20 -0.00501 -0.01859 -0.01154
Br21 -0.04320 0.00286 -0.01148
Br22 -0.00599 -0.00004 -0.00945
Br23 0.00075 -0.00123 -0.00541
Br24 0.00591 -0.00348 -0.00232
Sr1 -0.00339 0.00485 -0.00022
Sr2 0.00031 0.00076 0.00062
Cs1 -0.00277 -0.00408 -0.00199
Cs2 0.00448 0.00080 -0.00388
Cs3 0.00331 -0.00173 0.00572
Cs4 0.00125 0.00125 0.00056
Cs5 0.00302 0.00318 0.00620
Cs6 -0.00257 -0.00375 -0.00620
Cs7 -0.00044 -0.00103 -0.00037
Cs8 -0.00220 0.00339 -0.00299
Hg1 -0.01060 0.00845 -0.00699
Pb1 0.00327 0.00235 0.00421
Pb2 0.01163 0.01954 -0.01810
Pb3 -0.01615 -0.01697 0.01556

Br4 moved by 0.01500 0.00000 0.00002
Mn1 0.00046 0.00205 0.00077
Mn2 0.00627 0.00548 -0.00499
Br1 -0.00742 0.00603 -0.04789
Br2 -0.00008 0.00537 0.00291
Br3 0.00101 0.00061 -0.00129
Br4 -0.04729 -0.01915 0.01518
Br5 0.00293 -0.00308 -0.00831
Br6 -0.00855 0.00359 0.00069
Br7 0.00046 -0.00024 -0.00438
Br8 -0.00055 -0.00500 0.00417
Br9 -0.00123 -0.00044 0.00096
Br10 0.00478 0.00267 0.00200
Br11 0.00620 0.01707 0.00816
Br12 0.00313 0.00042 -0.00106
Br13 -0.00044 0.00001 0.00396
Br14 0.00126 0.00534 0.00049
Br15 0.03842 -0.00092 0.00646
Br16 0.00349 -0.00091 0.00972
Br17 -0.00141 -0.00551 -0.00142
Br18 -0.00484 0.00089 -0.00056
Br19 0.00811 -0.00594 0.04980
Br20 -0.00513 -0.02219 -0.01358
Br21 -0.03868 0.00008 -0.00686
Br22 0.00465 0.00382 -0.01232
Br23 0.00102 0.00142 -0.00584
Br24 0.02096 -0.00441 0.00031
Sr1 -0.00329 0.00221 -0.00084
Sr2 0.00038 -0.00150 0.00146
Cs1 -0.00101 -0.00455 -0.00240
Cs2 0.00157 0.00218 0.00121
Cs3 0.00365 -0.00087 0.00594
Cs4 0.00107 0.00157 0.00030
Cs5 0.00313 0.00291 0.00582
Cs6 -0.00124 -0.00130 -0.00408
Cs7 -0.00093 -0.00183 0.00069
Cs8 -0.00256 0.00359 -0.00220
Hg1 -0.00004 0.00160 0.00141
Pb1 0.01167 0.00695 -0.00474
Pb2 0.01410 0.01550 -0.01523
Pb3 -0.01403 -0.01354 0.01558

Br4 moved by -0.01500 0.00000 -0.00002
Mn1 0.00032 -0.00023 -0.00060
Mn2 -0.00290 -0.00347 0.00683
Br1 -0.00685 0.00633 -0.04841
Br2 -0.00193 -0.00555 -0.00008
Br3 0.00199 -0.00020 -0.00104
Br4 0.03582 0.01075 -0.02315
Br5 -0.00021 0.00421 0.00391
Br6 -0.00461 0.00327 0.00124
Br7 -0.00034 -0.00119 -0.00424
Br8 -0.00057 -0.00531 0.00437
Br9 -0.00215 -0.00010 0.00028
Br10 0.00365 0.00193 0.00301
Br11 0.00623 0.01717 0.00869
Br12 0.00366 -0.00041 0.00019
Br13 0.00036 0.00036 0.00333
Br14 0.00121 0.00769 0.00240
Br15 0.03916 -0.00088 0.00690
Br16 0.00300 -0.00170 0.01093
Br17 -0.00142 -0.00805 -0.00248
Br18 -0.00226 -0.00093 0.00234
Br19 0.00736 -0.00572 0.05053
Br20 -0.00483 -0.01713 -0.01029
Br21 -0.03927 0.00027 -0.00712
Br22 -0.01604 -0.00335 -0.00675
Br23 -0.00084 -0.00490 -0.00896
Br24 -0.00941 -0.00223 -0.00533
Sr1 -0.00312 0.00359 -0.00289
Sr2 0.00008 0.00061 -0.00283
Cs1 -0.00290 -0.00109 -0.00014
Cs2 0.00154 0.00288 0.00072
Cs3 0.00269 -0.00201 0.00569
Cs4 0.00110 0.00131 -0.00082
Cs5 0.00311 0.00325 0.00484
Cs6 -0.00379 -0.00523 -0.00834
Cs7 -0.00093 -0.00060 0.00055
Cs8 -0.00204 0.00295 -0.00136
Hg1 -0.00012 0.00416 0.00328
Pb1 -0.00452 -0.00150 0.01436
Pb2 0.01389 0.01919 -0.01211
Pb3 -0.01414 -0.01817 0.01258

Br4 moved by 0.00007 0.01500 0.00000
Mn1 0.00042 0.00177 -0.00006
Mn2 0.00690 0.00890 -0.00570
Br1 -0.00729 0.00623 -0.04783
Br2 0.00211 0.00884 0.00285
Br3 0.00119 0.00109 -0.00141
Br4 -0.02049 -0.03136 0.00813
Br5 0.00058 -0.00116 -0.00135
Br6 -0.00907 0.00653 -0.00543
Br7 0.00046 0.00053 -0.00459
Br8 -0.00058 -0.00452 0.00426
Br9 -0.00161 -0.00012 0.00115
Br10 0.00454 0.00237 0.00204
Br11 0.00615 0.01694 0.00812
Br12 0.00312 0.00050 -0.00114
Br13 -0.00012 0.00032 0.00403
Br14 0.00126 0.00608 0.00116
Br15 0.03875 -0.00105 0.00689
Br16 0.00356 -0.00078 0.00964
Br17 -0.00141 -0.00532 -0.00140
Br18 -0.00355 0.00024 0.00021
Br19 0.00769 -0.00596 0.05038
Br20 -0.00546 -0.02176 -0.01267
Br21 -0.03879 0.00018 -0.00682
Br22 -0.00238 0.00228 -0.01188
Br23 0.00187 0.00105 -0.00692
Br24 0.00944 -0.00546 -0.00078
Sr1 -0.00270 0.00186 -0.00047
Sr2 0.00017 -0.00153 0.00120
Cs1 -0.00390 0.00172 -0.00135
Cs2 0.00152 0.00175 0.00125
Cs3 0.00319 -0.00027 0.00548
Cs4 0.00108 0.00149 -0.00004
Cs5 0.00302 0.00323 0.00562
Cs6 -0.00127 -0.00092 -0.00390
Cs7 -0.00090 -0.00192 0.00090
Cs8 -0.00161 0.00197 -0.00188
Hg1 -0.00001 0.00102 0.00165
Pb1 0.00417 0.00605 0.00231
Pb2 0.01405 0.01430 -0.01540
Pb3 -0.01410 -0.01513 0.01378

Br4 moved by -0.00007 -0.01500 0.00000
Mn1 0.00035 0.00003 0.00023
Mn2 -0.00349 -0.00659 0.00737
Br1 -0.00697 0.00613 -0.04848
Br2 -0.00425 -0.00922 -0.00002
Br3 0.00182 -0.00068 -0.00092
Br4 0.00982 0.02298 -0.01659
Br5 0.00213 0.00226 -0.00311
Br6 -0.00403 0.00026 0.00751
Br7 -0.00035 -0.00196 -0.00404
Br8 -0.00054 -0.00579 0.00428
Br9 -0.00177 -0.00042 0.00010
Br10 0.00389 0.00223 0.00297
Br11 0.00629 0.01730 0.00873
Br12 0.00368 -0.00049 0.00028
Br13 0.00004 0.00005 0.00325
Br14 0.00122 0.00696 0.00173
Br15 0.03883 -0.00075 0.00648
Br16 0.00292 -0.00184 0.01103
Br17 -0.00142 -0.00826 -0.00252
Br18 -0.00350 -0.00030 0.00161
Br19 0.00778 -0.00570 0.04996
Br20 -0.00449 -0.01754 -0.01118
Br21 -0.03916 0.00018 -0.00717
Br22 -0.00919 -0.00190 -0.00712
Br23 -0.00164 -0.00453 -0.00790
Br24 0.00233 -0.00110 -0.00428
Sr1 -0.00372 0.00395 -0.00327
Sr2 0.00029 0.00066 -0.00261
Cs1 -0.00013 -0.00711 -0.00115
Cs2 0.00158 0.00332 0.00068
Cs3 0.00312 -0.00263 0.00611
Cs4 0.00109 0.00139 -0.00049
Cs5 0.00322 0.00293 0.00504
Cs6 -0.00377 -0.00560 -0.00851
Cs7 -0.00095 -0.00050 0.00035
Cs8 -0.00301 0.00457 -0.00168
Hg1 -0.00015 0.00476 0.00303
Pb1 0.00229 -0.00088 0.00784
Pb2 0.01393 0.02041 -0.01191
Pb3 -0.01407 -0.01657 0.01438

Br4 moved by 0.00004 0.00530 0.01403
Mn1 0.00037 -0.00011 -0.00132
Mn2 -0.00170 -0.00172 0.00805
Br1 -0.00700 0.00652 -0.04823
Br2 -0.00026 0.00049 -0.00031
Br3 0.00158 0.00026 -0.00136
Br4 0.00713 -0.00223 -0.03611
Br5 -0.00268 0.00490 0.00688
Br6 -0.00404 -0.00130 0.00636
Br7 0.00012 -0.00051 -0.00457
Br8 -0.00052 -0.00543 0.00419
Br9 -0.00194 0.00003 0.00049
Br10 0.00391 0.00186 0.00265
Br11 0.00627 0.01736 0.00904
Br12 0.00373 -0.00051 0.00037
Br13 0.00025 0.00063 0.00345
Br14 0.00121 0.00769 0.00295
Br15 0.03903 -0.00076 0.00764
Br16 0.00288 -0.00190 0.01114
Br17 -0.00145 -0.00737 -0.00208
Br18 -0.00336 -0.00064 0.00173
Br19 0.00737 -0.00560 0.05129
Br20 -0.00516 -0.01869 -0.01082
Br21 -0.03892 0.00075 -0.00691
Br22 -0.01056 -0.00286 -0.00696
Br23 0.00087 -0.00231 -0.00921
Br24 0.00284 -0.00263 -0.00574
Sr1 -0.00375 0.00397 -0.00343
Sr2 0.00022 0.00073 -0.00289
Cs1 -0.00272 -0.00086 0.00026
Cs2 0.00161 0.00272 0.00102
Cs3 0.00314 -0.00180 0.00624
Cs4 0.00110 0.00134 -0.00105
Cs5 0.00318 0.00323 0.00444
Cs6 0.00042 -0.00085 0.00001
Cs7 -0.00095 -0.00084 0.00068
Cs8 -0.00216 0.00311 -0.00078
Hg1 -0.00007 0.00308 0.00321
Pb1 0.00051 0.00181 0.01120
Pb2 0.01390 0.01722 -0.01280
Pb3 -0.01443 -0.01881 0.01128

Br4 moved by -0.00004 -0.00530 -0.01403
Mn1 0.00041 0.00192 0.00148
Mn2 0.00522 0.00392 -0.00662
Br1 -0.00727 0.00584 -0.04807
Br2 -0.00178 -0.00063 0.00316
Br3 0.00143 0.00015 -0.00097
Br4 -0.01799 -0.00591 0.02802
Br5 0.00526 -0.00372 -0.01110
Br6 -0.00907 0.00805 -0.00433
Br7 -0.00001 -0.00092 -0.00405
Br8 -0.00061 -0.00488 0.00435
Br9 -0.00145 -0.00057 0.00075
Br10 0.00451 0.00273 0.00236
Br11 0.00616 0.01688 0.00781
Br12 0.00307 0.00052 -0.00123
Br13 -0.00032 -0.00026 0.00383
Br14 0.00126 0.00536 -0.00006
Br15 0.03855 -0.00105 0.00573
Br16 0.00360 -0.00072 0.00952
Br17 -0.00138 -0.00619 -0.00182
Br18 -0.00369 0.00059 0.00008
Br19 0.00810 -0.00606 0.04905
Br20 -0.00478 -0.02059 -0.01303
Br21 -0.03903 -0.00040 -0.00707
Br22 -0.00096 0.00327 -0.01206
Br23 -0.00070 -0.00123 -0.00561
Br24 0.00895 -0.00395 0.00068
Sr1 -0.00267 0.00184 -0.00031
Sr2 0.00024 -0.00162 0.00149
Cs1 -0.00120 -0.00479 -0.00281
Cs2 0.00150 0.00235 0.00092
Cs3 0.00323 -0.00108 0.00543
Cs4 0.00107 0.00153 0.00052
Cs5 0.00306 0.00294 0.00622
Cs6 -0.00563 -0.00584 -0.01274
Cs7 -0.00091 -0.00158 0.00056
Cs8 -0.00246 0.00343 -0.00279
Hg1 -0.00010 0.00270 0.00150
Pb1 0.00602 0.00343 -0.00109
Pb2 0.01408 0.01748 -0.01455
Pb3 -0.01374 -0.01292 0.01688

Br5 moved by 0.01500 0.00000 0.00002
Mn1 -0.00008 0.00060 0.00034
Mn2 0.00343 -0.00012 -0.00018
Br1 -0.00712 0.00617 -0.04816
Br2 -0.00116 -0.00012 0.00140
Br3 0.00146 0.00022 -0.00122
Br4 -0.00404 -0.00499 -0.00798
Br5 -0.01236 0.00269 -0.00010
Br6 -0.00314 -0.00154 0.00082
Br7 0.00004 -0.00072 -0.00428
Br8 -0.00032 -0.00523 0.00426
Br9 -0.00148 -0.00136 0.00037
Br10 0.00510 0.00551 0.00222
Br11 0.00632 0.01718 0.00849
Br12 0.00344 -0.00003 -0.00042
Br13 0.00036 0.00135 0.00400
Br14 0.00135 0.00672 0.00158
Br15 0.03878 -0.00036 0.00709
Br16 0.00318 -0.00135 0.01040
Br17 -0.00141 -0.00677 -0.00195
Br18 -0.00336 -0.00014 0.00109
Br19 0.00854 -0.00681 0.04858
Br20 -0.00483 -0.01975 -0.01202
Br21 -0.03906 0.00023 -0.00706
Br22 -0.00566 0.00024 -0.00953
Br23 0.00017 -0.00182 -0.00746
Br24 0.00843 -0.00174 0.00140
Sr1 -0.00414 0.00313 -0.00225
Sr2 0.00023 -0.00048 -0.00072
Cs1 -0.00141 -0.00280 -0.00138
Cs2 0.00176 0.00249 0.00095
Cs3 0.00556 -0.00160 0.00577
Cs4 0.00097 0.00152 -0.00031
Cs5 0.00369 0.00308 0.00542
Cs6 -0.00234 -0.00322 -0.00618
Cs7 -0.00093 -0.00121 0.00062
Cs8 -0.00258 0.00322 -0.00166
Hg1 -0.00047 0.00291 0.00244
Pb1 0.00200 0.00296 0.00476
Pb2 0.01405 0.01735 -0.01363
Pb3 -0.01298 -0.01539 0.01446

Br5 moved by -0.01500 0.00000 -0.00002
Mn1 0.00086 0.00121 -0.00019
Mn2 0.00030 0.00269 0.00153
Br1 -0.00715 0.00619 -0.04815
Br2 -0.00089 -0.00005 0.00144
Br3 0.00155 0.00020 -0.00111
Br4 -0.00717 -0.00343 -0.00010
Br5 0.01510 -0.00148 -0.00422
Br6 -0.00997 0.00827 0.00116
Br7 0.00007 -0.00071 -0.00434
Br8 -0.00080 -0.00508 0.00428
Br9 -0.00190 0.00083 0.00088
Br10 0.00334 -0.00093 0.00279
Br11 0.00612 0.01706 0.00836
Br12 0.00336 0.00004 -0.00045
Br13 -0.00043 -0.00096 0.00329
Br14 0.00113 0.00631 0.00130
Br15 0.03880 -0.00144 0.00629
Br16 0.00330 -0.00127 0.01027
Br17 -0.00142 -0.00680 -0.00195
Br18 -0.00370 0.00009 0.00072
Br19 0.00692 -0.00483 0.05179
Br20 -0.00512 -0.01954 -0.01183
Br21 -0.03889 0.00012 -0.00692
Br22 -0.00589 0.00014 -0.00948
Br23 0.00001 -0.00171 -0.00737
Br24 0.00331 -0.00486 -0.00651
Sr1 -0.00229 0.00269 -0.00150
Sr2 0.00023 -0.00040 -0.00068
Cs1 -0.00248 -0.00291 -0.00115
Cs2 0.00134 0.00257 0.00097
Cs3 0.00075 -0.00129 0.00579
Cs4 0.00121 0.00136 -0.00023
Cs5 0.00255 0.00309 0.00523
Cs6 -0.00268 -0.00329 -0.00617
Cs7 -0.00093 -0.00122 0.00063
Cs8 -0.00204 0.00333 -0.00191
Hg1 0.00031 0.00287 0.00226
Pb1 0.00446 0.00222 0.00541
Pb2 0.01394 0.01736 -0.01371
Pb3 -0.01521 -0.01647 0.01358

Br5 moved by 0.00007 0.01500 0.00000
Mn1 -0.00022 0.00231 -0.00171
Mn2 0.00123 0.01380 0.00677
Br1 -0.00713 0.00603 -0.04758
Br2 -0.00103 0.00203 0.00323
Br3 0.00138 0.00074 -0.00149
Br4 -0.00925 -0.00588 0.00123
Br5 0.00335 -0.05541 -0.03116
Br6 -0.01424 0.01081 0.00005
Br7 0.00030 -0.00003 -0.00480
Br8 -0.00046 -0.00223 0.00493
Br9 -0.00414 0.00278 -0.00106
Br10 0.00910 0.01108 0.00018
Br11 0.00624 0.01584 0.00751
Br12 0.00288 0.00108 -0.00112
Br13 0.00245 0.00264 0.00207
Br14 0.00100 0.01733 0.00941
Br15 0.04078 -0.00308 0.00869
Br16 0.00376 -0.00011 0.00960
Br17 -0.00141 -0.00579 -0.00171
Br18 -0.00254 -0.00051 0.00233
Br19 0.00544 -0.00749 0.05173
Br20 -0.00492 -0.01916 -0.01080
Br21 -0.03879 -0.00009 -0.00680
Br22 -0.00703 -0.00044 -0.00849
Br23 0.00005 -0.00333 -0.00863
Br24 0.01093 -0.00376 0.00317
Sr1 -0.00395 0.00058 0.00139
Sr2 -0.00017 -0.00334 -0.00186
Cs1 -0.00186 -0.00046 -0.00189
Cs2 0.00166 0.00054 0.00129
Cs3 0.00325 0.00149 0.00663
Cs4 0.00117 0.00072 -0.00076
Cs5 0.00330 0.00495 0.00555
Cs6 -0.00253 -0.00315 -0.00790
Cs7 -0.00092 -0.00127 0.00085
Cs8 -0.00240 0.00207 -0.00279
Hg1 0.00014 0.00080 0.00484
Pb1 0.00396 0.00574 0.00171
Pb2 0.01398 0.01568 -0.01455
Pb3 -0.01339 -0.00351 0.02197

Br5 moved by -0.00007 -0.01500 0.00000
Mn1 0.00099 -0.00052 0.00187
Mn2 0.00261 -0.01263 -0.00653
Br1 -0.00714 0.00633 -0.04873
Br2 -0.00101 -0.00219 -0.00039
Br3 0.00163 -0.00033 -0.00084
Br4 -0.00196 -0.00249 -0.00924
Br5 -0.00078 0.05707 0.02694
Br6 0.00126 -0.00412 0.00195
Br7 -0.00019 -0.00140 -0.00383
Br8 -0.00066 -0.00808 0.00361
Br9 0.00072 -0.00326 0.00230
Br10 -0.00080 -0.00669 0.00488
Br11 0.00620 0.01841 0.00934
Br12 0.00392 -0.00107 0.00026
Br13 -0.00249 -0.00224 0.00521
Br14 0.00147 -0.00415 -0.00642
Br15 0.03682 0.00124 0.00468
Br16 0.00271 -0.00250 0.01107
Br17 -0.00142 -0.00777 -0.00219
Br18 -0.00451 0.00045 -0.00051
Br19 0.01003 -0.00421 0.04859
Br20 -0.00503 -0.02013 -0.01304
Br21 -0.03916 0.00044 -0.00719
Br22 -0.00452 0.00082 -0.01050
Br23 0.00012 -0.00022 -0.00619
Br24 0.00079 -0.00279 -0.00825
Sr1 -0.00247 0.00522 -0.00514
Sr2 0.00062 0.00244 0.00044
Cs1 -0.00202 -0.00515 -0.00076
Cs2 0.00145 0.00453 0.00065
Cs3 0.00305 -0.00440 0.00495
Cs4 0.00101 0.00216 0.00022
Cs5 0.00293 0.00115 0.00520
Cs6 -0.00248 -0.00336 -0.00446
Cs7 -0.00094 -0.00116 0.00039
Cs8 -0.00222 0.00448 -0.00078
Hg1 -0.00030 0.00501 -0.00012
Pb1 0.00251 -0.00055 0.00843
Pb2 0.01401 0.01902 -0.01278
Pb3 -0.01476 -0.02739 0.00693

Br5 moved by 0.00004 0.00530 0.01403
Mn1 -0.00030 0.00196 -0.00273
Mn2 0.00141 0.01144 0.00892
Br1 -0.00730 0.00598 -0.04727
Br2 -0.00103 0.00224 0.00307
Br3 0.00136 0.00030 -0.00141
Br4 -0.01254 -0.00396 0.00641
Br5 0.00401 -0.04639 -0.04758
Br6 -0.01150 0.00778 -0.00135
Br7 0.00022 -0.00039 -0.00465
Br8 -0.00051 -0.00313 0.00459
Br9 -0.00389 0.00140 -0.00199
Br10 0.00709 0.00662 -0.00035
Br11 0.00626 0.01599 0.00783
Br12 0.00296 0.00073 -0.00079
Br13 0.00232 0.00157 0.00093
Br14 0.00096 0.01807 0.01020
Br15 0.04053 -0.00202 0.00914
Br16 0.00373 -0.00066 0.00977
Br17 -0.00138 -0.00612 -0.00103
Br18 -0.00225 -0.00079 0.00294
Br19 0.00472 -0.00620 0.05285
Br20 -0.00487 -0.01844 -0.01001
Br21 -0.03866 -0.00002 -0.00623
Br22 -0.00741 -0.00059 -0.00774
Br23 0.00002 -0.00374 -0.00878
Br24 0.01342 -0.00154 0.00575
Sr1 -0.00365 0.00157 0.00092
Sr2 -0.00021 -0.00288 -0.00286
Cs1 -0.00208 -0.00216 0.00043
Cs2 0.00161 0.00117 0.00155
Cs3 0.00317 0.00052 0.00816
Cs4 0.00117 0.00064 -0.00063
Cs5 0.00323 0.00325 0.00786
Cs6 -0.00256 -0.00359 -0.00851
Cs7 -0.00091 -0.00097 0.00041
Cs8 -0.00239 0.00190 -0.00239
Hg1 0.00007 0.00170 0.00501
Pb1 0.00455 0.00628 0.00005
Pb2 0.01392 0.01607 -0.01546
Pb3 -0.01331 -0.00355 0.02497

Br5 moved by -0.00004 -0.00530 -0.01403
Mn1 0.00107 -0.00014 0.00289
Mn2 0.00243 -0.01045 -0.00849
Br1 -0.00697 0.00637 -0.04904
Br2 -0.00101 -0.00241 -0.00022
Br3 0.00165 0.00012 -0.00093
Br4 0.00149 -0.00446 -0.01466
Br5 -0.00139 0.04778 0.04336
Br6 -0.00163 -0.00094 0.00338
Br7 -0.00011 -0.00103 -0.00398
Br8 -0.00061 -0.00717 0.00395
Br9 0.00050 -0.00196 0.00321
Br10 0.00134 -0.00199 0.00539
Br11 0.00618 0.01825 0.00901
Br12 0.00383 -0.00072 -0.00008
Br13 -0.00239 -0.00122 0.00632
Br14 0.00150 -0.00485 -0.00717
Br15 0.03707 0.00021 0.00426
Br16 0.00275 -0.00195 0.01089
Br17 -0.00145 -0.00744 -0.00287
Br18 -0.00481 0.00074 -0.00113
Br19 0.01070 -0.00545 0.04753
Br20 -0.00508 -0.02085 -0.01383
Br21 -0.03929 0.00036 -0.00776
Br22 -0.00413 0.00099 -0.01126
Br23 0.00015 0.00021 -0.00604
Br24 -0.00182 -0.00510 -0.01095
Sr1 -0.00278 0.00422 -0.00464
Sr2 0.00067 0.00196 0.00145
Cs1 -0.00180 -0.00348 -0.00305
Cs2 0.00149 0.00389 0.00038
Cs3 0.00313 -0.00342 0.00342
Cs4 0.00100 0.00224 0.00011
Cs5 0.00301 0.00285 0.00291
Cs6 -0.00245 -0.00291 -0.00385
Cs7 -0.00095 -0.00146 0.00083
Cs8 -0.00223 0.00466 -0.00119
Hg1 -0.00024 0.00409 -0.00031
Pb1 0.00190 -0.00112 0.01011
Pb2 0.01407 0.01863 -0.01189
Pb3 -0.01482 -0.02706 0.00395

Br6 moved by 0.01500 0.00000 0.00002
Mn1 0.00030 -0.00018 -0.00045
Mn2 0.02042 -0.00581 0.01226
Br1 -0.00754 0.00619 -0.04802
Br2 0.00144 0.00451 0.00723
Br3 0.00116 0.00025 -0.00146
Br4 -0.00756 -0.00673 -0.00036
Br5 0.00475 -0.00715 -0.00455
Br6 -0.06043 0.02195 -0.02770
Br7 0.00038 -0.00074 -0.00451
Br8 -0.00017 -0.00748 0.00342
Br9 -0.00122 -0.00069 0.00075
Br10 0.01931 0.00485 -0.00108
Br11 0.00653 0.01839 0.01029
Br12 0.00507 -0.00152 0.00174
Br13 -0.00041 0.00003 0.00374
Br14 0.00132 0.00572 0.00102
Br15 0.03849 -0.00065 0.00655
Br16 0.00260 -0.00089 0.00977
Br17 -0.00140 -0.00602 -0.00129
Br18 -0.00339 -0.00033 0.00135
Br19 0.00809 -0.00564 0.05011
Br20 -0.00497 -0.01941 -0.01174
Br21 -0.03865 0.00023 -0.00673
Br22 -0.00615 -0.00015 -0.00912
Br23 0.00003 -0.00185 -0.00761
Br24 0.00699 -0.00332 -0.00247
Sr1 0.00612 -0.00535 0.01059
Sr2 -0.00034 0.00001 -0.00146
Cs1 -0.00200 -0.00242 -0.00136
Cs2 0.00148 0.00208 0.00126
Cs3 0.00495 0.00185 0.00623
Cs4 0.00115 0.00172 -0.00043
Cs5 0.00322 0.00290 0.00586
Cs6 -0.00258 -0.00330 -0.00657
Cs7 -0.00088 -0.00113 0.00028
Cs8 -0.00059 0.00170 -0.00359
Hg1 -0.00007 0.00384 0.00305
Pb1 0.00433 0.00310 0.00432
Pb2 0.01417 0.01559 -0.01493
Pb3 -0.01396 -0.01418 0.01558

Br6 moved by -0.01500 0.00000 -0.00002
Mn1 0.00048 0.00199 0.00061
Mn2 -0.01815 0.00889 -0.01206
Br1 -0.00673 0.00617 -0.04829
Br2 -0.00349 -0.00474 -0.00447
Br3 0.00185 0.00016 -0.00087
Br4 -0.00361 -0.00169 -0.00767
Br5 -0.00208 0.00839 0.00016
Br6 0.04865 -0.01543 0.03027
Br7 -0.00027 -0.00069 -0.00411
Br8 -0.00096 -0.00284 0.00512
Br9 -0.00217 0.00015 0.00049
Br10 -0.01105 -0.00034 0.00617
Br11 0.00590 0.01586 0.00655
Br12 0.00175 0.00152 -0.00259
Br13 0.00033 0.00034 0.00354
Br14 0.00116 0.00733 0.00187
Br15 0.03909 -0.00115 0.00682
Br16 0.00389 -0.00171 0.01087
Br17 -0.00143 -0.00756 -0.00263
Br18 -0.00367 0.00028 0.00046
Br19 0.00738 -0.00602 0.05023
Br20 -0.00498 -0.01988 -0.01211
Br21 -0.03930 0.00012 -0.00726
Br22 -0.00539 0.00054 -0.00988
Br23 0.00014 -0.00168 -0.00721
Br24 0.00476 -0.00326 -0.00260
Sr1 -0.01225 0.01079 -0.01381
Sr2 0.00079 -0.00090 0.00007
Cs1 -0.00189 -0.00328 -0.00119
Cs2 0.00161 0.00298 0.00066
Cs3 0.00138 -0.00467 0.00535
Cs4 0.00102 0.00116 -0.00010
Cs5 0.00299 0.00327 0.00481
Cs6 -0.00243 -0.00321 -0.00578
Cs7 -0.00097 -0.00130 0.00096
Cs8 -0.00399 0.00480 -0.00006
Hg1 -0.00009 0.00194 0.00164
Pb1 0.00213 0.00207 0.00584
Pb2 0.01382 0.01913 -0.01240
Pb3 -0.01422 -0.01755 0.01257

Br6 moved by 0.00007 0.01500 0.00000
Mn1 0.00041 0.00164 -0.00046
Mn2 -0.00398 0.00589 -0.00322
Br1 -0.00717 0.00604 -0.04780
Br2 0.00073 -0.00010 0.00396
Br3 0.00157 0.00055 -0.00100
Br4 -0.00545 -0.00107 -0.01023
Br5 -0.00361 0.00808 -0.00037
Br6 0.01167 -0.03093 0.01939
Br7 -0.00003 -0.00038 -0.00416
Br8 -0.00174 -0.00155 0.00498
Br9 -0.00215 0.00095 0.00033
Br10 0.00341 0.00056 0.00322
Br11 0.00646 0.01609 0.00850
Br12 0.00250 0.00107 -0.00198
Br13 0.00025 0.00109 0.00338
Br14 0.00122 0.00770 0.00198
Br15 0.03894 -0.00103 0.00700
Br16 0.00450 0.00066 0.00703
Br17 -0.00140 -0.00680 -0.00207
Br18 -0.00385 0.00047 0.00018
Br19 0.00771 -0.00580 0.05074
Br20 -0.00497 -0.01987 -0.01202
Br21 -0.03885 0.00001 -0.00665
Br22 -0.00528 0.00069 -0.01015
Br23 0.00011 -0.00122 -0.00766
Br24 0.00581 -0.00371 -0.00294
Sr1 -0.01198 0.01088 -0.01223
Sr2 0.00024 -0.00152 0.00067
Cs1 -0.00188 -0.00364 -0.00097
Cs2 0.00073 0.00108 0.00072
Cs3 0.00708 0.00681 0.00576
Cs4 0.00109 0.00079 -0.00008
Cs5 0.00327 0.00409 0.00484
Cs6 -0.00241 -0.00288 -0.00603
Cs7 -0.00094 -0.00128 0.00082
Cs8 -0.00380 0.00532 -0.00012
Hg1 -0.00008 0.00055 0.00184
Pb1 0.00212 0.00193 0.00655
Pb2 0.01407 0.01716 -0.01420
Pb3 -0.01435 -0.01832 0.01243

Br6 moved by -0.00007 -0.01500 0.00000
Mn1 0.00037 0.00017 0.00062
Mn2 0.00765 -0.00352 0.00443
Br1 -0.00710 0.00632 -0.04851
Br2 -0.00278 -0.00004 -0.00113
Br3 0.00144 -0.00014 -0.00134
Br4 -0.00577 -0.00732 0.00211
Br5 0.00618 -0.00683 -0.00404
Br6 -0.02516 0.03733 -0.01758
Br7 0.00014 -0.00104 -0.00447
Br8 0.00065 -0.00882 0.00356
Br9 -0.00123 -0.00149 0.00091
Br10 0.00505 0.00407 0.00178
Br11 0.00597 0.01816 0.00834
Br12 0.00430 -0.00107 0.00112
Br13 -0.00033 -0.00072 0.00391
Br14 0.00125 0.00534 0.00091
Br15 0.03865 -0.00078 0.00638
Br16 0.00196 -0.00330 0.01369
Br17 -0.00143 -0.00677 -0.00183
Br18 -0.00321 -0.00053 0.00164
Br19 0.00776 -0.00587 0.04961
Br20 -0.00498 -0.01941 -0.01182
Br21 -0.03910 0.00034 -0.00734
Br22 -0.00627 -0.00031 -0.00885
Br23 0.00006 -0.00231 -0.00717
Br24 0.00594 -0.00287 -0.00212
Sr1 0.00581 -0.00512 0.00879
Sr2 0.00022 0.00064 -0.00207
Cs1 -0.00201 -0.00206 -0.00157
Cs2 0.00237 0.00398 0.00121
Cs3 -0.00053 -0.00928 0.00582
Cs4 0.00108 0.00208 -0.00045
Cs5 0.00296 0.00207 0.00583
Cs6 -0.00261 -0.00362 -0.00633
Cs7 -0.00091 -0.00114 0.00042
Cs8 -0.00078 0.00121 -0.00350
Hg1 -0.00008 0.00523 0.00286
Pb1 0.00434 0.00326 0.00361
Pb2 0.01392 0.01753 -0.01314
Pb3 -0.01383 -0.01340 0.01571

Br6 moved by 0.00004 0.00530 0.01403
Mn1 0.00026 -0.00051 -0.00158
Mn2 0.00919 -0.00075 0.00776
Br1 -0.00744 0.00626 -0.04721
Br2 0.00316 0.00476 0.00821
Br3 0.00132 0.00052 -0.00137
Br4 -0.00582 -0.00912 0.00141
Br5 -0.00053 0.00228 -0.00361
Br6 -0.02724 0.00892 -0.03384
Br7 0.00015 -0.00018 -0.00448
Br8 -0.00090 -0.00523 0.00316
Br9 -0.00182 0.00006 0.00031
Br10 0.00610 0.00240 -0.00002
Br11 0.00726 0.01852 0.01142
Br12 0.00441 -0.00117 0.00121
Br13 0.00007 0.00044 0.00333
Br14 0.00122 0.00628 0.00153
Br15 0.03870 -0.00054 0.00689
Br16 0.00211 -0.00385 0.01235
Br17 -0.00140 -0.00574 -0.00077
Br18 -0.00321 -0.00051 0.00167
Br19 0.00797 -0.00551 0.05027
Br20 -0.00496 -0.01937 -0.01138
Br21 -0.03852 0.00035 -0.00596
Br22 -0.00625 -0.00033 -0.00885
Br23 0.00002 -0.00189 -0.00773
Br24 0.00600 -0.00384 -0.00260
Sr1 0.00548 -0.00374 0.00937
Sr2 0.00008 0.00016 -0.00227
Cs1 -0.00205 -0.00261 -0.00096
Cs2 0.00136 0.00217 0.00191
Cs3 0.00464 0.00124 0.00667
Cs4 0.00108 0.00162 -0.00033
Cs5 0.00402 0.00257 0.00430
Cs6 -0.00258 -0.00324 -0.00706
Cs7 -0.00091 -0.00118 -0.00008
Cs8 -0.00527 0.00589 0.00314
Hg1 -0.00009 0.00264 0.00323
Pb1 0.00435 0.00366 0.00362
Pb2 0.01422 0.01494 -0.01602
Pb3 -0.01418 -0.01638 0.01436

Br6 moved by -0.00004 -0.00530 -0.01403
Mn1 0.00052 0.00230 0.00174
Mn2 -0.00565 0.00333 -0.00649
Br1 -0.00683 0.00611 -0.04910
Br2 -0.00532 -0.00502 -0.00551
Br3 0.00170 -0.00011 -0.00095
Br4 -0.00539 0.00078 -0.00950
Br5 0.00323 -0.00119 -0.00085
Br6 0.01396 -0.00180 0.03609
Br7 -0.00005 -0.00125 -0.00414
Br8 -0.00022 -0.00507 0.00538
Br9 -0.00156 -0.00060 0.00094
Br10 0.00236 0.00221 0.00501
Br11 0.00520 0.01573 0.00548
Br12 0.00239 0.00117 -0.00207
Br13 -0.00014 -0.00008 0.00395
Br14 0.00125 0.00676 0.00135
Br15 0.03887 -0.00126 0.00647
Br16 0.00437 0.00121 0.00831
Br17 -0.00143 -0.00784 -0.00313
Br18 -0.00385 0.00045 0.00014
Br19 0.00751 -0.00615 0.05007
Br20 -0.00499 -0.01991 -0.01246
Br21 -0.03943 0.00000 -0.00802
Br22 -0.00529 0.00072 -0.01015
Br23 0.00016 -0.00164 -0.00709
Br24 0.00575 -0.00274 -0.00246
Sr1 -0.01164 0.00928 -0.01294
Sr2 0.00038 -0.00104 0.00087
Cs1 -0.00184 -0.00309 -0.00159
Cs2 0.00174 0.00289 0.00001
Cs3 0.00169 -0.00412 0.00488
Cs4 0.00109 0.00125 -0.00020
Cs5 0.00220 0.00360 0.00639
Cs6 -0.00243 -0.00327 -0.00529
Cs7 -0.00095 -0.00124 0.00132
Cs8 0.00084 0.00049 -0.00697
Hg1 -0.00007 0.00314 0.00145
Pb1 0.00211 0.00153 0.00654
Pb2 0.01376 0.01978 -0.01131
Pb3 -0.01399 -0.01533 0.01381

Br7 moved by 0.01500 0.00000 0.00002
Mn1 0.00030 -0.00089 0.00316
Mn2 0.00197 0.00003 -0.00005
Br1 0.00190 0.01005 -0.05326
Br2 -0.00065 0.00237 0.00300
Br3 0.02010 -0.00332 0.00434
Br4 -0.00520 -0.00379 -0.00411
Br5 0.00133 0.00081 -0.00212
Br6 -0.00623 0.00332 0.00114
Br7 -0.04294 -0.01796 0.01552
Br8 0.00084 -0.00866 -0.00030
Br9 -0.00540 0.00226 -0.00316
Br10 0.00387 0.00218 0.00272
Br11 0.00621 0.01643 0.00770
Br12 0.00310 -0.00010 -0.00066
Br13 -0.00197 -0.00107 0.00553
Br14 0.00119 0.00635 0.00118
Br15 0.03773 -0.00012 0.00541
Br16 0.00363 -0.00145 0.01007
Br17 -0.00114 -0.00899 -0.00372
Br18 -0.00330 -0.00009 0.00105
Br19 0.00797 -0.00549 0.04969
Br20 -0.00489 -0.01775 -0.01111
Br21 -0.03995 0.00055 -0.00781
Br22 -0.00607 0.00009 -0.00933
Br23 0.00148 0.00404 -0.00555
Br24 0.00544 -0.00304 -0.00266
Sr1 -0.00318 0.00438 -0.00103
Sr2 0.00031 0.00049 -0.00020
Cs1 -0.00160 -0.00304 -0.00147
Cs2 0.00262 0.00323 0.00211
Cs3 0.00305 -0.00176 0.00610
Cs4 0.00097 0.00122 0.00013
Cs5 0.00313 0.00312 0.00590
Cs6 -0.00245 -0.00399 -0.00604
Cs7 0.00089 0.00057 0.00307
Cs8 -0.00117 0.00162 -0.00272
Hg1 0.00635 0.00917 -0.00744
Pb1 0.00346 0.00075 0.00351
Pb2 0.02102 0.02532 -0.02421
Pb3 -0.01275 -0.01685 0.01561

Br7 moved by -0.01500 0.00000 -0.00002
Mn1 0.00049 0.00268 -0.00296
Mn2 0.00180 0.00241 0.00132
Br1 -0.01605 0.00235 -0.04310
Br2 -0.00139 -0.00253 -0.00015
Br3 -0.01727 0.00375 -0.00671
Br4 -0.00600 -0.00461 -0.00394
Br5 0.00136 0.00032 -0.00230
Br6 -0.00689 0.00349 0.00086
Br7 0.04293 0.01645 -0.02409
Br8 -0.00195 -0.00159 0.00890
Br9 0.00203 -0.00279 0.00439
Br10 0.00455 0.00241 0.00230
Br11 0.00623 0.01781 0.00915
Br12 0.00369 0.00010 -0.00020
Br13 0.00194 0.00146 0.00171
Br14 0.00128 0.00669 0.00171
Br15 0.03983 -0.00168 0.00795
Br16 0.00285 -0.00117 0.01059
Br17 -0.00169 -0.00460 -0.00020
Br18 -0.00376 0.00004 0.00076
Br19 0.00752 -0.00616 0.05064
Br20 -0.00506 -0.02153 -0.01274
Br21 -0.03806 -0.00018 -0.00620
Br22 -0.00547 0.00030 -0.00967
Br23 -0.00130 -0.00766 -0.00931
Br24 0.00630 -0.00354 -0.00240
Sr1 -0.00324 0.00144 -0.00272
Sr2 0.00015 -0.00137 -0.00120
Cs1 -0.00226 -0.00271 -0.00108
Cs2 0.00053 0.00186 -0.00011
Cs3 0.00325 -0.00115 0.00548
Cs4 0.00120 0.00166 -0.00066
Cs5 0.00310 0.00304 0.00476
Cs6 -0.00256 -0.00253 -0.00631
Cs7 -0.00279 -0.00303 -0.00193
Cs8 -0.00349 0.00501 -0.00084
Hg1 -0.00697 -0.00382 0.01277
Pb1 0.00299 0.00443 0.00665
Pb2 0.00760 0.00982 -0.00369
Pb3 -0.01543 -0.01487 0.01257

Br7 moved by 0.00007 0.01500 0.00000
Mn1 0.00034 -0.00082 0.00278
Mn2 0.00199 -0.00073 0.00003
Br1 -0.00167 0.00879 -0.05194
Br2 0.00017 0.00243 0.00201
Br3 0.00588 -0.00294 0.00164
Br4 -0.00512 -0.00296 -0.00428
Br5 0.00134 0.00125 -0.00212
Br6 -0.00659 0.00374 0.00145
Br7 -0.01730 -0.02341 0.00695
Br8 -0.00092 -0.00696 0.00431
Br9 -0.00477 0.00315 -0.00563
Br10 0.00411 0.00245 0.00282
Br11 0.00621 0.01675 0.00802
Br12 0.00338 -0.00018 -0.00029
Br13 -0.00140 -0.00092 0.00473
Br14 0.00117 0.00636 0.00119
Br15 0.03775 -0.00007 0.00533
Br16 0.00325 -0.00144 0.01052
Br17 -0.00221 -0.00909 -0.00217
Br18 -0.00342 -0.00002 0.00111
Br19 0.00801 -0.00539 0.04955
Br20 -0.00491 -0.01775 -0.01119
Br21 -0.03892 0.00056 -0.00791
Br22 -0.00585 0.00039 -0.00918
Br23 0.00271 0.00549 -0.00555
Br24 0.00558 -0.00239 -0.00279
Sr1 -0.00319 0.00353 -0.00206
Sr2 0.00026 0.00015 -0.00097
Cs1 -0.00198 -0.00276 -0.00141
Cs2 0.00200 0.00376 0.00136
Cs3 0.00304 -0.00215 0.00617
Cs4 0.00093 0.00150 -0.00001
Cs5 0.00310 0.00311 0.00563
Cs6 -0.00248 -0.00413 -0.00589
Cs7 0.00014 0.00064 0.00208
Cs8 -0.00406 0.00681 -0.00214
Hg1 0.00496 0.00706 -0.00317
Pb1 0.00342 -0.00029 0.00363
Pb2 0.01751 0.02378 -0.01871
Pb3 -0.01249 -0.01731 0.01609

Br7 moved by -0.00007 -0.01500 0.00000
Mn1 0.00043 0.00262 -0.00261
Mn2 0.00177 0.00318 0.00123
Br1 -0.01257 0.00358 -0.04439
Br2 -0.00217 -0.00257 0.00081
Br3 -0.00287 0.00337 -0.00398
Br4 -0.00607 -0.00544 -0.00378
Br5 0.00136 -0.00012 -0.00229
Br6 -0.00654 0.00308 0.00056
Br7 0.01751 0.02189 -0.01565
Br8 -0.00019 -0.00339 0.00420
Br9 0.00142 -0.00372 0.00695
Br10 0.00431 0.00214 0.00220
Br11 0.00623 0.01749 0.00883
Br12 0.00342 0.00019 -0.00057
Br13 0.00133 0.00130 0.00254
Br14 0.00130 0.00668 0.00169
Br15 0.03983 -0.00173 0.00803
Br16 0.00323 -0.00118 0.01014
Br17 -0.00064 -0.00449 -0.00173
Br18 -0.00364 -0.00003 0.00070
Br19 0.00747 -0.00627 0.05078
Br20 -0.00504 -0.02154 -0.01266
Br21 -0.03902 -0.00021 -0.00607
Br22 -0.00570 0.00000 -0.00982
Br23 -0.00261 -0.00917 -0.00929
Br24 0.00616 -0.00418 -0.00227
Sr1 -0.00324 0.00230 -0.00168
Sr2 0.00020 -0.00105 -0.00042
Cs1 -0.00186 -0.00304 -0.00112
Cs2 0.00111 0.00130 0.00058
Cs3 0.00326 -0.00075 0.00540
Cs4 0.00124 0.00136 -0.00053
Cs5 0.00314 0.00306 0.00503
Cs6 -0.00254 -0.00238 -0.00646
Cs7 -0.00201 -0.00306 -0.00085
Cs8 -0.00069 -0.00001 -0.00141
Hg1 -0.00535 -0.00128 0.00808
Pb1 0.00303 0.00548 0.00655
Pb2 0.01066 0.01099 -0.00878
Pb3 -0.01569 -0.01440 0.01207

Br7 moved by 0.00004 0.00530 0.01403
Mn1 0.00031 0.00244 -0.00251
Mn2 0.00190 0.00136 0.00129
Br1 -0.01215 0.00350 -0.04492
Br2 -0.00024 -0.00058 -0.00048
Br3 -0.00263 0.00155 -0.00517
Br4 -0.00549 -0.00402 -0.00428
Br5 0.00138 0.00035 -0.00234
Br6 -0.00676 0.00367 0.00092
Br7 0.01250 0.00178 -0.03275
Br8 -0.00325 -0.00141 0.01006
Br9 0.00143 -0.00479 0.00618
Br10 0.00442 0.00276 0.00243
Br11 0.00623 0.01747 0.00944
Br12 0.00355 0.00033 0.00055
Br13 0.00122 0.00067 0.00225
Br14 0.00128 0.00679 0.00199
Br15 0.03990 -0.00175 0.00807
Br16 0.00300 -0.00079 0.01160
Br17 -0.00244 -0.00599 -0.00013
Br18 -0.00360 0.00057 0.00089
Br19 0.00738 -0.00633 0.05087
Br20 -0.00503 -0.02061 -0.01218
Br21 -0.03913 -0.00040 -0.00628
Br22 -0.00558 0.00050 -0.00960
Br23 0.00044 -0.00227 -0.00896
Br24 0.00587 -0.00317 -0.00276
Sr1 -0.00339 0.00110 -0.00357
Sr2 0.00022 -0.00165 -0.00207
Cs1 -0.00199 -0.00264 -0.00025
Cs2 0.00295 0.00297 0.00341
Cs3 0.00327 -0.00123 0.00579
Cs4 0.00120 0.00161 -0.00106
Cs5 0.00314 0.00306 0.00449
Cs6 -0.00252 -0.00280 -0.00616
Cs7 0.00190 0.00015 0.00564
Cs8 -0.00304 0.00480 -0.00033
Hg1 -0.00555 -0.00065 0.00879
Pb1 0.00312 0.00265 0.00611
Pb2 0.01183 0.01543 -0.00691
Pb3 -0.01563 -0.01445 0.01193

Br7 moved by -0.00004 -0.00530 -0.01403
Mn1 0.00047 -0.00065 0.00267
Mn2 0.00186 0.00108 0.00000
Br1 -0.00209 0.00886 -0.05141
Br2 -0.00181 0.00040 0.00333
Br3 0.00565 -0.00114 0.00283
Br4 -0.00570 -0.00439 -0.00377
Br5 0.00132 0.00077 -0.00208
Br6 -0.00637 0.00314 0.00106
Br7 -0.01221 -0.00312 0.02412
Br8 0.00205 -0.00884 -0.00140
Br9 -0.00479 0.00420 -0.00489
Br10 0.00400 0.00183 0.00258
Br11 0.00621 0.01678 0.00741
Br12 0.00325 -0.00032 -0.00141
Br13 -0.00129 -0.00030 0.00502
Br14 0.00119 0.00625 0.00090
Br15 0.03768 -0.00006 0.00530
Br16 0.00348 -0.00182 0.00907
Br17 -0.00035 -0.00758 -0.00382
Br18 -0.00345 -0.00063 0.00093
Br19 0.00810 -0.00533 0.04947
Br20 -0.00492 -0.01867 -0.01166
Br21 -0.03881 0.00075 -0.00771
Br22 -0.00597 -0.00012 -0.00940
Br23 -0.00026 -0.00122 -0.00584
Br24 0.00587 -0.00341 -0.00231
Sr1 -0.00304 0.00470 -0.00017
Sr2 0.00024 0.00078 0.00066
Cs1 -0.00189 -0.00308 -0.00229
Cs2 0.00028 0.00215 -0.00130
Cs3 0.00303 -0.00168 0.00579
Cs4 0.00097 0.00127 0.00053
Cs5 0.00310 0.00309 0.00616
Cs6 -0.00249 -0.00371 -0.00619
Cs7 -0.00394 -0.00268 -0.00470
Cs8 -0.00161 0.00180 -0.00324
Hg1 0.00517 0.00625 -0.00402
Pb1 0.00334 0.00252 0.00403
Pb2 0.01627 0.01935 -0.02049
Pb3 -0.01255 -0.01726 0.01622

Br8 moved by 0.01500 0.00000 0.00002
Mn1 0.00027 0.00091 0.00011
Mn2 0.00113 0.00109 0.00099
Br1 -0.00701 0.00620 -0.04823
Br2 -0.00091 -0.00013 0.00133
Br3 0.00349 0.00074 0.00193
Br4 -0.00559 -0.00422 -0.00397
Br5 0.00159 0.00066 -0.00220
Br6 -0.00617 0.00221 0.00109
Br7 0.00144 -0.00109 -0.00701
Br8 -0.01224 -0.00422 0.00559
Br9 0.00046 -0.00387 0.00122
Br10 0.00554 0.00437 0.00242
Br11 0.00622 0.01713 0.00841
Br12 0.00360 0.00041 0.00077
Br13 0.00141 0.00292 0.00299
Br14 0.00133 0.00658 0.00146
Br15 0.03901 -0.00103 0.00687
Br16 0.00506 -0.00248 0.00812
Br17 -0.00124 -0.00684 -0.00202
Br18 -0.00361 0.00001 0.00084
Br19 0.00789 -0.00577 0.05012
Br20 -0.00496 -0.01964 -0.01194
Br21 -0.03877 0.00008 -0.00682
Br22 -0.00573 0.00020 -0.00952
Br23 -0.00007 -0.00178 -0.00744
Br24 0.00578 -0.00324 -0.00265
Sr1 -0.00243 0.00265 -0.00202
Sr2 -0.00036 -0.00072 -0.00038
Cs1 -0.00220 -0.00290 -0.00122
Cs2 0.00388 0.00249 0.00071
Cs3 0.00337 -0.00145 0.00578
Cs4 0.00169 0.00152 -0.00027
Cs5 0.00297 0.00318 0.00523
Cs6 -0.00250 -0.00325 -0.00618
Cs7 -0.00072 -0.00123 0.00058
Cs8 -0.00175 0.00340 -0.00195
Hg1 -0.00071 0.00277 0.00214
Pb1 0.00330 0.00255 0.00513
Pb2 0.01282 0.01758 -0.01381
Pb3 -0.01532 -0.01577 0.01379

Br8 moved by -0.01500 0.00000 -0.00002
Mn1 0.00051 0.00090 0.00006
Mn2 0.00263 0.00136 0.00028
Br1 -0.00726 0.00616 -0.04808
Br2 -0.00113 -0.00005 0.00150
Br3 -0.00047 -0.00035 -0.00428
Br4 -0.00561 -0.00418 -0.00408
Br5 0.00111 0.00046 -0.00223
Br6 -0.00696 0.00461 0.00091
Br7 -0.00134 -0.00035 -0.00163
Br8 0.01106 -0.00605 0.00296
Br9 -0.00385 0.00329 0.00002
Br10 0.00288 0.00025 0.00261
Br11 0.00621 0.01711 0.00843
Br12 0.00320 -0.00041 -0.00163
Br13 -0.00148 -0.00258 0.00429
Br14 0.00114 0.00646 0.00143
Br15 0.03857 -0.00077 0.00650
Br16 0.00141 -0.00011 0.01258
Br17 -0.00159 -0.00673 -0.00189
Br18 -0.00346 -0.00006 0.00097
Br19 0.00758 -0.00589 0.05022
Br20 -0.00499 -0.01965 -0.01191
Br21 -0.03918 0.00027 -0.00716
Br22 -0.00582 0.00018 -0.00948
Br23 0.00024 -0.00176 -0.00740
Br24 0.00596 -0.00334 -0.00241
Sr1 -0.00399 0.00305 -0.00181
Sr2 0.00082 -0.00016 -0.00102
Cs1 -0.00169 -0.00280 -0.00133
Cs2 -0.00072 0.00256 0.00119
Cs3 0.00293 -0.00145 0.00580
Cs4 0.00048 0.00136 -0.00027
Cs5 0.00327 0.00298 0.00542
Cs6 -0.00251 -0.00326 -0.00617
Cs7 -0.00113 -0.00119 0.00066
Cs8 -0.00287 0.00313 -0.00160
Hg1 0.00054 0.00317 0.00266
Pb1 0.00316 0.00263 0.00504
Pb2 0.01517 0.01713 -0.01352
Pb3 -0.01285 -0.01594 0.01437

Br8 moved by 0.00007 0.01500 0.00000
Mn1 0.00035 -0.00089 -0.00005
Mn2 0.00227 -0.00108 0.00329
Br1 -0.00840 0.00571 -0.04770
Br2 -0.00105 -0.00151 -0.00015
Br3 0.00708 -0.00143 0.00488
Br4 -0.00544 -0.00356 -0.00457
Br5 0.00127 0.00349 -0.00116
Br6 -0.00890 0.00707 -0.00046
Br7 -0.00346 -0.00247 0.00031
Br8 0.00032 -0.05993 -0.02270
Br9 -0.01018 0.00818 -0.00298
Br10 0.00796 0.00639 0.00128
Br11 0.00629 0.02131 0.01159
Br12 0.00466 -0.00097 0.00224
Br13 0.00536 0.00687 0.00064
Br14 0.00120 0.00517 0.00067
Br15 0.03730 0.00035 0.00514
Br16 0.00062 -0.00177 0.01295
Br17 -0.00134 -0.00615 -0.00090
Br18 -0.00346 -0.00025 0.00102
Br19 0.00927 -0.00473 0.04915
Br20 -0.00503 -0.02014 -0.01268
Br21 -0.03793 -0.00023 -0.00589
Br22 -0.00569 0.00016 -0.00920
Br23 0.00009 -0.00369 -0.00862
Br24 0.00569 -0.00261 -0.00299
Sr1 -0.00320 0.01904 0.00790
Sr2 -0.00015 0.00101 -0.00234
Cs1 -0.00196 -0.00394 -0.00225
Cs2 0.00148 0.00567 0.00205
Cs3 0.00306 -0.00339 0.00548
Cs4 0.00119 0.00367 -0.00032
Cs5 0.00314 0.00178 0.00438
Cs6 -0.00252 -0.00305 -0.00562
Cs7 -0.00087 -0.00164 -0.00058
Cs8 -0.00224 0.00587 -0.00222
Hg1 0.00013 0.01789 0.01229
Pb1 0.00320 0.00229 0.00572
Pb2 0.01408 0.02028 -0.01570
Pb3 -0.01424 -0.01878 0.01811

Br8 moved by -0.00007 -0.01500 0.00000
Mn1 0.00043 0.00268 0.00019
Mn2 0.00149 0.00353 -0.00199
Br1 -0.00587 0.00665 -0.04860
Br2 -0.00100 0.00132 0.00299
Br3 -0.00414 0.00189 -0.00727
Br4 -0.00575 -0.00484 -0.00349
Br5 0.00143 -0.00236 -0.00327
Br6 -0.00426 -0.00021 0.00245
Br7 0.00360 0.00107 -0.00895
Br8 -0.00148 0.04973 0.03131
Br9 0.00702 -0.00892 0.00431
Br10 0.00051 -0.00175 0.00374
Br11 0.00615 0.01297 0.00529
Br12 0.00213 0.00095 -0.00313
Br13 -0.00558 -0.00666 0.00672
Br14 0.00127 0.00790 0.00223
Br15 0.04029 -0.00216 0.00825
Br16 0.00587 -0.00088 0.00770
Br17 -0.00150 -0.00743 -0.00301
Br18 -0.00360 0.00020 0.00079
Br19 0.00619 -0.00694 0.05120
Br20 -0.00492 -0.01913 -0.01115
Br21 -0.04002 0.00059 -0.00810
Br22 -0.00586 0.00023 -0.00980
Br23 0.00008 0.00026 -0.00614
Br24 0.00604 -0.00396 -0.00208
Sr1 -0.00324 -0.01212 -0.01078
Sr2 0.00061 -0.00190 0.00095
Cs1 -0.00193 -0.00176 -0.00028
Cs2 0.00162 -0.00060 -0.00013
Cs3 0.00324 0.00048 0.00611
Cs4 0.00098 -0.00086 -0.00014
Cs5 0.00310 0.00439 0.00627
Cs6 -0.00249 -0.00346 -0.00673
Cs7 -0.00099 -0.00078 0.00182
Cs8 -0.00238 0.00076 -0.00146
Hg1 -0.00030 -0.01323 -0.00859
Pb1 0.00325 0.00286 0.00443
Pb2 0.01391 0.01444 -0.01164
Pb3 -0.01393 -0.01294 0.00999

Br8 moved by 0.00004 0.00530 0.01403
Mn1 0.00024 -0.00023 -0.00119
Mn2 0.00203 0.00015 0.00308
Br1 -0.00861 0.00558 -0.04685
Br2 -0.00103 -0.00158 -0.00002
Br3 0.00912 -0.00003 0.00714
Br4 -0.00564 -0.00398 -0.00429
Br5 0.00131 0.00221 -0.00175
Br6 -0.00817 0.00535 -0.00088
Br7 -0.00543 -0.00126 0.00295
Br8 0.00105 -0.04983 -0.03741
Br9 -0.00744 0.00475 -0.00335
Br10 0.00683 0.00481 0.00050
Br11 0.00626 0.02130 0.01167
Br12 0.00541 0.00026 0.00428
Br13 0.00331 0.00382 0.00057
Br14 0.00127 0.00496 0.00080
Br15 0.03771 -0.00012 0.00573
Br16 -0.00071 -0.00021 0.01394
Br17 -0.00126 -0.00536 -0.00007
Br18 -0.00325 -0.00034 0.00176
Br19 0.00894 -0.00530 0.04956
Br20 -0.00499 -0.02051 -0.01198
Br21 -0.03759 -0.00048 -0.00528
Br22 -0.00588 -0.00003 -0.00881
Br23 0.00008 -0.00352 -0.00881
Br24 0.00575 -0.00333 -0.00282
Sr1 -0.00314 0.01796 0.00944
Sr2 -0.00057 0.00076 -0.00355
Cs1 -0.00197 -0.00410 -0.00179
Cs2 0.00148 0.00454 0.00375
Cs3 0.00309 -0.00264 0.00576
Cs4 0.00117 0.00319 0.00039
Cs5 0.00314 0.00172 0.00455
Cs6 -0.00251 -0.00273 -0.00615
Cs7 -0.00082 -0.00212 -0.00121
Cs8 -0.00245 0.00238 0.00252
Hg1 0.00002 0.01762 0.01330
Pb1 0.00311 0.00301 0.00460
Pb2 0.01425 0.02043 -0.01735
Pb3 -0.01411 -0.01712 0.01726

Br8 moved by -0.00004 -0.00530 -0.01403
Mn1 0.00054 0.00200 0.00135
Mn2 0.00173 0.00229 -0.00180
Br1 -0.00564 0.00679 -0.04946
Br2 -0.00101 0.00140 0.00287
Br3 -0.00631 0.00045 -0.00967
Br4 -0.00556 -0.00442 -0.00376
Br5 0.00138 -0.00109 -0.00267
Br6 -0.00495 0.00144 0.00287
Br7 0.00568 -0.00015 -0.01175
Br8 -0.00212 0.03951 0.04605
Br9 0.00412 -0.00533 0.00466
Br10 0.00158 -0.00024 0.00450
Br11 0.00617 0.01298 0.00520
Br12 0.00143 -0.00024 -0.00507
Br13 -0.00341 -0.00346 0.00676
Br14 0.00120 0.00808 0.00209
Br15 0.03987 -0.00168 0.00764
Br16 0.00713 -0.00239 0.00676
Br17 -0.00157 -0.00821 -0.00384
Br18 -0.00381 0.00028 0.00006
Br19 0.00654 -0.00636 0.05078
Br20 -0.00496 -0.01876 -0.01185
Br21 -0.04037 0.00084 -0.00872
Br22 -0.00567 0.00041 -0.01019
Br23 0.00010 0.00008 -0.00595
Br24 0.00599 -0.00325 -0.00225
Sr1 -0.00329 -0.01094 -0.01245
Sr2 0.00102 -0.00162 0.00214
Cs1 -0.00192 -0.00159 -0.00077
Cs2 0.00162 0.00053 -0.00182
Cs3 0.00321 -0.00028 0.00582
Cs4 0.00100 -0.00035 -0.00087
Cs5 0.00310 0.00444 0.00612
Cs6 -0.00250 -0.00378 -0.00621
Cs7 -0.00103 -0.00030 0.00244
Cs8 -0.00217 0.00427 -0.00621
Hg1 -0.00018 -0.01315 -0.00929
Pb1 0.00335 0.00215 0.00553
Pb2 0.01374 0.01422 -0.00996
Pb3 -0.01407 -0.01460 0.01091

Br9 moved by 0.01500 0.00000 0.00002
Mn1 -0.00229 0.00153 -0.00152
Mn2 0.00181 0.00221 0.00137
Br1 -0.00811 0.00523 -0.04659
Br2 -0.00107 -0.00024 0.00127
Br3 -0.00259 0.00251 -0.00451
Br4 -0.00513 -0.00412 -0.00432
Br5 0.00156 -0.00188 -0.00366
Br6 -0.00609 0.00295 0.00103
Br7 -0.00366 -0.00381 0.00021
Br8 0.00160 -0.01370 0.00136
Br9 -0.04833 0.01832 -0.02331
Br10 0.00378 0.00193 0.00252
Br11 0.00645 0.01627 0.00808
Br12 0.00315 0.00008 -0.00064
Br13 0.01865 0.00440 -0.00246
Br14 0.00155 0.00807 0.00329
Br15 0.04599 -0.00498 0.01378
Br16 0.00365 -0.00129 0.01014
Br17 -0.00144 -0.00658 -0.00175
Br18 -0.00317 -0.00002 0.00124
Br19 0.00800 -0.00482 0.04881
Br20 -0.00476 -0.01805 -0.01053
Br21 -0.03905 0.00006 -0.00672
Br22 -0.00625 0.00018 -0.00930
Br23 0.00191 0.00426 -0.00095
Br24 0.00537 -0.00321 -0.00298
Sr1 -0.00312 0.00451 -0.00057
Sr2 0.00008 -0.00132 -0.00121
Cs1 -0.00008 -0.00401 -0.00360
Cs2 0.00309 0.00472 0.00095
Cs3 0.00336 -0.00162 0.00633
Cs4 0.00186 0.00076 -0.00062
Cs5 0.00331 0.00379 0.00528
Cs6 -0.00235 -0.00343 -0.00686
Cs7 -0.00110 -0.00097 0.00018
Cs8 -0.00244 0.00364 -0.00215
Hg1 0.01798 -0.00856 0.01965
Pb1 0.00363 0.00018 0.00352
Pb2 0.01621 0.01785 -0.01429
Pb3 -0.01200 -0.02084 0.01950

Br9 moved by -0.01500 0.00000 -0.00002
Mn1 0.00302 0.00029 0.00168
Mn2 0.00195 0.00025 -0.00009
Br1 -0.00617 0.00712 -0.04970
Br2 -0.00097 0.00005 0.00156
Br3 0.00568 -0.00213 0.00223
Br4 -0.00606 -0.00428 -0.00374
Br5 0.00113 0.00299 -0.00078
Br6 -0.00704 0.00387 0.00096
Br7 0.00380 0.00237 -0.00882
Br8 -0.00272 0.00352 0.00723
Br9 0.04568 -0.01926 0.02521
Br10 0.00464 0.00267 0.00250
Br11 0.00599 0.01798 0.00877
Br12 0.00365 -0.00007 -0.00022
Br13 -0.01887 -0.00411 0.00984
Br14 0.00092 0.00499 -0.00039
Br15 0.03169 0.00313 -0.00032
Br16 0.00283 -0.00133 0.01052
Br17 -0.00139 -0.00698 -0.00215
Br18 -0.00389 -0.00003 0.00057
Br19 0.00745 -0.00681 0.05149
Br20 -0.00519 -0.02125 -0.01332
Br21 -0.03890 0.00029 -0.00726
Br22 -0.00529 0.00021 -0.00970
Br23 -0.00174 -0.00788 -0.01396
Br24 0.00637 -0.00337 -0.00209
Sr1 -0.00330 0.00131 -0.00318
Sr2 0.00038 0.00043 -0.00019
Cs1 -0.00376 -0.00175 0.00095
Cs2 0.00006 0.00044 0.00098
Cs3 0.00291 -0.00132 0.00525
Cs4 0.00027 0.00213 0.00014
Cs5 0.00293 0.00237 0.00538
Cs6 -0.00266 -0.00308 -0.00550
Cs7 -0.00076 -0.00145 0.00105
Cs8 -0.00218 0.00291 -0.00142
Hg1 -0.01923 0.01507 -0.01609
Pb1 0.00283 0.00501 0.00665
Pb2 0.01177 0.01688 -0.01307
Pb3 -0.01580 -0.01118 0.00901

Br9 moved by 0.00007 0.01500 0.00000
Mn1 0.00138 -0.00022 0.00217
Mn2 0.00187 -0.00063 0.00001
Br1 -0.00617 0.00703 -0.04952
Br2 -0.00101 0.00049 0.00134
Br3 0.00371 -0.00155 0.00035
Br4 -0.00576 -0.00404 -0.00377
Br5 0.00027 0.00354 -0.00156
Br6 -0.00698 0.00463 0.00089
Br7 0.00258 0.00270 -0.01043
Br8 -0.00419 0.00346 0.00643
Br9 0.01682 -0.02665 0.01651
Br10 0.00455 0.00324 0.00239
Br11 0.00616 0.01823 0.00873
Br12 0.00356 -0.00001 -0.00005
Br13 -0.00351 -0.00295 0.00626
Br14 0.00179 0.00480 0.00141
Br15 0.03446 0.00174 0.00212
Br16 0.00305 -0.00104 0.01102
Br17 -0.00139 -0.00696 -0.00213
Br18 -0.00349 -0.00017 0.00113
Br19 0.00830 -0.00438 0.04763
Br20 -0.00506 -0.02036 -0.01265
Br21 -0.03926 0.00059 -0.00772
Br22 -0.00574 0.00008 -0.00933
Br23 0.00059 -0.00347 -0.00720
Br24 0.00599 -0.00296 -0.00222
Sr1 -0.00337 0.00070 -0.00315
Sr2 0.00027 0.00025 -0.00109
Cs1 -0.00307 -0.00149 0.00001
Cs2 0.00414 0.00746 0.00052
Cs3 0.00277 -0.00189 0.00531
Cs4 0.00090 0.00269 -0.00033
Cs5 0.00306 0.00221 0.00549
Cs6 -0.00258 -0.00319 -0.00577
Cs7 -0.00075 -0.00110 0.00091
Cs8 -0.00220 0.00252 -0.00130
Hg1 -0.00940 0.00797 -0.00561
Pb1 0.00317 0.00322 0.00514
Pb2 0.01203 0.01631 -0.01214
Pb3 -0.01751 -0.01077 0.01021

Br9 moved by -0.00007 -0.01500 0.00000
Mn1 -0.00061 0.00203 -0.00202
Mn2 0.00190 0.00308 0.00128
Br1 -0.00810 0.00533 -0.04678
Br2 -0.00104 -0.00067 0.00149
Br3 -0.00070 0.00196 -0.00269
Br4 -0.00543 -0.00435 -0.00429
Br5 0.00247 -0.00248 -0.00286
Br6 -0.00615 0.00218 0.00110
Br7 -0.00246 -0.00412 0.00175
Br8 0.00297 -0.01361 0.00213
Br9 -0.02030 0.02591 -0.01527
Br10 0.00387 0.00135 0.00263
Br11 0.00627 0.01601 0.00812
Br12 0.00323 0.00001 -0.00081
Br13 0.00348 0.00335 0.00100
Br14 0.00066 0.00825 0.00146
Br15 0.04316 -0.00357 0.01129
Br16 0.00342 -0.00159 0.00964
Br17 -0.00144 -0.00661 -0.00177
Br18 -0.00356 0.00012 0.00068
Br19 0.00717 -0.00730 0.05276
Br20 -0.00489 -0.01890 -0.01119
Br21 -0.03868 -0.00024 -0.00626
Br22 -0.00580 0.00031 -0.00966
Br23 -0.00041 -0.00001 -0.00758
Br24 0.00574 -0.00361 -0.00285
Sr1 -0.00306 0.00512 -0.00061
Sr2 0.00019 -0.00112 -0.00031
Cs1 -0.00080 -0.00421 -0.00258
Cs2 -0.00086 -0.00211 0.00138
Cs3 0.00350 -0.00109 0.00627
Cs4 0.00126 0.00018 -0.00019
Cs5 0.00318 0.00396 0.00517
Cs6 -0.00243 -0.00333 -0.00658
Cs7 -0.00111 -0.00131 0.00034
Cs8 -0.00242 0.00403 -0.00227
Hg1 0.00901 -0.00225 0.01014
Pb1 0.00329 0.00193 0.00501
Pb2 0.01595 0.01840 -0.01520
Pb3 -0.01049 -0.02102 0.01813

Br9 moved by 0.00004 0.00530 0.01403
Mn1 -0.00084 0.00159 -0.00215
Mn2 0.00177 0.00129 0.00141
Br1 -0.00811 0.00532 -0.04679
Br2 -0.00107 -0.00019 0.00124
Br3 -0.00095 0.00115 -0.00357
Br4 -0.00534 -0.00366 -0.00424
Br5 0.00072 0.00006 -0.00400
Br6 -0.00659 0.00357 0.00075
Br7 -0.00260 -0.00536 0.00129
Br8 -0.00125 -0.00559 0.00230
Br9 -0.01780 0.00544 -0.02896
Br10 0.00422 0.00236 0.00225
Br11 0.00626 0.01645 0.00835
Br12 0.00337 0.00032 -0.00026
Br13 0.00397 0.00165 -0.00045
Br14 0.00253 0.00732 0.00411
Br15 0.04319 -0.00358 0.01132
Br16 0.00338 -0.00114 0.01032
Br17 -0.00142 -0.00657 -0.00148
Br18 -0.00316 0.00019 0.00205
Br19 0.00728 -0.00746 0.05193
Br20 -0.00483 -0.01817 -0.01026
Br21 -0.03875 -0.00016 -0.00633
Br22 -0.00599 0.00039 -0.00871
Br23 0.00297 0.00394 -0.00064
Br24 0.00555 -0.00306 -0.00286
Sr1 -0.00319 0.00302 -0.00127
Sr2 0.00008 -0.00157 -0.00211
Cs1 -0.00500 -0.00102 0.00374
Cs2 0.00236 0.00371 0.00170
Cs3 0.00308 -0.00149 0.00699
Cs4 0.00074 0.00125 0.00046
Cs5 0.00318 0.00356 0.00534
Cs6 -0.00241 -0.00338 -0.00704
Cs7 -0.00108 -0.00101 -0.00020
Cs8 -0.00247 0.00350 -0.00170
Hg1 0.01048 -0.00314 0.01139
Pb1 0.00349 -0.00014 0.00274
Pb2 0.01606 0.01839 -0.01503
Pb3 -0.01184 -0.01781 0.01838

Br9 moved by -0.00004 -0.00530 -0.01403
Mn1 0.00161 0.00023 0.00231
Mn2 0.00199 0.00116 -0.00014
Br1 -0.00616 0.00703 -0.04951
Br2 -0.00097 0.00000 0.00160
Br3 0.00396 -0.00074 0.00125
Br4 -0.00586 -0.00474 -0.00381
Br5 0.00196 0.00108 -0.00043
Br6 -0.00653 0.00325 0.00125
Br7 0.00272 0.00398 -0.00995
Br8 0.00014 -0.00477 0.00621
Br9 0.01447 -0.00594 0.03045
Br10 0.00419 0.00223 0.00277
Br11 0.00617 0.01778 0.00850
Br12 0.00343 -0.00032 -0.00061
Br13 -0.00401 -0.00127 0.00770
Br14 -0.00001 0.00573 -0.00115
Br15 0.03443 0.00176 0.00209
Br16 0.00311 -0.00148 0.01033
Br17 -0.00141 -0.00699 -0.00243
Br18 -0.00390 -0.00024 -0.00024
Br19 0.00819 -0.00422 0.04841
Br20 -0.00512 -0.02112 -0.01359
Br21 -0.03919 0.00051 -0.00765
Br22 -0.00556 -0.00001 -0.01028
Br23 -0.00287 -0.00755 -0.01431
Br24 0.00619 -0.00352 -0.00220
Sr1 -0.00323 0.00281 -0.00246
Sr2 0.00038 0.00067 0.00072
Cs1 0.00131 -0.00479 -0.00656
Cs2 0.00075 0.00137 0.00021
Cs3 0.00322 -0.00144 0.00458
Cs4 0.00136 0.00165 -0.00088
Cs5 0.00305 0.00261 0.00532
Cs6 -0.00260 -0.00313 -0.00531
Cs7 -0.00078 -0.00142 0.00145
Cs8 -0.00215 0.00305 -0.00187
Hg1 -0.01096 0.00915 -0.00674
Pb1 0.00296 0.00534 0.00742
Pb2 0.01193 0.01632 -0.01232
Pb3 -0.01623 -0.01401 0.00987

Br10 moved by 0.01500 0.00000 0.00002
Mn1 0.00051 0.00194 0.00067
Mn2 0.00736 0.00649 -0.00638
Br1 -0.00680 0.00610 -0.04841
Br2 0.00040 -0.00316 -0.00390
Br3 0.00192 0.00010 -0.00083
Br4 -0.00503 -0.00388 -0.00447
Br5 0.00222 0.00551 -0.00101
Br6 0.00869 0.00255 0.00326
Br7 -0.00028 -0.00081 -0.00405
Br8 0.00076 -0.00146 0.00566
Br9 -0.00212 0.00007 0.00051
Br10 -0.04403 -0.01539 0.02607
Br11 0.00672 0.01554 0.00678
Br12 0.00280 0.00094 -0.00186
Br13 0.00035 0.00059 0.00354
Br14 0.00118 0.00724 0.00180
Br15 0.03904 -0.00102 0.00677
Br16 0.00675 -0.00074 0.01021
Br17 -0.00143 -0.00751 -0.00252
Br18 -0.00377 0.00034 0.00037
Br19 0.00750 -0.00597 0.05030
Br20 -0.00499 -0.01978 -0.01211
Br21 -0.03927 0.00016 -0.00714
Br22 -0.00551 0.00046 -0.00982
Br23 0.00010 -0.00169 -0.00743
Br24 0.00411 -0.00325 -0.00263
Sr1 0.01505 0.01030 -0.01629
Sr2 0.00084 -0.00091 0.00017
Cs1 -0.00193 -0.00311 -0.00115
Cs2 0.00275 0.00080 0.00026
Cs3 0.00278 -0.00071 0.00535
Cs4 0.00102 0.00105 -0.00011
Cs5 0.00486 0.00484 0.00786
Cs6 -0.00249 -0.00333 -0.00585
Cs7 -0.00098 -0.00122 0.00102
Cs8 -0.00218 0.00352 -0.00240
Hg1 0.00001 0.00157 0.00138
Pb1 0.00304 0.00193 0.00608
Pb2 0.01403 0.01905 -0.01264
Pb3 -0.01399 -0.01715 0.01296

Br10 moved by -0.01500 0.00000 -0.00002
Mn1 0.00027 -0.00014 -0.00051
Mn2 -0.00326 -0.00365 0.00714
Br1 -0.00747 0.00626 -0.04790
Br2 -0.00246 0.00296 0.00669
Br3 0.00109 0.00031 -0.00150
Br4 -0.00616 -0.00452 -0.00358
Br5 0.00046 -0.00437 -0.00341
Br6 -0.02165 0.00432 -0.00131
Br7 0.00039 -0.00062 -0.00457
Br8 -0.00189 -0.00890 0.00287
Br9 -0.00126 -0.00061 0.00073
Br10 0.05308 0.02012 -0.02141
Br11 0.00572 0.01872 0.01009
Br12 0.00402 -0.00094 0.00101
Br13 -0.00043 -0.00023 0.00374
Br14 0.00129 0.00580 0.00109
Br15 0.03853 -0.00078 0.00660
Br16 -0.00030 -0.00191 0.01048
Br17 -0.00140 -0.00607 -0.00138
Br18 -0.00328 -0.00040 0.00145
Br19 0.00797 -0.00569 0.05004
Br20 -0.00496 -0.01950 -0.01173
Br21 -0.03868 0.00019 -0.00684
Br22 -0.00604 -0.00007 -0.00918
Br23 0.00008 -0.00184 -0.00740
Br24 0.00766 -0.00336 -0.00238
Sr1 -0.02256 -0.00494 0.01340
Sr2 -0.00038 0.00003 -0.00158
Cs1 -0.00196 -0.00259 -0.00140
Cs2 0.00037 0.00421 0.00166
Cs3 0.00351 -0.00220 0.00623
Cs4 0.00116 0.00183 -0.00043
Cs5 0.00139 0.00135 0.00286
Cs6 -0.00252 -0.00318 -0.00650
Cs7 -0.00088 -0.00121 0.00022
Cs8 -0.00247 0.00302 -0.00119
Hg1 -0.00017 0.00422 0.00332
Pb1 0.00341 0.00325 0.00408
Pb2 0.01396 0.01567 -0.01469
Pb3 -0.01419 -0.01456 0.01520

Br10 moved by 0.00007 0.01500 0.00000
Mn1 0.00042 0.00137 -0.00027
Mn2 0.00767 0.00880 -0.00587
Br1 -0.00729 0.00606 -0.04776
Br2 -0.00191 -0.00146 0.00263
Br3 0.00166 0.00037 -0.00054
Br4 -0.00523 -0.00413 -0.00452
Br5 0.00462 0.00955 -0.00097
Br6 -0.00390 0.00163 0.00178
Br7 -0.00006 -0.00056 -0.00387
Br8 0.00148 -0.00111 0.00543
Br9 -0.00206 0.00067 0.00034
Br10 -0.01401 -0.02557 0.01661
Br11 0.00597 0.01623 0.00857
Br12 0.00324 0.00061 -0.00191
Br13 0.00044 0.00148 0.00330
Br14 0.00120 0.00776 0.00191
Br15 0.03887 -0.00084 0.00679
Br16 0.00356 -0.00064 0.00895
Br17 -0.00144 -0.00701 -0.00206
Br18 -0.00413 0.00075 -0.00022
Br19 0.00769 -0.00572 0.05039
Br20 -0.00502 -0.01982 -0.01212
Br21 -0.03886 0.00002 -0.00665
Br22 -0.00538 0.00067 -0.01007
Br23 0.00009 -0.00115 -0.00733
Br24 0.00310 -0.00020 -0.00891
Sr1 0.00307 0.00711 -0.00691
Sr2 0.00060 -0.00136 0.00077
Cs1 -0.00196 -0.00359 -0.00106
Cs2 0.00036 0.00582 0.00093
Cs3 0.00375 -0.00267 0.00583
Cs4 0.00106 0.00078 0.00010
Cs5 0.00450 0.00531 0.00768
Cs6 -0.00258 -0.00306 -0.00600
Cs7 -0.00098 -0.00120 0.00074
Cs8 -0.00249 0.00430 -0.00246
Hg1 0.00003 0.00062 0.00140
Pb1 0.00404 0.00107 0.00703
Pb2 0.01397 0.01787 -0.01433
Pb3 -0.01408 -0.01875 0.01264

Br10 moved by -0.00007 -0.01500 0.00000
Mn1 0.00036 0.00044 0.00043
Mn2 -0.00358 -0.00624 0.00676
Br1 -0.00697 0.00630 -0.04855
Br2 -0.00014 0.00131 0.00024
Br3 0.00135 0.00004 -0.00180
Br4 -0.00598 -0.00428 -0.00353
Br5 -0.00183 -0.00822 -0.00345
Br6 -0.00923 0.00517 0.00023
Br7 0.00017 -0.00087 -0.00476
Br8 -0.00265 -0.00927 0.00310
Br9 -0.00132 -0.00122 0.00091
Br10 0.02198 0.03010 -0.01123
Br11 0.00647 0.01800 0.00828
Br12 0.00355 -0.00060 0.00105
Br13 -0.00051 -0.00111 0.00398
Br14 0.00127 0.00529 0.00099
Br15 0.03872 -0.00097 0.00658
Br16 0.00293 -0.00198 0.01171
Br17 -0.00139 -0.00655 -0.00185
Br18 -0.00293 -0.00080 0.00203
Br19 0.00778 -0.00595 0.04996
Br20 -0.00493 -0.01947 -0.01173
Br21 -0.03909 0.00034 -0.00734
Br22 -0.00616 -0.00028 -0.00893
Br23 0.00009 -0.00238 -0.00749
Br24 0.00863 -0.00636 0.00378
Sr1 -0.00954 -0.00125 0.00321
Sr2 -0.00014 0.00048 -0.00217
Cs1 -0.00192 -0.00211 -0.00148
Cs2 0.00287 -0.00102 0.00096
Cs3 0.00255 -0.00022 0.00575
Cs4 0.00112 0.00210 -0.00064
Cs5 0.00177 0.00085 0.00304
Cs6 -0.00243 -0.00345 -0.00635
Cs7 -0.00088 -0.00123 0.00051
Cs8 -0.00214 0.00224 -0.00112
Hg1 -0.00020 0.00517 0.00331
Pb1 0.00242 0.00411 0.00314
Pb2 0.01402 0.01683 -0.01300
Pb3 -0.01408 -0.01297 0.01549

Br10 moved by 0.00004 0.00530 0.01403
Mn1 0.00027 -0.00047 -0.00145
Mn2 -0.00217 -0.00163 0.00814
Br1 -0.00757 0.00639 -0.04698
Br2 -0.00476 0.00383 0.00975
Br3 0.00142 0.00041 -0.00114
Br4 -0.00594 -0.00461 -0.00389
Br5 0.00223 0.00150 -0.00382
Br6 -0.00900 0.00346 -0.00149
Br7 0.00021 -0.00037 -0.00434
Br8 0.00009 -0.00485 0.00313
Br9 -0.00181 -0.00005 0.00030
Br10 0.01991 0.00523 -0.03108
Br11 0.00546 0.01856 0.01036
Br12 0.00359 -0.00125 0.00091
Br13 0.00014 0.00054 0.00330
Br14 0.00125 0.00622 0.00141
Br15 0.03877 -0.00020 0.00671
Br16 0.00236 -0.00285 0.01131
Br17 -0.00141 -0.00589 -0.00063
Br18 -0.00288 -0.00084 0.00210
Br19 0.00794 -0.00541 0.05009
Br20 -0.00495 -0.01925 -0.01134
Br21 -0.03870 0.00031 -0.00599
Br22 -0.00618 -0.00031 -0.00885
Br23 0.00011 -0.00199 -0.00755
Br24 0.00869 -0.00787 0.00284
Sr1 -0.01181 0.00019 0.00620
Sr2 -0.00028 0.00047 -0.00228
Cs1 -0.00190 -0.00274 -0.00116
Cs2 0.00076 0.00435 0.00232
Cs3 0.00339 -0.00185 0.00681
Cs4 0.00113 0.00168 -0.00022
Cs5 0.00563 0.00539 0.01102
Cs6 -0.00247 -0.00319 -0.00696
Cs7 -0.00087 -0.00117 -0.00018
Cs8 -0.00248 0.00299 -0.00169
Hg1 -0.00010 0.00276 0.00294
Pb1 0.00233 0.00400 0.00286
Pb2 0.01372 0.01489 -0.01637
Pb3 -0.01417 -0.01641 0.01489

Br10 moved by -0.00004 -0.00530 -0.01403
Mn1 0.00050 0.00226 0.00161
Mn2 0.00617 0.00433 -0.00701
Br1 -0.00670 0.00597 -0.04933
Br2 0.00283 -0.00407 -0.00711
Br3 0.00160 0.00000 -0.00118
Br4 -0.00526 -0.00380 -0.00416
Br5 0.00047 -0.00041 -0.00063
Br6 -0.00415 0.00335 0.00349
Br7 -0.00011 -0.00106 -0.00428
Br8 -0.00120 -0.00544 0.00542
Br9 -0.00157 -0.00049 0.00094
Br10 -0.01175 -0.00086 0.03613
Br11 0.00696 0.01569 0.00651
Br12 0.00320 0.00124 -0.00177
Br13 -0.00022 -0.00017 0.00398
Br14 0.00122 0.00681 0.00148
Br15 0.03881 -0.00160 0.00665
Br16 0.00411 0.00022 0.00936
Br17 -0.00142 -0.00769 -0.00328
Br18 -0.00418 0.00079 -0.00029
Br19 0.00754 -0.00625 0.05024
Br20 -0.00500 -0.02004 -0.01251
Br21 -0.03926 0.00005 -0.00799
Br22 -0.00537 0.00070 -0.01015
Br23 0.00006 -0.00154 -0.00727
Br24 0.00304 0.00135 -0.00794
Sr1 0.00519 0.00551 -0.00990
Sr2 0.00074 -0.00135 0.00088
Cs1 -0.00199 -0.00296 -0.00139
Cs2 0.00237 0.00066 -0.00039
Cs3 0.00291 -0.00105 0.00477
Cs4 0.00104 0.00120 -0.00031
Cs5 0.00079 0.00094 -0.00001
Cs6 -0.00254 -0.00332 -0.00539
Cs7 -0.00098 -0.00125 0.00141
Cs8 -0.00220 0.00353 -0.00196
Hg1 -0.00006 0.00301 0.00173
Pb1 0.00413 0.00118 0.00730
Pb2 0.01427 0.01984 -0.01097
Pb3 -0.01400 -0.01530 0.01329

Br11 moved by 0.01500 0.00000 0.00002
Mn1 0.00270 0.00225 0.00077
Mn2 0.00130 0.00112 0.00064
Br1 -0.00673 0.00529 -0.05068
Br2 -0.00083 -0.00006 0.00145
Br3 0.00173 0.00012 -0.00099
Br4 -0.00561 -0.00427 -0.00394
Br5 0.00145 0.00058 -0.00218
Br6 -0.00625 0.00365 0.00200
Br7 0.00004 -0.00072 -0.00430
Br8 -0.00055 -0.00508 0.00430
Br9 -0.00146 -0.00033 0.00069
Br10 0.00470 0.00204 0.00180
Br11 -0.00720 0.01622 0.00764
Br12 0.00362 -0.00170 -0.00044
Br13 0.00004 0.00024 0.00357
Br14 0.00146 0.00643 0.00144
Br15 0.04161 -0.00517 0.00709
Br16 0.00395 -0.00009 0.01066
Br17 -0.00114 -0.00686 -0.00219
Br18 -0.00360 0.00000 0.00088
Br19 0.00929 -0.00172 0.04893
Br20 -0.00509 -0.01959 -0.01187
Br21 -0.03548 0.00183 -0.00312
Br22 -0.00574 0.00021 -0.00950
Br23 0.00010 -0.00180 -0.00740
Br24 0.00584 -0.00326 -0.00256
Sr1 -0.00191 0.00209 -0.00254
Sr2 -0.00038 -0.00061 -0.00046
Cs1 -0.00194 -0.00284 -0.00126
Cs2 0.00144 0.00252 0.00086
Cs3 0.00357 -0.00135 0.00579
Cs4 0.00129 0.00142 -0.00027
Cs5 0.00477 0.00313 0.00544
Cs6 -0.00271 -0.00333 -0.00606
Cs7 -0.00037 -0.00144 0.00086
Cs8 -0.00214 0.00326 -0.00179
Hg1 -0.00020 0.00289 0.00226
Pb1 0.00328 0.00258 0.00504
Pb2 0.01279 0.01802 -0.01411
Pb3 -0.01565 -0.01567 0.01353

Br11 moved by -0.01500 0.00000 -0.00002
Mn1 -0.00195 -0.00052 -0.00065
Mn2 0.00246 0.00133 0.00064
Br1 -0.00751 0.00708 -0.04564
Br2 -0.00121 -0.00012 0.00138
Br3 0.00129 0.00030 -0.00134
Br4 -0.00558 -0.00413 -0.00411
Br5 0.00125 0.00055 -0.00225
Br6 -0.00688 0.00316 -0.00001
Br7 0.00006 -0.00070 -0.00433
Br8 -0.00057 -0.00523 0.00425
Br9 -0.00192 -0.00022 0.00055
Br10 0.00371 0.00255 0.00321
Br11 0.01972 0.01788 0.00917
Br12 0.00317 0.00170 -0.00042
Br13 -0.00011 0.00013 0.00371
Br14 0.00101 0.00661 0.00145
Br15 0.03596 0.00343 0.00629
Br16 0.00253 -0.00255 0.01000
Br17 -0.00169 -0.00671 -0.00171
Br18 -0.00346 -0.00006 0.00093
Br19 0.00616 -0.00992 0.05142
Br20 -0.00486 -0.01970 -0.01198
Br21 -0.04244 -0.00144 -0.01081
Br22 -0.00580 0.00018 -0.00950
Br23 0.00007 -0.00172 -0.00742
Br24 0.00590 -0.00332 -0.00251
Sr1 -0.00454 0.00384 -0.00111
Sr2 0.00084 -0.00027 -0.00094
Cs1 -0.00195 -0.00287 -0.00128
Cs2 0.00166 0.00255 0.00107
Cs3 0.00273 -0.00156 0.00578
Cs4 0.00088 0.00146 -0.00026
Cs5 0.00142 0.00303 0.00517
Cs6 -0.00231 -0.00318 -0.00629
Cs7 -0.00148 -0.00098 0.00037
Cs8 -0.00248 0.00329 -0.00177
Hg1 0.00003 0.00289 0.00243
Pb1 0.00317 0.00260 0.00513
Pb2 0.01519 0.01669 -0.01323
Pb3 -0.01252 -0.01605 0.01462

Br11 moved by 0.00007 0.01500 0.00000
Mn1 0.00136 0.01554 0.00684
Mn2 0.00162 0.00264 -0.00080
Br1 -0.01009 0.00560 -0.04279
Br2 -0.00109 0.00035 0.00239
Br3 0.00213 -0.00018 -0.00047
Br4 -0.00565 -0.00438 -0.00370
Br5 0.00141 -0.00073 -0.00293
Br6 -0.00530 0.00237 0.00290
Br7 -0.00063 -0.00108 -0.00381
Br8 -0.00056 -0.00100 0.00713
Br9 -0.00254 0.00084 -0.00051
Br10 0.00262 0.00143 0.00438
Br11 0.00527 -0.04106 -0.01864
Br12 0.00091 0.00506 -0.00154
Br13 0.00110 0.00125 0.00253
Br14 0.00113 0.00851 0.00188
Br15 0.03185 0.00590 0.00501
Br16 0.00544 0.00108 0.01044
Br17 -0.00137 -0.00786 -0.00299
Br18 -0.00387 0.00080 0.00026
Br19 0.01447 0.00359 0.04573
Br20 -0.00492 -0.01804 -0.01079
Br21 -0.03436 -0.00019 -0.00283
Br22 -0.00552 0.00079 -0.01002
Br23 0.00010 -0.00194 -0.00797
Br24 0.00597 -0.00345 -0.00231
Sr1 -0.00383 0.01848 0.00928
Sr2 0.00116 -0.00239 0.00131
Cs1 -0.00193 -0.00281 -0.00094
Cs2 0.00152 0.00172 0.00020
Cs3 0.00329 -0.00074 0.00682
Cs4 0.00106 -0.00041 -0.00032
Cs5 0.00300 0.00603 0.00604
Cs6 -0.00245 -0.00406 -0.00689
Cs7 -0.00120 0.00078 0.00059
Cs8 -0.00239 0.00309 -0.00285
Hg1 -0.00012 0.00107 0.00200
Pb1 0.00329 0.00133 0.00493
Pb2 0.01453 0.02020 -0.01549
Pb3 -0.01543 -0.01814 0.01794

Br11 moved by -0.00007 -0.01500 0.00000
Mn1 -0.00047 -0.01234 -0.00575
Mn2 0.00214 -0.00018 0.00207
Br1 -0.00419 0.00674 -0.05351
Br2 -0.00095 -0.00053 0.00045
Br3 0.00087 0.00059 -0.00187
Br4 -0.00555 -0.00402 -0.00435
Br5 0.00129 0.00184 -0.00149
Br6 -0.00782 0.00445 -0.00088
Br7 0.00074 -0.00035 -0.00482
Br8 -0.00056 -0.00934 0.00139
Br9 -0.00084 -0.00138 0.00175
Br10 0.00580 0.00318 0.00065
Br11 0.00696 0.07462 0.03546
Br12 0.00593 -0.00515 0.00069
Br13 -0.00117 -0.00089 0.00475
Br14 0.00134 0.00454 0.00101
Br15 0.04559 -0.00756 0.00835
Br16 0.00102 -0.00371 0.01021
Br17 -0.00146 -0.00570 -0.00092
Br18 -0.00319 -0.00085 0.00155
Br19 0.00115 -0.01503 0.05453
Br20 -0.00503 -0.02126 -0.01306
Br21 -0.04357 0.00052 -0.01114
Br22 -0.00602 -0.00040 -0.00898
Br23 0.00007 -0.00159 -0.00685
Br24 0.00577 -0.00313 -0.00275
Sr1 -0.00255 -0.01356 -0.01393
Sr2 -0.00071 0.00150 -0.00273
Cs1 -0.00196 -0.00289 -0.00160
Cs2 0.00158 0.00334 0.00173
Cs3 0.00301 -0.00214 0.00474
Cs4 0.00112 0.00329 -0.00021
Cs5 0.00324 0.00013 0.00462
Cs6 -0.00257 -0.00245 -0.00546
Cs7 -0.00065 -0.00325 0.00074
Cs8 -0.00223 0.00346 -0.00072
Hg1 -0.00005 0.00471 0.00271
Pb1 0.00317 0.00385 0.00523
Pb2 0.01346 0.01450 -0.01183
Pb3 -0.01276 -0.01356 0.01025

Br11 moved by 0.00004 0.00530 0.01403
Mn1 0.00117 0.01085 0.00801
Mn2 0.00118 0.00259 -0.00208
Br1 -0.01204 0.00782 -0.03873
Br2 -0.00111 0.00122 0.00336
Br3 0.00233 -0.00038 0.00018
Br4 -0.00586 -0.00455 -0.00319
Br5 0.00143 -0.00074 -0.00273
Br6 -0.00439 0.00311 0.00458
Br7 -0.00087 -0.00123 -0.00297
Br8 -0.00057 -0.00076 0.00739
Br9 -0.00231 0.00041 0.00004
Br10 0.00210 0.00213 0.00504
Br11 0.00517 -0.02853 -0.03187
Br12 0.00185 0.00254 -0.00230
Br13 0.00055 0.00062 0.00322
Br14 0.00114 0.00745 0.00143
Br15 0.03461 0.00261 0.00410
Br16 0.00522 0.00069 0.00958
Br17 -0.00151 -0.00774 -0.00275
Br18 -0.00375 0.00014 0.00048
Br19 0.01020 -0.00345 0.04695
Br20 -0.00490 -0.01806 -0.01109
Br21 -0.03242 0.00159 -0.00158
Br22 -0.00569 0.00042 -0.00978
Br23 0.00008 -0.00239 -0.00731
Br24 0.00615 -0.00349 -0.00180
Sr1 -0.00396 0.01930 0.01314
Sr2 0.00076 -0.00119 0.00144
Cs1 -0.00195 -0.00254 -0.00140
Cs2 0.00151 0.00162 0.00017
Cs3 0.00331 0.00040 0.00495
Cs4 0.00105 0.00034 -0.00006
Cs5 0.00313 0.00499 0.00777
Cs6 -0.00243 -0.00423 -0.00664
Cs7 -0.00089 -0.00125 0.00353
Cs8 -0.00243 0.00266 -0.00348
Hg1 -0.00005 0.00166 0.00068
Pb1 0.00331 0.00209 0.00413
Pb2 0.01514 0.01995 -0.01717
Pb3 -0.01426 -0.01669 0.01673

Br11 moved by -0.00004 -0.00530 -0.01403
Mn1 -0.00030 -0.00787 -0.00733
Mn2 0.00259 -0.00016 0.00336
Br1 -0.00233 0.00460 -0.05736
Br2 -0.00093 -0.00140 -0.00053
Br3 0.00068 0.00078 -0.00252
Br4 -0.00533 -0.00385 -0.00487
Br5 0.00126 0.00188 -0.00168
Br6 -0.00877 0.00370 -0.00263
Br7 0.00097 -0.00021 -0.00566
Br8 -0.00055 -0.00961 0.00112
Br9 -0.00107 -0.00095 0.00121
Br10 0.00634 0.00246 -0.00003
Br11 0.00714 0.06299 0.04890
Br12 0.00494 -0.00251 0.00146
Br13 -0.00063 -0.00026 0.00407
Br14 0.00133 0.00559 0.00146
Br15 0.04297 -0.00443 0.00925
Br16 0.00124 -0.00331 0.01110
Br17 -0.00132 -0.00583 -0.00117
Br18 -0.00332 -0.00019 0.00133
Br19 0.00525 -0.00827 0.05340
Br20 -0.00505 -0.02124 -0.01276
Br21 -0.04543 -0.00120 -0.01234
Br22 -0.00585 -0.00002 -0.00923
Br23 0.00010 -0.00114 -0.00751
Br24 0.00559 -0.00308 -0.00327
Sr1 -0.00240 -0.01481 -0.01788
Sr2 -0.00029 0.00031 -0.00284
Cs1 -0.00194 -0.00316 -0.00115
Cs2 0.00159 0.00345 0.00176
Cs3 0.00299 -0.00331 0.00661
Cs4 0.00113 0.00254 -0.00048
Cs5 0.00310 0.00117 0.00287
Cs6 -0.00258 -0.00228 -0.00571
Cs7 -0.00096 -0.00125 -0.00217
Cs8 -0.00219 0.00389 -0.00009
Hg1 -0.00011 0.00414 0.00402
Pb1 0.00315 0.00308 0.00605
Pb2 0.01287 0.01479 -0.01015
Pb3 -0.01390 -0.01502 0.01140

Br12 moved by 0.01500 0.00000 0.00002
Mn1 0.00049 0.00186 0.00075
Mn2 0.00134 0.00172 -0.00013
Br1 -0.00693 0.00618 -0.04829
Br2 -0.00096 0.00034 0.00190
Br3 0.00184 0.00022 -0.00086
Br4 -0.00587 -0.00448 -0.00357
Br5 0.00139 0.00004 -0.00248
Br6 -0.00490 0.00249 0.00242
Br7 -0.00024 -0.00074 -0.00414
Br8 -0.00036 -0.00389 0.00593
Br9 -0.00194 -0.00010 0.00053
Br10 0.00359 0.00214 0.00279
Br11 0.00645 0.01461 0.00772
Br12 -0.05353 0.02079 -0.02964
Br13 0.00016 0.00032 0.00363
Br14 0.00211 0.00359 0.00037
Br15 0.03912 -0.00118 0.00673
Br16 0.01194 -0.00027 0.00891
Br17 -0.00013 -0.00446 0.00021
Br18 0.00187 0.00068 -0.00006
Br19 0.00741 -0.00598 0.05024
Br20 -0.00502 -0.01987 -0.01213
Br21 -0.03922 0.00021 -0.00717
Br22 -0.00646 -0.00078 -0.00804
Br23 0.00004 -0.00163 -0.00728
Br24 0.00599 -0.00352 -0.00221
Sr1 0.00362 -0.00632 0.01051
Sr2 0.03092 -0.01039 0.01405
Cs1 -0.00203 -0.00294 -0.00159
Cs2 0.00138 0.00251 0.00155
Cs3 0.00319 -0.00128 0.00561
Cs4 0.00235 0.00326 0.00058
Cs5 0.00285 0.00226 0.00573
Cs6 -0.00260 -0.00295 -0.00629
Cs7 0.00008 -0.00251 -0.00065
Cs8 -0.00225 0.00335 -0.00205
Hg1 -0.00005 0.00203 0.00179
Pb1 0.00426 0.00324 0.00428
Pb2 0.01406 0.01610 -0.01472
Pb3 -0.01398 -0.01468 0.01507

Br12 moved by -0.01500 0.00000 -0.00002
Mn1 0.00029 -0.00005 -0.00059
Mn2 0.00242 0.00072 0.00140
Br1 -0.00734 0.00618 -0.04802
Br2 -0.00108 -0.00052 0.00094
Br3 0.00117 0.00019 -0.00147
Br4 -0.00533 -0.00393 -0.00448
Br5 0.00130 0.00108 -0.00194
Br6 -0.00823 0.00432 -0.00042
Br7 0.00035 -0.00069 -0.00449
Br8 -0.00075 -0.00642 0.00262
Br9 -0.00144 -0.00044 0.00072
Br10 0.00482 0.00245 0.00224
Br11 0.00599 0.01963 0.00913
Br12 0.05867 -0.02034 0.02816
Br13 -0.00024 0.00005 0.00365
Br14 0.00036 0.00943 0.00251
Br15 0.03846 -0.00062 0.00664
Br16 -0.00544 -0.00232 0.01169
Br17 -0.00269 -0.00909 -0.00410
Br18 -0.00892 -0.00080 0.00196
Br19 0.00806 -0.00569 0.05010
Br20 -0.00493 -0.01942 -0.01172
Br21 -0.03873 0.00013 -0.00682
Br22 -0.00509 0.00117 -0.01096
Br23 0.00014 -0.00190 -0.00754
Br24 0.00576 -0.00306 -0.00285
Sr1 -0.01013 0.01239 -0.01463
Sr2 -0.02878 0.00888 -0.01454
Cs1 -0.00186 -0.00277 -0.00096
Cs2 0.00173 0.00256 0.00037
Cs3 0.00311 -0.00164 0.00597
Cs4 -0.00019 -0.00043 -0.00112
Cs5 0.00340 0.00390 0.00492
Cs6 -0.00241 -0.00355 -0.00605
Cs7 -0.00193 0.00011 0.00193
Cs8 -0.00237 0.00320 -0.00152
Hg1 -0.00011 0.00375 0.00290
Pb1 0.00219 0.00195 0.00587
Pb2 0.01393 0.01860 -0.01262
Pb3 -0.01419 -0.01703 0.01309

Br12 moved by 0.00007 0.01500 0.00000
Mn1 0.00022 -0.00169 -0.00072
Mn2 0.00209 -0.00004 0.00192
Br1 -0.00732 0.00646 -0.04791
Br2 -0.00102 -0.00010 0.00118
Br3 0.00166 0.00002 -0.00067
Br4 -0.00518 -0.00371 -0.00477
Br5 0.00132 0.00163 -0.00185
Br6 -0.00807 0.00448 -0.00065
Br7 -0.00005 -0.00090 -0.00389
Br8 -0.00015 -0.00611 0.00491
Br9 -0.00162 -0.00028 0.00096
Br10 0.00515 0.00289 0.00095
Br11 0.00449 0.02228 0.00920
Br12 0.02395 -0.02888 0.01913
Br13 0.00001 0.00026 0.00414
Br14 -0.00052 0.00990 0.00243
Br15 0.03829 0.00027 0.00642
Br16 0.00253 -0.00317 0.01082
Br17 -0.00049 -0.00716 -0.00099
Br18 -0.00291 0.00107 -0.00176
Br19 0.00805 -0.00484 0.04985
Br20 -0.00495 -0.01893 -0.01200
Br21 -0.03879 0.00050 -0.00670
Br22 -0.00569 0.00079 -0.01115
Br23 0.00011 -0.00210 -0.00756
Br24 0.00542 -0.00275 -0.00327
Sr1 -0.01264 0.01527 -0.01693
Sr2 -0.00794 0.00416 -0.00468
Cs1 -0.00191 -0.00265 -0.00114
Cs2 0.00176 0.00316 0.00040
Cs3 0.00312 -0.00201 0.00604
Cs4 0.00289 0.00604 0.00031
Cs5 0.00225 0.00163 0.00547
Cs6 -0.00247 -0.00396 -0.00584
Cs7 -0.00197 0.00121 0.00256
Cs8 -0.00231 0.00330 -0.00159
Hg1 -0.00009 0.00353 0.00175
Pb1 0.00299 0.00148 0.00702
Pb2 0.01406 0.01729 -0.01429
Pb3 -0.01427 -0.01835 0.01291

Br12 moved by -0.00007 -0.01500 0.00000
Mn1 0.00056 0.00349 0.00087
Mn2 0.00167 0.00249 -0.00064
Br1 -0.00695 0.00590 -0.04840
Br2 -0.00102 -0.00008 0.00165
Br3 0.00136 0.00039 -0.00166
Br4 -0.00601 -0.00469 -0.00329
Br5 0.00138 -0.00052 -0.00258
Br6 -0.00505 0.00233 0.00264
Br7 0.00016 -0.00053 -0.00473
Br8 -0.00097 -0.00419 0.00364
Br9 -0.00177 -0.00026 0.00027
Br10 0.00327 0.00170 0.00407
Br11 0.00789 0.01207 0.00766
Br12 -0.01663 0.02893 -0.01955
Br13 -0.00009 0.00011 0.00313
Br14 0.00303 0.00310 0.00046
Br15 0.03929 -0.00207 0.00695
Br16 0.00394 0.00054 0.00985
Br17 -0.00233 -0.00642 -0.00292
Br18 -0.00418 -0.00111 0.00358
Br19 0.00742 -0.00682 0.05049
Br20 -0.00500 -0.02036 -0.01184
Br21 -0.03916 -0.00015 -0.00728
Br22 -0.00585 -0.00040 -0.00784
Br23 0.00007 -0.00143 -0.00726
Br24 0.00632 -0.00383 -0.00179
Sr1 0.00590 -0.00933 0.01270
Sr2 0.00842 -0.00496 0.00330
Cs1 -0.00198 -0.00306 -0.00140
Cs2 0.00135 0.00191 0.00152
Cs3 0.00318 -0.00090 0.00554
Cs4 -0.00087 -0.00349 -0.00092
Cs5 0.00399 0.00455 0.00519
Cs6 -0.00254 -0.00255 -0.00651
Cs7 0.00008 -0.00361 -0.00123
Cs8 -0.00231 0.00325 -0.00198
Hg1 -0.00007 0.00224 0.00295
Pb1 0.00347 0.00369 0.00315
Pb2 0.01392 0.01743 -0.01304
Pb3 -0.01390 -0.01336 0.01526

Br12 moved by 0.00004 0.00530 0.01403
Mn1 0.00044 0.00057 0.00065
Mn2 0.00177 0.00205 -0.00100
Br1 -0.00724 0.00661 -0.04814
Br2 -0.00100 0.00057 0.00233
Br3 0.00188 0.00033 0.00009
Br4 -0.00604 -0.00469 -0.00324
Br5 0.00135 0.00030 -0.00219
Br6 -0.00508 0.00232 0.00261
Br7 -0.00020 -0.00064 -0.00323
Br8 0.00069 -0.00299 0.00818
Br9 -0.00186 0.00009 0.00079
Br10 0.00320 0.00113 0.00383
Br11 0.00561 0.01787 0.00720
Br12 -0.01624 0.00780 -0.03346
Br13 0.00013 0.00050 0.00382
Br14 0.00048 0.00704 0.00055
Br15 0.03855 -0.00056 0.00635
Br16 0.00375 -0.00151 0.00889
Br17 0.00032 -0.00463 0.00015
Br18 -0.00411 -0.00212 0.00280
Br19 0.00787 -0.00550 0.04988
Br20 -0.00498 -0.01983 -0.01226
Br21 -0.03899 0.00039 -0.00708
Br22 -0.00581 -0.00130 -0.00798
Br23 0.00005 -0.00172 -0.00683
Br24 0.00631 -0.00382 -0.00172
Sr1 0.00569 -0.00670 0.01330
Sr2 0.00874 -0.00264 0.00526
Cs1 -0.00200 -0.00293 -0.00200
Cs2 0.00221 0.00203 -0.00040
Cs3 0.00317 -0.00129 0.00563
Cs4 0.00227 0.00386 0.00130
Cs5 0.00292 0.00294 0.00640
Cs6 -0.00253 -0.00299 -0.00603
Cs7 -0.00269 0.00138 0.00552
Cs8 -0.00230 0.00333 -0.00251
Hg1 -0.00005 0.00132 0.00031
Pb1 0.00364 0.00408 0.00338
Pb2 0.01417 0.01565 -0.01561
Pb3 -0.01410 -0.01631 0.01444

Br12 moved by -0.00004 -0.00530 -0.01403
Mn1 0.00034 0.00123 -0.00048
Mn2 0.00199 0.00039 0.00228
Br1 -0.00703 0.00575 -0.04817
Br2 -0.00105 -0.00075 0.00051
Br3 0.00113 0.00008 -0.00242
Br4 -0.00515 -0.00371 -0.00482
Br5 0.00135 0.00083 -0.00223
Br6 -0.00805 0.00448 -0.00061
Br7 0.00031 -0.00078 -0.00539
Br8 -0.00184 -0.00734 0.00028
Br9 -0.00152 -0.00063 0.00046
Br10 0.00522 0.00347 0.00119
Br11 0.00683 0.01636 0.00964
Br12 0.02351 -0.00822 0.03260
Br13 -0.00021 -0.00014 0.00347
Br14 0.00199 0.00602 0.00235
Br15 0.03903 -0.00125 0.00702
Br16 0.00271 -0.00111 0.01179
Br17 -0.00312 -0.00892 -0.00403
Br18 -0.00298 0.00206 -0.00099
Br19 0.00761 -0.00616 0.05046
Br20 -0.00497 -0.01946 -0.01159
Br21 -0.03896 -0.00004 -0.00692
Br22 -0.00572 0.00167 -0.01101
Br23 0.00012 -0.00182 -0.00799
Br24 0.00543 -0.00275 -0.00335
Sr1 -0.01240 0.01291 -0.01729
Sr2 -0.00825 0.00171 -0.00674
Cs1 -0.00189 -0.00277 -0.00055
Cs2 0.00089 0.00304 0.00232
Cs3 0.00314 -0.00162 0.00594
Cs4 -0.00014 -0.00107 -0.00183
Cs5 0.00332 0.00323 0.00426
Cs6 -0.00248 -0.00352 -0.00632
Cs7 0.00069 -0.00361 -0.00395
Cs8 -0.00232 0.00322 -0.00106
Hg1 -0.00011 0.00449 0.00438
Pb1 0.00282 0.00110 0.00679
Pb2 0.01383 0.01905 -0.01172
Pb3 -0.01407 -0.01542 0.01371

Br13 moved by 0.01500 0.00000 0.00002
Mn1 0.00039 -0.00026 0.00338
Mn2 0.00192 0.00013 -0.00013
Br1 -0.00690 0.00645 -0.04868
Br2 -0.00104 0.00015 0.00154
Br3 -0.00226 0.00269 -0.00497
Br4 -0.00599 -0.00428 -0.00369
Br5 0.00175 0.00302 -0.00064
Br6 -0.00693 0.00370 0.00100
Br7 -0.00193 -0.00208 -0.00244
Br8 0.00088 0.00035 0.00580
Br9 0.01714 -0.00385 0.00619
Br10 0.00460 0.00277 0.00252
Br11 0.00629 0.01825 0.00863
Br12 0.00360 0.00005 -0.00026
Br13 -0.04246 -0.01654 0.02283
Br14 0.00150 0.00437 -0.00026
Br15 0.03788 -0.00061 0.00586
Br16 0.00300 -0.00131 0.01052
Br17 -0.00145 -0.00696 -0.00224
Br18 -0.00383 -0.00002 0.00071
Br19 0.01660 -0.00210 0.04519
Br20 -0.00499 -0.02104 -0.01317
Br21 -0.04002 0.00089 -0.00831
Br22 -0.00537 0.00015 -0.00972
Br23 0.00139 -0.00564 -0.01216
Br24 0.00626 -0.00335 -0.00228
Sr1 -0.00308 0.00158 -0.00298
Sr2 0.00032 0.00043 -0.00014
Cs1 -0.00088 -0.00217 -0.00012
Cs2 0.00190 0.00231 0.00075
Cs3 0.00441 -0.00334 0.00483
Cs4 0.00292 0.00320 0.00226
Cs5 0.00317 0.00238 0.00547
Cs6 -0.00249 -0.00320 -0.00562
Cs7 -0.00104 -0.00144 0.00105
Cs8 -0.00240 0.00298 -0.00147
Hg1 0.00691 0.01010 -0.00773
Pb1 0.00322 0.00462 0.00634
Pb2 0.01533 0.01635 -0.01219
Pb3 -0.00833 -0.00874 0.00433

Br13 moved by -0.01500 0.00000 -0.00002
Mn1 0.00038 0.00208 -0.00326
Mn2 0.00184 0.00233 0.00142
Br1 -0.00738 0.00590 -0.04761
Br2 -0.00101 -0.00034 0.00129
Br3 0.00525 -0.00229 0.00265
Br4 -0.00520 -0.00412 -0.00436
Br5 0.00096 -0.00192 -0.00380
Br6 -0.00619 0.00312 0.00099
Br7 0.00199 0.00063 -0.00615
Br8 -0.00201 -0.01058 0.00277
Br9 -0.02035 0.00329 -0.00491
Br10 0.00382 0.00182 0.00250
Br11 0.00614 0.01598 0.00822
Br12 0.00320 -0.00005 -0.00060
Br13 0.04246 0.01697 -0.01557
Br14 0.00098 0.00869 0.00317
Br15 0.03975 -0.00121 0.00754
Br16 0.00348 -0.00131 0.01014
Br17 -0.00138 -0.00660 -0.00166
Br18 -0.00323 -0.00004 0.00110
Br19 -0.00124 -0.00960 0.05520
Br20 -0.00496 -0.01825 -0.01067
Br21 -0.03791 -0.00054 -0.00567
Br22 -0.00617 0.00023 -0.00928
Br23 -0.00122 0.00205 -0.00273
Br24 0.00547 -0.00323 -0.00278
Sr1 -0.00334 0.00424 -0.00077
Sr2 0.00014 -0.00132 -0.00126
Cs1 -0.00305 -0.00357 -0.00250
Cs2 0.00117 0.00280 0.00117
Cs3 0.00193 0.00034 0.00674
Cs4 -0.00070 -0.00029 -0.00269
Cs5 0.00307 0.00379 0.00518
Cs6 -0.00252 -0.00331 -0.00674
Cs7 -0.00081 -0.00098 0.00019
Cs8 -0.00222 0.00357 -0.00210
Hg1 -0.00660 -0.00387 0.01178
Pb1 0.00324 0.00057 0.00382
Pb2 0.01266 0.01837 -0.01517
Pb3 -0.02045 -0.02339 0.02438

Br13 moved by 0.00007 0.01500 0.00000
Mn1 0.00042 -0.00033 0.00292
Mn2 0.00191 -0.00062 -0.00006
Br1 -0.00681 0.00659 -0.04887
Br2 -0.00102 0.00062 0.00152
Br3 -0.00162 0.00362 -0.00756
Br4 -0.00577 -0.00406 -0.00360
Br5 0.00248 0.00299 -0.00164
Br6 -0.00672 0.00432 0.00093
Br7 -0.00122 -0.00183 -0.00336
Br8 0.00223 0.00170 0.00561
Br9 0.00264 -0.00346 0.00340
Br10 0.00462 0.00359 0.00240
Br11 0.00627 0.01820 0.00850
Br12 0.00353 0.00008 -0.00012
Br13 -0.01705 -0.02274 0.01493
Br14 0.00051 0.00425 0.00116
Br15 0.03888 -0.00060 0.00580
Br16 0.00314 -0.00102 0.01076
Br17 -0.00148 -0.00695 -0.00222
Br18 -0.00350 -0.00020 0.00113
Br19 0.01301 -0.00337 0.04656
Br20 -0.00499 -0.02032 -0.01255
Br21 -0.04005 0.00098 -0.00840
Br22 -0.00581 0.00009 -0.00929
Br23 -0.00019 -0.00353 -0.00751
Br24 0.00595 -0.00299 -0.00194
Sr1 -0.00310 0.00073 -0.00292
Sr2 0.00024 0.00016 -0.00099
Cs1 -0.00148 -0.00159 -0.00081
Cs2 0.00136 0.00287 0.00078
Cs3 0.00141 0.00214 0.00543
Cs4 0.00213 0.00326 0.00112
Cs5 0.00314 0.00223 0.00562
Cs6 -0.00252 -0.00324 -0.00588
Cs7 -0.00107 -0.00115 0.00095
Cs8 -0.00241 0.00255 -0.00139
Hg1 0.00511 0.00742 -0.00296
Pb1 0.00322 0.00346 0.00491
Pb2 0.01555 0.01580 -0.01160
Pb3 -0.01094 -0.00963 0.00922

Br13 moved by -0.00007 -0.01500 0.00000
Mn1 0.00036 0.00213 -0.00277
Mn2 0.00185 0.00307 0.00135
Br1 -0.00746 0.00577 -0.04744
Br2 -0.00102 -0.00081 0.00131
Br3 0.00460 -0.00319 0.00516
Br4 -0.00542 -0.00433 -0.00446
Br5 0.00018 -0.00191 -0.00278
Br6 -0.00640 0.00250 0.00107
Br7 0.00132 0.00040 -0.00526
Br8 -0.00328 -0.01186 0.00294
Br9 -0.00603 0.00290 -0.00214
Br10 0.00380 0.00100 0.00262
Br11 0.00616 0.01605 0.00836
Br12 0.00327 -0.00007 -0.00075
Br13 0.01686 0.02320 -0.00756
Br14 0.00197 0.00881 0.00172
Br15 0.03869 -0.00120 0.00757
Br16 0.00334 -0.00160 0.00990
Br17 -0.00135 -0.00662 -0.00168
Br18 -0.00355 0.00014 0.00069
Br19 0.00244 -0.00830 0.05380
Br20 -0.00496 -0.01895 -0.01129
Br21 -0.03790 -0.00063 -0.00558
Br22 -0.00574 0.00030 -0.00971
Br23 0.00036 0.00003 -0.00728
Br24 0.00579 -0.00359 -0.00313
Sr1 -0.00332 0.00509 -0.00084
Sr2 0.00022 -0.00103 -0.00042
Cs1 -0.00242 -0.00410 -0.00175
Cs2 0.00168 0.00230 0.00113
Cs3 0.00504 -0.00530 0.00613
Cs4 0.00006 -0.00039 -0.00164
Cs5 0.00309 0.00394 0.00503
Cs6 -0.00249 -0.00328 -0.00647
Cs7 -0.00078 -0.00126 0.00030
Cs8 -0.00221 0.00399 -0.00218
Hg1 -0.00505 -0.00163 0.00745
Pb1 0.00324 0.00170 0.00525
Pb2 0.01245 0.01890 -0.01573
Pb3 -0.01741 -0.02215 0.01908

Br13 moved by 0.00004 0.00530 0.01403
Mn1 0.00024 0.00200 -0.00276
Mn2 0.00188 0.00136 0.00131
Br1 -0.00745 0.00575 -0.04746
Br2 -0.00099 -0.00028 0.00127
Br3 0.00462 -0.00427 0.00444
Br4 -0.00537 -0.00379 -0.00420
Br5 0.00210 -0.00004 -0.00415
Br6 -0.00653 0.00348 0.00076
Br7 0.00139 -0.00010 -0.00574
Br8 -0.00019 -0.00561 0.00272
Br9 -0.00589 0.00108 -0.00338
Br10 0.00426 0.00243 0.00225
Br11 0.00617 0.01647 0.00842
Br12 0.00344 0.00050 -0.00032
Br13 0.01183 0.00243 -0.02434
Br14 0.00026 0.00729 0.00325
Br15 0.03870 -0.00146 0.00749
Br16 0.00332 -0.00106 0.01028
Br17 -0.00137 -0.00651 -0.00140
Br18 -0.00327 0.00009 0.00193
Br19 0.00255 -0.00853 0.05353
Br20 -0.00496 -0.01850 -0.01031
Br21 -0.03790 -0.00060 -0.00560
Br22 -0.00601 0.00060 -0.00834
Br23 -0.00230 0.00243 -0.00163
Br24 0.00569 -0.00312 -0.00263
Sr1 -0.00330 0.00292 -0.00113
Sr2 0.00015 -0.00159 -0.00217
Cs1 -0.00058 -0.00240 0.00116
Cs2 0.00149 0.00276 0.00201
Cs3 0.00236 0.00020 0.00724
Cs4 0.00401 0.00288 0.00484
Cs5 0.00311 0.00351 0.00533
Cs6 -0.00249 -0.00329 -0.00701
Cs7 -0.00079 -0.00104 -0.00017
Cs8 -0.00219 0.00346 -0.00177
Hg1 -0.00540 -0.00084 0.00852
Pb1 0.00298 0.00017 0.00276
Pb2 0.01241 0.01873 -0.01572
Pb3 -0.01598 -0.01754 0.02071

Br13 moved by -0.00004 -0.00530 -0.01403
Mn1 0.00055 -0.00019 0.00292
Mn2 0.00188 0.00109 -0.00005
Br1 -0.00682 0.00661 -0.04885
Br2 -0.00105 0.00010 0.00157
Br3 -0.00163 0.00474 -0.00682
Br4 -0.00583 -0.00461 -0.00385
Br5 0.00061 0.00117 -0.00028
Br6 -0.00660 0.00333 0.00124
Br7 -0.00129 -0.00134 -0.00287
Br8 -0.00093 -0.00474 0.00580
Br9 0.00249 -0.00162 0.00463
Br10 0.00415 0.00216 0.00277
Br11 0.00626 0.01778 0.00843
Br12 0.00336 -0.00049 -0.00054
Br13 -0.01207 -0.00214 0.03164
Br14 0.00218 0.00575 -0.00032
Br15 0.03887 -0.00034 0.00587
Br16 0.00316 -0.00156 0.01038
Br17 -0.00146 -0.00706 -0.00251
Br18 -0.00379 -0.00014 -0.00012
Br19 0.01291 -0.00314 0.04682
Br20 -0.00499 -0.02080 -0.01354
Br21 -0.04005 0.00096 -0.00839
Br22 -0.00554 -0.00022 -0.01067
Br23 0.00254 -0.00603 -0.01331
Br24 0.00605 -0.00346 -0.00243
Sr1 -0.00313 0.00290 -0.00260
Sr2 0.00031 0.00070 0.00078
Cs1 -0.00344 -0.00336 -0.00390
Cs2 0.00161 0.00232 -0.00008
Cs3 0.00397 -0.00316 0.00435
Cs4 -0.00164 0.00010 -0.00508
Cs5 0.00313 0.00265 0.00533
Cs6 -0.00252 -0.00322 -0.00535
Cs7 -0.00106 -0.00138 0.00141
Cs8 -0.00243 0.00309 -0.00180
Hg1 0.00547 0.00681 -0.00391
Pb1 0.00348 0.00503 0.00740
Pb2 0.01558 0.01597 -0.01162
Pb3 -0.01230 -0.01425 0.00752

Br14 moved by 0.01500 0.00000 0.00002
Mn1 -0.00018 0.00078 0.00012
Mn2 0.00190 0.00127 0.00065
Br1 -0.00712 0.00621 -0.04813
Br2 -0.00102 -0.00011 0.00144
Br3 0.00148 0.00023 -0.00118
Br4 -0.00558 -0.00418 -0.00406
Br5 0.00146 0.00037 -0.00238
Br6 -0.00649 0.00339 0.00098
Br7 0.00001 -0.00078 -0.00424
Br8 -0.00046 -0.00520 0.00432
Br9 -0.00137 0.00029 0.00176
Br10 0.00415 0.00227 0.00254
Br11 0.00644 0.01702 0.00837
Br12 0.00427 -0.00176 -0.00057
Br13 0.00022 -0.00056 0.00289
Br14 -0.00693 0.00664 0.00036
Br15 0.03910 -0.00277 0.00629
Br16 0.00349 -0.00009 0.01016
Br17 -0.00138 -0.00661 -0.00183
Br18 -0.00213 0.00077 0.00251
Br19 0.00783 -0.00471 0.05102
Br20 -0.00468 -0.01962 -0.01210
Br21 -0.03905 0.00020 -0.00704
Br22 -0.00573 -0.00025 -0.01056
Br23 0.00024 -0.00171 -0.00730
Br24 0.00598 -0.00334 -0.00243
Sr1 -0.00381 0.00309 -0.00216
Sr2 0.00101 0.00176 0.00048
Cs1 -0.00180 -0.00286 -0.00127
Cs2 0.00200 0.00259 0.00102
Cs3 0.00303 -0.00148 0.00571
Cs4 0.00320 0.00141 0.00005
Cs5 0.00329 0.00307 0.00533
Cs6 -0.00196 -0.00342 -0.00595
Cs7 -0.00105 -0.00127 0.00071
Cs8 -0.00231 0.00329 -0.00177
Hg1 -0.00051 0.00291 0.00225
Pb1 0.00244 0.00304 0.00482
Pb2 0.01406 0.01733 -0.01372
Pb3 -0.01206 -0.01722 0.01292

Br14 moved by -0.01500 0.00000 -0.00002
Mn1 0.00096 0.00103 0.00004
Mn2 0.00186 0.00116 0.00061
Br1 -0.00715 0.00614 -0.04818
Br2 -0.00103 -0.00007 0.00139
Br3 0.00153 0.00018 -0.00115
Br4 -0.00562 -0.00422 -0.00399
Br5 0.00124 0.00081 -0.00200
Br6 -0.00664 0.00342 0.00101
Br7 0.00010 -0.00065 -0.00438
Br8 -0.00066 -0.00512 0.00422
Br9 -0.00201 -0.00084 -0.00054
Br10 0.00427 0.00233 0.00248
Br11 0.00599 0.01723 0.00849
Br12 0.00252 0.00179 -0.00029
Br13 -0.00030 0.00091 0.00437
Br14 0.00962 0.00640 0.00256
Br15 0.03847 0.00094 0.00708
Br16 0.00299 -0.00252 0.01051
Br17 -0.00145 -0.00698 -0.00208
Br18 -0.00491 -0.00081 -0.00066
Br19 0.00764 -0.00698 0.04931
Br20 -0.00527 -0.01968 -0.01174
Br21 -0.03890 0.00015 -0.00694
Br22 -0.00580 0.00064 -0.00844
Br23 -0.00006 -0.00182 -0.00752
Br24 0.00577 -0.00324 -0.00263
Sr1 -0.00262 0.00271 -0.00159
Sr2 -0.00059 -0.00280 -0.00197
Cs1 -0.00209 -0.00284 -0.00127
Cs2 0.00111 0.00248 0.00090
Cs3 0.00328 -0.00143 0.00586
Cs4 -0.00115 0.00148 -0.00063
Cs5 0.00294 0.00309 0.00533
Cs6 -0.00305 -0.00308 -0.00641
Cs7 -0.00081 -0.00115 0.00053
Cs8 -0.00231 0.00326 -0.00179
Hg1 0.00035 0.00287 0.00245
Pb1 0.00402 0.00214 0.00533
Pb2 0.01392 0.01738 -0.01361
Pb3 -0.01615 -0.01434 0.01535

Br14 moved by 0.00007 0.01500 0.00000
Mn1 0.00127 -0.00049 0.00230
Mn2 0.00207 -0.00246 -0.00170
Br1 -0.00695 0.00671 -0.04867
Br2 -0.00099 0.00090 0.00183
Br3 0.00170 0.00003 -0.00086
Br4 -0.00677 -0.00463 -0.00262
Br5 0.00154 0.01124 0.00593
Br6 -0.00736 0.00459 0.00030
Br7 -0.00012 -0.00087 -0.00396
Br8 -0.00050 -0.00652 0.00312
Br9 -0.00015 -0.00199 0.00213
Br10 0.00493 0.00352 0.00173
Br11 0.00613 0.01911 0.00867
Br12 0.00046 0.00342 -0.00116
Br13 -0.00220 -0.00208 0.00533
Br14 0.00126 -0.05897 -0.03519
Br15 0.03615 0.00247 0.00493
Br16 0.00534 0.00263 0.00851
Br17 -0.00120 -0.00224 0.00075
Br18 -0.00075 -0.00086 0.00393
Br19 0.00992 -0.00420 0.04932
Br20 -0.00503 -0.02071 -0.01261
Br21 -0.03927 0.00067 -0.00748
Br22 -0.00771 -0.00073 -0.00618
Br23 0.00003 -0.00115 -0.00624
Br24 0.00706 -0.00358 -0.00101
Sr1 -0.00392 0.00069 0.00076
Sr2 0.00183 0.02435 0.01198
Cs1 -0.00202 -0.00262 -0.00261
Cs2 0.00167 0.00267 0.00297
Cs3 0.00316 -0.00179 0.00515
Cs4 0.00111 0.00426 0.00073
Cs5 0.00314 0.00109 0.00593
Cs6 -0.00284 -0.00091 -0.00737
Cs7 -0.00088 -0.00210 -0.00013
Cs8 -0.00230 0.00311 -0.00170
Hg1 -0.00005 0.00433 0.00066
Pb1 0.00394 0.00537 0.00195
Pb2 0.01400 0.01512 -0.01479
Pb3 -0.01572 0.00261 0.02536

Br14 moved by -0.00007 -0.01500 0.00000
Mn1 -0.00049 0.00227 -0.00215
Mn2 0.00169 0.00493 0.00302
Br1 -0.00732 0.00565 -0.04764
Br2 -0.00105 -0.00108 0.00101
Br3 0.00131 0.00038 -0.00147
Br4 -0.00442 -0.00376 -0.00544
Br5 0.00116 -0.01024 -0.01044
Br6 -0.00576 0.00222 0.00170
Br7 0.00022 -0.00056 -0.00466
Br8 -0.00062 -0.00379 0.00543
Br9 -0.00323 0.00147 -0.00086
Br10 0.00348 0.00106 0.00329
Br11 0.00631 0.01514 0.00818
Br12 0.00630 -0.00338 0.00030
Br13 0.00213 0.00248 0.00196
Br14 0.00097 0.07163 0.03806
Br15 0.04149 -0.00436 0.00845
Br16 0.00116 -0.00521 0.01214
Br17 -0.00163 -0.01128 -0.00463
Br18 -0.00631 0.00078 -0.00213
Br19 0.00552 -0.00749 0.05101
Br20 -0.00491 -0.01857 -0.01125
Br21 -0.03868 -0.00032 -0.00651
Br22 -0.00383 0.00110 -0.01284
Br23 0.00015 -0.00238 -0.00859
Br24 0.00467 -0.00299 -0.00407
Sr1 -0.00251 0.00513 -0.00450
Sr2 -0.00124 -0.02366 -0.01238
Cs1 -0.00187 -0.00309 0.00006
Cs2 0.00144 0.00242 -0.00106
Cs3 0.00314 -0.00113 0.00643
Cs4 0.00107 -0.00137 -0.00127
Cs5 0.00310 0.00506 0.00473
Cs6 -0.00216 -0.00564 -0.00488
Cs7 -0.00098 -0.00032 0.00136
Cs8 -0.00232 0.00344 -0.00186
Hg1 -0.00012 0.00147 0.00403
Pb1 0.00251 -0.00019 0.00824
Pb2 0.01399 0.01956 -0.01256
Pb3 -0.01240 -0.03540 0.00180

Br14 moved by 0.00004 0.00530 0.01403
Mn1 0.00097 0.00035 0.00235
Mn2 0.00209 -0.00223 -0.00260
Br1 -0.00712 0.00633 -0.04845
Br2 -0.00100 0.00043 0.00239
Br3 0.00174 0.00000 -0.00052
Br4 -0.00691 -0.00462 -0.00192
Br5 0.00154 0.01169 0.00651
Br6 -0.00724 0.00432 0.00066
Br7 -0.00026 -0.00100 -0.00356
Br8 -0.00052 -0.00637 0.00350
Br9 0.00055 -0.00091 0.00376
Br10 0.00479 0.00316 0.00204
Br11 0.00618 0.01823 0.00834
Br12 0.00137 0.00212 -0.00195
Br13 -0.00240 -0.00088 0.00611
Br14 0.00021 -0.05069 -0.04130
Br15 0.03683 0.00012 0.00371
Br16 0.00430 0.00016 0.00841
Br17 -0.00121 -0.00271 0.00045
Br18 -0.00018 0.00022 0.00416
Br19 0.01022 -0.00481 0.04812
Br20 -0.00523 -0.02074 -0.01243
Br21 -0.03921 0.00017 -0.00735
Br22 -0.00843 0.00063 -0.00437
Br23 0.00000 -0.00040 -0.00547
Br24 0.00718 -0.00369 -0.00057
Sr1 -0.00346 0.00170 0.00031
Sr2 0.00151 0.01929 0.01090
Cs1 -0.00206 -0.00298 -0.00311
Cs2 0.00166 0.00359 0.00103
Cs3 0.00315 -0.00199 0.00518
Cs4 0.00138 0.00315 0.00229
Cs5 0.00313 0.00173 0.00617
Cs6 -0.00260 -0.00239 -0.00507
Cs7 -0.00088 -0.00212 0.00004
Cs8 -0.00231 0.00336 -0.00209
Hg1 -0.00025 0.00425 -0.00035
Pb1 0.00447 0.00486 0.00070
Pb2 0.01405 0.01605 -0.01540
Pb3 -0.01607 0.00260 0.02940

Br14 moved by -0.00004 -0.00530 -0.01403
Mn1 -0.00019 0.00145 -0.00219
Mn2 0.00167 0.00471 0.00390
Br1 -0.00714 0.00603 -0.04786
Br2 -0.00104 -0.00062 0.00045
Br3 0.00127 0.00042 -0.00181
Br4 -0.00428 -0.00378 -0.00614
Br5 0.00116 -0.01071 -0.01105
Br6 -0.00588 0.00248 0.00135
Br7 0.00036 -0.00043 -0.00506
Br8 -0.00060 -0.00394 0.00505
Br9 -0.00397 0.00037 -0.00257
Br10 0.00362 0.00142 0.00299
Br11 0.00625 0.01601 0.00851
Br12 0.00543 -0.00214 0.00107
Br13 0.00235 0.00124 0.00115
Br14 0.00209 0.06403 0.04454
Br15 0.04076 -0.00190 0.00969
Br16 0.00216 -0.00282 0.01225
Br17 -0.00162 -0.01083 -0.00433
Br18 -0.00685 -0.00026 -0.00234
Br19 0.00523 -0.00685 0.05225
Br20 -0.00472 -0.01854 -0.01143
Br21 -0.03874 0.00019 -0.00664
Br22 -0.00315 -0.00021 -0.01455
Br23 0.00018 -0.00313 -0.00936
Br24 0.00455 -0.00289 -0.00451
Sr1 -0.00296 0.00413 -0.00408
Sr2 -0.00095 -0.01889 -0.01176
Cs1 -0.00183 -0.00273 0.00056
Cs2 0.00144 0.00149 0.00086
Cs3 0.00315 -0.00093 0.00639
Cs4 0.00080 -0.00027 -0.00283
Cs5 0.00311 0.00444 0.00448
Cs6 -0.00240 -0.00417 -0.00718
Cs7 -0.00098 -0.00031 0.00121
Cs8 -0.00232 0.00319 -0.00147
Hg1 0.00009 0.00152 0.00505
Pb1 0.00200 0.00033 0.00948
Pb2 0.01394 0.01864 -0.01194
Pb3 -0.01202 -0.03575 -0.00214

Br15 moved by 0.01500 0.00000 0.00002
Mn1 0.01475 -0.00468 0.00813
Mn2 0.00189 0.00039 -0.00014
Br1 -0.00881 0.00321 -0.04281
Br2 -0.00111 0.00008 0.00168
Br3 0.00141 -0.00001 -0.00078
Br4 -0.00597 -0.00424 -0.00376
Br5 0.00134 0.00254 -0.00110
Br6 -0.00686 0.00355 0.00085
Br7 -0.00099 -0.00175 -0.00273
Br8 -0.00034 -0.00665 0.00368
Br9 0.00545 -0.00465 0.00694
Br10 0.00446 0.00237 0.00246
Br11 0.00905 0.01019 0.00654
Br12 0.00373 -0.00050 -0.00050
Br13 -0.00096 0.00029 0.00351
Br14 0.00156 0.00386 0.00035
Br15 -0.01016 0.01488 -0.01569
Br16 0.00295 -0.00153 0.01021
Br17 -0.00149 -0.00708 -0.00209
Br18 -0.00377 0.00007 0.00074
Br19 0.02317 -0.00273 0.04397
Br20 -0.00156 -0.01413 -0.00608
Br21 -0.03705 0.00039 -0.00716
Br22 -0.00551 0.00031 -0.00957
Br23 0.00028 -0.00001 -0.00583
Br24 0.00619 -0.00324 -0.00216
Sr1 -0.00311 0.00436 -0.00042
Sr2 0.00028 0.00043 -0.00009
Cs1 -0.00180 -0.00294 -0.00184
Cs2 0.00170 0.00301 0.00079
Cs3 0.00300 -0.00174 0.00660
Cs4 0.00083 0.00054 0.00053
Cs5 0.00515 0.00648 0.00643
Cs6 -0.00111 -0.00484 -0.00826
Cs7 -0.00108 -0.00069 0.00019
Cs8 -0.00247 0.00335 -0.00240
Hg1 -0.00236 0.00432 -0.00062
Pb1 0.00355 0.00013 0.00311
Pb2 0.01596 0.01848 -0.01505
Pb3 -0.01019 -0.02184 0.02240

Br15 moved by -0.01500 0.00000 -0.00002
Mn1 -0.01251 0.00590 -0.00710
Mn2 0.00187 0.00206 0.00142
Br1 -0.00548 0.00915 -0.05350
Br2 -0.00094 -0.00026 0.00115
Br3 0.00160 0.00043 -0.00155
Br4 -0.00523 -0.00417 -0.00430
Br5 0.00136 -0.00143 -0.00331
Br6 -0.00626 0.00326 0.00114
Br7 0.00111 0.00032 -0.00590
Br8 -0.00079 -0.00365 0.00487
Br9 -0.00885 0.00412 -0.00571
Br10 0.00395 0.00222 0.00256
Br11 0.00340 0.02397 0.01030
Br12 0.00307 0.00050 -0.00036
Br13 0.00092 0.00009 0.00376
Br14 0.00092 0.00920 0.00254
Br15 0.08636 -0.01636 0.02873
Br16 0.00353 -0.00109 0.01046
Br17 -0.00134 -0.00649 -0.00182
Br18 -0.00330 -0.00012 0.00107
Br19 -0.00742 -0.00886 0.05621
Br20 -0.00836 -0.02509 -0.01768
Br21 -0.04093 -0.00004 -0.00681
Br22 -0.00603 0.00008 -0.00944
Br23 -0.00010 -0.00353 -0.00899
Br24 0.00555 -0.00333 -0.00291
Sr1 -0.00331 0.00145 -0.00333
Sr2 0.00018 -0.00131 -0.00131
Cs1 -0.00209 -0.00276 -0.00071
Cs2 0.00140 0.00205 0.00114
Cs3 0.00332 -0.00117 0.00497
Cs4 0.00136 0.00235 -0.00107
Cs5 0.00105 -0.00043 0.00420
Cs6 -0.00391 -0.00164 -0.00403
Cs7 -0.00077 -0.00173 0.00106
Cs8 -0.00215 0.00320 -0.00117
Hg1 0.00220 0.00145 0.00533
Pb1 0.00292 0.00504 0.00706
Pb2 0.01202 0.01622 -0.01226
Pb3 -0.01836 -0.00961 0.00529

Br15 moved by 0.00007 0.01500 0.00000
Mn1 -0.00230 0.00468 -0.00191
Mn2 0.00186 0.00210 0.00038
Br1 -0.00708 0.00825 -0.05345
Br2 -0.00097 -0.00035 0.00130
Br3 0.00130 0.00065 -0.00179
Br4 -0.00562 -0.00435 -0.00382
Br5 0.00189 -0.00160 -0.00258
Br6 -0.00632 0.00328 0.00143
Br7 0.00083 0.00011 -0.00553
Br8 -0.00069 -0.00391 0.00462
Br9 -0.00571 0.00239 -0.00321
Br10 0.00409 0.00237 0.00323
Br11 0.00198 0.02377 0.00964
Br12 0.00312 0.00117 -0.00050
Br13 0.00026 0.00048 0.00293
Br14 -0.00065 0.00998 0.00122
Br15 0.05434 -0.02819 0.01790
Br16 0.00333 -0.00041 0.01034
Br17 -0.00138 -0.00627 -0.00217
Br18 -0.00347 0.00028 0.00105
Br19 0.00574 -0.00837 0.05225
Br20 -0.00339 -0.02010 -0.01043
Br21 -0.03886 0.00022 -0.00796
Br22 -0.00583 0.00037 -0.00944
Br23 0.00000 -0.00225 -0.00800
Br24 0.00595 -0.00346 -0.00225
Sr1 -0.00336 0.00099 -0.00327
Sr2 0.00019 -0.00232 -0.00106
Cs1 -0.00199 -0.00280 -0.00092
Cs2 0.00148 0.00190 0.00114
Cs3 0.00338 -0.00073 0.00522
Cs4 0.00057 0.00057 -0.00037
Cs5 0.00636 0.00904 0.00615
Cs6 -0.00393 -0.00112 -0.00380
Cs7 -0.00086 -0.00194 0.00118
Cs8 -0.00221 0.00338 -0.00151
Hg1 0.00105 0.00142 0.00446
Pb1 0.00327 0.00285 0.00495
Pb2 0.01295 0.01630 -0.01171
Pb3 -0.01934 -0.00838 0.00630

Br15 moved by -0.00007 -0.01500 0.00000
Mn1 0.00316 -0.00285 0.00211
Mn2 0.00190 0.00034 0.00090
Br1 -0.00717 0.00411 -0.04282
Br2 -0.00107 0.00017 0.00153
Br3 0.00171 -0.00024 -0.00054
Br4 -0.00557 -0.00405 -0.00424
Br5 0.00081 0.00272 -0.00184
Br6 -0.00681 0.00353 0.00057
Br7 -0.00072 -0.00154 -0.00310
Br8 -0.00044 -0.00641 0.00392
Br9 0.00232 -0.00292 0.00444
Br10 0.00433 0.00223 0.00178
Br11 0.01057 0.01033 0.00720
Br12 0.00368 -0.00117 -0.00036
Br13 -0.00034 -0.00011 0.00435
Br14 0.00306 0.00316 0.00165
Br15 0.02356 0.02674 -0.00438
Br16 0.00315 -0.00221 0.01032
Br17 -0.00145 -0.00730 -0.00173
Br18 -0.00359 -0.00033 0.00077
Br19 0.00967 -0.00330 0.04812
Br20 -0.00656 -0.01923 -0.01343
Br21 -0.03910 0.00014 -0.00603
Br22 -0.00571 0.00001 -0.00956
Br23 0.00018 -0.00129 -0.00682
Br24 0.00579 -0.00311 -0.00282
Sr1 -0.00305 0.00483 -0.00047
Sr2 0.00027 0.00144 -0.00035
Cs1 -0.00190 -0.00290 -0.00163
Cs2 0.00162 0.00316 0.00079
Cs3 0.00292 -0.00218 0.00635
Cs4 0.00161 0.00233 -0.00017
Cs5 -0.00033 -0.00320 0.00442
Cs6 -0.00112 -0.00538 -0.00848
Cs7 -0.00099 -0.00048 0.00006
Cs8 -0.00241 0.00317 -0.00205
Hg1 -0.00121 0.00436 0.00024
Pb1 0.00319 0.00235 0.00523
Pb2 0.01503 0.01840 -0.01561
Pb3 -0.00899 -0.02333 0.02167

Br15 moved by 0.00004 0.00530 0.01403
Mn1 0.00195 0.00057 0.00385
Mn2 0.00187 0.00028 -0.00099
Br1 -0.00710 0.00198 -0.04200
Br2 -0.00107 -0.00002 0.00205
Br3 0.00163 -0.00024 -0.00048
Br4 -0.00581 -0.00406 -0.00307
Br5 0.00190 0.00168 -0.00062
Br6 -0.00660 0.00365 0.00126
Br7 -0.00086 -0.00168 -0.00288
Br8 -0.00043 -0.00617 0.00399
Br9 0.00347 -0.00365 0.00549
Br10 0.00425 0.00242 0.00276
Br11 0.00507 0.01794 0.00689
Br12 0.00334 0.00017 -0.00070
Br13 -0.00072 -0.00053 0.00451
Br14 0.00022 0.00607 -0.00099
Br15 0.02363 -0.00024 -0.02297
Br16 0.00323 -0.00117 0.01010
Br17 -0.00145 -0.00706 -0.00222
Br18 -0.00365 0.00023 0.00074
Br19 0.00870 -0.00490 0.04735
Br20 -0.00087 -0.01506 -0.00687
Br21 -0.03913 -0.00062 -0.00657
Br22 -0.00577 0.00078 -0.00948
Br23 0.00020 -0.00024 -0.00586
Br24 0.00614 -0.00311 -0.00162
Sr1 -0.00318 0.00299 -0.00146
Sr2 0.00026 -0.00054 -0.00003
Cs1 -0.00188 -0.00296 -0.00205
Cs2 0.00162 0.00292 0.00081
Cs3 0.00369 -0.00199 0.00465
Cs4 0.00082 0.00118 0.00101
Cs5 0.00518 0.00661 0.00682
Cs6 -0.00494 -0.00091 -0.00107
Cs7 -0.00103 -0.00083 0.00064
Cs8 -0.00243 0.00333 -0.00265
Hg1 -0.00146 0.00422 -0.00055
Pb1 0.00362 0.00013 0.00280
Pb2 0.01548 0.01913 -0.01553
Pb3 -0.00789 -0.02032 0.02495

Br15 moved by -0.00004 -0.00530 -0.01403
Mn1 -0.00106 0.00118 -0.00367
Mn2 0.00189 0.00218 0.00226
Br1 -0.00714 0.01031 -0.05424
Br2 -0.00097 -0.00017 0.00079
Br3 0.00138 0.00066 -0.00186
Br4 -0.00538 -0.00434 -0.00498
Br5 0.00077 -0.00055 -0.00382
Br6 -0.00652 0.00316 0.00075
Br7 0.00098 0.00025 -0.00575
Br8 -0.00069 -0.00414 0.00456
Br9 -0.00688 0.00312 -0.00427
Br10 0.00417 0.00217 0.00227
Br11 0.00734 0.01634 0.00999
Br12 0.00346 -0.00016 -0.00017
Br13 0.00064 0.00090 0.00277
Br14 0.00226 0.00696 0.00389
Br15 0.05431 -0.00186 0.03603
Br16 0.00325 -0.00145 0.01056
Br17 -0.00138 -0.00651 -0.00169
Br18 -0.00342 -0.00028 0.00107
Br19 0.00670 -0.00678 0.05304
Br20 -0.00899 -0.02417 -0.01691
Br21 -0.03883 0.00097 -0.00743
Br22 -0.00578 -0.00038 -0.00953
Br23 -0.00003 -0.00329 -0.00897
Br24 0.00560 -0.00347 -0.00344
Sr1 -0.00325 0.00281 -0.00231
Sr2 0.00020 -0.00035 -0.00136
Cs1 -0.00201 -0.00275 -0.00049
Cs2 0.00148 0.00214 0.00112
Cs3 0.00261 -0.00092 0.00692
Cs4 0.00136 0.00171 -0.00154
Cs5 0.00100 -0.00053 0.00384
Cs6 -0.00024 -0.00542 -0.01096
Cs7 -0.00082 -0.00160 0.00061
Cs8 -0.00219 0.00322 -0.00092
Hg1 0.00132 0.00156 0.00525
Pb1 0.00284 0.00504 0.00737
Pb2 0.01252 0.01558 -0.01179
Pb3 -0.02053 -0.01116 0.00302

Br16 moved by 0.01500 0.00000 0.00002
Mn1 0.00037 -0.00016 -0.00047
Mn2 0.00244 0.00055 0.00158
Br1 -0.00728 0.00617 -0.04802
Br2 -0.00106 -0.00060 0.00096
Br3 0.00109 0.00024 -0.00137
Br4 -0.00535 -0.00389 -0.00453
Br5 0.00129 0.00109 -0.00188
Br6 -0.00722 0.00467 -0.00068
Br7 0.00045 -0.00071 -0.00457
Br8 0.00128 -0.00780 0.00105
Br9 -0.00128 -0.00046 0.00083
Br10 0.00775 0.00261 0.00142
Br11 0.00693 0.01934 0.00972
Br12 0.01206 -0.00076 0.00041
Br13 -0.00028 0.00008 0.00377
Br14 0.00149 0.00861 0.00180
Br15 0.03850 -0.00081 0.00664
Br16 -0.05080 -0.02391 0.03740
Br17 -0.00146 -0.00812 -0.00346
Br18 -0.00388 -0.00011 0.00109
Br19 0.00799 -0.00561 0.05011
Br20 -0.00495 -0.01948 -0.01184
Br21 -0.03871 0.00015 -0.00690
Br22 -0.00430 0.00121 -0.01115
Br23 0.00012 -0.00173 -0.00747
Br24 0.00583 -0.00313 -0.00274
Sr1 0.02644 0.01624 -0.01292
Sr2 0.00674 0.00659 -0.01352
Cs1 -0.00189 -0.00285 -0.00106
Cs2 0.00309 0.00462 0.00418
Cs3 0.00307 -0.00174 0.00590
Cs4 0.00080 0.00217 -0.00062
Cs5 0.00440 0.00101 0.00469
Cs6 -0.00245 -0.00348 -0.00602
Cs7 -0.00116 -0.00107 0.00016
Cs8 -0.00240 0.00325 -0.00141
Hg1 0.00000 0.00415 0.00314
Pb1 0.00243 0.00214 0.00561
Pb2 0.01402 0.01826 -0.01302
Pb3 -0.01414 -0.01675 0.01317

Br16 moved by -0.01500 0.00000 -0.00002
Mn1 0.00041 0.00196 0.00063
Mn2 0.00131 0.00189 -0.00029
Br1 -0.00699 0.00619 -0.04829
Br2 -0.00098 0.00041 0.00187
Br3 0.00192 0.00017 -0.00096
Br4 -0.00584 -0.00452 -0.00352
Br5 0.00141 0.00004 -0.00254
Br6 -0.00592 0.00214 0.00268
Br7 -0.00034 -0.00072 -0.00405
Br8 -0.00238 -0.00254 0.00744
Br9 -0.00210 -0.00009 0.00041
Br10 0.00070 0.00202 0.00354
Br11 0.00551 0.01493 0.00714
Br12 -0.00530 0.00073 -0.00120
Br13 0.00020 0.00029 0.00352
Br14 0.00099 0.00444 0.00110
Br15 0.03908 -0.00100 0.00673
Br16 0.05564 0.02066 -0.01628
Br17 -0.00136 -0.00547 -0.00047
Br18 -0.00319 0.00006 0.00071
Br19 0.00748 -0.00605 0.05023
Br20 -0.00500 -0.01981 -0.01200
Br21 -0.03924 0.00020 -0.00708
Br22 -0.00725 -0.00082 -0.00785
Br23 0.00005 -0.00179 -0.00735
Br24 0.00590 -0.00344 -0.00234
Sr1 -0.03123 -0.00962 0.00847
Sr2 -0.00632 -0.00765 0.01246
Cs1 -0.00200 -0.00286 -0.00149
Cs2 0.00001 0.00042 -0.00232
Cs3 0.00323 -0.00117 0.00568
Cs4 0.00139 0.00071 0.00008
Cs5 0.00184 0.00520 0.00597
Cs6 -0.00257 -0.00303 -0.00633
Cs7 -0.00069 -0.00136 0.00108
Cs8 -0.00222 0.00331 -0.00215
Hg1 -0.00016 0.00164 0.00155
Pb1 0.00403 0.00303 0.00457
Pb2 0.01397 0.01646 -0.01431
Pb3 -0.01403 -0.01498 0.01498

Br16 moved by 0.00007 0.01500 0.00000
Mn1 0.00049 -0.00097 -0.00067
Mn2 0.00255 0.00010 0.00228
Br1 -0.00735 0.00623 -0.04784
Br2 -0.00107 -0.00043 0.00114
Br3 0.00165 0.00005 -0.00073
Br4 -0.00520 -0.00367 -0.00486
Br5 0.00130 0.00176 -0.00197
Br6 -0.00614 0.00540 -0.00249
Br7 -0.00009 -0.00085 -0.00371
Br8 -0.00174 -0.00560 0.00559
Br9 -0.00167 0.00001 0.00070
Br10 0.00480 0.00296 0.00061
Br11 0.00746 0.01953 0.00966
Br12 0.00447 -0.00185 0.00006
Br13 -0.00004 0.00048 0.00380
Br14 0.00244 0.01042 0.00156
Br15 0.03857 0.00000 0.00650
Br16 -0.01921 -0.02942 0.02719
Br17 -0.00193 -0.00744 -0.00082
Br18 -0.00465 0.00067 -0.00098
Br19 0.00810 -0.00482 0.04991
Br20 -0.00495 -0.01903 -0.01182
Br21 -0.03878 0.00038 -0.00628
Br22 -0.00458 0.00118 -0.01110
Br23 0.00010 -0.00183 -0.00757
Br24 0.00541 -0.00276 -0.00333
Sr1 0.00809 0.00978 -0.00605
Sr2 0.00759 0.00811 -0.01396
Cs1 -0.00192 -0.00289 -0.00118
Cs2 0.00345 0.00526 0.00478
Cs3 0.00306 -0.00217 0.00604
Cs4 0.00199 0.00004 -0.00023
Cs5 0.00095 0.00897 0.00592
Cs6 -0.00247 -0.00382 -0.00587
Cs7 -0.00109 -0.00061 0.00008
Cs8 -0.00239 0.00362 -0.00155
Hg1 -0.00012 0.00292 0.00190
Pb1 0.00310 0.00132 0.00663
Pb2 0.01395 0.01781 -0.01451
Pb3 -0.01416 -0.01881 0.01316

Br16 moved by -0.00007 -0.01500 0.00000
Mn1 0.00029 0.00277 0.00082
Mn2 0.00121 0.00236 -0.00101
Br1 -0.00692 0.00613 -0.04846
Br2 -0.00097 0.00024 0.00170
Br3 0.00137 0.00037 -0.00160
Br4 -0.00600 -0.00473 -0.00320
Br5 0.00139 -0.00064 -0.00245
Br6 -0.00697 0.00144 0.00443
Br7 0.00019 -0.00058 -0.00491
Br8 0.00062 -0.00470 0.00295
Br9 -0.00171 -0.00054 0.00054
Br10 0.00360 0.00163 0.00441
Br11 0.00500 0.01473 0.00720
Br12 0.00233 0.00187 -0.00093
Br13 -0.00003 -0.00010 0.00348
Br14 0.00000 0.00257 0.00135
Br15 0.03901 -0.00180 0.00687
Br16 0.02589 0.02647 -0.00672
Br17 -0.00090 -0.00614 -0.00309
Br18 -0.00241 -0.00071 0.00279
Br19 0.00738 -0.00684 0.05043
Br20 -0.00501 -0.02026 -0.01202
Br21 -0.03917 -0.00003 -0.00769
Br22 -0.00696 -0.00079 -0.00791
Br23 0.00007 -0.00170 -0.00725
Br24 0.00633 -0.00381 -0.00173
Sr1 -0.01433 -0.00402 0.00223
Sr2 -0.00731 -0.00898 0.01289
Cs1 -0.00197 -0.00281 -0.00137
Cs2 -0.00039 -0.00020 -0.00295
Cs3 0.00324 -0.00074 0.00554
Cs4 0.00018 0.00282 -0.00030
Cs5 0.00512 -0.00243 0.00480
Cs6 -0.00254 -0.00269 -0.00649
Cs7 -0.00076 -0.00181 0.00117
Cs8 -0.00223 0.00294 -0.00202
Hg1 -0.00004 0.00285 0.00279
Pb1 0.00336 0.00386 0.00354
Pb2 0.01403 0.01692 -0.01283
Pb3 -0.01401 -0.01291 0.01502

Br16 moved by 0.00004 0.00530 0.01403
Mn1 0.00052 0.00046 0.00007
Mn2 0.00138 0.00217 -0.00068
Br1 -0.00724 0.00628 -0.04788
Br2 -0.00098 0.00044 0.00252
Br3 0.00174 0.00031 -0.00018
Br4 -0.00602 -0.00466 -0.00326
Br5 0.00140 0.00029 -0.00243
Br6 -0.00693 0.00101 0.00297
Br7 -0.00024 -0.00058 -0.00290
Br8 -0.00304 -0.00287 0.00737
Br9 -0.00186 0.00047 0.00041
Br10 0.00429 0.00124 0.00331
Br11 0.00697 0.01808 0.00806
Br12 0.00248 -0.00020 -0.00189
Br13 0.00013 0.00068 0.00349
Br14 0.00150 0.00622 0.00021
Br15 0.03860 -0.00057 0.00638
Br16 0.02076 0.00486 -0.03184
Br17 -0.00256 -0.00400 0.00228
Br18 -0.00226 -0.00151 0.00257
Br19 0.00801 -0.00542 0.04980
Br20 -0.00496 -0.01980 -0.01202
Br21 -0.03891 0.00028 -0.00670
Br22 -0.00724 -0.00103 -0.00746
Br23 0.00006 -0.00142 -0.00690
Br24 0.00632 -0.00385 -0.00174
Sr1 -0.00778 0.00130 0.00195
Sr2 -0.01081 -0.01061 0.02003
Cs1 -0.00198 -0.00307 -0.00193
Cs2 0.00522 0.00684 0.00932
Cs3 0.00322 -0.00130 0.00581
Cs4 0.00137 0.00118 0.00077
Cs5 0.00195 0.00594 0.00679
Cs6 -0.00252 -0.00303 -0.00624
Cs7 -0.00138 -0.00169 -0.00050
Cs8 -0.00226 0.00347 -0.00254
Hg1 -0.00025 0.00119 0.00089
Pb1 0.00343 0.00369 0.00322
Pb2 0.01402 0.01554 -0.01642
Pb3 -0.01414 -0.01635 0.01527

Br16 moved by -0.00004 -0.00530 -0.01403
Mn1 0.00026 0.00136 0.00010
Mn2 0.00238 0.00028 0.00194
Br1 -0.00702 0.00609 -0.04844
Br2 -0.00106 -0.00061 0.00031
Br3 0.00127 0.00010 -0.00215
Br4 -0.00517 -0.00374 -0.00479
Br5 0.00130 0.00083 -0.00199
Br6 -0.00618 0.00583 -0.00098
Br7 0.00034 -0.00085 -0.00573
Br8 0.00197 -0.00747 0.00112
Br9 -0.00152 -0.00102 0.00084
Br10 0.00411 0.00335 0.00173
Br11 0.00547 0.01617 0.00878
Br12 0.00431 0.00020 0.00100
Br13 -0.00021 -0.00032 0.00379
Br14 0.00097 0.00684 0.00268
Br15 0.03899 -0.00123 0.00699
Br16 -0.01350 -0.00679 0.05240
Br17 -0.00030 -0.00954 -0.00610
Br18 -0.00480 0.00145 -0.00075
Br19 0.00746 -0.00624 0.05054
Br20 -0.00499 -0.01949 -0.01183
Br21 -0.03905 0.00007 -0.00729
Br22 -0.00431 0.00142 -0.01154
Br23 0.00011 -0.00211 -0.00793
Br24 0.00542 -0.00273 -0.00332
Sr1 0.00127 0.00450 -0.00564
Sr2 0.01086 0.00922 -0.02092
Cs1 -0.00191 -0.00263 -0.00061
Cs2 -0.00236 -0.00203 -0.00787
Cs3 0.00308 -0.00161 0.00576
Cs4 0.00081 0.00169 -0.00131
Cs5 0.00425 0.00030 0.00386
Cs6 -0.00249 -0.00348 -0.00611
Cs7 -0.00048 -0.00073 0.00175
Cs8 -0.00236 0.00307 -0.00103
Hg1 0.00010 0.00460 0.00380
Pb1 0.00303 0.00149 0.00695
Pb2 0.01396 0.01915 -0.01091
Pb3 -0.01403 -0.01537 0.01288

Br17 moved by 0.01500 0.00000 0.00002
Mn1 -0.00017 0.00076 0.00013
Mn2 0.00189 0.00127 0.00066
Br1 -0.00701 0.00733 -0.04732
Br2 -0.00091 -0.00030 0.00124
Br3 0.00186 0.00076 0.00008
Br4 -0.00559 -0.00419 -0.00407
Br5 0.00136 0.00057 -0.00217
Br6 -0.00655 0.00342 0.00101
Br7 0.00033 -0.00149 -0.00512
Br8 -0.00039 -0.00507 0.00440
Br9 -0.00172 -0.00025 0.00061
Br10 0.00420 0.00228 0.00253
Br11 0.00649 0.01716 0.00830
Br12 0.00468 0.00091 0.00104
Br13 -0.00007 0.00012 0.00371
Br14 0.00127 0.00675 0.00159
Br15 0.03871 -0.00087 0.00663
Br16 0.00319 -0.00182 0.00932
Br17 -0.00977 -0.00699 -0.00323
Br18 -0.00254 -0.00182 0.00093
Br19 0.00776 -0.00579 0.05020
Br20 -0.00478 -0.01972 -0.01199
Br21 -0.03870 -0.00159 -0.00741
Br22 -0.00539 0.00143 -0.00977
Br23 0.00017 -0.00179 -0.00738
Br24 0.00604 -0.00336 -0.00245
Sr1 -0.00378 0.00323 -0.00208
Sr2 0.00106 0.00189 0.00057
Cs1 -0.00151 -0.00280 -0.00121
Cs2 0.00170 0.00253 0.00096
Cs3 0.00315 -0.00145 0.00579
Cs4 0.00097 0.00135 -0.00020
Cs5 0.00367 0.00292 0.00554
Cs6 -0.00234 -0.00327 -0.00616
Cs7 0.00127 -0.00122 0.00099
Cs8 -0.00243 0.00327 -0.00185
Hg1 -0.00052 0.00291 0.00224
Pb1 0.00238 0.00279 0.00471
Pb2 0.01604 0.01607 -0.01479
Pb3 -0.01402 -0.01592 0.01400

Br17 moved by -0.01500 0.00000 -0.00002
Mn1 0.00094 0.00104 0.00003
Mn2 0.00187 0.00120 0.00063
Br1 -0.00726 0.00506 -0.04898
Br2 -0.00113 0.00006 0.00155
Br3 0.00115 -0.00034 -0.00240
Br4 -0.00560 -0.00421 -0.00398
Br5 0.00134 0.00056 -0.00225
Br6 -0.00658 0.00339 0.00098
Br7 -0.00022 0.00008 -0.00348
Br8 -0.00073 -0.00524 0.00414
Br9 -0.00167 -0.00030 0.00064
Br10 0.00422 0.00232 0.00249
Br11 0.00594 0.01709 0.00854
Br12 0.00211 -0.00092 -0.00193
Br13 0.00000 0.00024 0.00357
Br14 0.00120 0.00631 0.00131
Br15 0.03887 -0.00093 0.00674
Br16 0.00329 -0.00080 0.01134
Br17 0.00675 -0.00658 -0.00070
Br18 -0.00451 0.00174 0.00089
Br19 0.00772 -0.00587 0.05014
Br20 -0.00517 -0.01956 -0.01186
Br21 -0.03924 0.00197 -0.00657
Br22 -0.00615 -0.00105 -0.00923
Br23 0.00000 -0.00174 -0.00743
Br24 0.00570 -0.00322 -0.00262
Sr1 -0.00263 0.00258 -0.00166
Sr2 -0.00056 -0.00260 -0.00188
Cs1 -0.00238 -0.00290 -0.00133
Cs2 0.00140 0.00253 0.00097
Cs3 0.00315 -0.00146 0.00579
Cs4 0.00121 0.00153 -0.00034
Cs5 0.00257 0.00324 0.00513
Cs6 -0.00267 -0.00324 -0.00619
Cs7 -0.00301 -0.00121 0.00030
Cs8 -0.00219 0.00328 -0.00171
Hg1 0.00036 0.00287 0.00245
Pb1 0.00407 0.00240 0.00545
Pb2 0.01197 0.01849 -0.01265
Pb3 -0.01415 -0.01580 0.01416

Br17 moved by 0.00007 0.01500 0.00000
Mn1 0.00124 -0.00054 0.00230
Mn2 0.00226 -0.00282 -0.00123
Br1 -0.00494 0.00782 -0.04900
Br2 -0.00088 0.01062 0.00964
Br3 0.00306 -0.00154 0.00034
Br4 -0.00432 -0.00274 -0.00521
Br5 0.00136 0.00155 -0.00187
Br6 -0.00580 0.00339 0.00214
Br7 -0.00215 -0.00302 -0.00260
Br8 -0.00062 -0.00452 0.00555
Br9 -0.00149 -0.00045 0.00092
Br10 0.00349 0.00207 0.00357
Br11 0.00615 0.01603 0.00782
Br12 0.00572 -0.00036 0.00200
Br13 -0.00022 0.00002 0.00400
Br14 0.00142 0.01102 0.00406
Br15 0.03849 -0.00039 0.00620
Br16 0.00191 -0.00195 0.01355
Br17 -0.00148 -0.07111 -0.03835
Br18 -0.00695 0.00373 -0.00057
Br19 0.00791 -0.00530 0.04967
Br20 -0.00507 -0.01776 -0.01160
Br21 -0.04157 0.00356 -0.00875
Br22 -0.00294 0.00418 -0.01159
Br23 0.00014 -0.00313 -0.00852
Br24 0.00461 -0.00184 -0.00367
Sr1 -0.00274 0.00483 -0.00403
Sr2 0.00202 0.02213 0.01140
Cs1 -0.00184 -0.00275 0.00066
Cs2 0.00146 0.00278 -0.00044
Cs3 0.00315 -0.00164 0.00593
Cs4 0.00110 0.00051 -0.00094
Cs5 0.00278 0.00559 0.00395
Cs6 -0.00250 -0.00516 -0.00562
Cs7 -0.00097 0.00155 0.00167
Cs8 -0.00232 0.00290 -0.00236
Hg1 -0.00004 0.00437 0.00072
Pb1 0.00215 -0.00044 0.00899
Pb2 0.01249 0.03685 -0.00168
Pb3 -0.01407 -0.01805 0.01297

Br17 moved by -0.00007 -0.01500 0.00000
Mn1 -0.00046 0.00236 -0.00212
Mn2 0.00150 0.00524 0.00249
Br1 -0.00930 0.00457 -0.04730
Br2 -0.00116 -0.01068 -0.00672
Br3 -0.00005 0.00194 -0.00270
Br4 -0.00687 -0.00566 -0.00284
Br5 0.00133 -0.00043 -0.00254
Br6 -0.00732 0.00342 -0.00013
Br7 0.00224 0.00156 -0.00604
Br8 -0.00050 -0.00580 0.00299
Br9 -0.00189 -0.00009 0.00032
Br10 0.00493 0.00252 0.00147
Br11 0.00629 0.01820 0.00904
Br12 0.00108 0.00039 -0.00286
Br13 0.00014 0.00035 0.00328
Br14 0.00105 0.00197 -0.00120
Br15 0.03909 -0.00142 0.00717
Br16 0.00457 -0.00065 0.00713
Br17 -0.00112 0.05789 0.03447
Br18 -0.00007 -0.00382 0.00238
Br19 0.00756 -0.00636 0.05066
Br20 -0.00488 -0.02153 -0.01224
Br21 -0.03644 -0.00312 -0.00526
Br22 -0.00864 -0.00384 -0.00740
Br23 0.00003 -0.00039 -0.00631
Br24 0.00713 -0.00474 -0.00139
Sr1 -0.00368 0.00098 0.00026
Sr2 -0.00169 -0.02456 -0.01381
Cs1 -0.00205 -0.00298 -0.00320
Cs2 0.00164 0.00230 0.00237
Cs3 0.00315 -0.00127 0.00564
Cs4 0.00107 0.00236 0.00041
Cs5 0.00345 0.00063 0.00661
Cs6 -0.00251 -0.00135 -0.00672
Cs7 -0.00089 -0.00398 -0.00042
Cs8 -0.00230 0.00366 -0.00121
Hg1 -0.00012 0.00141 0.00398
Pb1 0.00432 0.00562 0.00116
Pb2 0.01545 -0.00107 -0.02466
Pb3 -0.01410 -0.01365 0.01520

Br17 moved by 0.00004 0.00530 0.01403
Mn1 0.00097 0.00045 0.00239
Mn2 0.00228 -0.00255 -0.00215
Br1 -0.00466 0.00715 -0.05025
Br2 -0.00087 0.01095 0.01014
Br3 0.00386 -0.00043 0.00213
Br4 -0.00464 -0.00316 -0.00478
Br5 0.00135 0.00113 -0.00126
Br6 -0.00567 0.00329 0.00262
Br7 -0.00239 -0.00172 -0.00176
Br8 -0.00065 -0.00394 0.00624
Br9 -0.00143 -0.00051 0.00127
Br10 0.00342 0.00212 0.00425
Br11 0.00597 0.01577 0.00779
Br12 0.00622 0.00076 0.00217
Br13 -0.00038 -0.00013 0.00442
Br14 0.00141 0.01062 0.00380
Br15 0.03856 -0.00093 0.00633
Br16 0.00138 -0.00048 0.01522
Br17 -0.00254 -0.06380 -0.04533
Br18 -0.00600 0.00246 -0.00121
Br19 0.00773 -0.00570 0.04989
Br20 -0.00501 -0.01872 -0.01204
Br21 -0.04092 0.00114 -0.01000
Br22 -0.00422 0.00182 -0.01151
Br23 0.00014 -0.00309 -0.00826
Br24 0.00478 -0.00211 -0.00329
Sr1 -0.00239 0.00441 -0.00503
Sr2 0.00173 0.01759 0.01083
Cs1 -0.00185 -0.00181 -0.00121
Cs2 0.00142 0.00242 -0.00097
Cs3 0.00314 -0.00141 0.00552
Cs4 0.00110 0.00048 -0.00081
Cs5 0.00300 0.00402 0.00641
Cs6 -0.00250 -0.00456 -0.00536
Cs7 -0.00072 0.00047 0.00325
Cs8 -0.00233 0.00271 -0.00230
Hg1 -0.00027 0.00446 -0.00020
Pb1 0.00285 0.00078 0.00838
Pb2 0.01211 0.03718 0.00235
Pb3 -0.01403 -0.01716 0.01228

Br17 moved by -0.00004 -0.00530 -0.01403
Mn1 -0.00020 0.00135 -0.00224
Mn2 0.00148 0.00495 0.00342
Br1 -0.00959 0.00520 -0.04608
Br2 -0.00117 -0.01099 -0.00719
Br3 -0.00081 0.00085 -0.00440
Br4 -0.00654 -0.00523 -0.00329
Br5 0.00134 -0.00001 -0.00316
Br6 -0.00745 0.00352 -0.00062
Br7 0.00246 0.00030 -0.00683
Br8 -0.00047 -0.00637 0.00231
Br9 -0.00195 -0.00004 -0.00003
Br10 0.00500 0.00247 0.00078
Br11 0.00647 0.01847 0.00907
Br12 0.00055 -0.00077 -0.00304
Br13 0.00030 0.00049 0.00286
Br14 0.00106 0.00239 -0.00093
Br15 0.03902 -0.00088 0.00704
Br16 0.00513 -0.00217 0.00537
Br17 -0.00012 0.04995 0.04108
Br18 -0.00107 -0.00248 0.00303
Br19 0.00774 -0.00597 0.05045
Br20 -0.00494 -0.02057 -0.01180
Br21 -0.03704 -0.00082 -0.00402
Br22 -0.00731 -0.00139 -0.00750
Br23 0.00003 -0.00044 -0.00658
Br24 0.00695 -0.00446 -0.00179
Sr1 -0.00404 0.00139 0.00126
Sr2 -0.00137 -0.01973 -0.01278
Cs1 -0.00204 -0.00390 -0.00130
Cs2 0.00169 0.00265 0.00289
Cs3 0.00316 -0.00151 0.00605
Cs4 0.00107 0.00240 0.00027
Cs5 0.00323 0.00220 0.00414
Cs6 -0.00251 -0.00196 -0.00698
Cs7 -0.00114 -0.00289 -0.00200
Cs8 -0.00229 0.00384 -0.00127
Hg1 0.00011 0.00135 0.00491
Pb1 0.00359 0.00438 0.00181
Pb2 0.01580 -0.00106 -0.02880
Pb3 -0.01415 -0.01454 0.01588

Br18 moved by 0.01500 0.00000 0.00002
Mn1 0.00048 0.00182 0.00070
Mn2 -0.00001 0.00216 -0.00090
Br1 -0.00740 0.00600 -0.04817
Br2 -0.00084 -0.00126 0.00077
Br3 0.00117 0.00039 -0.00137
Br4 -0.00691 -0.00422 -0.00383
Br5 0.00151 0.00155 -0.00121
Br6 -0.00642 0.00308 0.00147
Br7 0.00028 -0.00061 -0.00443
Br8 -0.00064 -0.00509 0.00454
Br9 -0.00133 -0.00024 0.00101
Br10 0.00396 0.00169 0.00344
Br11 0.00615 0.01678 0.00832
Br12 0.00879 0.00064 -0.00132
Br13 -0.00034 0.00021 0.00391
Br14 0.00262 0.00929 0.00395
Br15 0.03856 -0.00083 0.00654
Br16 0.00290 -0.00243 0.01211
Br17 -0.00043 -0.01022 -0.00328
Br18 -0.05331 0.01738 -0.02373
Br19 0.00792 -0.00578 0.05009
Br20 -0.00493 -0.02180 -0.01307
Br21 -0.03869 -0.00011 -0.00700
Br22 0.00270 0.00169 -0.01143
Br23 0.00019 -0.00008 -0.00596
Br24 0.01124 -0.00649 0.00236
Sr1 -0.00237 0.00370 -0.00295
Sr2 0.02541 -0.00887 0.01192
Cs1 -0.00223 -0.00306 -0.00048
Cs2 0.00144 0.00253 0.00047
Cs3 0.00331 -0.00162 0.00525
Cs4 0.00223 -0.00024 -0.00215
Cs5 0.00300 0.00351 0.00503
Cs6 -0.00294 -0.00425 -0.00544
Cs7 0.00054 0.00135 0.00167
Cs8 -0.00215 0.00382 -0.00189
Hg1 -0.00006 0.00199 0.00171
Pb1 0.00649 -0.00383 0.01294
Pb2 0.01413 0.01908 -0.01214
Pb3 -0.01400 -0.01768 0.01254

Br18 moved by -0.01500 0.00000 -0.00002
Mn1 0.00030 -0.00002 -0.00054
Mn2 0.00377 0.00029 0.00217
Br1 -0.00686 0.00636 -0.04814
Br2 -0.00120 0.00108 0.00207
Br3 0.00184 0.00002 -0.00096
Br4 -0.00431 -0.00418 -0.00421
Br5 0.00118 -0.00042 -0.00321
Br6 -0.00671 0.00373 0.00053
Br7 -0.00017 -0.00082 -0.00419
Br8 -0.00049 -0.00523 0.00399
Br9 -0.00205 -0.00030 0.00024
Br10 0.00446 0.00290 0.00158
Br11 0.00628 0.01747 0.00853
Br12 -0.00200 -0.00058 0.00037
Br13 0.00026 0.00015 0.00337
Br14 -0.00016 0.00373 -0.00108
Br15 0.03903 -0.00097 0.00683
Br16 0.00360 -0.00019 0.00855
Br17 -0.00240 -0.00332 -0.00061
Br18 0.04774 -0.01786 0.02614
Br19 0.00756 -0.00588 0.05025
Br20 -0.00503 -0.01750 -0.01078
Br21 -0.03926 0.00047 -0.00699
Br22 -0.01427 -0.00135 -0.00749
Br23 -0.00003 -0.00345 -0.00886
Br24 0.00050 -0.00009 -0.00743
Sr1 -0.00405 0.00211 -0.00079
Sr2 -0.02649 0.00857 -0.01418
Cs1 -0.00167 -0.00265 -0.00207
Cs2 0.00166 0.00254 0.00146
Cs3 0.00300 -0.00129 0.00633
Cs4 -0.00005 0.00310 0.00157
Cs5 0.00324 0.00264 0.00562
Cs6 -0.00208 -0.00226 -0.00691
Cs7 -0.00238 -0.00371 -0.00042
Cs8 -0.00247 0.00273 -0.00168
Hg1 -0.00010 0.00379 0.00299
Pb1 0.00011 0.00880 -0.00247
Pb2 0.01386 0.01562 -0.01520
Pb3 -0.01417 -0.01403 0.01562

Br18 moved by 0.00007 0.01500 0.00000
Mn1 0.00028 -0.00123 -0.00050
Mn2 0.00345 -0.00020 0.00238
Br1 -0.00696 0.00709 -0.04832
Br2 -0.00118 0.00148 0.00213
Br3 0.00177 0.00006 -0.00065
Br4 -0.00469 -0.00394 -0.00478
Br5 0.00124 0.00009 -0.00285
Br6 -0.00687 0.00391 0.00030
Br7 -0.00001 -0.00071 -0.00367
Br8 -0.00053 -0.00538 0.00403
Br9 -0.00169 -0.00042 0.00091
Br10 0.00458 0.00307 0.00135
Br11 0.00625 0.01794 0.00829
Br12 0.00418 0.00109 -0.00309
Br13 -0.00003 0.00001 0.00383
Br14 0.00203 0.00571 0.00202
Br15 0.03888 -0.00059 0.00684
Br16 0.00315 -0.00063 0.00849
Br17 -0.00322 -0.00299 -0.00074
Br18 0.01359 -0.02672 0.01749
Br19 0.00766 -0.00561 0.05023
Br20 -0.00624 -0.01601 -0.01152
Br21 -0.03934 0.00121 -0.00715
Br22 -0.00747 -0.00216 -0.00789
Br23 0.00075 -0.00392 -0.00710
Br24 0.00092 0.00002 -0.00736
Sr1 -0.00354 0.00187 -0.00004
Sr2 -0.00614 0.00346 -0.00424
Cs1 -0.00163 -0.00215 -0.00201
Cs2 0.00161 0.00267 0.00125
Cs3 0.00305 -0.00123 0.00624
Cs4 -0.00004 0.00402 0.00216
Cs5 0.00317 0.00231 0.00582
Cs6 -0.00306 -0.00441 -0.00628
Cs7 0.00096 0.00338 0.00103
Cs8 -0.00246 0.00245 -0.00166
Hg1 -0.00007 0.00383 0.00205
Pb1 -0.00213 0.01357 -0.00564
Pb2 0.01380 0.01457 -0.01541
Pb3 -0.01407 -0.01553 0.01405

Br18 moved by -0.00007 -0.01500 0.00000
Mn1 0.00050 0.00304 0.00067
Mn2 0.00031 0.00264 -0.00110
Br1 -0.00732 0.00527 -0.04799
Br2 -0.00086 -0.00165 0.00071
Br3 0.00124 0.00035 -0.00168
Br4 -0.00650 -0.00446 -0.00327
Br5 0.00146 0.00104 -0.00158
Br6 -0.00626 0.00291 0.00170
Br7 0.00012 -0.00072 -0.00494
Br8 -0.00059 -0.00494 0.00452
Br9 -0.00169 -0.00013 0.00034
Br10 0.00384 0.00153 0.00367
Br11 0.00619 0.01630 0.00856
Br12 0.00264 -0.00109 0.00222
Br13 -0.00005 0.00035 0.00345
Br14 0.00044 0.00734 0.00087
Br15 0.03870 -0.00120 0.00653
Br16 0.00332 -0.00200 0.01217
Br17 0.00034 -0.01053 -0.00316
Br18 -0.02115 0.02659 -0.01606
Br19 0.00781 -0.00605 0.05011
Br20 -0.00366 -0.02338 -0.01232
Br21 -0.03861 -0.00086 -0.00684
Br22 -0.00404 0.00256 -0.01113
Br23 -0.00058 0.00040 -0.00772
Br24 0.01082 -0.00660 0.00230
Sr1 -0.00288 0.00395 -0.00371
Sr2 0.00658 -0.00439 0.00283
Cs1 -0.00227 -0.00354 -0.00053
Cs2 0.00149 0.00240 0.00067
Cs3 0.00325 -0.00168 0.00534
Cs4 0.00225 -0.00116 -0.00278
Cs5 0.00307 0.00385 0.00485
Cs6 -0.00195 -0.00212 -0.00607
Cs7 -0.00266 -0.00548 0.00028
Cs8 -0.00216 0.00410 -0.00191
Hg1 -0.00010 0.00196 0.00264
Pb1 0.00885 -0.00851 0.01623
Pb2 0.01418 0.02012 -0.01194
Pb3 -0.01410 -0.01620 0.01410

Br18 moved by 0.00004 0.00530 0.01403
Mn1 0.00044 0.00094 0.00072
Mn2 0.00042 0.00231 -0.00143
Br1 -0.00706 0.00638 -0.04843
Br2 -0.00088 -0.00092 0.00109
Br3 0.00135 0.00047 -0.00104
Br4 -0.00663 -0.00476 -0.00322
Br5 0.00148 0.00172 -0.00090
Br6 -0.00626 0.00290 0.00177
Br7 0.00017 -0.00053 -0.00418
Br8 -0.00061 -0.00513 0.00499
Br9 -0.00138 -0.00011 0.00179
Br10 0.00383 0.00152 0.00369
Br11 0.00620 0.01681 0.00818
Br12 0.00275 -0.00210 0.00147
Br13 -0.00022 0.00033 0.00465
Br14 0.00298 0.00905 0.00382
Br15 0.03867 -0.00066 0.00653
Br16 0.00338 -0.00282 0.01201
Br17 -0.00202 -0.00685 -0.00313
Br18 -0.02094 0.00654 -0.02897
Br19 0.00771 -0.00537 0.05012
Br20 -0.00587 -0.01963 -0.01426
Br21 -0.03914 0.00042 -0.00729
Br22 -0.00452 0.00094 -0.01154
Br23 0.00122 -0.00023 -0.00425
Br24 0.01080 -0.00638 0.00240
Sr1 -0.00279 0.00431 -0.00350
Sr2 0.00687 -0.00228 0.00451
Cs1 -0.00147 -0.00345 -0.00235
Cs2 0.00147 0.00256 0.00013
Cs3 0.00327 -0.00166 0.00490
Cs4 -0.00040 0.00340 0.00388
Cs5 0.00308 0.00345 0.00531
Cs6 -0.00291 -0.00363 -0.00489
Cs7 0.00049 0.00195 0.00224
Cs8 -0.00219 0.00379 -0.00187
Hg1 -0.00006 0.00163 0.00057
Pb1 0.00868 -0.00438 0.01757
Pb2 0.01401 0.01758 -0.01294
Pb3 -0.01394 -0.01812 0.01188

Br18 moved by -0.00004 -0.00530 -0.01403
Mn1 0.00034 0.00087 -0.00057
Mn2 0.00334 0.00015 0.00272
Br1 -0.00721 0.00598 -0.04788
Br2 -0.00116 0.00074 0.00174
Br3 0.00166 -0.00006 -0.00130
Br4 -0.00455 -0.00364 -0.00483
Br5 0.00122 -0.00060 -0.00352
Br6 -0.00687 0.00391 0.00022
Br7 -0.00006 -0.00090 -0.00445
Br8 -0.00051 -0.00519 0.00355
Br9 -0.00200 -0.00043 -0.00055
Br10 0.00459 0.00307 0.00132
Br11 0.00623 0.01743 0.00867
Br12 0.00408 0.00212 -0.00233
Br13 0.00015 0.00004 0.00262
Br14 -0.00054 0.00397 -0.00095
Br15 0.03891 -0.00114 0.00685
Br16 0.00309 0.00022 0.00865
Br17 -0.00081 -0.00674 -0.00079
Br18 0.01343 -0.00621 0.03081
Br19 0.00777 -0.00630 0.05023
Br20 -0.00408 -0.01967 -0.00959
Br21 -0.03881 -0.00007 -0.00669
Br22 -0.00700 -0.00054 -0.00747
Br23 -0.00100 -0.00328 -0.01049
Br24 0.00094 -0.00019 -0.00746
Sr1 -0.00364 0.00151 -0.00026
Sr2 -0.00645 0.00144 -0.00587
Cs1 -0.00242 -0.00225 -0.00019
Cs2 0.00163 0.00250 0.00180
Cs3 0.00304 -0.00125 0.00668
Cs4 0.00271 -0.00071 -0.00472
Cs5 0.00316 0.00271 0.00535
Cs6 -0.00211 -0.00289 -0.00746
Cs7 -0.00230 -0.00428 -0.00100
Cs8 -0.00243 0.00276 -0.00169
Hg1 -0.00010 0.00414 0.00414
Pb1 -0.00198 0.00923 -0.00719
Pb2 0.01397 0.01714 -0.01438
Pb3 -0.01424 -0.01358 0.01628

Br19 moved by 0.01500 0.00000 0.00002
Mn1 0.00437 0.00460 -0.00625
Mn2 0.00181 0.00225 0.00142
Br1 -0.00617 0.00656 -0.04890
Br2 -0.00100 -0.00007 0.00124
Br3 0.00055 0.00112 -0.00261
Br4 -0.00522 -0.00425 -0.00440
Br5 0.00217 -0.00176 -0.00456
Br6 -0.00621 0.00338 0.00125
Br7 0.00028 -0.00045 -0.00480
Br8 -0.00040 -0.00360 0.00497
Br9 -0.00142 0.00029 -0.00007
Br10 0.00397 0.00225 0.00274
Br11 0.00779 0.02376 0.00855
Br12 0.00307 0.00032 -0.00041
Br13 0.00896 0.00547 -0.00397
Br14 0.00133 0.00874 0.00329
Br15 0.05394 -0.00295 0.00852
Br16 0.00349 -0.00095 0.01049
Br17 -0.00140 -0.00661 -0.00203
Br18 -0.00335 -0.00010 0.00090
Br19 -0.03969 -0.02417 0.07260
Br20 -0.00468 -0.02326 -0.01630
Br21 -0.04061 0.00018 -0.00705
Br22 -0.00593 0.00007 -0.00945
Br23 0.00021 -0.00366 -0.00895
Br24 0.00548 -0.00324 -0.00279
Sr1 -0.00310 0.00142 -0.00341
Sr2 0.00019 -0.00128 -0.00108
Cs1 -0.00185 -0.00266 -0.00060
Cs2 0.00161 0.00194 0.00100
Cs3 0.00448 0.00020 0.00870
Cs4 0.00186 0.00014 -0.00115
Cs5 0.00315 0.00312 0.00489
Cs6 -0.00273 -0.00296 -0.00632
Cs7 -0.00091 -0.00152 0.00120
Cs8 -0.00230 0.00304 -0.00142
Hg1 -0.00202 0.00110 0.00570
Pb1 0.00326 0.00467 0.00664
Pb2 0.01392 0.01620 -0.01194
Pb3 0.00310 -0.00735 0.00434

Br19 moved by -0.01500 0.00000 -0.00002
Mn1 -0.00385 -0.00307 0.00701
Mn2 0.00195 0.00021 -0.00013
Br1 -0.00808 0.00581 -0.04742
Br2 -0.00104 -0.00011 0.00159
Br3 0.00244 -0.00069 0.00025
Br4 -0.00597 -0.00415 -0.00366
Br5 0.00054 0.00284 0.00009
Br6 -0.00692 0.00343 0.00075
Br7 -0.00017 -0.00098 -0.00383
Br8 -0.00071 -0.00668 0.00358
Br9 -0.00198 -0.00083 0.00132
Br10 0.00444 0.00234 0.00228
Br11 0.00467 0.01047 0.00831
Br12 0.00373 -0.00031 -0.00045
Br13 -0.00889 -0.00501 0.01112
Br14 0.00114 0.00434 -0.00037
Br15 0.02338 0.00112 0.00495
Br16 0.00299 -0.00167 0.01018
Br17 -0.00143 -0.00696 -0.00188
Br18 -0.00371 0.00005 0.00091
Br19 0.05441 0.01219 0.02790
Br20 -0.00525 -0.01606 -0.00759
Br21 -0.03740 0.00020 -0.00700
Br22 -0.00561 0.00032 -0.00955
Br23 -0.00003 0.00010 -0.00589
Br24 0.00626 -0.00334 -0.00227
Sr1 -0.00332 0.00438 -0.00035
Sr2 0.00027 0.00039 -0.00033
Cs1 -0.00204 -0.00304 -0.00194
Cs2 0.00149 0.00312 0.00093
Cs3 0.00182 -0.00313 0.00279
Cs4 0.00030 0.00280 0.00062
Cs5 0.00312 0.00301 0.00576
Cs6 -0.00228 -0.00355 -0.00603
Cs7 -0.00095 -0.00091 0.00005
Cs8 -0.00232 0.00350 -0.00214
Hg1 0.00182 0.00464 -0.00095
Pb1 0.00320 0.00053 0.00354
Pb2 0.01409 0.01848 -0.01535
Pb3 -0.03012 -0.02382 0.02323

Br19 moved by 0.00007 0.01500 0.00000
Mn1 0.00441 0.00631 -0.00685
Mn2 0.00174 0.00177 0.00047
Br1 -0.00665 0.00615 -0.04860
Br2 -0.00103 -0.00023 0.00126
Br3 0.00049 0.00109 -0.00249
Br4 -0.00570 -0.00433 -0.00373
Br5 0.00036 -0.00108 -0.00200
Br6 -0.00637 0.00344 0.00133
Br7 0.00039 -0.00028 -0.00501
Br8 -0.00050 -0.00405 0.00442
Br9 -0.00068 0.00120 -0.00170
Br10 0.00407 0.00241 0.00291
Br11 0.01027 0.02634 0.00751
Br12 0.00325 0.00100 -0.00045
Br13 0.00375 0.00266 -0.00021
Br14 0.00239 0.00818 0.00192
Br15 0.04195 -0.00346 0.00866
Br16 0.00346 -0.00030 0.01039
Br17 -0.00137 -0.00625 -0.00201
Br18 -0.00348 0.00019 0.00133
Br19 -0.01057 -0.03273 0.06443
Br20 -0.00580 -0.02028 -0.01019
Br21 -0.04192 0.00216 -0.01213
Br22 -0.00581 0.00022 -0.00941
Br23 0.00011 -0.00229 -0.00792
Br24 0.00594 -0.00344 -0.00235
Sr1 -0.00311 0.00074 -0.00325
Sr2 0.00028 -0.00196 -0.00112
Cs1 -0.00195 -0.00265 -0.00088
Cs2 0.00155 0.00185 0.00114
Cs3 0.00430 -0.00002 0.00806
Cs4 -0.00093 0.00640 -0.00034
Cs5 0.00354 0.00255 0.00507
Cs6 -0.00258 -0.00267 -0.00654
Cs7 -0.00093 -0.00181 0.00121
Cs8 -0.00234 0.00324 -0.00161
Hg1 -0.00062 0.00142 0.00473
Pb1 0.00318 0.00301 0.00480
Pb2 0.01487 0.01594 -0.01154
Pb3 -0.00795 -0.01047 0.01070

Br19 moved by -0.00007 -0.01500 0.00000
Mn1 -0.00379 -0.00447 0.00725
Mn2 0.00202 0.00067 0.00081
Br1 -0.00761 0.00621 -0.04771
Br2 -0.00102 0.00005 0.00158
Br3 0.00252 -0.00067 0.00016
Br4 -0.00549 -0.00408 -0.00432
Br5 0.00233 0.00221 -0.00242
Br6 -0.00676 0.00337 0.00067
Br7 -0.00028 -0.00115 -0.00361
Br8 -0.00062 -0.00627 0.00412
Br9 -0.00268 -0.00171 0.00288
Br10 0.00435 0.00218 0.00210
Br11 0.00205 0.00769 0.00940
Br12 0.00355 -0.00099 -0.00041
Br13 -0.00384 -0.00229 0.00750
Br14 0.00013 0.00489 0.00097
Br15 0.03568 0.00166 0.00472
Br16 0.00302 -0.00232 0.01028
Br17 -0.00146 -0.00732 -0.00189
Br18 -0.00358 -0.00025 0.00049
Br19 0.02625 0.02091 0.03569
Br20 -0.00415 -0.01904 -0.01367
Br21 -0.03602 -0.00180 -0.00184
Br22 -0.00574 0.00016 -0.00959
Br23 0.00007 -0.00125 -0.00691
Br24 0.00580 -0.00314 -0.00272
Sr1 -0.00331 0.00508 -0.00049
Sr2 0.00018 0.00108 -0.00029
Cs1 -0.00194 -0.00305 -0.00167
Cs2 0.00156 0.00321 0.00079
Cs3 0.00199 -0.00286 0.00350
Cs4 0.00297 -0.00320 -0.00017
Cs5 0.00273 0.00356 0.00559
Cs6 -0.00243 -0.00383 -0.00580
Cs7 -0.00093 -0.00061 0.00003
Cs8 -0.00228 0.00331 -0.00195
Hg1 0.00046 0.00436 -0.00003
Pb1 0.00328 0.00219 0.00537
Pb2 0.01312 0.01876 -0.01578
Pb3 -0.02013 -0.02127 0.01739

Br19 moved by 0.00004 0.00530 0.01403
Mn1 -0.00779 -0.00543 0.01557
Mn2 0.00173 -0.00001 -0.00063
Br1 -0.00760 0.00589 -0.04787
Br2 -0.00102 0.00037 0.00203
Br3 0.00251 -0.00067 0.00017
Br4 -0.00598 -0.00405 -0.00288
Br5 -0.00047 0.00145 -0.00005
Br6 -0.00655 0.00394 0.00102
Br7 -0.00027 -0.00113 -0.00364
Br8 -0.00059 -0.00573 0.00408
Br9 -0.00259 -0.00212 0.00247
Br10 0.00428 0.00254 0.00251
Br11 0.00652 0.01634 0.00643
Br12 0.00341 0.00005 -0.00062
Br13 -0.00340 -0.00232 0.00694
Br14 0.00244 0.00632 -0.00015
Br15 0.03421 0.00014 0.00380
Br16 0.00326 -0.00119 0.01007
Br17 -0.00138 -0.00706 -0.00208
Br18 -0.00359 0.00011 0.00097
Br19 0.02253 -0.00174 0.00914
Br20 -0.00741 -0.01386 -0.00342
Br21 -0.03515 -0.00388 -0.00096
Br22 -0.00563 0.00039 -0.00940
Br23 0.00003 -0.00059 -0.00584
Br24 0.00610 -0.00316 -0.00166
Sr1 -0.00327 0.00286 -0.00099
Sr2 0.00036 -0.00044 -0.00045
Cs1 -0.00197 -0.00274 -0.00204
Cs2 0.00157 0.00284 0.00092
Cs3 0.00663 0.00064 0.01345
Cs4 0.00024 0.00352 0.00097
Cs5 0.00330 0.00299 0.00641
Cs6 -0.00290 -0.00377 -0.00701
Cs7 -0.00088 -0.00094 0.00048
Cs8 -0.00228 0.00325 -0.00244
Hg1 0.00033 0.00416 -0.00009
Pb1 0.00318 0.00004 0.00225
Pb2 0.01290 0.01881 -0.01614
Pb3 -0.01481 -0.01582 0.01869

Br19 moved by -0.00004 -0.00530 -0.01403
Mn1 0.00803 0.00674 -0.01483
Mn2 0.00204 0.00247 0.00190
Br1 -0.00666 0.00648 -0.04845
Br2 -0.00102 -0.00055 0.00081
Br3 0.00051 0.00108 -0.00249
Br4 -0.00522 -0.00436 -0.00518
Br5 0.00324 -0.00033 -0.00442
Br6 -0.00657 0.00286 0.00098
Br7 0.00038 -0.00030 -0.00498
Br8 -0.00054 -0.00459 0.00446
Br9 -0.00078 0.00162 -0.00124
Br10 0.00414 0.00205 0.00252
Br11 0.00593 0.01795 0.01043
Br12 0.00339 -0.00005 -0.00025
Br13 0.00327 0.00265 0.00040
Br14 0.00003 0.00673 0.00304
Br15 0.04339 -0.00195 0.00954
Br16 0.00322 -0.00143 0.01059
Br17 -0.00145 -0.00651 -0.00183
Br18 -0.00347 -0.00016 0.00083
Br19 -0.00627 -0.00940 0.09090
Br20 -0.00262 -0.02532 -0.02022
Br21 -0.04276 0.00417 -0.01296
Br22 -0.00591 0.00000 -0.00961
Br23 0.00014 -0.00292 -0.00897
Br24 0.00565 -0.00342 -0.00341
Sr1 -0.00315 0.00296 -0.00277
Sr2 0.00010 -0.00044 -0.00094
Cs1 -0.00192 -0.00297 -0.00051
Cs2 0.00153 0.00223 0.00101
Cs3 -0.00055 -0.00368 -0.00231
Cs4 0.00191 -0.00060 -0.00151
Cs5 0.00294 0.00316 0.00424
Cs6 -0.00211 -0.00273 -0.00534
Cs7 -0.00098 -0.00149 0.00077
Cs8 -0.00234 0.00330 -0.00112
Hg1 -0.00048 0.00162 0.00476
Pb1 0.00327 0.00511 0.00791
Pb2 0.01507 0.01590 -0.01119
Pb3 -0.01338 -0.01591 0.00944

Br20 moved by 0.01500 0.00000 0.00002
Mn1 0.00250 0.00229 0.00079
Mn2 0.00158 0.00124 0.00052
Br1 -0.00560 0.01005 -0.04934
Br2 -0.00094 -0.00010 0.00144
Br3 0.00172 0.00015 -0.00111
Br4 -0.00575 -0.00468 -0.00404
Br5 0.00149 0.00062 -0.00212
Br6 -0.00656 0.00341 0.00102
Br7 0.00014 -0.00065 -0.00440
Br8 -0.00055 -0.00522 0.00427
Br9 -0.00148 -0.00036 0.00082
Br10 0.00420 0.00225 0.00256
Br11 0.00610 0.01718 0.00848
Br12 0.00335 0.00003 -0.00045
Br13 -0.00006 0.00017 0.00367
Br14 0.00154 0.00646 0.00119
Br15 0.04218 0.00065 0.01040
Br16 0.00326 -0.00128 0.01033
Br17 -0.00122 -0.00688 -0.00195
Br18 -0.00348 -0.00131 0.00043
Br19 0.00801 -0.00666 0.04794
Br20 -0.01760 -0.01980 -0.01259
Br21 -0.03621 -0.00419 -0.00664
Br22 -0.00585 0.00106 -0.00877
Br23 0.00016 -0.00169 -0.00738
Br24 0.00586 -0.00283 -0.00200
Sr1 -0.00319 0.00291 -0.00192
Sr2 -0.00021 -0.00058 -0.00058
Cs1 -0.00202 -0.00288 -0.00135
Cs2 0.00155 0.00255 0.00097
Cs3 0.00328 -0.00148 0.00576
Cs4 0.00159 0.00121 0.00007
Cs5 0.00293 0.00299 0.00543
Cs6 -0.00065 -0.00321 -0.00599
Cs7 -0.00075 -0.00125 0.00062
Cs8 -0.00190 0.00338 -0.00176
Hg1 -0.00018 0.00289 0.00225
Pb1 0.00543 0.00121 0.00392
Pb2 0.01250 0.01753 -0.01415
Pb3 -0.01521 -0.01518 0.01364

Br20 moved by -0.01500 0.00000 -0.00002
Mn1 -0.00170 -0.00041 -0.00058
Mn2 0.00218 0.00122 0.00075
Br1 -0.00865 0.00229 -0.04698
Br2 -0.00111 -0.00008 0.00140
Br3 0.00129 0.00026 -0.00123
Br4 -0.00544 -0.00371 -0.00400
Br5 0.00121 0.00050 -0.00230
Br6 -0.00656 0.00341 0.00098
Br7 -0.00003 -0.00078 -0.00423
Br8 -0.00057 -0.00510 0.00427
Br9 -0.00191 -0.00018 0.00043
Br10 0.00422 0.00234 0.00246
Br11 0.00633 0.01707 0.00837
Br12 0.00345 -0.00002 -0.00042
Br13 -0.00002 0.00020 0.00361
Br14 0.00094 0.00658 0.00170
Br15 0.03537 -0.00249 0.00291
Br16 0.00322 -0.00134 0.01033
Br17 -0.00161 -0.00669 -0.00195
Br18 -0.00358 0.00127 0.00138
Br19 0.00744 -0.00501 0.05241
Br20 0.00756 -0.01934 -0.01122
Br21 -0.04173 0.00449 -0.00736
Br22 -0.00570 -0.00066 -0.01022
Br23 0.00002 -0.00186 -0.00745
Br24 0.00588 -0.00374 -0.00306
Sr1 -0.00323 0.00290 -0.00183
Sr2 0.00067 -0.00031 -0.00082
Cs1 -0.00187 -0.00283 -0.00120
Cs2 0.00155 0.00252 0.00095
Cs3 0.00302 -0.00143 0.00582
Cs4 0.00059 0.00166 -0.00059
Cs5 0.00331 0.00316 0.00523
Cs6 -0.00433 -0.00330 -0.00631
Cs7 -0.00110 -0.00118 0.00063
Cs8 -0.00272 0.00317 -0.00180
Hg1 0.00002 0.00290 0.00245
Pb1 0.00106 0.00386 0.00614
Pb2 0.01549 0.01719 -0.01318
Pb3 -0.01295 -0.01653 0.01452

Br20 moved by 0.00007 0.01500 0.00000
Mn1 0.00097 0.00958 0.00363
Mn2 0.00158 0.00267 -0.00113
Br1 -0.00001 0.01567 -0.05295
Br2 -0.00091 -0.00147 0.00049
Br3 -0.00038 0.00224 -0.00305
Br4 -0.00814 -0.00632 -0.00221
Br5 0.00124 0.00104 -0.00111
Br6 -0.00633 0.00317 0.00137
Br7 0.00195 0.00117 -0.00607
Br8 -0.00055 -0.00566 0.00353
Br9 -0.00008 -0.00101 0.00249
Br10 0.00407 0.00212 0.00300
Br11 0.00627 0.01874 0.00952
Br12 0.00318 0.00071 -0.00090
Br13 -0.00144 -0.00050 0.00514
Br14 0.00127 0.00545 0.00068
Br15 0.04427 -0.00134 0.01172
Br16 0.00341 -0.00070 0.00994
Br17 -0.00150 -0.00490 -0.00168
Br18 -0.00570 0.00371 -0.00047
Br19 0.00413 -0.00642 0.05651
Br20 -0.00514 -0.06784 -0.03265
Br21 -0.04679 0.00785 -0.00931
Br22 -0.00340 0.00182 -0.01015
Br23 0.00010 0.00972 0.00042
Br24 0.00758 -0.00535 -0.00083
Sr1 -0.00317 0.00193 -0.00222
Sr2 0.00098 -0.00216 0.00117
Cs1 -0.00195 -0.00350 -0.00192
Cs2 0.00156 0.00241 0.00113
Cs3 0.00306 -0.00139 0.00430
Cs4 0.00076 0.00396 -0.00154
Cs5 0.00319 0.00213 0.00449
Cs6 -0.00262 -0.00046 -0.00524
Cs7 -0.00093 -0.00318 0.00099
Cs8 -0.00214 0.00366 -0.00029
Hg1 -0.00008 -0.00124 0.00027
Pb1 0.00251 0.01177 0.01041
Pb2 0.01262 0.01415 -0.00828
Pb3 -0.01342 -0.01225 0.01076

Br20 moved by -0.00007 -0.01500 0.00000
Mn1 -0.00030 -0.00911 -0.00432
Mn2 0.00218 -0.00023 0.00241
Br1 -0.01440 -0.00351 -0.04328
Br2 -0.00113 0.00130 0.00235
Br3 0.00338 -0.00182 0.00071
Br4 -0.00307 -0.00211 -0.00585
Br5 0.00145 0.00008 -0.00331
Br6 -0.00679 0.00364 0.00062
Br7 -0.00184 -0.00259 -0.00255
Br8 -0.00057 -0.00465 0.00502
Br9 -0.00328 0.00046 -0.00122
Br10 0.00435 0.00247 0.00202
Br11 0.00616 0.01552 0.00734
Br12 0.00362 -0.00071 0.00004
Br13 0.00135 0.00085 0.00216
Br14 0.00120 0.00759 0.00223
Br15 0.03330 -0.00043 0.00164
Br16 0.00307 -0.00192 0.01073
Br17 -0.00134 -0.00868 -0.00223
Br18 -0.00141 -0.00367 0.00228
Br19 0.01135 -0.00521 0.04382
Br20 -0.00463 0.02928 0.00897
Br21 -0.03101 -0.00764 -0.00467
Br22 -0.00812 -0.00141 -0.00884
Br23 0.00007 -0.01316 -0.01518
Br24 0.00417 -0.00126 -0.00426
Sr1 -0.00325 0.00388 -0.00153
Sr2 -0.00051 0.00130 -0.00256
Cs1 -0.00194 -0.00219 -0.00063
Cs2 0.00154 0.00266 0.00079
Cs3 0.00324 -0.00152 0.00727
Cs4 0.00141 -0.00102 0.00089
Cs5 0.00305 0.00403 0.00617
Cs6 -0.00240 -0.00606 -0.00710
Cs7 -0.00093 0.00076 0.00026
Cs8 -0.00248 0.00287 -0.00326
Hg1 -0.00008 0.00699 0.00438
Pb1 0.00392 -0.00587 0.00042
Pb2 0.01539 0.02055 -0.01907
Pb3 -0.01475 -0.01946 0.01736

Br20 moved by 0.00004 0.00530 0.01403
Mn1 0.00075 0.00506 0.00490
Mn2 0.00135 0.00240 -0.00203
Br1 -0.00379 0.00944 -0.05197
Br2 -0.00089 -0.00138 0.00075
Br3 -0.00026 0.00192 -0.00259
Br4 -0.00805 -0.00564 -0.00201
Br5 0.00122 0.00178 -0.00030
Br6 -0.00631 0.00323 0.00171
Br7 0.00150 0.00065 -0.00547
Br8 -0.00057 -0.00605 0.00421
Br9 0.00019 -0.00122 0.00321
Br10 0.00398 0.00205 0.00334
Br11 0.00629 0.01876 0.00925
Br12 0.00313 0.00018 -0.00091
Br13 -0.00171 -0.00064 0.00602
Br14 0.00108 0.00551 0.00092
Br15 0.04610 0.00031 0.01293
Br16 0.00337 -0.00100 0.01007
Br17 -0.00150 -0.00582 -0.00209
Br18 -0.00536 0.00164 -0.00208
Br19 0.00242 -0.00443 0.06010
Br20 -0.00562 -0.05630 -0.04499
Br21 -0.04418 0.00471 -0.01025
Br22 -0.00292 0.00151 -0.01124
Br23 0.00008 0.01062 0.00125
Br24 0.00777 -0.00440 0.00013
Sr1 -0.00317 0.00240 -0.00271
Sr2 0.00080 -0.00113 0.00153
Cs1 -0.00196 -0.00355 -0.00200
Cs2 0.00154 0.00265 0.00069
Cs3 0.00302 -0.00173 0.00375
Cs4 0.00110 0.00176 0.00184
Cs5 0.00320 0.00197 0.00475
Cs6 -0.00252 -0.00144 -0.00366
Cs7 -0.00095 -0.00254 0.00126
Cs8 -0.00214 0.00462 -0.00204
Hg1 -0.00001 -0.00095 -0.00114
Pb1 0.00225 0.01210 0.01516
Pb2 0.01363 0.01537 -0.00940
Pb3 -0.01291 -0.01245 0.00913

Br20 moved by -0.00004 -0.00530 -0.01403
Mn1 -0.00006 -0.00439 -0.00528
Mn2 0.00241 0.00007 0.00330
Br1 -0.01043 0.00300 -0.04436
Br2 -0.00115 0.00119 0.00207
Br3 0.00324 -0.00149 0.00023
Br4 -0.00317 -0.00278 -0.00604
Br5 0.00148 -0.00066 -0.00412
Br6 -0.00682 0.00358 0.00029
Br7 -0.00136 -0.00205 -0.00318
Br8 -0.00055 -0.00426 0.00433
Br9 -0.00355 0.00067 -0.00194
Br10 0.00444 0.00254 0.00169
Br11 0.00614 0.01549 0.00761
Br12 0.00367 -0.00018 0.00005
Br13 0.00162 0.00100 0.00128
Br14 0.00139 0.00754 0.00199
Br15 0.03138 -0.00215 0.00039
Br16 0.00311 -0.00162 0.01060
Br17 -0.00133 -0.00775 -0.00182
Br18 -0.00171 -0.00172 0.00384
Br19 0.01315 -0.00730 0.04003
Br20 -0.00421 0.01699 0.02118
Br21 -0.03379 -0.00432 -0.00371
Br22 -0.00859 -0.00112 -0.00780
Br23 0.00009 -0.01398 -0.01595
Br24 0.00399 -0.00218 -0.00517
Sr1 -0.00325 0.00341 -0.00105
Sr2 -0.00034 0.00025 -0.00293
Cs1 -0.00193 -0.00215 -0.00054
Cs2 0.00156 0.00242 0.00123
Cs3 0.00328 -0.00118 0.00782
Cs4 0.00106 0.00120 -0.00250
Cs5 0.00303 0.00419 0.00590
Cs6 -0.00249 -0.00506 -0.00868
Cs7 -0.00090 0.00011 -0.00001
Cs8 -0.00248 0.00193 -0.00150
Hg1 -0.00016 0.00666 0.00579
Pb1 0.00415 -0.00593 -0.00420
Pb2 0.01434 0.01931 -0.01787
Pb3 -0.01528 -0.01929 0.01899

Br21 moved by 0.01500 0.00000 0.00002
Mn1 0.01355 -0.00315 0.00786
Mn2 0.00188 0.00036 -0.00006
Br1 0.00790 0.00912 -0.05408
Br2 -0.00102 0.00187 0.00256
Br3 0.00866 -0.00432 0.00503
Br4 -0.00531 -0.00402 -0.00404
Br5 0.00127 0.00075 -0.00195
Br6 -0.00624 0.00353 0.00144
Br7 -0.00092 -0.00067 -0.00449
Br8 -0.00036 -0.00410 0.00536
Br9 -0.00176 -0.00057 0.00098
Br10 0.00392 0.00241 0.00277
Br11 0.00967 0.02169 0.01360
Br12 0.00316 0.00019 -0.00051
Br13 -0.00110 -0.00089 0.00520
Br14 0.00116 0.00623 0.00131
Br15 0.04074 -0.00079 0.00647
Br16 0.00350 -0.00112 0.01033
Br17 -0.00115 -0.00936 -0.00307
Br18 -0.00325 -0.00039 0.00086
Br19 0.00614 -0.00878 0.05537
Br20 -0.00221 -0.02751 -0.01449
Br21 -0.08653 0.01553 -0.02914
Br22 -0.00610 0.00003 -0.00952
Br23 0.00031 -0.00396 -0.00853
Br24 0.00552 -0.00303 -0.00269
Sr1 -0.00303 0.00126 -0.00321
Sr2 0.00029 0.00041 -0.00014
Cs1 -0.00179 -0.00236 -0.00143
Cs2 0.00169 0.00245 0.00041
Cs3 0.00299 -0.00137 0.00519
Cs4 0.00093 0.00194 -0.00069
Cs5 0.00458 0.00140 0.00307
Cs6 -0.00049 0.00013 -0.00508
Cs7 -0.00122 -0.00215 0.00146
Cs8 -0.00249 0.00300 -0.00092
Hg1 -0.00237 0.00488 -0.00021
Pb1 0.00344 0.00481 0.00731
Pb2 0.01816 0.01128 -0.00502
Pb3 -0.01215 -0.01475 0.01267

Br21 moved by -0.01500 0.00000 -0.00002
Mn1 -0.01424 0.00552 -0.00859
Mn2 0.00188 0.00209 0.00133
Br1 -0.02244 0.00317 -0.04207
Br2 -0.00103 -0.00205 0.00027
Br3 -0.00563 0.00473 -0.00736
Br4 -0.00589 -0.00439 -0.00402
Br5 0.00143 0.00037 -0.00247
Br6 -0.00689 0.00328 0.00056
Br7 0.00098 -0.00077 -0.00412
Br8 -0.00076 -0.00620 0.00318
Br9 -0.00161 0.00002 0.00027
Br10 0.00450 0.00218 0.00225
Br11 0.00272 0.01249 0.00317
Br12 0.00364 -0.00018 -0.00035
Br13 0.00101 0.00125 0.00209
Br14 0.00131 0.00682 0.00158
Br15 0.03687 -0.00101 0.00689
Br16 0.00297 -0.00150 0.01033
Br17 -0.00169 -0.00422 -0.00085
Br18 -0.00382 0.00034 0.00095
Br19 0.00936 -0.00288 0.04498
Br20 -0.00775 -0.01170 -0.00934
Br21 0.00997 -0.01548 0.01553
Br22 -0.00544 0.00035 -0.00948
Br23 -0.00014 0.00042 -0.00630
Br24 0.00622 -0.00355 -0.00237
Sr1 -0.00339 0.00455 -0.00054
Sr2 0.00017 -0.00130 -0.00126
Cs1 -0.00210 -0.00334 -0.00112
Cs2 0.00142 0.00261 0.00151
Cs3 0.00331 -0.00153 0.00638
Cs4 0.00124 0.00094 0.00015
Cs5 0.00167 0.00473 0.00753
Cs6 -0.00448 -0.00653 -0.00724
Cs7 -0.00065 -0.00029 -0.00021
Cs8 -0.00214 0.00355 -0.00263
Hg1 0.00221 0.00091 0.00488
Pb1 0.00302 0.00037 0.00286
Pb2 0.01020 0.02317 -0.02186
Pb3 -0.01603 -0.01696 0.01548

Br21 moved by 0.00007 0.01500 0.00000
Mn1 -0.00220 0.00413 -0.00207
Mn2 0.00187 0.00209 0.00038
Br1 -0.00894 0.00376 -0.04620
Br2 -0.00051 -0.00224 0.00097
Br3 -0.00265 0.00303 -0.00506
Br4 -0.00569 -0.00420 -0.00341
Br5 0.00140 0.00030 -0.00231
Br6 -0.00651 0.00324 0.00125
Br7 0.00042 -0.00033 -0.00507
Br8 -0.00066 -0.00556 0.00373
Br9 -0.00180 0.00014 0.00011
Br10 0.00420 0.00214 0.00271
Br11 0.00786 0.01680 0.01007
Br12 0.00344 0.00033 -0.00033
Br13 0.00067 0.00097 0.00251
Br14 0.00126 0.00701 0.00125
Br15 0.03902 -0.00086 0.00582
Br16 0.00322 -0.00110 0.01037
Br17 -0.00316 -0.00349 -0.00216
Br18 -0.00382 0.00101 0.00077
Br19 0.00772 -0.00386 0.04512
Br20 -0.00936 -0.01184 -0.01002
Br21 -0.02386 -0.02719 0.00383
Br22 -0.00562 0.00097 -0.00958
Br23 -0.00004 0.00012 -0.00658
Br24 0.00611 -0.00348 -0.00215
Sr1 -0.00318 0.00303 -0.00204
Sr2 0.00021 -0.00231 -0.00101
Cs1 -0.00202 -0.00347 -0.00111
Cs2 0.00151 0.00257 0.00131
Cs3 0.00324 -0.00134 0.00601
Cs4 0.00115 0.00075 0.00025
Cs5 0.00167 0.00526 0.00772
Cs6 0.00081 0.00272 -0.00529
Cs7 -0.00148 -0.00218 0.00056
Cs8 -0.00206 0.00400 -0.00233
Hg1 0.00106 0.00113 0.00424
Pb1 0.00298 -0.00003 0.00309
Pb2 0.00884 0.02479 -0.02124
Pb3 -0.01510 -0.01680 0.01589

Br21 moved by -0.00007 -0.01500 0.00000
Mn1 0.00291 -0.00235 0.00220
Mn2 0.00190 0.00036 0.00089
Br1 -0.00527 0.00862 -0.05015
Br2 -0.00154 0.00207 0.00187
Br3 0.00567 -0.00263 0.00273
Br4 -0.00551 -0.00420 -0.00464
Br5 0.00130 0.00083 -0.00211
Br6 -0.00662 0.00357 0.00075
Br7 -0.00031 -0.00110 -0.00355
Br8 -0.00047 -0.00475 0.00482
Br9 -0.00158 -0.00069 0.00114
Br10 0.00422 0.00246 0.00231
Br11 0.00457 0.01748 0.00679
Br12 0.00336 -0.00032 -0.00054
Br13 -0.00075 -0.00061 0.00477
Br14 0.00121 0.00603 0.00164
Br15 0.03857 -0.00095 0.00755
Br16 0.00326 -0.00152 0.01030
Br17 0.00040 -0.01017 -0.00173
Br18 -0.00324 -0.00106 0.00104
Br19 0.00774 -0.00780 0.05518
Br20 -0.00070 -0.02730 -0.01381
Br21 -0.05442 0.02721 -0.01799
Br22 -0.00592 -0.00058 -0.00942
Br23 0.00022 -0.00364 -0.00824
Br24 0.00563 -0.00310 -0.00291
Sr1 -0.00324 0.00278 -0.00171
Sr2 0.00026 0.00142 -0.00038
Cs1 -0.00187 -0.00223 -0.00144
Cs2 0.00160 0.00250 0.00062
Cs3 0.00306 -0.00156 0.00556
Cs4 0.00102 0.00213 -0.00078
Cs5 0.00461 0.00089 0.00287
Cs6 -0.00562 -0.00892 -0.00698
Cs7 -0.00039 -0.00028 0.00069
Cs8 -0.00256 0.00256 -0.00123
Hg1 -0.00123 0.00465 0.00045
Pb1 0.00347 0.00520 0.00706
Pb2 0.01931 0.00990 -0.00588
Pb3 -0.01307 -0.01491 0.01226

Br21 moved by 0.00004 0.00530 0.01403
Mn1 0.00214 0.00106 0.00424
Mn2 0.00186 0.00024 -0.00093
Br1 -0.00592 0.00711 -0.05114
Br2 -0.00044 0.00101 0.00302
Br3 0.00668 -0.00328 0.00362
Br4 -0.00551 -0.00403 -0.00379
Br5 0.00130 0.00066 -0.00155
Br6 -0.00630 0.00367 0.00199
Br7 -0.00057 -0.00144 -0.00354
Br8 -0.00044 -0.00427 0.00541
Br9 -0.00148 -0.00081 0.00136
Br10 0.00406 0.00257 0.00346
Br11 0.01034 0.02086 0.01288
Br12 0.00325 0.00039 -0.00057
Br13 -0.00103 -0.00085 0.00514
Br14 0.00120 0.00624 0.00119
Br15 0.03871 -0.00179 0.00715
Br16 0.00332 -0.00058 0.01039
Br17 -0.00243 -0.00724 -0.00441
Br18 -0.00363 0.00019 0.00062
Br19 0.00768 -0.00992 0.05618
Br20 -0.00616 -0.01912 -0.01373
Br21 -0.05464 0.00101 -0.03642
Br22 -0.00578 0.00034 -0.00971
Br23 0.00022 -0.00302 -0.00790
Br24 0.00577 -0.00298 -0.00231
Sr1 -0.00299 0.00110 -0.00354
Sr2 0.00028 -0.00055 0.00000
Cs1 -0.00187 -0.00244 -0.00142
Cs2 0.00161 0.00243 0.00017
Cs3 0.00304 -0.00138 0.00491
Cs4 0.00098 0.00184 -0.00027
Cs5 0.00075 0.00535 0.01025
Cs6 -0.00044 0.00024 -0.00468
Cs7 -0.00120 -0.00152 0.00195
Cs8 -0.00175 0.00272 -0.00287
Hg1 -0.00151 0.00459 -0.00030
Pb1 0.00327 0.00297 0.00584
Pb2 0.02020 0.01266 -0.00277
Pb3 -0.01261 -0.01402 0.01207

Br21 moved by -0.00004 -0.00530 -0.01403
Mn1 -0.00149 0.00081 -0.00410
Mn2 0.00190 0.00220 0.00221
Br1 -0.00828 0.00527 -0.04522
Br2 -0.00158 -0.00120 -0.00016
Br3 -0.00364 0.00367 -0.00593
Br4 -0.00568 -0.00437 -0.00427
Br5 0.00140 0.00047 -0.00287
Br6 -0.00683 0.00314 0.00000
Br7 0.00068 0.00000 -0.00508
Br8 -0.00068 -0.00605 0.00314
Br9 -0.00190 0.00027 -0.00012
Br10 0.00435 0.00203 0.00156
Br11 0.00199 0.01334 0.00390
Br12 0.00355 -0.00038 -0.00028
Br13 0.00095 0.00121 0.00215
Br14 0.00127 0.00680 0.00170
Br15 0.03888 -0.00001 0.00623
Br16 0.00316 -0.00205 0.01028
Br17 -0.00041 -0.00633 0.00049
Br18 -0.00343 -0.00025 0.00120
Br19 0.00776 -0.00168 0.04409
Br20 -0.00378 -0.02022 -0.01015
Br21 -0.02365 -0.00037 0.02276
Br22 -0.00577 0.00004 -0.00930
Br23 -0.00005 -0.00052 -0.00693
Br24 0.00597 -0.00359 -0.00277
Sr1 -0.00344 0.00473 -0.00021
Sr2 0.00017 -0.00033 -0.00141
Cs1 -0.00202 -0.00326 -0.00112
Cs2 0.00150 0.00264 0.00175
Cs3 0.00327 -0.00153 0.00667
Cs4 0.00119 0.00104 -0.00027
Cs5 0.00567 0.00063 0.00008
Cs6 -0.00451 -0.00666 -0.00767
Cs7 -0.00066 -0.00091 -0.00071
Cs8 -0.00287 0.00383 -0.00069
Hg1 0.00133 0.00120 0.00499
Pb1 0.00319 0.00222 0.00435
Pb2 0.00803 0.02182 -0.02438
Pb3 -0.01557 -0.01770 0.01607

Br22 moved by 0.01500 0.00000 0.00002
Mn1 0.00027 -0.00023 -0.00040
Mn2 0.00108 -0.00085 0.00317
Br1 -0.00688 0.00644 -0.04816
Br2 -0.00098 0.00120 0.00216
Br3 0.00197 0.00008 -0.00089
Br4 0.00469 -0.00088 -0.01039
Br5 0.00146 -0.00068 -0.00348
Br6 -0.00694 0.00390 0.00030
Br7 -0.00024 -0.00078 -0.00408
Br8 -0.00051 -0.00507 0.00412
Br9 -0.00217 -0.00024 0.00039
Br10 0.00447 0.00268 0.00193
Br11 0.00625 0.01737 0.00841
Br12 0.00272 0.00008 -0.00050
Br13 0.00036 0.00015 0.00341
Br14 0.00127 0.00459 -0.00063
Br15 0.03905 -0.00096 0.00671
Br16 0.00472 -0.00014 0.00832
Br17 -0.00104 -0.00395 -0.00138
Br18 0.00496 -0.00176 0.00283
Br19 0.00758 -0.00586 0.05033
Br20 -0.00505 -0.01730 -0.00981
Br21 -0.03930 0.00032 -0.00705
Br22 -0.05454 -0.01943 0.01416
Br23 0.00158 -0.00469 -0.01040
Br24 0.00559 -0.00255 -0.00347
Sr1 -0.00363 0.00222 -0.00099
Sr2 0.00508 0.00528 -0.01075
Cs1 -0.00087 -0.00058 0.00137
Cs2 0.00161 0.00244 0.00131
Cs3 0.00321 -0.00125 0.00640
Cs4 0.00096 0.00175 -0.00048
Cs5 0.00319 0.00273 0.00566
Cs6 -0.00177 -0.00501 -0.00718
Cs7 -0.00101 -0.00095 0.00029
Cs8 -0.00230 0.00270 -0.00171
Hg1 -0.00005 0.00407 0.00310
Pb1 0.02528 0.01354 -0.00278
Pb2 0.01395 0.01580 -0.01512
Pb3 -0.01400 -0.01419 0.01525

Br22 moved by -0.01500 0.00000 -0.00002
Mn1 0.00052 0.00205 0.00057
Mn2 0.00270 0.00333 -0.00193
Br1 -0.00739 0.00591 -0.04815
Br2 -0.00106 -0.00139 0.00067
Br3 0.00104 0.00033 -0.00145
Br4 -0.01601 -0.00759 0.00247
Br5 0.00123 0.00182 -0.00093
Br6 -0.00618 0.00291 0.00170
Br7 0.00035 -0.00065 -0.00454
Br8 -0.00061 -0.00524 0.00442
Br9 -0.00121 -0.00030 0.00086
Br10 0.00394 0.00191 0.00309
Br11 0.00618 0.01687 0.00844
Br12 0.00409 -0.00008 -0.00035
Br13 -0.00044 0.00022 0.00388
Br14 0.00119 0.00847 0.00354
Br15 0.03853 -0.00084 0.00666
Br16 0.00176 -0.00249 0.01235
Br17 -0.00180 -0.00964 -0.00253
Br18 -0.01199 0.00174 -0.00109
Br19 0.00790 -0.00579 0.05001
Br20 -0.00489 -0.02202 -0.01407
Br21 -0.03865 0.00003 -0.00693
Br22 0.04460 0.02042 -0.03360
Br23 -0.00143 0.00121 -0.00437
Br24 0.00617 -0.00403 -0.00159
Sr1 -0.00279 0.00360 -0.00278
Sr2 -0.00455 -0.00597 0.00900
Cs1 -0.00301 -0.00509 -0.00384
Cs2 0.00149 0.00263 0.00062
Cs3 0.00309 -0.00166 0.00517
Cs4 0.00121 0.00113 -0.00006
Cs5 0.00305 0.00343 0.00499
Cs6 -0.00322 -0.00155 -0.00516
Cs7 -0.00086 -0.00146 0.00096
Cs8 -0.00232 0.00386 -0.00186
Hg1 -0.00011 0.00170 0.00159
Pb1 -0.02039 -0.00911 0.01357
Pb2 0.01403 0.01892 -0.01220
Pb3 -0.01418 -0.01755 0.01289

Br22 moved by 0.00007 0.01500 0.00000
Mn1 0.00048 -0.00059 -0.00050
Mn2 0.00165 -0.00032 0.00272
Br1 -0.00686 0.00710 -0.04832
Br2 -0.00100 0.00135 0.00186
Br3 0.00165 0.00040 -0.00099
Br4 -0.00194 -0.00211 -0.00814
Br5 0.00140 -0.00007 -0.00282
Br6 -0.00691 0.00391 0.00024
Br7 -0.00006 -0.00052 -0.00405
Br8 -0.00055 -0.00520 0.00405
Br9 -0.00171 -0.00038 0.00087
Br10 0.00447 0.00277 0.00179
Br11 0.00624 0.01772 0.00844
Br12 0.00242 0.00060 -0.00225
Br13 -0.00008 0.00008 0.00412
Br14 0.00079 0.00560 0.00223
Br15 0.03890 -0.00072 0.00723
Br16 0.00426 -0.00033 0.00864
Br17 -0.00016 -0.00274 -0.00176
Br18 -0.00197 -0.00241 0.00260
Br19 0.00761 -0.00580 0.05036
Br20 -0.00413 -0.01803 -0.01112
Br21 -0.03914 0.00096 -0.00713
Br22 -0.02605 -0.02653 0.00577
Br23 -0.00150 -0.00310 -0.00648
Br24 0.00705 -0.00176 -0.00495
Sr1 -0.00328 0.00195 -0.00065
Sr2 0.00661 0.00697 -0.01266
Cs1 -0.00012 -0.00017 0.00242
Cs2 0.00158 0.00247 0.00115
Cs3 0.00316 -0.00104 0.00613
Cs4 0.00101 0.00206 -0.00063
Cs5 0.00315 0.00248 0.00572
Cs6 -0.00516 0.00303 -0.00572
Cs7 0.00005 -0.00266 0.00057
Cs8 -0.00234 0.00251 -0.00161
Hg1 -0.00017 0.00321 0.00215
Pb1 0.01079 0.01007 0.00194
Pb2 0.01394 0.01438 -0.01489
Pb3 -0.01411 -0.01517 0.01366

Br22 moved by -0.00007 -0.01500 0.00000
Mn1 0.00029 0.00239 0.00067
Mn2 0.00210 0.00275 -0.00143
Br1 -0.00741 0.00526 -0.04798
Br2 -0.00105 -0.00152 0.00098
Br3 0.00136 0.00001 -0.00133
Br4 -0.00922 -0.00628 0.00006
Br5 0.00130 0.00120 -0.00160
Br6 -0.00621 0.00290 0.00175
Br7 0.00016 -0.00092 -0.00457
Br8 -0.00057 -0.00512 0.00449
Br9 -0.00167 -0.00016 0.00037
Br10 0.00394 0.00182 0.00323
Br11 0.00620 0.01653 0.00841
Br12 0.00437 -0.00060 0.00138
Br13 0.00000 0.00029 0.00316
Br14 0.00168 0.00745 0.00067
Br15 0.03867 -0.00108 0.00613
Br16 0.00222 -0.00229 0.01203
Br17 -0.00264 -0.01077 -0.00217
Br18 -0.00509 0.00235 -0.00079
Br19 0.00787 -0.00586 0.04998
Br20 -0.00585 -0.02128 -0.01273
Br21 -0.03881 -0.00060 -0.00686
Br22 0.01428 0.02727 -0.02460
Br23 0.00167 -0.00044 -0.00833
Br24 0.00466 -0.00484 -0.00006
Sr1 -0.00314 0.00386 -0.00310
Sr2 -0.00599 -0.00785 0.01096
Cs1 -0.00373 -0.00553 -0.00487
Cs2 0.00153 0.00260 0.00078
Cs3 0.00315 -0.00187 0.00545
Cs4 0.00116 0.00081 0.00009
Cs5 0.00309 0.00368 0.00495
Cs6 0.00033 -0.00993 -0.00669
Cs7 -0.00190 0.00025 0.00067
Cs8 -0.00228 0.00404 -0.00196
Hg1 0.00001 0.00258 0.00254
Pb1 -0.00450 -0.00486 0.00830
Pb2 0.01405 0.02032 -0.01246
Pb3 -0.01406 -0.01655 0.01449

Br22 moved by 0.00004 0.00530 0.01403
Mn1 0.00059 0.00085 0.00020
Mn2 0.00189 0.00226 -0.00067
Br1 -0.00695 0.00648 -0.04846
Br2 -0.00101 -0.00050 0.00111
Br3 0.00140 0.00082 -0.00136
Br4 -0.00687 -0.00566 -0.00212
Br5 0.00134 0.00127 -0.00103
Br6 -0.00634 0.00297 0.00161
Br7 0.00017 -0.00034 -0.00444
Br8 -0.00058 -0.00489 0.00477
Br9 -0.00151 -0.00016 0.00144
Br10 0.00400 0.00193 0.00310
Br11 0.00623 0.01685 0.00834
Br12 0.00442 -0.00133 0.00102
Br13 -0.00025 0.00034 0.00491
Br14 0.00010 0.00929 0.00559
Br15 0.03877 -0.00079 0.00689
Br16 0.00206 -0.00244 0.01234
Br17 -0.00123 -0.00732 -0.00314
Br18 -0.00480 0.00066 -0.00109
Br19 0.00774 -0.00573 0.05031
Br20 -0.00399 -0.01969 -0.01312
Br21 -0.03905 0.00037 -0.00722
Br22 0.00906 0.00442 -0.05031
Br23 -0.00262 -0.00027 -0.00472
Br24 0.00489 -0.00515 -0.00103
Sr1 -0.00308 0.00369 -0.00313
Sr2 -0.00916 -0.00954 0.01784
Cs1 0.00241 0.00187 0.00804
Cs2 0.00152 0.00237 0.00030
Cs3 0.00315 -0.00135 0.00508
Cs4 0.00062 0.00089 -0.00126
Cs5 0.00310 0.00336 0.00521
Cs6 -0.00365 -0.00042 -0.00477
Cs7 -0.00076 -0.00133 0.00159
Cs8 -0.00228 0.00350 -0.00174
Hg1 -0.00026 0.00160 0.00125
Pb1 0.00109 0.00178 0.00971
Pb2 0.01395 0.01715 -0.01252
Pb3 -0.01410 -0.01782 0.01146

Br22 moved by -0.00004 -0.00530 -0.01403
Mn1 0.00019 0.00094 -0.00005
Mn2 0.00186 0.00017 0.00198
Br1 -0.00732 0.00587 -0.04785
Br2 -0.00103 0.00033 0.00173
Br3 0.00161 -0.00040 -0.00098
Br4 -0.00425 -0.00272 -0.00599
Br5 0.00136 -0.00016 -0.00340
Br6 -0.00679 0.00384 0.00038
Br7 -0.00006 -0.00109 -0.00419
Br8 -0.00054 -0.00542 0.00377
Br9 -0.00187 -0.00038 -0.00020
Br10 0.00442 0.00266 0.00191
Br11 0.00621 0.01739 0.00852
Br12 0.00238 0.00135 -0.00189
Br13 0.00018 0.00002 0.00238
Br14 0.00241 0.00371 -0.00279
Br15 0.03881 -0.00102 0.00649
Br16 0.00443 -0.00017 0.00832
Br17 -0.00161 -0.00626 -0.00076
Br18 -0.00225 -0.00071 0.00292
Br19 0.00773 -0.00593 0.05003
Br20 -0.00596 -0.01961 -0.01072
Br21 -0.03890 -0.00002 -0.00677
Br22 -0.02135 -0.00469 0.03134
Br23 0.00272 -0.00323 -0.01005
Br24 0.00683 -0.00146 -0.00402
Sr1 -0.00334 0.00211 -0.00061
Sr2 0.01000 0.00913 -0.01970
Cs1 -0.00604 -0.00730 -0.01012
Cs2 0.00159 0.00269 0.00163
Cs3 0.00315 -0.00156 0.00650
Cs4 0.00156 0.00199 0.00073
Cs5 0.00313 0.00280 0.00544
Cs6 -0.00133 -0.00616 -0.00757
Cs7 -0.00110 -0.00108 -0.00034
Cs8 -0.00234 0.00305 -0.00183
Hg1 0.00009 0.00418 0.00346
Pb1 0.00544 0.00342 0.00042
Pb2 0.01404 0.01755 -0.01481
Pb3 -0.01407 -0.01387 0.01670

Br23 moved by 0.01500 0.00000 0.00002
Mn1 0.00028 0.00091 0.00010
Mn2 0.00131 0.00116 0.00093
Br1 -0.00699 0.00623 -0.04820
Br2 -0.00081 -0.00001 0.00143
Br3 0.00370 -0.00334 -0.00053
Br4 -0.00467 -0.00247 -0.00385
Br5 0.00143 0.00052 -0.00227
Br6 -0.00662 0.00343 0.00091
Br7 0.00144 0.00195 -0.00494
Br8 -0.00072 -0.00514 0.00426
Br9 0.00013 0.00023 0.00357
Br10 0.00422 0.00229 0.00254
Br11 0.00623 0.01714 0.00841
Br12 0.00335 0.00002 -0.00048
Br13 0.00127 -0.00009 0.00118
Br14 0.00139 0.00646 0.00137
Br15 0.03898 -0.00099 0.00684
Br16 0.00328 -0.00130 0.01030
Br17 -0.00133 -0.00673 -0.00192
Br18 -0.00342 0.00064 0.00184
Br19 0.00786 -0.00581 0.05010
Br20 -0.00491 -0.01962 -0.01192
Br21 -0.03875 0.00005 -0.00680
Br22 -0.00425 -0.00141 -0.01177
Br23 -0.01192 -0.00085 -0.00604
Br24 0.00606 -0.00423 -0.00271
Sr1 -0.00319 0.00288 -0.00185
Sr2 -0.00026 -0.00071 -0.00043
Cs1 0.00066 -0.00290 -0.00146
Cs2 0.00132 0.00250 0.00102
Cs3 0.00363 -0.00128 0.00558
Cs4 0.00127 0.00143 -0.00029
Cs5 0.00313 0.00308 0.00532
Cs6 -0.00262 -0.00315 -0.00626
Cs7 -0.00038 -0.00116 0.00061
Cs8 -0.00212 0.00328 -0.00179
Hg1 -0.00062 0.00265 0.00204
Pb1 0.00499 0.00255 0.00516
Pb2 0.01279 0.01745 -0.01397
Pb3 -0.01517 -0.01566 0.01395

Br23 moved by -0.01500 0.00000 -0.00002
Mn1 0.00049 0.00090 0.00006
Mn2 0.00245 0.00130 0.00034
Br1 -0.00728 0.00612 -0.04811
Br2 -0.00124 -0.00017 0.00140
Br3 -0.00068 0.00379 -0.00179
Br4 -0.00653 -0.00596 -0.00420
Br5 0.00127 0.00060 -0.00215
Br6 -0.00650 0.00338 0.00108
Br7 -0.00134 -0.00336 -0.00367
Br8 -0.00040 -0.00515 0.00429
Br9 -0.00353 -0.00075 -0.00231
Br10 0.00420 0.00230 0.00248
Br11 0.00620 0.01711 0.00844
Br12 0.00345 -0.00002 -0.00038
Br13 -0.00134 0.00048 0.00612
Br14 0.00109 0.00658 0.00152
Br15 0.03860 -0.00081 0.00653
Br16 0.00320 -0.00132 0.01036
Br17 -0.00150 -0.00684 -0.00199
Br18 -0.00364 -0.00069 -0.00003
Br19 0.00762 -0.00585 0.05024
Br20 -0.00504 -0.01967 -0.01192
Br21 -0.03920 0.00031 -0.00718
Br22 -0.00727 0.00177 -0.00727
Br23 0.01214 -0.00269 -0.00878
Br24 0.00568 -0.00235 -0.00236
Sr1 -0.00324 0.00293 -0.00190
Sr2 0.00072 -0.00017 -0.00097
Cs1 -0.00461 -0.00279 -0.00106
Cs2 0.00179 0.00257 0.00091
Cs3 0.00267 -0.00161 0.00597
Cs4 0.00091 0.00145 -0.00024
Cs5 0.00311 0.00308 0.00533
Cs6 -0.00239 -0.00336 -0.00609
Cs7 -0.00147 -0.00127 0.00064
Cs8 -0.00250 0.00328 -0.00177
Hg1 0.00046 0.00298 0.00255
Pb1 0.00146 0.00273 0.00507
Pb2 0.01520 0.01726 -0.01337
Pb3 -0.01300 -0.01607 0.01420

Br23 moved by 0.00007 0.01500 0.00000
Mn1 0.00007 -0.00341 -0.00119
Mn2 0.00234 -0.00098 0.00292
Br1 -0.00500 0.00787 -0.04967
Br2 -0.00108 0.00278 0.00242
Br3 -0.00778 0.00947 -0.00520
Br4 -0.00245 -0.00144 -0.00566
Br5 0.00130 -0.00099 -0.00374
Br6 -0.00664 0.00395 0.00066
Br7 0.00599 0.00668 -0.00770
Br8 -0.00057 -0.00718 0.00307
Br9 0.00441 -0.00205 0.00745
Br10 0.00428 0.00291 0.00204
Br11 0.00618 0.01694 0.00782
Br12 0.00353 -0.00034 -0.00025
Br13 -0.00390 -0.00160 0.00883
Br14 0.00129 0.00714 0.00267
Br15 0.04055 -0.00139 0.00849
Br16 0.00327 -0.00138 0.01072
Br17 -0.00144 -0.00817 -0.00285
Br18 -0.00185 -0.00216 0.00336
Br19 0.00586 -0.00634 0.05160
Br20 -0.00490 -0.00827 -0.00315
Br21 -0.04117 0.00206 -0.00905
Br22 -0.00871 -0.00111 -0.00742
Br23 0.00101 -0.05057 -0.02915
Br24 0.00366 -0.00056 -0.00458
Sr1 -0.00324 0.00260 -0.00156
Sr2 -0.00027 0.00112 -0.00240
Cs1 -0.00195 0.00019 -0.00026
Cs2 0.00153 0.00131 -0.00014
Cs3 0.00325 0.00171 0.00430
Cs4 0.00112 0.00128 -0.00197
Cs5 0.00311 0.00318 0.00580
Cs6 -0.00250 -0.00451 -0.00691
Cs7 -0.00081 0.00091 0.00075
Cs8 -0.00239 0.00116 -0.00186
Hg1 0.00011 0.01619 0.01150
Pb1 0.00387 0.01165 0.00795
Pb2 0.01373 0.01368 -0.00853
Pb3 -0.01385 -0.01235 0.01087

Br23 moved by -0.00007 -0.01500 0.00000
Mn1 0.00072 0.00525 0.00138
Mn2 0.00141 0.00342 -0.00166
Br1 -0.00925 0.00449 -0.04664
Br2 -0.00096 -0.00296 0.00042
Br3 0.01056 -0.00886 0.00277
Br4 -0.00879 -0.00701 -0.00238
Br5 0.00140 0.00212 -0.00069
Br6 -0.00648 0.00286 0.00135
Br7 -0.00573 -0.00795 -0.00100
Br8 -0.00055 -0.00323 0.00542
Br9 -0.00772 0.00146 -0.00614
Br10 0.00413 0.00168 0.00298
Br11 0.00626 0.01729 0.00902
Br12 0.00327 0.00034 -0.00061
Br13 0.00379 0.00193 -0.00153
Br14 0.00118 0.00591 0.00023
Br15 0.03703 -0.00041 0.00487
Br16 0.00321 -0.00124 0.00994
Br17 -0.00139 -0.00543 -0.00106
Br18 -0.00522 0.00216 -0.00153
Br19 0.00962 -0.00532 0.04872
Br20 -0.00505 -0.03115 -0.02080
Br21 -0.03679 -0.00171 -0.00495
Br22 -0.00283 0.00154 -0.01157
Br23 -0.00079 0.04685 0.01416
Br24 0.00811 -0.00606 -0.00047
Sr1 -0.00318 0.00323 -0.00218
Sr2 0.00073 -0.00199 0.00099
Cs1 -0.00194 -0.00588 -0.00228
Cs2 0.00157 0.00376 0.00205
Cs3 0.00304 -0.00472 0.00742
Cs4 0.00105 0.00159 0.00144
Cs5 0.00313 0.00299 0.00486
Cs6 -0.00251 -0.00201 -0.00544
Cs7 -0.00104 -0.00326 0.00040
Cs8 -0.00223 0.00539 -0.00172
Hg1 -0.00027 -0.00930 -0.00585
Pb1 0.00259 -0.00745 0.00154
Pb2 0.01426 0.02103 -0.01875
Pb3 -0.01433 -0.01938 0.01730

Br23 moved by 0.00004 0.00530 0.01403
Mn1 -0.00003 -0.00275 -0.00226
Mn2 0.00231 -0.00003 0.00300
Br1 -0.00532 0.00732 -0.04928
Br2 -0.00106 0.00166 0.00187
Br3 -0.00500 0.00605 -0.00557
Br4 -0.00301 -0.00275 -0.00657
Br5 0.00129 -0.00113 -0.00369
Br6 -0.00677 0.00337 0.00064
Br7 0.00390 0.00362 -0.00774
Br8 -0.00058 -0.00706 0.00283
Br9 0.00663 -0.00075 0.00989
Br10 0.00422 0.00259 0.00218
Br11 0.00621 0.01653 0.00851
Br12 0.00356 -0.00026 0.00027
Br13 -0.00589 -0.00054 0.01144
Br14 0.00135 0.00784 0.00341
Br15 0.04089 -0.00164 0.00909
Br16 0.00319 -0.00148 0.01104
Br17 -0.00140 -0.00831 -0.00271
Br18 -0.00160 -0.00051 0.00474
Br19 0.00564 -0.00648 0.05242
Br20 -0.00492 -0.00836 -0.00302
Br21 -0.04079 0.00162 -0.00849
Br22 -0.00959 0.00060 -0.00645
Br23 0.00169 -0.03932 -0.04510
Br24 0.00374 -0.00180 -0.00544
Sr1 -0.00330 0.00311 -0.00230
Sr2 -0.00049 0.00077 -0.00335
Cs1 -0.00196 -0.00084 0.00131
Cs2 0.00153 0.00112 0.00030
Cs3 0.00297 -0.00226 0.00987
Cs4 0.00115 0.00083 -0.00252
Cs5 0.00313 0.00349 0.00531
Cs6 -0.00250 -0.00455 -0.00680
Cs7 -0.00086 -0.00012 0.00204
Cs8 -0.00238 0.00182 -0.00157
Hg1 -0.00003 0.01623 0.01238
Pb1 0.00391 0.00920 0.01048
Pb2 0.01387 0.01522 -0.00941
Pb3 -0.01372 -0.01208 0.00927

Br23 moved by -0.00004 -0.00530 -0.01403
Mn1 0.00081 0.00461 0.00243
Mn2 0.00144 0.00248 -0.00171
Br1 -0.00896 0.00503 -0.04702
Br2 -0.00099 -0.00184 0.00097
Br3 0.00794 -0.00561 0.00316
Br4 -0.00818 -0.00562 -0.00146
Br5 0.00141 0.00225 -0.00075
Br6 -0.00635 0.00344 0.00135
Br7 -0.00377 -0.00504 -0.00092
Br8 -0.00054 -0.00334 0.00565
Br9 -0.00981 0.00019 -0.00844
Br10 0.00420 0.00200 0.00284
Br11 0.00622 0.01770 0.00834
Br12 0.00323 0.00027 -0.00113
Br13 0.00567 0.00088 -0.00400
Br14 0.00112 0.00521 -0.00051
Br15 0.03670 -0.00017 0.00429
Br16 0.00329 -0.00113 0.00962
Br17 -0.00143 -0.00527 -0.00118
Br18 -0.00550 0.00045 -0.00301
Br19 0.00983 -0.00519 0.04791
Br20 -0.00503 -0.03106 -0.02093
Br21 -0.03715 -0.00127 -0.00549
Br22 -0.00187 -0.00023 -0.01260
Br23 -0.00158 0.03567 0.03010
Br24 0.00801 -0.00475 0.00041
Sr1 -0.00312 0.00272 -0.00143
Sr2 0.00096 -0.00168 0.00195
Cs1 -0.00193 -0.00486 -0.00385
Cs2 0.00157 0.00394 0.00163
Cs3 0.00332 -0.00075 0.00184
Cs4 0.00103 0.00203 0.00200
Cs5 0.00311 0.00268 0.00535
Cs6 -0.00251 -0.00196 -0.00556
Cs7 -0.00099 -0.00225 -0.00087
Cs8 -0.00225 0.00474 -0.00200
Hg1 -0.00014 -0.00915 -0.00697
Pb1 0.00254 -0.00501 -0.00093
Pb2 0.01413 0.01950 -0.01794
Pb3 -0.01445 -0.01960 0.01888

Br24 moved by 0.01500 0.00000 0.00002
Mn1 0.00024 -0.00012 -0.00046
Mn2 0.01958 -0.00610 0.01259
Br1 -0.00678 0.00629 -0.04832
Br2 0.00254 -0.00846 -0.00125
Br3 0.00205 -0.00030 -0.00102
Br4 0.00970 -0.00067 -0.00871
Br5 0.00391 0.00566 0.00406
Br6 -0.00546 0.00333 0.00115
Br7 -0.00037 -0.00100 -0.00420
Br8 -0.00065 -0.00533 0.00421
Br9 -0.00219 -0.00014 0.00023
Br10 0.00242 -0.00046 0.00658
Br11 0.00618 0.01722 0.00869
Br12 0.00352 -0.00045 0.00021
Br13 0.00036 0.00026 0.00342
Br14 0.00134 0.00772 0.00240
Br15 0.03911 -0.00082 0.00695
Br16 0.00320 -0.00177 0.01099
Br17 -0.00124 -0.00805 -0.00264
Br18 0.00181 -0.00499 0.00803
Br19 0.00734 -0.00576 0.05039
Br20 -0.00498 -0.01795 -0.01054
Br21 -0.03933 0.00042 -0.00719
Br22 -0.00604 0.00138 -0.01098
Br23 0.00029 -0.00399 -0.00886
Br24 -0.04456 0.01202 -0.02659
Sr1 -0.00227 0.00359 -0.00288
Sr2 -0.00155 0.00017 -0.00164
Cs1 -0.00216 -0.00354 -0.00083
Cs2 0.00146 0.00309 0.00073
Cs3 0.00529 -0.00363 0.00313
Cs4 0.00127 0.00121 -0.00093
Cs5 0.00301 0.00313 0.00474
Cs6 -0.00268 -0.00357 -0.00528
Cs7 -0.00072 -0.00053 0.00064
Cs8 -0.00018 0.00749 -0.00125
Hg1 -0.00012 0.00396 0.00308
Pb1 0.00630 -0.00070 0.01065
Pb2 0.01419 0.01962 -0.01173
Pb3 -0.01383 -0.01825 0.01244

Br24 moved by -0.01500 0.00000 -0.00002
Mn1 0.00053 0.00193 0.00062
Mn2 -0.01436 0.00793 -0.01026
Br1 -0.00748 0.00607 -0.04799
Br2 -0.00455 0.00817 0.00406
Br3 0.00096 0.00071 -0.00131
Br4 -0.02069 -0.00764 0.00056
Br5 -0.00120 -0.00449 -0.00842
Br6 -0.00768 0.00348 0.00084
Br7 0.00048 -0.00043 -0.00442
Br8 -0.00047 -0.00498 0.00433
Br9 -0.00119 -0.00040 0.00102
Br10 0.00598 0.00507 -0.00158
Br11 0.00625 0.01702 0.00816
Br12 0.00328 0.00046 -0.00108
Br13 -0.00043 0.00011 0.00386
Br14 0.00113 0.00533 0.00049
Br15 0.03847 -0.00098 0.00643
Br16 0.00328 -0.00084 0.00967
Br17 -0.00159 -0.00552 -0.00127
Br18 -0.00892 0.00497 -0.00626
Br19 0.00813 -0.00590 0.04995
Br20 -0.00496 -0.02136 -0.01330
Br21 -0.03862 -0.00006 -0.00680
Br22 -0.00547 -0.00100 -0.00801
Br23 -0.00011 0.00047 -0.00596
Br24 0.05496 -0.01823 0.02082
Sr1 -0.00416 0.00222 -0.00086
Sr2 0.00202 -0.00105 0.00024
Cs1 -0.00171 -0.00216 -0.00172
Cs2 0.00164 0.00197 0.00120
Cs3 0.00097 0.00079 0.00854
Cs4 0.00091 0.00167 0.00040
Cs5 0.00323 0.00303 0.00592
Cs6 -0.00231 -0.00294 -0.00709
Cs7 -0.00114 -0.00189 0.00060
Cs8 -0.00447 -0.00106 -0.00233
Hg1 -0.00005 0.00181 0.00161
Pb1 -0.00014 0.00612 -0.00082
Pb2 0.01380 0.01509 -0.01560
Pb3 -0.01434 -0.01347 0.01571

Br24 moved by 0.00007 0.01500 0.00000
Mn1 0.00048 0.00188 -0.00032
Mn2 -0.00225 0.00564 -0.00260
Br1 -0.00723 0.00619 -0.04747
Br2 -0.00589 0.00761 0.00344
Br3 0.00109 0.00139 -0.00140
Br4 -0.00665 -0.00638 -0.00250
Br5 0.00291 0.00007 -0.00011
Br6 -0.00659 0.00299 0.00057
Br7 0.00031 0.00018 -0.00452
Br8 -0.00051 -0.00448 0.00397
Br9 -0.00161 0.00005 0.00074
Br10 0.00428 0.00536 -0.00353
Br11 0.00624 0.01696 0.00827
Br12 0.00317 0.00054 -0.00120
Br13 -0.00010 0.00048 0.00371
Br14 0.00119 0.00623 0.00113
Br15 0.03884 -0.00107 0.00694
Br16 0.00340 -0.00079 0.00954
Br17 -0.00148 -0.00534 -0.00125
Br18 -0.00671 0.00329 -0.00363
Br19 0.00779 -0.00598 0.05036
Br20 -0.00452 -0.02169 -0.01233
Br21 -0.03872 -0.00001 -0.00660
Br22 -0.00502 0.00175 -0.01209
Br23 -0.00087 0.00101 -0.00688
Br24 0.02091 -0.03481 0.01229
Sr1 -0.00411 0.00225 -0.00043
Sr2 0.00100 -0.00155 0.00068
Cs1 -0.00262 -0.00412 -0.00157
Cs2 0.00164 0.00170 0.00138
Cs3 0.00119 0.00098 0.00828
Cs4 0.00100 0.00153 0.00018
Cs5 0.00324 0.00338 0.00560
Cs6 -0.00216 -0.00221 -0.00690
Cs7 -0.00102 -0.00207 0.00064
Cs8 0.00155 0.01126 -0.00176
Hg1 -0.00007 0.00077 0.00199
Pb1 -0.00178 0.00809 -0.00097
Pb2 0.01372 0.01463 -0.01567
Pb3 -0.01404 -0.01571 0.01401

Br24 moved by -0.00007 -0.01500 0.00000
Mn1 0.00030 -0.00008 0.00049
Mn2 0.00612 -0.00313 0.00394
Br1 -0.00703 0.00618 -0.04885
Br2 0.00397 -0.00792 -0.00062
Br3 0.00192 -0.00098 -0.00093
Br4 -0.00460 -0.00206 -0.00553
Br5 -0.00022 0.00101 -0.00433
Br6 -0.00654 0.00383 0.00143
Br7 -0.00020 -0.00161 -0.00410
Br8 -0.00061 -0.00583 0.00457
Br9 -0.00177 -0.00060 0.00050
Br10 0.00416 -0.00078 0.00862
Br11 0.00619 0.01728 0.00858
Br12 0.00363 -0.00054 0.00034
Br13 0.00002 -0.00012 0.00358
Br14 0.00128 0.00681 0.00176
Br15 0.03874 -0.00073 0.00643
Br16 0.00308 -0.00183 0.01112
Br17 -0.00135 -0.00823 -0.00266
Br18 -0.00037 -0.00332 0.00542
Br19 0.00769 -0.00568 0.04997
Br20 -0.00543 -0.01761 -0.01152
Br21 -0.03923 0.00037 -0.00739
Br22 -0.00651 -0.00134 -0.00697
Br23 0.00101 -0.00448 -0.00795
Br24 -0.00884 0.02870 -0.01725
Sr1 -0.00232 0.00356 -0.00331
Sr2 -0.00054 0.00067 -0.00208
Cs1 -0.00127 -0.00158 -0.00098
Cs2 0.00146 0.00337 0.00055
Cs3 0.00506 -0.00387 0.00337
Cs4 0.00117 0.00135 -0.00072
Cs5 0.00300 0.00278 0.00506
Cs6 -0.00284 -0.00431 -0.00546
Cs7 -0.00084 -0.00036 0.00060
Cs8 -0.00643 -0.00515 -0.00183
Hg1 -0.00010 0.00501 0.00269
Pb1 0.00807 -0.00288 0.01094
Pb2 0.01427 0.02008 -0.01165
Pb3 -0.01413 -0.01599 0.01416

Br24 moved by 0.00004 0.00530 0.01403
Mn1 0.00025 -0.00015 -0.00141
Mn2 0.00778 -0.00072 0.00720
Br1 -0.00698 0.00637 -0.04806
Br2 -0.00265 0.00104 -0.00024
Br3 0.00156 0.00036 -0.00137
Br4 -0.00333 -0.00335 -0.00731
Br5 0.00566 0.00577 0.00493
Br6 -0.00651 0.00288 0.00092
Br7 0.00002 -0.00064 -0.00452
Br8 -0.00065 -0.00534 0.00404
Br9 -0.00208 0.00014 0.00022
Br10 0.00411 -0.00259 0.00802
Br11 0.00620 0.01727 0.00902
Br12 0.00361 -0.00050 0.00037
Br13 0.00018 0.00085 0.00335
Br14 0.00131 0.00786 0.00277
Br15 0.03916 -0.00070 0.00759
Br16 0.00311 -0.00187 0.01113
Br17 -0.00136 -0.00734 -0.00205
Br18 -0.00009 -0.00339 0.00593
Br19 0.00751 -0.00571 0.05105
Br20 -0.00433 -0.01876 -0.01004
Br21 -0.03903 0.00046 -0.00676
Br22 -0.00639 -0.00153 -0.00805
Br23 -0.00040 -0.00272 -0.00941
Br24 -0.01098 -0.00072 -0.03416
Sr1 -0.00227 0.00399 -0.00325
Sr2 -0.00074 0.00020 -0.00228
Cs1 -0.00225 -0.00338 -0.00026
Cs2 0.00142 0.00286 0.00118
Cs3 -0.00031 0.00147 0.01128
Cs4 0.00120 0.00122 -0.00111
Cs5 0.00302 0.00318 0.00433
Cs6 -0.00189 -0.00378 -0.00692
Cs7 -0.00084 -0.00075 0.00064
Cs8 -0.00054 0.00671 -0.00090
Hg1 -0.00013 0.00302 0.00347
Pb1 0.00751 -0.00032 0.01228
Pb2 0.01396 0.01739 -0.01323
Pb3 -0.01382 -0.01877 0.01163

Br24 moved by -0.00004 -0.00530 -0.01403
Mn1 0.00052 0.00197 0.00157
Mn2 -0.00378 0.00305 -0.00589
Br1 -0.00729 0.00598 -0.04824
Br2 0.00060 -0.00118 0.00311
Br3 0.00145 0.00005 -0.00096
Br4 -0.00793 -0.00508 -0.00070
Br5 -0.00284 -0.00457 -0.00922
Br6 -0.00662 0.00394 0.00107
Br7 0.00009 -0.00079 -0.00411
Br8 -0.00047 -0.00497 0.00450
Br9 -0.00131 -0.00068 0.00102
Br10 0.00433 0.00712 -0.00296
Br11 0.00623 0.01697 0.00783
Br12 0.00318 0.00051 -0.00124
Br13 -0.00025 -0.00047 0.00393
Br14 0.00117 0.00519 0.00013
Br15 0.03842 -0.00110 0.00578
Br16 0.00337 -0.00074 0.00953
Br17 -0.00147 -0.00622 -0.00185
Br18 -0.00699 0.00336 -0.00415
Br19 0.00797 -0.00595 0.04929
Br20 -0.00564 -0.02053 -0.01384
Br21 -0.03891 -0.00011 -0.00722
Br22 -0.00515 0.00194 -0.01096
Br23 0.00058 -0.00081 -0.00540
Br24 0.02285 -0.00611 0.02874
Sr1 -0.00415 0.00182 -0.00049
Sr2 0.00120 -0.00109 0.00088
Cs1 -0.00164 -0.00231 -0.00228
Cs2 0.00168 0.00220 0.00075
Cs3 0.00640 -0.00419 0.00057
Cs4 0.00097 0.00166 0.00058
Cs5 0.00322 0.00298 0.00633
Cs6 -0.00310 -0.00273 -0.00547
Cs7 -0.00102 -0.00167 0.00060
Cs8 -0.00411 -0.00021 -0.00264
Hg1 -0.00003 0.00276 0.00123
Pb1 -0.00121 0.00567 -0.00223
Pb2 0.01403 0.01731 -0.01412
Pb3 -0.01435 -0.01296 0.01652

Sr1 moved by 0.01500 0.00000 0.00002
Mn1 0.00078 0.00065 -0.00007
Mn2 0.00990 0.00326 -0.00166
Br1 -0.00709 0.00617 -0.04817
Br2 -0.00193 0.00029 0.00207
Br3 0.00172 0.00016 -0.00097
Br4 -0.00567 -0.00369 -0.00480
Br5 0.00042 -0.00017 -0.00239
Br6 0.00250 -0.00538 0.01328
Br7 0.00009 -0.00069 -0.00451
Br8 0.00022 -0.00505 0.00440
Br9 -0.00160 -0.00043 0.00070
Br10 0.02358 0.00876 -0.00942
Br11 0.00754 0.01644 0.00780
Br12 0.01032 -0.00945 0.01295
Br13 0.00009 0.00029 0.00351
Br14 0.00064 0.00583 0.00145
Br15 0.03889 -0.00106 0.00678
Br16 0.03122 0.00937 0.00157
Br17 -0.00199 -0.00632 -0.00126
Br18 -0.00270 -0.00035 0.00148
Br19 0.00785 -0.00573 0.05007
Br20 -0.00496 -0.01960 -0.01190
Br21 -0.03879 0.00020 -0.00677
Br22 -0.00619 0.00012 -0.00934
Br23 0.00011 -0.00179 -0.00750
Br24 0.00682 -0.00419 -0.00119
Sr1 -0.08528 0.00313 -0.00387
Sr2 0.00599 0.00108 -0.00400
Cs1 -0.00191 -0.00283 -0.00129
Cs2 0.00448 0.00221 0.00178
Cs3 0.00221 -0.00168 0.00569
Cs4 0.00023 0.00130 -0.00054
Cs5 0.00795 0.00273 0.00597
Cs6 -0.00246 -0.00323 -0.00624
Cs7 -0.00151 -0.00087 0.00092
Cs8 -0.00355 0.00336 -0.00197
Hg1 0.00028 0.00281 0.00232
Pb1 0.00235 0.00289 0.00473
Pb2 0.01372 0.01688 -0.01406
Pb3 -0.01429 -0.01542 0.01441

Sr1 moved by -0.01500 0.00000 -0.00002
Mn1 0.00000 0.00111 0.00021
Mn2 -0.00611 -0.00081 0.00293
Br1 -0.00719 0.00619 -0.04813
Br2 -0.00012 -0.00048 0.00076
Br3 0.00128 0.00025 -0.00137
Br4 -0.00552 -0.00471 -0.00326
Br5 0.00227 0.00129 -0.00203
Br6 -0.01587 0.01252 -0.01177
Br7 0.00003 -0.00074 -0.00411
Br8 -0.00135 -0.00512 0.00424
Br9 -0.00178 -0.00011 0.00054
Br10 -0.01402 -0.00367 0.01354
Br11 0.00491 0.01769 0.00895
Br12 -0.00344 0.00919 -0.01344
Br13 -0.00017 0.00008 0.00377
Br14 0.00183 0.00723 0.00144
Br15 0.03868 -0.00074 0.00659
Br16 -0.02644 -0.01279 0.01980
Br17 -0.00084 -0.00726 -0.00266
Br18 -0.00437 0.00030 0.00033
Br19 0.00763 -0.00592 0.05026
Br20 -0.00499 -0.01968 -0.01195
Br21 -0.03915 0.00015 -0.00722
Br22 -0.00535 0.00026 -0.00966
Br23 0.00006 -0.00174 -0.00732
Br24 0.00492 -0.00239 -0.00387
Sr1 0.07960 0.00291 0.00039
Sr2 -0.00559 -0.00199 0.00264
Cs1 -0.00198 -0.00287 -0.00125
Cs2 -0.00138 0.00282 0.00011
Cs3 0.00409 -0.00123 0.00589
Cs4 0.00195 0.00159 0.00000
Cs5 -0.00171 0.00349 0.00473
Cs6 -0.00255 -0.00328 -0.00611
Cs7 -0.00034 -0.00155 0.00031
Cs8 -0.00108 0.00318 -0.00159
Hg1 -0.00044 0.00300 0.00239
Pb1 0.00411 0.00228 0.00543
Pb2 0.01428 0.01784 -0.01328
Pb3 -0.01389 -0.01630 0.01375

Sr1 moved by 0.00007 0.01500 0.00000
Mn1 0.00076 0.00721 0.00346
Mn2 -0.00060 0.00402 -0.00339
Br1 -0.00575 0.00645 -0.05005
Br2 -0.00076 0.00204 0.00325
Br3 -0.00019 0.00063 -0.00341
Br4 -0.00628 -0.00524 -0.00249
Br5 0.00157 -0.00176 -0.00274
Br6 -0.01471 0.01143 -0.00907
Br7 0.00153 -0.00010 -0.00647
Br8 -0.00077 0.00989 0.01339
Br9 -0.00009 -0.00249 0.00157
Br10 0.01193 0.00643 -0.00199
Br11 0.00531 0.03359 0.02104
Br12 -0.00576 0.01224 -0.01526
Br13 -0.00137 -0.00199 0.00448
Br14 0.00142 0.00429 0.00098
Br15 0.04025 -0.00283 0.00750
Br16 0.01623 0.00562 0.00598
Br17 -0.00109 -0.00486 -0.00106
Br18 -0.00273 -0.00107 0.00280
Br19 0.00625 -0.00800 0.05094
Br20 -0.00497 -0.02062 -0.01209
Br21 -0.04062 0.00031 -0.00898
Br22 -0.00646 -0.00076 -0.00829
Br23 0.00006 -0.00207 -0.00708
Br24 0.00656 -0.00395 -0.00113
Sr1 -0.00341 -0.07173 0.00824
Sr2 -0.00169 0.00152 -0.00460
Cs1 -0.00197 -0.00204 -0.00136
Cs2 0.00151 0.00199 0.00274
Cs3 0.00334 0.00215 0.00421
Cs4 0.00123 0.00512 -0.00156
Cs5 0.00319 0.00261 0.00705
Cs6 -0.00253 -0.00262 -0.00648
Cs7 -0.00057 -0.00308 0.00108
Cs8 -0.00215 0.00108 -0.00153
Hg1 -0.00008 0.00960 0.00665
Pb1 0.00333 0.00492 0.00275
Pb2 0.01371 0.01330 -0.01187
Pb3 -0.01364 -0.01126 0.01277

Sr1 moved by -0.00007 -0.01500 0.00000
Mn1 0.00001 -0.00542 -0.00330
Mn2 0.00437 -0.00160 0.00470
Br1 -0.00852 0.00591 -0.04626
Br2 -0.00128 -0.00223 -0.00043
Br3 0.00319 -0.00021 0.00107
Br4 -0.00490 -0.00316 -0.00557
Br5 0.00113 0.00290 -0.00166
Br6 0.00132 -0.00456 0.01076
Br7 -0.00142 -0.00132 -0.00215
Br8 -0.00034 -0.02128 -0.00572
Br9 -0.00328 0.00195 -0.00031
Br10 -0.00349 -0.00191 0.00699
Br11 0.00709 0.00155 -0.00329
Br12 0.01286 -0.01236 0.01486
Br13 0.00129 0.00235 0.00281
Br14 0.00105 0.00875 0.00191
Br15 0.03733 0.00102 0.00586
Br16 -0.00989 -0.00817 0.01474
Br17 -0.00174 -0.00871 -0.00284
Br18 -0.00433 0.00102 -0.00098
Br19 0.00922 -0.00367 0.04940
Br20 -0.00498 -0.01867 -0.01176
Br21 -0.03733 0.00004 -0.00501
Br22 -0.00508 0.00114 -0.01071
Br23 0.00012 -0.00145 -0.00773
Br24 0.00517 -0.00262 -0.00395
Sr1 -0.00290 0.07781 -0.01224
Sr2 0.00214 -0.00239 0.00318
Cs1 -0.00192 -0.00367 -0.00119
Cs2 0.00160 0.00308 -0.00081
Cs3 0.00296 -0.00503 0.00734
Cs4 0.00094 -0.00228 0.00105
Cs5 0.00305 0.00353 0.00361
Cs6 -0.00248 -0.00389 -0.00587
Cs7 -0.00129 0.00065 0.00015
Cs8 -0.00247 0.00548 -0.00203
Hg1 -0.00008 -0.00380 -0.00194
Pb1 0.00312 0.00025 0.00741
Pb2 0.01428 0.02141 -0.01546
Pb3 -0.01453 -0.02046 0.01538

Sr1 moved by 0.00004 0.00530 0.01403
Mn1 0.00085 0.00814 0.00443
Mn2 0.00368 -0.00136 0.00491
Br1 -0.00570 0.00600 -0.05074
Br2 -0.00117 -0.00131 -0.00063
Br3 -0.00003 0.00032 -0.00360
Br4 -0.00488 -0.00326 -0.00554
Br5 0.00107 0.00280 -0.00078
Br6 0.00188 -0.00353 0.01228
Br7 0.00137 -0.00068 -0.00671
Br8 -0.00074 0.00849 0.01493
Br9 0.00010 -0.00226 0.00201
Br10 -0.00685 -0.00083 0.01076
Br11 0.00519 0.03434 0.02464
Br12 0.01198 -0.00974 0.01490
Br13 -0.00155 -0.00155 0.00505
Br14 0.00103 0.00819 0.00254
Br15 0.04067 -0.00290 0.00789
Br16 -0.00204 -0.00267 0.01400
Br17 -0.00149 -0.00811 -0.00402
Br18 -0.00425 0.00132 -0.00069
Br19 0.00578 -0.00789 0.05182
Br20 -0.00502 -0.02031 -0.01269
Br21 -0.04080 0.00007 -0.00930
Br22 -0.00518 0.00100 -0.01076
Br23 0.00010 -0.00158 -0.00784
Br24 0.00517 -0.00218 -0.00392
Sr1 -0.00543 -0.01406 -0.07906
Sr2 0.00265 -0.00264 0.00209
Cs1 -0.00192 -0.00274 -0.00053
Cs2 0.00146 0.00378 0.00030
Cs3 0.00288 -0.00214 0.00447
Cs4 0.00077 0.00102 -0.00219
Cs5 0.00330 0.00456 0.00356
Cs6 -0.00252 -0.00316 -0.00531
Cs7 -0.00096 -0.00138 0.00478
Cs8 -0.00253 0.00322 0.00301
Hg1 -0.00010 0.00934 0.00703
Pb1 0.00320 0.00126 0.00842
Pb2 0.01370 0.01771 -0.00844
Pb3 -0.01367 -0.01530 0.00891

Sr1 moved by -0.00004 -0.00530 -0.01403
Mn1 -0.00008 -0.00633 -0.00426
Mn2 0.00010 0.00380 -0.00361
Br1 -0.00856 0.00636 -0.04557
Br2 -0.00087 0.00112 0.00345
Br3 0.00303 0.00010 0.00125
Br4 -0.00631 -0.00514 -0.00252
Br5 0.00163 -0.00166 -0.00364
Br6 -0.01526 0.01060 -0.01045
Br7 -0.00126 -0.00074 -0.00192
Br8 -0.00037 -0.02001 -0.00711
Br9 -0.00347 0.00171 -0.00075
Br10 0.01544 0.00553 -0.00575
Br11 0.00720 0.00127 -0.00678
Br12 -0.00491 0.00939 -0.01552
Br13 0.00147 0.00192 0.00224
Br14 0.00144 0.00485 0.00035
Br15 0.03692 0.00109 0.00548
Br16 0.00865 0.00008 0.00658
Br17 -0.00133 -0.00546 0.00012
Br18 -0.00281 -0.00138 0.00251
Br19 0.00969 -0.00379 0.04852
Br20 -0.00493 -0.01898 -0.01116
Br21 -0.03715 0.00028 -0.00469
Br22 -0.00637 -0.00061 -0.00823
Br23 0.00007 -0.00194 -0.00698
Br24 0.00656 -0.00440 -0.00115
Sr1 -0.00127 0.01969 0.07506
Sr2 -0.00219 0.00176 -0.00351
Cs1 -0.00197 -0.00297 -0.00202
Cs2 0.00164 0.00129 0.00163
Cs3 0.00343 -0.00078 0.00710
Cs4 0.00140 0.00186 0.00167
Cs5 0.00294 0.00160 0.00707
Cs6 -0.00249 -0.00334 -0.00704
Cs7 -0.00089 -0.00106 -0.00350
Cs8 -0.00209 0.00334 -0.00664
Hg1 -0.00007 -0.00355 -0.00233
Pb1 0.00326 0.00391 0.00175
Pb2 0.01429 0.01700 -0.01889
Pb3 -0.01450 -0.01641 0.01923

Sr2 moved by 0.01500 0.00000 0.00002
Mn1 0.00011 0.00025 -0.00050
Mn2 0.00202 0.00115 0.00117
Br1 -0.00720 0.00627 -0.04800
Br2 -0.00103 -0.00020 0.00130
Br3 0.00139 0.00023 -0.00126
Br4 -0.00545 -0.00426 -0.00403
Br5 0.00135 0.00016 -0.00254
Br6 -0.00712 0.00342 0.00083
Br7 0.00014 -0.00069 -0.00434
Br8 -0.00114 -0.00554 0.00357
Br9 -0.00185 -0.00023 0.00044
Br10 0.00482 0.00267 0.00183
Br11 0.00561 0.01805 0.00864
Br12 0.03237 -0.00800 0.01126
Br13 0.00005 0.00020 0.00354
Br14 0.00206 0.00816 0.00224
Br15 0.03884 -0.00094 0.00674
Br16 0.00977 0.00617 -0.00419
Br17 -0.00063 -0.00501 -0.00103
Br18 0.02323 -0.00680 0.01084
Br19 0.00769 -0.00578 0.05029
Br20 -0.00542 -0.01889 -0.01160
Br21 -0.03892 0.00015 -0.00693
Br22 -0.00097 0.00637 -0.02195
Br23 -0.00040 -0.00227 -0.00800
Br24 0.00409 -0.00251 -0.00386
Sr1 0.00254 0.00097 0.00141
Sr2 -0.08321 -0.00036 -0.00174
Cs1 -0.00257 -0.00306 -0.00135
Cs2 0.00086 0.00224 0.00091
Cs3 0.00314 -0.00143 0.00597
Cs4 0.00422 0.00182 -0.00107
Cs5 0.00231 0.00312 0.00550
Cs6 -0.00322 -0.00321 -0.00613
Cs7 0.00219 -0.00119 -0.00048
Cs8 -0.00232 0.00314 -0.00170
Hg1 -0.00011 0.00335 0.00283
Pb1 0.01189 -0.00031 0.00991
Pb2 0.01447 0.01782 -0.01330
Pb3 -0.01362 -0.01506 0.01476

Sr2 moved by -0.01500 0.00000 -0.00002
Mn1 0.00067 0.00155 0.00066
Mn2 0.00175 0.00130 0.00010
Br1 -0.00706 0.00609 -0.04832
Br2 -0.00101 0.00002 0.00154
Br3 0.00163 0.00018 -0.00107
Br4 -0.00575 -0.00415 -0.00403
Br5 0.00135 0.00095 -0.00189
Br6 -0.00600 0.00340 0.00116
Br7 -0.00004 -0.00075 -0.00428
Br8 0.00003 -0.00477 0.00498
Br9 -0.00154 -0.00031 0.00080
Br10 0.00359 0.00192 0.00320
Br11 0.00683 0.01618 0.00821
Br12 -0.02734 0.00864 -0.01305
Br13 -0.00012 0.00017 0.00374
Br14 0.00045 0.00506 0.00074
Br15 0.03875 -0.00086 0.00664
Br16 -0.00329 -0.00862 0.02454
Br17 -0.00224 -0.00874 -0.00297
Br18 -0.02867 0.00616 -0.00817
Br19 0.00778 -0.00588 0.05005
Br20 -0.00454 -0.02039 -0.01225
Br21 -0.03904 0.00020 -0.00706
Br22 -0.01060 -0.00614 0.00324
Br23 0.00057 -0.00126 -0.00683
Br24 0.00765 -0.00407 -0.00120
Sr1 -0.00902 0.00487 -0.00520
Sr2 0.08381 -0.00058 0.00043
Cs1 -0.00133 -0.00264 -0.00120
Cs2 0.00225 0.00283 0.00102
Cs3 0.00316 -0.00148 0.00561
Cs4 -0.00204 0.00101 0.00050
Cs5 0.00393 0.00304 0.00516
Cs6 -0.00180 -0.00330 -0.00622
Cs7 -0.00405 -0.00119 0.00176
Cs8 -0.00230 0.00341 -0.00186
Hg1 -0.00005 0.00243 0.00186
Pb1 -0.00536 0.00547 0.00028
Pb2 0.01351 0.01686 -0.01405
Pb3 -0.01455 -0.01663 0.01342

Sr2 moved by 0.00007 0.01500 0.00000
Mn1 -0.00025 0.00453 -0.00112
Mn2 0.00167 0.00457 -0.00033
Br1 -0.00795 0.00464 -0.04759
Br2 -0.00104 -0.00319 -0.00028
Br3 0.00052 0.00094 -0.00273
Br4 -0.00666 -0.00529 -0.00236
Br5 0.00131 -0.00234 -0.00371
Br6 -0.00611 0.00233 0.00204
Br7 0.00099 -0.00012 -0.00584
Br8 -0.00085 -0.00370 0.00499
Br9 -0.00256 0.00042 -0.00083
Br10 0.00374 0.00138 0.00383
Br11 0.00604 0.01518 0.00837
Br12 -0.00608 0.00452 -0.00441
Br13 0.00084 0.00078 0.00219
Br14 0.00343 0.02973 0.01228
Br15 0.03966 -0.00279 0.00729
Br16 0.01049 0.00723 -0.00372
Br17 0.00088 0.01734 0.00967
Br18 -0.01214 0.00395 -0.00251
Br19 0.00690 -0.00735 0.05075
Br20 -0.00511 -0.02138 -0.01201
Br21 -0.03812 -0.00170 -0.00642
Br22 -0.00019 0.00761 -0.02222
Br23 -0.00019 -0.00021 -0.00669
Br24 0.00647 -0.00440 -0.00143
Sr1 -0.00165 0.00484 -0.00495
Sr2 -0.00006 -0.08721 0.00642
Cs1 -0.00221 -0.00443 -0.00095
Cs2 0.00123 0.00098 0.00112
Cs3 0.00317 -0.00085 0.00557
Cs4 0.00103 0.00073 0.00136
Cs5 0.00293 0.00696 0.00331
Cs6 -0.00269 0.00041 -0.00809
Cs7 -0.00104 -0.00176 0.00237
Cs8 -0.00229 0.00399 -0.00195
Hg1 0.00006 -0.00054 0.00411
Pb1 0.00587 0.00528 0.00119
Pb2 0.01402 0.02615 -0.00715
Pb3 -0.01410 -0.00726 0.02039

Sr2 moved by -0.00007 -0.01500 0.00000
Mn1 0.00103 -0.00273 0.00128
Mn2 0.00209 -0.00213 0.00161
Br1 -0.00632 0.00771 -0.04873
Br2 -0.00100 0.00302 0.00311
Br3 0.00248 -0.00053 0.00038
Br4 -0.00454 -0.00311 -0.00569
Br5 0.00139 0.00345 -0.00072
Br6 -0.00702 0.00449 -0.00005
Br7 -0.00088 -0.00131 -0.00279
Br8 -0.00027 -0.00662 0.00355
Br9 -0.00082 -0.00096 0.00208
Br10 0.00468 0.00321 0.00119
Br11 0.00639 0.01907 0.00849
Br12 0.01291 -0.00462 0.00356
Br13 -0.00092 -0.00041 0.00510
Br14 -0.00110 -0.01827 -0.01040
Br15 0.03792 0.00099 0.00608
Br16 -0.00386 -0.00986 0.02410
Br17 -0.00358 -0.02935 -0.01257
Br18 0.00506 -0.00392 0.00433
Br19 0.00857 -0.00431 0.04959
Br20 -0.00484 -0.01792 -0.01185
Br21 -0.03983 0.00204 -0.00758
Br22 -0.01152 -0.00722 0.00349
Br23 0.00036 -0.00331 -0.00813
Br24 0.00527 -0.00218 -0.00363
Sr1 -0.00478 0.00096 0.00121
Sr2 0.00051 0.08636 -0.00780
Cs1 -0.00168 -0.00129 -0.00160
Cs2 0.00187 0.00410 0.00081
Cs3 0.00314 -0.00207 0.00600
Cs4 0.00114 0.00216 -0.00190
Cs5 0.00330 -0.00076 0.00732
Cs6 -0.00232 -0.00696 -0.00423
Cs7 -0.00081 -0.00067 -0.00112
Cs8 -0.00233 0.00256 -0.00162
Hg1 -0.00022 0.00633 0.00059
Pb1 0.00060 -0.00007 0.00895
Pb2 0.01397 0.00857 -0.02018
Pb3 -0.01408 -0.02447 0.00776

Sr2 moved by 0.00004 0.00530 0.01403
Mn1 -0.00035 0.00085 -0.00303
Mn2 0.00189 0.00084 0.00418
Br1 -0.00777 0.00529 -0.04755
Br2 -0.00106 -0.00180 -0.00059
Br3 0.00079 0.00009 -0.00290
Br4 -0.00396 -0.00281 -0.00630
Br5 0.00132 -0.00154 -0.00449
Br6 -0.00712 0.00431 -0.00069
Br7 0.00085 -0.00077 -0.00612
Br8 -0.00036 -0.00619 0.00226
Br9 -0.00247 -0.00039 -0.00116
Br10 0.00487 0.00334 0.00088
Br11 0.00638 0.01833 0.00984
Br12 0.01344 -0.00217 0.00562
Br13 0.00080 0.00013 0.00175
Br14 0.00312 0.02577 0.01221
Br15 0.03967 -0.00190 0.00770
Br16 -0.00620 -0.01053 0.03037
Br17 0.00056 0.01388 0.00959
Br18 0.00565 -0.00202 0.00610
Br19 0.00709 -0.00675 0.05076
Br20 -0.00491 -0.01851 -0.01039
Br21 -0.03815 -0.00078 -0.00598
Br22 -0.01322 -0.00840 0.00914
Br23 0.00025 -0.00279 -0.00920
Br24 0.00520 -0.00239 -0.00421
Sr1 -0.00576 -0.00004 0.00123
Sr2 -0.00086 -0.02450 -0.08361
Cs1 -0.00170 -0.00254 0.00221
Cs2 0.00186 0.00284 0.00468
Cs3 0.00314 -0.00140 0.00673
Cs4 0.00091 0.00297 -0.00085
Cs5 0.00340 0.00225 0.00335
Cs6 -0.00231 -0.00391 -0.00825
Cs7 -0.00114 0.00010 -0.00011
Cs8 -0.00233 0.00320 -0.00093
Hg1 0.00006 0.00350 0.00630
Pb1 -0.00124 -0.00109 0.00931
Pb2 0.01387 0.02416 -0.00796
Pb3 -0.01422 -0.00862 0.02013

Sr2 moved by -0.00004 -0.00530 -0.01403
Mn1 0.00113 0.00095 0.00319
Mn2 0.00187 0.00160 -0.00289
Br1 -0.00650 0.00707 -0.04876
Br2 -0.00098 0.00163 0.00343
Br3 0.00222 0.00032 0.00056
Br4 -0.00724 -0.00559 -0.00175
Br5 0.00138 0.00265 0.00006
Br6 -0.00601 0.00251 0.00269
Br7 -0.00074 -0.00067 -0.00250
Br8 -0.00077 -0.00413 0.00628
Br9 -0.00091 -0.00015 0.00241
Br10 0.00355 0.00125 0.00414
Br11 0.00606 0.01592 0.00702
Br12 -0.00663 0.00221 -0.00639
Br13 -0.00088 0.00025 0.00553
Br14 -0.00075 -0.01398 -0.00984
Br15 0.03791 0.00010 0.00568
Br16 0.01309 0.00840 -0.01023
Br17 -0.00329 -0.02621 -0.01298
Br18 -0.01271 0.00193 -0.00436
Br19 0.00838 -0.00491 0.04957
Br20 -0.00504 -0.02078 -0.01346
Br21 -0.03980 0.00113 -0.00801
Br22 0.00129 0.00834 -0.02765
Br23 -0.00007 -0.00073 -0.00561
Br24 0.00654 -0.00420 -0.00085
Sr1 -0.00066 0.00585 -0.00496
Sr2 0.00129 0.02359 0.08222
Cs1 -0.00219 -0.00317 -0.00472
Cs2 0.00124 0.00224 -0.00279
Cs3 0.00316 -0.00151 0.00484
Cs4 0.00127 -0.00009 0.00033
Cs5 0.00283 0.00390 0.00730
Cs6 -0.00270 -0.00259 -0.00409
Cs7 -0.00072 -0.00252 0.00134
Cs8 -0.00229 0.00335 -0.00264
Hg1 -0.00023 0.00229 -0.00160
Pb1 0.00769 0.00628 0.00083
Pb2 0.01412 0.01056 -0.01938
Pb3 -0.01396 -0.02310 0.00804

Cs1 moved by 0.01500 0.00000 0.00002
Mn1 0.00036 0.00091 0.00009
Mn2 0.00102 0.00117 0.00096
Br1 -0.00707 0.00618 -0.04814
Br2 -0.00083 0.00000 0.00144
Br3 0.00308 0.00281 -0.00126
Br4 -0.00465 -0.00611 -0.00413
Br5 0.00189 0.00064 -0.00239
Br6 -0.00661 0.00347 0.00086
Br7 0.00037 -0.00076 -0.00434
Br8 -0.00081 -0.00517 0.00425
Br9 0.00012 -0.00139 -0.00227
Br10 0.00422 0.00228 0.00256
Br11 0.00622 0.01714 0.00842
Br12 0.00332 0.00004 -0.00051
Br13 0.00106 0.00066 0.00502
Br14 0.00138 0.00644 0.00135
Br15 0.03893 -0.00094 0.00677
Br16 0.00329 -0.00129 0.01028
Br17 -0.00098 -0.00668 -0.00190
Br18 -0.00381 0.00030 0.00130
Br19 0.00783 -0.00583 0.05015
Br20 -0.00505 -0.01964 -0.01194
Br21 -0.03882 0.00010 -0.00689
Br22 -0.00471 0.00199 -0.00569
Br23 0.00275 -0.00178 -0.00744
Br24 0.00564 -0.00396 -0.00260
Sr1 -0.00317 0.00288 -0.00184
Sr2 -0.00039 -0.00070 -0.00033
Cs1 -0.01657 -0.00422 -0.00383
Cs2 0.00117 0.00251 0.00099
Cs3 0.00436 -0.00163 0.00595
Cs4 0.00131 0.00145 -0.00025
Cs5 0.00313 0.00308 0.00532
Cs6 -0.00270 -0.00315 -0.00625
Cs7 -0.00023 -0.00121 0.00064
Cs8 -0.00208 0.00328 -0.00179
Hg1 0.00345 0.00297 0.00253
Pb1 0.00647 0.00259 0.00486
Pb2 0.01269 0.01742 -0.01390
Pb3 -0.01560 -0.01582 0.01396

Cs1 moved by -0.01500 0.00000 -0.00002
Mn1 0.00041 0.00089 0.00007
Mn2 0.00274 0.00130 0.00032
Br1 -0.00720 0.00618 -0.04817
Br2 -0.00122 -0.00019 0.00140
Br3 -0.00003 -0.00232 -0.00107
Br4 -0.00653 -0.00234 -0.00393
Br5 0.00081 0.00049 -0.00203
Br6 -0.00651 0.00334 0.00114
Br7 -0.00029 -0.00064 -0.00428
Br8 -0.00031 -0.00514 0.00429
Br9 -0.00356 0.00090 0.00360
Br10 0.00420 0.00232 0.00246
Br11 0.00622 0.01711 0.00844
Br12 0.00348 -0.00003 -0.00035
Br13 -0.00110 -0.00027 0.00232
Br14 0.00109 0.00660 0.00154
Br15 0.03865 -0.00086 0.00660
Br16 0.00319 -0.00133 0.01038
Br17 -0.00185 -0.00688 -0.00201
Br18 -0.00325 -0.00035 0.00052
Br19 0.00764 -0.00583 0.05019
Br20 -0.00490 -0.01964 -0.01190
Br21 -0.03913 0.00025 -0.00709
Br22 -0.00684 -0.00163 -0.01337
Br23 -0.00252 -0.00176 -0.00741
Br24 0.00609 -0.00261 -0.00247
Sr1 -0.00325 0.00293 -0.00191
Sr2 0.00085 -0.00018 -0.00106
Cs1 0.01261 -0.00157 0.00124
Cs2 0.00193 0.00255 0.00094
Cs3 0.00194 -0.00129 0.00564
Cs4 0.00087 0.00143 -0.00028
Cs5 0.00311 0.00308 0.00534
Cs6 -0.00231 -0.00336 -0.00609
Cs7 -0.00162 -0.00121 0.00060
Cs8 -0.00254 0.00327 -0.00177
Hg1 -0.00361 0.00286 0.00219
Pb1 -0.00001 0.00254 0.00527
Pb2 0.01530 0.01729 -0.01344
Pb3 -0.01258 -0.01591 0.01419

Cs1 moved by 0.00007 0.01500 0.00000
Mn1 0.00032 0.00164 -0.00028
Mn2 0.00224 0.00452 -0.00074
Br1 -0.00773 0.00551 -0.04755
Br2 -0.00106 -0.00205 0.00070
Br3 0.00378 0.00527 -0.00174
Br4 -0.00726 0.00006 -0.00361
Br5 0.00141 0.00287 -0.00235
Br6 -0.00614 0.00261 0.00155
Br7 -0.00013 -0.00053 -0.00414
Br8 -0.00061 -0.00624 0.00333
Br9 -0.00282 0.00109 0.00212
Br10 0.00394 0.00156 0.00291
Br11 0.00623 0.01716 0.00875
Br12 0.00331 0.00021 -0.00059
Br13 0.00067 0.00144 0.00369
Br14 0.00123 0.00676 0.00123
Br15 0.03870 -0.00086 0.00656
Br16 0.00325 -0.00135 0.01011
Br17 -0.00137 -0.00666 -0.00088
Br18 -0.00373 0.00067 0.00000
Br19 0.00793 -0.00563 0.05021
Br20 -0.00500 -0.02030 -0.01242
Br21 -0.03849 -0.00045 -0.00632
Br22 -0.00354 0.00287 -0.00565
Br23 0.00003 0.00127 -0.00641
Br24 0.00519 -0.00456 -0.00263
Sr1 -0.00319 0.00372 -0.00206
Sr2 0.00002 -0.00201 0.00024
Cs1 -0.00343 -0.02126 -0.00762
Cs2 0.00153 0.00392 0.00208
Cs3 0.00296 -0.00197 0.00474
Cs4 0.00109 0.00151 0.00040
Cs5 0.00312 0.00331 0.00467
Cs6 -0.00246 -0.00231 -0.00541
Cs7 -0.00089 -0.00175 -0.00026
Cs8 -0.00231 0.00478 -0.00165
Hg1 0.00028 0.00121 0.00371
Pb1 0.00297 0.00153 0.00678
Pb2 0.01416 0.02102 -0.01565
Pb3 -0.01421 -0.01856 0.01416

Cs1 moved by -0.00007 -0.01500 0.00000
Mn1 0.00046 0.00017 0.00044
Mn2 0.00152 -0.00208 0.00203
Br1 -0.00654 0.00685 -0.04875
Br2 -0.00098 0.00187 0.00213
Br3 -0.00061 -0.00458 -0.00062
Br4 -0.00380 -0.00878 -0.00448
Br5 0.00129 -0.00182 -0.00199
Br6 -0.00699 0.00420 0.00045
Br7 0.00020 -0.00081 -0.00450
Br8 -0.00051 -0.00407 0.00520
Br9 -0.00057 -0.00164 -0.00085
Br10 0.00447 0.00304 0.00211
Br11 0.00620 0.01709 0.00810
Br12 0.00348 -0.00020 -0.00027
Br13 -0.00075 -0.00108 0.00360
Br14 0.00124 0.00628 0.00166
Br15 0.03888 -0.00095 0.00682
Br16 0.00324 -0.00127 0.01054
Br17 -0.00146 -0.00689 -0.00302
Br18 -0.00332 -0.00073 0.00181
Br19 0.00755 -0.00603 0.05013
Br20 -0.00495 -0.01899 -0.01142
Br21 -0.03946 0.00080 -0.00766
Br22 -0.00805 -0.00250 -0.01344
Br23 0.00013 -0.00480 -0.00841
Br24 0.00657 -0.00202 -0.00244
Sr1 -0.00323 0.00209 -0.00169
Sr2 0.00044 0.00113 -0.00163
Cs1 -0.00068 0.01558 0.00513
Cs2 0.00157 0.00115 -0.00015
Cs3 0.00335 -0.00093 0.00684
Cs4 0.00108 0.00136 -0.00095
Cs5 0.00312 0.00286 0.00598
Cs6 -0.00255 -0.00420 -0.00695
Cs7 -0.00097 -0.00067 0.00151
Cs8 -0.00231 0.00176 -0.00192
Hg1 -0.00043 0.00453 0.00100
Pb1 0.00350 0.00369 0.00336
Pb2 0.01383 0.01371 -0.01171
Pb3 -0.01396 -0.01314 0.01398

Cs1 moved by 0.00004 0.00530 0.01403
Mn1 0.00053 0.00097 0.00106
Mn2 0.00224 0.00134 -0.00187
Br1 -0.00731 0.00611 -0.04805
Br2 -0.00104 -0.00056 0.00161
Br3 0.00223 0.00155 -0.00049
Br4 -0.00725 -0.00276 -0.00230
Br5 0.00126 0.00085 -0.00031
Br6 -0.00649 0.00341 0.00140
Br7 -0.00019 -0.00080 -0.00317
Br8 -0.00053 -0.00647 0.00378
Br9 -0.00432 0.00149 0.00597
Br10 0.00423 0.00223 0.00269
Br11 0.00623 0.01744 0.00830
Br12 0.00308 0.00019 -0.00126
Br13 0.00138 0.00109 0.00612
Br14 0.00124 0.00536 0.00000
Br15 0.03823 -0.00055 0.00573
Br16 0.00344 -0.00124 0.00956
Br17 -0.00134 -0.00494 -0.00221
Br18 -0.00287 -0.00047 -0.00024
Br19 0.00844 -0.00539 0.04928
Br20 -0.00506 -0.02048 -0.01260
Br21 -0.03895 0.00011 -0.00696
Br22 -0.00267 0.00441 -0.00058
Br23 -0.00011 0.00025 -0.00483
Br24 0.00604 -0.00402 -0.00145
Sr1 -0.00322 0.00312 -0.00117
Sr2 0.00008 -0.00069 0.00296
Cs1 -0.00463 -0.01523 -0.02425
Cs2 0.00157 0.00407 0.00145
Cs3 0.00321 -0.00260 0.00528
Cs4 0.00110 0.00200 0.00107
Cs5 0.00314 0.00264 0.00575
Cs6 -0.00260 -0.00220 -0.00551
Cs7 -0.00087 -0.00218 0.00056
Cs8 -0.00231 0.00392 -0.00198
Hg1 -0.00013 0.00363 -0.00052
Pb1 0.00463 0.00422 0.00371
Pb2 0.01402 0.01693 -0.01554
Pb3 -0.01445 -0.01680 0.01900

Cs1 moved by -0.00004 -0.00530 -0.01403
Mn1 0.00025 0.00083 -0.00089
Mn2 0.00152 0.00111 0.00314
Br1 -0.00695 0.00625 -0.04827
Br2 -0.00100 0.00038 0.00122
Br3 0.00079 -0.00112 -0.00185
Br4 -0.00391 -0.00570 -0.00576
Br5 0.00144 0.00024 -0.00406
Br6 -0.00663 0.00340 0.00060
Br7 0.00030 -0.00062 -0.00545
Br8 -0.00059 -0.00385 0.00476
Br9 0.00075 -0.00192 -0.00447
Br10 0.00418 0.00236 0.00233
Br11 0.00620 0.01680 0.00855
Br12 0.00372 -0.00019 0.00040
Br13 -0.00134 -0.00067 0.00135
Br14 0.00124 0.00769 0.00289
Br15 0.03935 -0.00125 0.00763
Br16 0.00304 -0.00138 0.01110
Br17 -0.00149 -0.00864 -0.00171
Br18 -0.00421 0.00042 0.00205
Br19 0.00704 -0.00627 0.05106
Br20 -0.00489 -0.01881 -0.01125
Br21 -0.03900 0.00024 -0.00703
Br22 -0.00913 -0.00429 -0.01892
Br23 0.00030 -0.00378 -0.00999
Br24 0.00570 -0.00256 -0.00362
Sr1 -0.00320 0.00270 -0.00259
Sr2 0.00038 -0.00019 -0.00439
Cs1 0.00107 0.00972 0.02172
Cs2 0.00153 0.00101 0.00047
Cs3 0.00309 -0.00030 0.00629
Cs4 0.00107 0.00087 -0.00161
Cs5 0.00310 0.00352 0.00490
Cs6 -0.00241 -0.00432 -0.00683
Cs7 -0.00099 -0.00024 0.00069
Cs8 -0.00231 0.00263 -0.00158
Hg1 -0.00004 0.00215 0.00517
Pb1 0.00182 0.00095 0.00649
Pb2 0.01397 0.01777 -0.01178
Pb3 -0.01372 -0.01494 0.00920

Cs2 moved by 0.01500 0.00000 0.00002
Mn1 0.00036 0.00092 0.00010
Mn2 0.00092 0.00109 0.00102
Br1 -0.00704 0.00618 -0.04818
Br2 -0.00048 -0.00002 0.00121
Br3 0.00330 -0.00092 -0.00403
Br4 -0.00558 -0.00423 -0.00396
Br5 0.00156 0.00067 -0.00219
Br6 -0.00663 0.00258 0.00110
Br7 0.00108 -0.00029 -0.00307
Br8 0.00171 -0.00521 0.00424
Br9 -0.00020 0.00219 0.00053
Br10 0.00539 0.00106 0.00213
Br11 0.00611 0.01709 0.00840
Br12 0.00322 0.00021 0.00019
Br13 0.00034 0.00001 0.00364
Br14 0.00168 0.00663 0.00152
Br15 0.03894 -0.00097 0.00679
Br16 0.00478 0.00062 0.01369
Br17 -0.00126 -0.00688 -0.00207
Br18 -0.00364 0.00003 0.00080
Br19 0.00780 -0.00583 0.05019
Br20 -0.00497 -0.01964 -0.01193
Br21 -0.03884 0.00013 -0.00692
Br22 -0.00571 0.00022 -0.00955
Br23 -0.00015 -0.00178 -0.00743
Br24 0.00578 -0.00320 -0.00271
Sr1 -0.00028 0.00287 -0.00194
Sr2 -0.00046 -0.00076 -0.00025
Cs1 -0.00233 -0.00287 -0.00124
Cs2 -0.01296 0.00115 -0.00143
Cs3 0.00339 -0.00144 0.00578
Cs4 0.00180 0.00142 -0.00023
Cs5 0.00291 0.00321 0.00524
Cs6 -0.00250 -0.00326 -0.00618
Cs7 -0.00070 -0.00121 0.00064
Cs8 -0.00118 0.00312 -0.00165
Hg1 0.00345 0.00294 0.00249
Pb1 0.00330 0.00253 0.00517
Pb2 0.01248 0.01742 -0.01374
Pb3 -0.01540 -0.01580 0.01384

Cs2 moved by -0.01500 0.00000 -0.00002
Mn1 0.00041 0.00088 0.00007
Mn2 0.00284 0.00134 0.00025
Br1 -0.00723 0.00618 -0.04812
Br2 -0.00156 -0.00017 0.00162
Br3 -0.00023 0.00128 0.00160
Br4 -0.00561 -0.00417 -0.00410
Br5 0.00114 0.00046 -0.00223
Br6 -0.00649 0.00422 0.00090
Br7 -0.00101 -0.00117 -0.00560
Br8 -0.00289 -0.00507 0.00434
Br9 -0.00323 -0.00281 0.00071
Br10 0.00301 0.00357 0.00290
Br11 0.00633 0.01715 0.00845
Br12 0.00357 -0.00020 -0.00106
Br13 -0.00039 0.00033 0.00364
Br14 0.00079 0.00640 0.00138
Br15 0.03864 -0.00083 0.00658
Br16 0.00170 -0.00321 0.00702
Br17 -0.00157 -0.00669 -0.00184
Br18 -0.00342 -0.00009 0.00102
Br19 0.00768 -0.00582 0.05015
Br20 -0.00498 -0.01965 -0.01191
Br21 -0.03911 0.00022 -0.00707
Br22 -0.00583 0.00017 -0.00945
Br23 0.00032 -0.00175 -0.00740
Br24 0.00596 -0.00338 -0.00236
Sr1 -0.00614 0.00299 -0.00177
Sr2 0.00093 -0.00012 -0.00116
Cs1 -0.00156 -0.00283 -0.00130
Cs2 0.01613 0.00400 0.00340
Cs3 0.00291 -0.00147 0.00580
Cs4 0.00038 0.00145 -0.00029
Cs5 0.00333 0.00295 0.00541
Cs6 -0.00252 -0.00325 -0.00617
Cs7 -0.00116 -0.00122 0.00061
Cs8 -0.00344 0.00344 -0.00193
Hg1 -0.00362 0.00279 0.00216
Pb1 0.00316 0.00264 0.00500
Pb2 0.01551 0.01730 -0.01358
Pb3 -0.01278 -0.01591 0.01433

Cs2 moved by 0.00007 0.01500 0.00000
Mn1 0.00033 0.00174 -0.00024
Mn2 0.00216 0.00471 -0.00096
Br1 -0.00695 0.00636 -0.04811
Br2 -0.00095 0.00243 0.00109
Br3 0.00041 0.00154 0.00021
Br4 -0.00594 -0.00498 -0.00353
Br5 0.00131 -0.00143 -0.00291
Br6 -0.00702 0.00195 0.00116
Br7 0.00074 0.00052 -0.00434
Br8 -0.00058 -0.00202 0.00522
Br9 0.00037 0.00438 0.00007
Br10 0.00245 0.00586 0.00321
Br11 0.00620 0.01631 0.00775
Br12 0.00337 0.00063 -0.00120
Br13 -0.00026 0.00042 0.00377
Br14 0.00129 0.00664 0.00252
Br15 0.03926 -0.00153 0.00734
Br16 0.00536 0.00143 0.01409
Br17 -0.00141 -0.00654 -0.00217
Br18 -0.00353 0.00010 0.00089
Br19 0.00715 -0.00651 0.05075
Br20 -0.00496 -0.01977 -0.01175
Br21 -0.03905 0.00021 -0.00712
Br22 -0.00586 0.00013 -0.00965
Br23 0.00005 -0.00299 -0.00845
Br24 0.00643 -0.00413 -0.00186
Sr1 -0.00351 0.00235 -0.00033
Sr2 -0.00007 -0.00199 0.00020
Cs1 -0.00197 -0.00147 -0.00016
Cs2 0.00017 -0.01548 -0.00516
Cs3 0.00316 0.00008 0.00592
Cs4 0.00113 0.00091 -0.00114
Cs5 0.00316 0.00402 0.00611
Cs6 -0.00251 -0.00303 -0.00682
Cs7 -0.00092 -0.00114 0.00128
Cs8 -0.00248 0.00277 -0.00284
Hg1 0.00023 0.00141 0.00388
Pb1 0.00324 0.00372 0.00479
Pb2 0.01388 0.01461 -0.01363
Pb3 -0.01391 -0.01221 0.01212

Cs2 moved by -0.00007 -0.01500 0.00000
Mn1 0.00045 0.00006 0.00041
Mn2 0.00160 -0.00224 0.00222
Br1 -0.00731 0.00600 -0.04821
Br2 -0.00109 -0.00252 0.00166
Br3 0.00261 -0.00113 -0.00257
Br4 -0.00525 -0.00342 -0.00452
Br5 0.00139 0.00256 -0.00151
Br6 -0.00612 0.00486 0.00084
Br7 -0.00064 -0.00195 -0.00429
Br8 -0.00053 -0.00830 0.00331
Br9 -0.00392 -0.00520 0.00120
Br10 0.00584 -0.00099 0.00184
Br11 0.00623 0.01793 0.00909
Br12 0.00342 -0.00062 0.00034
Br13 0.00023 -0.00014 0.00352
Br14 0.00118 0.00639 0.00037
Br15 0.03831 -0.00027 0.00603
Br16 0.00116 -0.00404 0.00666
Br17 -0.00142 -0.00702 -0.00174
Br18 -0.00353 -0.00016 0.00093
Br19 0.00833 -0.00515 0.04959
Br20 -0.00499 -0.01952 -0.01209
Br21 -0.03890 0.00014 -0.00687
Br22 -0.00568 0.00026 -0.00935
Br23 0.00013 -0.00053 -0.00637
Br24 0.00531 -0.00245 -0.00320
Sr1 -0.00292 0.00344 -0.00340
Sr2 0.00053 0.00112 -0.00162
Cs1 -0.00192 -0.00424 -0.00240
Cs2 0.00313 0.02056 0.00705
Cs3 0.00314 -0.00299 0.00566
Cs4 0.00104 0.00197 0.00061
Cs5 0.00308 0.00214 0.00455
Cs6 -0.00250 -0.00348 -0.00553
Cs7 -0.00093 -0.00128 -0.00003
Cs8 -0.00214 0.00376 -0.00073
Hg1 -0.00040 0.00442 0.00081
Pb1 0.00322 0.00146 0.00536
Pb2 0.01411 0.02008 -0.01369
Pb3 -0.01427 -0.01952 0.01606

Cs2 moved by 0.00004 0.00530 0.01403
Mn1 0.00054 0.00106 0.00110
Mn2 0.00224 0.00125 -0.00176
Br1 -0.00645 0.00660 -0.04903
Br2 -0.00111 0.00010 0.00331
Br3 -0.00081 0.00177 0.00374
Br4 -0.00549 -0.00421 -0.00390
Br5 0.00133 0.00015 -0.00198
Br6 -0.00645 0.00266 0.00210
Br7 0.00128 0.00006 -0.00219
Br8 -0.00080 -0.00303 0.00701
Br9 -0.00095 0.00102 0.00132
Br10 0.00295 0.00352 0.00411
Br11 0.00611 0.01612 0.00766
Br12 0.00395 -0.00030 -0.00187
Br13 -0.00032 0.00011 0.00479
Br14 0.00131 0.00846 0.00120
Br15 0.03880 -0.00097 0.00670
Br16 0.00715 0.00340 0.01912
Br17 -0.00142 -0.00801 -0.00347
Br18 -0.00399 0.00029 -0.00004
Br19 0.00756 -0.00590 0.05027
Br20 -0.00496 -0.01952 -0.01220
Br21 -0.03951 0.00051 -0.00795
Br22 -0.00548 0.00034 -0.01029
Br23 0.00013 -0.00322 -0.00806
Br24 0.00585 -0.00320 -0.00223
Sr1 -0.00253 0.00437 -0.00264
Sr2 0.00007 -0.00084 0.00332
Cs1 -0.00193 -0.00132 -0.00078
Cs2 -0.00138 -0.00965 -0.02187
Cs3 0.00315 -0.00083 0.00560
Cs4 0.00116 0.00041 -0.00033
Cs5 0.00300 0.00420 0.00596
Cs6 -0.00248 -0.00369 -0.00574
Cs7 -0.00092 -0.00063 0.00200
Cs8 -0.00226 0.00217 -0.00224
Hg1 -0.00014 0.00380 -0.00030
Pb1 0.00322 0.00284 0.00617
Pb2 0.01364 0.01646 -0.00875
Pb3 -0.01406 -0.01636 0.01212

Cs2 moved by -0.00004 -0.00530 -0.01403
Mn1 0.00024 0.00074 -0.00094
Mn2 0.00152 0.00119 0.00305
Br1 -0.00782 0.00575 -0.04727
Br2 -0.00093 -0.00024 -0.00053
Br3 0.00400 -0.00146 -0.00634
Br4 -0.00570 -0.00419 -0.00415
Br5 0.00137 0.00097 -0.00244
Br6 -0.00668 0.00416 -0.00010
Br7 -0.00128 -0.00154 -0.00661
Br8 -0.00033 -0.00729 0.00153
Br9 -0.00244 -0.00158 -0.00007
Br10 0.00545 0.00112 0.00091
Br11 0.00632 0.01812 0.00919
Br12 0.00286 0.00030 0.00100
Br13 0.00025 0.00024 0.00249
Br14 0.00116 0.00459 0.00170
Br15 0.03878 -0.00084 0.00667
Br16 -0.00041 -0.00576 0.00203
Br17 -0.00141 -0.00555 -0.00044
Br18 -0.00307 -0.00034 0.00185
Br19 0.00791 -0.00576 0.05007
Br20 -0.00499 -0.01976 -0.01165
Br21 -0.03843 -0.00016 -0.00603
Br22 -0.00606 0.00004 -0.00872
Br23 0.00005 -0.00031 -0.00676
Br24 0.00589 -0.00338 -0.00284
Sr1 -0.00389 0.00145 -0.00113
Sr2 0.00039 -0.00004 -0.00469
Cs1 -0.00196 -0.00439 -0.00176
Cs2 0.00416 0.01451 0.02377
Cs3 0.00315 -0.00208 0.00598
Cs4 0.00101 0.00246 -0.00022
Cs5 0.00324 0.00197 0.00469
Cs6 -0.00253 -0.00282 -0.00661
Cs7 -0.00094 -0.00180 -0.00075
Cs8 -0.00236 0.00438 -0.00132
Hg1 -0.00002 0.00200 0.00505
Pb1 0.00324 0.00234 0.00399
Pb2 0.01435 0.01826 -0.01863
Pb3 -0.01411 -0.01534 0.01602

Cs3 moved by 0.01500 0.00000 0.00002
Mn1 -0.00036 0.00057 0.00051
Mn2 0.00511 0.00138 0.00073
Br1 -0.00712 0.00615 -0.04813
Br2 -0.00129 -0.00021 0.00135
Br3 0.00138 0.00032 -0.00138
Br4 -0.00513 -0.00417 -0.00410
Br5 0.00376 0.00064 -0.00222
Br6 -0.00479 0.00716 0.00113
Br7 -0.00005 -0.00083 -0.00414
Br8 -0.00034 -0.00525 0.00424
Br9 -0.00145 -0.00063 0.00069
Br10 0.00385 0.00290 0.00254
Br11 0.00664 0.01726 0.00854
Br12 0.00344 -0.00003 -0.00040
Br13 0.00119 -0.00160 0.00347
Br14 0.00111 0.00653 0.00143
Br15 0.03863 -0.00067 0.00717
Br16 0.00316 -0.00140 0.01044
Br17 -0.00142 -0.00679 -0.00196
Br18 -0.00338 -0.00013 0.00107
Br19 0.00908 -0.00467 0.05361
Br20 -0.00484 -0.01974 -0.01203
Br21 -0.03914 0.00027 -0.00715
Br22 -0.00571 0.00020 -0.00951
Br23 0.00057 -0.00167 -0.00762
Br24 0.00806 -0.00526 -0.00543
Sr1 -0.00415 0.00311 -0.00224
Sr2 0.00022 -0.00042 -0.00071
Cs1 -0.00074 -0.00305 -0.00115
Cs2 0.00179 0.00254 0.00096
Cs3 -0.01119 -0.00329 0.00498
Cs4 0.00085 0.00153 -0.00031
Cs5 0.00377 0.00307 0.00532
Cs6 -0.00231 -0.00322 -0.00612
Cs7 -0.00092 -0.00120 0.00060
Cs8 -0.00263 0.00323 -0.00168
Hg1 -0.00120 0.00301 0.00247
Pb1 0.00161 0.00284 0.00472
Pb2 0.01415 0.01737 -0.01358
Pb3 -0.01021 -0.01586 0.01387

Cs3 moved by -0.01500 0.00000 -0.00002
Mn1 0.00114 0.00123 -0.00035
Mn2 -0.00135 0.00102 0.00051
Br1 -0.00715 0.00621 -0.04818
Br2 -0.00075 0.00003 0.00148
Br3 0.00163 0.00009 -0.00096
Br4 -0.00609 -0.00424 -0.00398
Br5 -0.00105 0.00046 -0.00219
Br6 -0.00836 -0.00043 0.00086
Br7 0.00016 -0.00060 -0.00448
Br8 -0.00078 -0.00506 0.00430
Br9 -0.00191 0.00010 0.00056
Br10 0.00458 0.00170 0.00248
Br11 0.00579 0.01698 0.00832
Br12 0.00336 0.00003 -0.00046
Br13 -0.00129 0.00203 0.00382
Br14 0.00136 0.00650 0.00145
Br15 0.03895 -0.00113 0.00620
Br16 0.00332 -0.00122 0.01023
Br17 -0.00141 -0.00678 -0.00194
Br18 -0.00369 0.00007 0.00074
Br19 0.00641 -0.00697 0.04679
Br20 -0.00511 -0.01955 -0.01182
Br21 -0.03881 0.00008 -0.00683
Br22 -0.00583 0.00019 -0.00950
Br23 -0.00039 -0.00187 -0.00718
Br24 0.00374 -0.00137 0.00027
Sr1 -0.00228 0.00272 -0.00151
Sr2 0.00024 -0.00045 -0.00068
Cs1 -0.00315 -0.00264 -0.00142
Cs2 0.00131 0.00252 0.00097
Cs3 0.01751 0.00047 0.00660
Cs4 0.00133 0.00134 -0.00023
Cs5 0.00247 0.00308 0.00535
Cs6 -0.00271 -0.00329 -0.00622
Cs7 -0.00093 -0.00122 0.00064
Cs8 -0.00199 0.00332 -0.00189
Hg1 0.00103 0.00276 0.00222
Pb1 0.00485 0.00235 0.00546
Pb2 0.01384 0.01734 -0.01376
Pb3 -0.01796 -0.01580 0.01433

Cs3 moved by 0.00007 0.01500 0.00000
Mn1 0.00013 -0.00062 0.00069
Mn2 0.00282 0.00027 0.00207
Br1 -0.00737 0.00615 -0.04815
Br2 -0.00110 -0.00133 0.00033
Br3 0.00188 -0.00051 -0.00060
Br4 -0.00502 -0.00302 -0.00486
Br5 0.00121 0.00351 -0.00122
Br6 -0.00342 0.01123 0.00082
Br7 -0.00026 -0.00142 -0.00380
Br8 -0.00056 -0.00709 0.00374
Br9 -0.00183 -0.00064 0.00075
Br10 0.00494 0.00107 0.00254
Br11 0.00632 0.01782 0.01014
Br12 0.00358 -0.00055 -0.00005
Br13 -0.00194 0.00403 0.00405
Br14 0.00121 0.00620 0.00100
Br15 0.03851 -0.00017 0.00584
Br16 0.00295 -0.00203 0.01077
Br17 -0.00141 -0.00697 -0.00183
Br18 -0.00370 0.00020 0.00060
Br19 0.00941 -0.00442 0.05196
Br20 -0.00500 -0.01958 -0.01224
Br21 -0.03890 0.00028 -0.00695
Br22 -0.00557 0.00061 -0.00955
Br23 0.00026 0.00149 -0.00949
Br24 0.00369 -0.00088 -0.00048
Sr1 -0.00344 0.00649 -0.00394
Sr2 0.00026 0.00017 -0.00087
Cs1 -0.00211 -0.00338 -0.00231
Cs2 0.00156 0.00407 0.00105
Cs3 0.00136 -0.02302 0.00237
Cs4 0.00113 0.00232 0.00069
Cs5 0.00323 0.00261 0.00439
Cs6 -0.00254 -0.00316 -0.00549
Cs7 -0.00093 -0.00099 0.00002
Cs8 -0.00238 0.00457 -0.00092
Hg1 0.00007 0.00640 0.00060
Pb1 0.00334 -0.00040 0.00621
Pb2 0.01406 0.01859 -0.01382
Pb3 -0.01447 -0.01791 0.01595

Cs3 moved by -0.00007 -0.01500 0.00000
Mn1 0.00065 0.00243 -0.00054
Mn2 0.00093 0.00221 -0.00081
Br1 -0.00690 0.00621 -0.04816
Br2 -0.00094 0.00115 0.00251
Br3 0.00113 0.00092 -0.00172
Br4 -0.00617 -0.00539 -0.00320
Br5 0.00150 -0.00238 -0.00320
Br6 -0.00995 -0.00486 0.00117
Br7 0.00036 -0.00001 -0.00482
Br8 -0.00056 -0.00322 0.00480
Br9 -0.00153 0.00016 0.00050
Br10 0.00346 0.00352 0.00248
Br11 0.00611 0.01641 0.00671
Br12 0.00322 0.00056 -0.00082
Br13 0.00173 -0.00341 0.00326
Br14 0.00126 0.00685 0.00189
Br15 0.03907 -0.00163 0.00753
Br16 0.00353 -0.00059 0.00989
Br17 -0.00142 -0.00660 -0.00208
Br18 -0.00337 -0.00025 0.00121
Br19 0.00608 -0.00725 0.04839
Br20 -0.00495 -0.01971 -0.01160
Br21 -0.03905 0.00007 -0.00703
Br22 -0.00597 -0.00022 -0.00946
Br23 -0.00008 -0.00494 -0.00545
Br24 0.00810 -0.00573 -0.00467
Sr1 -0.00298 -0.00070 0.00022
Sr2 0.00020 -0.00105 -0.00053
Cs1 -0.00178 -0.00234 -0.00024
Cs2 0.00154 0.00100 0.00087
Cs3 0.00524 0.02024 0.00937
Cs4 0.00104 0.00056 -0.00121
Cs5 0.00301 0.00356 0.00627
Cs6 -0.00248 -0.00335 -0.00686
Cs7 -0.00092 -0.00143 0.00123
Cs8 -0.00224 0.00198 -0.00266
Hg1 -0.00023 -0.00060 0.00407
Pb1 0.00312 0.00557 0.00397
Pb2 0.01392 0.01612 -0.01352
Pb3 -0.01371 -0.01385 0.01222

Cs3 moved by 0.00004 0.00530 0.01403
Mn1 0.00015 0.00071 0.00344
Mn2 0.00178 0.00210 -0.00164
Br1 -0.00689 0.00629 -0.04888
Br2 -0.00094 -0.00139 0.00083
Br3 0.00129 0.00040 -0.00107
Br4 -0.00530 -0.00409 -0.00385
Br5 0.00128 0.00239 0.00021
Br6 -0.00501 0.00621 0.00185
Br7 0.00024 -0.00061 -0.00427
Br8 -0.00057 -0.00614 0.00416
Br9 -0.00124 -0.00086 0.00205
Br10 0.00406 0.00190 0.00353
Br11 0.00626 0.01835 0.00785
Br12 0.00330 0.00004 -0.00054
Br13 -0.00160 0.00119 0.00535
Br14 0.00116 0.00581 0.00091
Br15 0.03946 -0.00118 0.00545
Br16 0.00324 -0.00133 0.01043
Br17 -0.00141 -0.00672 -0.00222
Br18 -0.00409 0.00047 -0.00024
Br19 0.01120 -0.00314 0.05810
Br20 -0.00501 -0.02101 -0.01354
Br21 -0.03950 0.00043 -0.00794
Br22 -0.00513 0.00066 -0.01034
Br23 -0.00004 -0.00204 -0.00361
Br24 0.00266 -0.00021 0.00256
Sr1 -0.00338 0.00272 -0.00338
Sr2 0.00041 -0.00042 0.00026
Cs1 -0.00186 -0.00402 -0.00177
Cs2 0.00155 0.00320 0.00076
Cs3 0.00154 -0.01240 -0.01557
Cs4 0.00103 0.00263 0.00049
Cs5 0.00320 0.00213 0.00520
Cs6 -0.00254 -0.00261 -0.00485
Cs7 -0.00093 -0.00170 0.00107
Cs8 -0.00225 0.00450 -0.00140
Hg1 0.00012 0.00273 -0.00036
Pb1 0.00304 0.00183 0.01067
Pb2 0.01407 0.01757 -0.01245
Pb3 -0.01337 -0.01439 0.01277

Cs3 moved by -0.00004 -0.00530 -0.01403
Mn1 0.00063 0.00109 -0.00325
Mn2 0.00199 0.00035 0.00296
Br1 -0.00738 0.00607 -0.04743
Br2 -0.00110 0.00120 0.00200
Br3 0.00172 0.00002 -0.00127
Br4 -0.00594 -0.00434 -0.00430
Br5 0.00141 -0.00126 -0.00463
Br6 -0.00814 0.00057 0.00016
Br7 -0.00013 -0.00082 -0.00436
Br8 -0.00055 -0.00418 0.00437
Br9 -0.00214 0.00033 -0.00080
Br10 0.00436 0.00268 0.00149
Br11 0.00617 0.01591 0.00902
Br12 0.00350 -0.00003 -0.00032
Br13 0.00149 -0.00078 0.00193
Br14 0.00131 0.00723 0.00198
Br15 0.03813 -0.00062 0.00792
Br16 0.00324 -0.00129 0.01024
Br17 -0.00142 -0.00685 -0.00168
Br18 -0.00297 -0.00053 0.00206
Br19 0.00450 -0.00838 0.04268
Br20 -0.00494 -0.01827 -0.01030
Br21 -0.03845 -0.00008 -0.00605
Br22 -0.00642 -0.00027 -0.00866
Br23 0.00022 -0.00140 -0.01131
Br24 0.00929 -0.00654 -0.00789
Sr1 -0.00304 0.00310 -0.00038
Sr2 0.00005 -0.00045 -0.00166
Cs1 -0.00203 -0.00168 -0.00077
Cs2 0.00156 0.00187 0.00117
Cs3 0.00440 0.00946 0.02717
Cs4 0.00114 0.00026 -0.00103
Cs5 0.00303 0.00403 0.00545
Cs6 -0.00248 -0.00390 -0.00750
Cs7 -0.00093 -0.00072 0.00018
Cs8 -0.00237 0.00204 -0.00217
Hg1 -0.00029 0.00304 0.00506
Pb1 0.00343 0.00336 -0.00056
Pb2 0.01392 0.01713 -0.01488
Pb3 -0.01479 -0.01732 0.01535

Cs4 moved by 0.01500 0.00000 0.00002
Mn1 -0.00041 0.00083 0.00036
Mn2 0.00186 0.00123 0.00058
Br1 -0.00711 0.00617 -0.04810
Br2 -0.00102 -0.00011 0.00141
Br3 0.00134 0.00039 -0.00141
Br4 -0.00561 -0.00420 -0.00401
Br5 0.00123 0.00065 -0.00214
Br6 -0.00650 0.00341 0.00099
Br7 -0.00006 -0.00087 -0.00413
Br8 0.00005 -0.00506 0.00432
Br9 -0.00088 -0.00046 0.00034
Br10 0.00414 0.00227 0.00257
Br11 0.00642 0.01709 0.00839
Br12 0.00468 0.00190 0.00016
Br13 0.00176 0.00119 0.00623
Br14 0.00348 0.00654 0.00178
Br15 0.03852 -0.00142 0.00659
Br16 0.00294 -0.00041 0.01029
Br17 -0.00154 -0.00677 -0.00194
Br18 -0.00239 -0.00117 -0.00030
Br19 0.00852 -0.00780 0.05001
Br20 -0.00448 -0.01997 -0.01178
Br21 -0.03913 0.00024 -0.00713
Br22 -0.00589 0.00012 -0.00998
Br23 0.00027 -0.00173 -0.00736
Br24 0.00605 -0.00338 -0.00238
Sr1 -0.00406 0.00305 -0.00227
Sr2 0.00336 -0.00048 -0.00086
Cs1 -0.00172 -0.00285 -0.00126
Cs2 0.00226 0.00257 0.00102
Cs3 0.00291 -0.00141 0.00572
Cs4 -0.01250 0.00150 -0.00124
Cs5 0.00332 0.00306 0.00533
Cs6 -0.00204 -0.00324 -0.00629
Cs7 -0.00109 -0.00126 0.00076
Cs8 -0.00231 0.00329 -0.00177
Hg1 -0.00137 0.00276 0.00241
Pb1 0.00240 0.00310 0.00478
Pb2 0.01417 0.01733 -0.01362
Pb3 -0.00955 -0.01612 0.01393

Cs4 moved by -0.01500 0.00000 -0.00002
Mn1 0.00120 0.00098 -0.00019
Mn2 0.00190 0.00122 0.00069
Br1 -0.00716 0.00619 -0.04821
Br2 -0.00102 -0.00007 0.00142
Br3 0.00168 0.00003 -0.00093
Br4 -0.00558 -0.00420 -0.00404
Br5 0.00147 0.00049 -0.00227
Br6 -0.00663 0.00340 0.00101
Br7 0.00017 -0.00057 -0.00449
Br8 -0.00117 -0.00526 0.00422
Br9 -0.00247 -0.00010 0.00087
Br10 0.00428 0.00233 0.00245
Br11 0.00601 0.01715 0.00846
Br12 0.00214 -0.00185 -0.00100
Br13 -0.00187 -0.00086 0.00097
Br14 -0.00087 0.00652 0.00117
Br15 0.03904 -0.00038 0.00677
Br16 0.00353 -0.00222 0.01038
Br17 -0.00129 -0.00680 -0.00196
Br18 -0.00467 0.00113 0.00214
Br19 0.00697 -0.00390 0.05032
Br20 -0.00548 -0.01931 -0.01207
Br21 -0.03882 0.00011 -0.00686
Br22 -0.00565 0.00027 -0.00903
Br23 -0.00009 -0.00179 -0.00746
Br24 0.00569 -0.00320 -0.00268
Sr1 -0.00235 0.00275 -0.00148
Sr2 -0.00290 -0.00035 -0.00050
Cs1 -0.00217 -0.00285 -0.00129
Cs2 0.00084 0.00250 0.00090
Cs3 0.00339 -0.00150 0.00586
Cs4 0.01454 0.00142 0.00076
Cs5 0.00292 0.00310 0.00533
Cs6 -0.00297 -0.00328 -0.00605
Cs7 -0.00077 -0.00116 0.00048
Cs8 -0.00231 0.00326 -0.00180
Hg1 0.00121 0.00303 0.00229
Pb1 0.00405 0.00207 0.00537
Pb2 0.01382 0.01738 -0.01372
Pb3 -0.01862 -0.01568 0.01418

Cs4 moved by 0.00007 0.01500 0.00000
Mn1 0.00052 0.00387 -0.00186
Mn2 0.00192 0.00202 0.00048
Br1 -0.00743 0.00561 -0.04762
Br2 -0.00103 -0.00019 0.00164
Br3 0.00171 0.00034 -0.00101
Br4 -0.00546 -0.00416 -0.00414
Br5 0.00143 -0.00016 -0.00279
Br6 -0.00628 0.00276 0.00144
Br7 -0.00016 -0.00064 -0.00416
Br8 -0.00048 -0.00287 0.00528
Br9 -0.00237 0.00099 -0.00007
Br10 0.00381 0.00164 0.00302
Br11 0.00620 0.01527 0.00795
Br12 0.00533 0.00494 0.00044
Br13 0.00170 0.00200 0.00443
Br14 0.00120 0.00933 0.00221
Br15 0.03789 -0.00179 0.00673
Br16 0.00397 -0.00270 0.01059
Br17 -0.00150 -0.00771 -0.00263
Br18 -0.00521 0.00258 0.00216
Br19 0.00647 -0.00120 0.05055
Br20 -0.00520 -0.01718 -0.01253
Br21 -0.03848 -0.00052 -0.00631
Br22 -0.00546 0.00082 -0.01033
Br23 0.00008 -0.00192 -0.00799
Br24 0.00564 -0.00320 -0.00280
Sr1 -0.00336 0.00662 -0.00373
Sr2 0.00065 -0.00117 0.00121
Cs1 -0.00193 -0.00278 -0.00069
Cs2 0.00155 0.00200 0.00007
Cs3 0.00324 -0.00058 0.00672
Cs4 0.00094 -0.01775 -0.00456
Cs5 0.00309 0.00458 0.00546
Cs6 -0.00246 -0.00368 -0.00688
Cs7 -0.00102 -0.00047 0.00133
Cs8 -0.00231 0.00350 -0.00235
Hg1 -0.00022 0.00041 0.00273
Pb1 0.00376 -0.00002 0.00596
Pb2 0.01398 0.01845 -0.01406
Pb3 -0.01474 -0.01708 0.01611

Cs4 moved by -0.00007 -0.01500 0.00000
Mn1 0.00026 -0.00209 0.00204
Mn2 0.00184 0.00043 0.00080
Br1 -0.00684 0.00674 -0.04870
Br2 -0.00101 0.00001 0.00120
Br3 0.00130 0.00007 -0.00132
Br4 -0.00573 -0.00425 -0.00391
Br5 0.00127 0.00128 -0.00163
Br6 -0.00684 0.00405 0.00056
Br7 0.00027 -0.00079 -0.00447
Br8 -0.00064 -0.00740 0.00321
Br9 -0.00101 -0.00153 0.00131
Br10 0.00460 0.00295 0.00200
Br11 0.00623 0.01897 0.00890
Br12 0.00163 -0.00460 -0.00123
Br13 -0.00180 -0.00163 0.00283
Br14 0.00126 0.00370 0.00068
Br15 0.03970 -0.00004 0.00664
Br16 0.00252 0.00008 0.01008
Br17 -0.00133 -0.00586 -0.00128
Br18 -0.00188 -0.00260 -0.00027
Br19 0.00914 -0.01079 0.04977
Br20 -0.00475 -0.02216 -0.01124
Br21 -0.03948 0.00087 -0.00768
Br22 -0.00608 -0.00043 -0.00868
Br23 0.00010 -0.00161 -0.00683
Br24 0.00610 -0.00338 -0.00227
Sr1 -0.00306 -0.00077 -0.00004
Sr2 -0.00018 0.00027 -0.00260
Cs1 -0.00195 -0.00292 -0.00185
Cs2 0.00156 0.00306 0.00186
Cs3 0.00306 -0.00233 0.00485
Cs4 0.00096 0.02059 0.00391
Cs5 0.00314 0.00158 0.00520
Cs6 -0.00255 -0.00282 -0.00547
Cs7 -0.00084 -0.00196 -0.00009
Cs8 -0.00231 0.00305 -0.00121
Hg1 0.00005 0.00537 0.00199
Pb1 0.00270 0.00520 0.00419
Pb2 0.01400 0.01625 -0.01327
Pb3 -0.01342 -0.01459 0.01203

Cs4 moved by 0.00004 0.00530 0.01403
Mn1 0.00050 0.00021 -0.00207
Mn2 0.00204 0.00121 0.00157
Br1 -0.00673 0.00647 -0.04831
Br2 -0.00105 0.00016 0.00124
Br3 0.00123 0.00045 -0.00201
Br4 -0.00502 -0.00398 -0.00493
Br5 0.00134 -0.00015 -0.00262
Br6 -0.00662 0.00335 0.00102
Br7 0.00035 -0.00044 -0.00514
Br8 -0.00053 -0.00443 0.00527
Br9 -0.00226 0.00009 0.00102
Br10 0.00422 0.00241 0.00260
Br11 0.00621 0.01642 0.00848
Br12 0.00487 0.00231 0.00122
Br13 0.00280 0.00205 0.00825
Br14 0.00155 0.00845 0.00392
Br15 0.03921 -0.00131 0.00800
Br16 0.00317 -0.00176 0.01145
Br17 -0.00138 -0.00774 -0.00249
Br18 -0.00593 0.00330 0.00493
Br19 0.00645 -0.00424 0.05158
Br20 -0.00475 -0.01993 -0.00951
Br21 -0.03919 0.00041 -0.00693
Br22 -0.00586 0.00007 -0.01066
Br23 0.00007 -0.00341 -0.00927
Br24 0.00516 -0.00283 -0.00364
Sr1 -0.00352 0.00299 -0.00399
Sr2 -0.00036 0.00084 -0.00121
Cs1 -0.00193 -0.00220 0.00004
Cs2 0.00158 0.00153 0.00091
Cs3 0.00314 -0.00026 0.00654
Cs4 0.00027 -0.00933 -0.01993
Cs5 0.00312 0.00370 0.00515
Cs6 -0.00261 -0.00409 -0.00604
Cs7 -0.00086 -0.00034 0.00126
Cs8 -0.00234 0.00276 -0.00132
Hg1 -0.00019 0.00248 0.00644
Pb1 0.00393 0.00219 0.01025
Pb2 0.01384 0.01726 -0.01244
Pb3 -0.01395 -0.01467 0.01136

Cs4 moved by -0.00004 -0.00530 -0.01403
Mn1 0.00028 0.00160 0.00222
Mn2 0.00172 0.00124 -0.00028
Br1 -0.00754 0.00589 -0.04799
Br2 -0.00099 -0.00034 0.00159
Br3 0.00179 -0.00004 -0.00032
Br4 -0.00617 -0.00442 -0.00312
Br5 0.00136 0.00127 -0.00181
Br6 -0.00651 0.00346 0.00097
Br7 -0.00024 -0.00099 -0.00348
Br8 -0.00059 -0.00586 0.00322
Br9 -0.00106 -0.00067 0.00012
Br10 0.00420 0.00218 0.00242
Br11 0.00622 0.01783 0.00837
Br12 0.00197 -0.00221 -0.00207
Br13 -0.00306 -0.00179 -0.00126
Br14 0.00093 0.00459 -0.00104
Br15 0.03836 -0.00050 0.00536
Br16 0.00331 -0.00085 0.00922
Br17 -0.00145 -0.00583 -0.00141
Br18 -0.00127 -0.00316 -0.00279
Br19 0.00905 -0.00747 0.04876
Br20 -0.00519 -0.01942 -0.01424
Br21 -0.03876 -0.00006 -0.00706
Br22 -0.00569 0.00031 -0.00834
Br23 0.00011 -0.00011 -0.00555
Br24 0.00657 -0.00374 -0.00144
Sr1 -0.00291 0.00281 0.00025
Sr2 0.00080 -0.00171 -0.00022
Cs1 -0.00196 -0.00350 -0.00258
Cs2 0.00152 0.00354 0.00103
Cs3 0.00316 -0.00266 0.00503
Cs4 0.00213 0.01216 0.01940
Cs5 0.00311 0.00246 0.00551
Cs6 -0.00240 -0.00242 -0.00631
Cs7 -0.00100 -0.00208 -0.00002
Cs8 -0.00228 0.00379 -0.00225
Hg1 0.00002 0.00333 -0.00177
Pb1 0.00253 0.00297 -0.00005
Pb2 0.01414 0.01745 -0.01491
Pb3 -0.01423 -0.01705 0.01685

Cs5 moved by 0.01500 0.00000 0.00002
Mn1 0.00284 0.00095 -0.00003
Mn2 0.00062 0.00094 0.00083
Br1 -0.00736 0.00609 -0.04859
Br2 -0.00083 -0.00011 0.00136
Br3 0.00167 0.00013 -0.00104
Br4 -0.00559 -0.00430 -0.00393
Br5 0.00192 0.00074 -0.00216
Br6 -0.00644 0.00356 0.00191
Br7 0.00007 -0.00073 -0.00429
Br8 -0.00071 -0.00514 0.00428
Br9 -0.00150 -0.00033 0.00071
Br10 0.00594 0.00364 0.00456
Br11 0.00792 0.01699 0.00851
Br12 0.00312 -0.00086 -0.00032
Br13 0.00001 0.00021 0.00362
Br14 0.00141 0.00654 0.00145
Br15 0.04086 0.00248 0.00767
Br16 0.00453 -0.00342 0.00989
Br17 -0.00087 -0.00712 -0.00195
Br18 -0.00365 0.00002 0.00084
Br19 0.00774 -0.00542 0.05021
Br20 -0.00516 -0.01958 -0.01186
Br21 -0.03753 -0.00128 -0.00904
Br22 -0.00570 0.00022 -0.00953
Br23 0.00009 -0.00177 -0.00740
Br24 0.00575 -0.00317 -0.00269
Sr1 0.00162 0.00292 -0.00174
Sr2 -0.00058 -0.00062 -0.00033
Cs1 -0.00194 -0.00285 -0.00125
Cs2 0.00134 0.00258 0.00082
Cs3 0.00380 -0.00135 0.00583
Cs4 0.00128 0.00142 -0.00025
Cs5 -0.00988 0.00230 0.00412
Cs6 -0.00270 -0.00329 -0.00606
Cs7 -0.00044 -0.00120 0.00052
Cs8 -0.00209 0.00324 -0.00181
Hg1 -0.00018 0.00291 0.00227
Pb1 0.00331 0.00253 0.00510
Pb2 0.01303 0.01788 -0.01384
Pb3 -0.01575 -0.01576 0.01359

Cs5 moved by -0.01500 0.00000 -0.00002
Mn1 -0.00206 0.00091 0.00023
Mn2 0.00313 0.00151 0.00045
Br1 -0.00690 0.00627 -0.04773
Br2 -0.00121 -0.00007 0.00148
Br3 0.00135 0.00028 -0.00130
Br4 -0.00561 -0.00410 -0.00413
Br5 0.00078 0.00038 -0.00225
Br6 -0.00666 0.00325 0.00008
Br7 0.00004 -0.00070 -0.00434
Br8 -0.00041 -0.00518 0.00426
Br9 -0.00189 -0.00021 0.00053
Br10 0.00246 0.00092 0.00040
Br11 0.00457 0.01724 0.00838
Br12 0.00367 0.00087 -0.00055
Br13 -0.00009 0.00016 0.00366
Br14 0.00106 0.00650 0.00145
Br15 0.03676 -0.00420 0.00573
Br16 0.00197 0.00075 0.01077
Br17 -0.00197 -0.00644 -0.00196
Br18 -0.00341 -0.00008 0.00097
Br19 0.00771 -0.00623 0.05013
Br20 -0.00479 -0.01971 -0.01199
Br21 -0.04044 0.00166 -0.00490
Br22 -0.00584 0.00017 -0.00947
Br23 0.00008 -0.00176 -0.00742
Br24 0.00598 -0.00341 -0.00238
Sr1 -0.00804 0.00283 -0.00206
Sr2 0.00104 -0.00025 -0.00107
Cs1 -0.00195 -0.00285 -0.00130
Cs2 0.00176 0.00249 0.00111
Cs3 0.00250 -0.00155 0.00573
Cs4 0.00089 0.00146 -0.00028
Cs5 0.01606 0.00384 0.00652
Cs6 -0.00232 -0.00322 -0.00628
Cs7 -0.00141 -0.00123 0.00074
Cs8 -0.00252 0.00331 -0.00176
Hg1 0.00002 0.00287 0.00242
Pb1 0.00315 0.00265 0.00507
Pb2 0.01495 0.01682 -0.01351
Pb3 -0.01241 -0.01598 0.01456

Cs5 moved by 0.00007 0.01500 0.00000
Mn1 0.00067 -0.00050 0.00170
Mn2 0.00163 -0.00115 0.00126
Br1 -0.00684 0.00676 -0.04897
Br2 -0.00098 0.00006 0.00106
Br3 0.00137 0.00027 -0.00129
Br4 -0.00577 -0.00405 -0.00393
Br5 0.00135 0.00249 -0.00275
Br6 -0.00674 0.00441 0.00007
Br7 0.00009 -0.00070 -0.00433
Br8 -0.00046 -0.00646 0.00331
Br9 -0.00098 -0.00115 0.00147
Br10 0.00594 0.00452 0.00402
Br11 0.00626 0.02007 0.00936
Br12 0.00259 -0.00146 -0.00004
Br13 -0.00074 -0.00066 0.00443
Br14 0.00123 0.00453 0.00075
Br15 0.04236 0.00539 0.00823
Br16 0.00123 0.00420 0.01116
Br17 -0.00157 -0.00433 -0.00189
Br18 -0.00310 -0.00080 0.00159
Br19 0.00778 -0.00631 0.05026
Br20 -0.00506 -0.02059 -0.01275
Br21 -0.04065 0.00237 -0.00527
Br22 -0.00612 -0.00040 -0.00898
Br23 0.00009 -0.00167 -0.00701
Br24 0.00592 -0.00299 -0.00254
Sr1 -0.00356 0.00246 -0.00012
Sr2 0.00027 0.00340 -0.00303
Cs1 -0.00195 -0.00263 -0.00183
Cs2 0.00168 0.00347 0.00180
Cs3 0.00315 -0.00193 0.00495
Cs4 0.00107 0.00294 -0.00017
Cs5 0.00214 -0.02064 0.00114
Cs6 -0.00255 -0.00260 -0.00544
Cs7 -0.00090 -0.00165 -0.00016
Cs8 -0.00227 0.00337 -0.00114
Hg1 -0.00010 0.00405 0.00196
Pb1 0.00328 0.00352 0.00481
Pb2 0.01447 0.01470 -0.01311
Pb3 -0.01423 -0.01035 0.01142

Cs5 moved by -0.00007 -0.01500 0.00000
Mn1 0.00012 0.00227 -0.00153
Mn2 0.00213 0.00359 0.00004
Br1 -0.00743 0.00560 -0.04734
Br2 -0.00106 -0.00024 0.00177
Br3 0.00165 0.00014 -0.00104
Br4 -0.00542 -0.00435 -0.00413
Br5 0.00135 -0.00132 -0.00174
Br6 -0.00638 0.00239 0.00193
Br7 0.00002 -0.00073 -0.00429
Br8 -0.00066 -0.00385 0.00523
Br9 -0.00240 0.00061 -0.00022
Br10 0.00245 0.00006 0.00094
Br11 0.00616 0.01418 0.00750
Br12 0.00423 0.00146 -0.00083
Br13 0.00066 0.00103 0.00286
Br14 0.00124 0.00851 0.00214
Br15 0.03543 -0.00685 0.00522
Br16 0.00542 -0.00720 0.00944
Br17 -0.00125 -0.00929 -0.00196
Br18 -0.00396 0.00075 0.00022
Br19 0.00767 -0.00530 0.05007
Br20 -0.00489 -0.01869 -0.01110
Br21 -0.03733 -0.00200 -0.00865
Br22 -0.00543 0.00079 -0.01003
Br23 0.00009 -0.00186 -0.00781
Br24 0.00582 -0.00359 -0.00252
Sr1 -0.00285 0.00339 -0.00364
Sr2 0.00019 -0.00432 0.00166
Cs1 -0.00194 -0.00308 -0.00072
Cs2 0.00142 0.00159 0.00012
Cs3 0.00315 -0.00099 0.00663
Cs4 0.00110 -0.00006 -0.00036
Cs5 0.00377 0.02678 0.00951
Cs6 -0.00246 -0.00391 -0.00690
Cs7 -0.00095 -0.00077 0.00140
Cs8 -0.00235 0.00318 -0.00242
Hg1 -0.00007 0.00174 0.00273
Pb1 0.00318 0.00165 0.00536
Pb2 0.01352 0.02001 -0.01424
Pb3 -0.01394 -0.02131 0.01670

Cs5 moved by 0.00004 0.00530 0.01403
Mn1 -0.00038 0.00177 -0.00088
Mn2 0.00165 0.00058 0.00483
Br1 -0.00720 0.00599 -0.04922
Br2 -0.00101 -0.00167 -0.00050
Br3 0.00082 0.00062 -0.00223
Br4 -0.00520 -0.00388 -0.00498
Br5 0.00143 0.00142 -0.00002
Br6 -0.00613 0.00329 -0.00021
Br7 0.00060 -0.00043 -0.00526
Br8 -0.00061 -0.00650 0.00348
Br9 -0.00149 -0.00043 0.00087
Br10 0.00707 0.00516 0.00757
Br11 0.00637 0.01884 0.01096
Br12 0.00348 -0.00039 0.00073
Br13 -0.00015 0.00016 0.00381
Br14 0.00123 0.00638 0.00183
Br15 0.04109 0.00212 0.00840
Br16 0.00192 0.00119 0.01190
Br17 -0.00128 -0.00718 -0.00029
Br18 -0.00365 0.00016 0.00096
Br19 0.00735 -0.00624 0.05139
Br20 -0.00491 -0.02077 -0.01249
Br21 -0.04174 0.00331 -0.00201
Br22 -0.00558 0.00034 -0.00956
Br23 0.00008 -0.00129 -0.00746
Br24 0.00534 -0.00293 -0.00363
Sr1 -0.00276 0.00435 -0.00359
Sr2 0.00040 -0.00095 -0.00280
Cs1 -0.00195 -0.00338 -0.00081
Cs2 0.00152 0.00359 0.00162
Cs3 0.00314 -0.00250 0.00571
Cs4 0.00108 0.00209 -0.00046
Cs5 0.00186 -0.00922 -0.01458
Cs6 -0.00242 -0.00233 -0.00552
Cs7 -0.00103 -0.00204 0.00075
Cs8 -0.00226 0.00395 -0.00042
Hg1 -0.00004 0.00301 0.00336
Pb1 0.00315 0.00246 0.00639
Pb2 0.01470 0.01746 -0.00833
Pb3 -0.01450 -0.01613 0.01069

Cs5 moved by -0.00004 -0.00530 -0.01403
Mn1 0.00114 0.00003 0.00101
Mn2 0.00211 0.00188 -0.00359
Br1 -0.00708 0.00636 -0.04709
Br2 -0.00103 0.00149 0.00333
Br3 0.00219 -0.00021 -0.00011
Br4 -0.00599 -0.00452 -0.00307
Br5 0.00126 -0.00026 -0.00449
Br6 -0.00699 0.00351 0.00218
Br7 -0.00049 -0.00100 -0.00336
Br8 -0.00051 -0.00381 0.00506
Br9 -0.00189 -0.00011 0.00037
Br10 0.00117 -0.00075 -0.00290
Br11 0.00607 0.01542 0.00590
Br12 0.00331 0.00039 -0.00160
Br13 0.00008 0.00021 0.00347
Br14 0.00124 0.00666 0.00106
Br15 0.03654 -0.00382 0.00496
Br16 0.00460 -0.00389 0.00876
Br17 -0.00155 -0.00644 -0.00353
Br18 -0.00341 -0.00021 0.00086
Br19 0.00813 -0.00541 0.04896
Br20 -0.00504 -0.01852 -0.01135
Br21 -0.03638 -0.00279 -0.01165
Br22 -0.00596 0.00004 -0.00944
Br23 0.00009 -0.00224 -0.00736
Br24 0.00641 -0.00365 -0.00143
Sr1 -0.00368 0.00147 -0.00011
Sr2 0.00006 0.00008 0.00139
Cs1 -0.00194 -0.00232 -0.00174
Cs2 0.00159 0.00147 0.00031
Cs3 0.00316 -0.00040 0.00588
Cs4 0.00109 0.00079 -0.00008
Cs5 0.00466 0.01539 0.02527
Cs6 -0.00259 -0.00418 -0.00683
Cs7 -0.00083 -0.00039 0.00048
Cs8 -0.00236 0.00260 -0.00315
Hg1 -0.00012 0.00276 0.00134
Pb1 0.00331 0.00272 0.00377
Pb2 0.01329 0.01723 -0.01897
Pb3 -0.01367 -0.01561 0.01749

Cs6 moved by 0.01500 0.00000 0.00002
Mn1 0.00277 0.00086 -0.00008
Mn2 0.00081 0.00100 0.00075
Br1 -0.00707 0.00656 -0.04812
Br2 -0.00046 0.00009 0.00143
Br3 0.00170 0.00014 -0.00108
Br4 -0.00432 -0.00294 -0.00123
Br5 0.00152 0.00054 -0.00226
Br6 -0.00664 0.00351 0.00088
Br7 0.00011 -0.00069 -0.00434
Br8 -0.00055 -0.00517 0.00427
Br9 -0.00154 -0.00035 0.00075
Br10 0.00422 0.00222 0.00257
Br11 0.00602 0.01718 0.00848
Br12 0.00330 0.00004 -0.00047
Br13 -0.00002 0.00017 0.00366
Br14 0.00178 0.00617 0.00147
Br15 0.04020 -0.00232 0.00469
Br16 0.00330 -0.00127 0.01030
Br17 -0.00125 -0.00678 -0.00195
Br18 -0.00395 -0.00058 0.00069
Br19 0.00751 -0.00591 0.04978
Br20 -0.00316 -0.01977 -0.01192
Br21 -0.03700 0.00334 -0.00605
Br22 -0.00506 -0.00253 -0.00969
Br23 -0.00003 -0.00177 -0.00741
Br24 0.00568 -0.00295 -0.00201
Sr1 -0.00317 0.00288 -0.00188
Sr2 -0.00048 -0.00063 -0.00042
Cs1 -0.00214 -0.00281 -0.00139
Cs2 0.00156 0.00253 0.00099
Cs3 0.00335 -0.00149 0.00577
Cs4 0.00156 0.00148 -0.00040
Cs5 0.00293 0.00304 0.00544
Cs6 -0.01452 -0.00373 -0.00758
Cs7 -0.00074 -0.00125 0.00063
Cs8 -0.00161 0.00335 -0.00170
Hg1 -0.00018 0.00291 0.00229
Pb1 0.00823 0.00268 0.00532
Pb2 0.01233 0.01752 -0.01413
Pb3 -0.01500 -0.01531 0.01395

Cs6 moved by -0.01500 0.00000 -0.00002
Mn1 -0.00199 0.00090 0.00022
Mn2 0.00296 0.00145 0.00052
Br1 -0.00717 0.00579 -0.04820
Br2 -0.00158 -0.00028 0.00139
Br3 0.00131 0.00027 -0.00125
Br4 -0.00686 -0.00543 -0.00677
Br5 0.00118 0.00059 -0.00216
Br6 -0.00649 0.00331 0.00112
Br7 0.00000 -0.00075 -0.00429
Br8 -0.00057 -0.00514 0.00427
Br9 -0.00185 -0.00019 0.00050
Br10 0.00419 0.00237 0.00245
Br11 0.00642 0.01706 0.00837
Br12 0.00350 -0.00003 -0.00039
Br13 -0.00005 0.00020 0.00362
Br14 0.00069 0.00686 0.00143
Br15 0.03740 0.00049 0.00864
Br16 0.00318 -0.00135 0.01036
Br17 -0.00158 -0.00679 -0.00196
Br18 -0.00310 0.00052 0.00112
Br19 0.00796 -0.00575 0.05057
Br20 -0.00684 -0.01953 -0.01198
Br21 -0.04099 -0.00308 -0.00797
Br22 -0.00650 0.00297 -0.00930
Br23 0.00020 -0.00177 -0.00742
Br24 0.00604 -0.00362 -0.00305
Sr1 -0.00325 0.00294 -0.00187
Sr2 0.00094 -0.00026 -0.00097
Cs1 -0.00175 -0.00290 -0.00116
Cs2 0.00154 0.00254 0.00094
Cs3 0.00295 -0.00142 0.00581
Cs4 0.00062 0.00140 -0.00015
Cs5 0.00331 0.00312 0.00522
Cs6 0.00957 -0.00275 -0.00475
Cs7 -0.00111 -0.00118 0.00062
Cs8 -0.00301 0.00319 -0.00185
Hg1 0.00002 0.00287 0.00241
Pb1 -0.00177 0.00257 0.00490
Pb2 0.01565 0.01721 -0.01319
Pb3 -0.01317 -0.01640 0.01422

Cs6 moved by 0.00007 0.01500 0.00000
Mn1 0.00061 -0.00059 0.00166
Mn2 0.00168 -0.00123 0.00134
Br1 -0.00710 0.00570 -0.04805
Br2 -0.00103 0.00178 0.00102
Br3 0.00225 -0.00070 -0.00030
Br4 -0.00361 -0.00186 -0.00221
Br5 0.00138 0.00067 -0.00261
Br6 -0.00661 0.00378 0.00087
Br7 -0.00068 -0.00159 -0.00350
Br8 -0.00056 -0.00496 0.00475
Br9 -0.00187 -0.00020 0.00046
Br10 0.00413 0.00249 0.00251
Br11 0.00614 0.01632 0.00769
Br12 0.00370 -0.00070 0.00011
Br13 0.00002 0.00020 0.00359
Br14 0.00106 0.00891 0.00148
Br15 0.03721 0.00122 0.00825
Br16 0.00301 -0.00188 0.01079
Br17 -0.00143 -0.00869 -0.00262
Br18 -0.00454 -0.00117 0.00095
Br19 0.00803 -0.00525 0.04939
Br20 -0.00491 -0.01684 -0.01104
Br21 -0.03574 0.00583 -0.00555
Br22 -0.00758 0.00687 -0.00885
Br23 0.00019 -0.00302 -0.00832
Br24 0.00555 -0.00223 -0.00349
Sr1 -0.00319 0.00354 -0.00202
Sr2 0.00027 0.00326 -0.00281
Cs1 -0.00184 -0.00190 -0.00050
Cs2 0.00155 0.00276 0.00041
Cs3 0.00319 -0.00136 0.00644
Cs4 0.00111 0.00100 -0.00100
Cs5 0.00308 0.00374 0.00607
Cs6 -0.00288 -0.02676 -0.01046
Cs7 -0.00095 0.00025 0.00071
Cs8 -0.00233 0.00279 -0.00264
Hg1 -0.00010 0.00403 0.00197
Pb1 0.00243 0.00143 0.00711
Pb2 0.01391 0.02276 -0.01631
Pb3 -0.01359 -0.01841 0.01471

Cs6 moved by -0.00007 -0.01500 0.00000
Mn1 0.00016 0.00242 -0.00151
Mn2 0.00208 0.00368 -0.00007
Br1 -0.00714 0.00662 -0.04825
Br2 -0.00101 -0.00201 0.00188
Br3 0.00076 0.00111 -0.00204
Br4 -0.00755 -0.00653 -0.00578
Br5 0.00131 0.00046 -0.00181
Br6 -0.00651 0.00303 0.00113
Br7 0.00079 0.00016 -0.00513
Br8 -0.00056 -0.00536 0.00379
Br9 -0.00152 -0.00034 0.00078
Br10 0.00429 0.00210 0.00251
Br11 0.00629 0.01793 0.00917
Br12 0.00310 0.00070 -0.00097
Br13 -0.00009 0.00017 0.00368
Br14 0.00140 0.00418 0.00136
Br15 0.04040 -0.00304 0.00506
Br16 0.00347 -0.00074 0.00987
Br17 -0.00140 -0.00488 -0.00128
Br18 -0.00254 0.00112 0.00086
Br19 0.00744 -0.00641 0.05095
Br20 -0.00503 -0.02245 -0.01280
Br21 -0.04241 -0.00580 -0.00852
Br22 -0.00413 -0.00608 -0.01009
Br23 -0.00002 -0.00051 -0.00650
Br24 0.00618 -0.00434 -0.00158
Sr1 -0.00324 0.00227 -0.00173
Sr2 0.00018 -0.00411 0.00138
Cs1 -0.00205 -0.00380 -0.00204
Cs2 0.00155 0.00231 0.00151
Cs3 0.00311 -0.00155 0.00513
Cs4 0.00106 0.00187 0.00047
Cs5 0.00316 0.00242 0.00459
Cs6 -0.00181 0.02025 -0.00189
Cs7 -0.00091 -0.00267 0.00053
Cs8 -0.00229 0.00377 -0.00093
Hg1 -0.00007 0.00174 0.00273
Pb1 0.00401 0.00371 0.00307
Pb2 0.01408 0.01190 -0.01099
Pb3 -0.01458 -0.01331 0.01346

Cs6 moved by 0.00004 0.00530 0.01403
Mn1 -0.00042 0.00156 -0.00085
Mn2 0.00154 0.00074 0.00460
Br1 -0.00752 0.00577 -0.04695
Br2 -0.00093 0.00072 0.00361
Br3 0.00173 0.00002 -0.00089
Br4 -0.00282 -0.00113 0.00235
Br5 0.00136 -0.00101 -0.00408
Br6 -0.00695 0.00368 0.00001
Br7 -0.00008 -0.00076 -0.00411
Br8 -0.00056 -0.00457 0.00427
Br9 -0.00239 0.00014 -0.00044
Br10 0.00448 0.00253 0.00167
Br11 0.00629 0.01617 0.00795
Br12 0.00339 0.00007 -0.00022
Br13 0.00051 0.00046 0.00269
Br14 0.00138 0.00621 0.00292
Br15 0.03632 0.00196 0.01121
Br16 0.00330 -0.00122 0.01032
Br17 -0.00141 -0.00694 -0.00157
Br18 -0.00319 -0.00053 0.00224
Br19 0.00771 -0.00597 0.04919
Br20 -0.00481 -0.01779 -0.00943
Br21 -0.03681 0.00298 -0.00527
Br22 -0.00735 0.00298 -0.00805
Br23 0.00004 -0.00290 -0.00809
Br24 0.00660 -0.00359 -0.00333
Sr1 -0.00326 0.00285 -0.00095
Sr2 0.00029 -0.00095 -0.00284
Cs1 -0.00198 -0.00179 -0.00061
Cs2 0.00154 0.00201 0.00143
Cs3 0.00321 -0.00078 0.00710
Cs4 0.00098 0.00063 -0.00014
Cs5 0.00321 0.00399 0.00599
Cs6 -0.00414 -0.01559 -0.02625
Cs7 -0.00092 -0.00054 0.00042
Cs8 -0.00229 0.00223 -0.00191
Hg1 -0.00004 0.00298 0.00329
Pb1 0.00369 0.00387 0.00249
Pb2 0.01360 0.01720 -0.01707
Pb3 -0.01333 -0.01570 0.01929

Cs6 moved by -0.00004 -0.00530 -0.01403
Mn1 0.00121 0.00025 0.00105
Mn2 0.00222 0.00170 -0.00329
Br1 -0.00675 0.00658 -0.04937
Br2 -0.00111 -0.00094 -0.00070
Br3 0.00128 0.00039 -0.00144
Br4 -0.00819 -0.00709 -0.01003
Br5 0.00133 0.00214 -0.00035
Br6 -0.00618 0.00313 0.00198
Br7 0.00019 -0.00067 -0.00451
Br8 -0.00056 -0.00575 0.00426
Br9 -0.00099 -0.00068 0.00169
Br10 0.00394 0.00207 0.00335
Br11 0.00614 0.01808 0.00890
Br12 0.00341 -0.00006 -0.00065
Br13 -0.00058 -0.00010 0.00459
Br14 0.00108 0.00688 -0.00012
Br15 0.04142 -0.00394 0.00185
Br16 0.00318 -0.00140 0.01034
Br17 -0.00142 -0.00663 -0.00233
Br18 -0.00386 0.00048 -0.00042
Br19 0.00777 -0.00569 0.05115
Br20 -0.00515 -0.02150 -0.01442
Br21 -0.04119 -0.00272 -0.00871
Br22 -0.00424 -0.00251 -0.01095
Br23 0.00013 -0.00063 -0.00672
Br24 0.00514 -0.00298 -0.00171
Sr1 -0.00316 0.00296 -0.00279
Sr2 0.00017 0.00006 0.00145
Cs1 -0.00191 -0.00390 -0.00193
Cs2 0.00156 0.00306 0.00049
Cs3 0.00309 -0.00213 0.00447
Cs4 0.00119 0.00225 -0.00039
Cs5 0.00303 0.00216 0.00467
Cs6 -0.00115 0.00906 0.01384
Cs7 -0.00093 -0.00188 0.00082
Cs8 -0.00233 0.00431 -0.00166
Hg1 -0.00012 0.00280 0.00139
Pb1 0.00279 0.00131 0.00763
Pb2 0.01439 0.01753 -0.01028
Pb3 -0.01485 -0.01601 0.00883

Cs7 moved by 0.01500 0.00000 0.00002
Mn1 -0.00041 0.00081 0.00035
Mn2 0.00184 0.00122 0.00059
Br1 -0.00636 0.00428 -0.04829
Br2 -0.00114 -0.00005 0.00144
Br3 0.00234 0.00000 -0.00154
Br4 -0.00560 -0.00417 -0.00406
Br5 0.00135 0.00057 -0.00219
Br6 -0.00652 0.00339 0.00102
Br7 0.00191 0.00037 -0.00155
Br8 -0.00036 -0.00510 0.00435
Br9 -0.00186 -0.00009 0.00039
Br10 0.00416 0.00225 0.00259
Br11 0.00677 0.01684 0.00857
Br12 0.00441 -0.00103 -0.00186
Br13 -0.00015 0.00004 0.00384
Br14 0.00112 0.00657 0.00148
Br15 0.03863 -0.00083 0.00655
Br16 0.00300 -0.00147 0.00992
Br17 0.00066 -0.00684 -0.00174
Br18 -0.00208 0.00175 0.00171
Br19 0.00776 -0.00583 0.05022
Br20 -0.00480 -0.01965 -0.01195
Br21 -0.03925 -0.00037 -0.00707
Br22 -0.00584 0.00117 -0.00968
Br23 0.00063 -0.00164 -0.00739
Br24 0.00608 -0.00338 -0.00240
Sr1 -0.00380 0.00327 -0.00203
Sr2 0.00335 -0.00059 -0.00090
Cs1 -0.00125 -0.00282 -0.00122
Cs2 0.00178 0.00254 0.00097
Cs3 0.00316 -0.00146 0.00579
Cs4 0.00093 0.00135 -0.00016
Cs5 0.00360 0.00310 0.00521
Cs6 -0.00232 -0.00328 -0.00616
Cs7 -0.01444 -0.00113 -0.00022
Cs8 -0.00255 0.00334 -0.00185
Hg1 -0.00138 0.00273 0.00239
Pb1 0.00200 0.00281 0.00454
Pb2 0.01851 0.01722 -0.01373
Pb3 -0.01391 -0.01592 0.01410

Cs7 moved by -0.01500 0.00000 -0.00002
Mn1 0.00119 0.00098 -0.00019
Mn2 0.00192 0.00123 0.00069
Br1 -0.00792 0.00812 -0.04801
Br2 -0.00090 -0.00014 0.00138
Br3 0.00064 0.00043 -0.00076
Br4 -0.00560 -0.00423 -0.00399
Br5 0.00135 0.00055 -0.00223
Br6 -0.00661 0.00342 0.00097
Br7 -0.00177 -0.00176 -0.00699
Br8 -0.00076 -0.00522 0.00418
Br9 -0.00152 -0.00045 0.00086
Br10 0.00426 0.00235 0.00243
Br11 0.00566 0.01740 0.00829
Br12 0.00240 0.00102 0.00097
Br13 0.00008 0.00033 0.00345
Br14 0.00136 0.00647 0.00141
Br15 0.03894 -0.00097 0.00682
Br16 0.00348 -0.00114 0.01076
Br17 -0.00362 -0.00675 -0.00222
Br18 -0.00500 -0.00185 0.00010
Br19 0.00772 -0.00583 0.05012
Br20 -0.00515 -0.01964 -0.01190
Br21 -0.03869 0.00072 -0.00691
Br22 -0.00569 -0.00078 -0.00932
Br23 -0.00046 -0.00188 -0.00744
Br24 0.00566 -0.00320 -0.00266
Sr1 -0.00262 0.00255 -0.00170
Sr2 -0.00289 -0.00034 -0.00053
Cs1 -0.00264 -0.00289 -0.00132
Cs2 0.00132 0.00253 0.00096
Cs3 0.00315 -0.00145 0.00579
Cs4 0.00125 0.00153 -0.00038
Cs5 0.00263 0.00306 0.00544
Cs6 -0.00269 -0.00323 -0.00619
Cs7 0.01271 -0.00134 0.00141
Cs8 -0.00207 0.00321 -0.00172
Hg1 0.00122 0.00304 0.00230
Pb1 0.00445 0.00238 0.00563
Pb2 0.00948 0.01757 -0.01355
Pb3 -0.01426 -0.01580 0.01406

Cs7 moved by 0.00007 0.01500 0.00000
Mn1 0.00057 0.00419 -0.00175
Mn2 0.00170 0.00218 0.00026
Br1 -0.00849 0.01103 -0.04786
Br2 -0.00092 -0.00086 0.00083
Br3 0.00076 0.00149 -0.00186
Br4 -0.00621 -0.00491 -0.00336
Br5 0.00135 0.00051 -0.00193
Br6 -0.00648 0.00333 0.00106
Br7 0.00187 0.00113 -0.00347
Br8 -0.00058 -0.00558 0.00346
Br9 -0.00145 -0.00017 0.00080
Br10 0.00420 0.00231 0.00254
Br11 0.00598 0.01916 0.00763
Br12 0.00211 0.00240 0.00128
Br13 -0.00027 0.00024 0.00380
Br14 0.00118 0.00563 0.00082
Br15 0.03931 -0.00164 0.00738
Br16 0.00339 -0.00071 0.00959
Br17 -0.00140 -0.00402 -0.00120
Br18 -0.00108 0.00423 0.00252
Br19 0.00743 -0.00643 0.05069
Br20 -0.00501 -0.02162 -0.01260
Br21 -0.03991 -0.00076 -0.00697
Br22 -0.00552 -0.00126 -0.00909
Br23 0.00014 0.00029 -0.00704
Br24 0.00655 -0.00415 -0.00172
Sr1 -0.00287 0.00104 -0.00134
Sr2 0.00024 -0.00097 0.00090
Cs1 -0.00194 -0.00339 -0.00211
Cs2 0.00156 0.00261 0.00156
Cs3 0.00316 -0.00123 0.00518
Cs4 0.00104 0.00218 0.00038
Cs5 0.00314 0.00264 0.00461
Cs6 -0.00254 -0.00179 -0.00601
Cs7 -0.00074 -0.02016 -0.00370
Cs8 -0.00219 0.00421 -0.00086
Hg1 -0.00021 0.00057 0.00281
Pb1 0.00293 0.00689 0.00266
Pb2 0.01332 0.01614 -0.01156
Pb3 -0.01410 -0.01479 0.01364

Cs7 moved by -0.00007 -0.01500 0.00000
Mn1 0.00021 -0.00237 0.00188
Mn2 0.00206 0.00027 0.00102
Br1 -0.00591 0.00165 -0.04843
Br2 -0.00112 0.00068 0.00201
Br3 0.00225 -0.00107 -0.00047
Br4 -0.00498 -0.00349 -0.00470
Br5 0.00134 0.00062 -0.00249
Br6 -0.00665 0.00348 0.00094
Br7 -0.00174 -0.00256 -0.00512
Br8 -0.00054 -0.00473 0.00508
Br9 -0.00193 -0.00038 0.00044
Br10 0.00422 0.00228 0.00248
Br11 0.00644 0.01513 0.00915
Br12 0.00472 -0.00243 -0.00222
Br13 0.00019 0.00013 0.00348
Br14 0.00130 0.00741 0.00208
Br15 0.03827 -0.00017 0.00600
Br16 0.00309 -0.00191 0.01107
Br17 -0.00141 -0.00955 -0.00270
Br18 -0.00614 -0.00462 -0.00079
Br19 0.00804 -0.00523 0.04965
Br20 -0.00494 -0.01767 -0.01125
Br21 -0.03804 0.00113 -0.00703
Br22 -0.00603 0.00164 -0.00992
Br23 0.00003 -0.00388 -0.00773
Br24 0.00519 -0.00243 -0.00335
Sr1 -0.00355 0.00477 -0.00240
Sr2 0.00021 0.00012 -0.00231
Cs1 -0.00195 -0.00231 -0.00044
Cs2 0.00154 0.00246 0.00036
Cs3 0.00314 -0.00168 0.00640
Cs4 0.00114 0.00069 -0.00092
Cs5 0.00310 0.00351 0.00605
Cs6 -0.00247 -0.00472 -0.00634
Cs7 -0.00085 0.01777 0.00505
Cs8 -0.00243 0.00234 -0.00270
Hg1 0.00005 0.00523 0.00187
Pb1 0.00353 -0.00175 0.00753
Pb2 0.01466 0.01852 -0.01576
Pb3 -0.01407 -0.01692 0.01451

Cs7 moved by 0.00004 0.00530 0.01403
Mn1 0.00047 -0.00012 -0.00221
Mn2 0.00181 0.00136 0.00133
Br1 -0.00847 0.00779 -0.04669
Br2 -0.00101 -0.00078 0.00106
Br3 0.00079 0.00069 -0.00043
Br4 -0.00575 -0.00419 -0.00383
Br5 0.00135 0.00076 -0.00240
Br6 -0.00685 0.00356 0.00025
Br7 0.00312 0.00135 0.00078
Br8 -0.00060 -0.00643 0.00258
Br9 -0.00201 0.00003 -0.00023
Br10 0.00458 0.00241 0.00169
Br11 0.00636 0.01779 0.01099
Br12 0.00179 0.00254 0.00408
Br13 0.00029 0.00051 0.00279
Br14 0.00130 0.00551 0.00090
Br15 0.03856 -0.00064 0.00675
Br16 0.00287 -0.00160 0.00914
Br17 -0.00109 -0.00483 0.00057
Br18 -0.00168 0.00184 0.00298
Br19 0.00817 -0.00549 0.05000
Br20 -0.00499 -0.02000 -0.01166
Br21 -0.03852 -0.00022 -0.00563
Br22 -0.00600 -0.00037 -0.00837
Br23 0.00009 -0.00088 -0.00587
Br24 0.00613 -0.00357 -0.00223
Sr1 -0.00281 0.00269 0.00227
Sr2 -0.00080 0.00100 -0.00146
Cs1 -0.00193 -0.00386 -0.00133
Cs2 0.00156 0.00317 0.00232
Cs3 0.00314 -0.00194 0.00623
Cs4 0.00120 0.00236 0.00036
Cs5 0.00302 0.00220 0.00549
Cs6 -0.00251 -0.00266 -0.00635
Cs7 -0.00177 -0.01198 -0.01990
Cs8 -0.00230 0.00449 -0.00110
Hg1 -0.00017 0.00208 0.00621
Pb1 0.00275 0.00276 0.00202
Pb2 0.01416 0.01858 -0.01652
Pb3 -0.01424 -0.01593 0.01540

Cs7 moved by -0.00004 -0.00530 -0.01403
Mn1 0.00031 0.00192 0.00238
Mn2 0.00195 0.00108 -0.00005
Br1 -0.00582 0.00461 -0.04962
Br2 -0.00103 0.00060 0.00178
Br3 0.00215 -0.00024 -0.00179
Br4 -0.00544 -0.00421 -0.00422
Br5 0.00135 0.00037 -0.00202
Br6 -0.00628 0.00324 0.00175
Br7 -0.00282 -0.00267 -0.00910
Br8 -0.00052 -0.00388 0.00596
Br9 -0.00137 -0.00057 0.00148
Br10 0.00383 0.00218 0.00334
Br11 0.00607 0.01650 0.00577
Br12 0.00515 -0.00273 -0.00528
Br13 -0.00036 -0.00014 0.00449
Br14 0.00117 0.00753 0.00199
Br15 0.03901 -0.00117 0.00662
Br16 0.00362 -0.00101 0.01153
Br17 -0.00174 -0.00874 -0.00447
Br18 -0.00542 -0.00199 -0.00117
Br19 0.00731 -0.00617 0.05033
Br20 -0.00496 -0.01929 -0.01219
Br21 -0.03942 0.00058 -0.00835
Br22 -0.00555 0.00075 -0.01064
Br23 0.00008 -0.00268 -0.00891
Br24 0.00561 -0.00301 -0.00284
Sr1 -0.00361 0.00314 -0.00606
Sr2 0.00128 -0.00188 0.00008
Cs1 -0.00196 -0.00184 -0.00123
Cs2 0.00154 0.00190 -0.00039
Cs3 0.00316 -0.00097 0.00535
Cs4 0.00097 0.00051 -0.00089
Cs5 0.00322 0.00396 0.00517
Cs6 -0.00250 -0.00385 -0.00600
Cs7 -0.00031 0.00962 0.02113
Cs8 -0.00232 0.00207 -0.00247
Hg1 0.00000 0.00370 -0.00149
Pb1 0.00372 0.00243 0.00813
Pb2 0.01384 0.01613 -0.01086
Pb3 -0.01393 -0.01579 0.01276

Cs8 moved by 0.01500 0.00000 0.00002
Mn1 -0.00040 0.00054 0.00051
Mn2 0.00508 0.00140 0.00073
Br1 -0.00569 0.00745 -0.04451
Br2 0.00152 -0.00001 0.00142
Br3 0.00167 -0.00025 -0.00111
Br4 -0.00586 -0.00350 -0.00413
Br5 0.00108 0.00047 -0.00226
Br6 -0.00489 0.00192 -0.00165
Br7 0.00123 -0.00244 -0.00445
Br8 0.00000 -0.00509 0.00409
Br9 -0.00182 -0.00016 0.00041
Br10 0.00437 0.00213 0.00243
Br11 0.00639 0.01704 0.00833
Br12 0.00346 0.00000 -0.00042
Br13 -0.00013 0.00009 0.00380
Br14 0.00123 0.00653 0.00145
Br15 0.03863 -0.00080 0.00652
Br16 0.00315 -0.00139 0.01041
Br17 -0.00154 -0.00679 -0.00196
Br18 -0.00337 -0.00018 0.00110
Br19 0.00775 -0.00586 0.05021
Br20 -0.00457 -0.01947 -0.01181
Br21 -0.03914 0.00042 -0.00649
Br22 -0.00576 0.00016 -0.00945
Br23 0.00028 -0.00185 -0.00745
Br24 0.00803 0.00073 -0.00213
Sr1 -0.00445 0.00307 -0.00217
Sr2 0.00022 -0.00042 -0.00073
Cs1 -0.00172 -0.00285 -0.00127
Cs2 0.00268 0.00235 0.00108
Cs3 0.00284 -0.00152 0.00588
Cs4 0.00109 0.00143 -0.00030
Cs5 0.00333 0.00312 0.00536
Cs6 -0.00181 -0.00328 -0.00616
Cs7 -0.00117 -0.00109 0.00059
Cs8 -0.01657 0.00069 -0.00318
Hg1 -0.00115 0.00301 0.00247
Pb1 0.00200 0.00291 0.00453
Pb2 0.01795 0.01734 -0.01388
Pb3 -0.01393 -0.01587 0.01415

Cs8 moved by -0.01500 0.00000 -0.00002
Mn1 0.00117 0.00126 -0.00035
Mn2 -0.00131 0.00110 0.00058
Br1 -0.00859 0.00489 -0.05187
Br2 -0.00357 -0.00014 0.00142
Br3 0.00132 0.00065 -0.00123
Br4 -0.00534 -0.00491 -0.00393
Br5 0.00161 0.00065 -0.00216
Br6 -0.00828 0.00495 0.00372
Br7 -0.00109 0.00094 -0.00419
Br8 -0.00112 -0.00522 0.00443
Br9 -0.00156 -0.00038 0.00083
Br10 0.00408 0.00248 0.00260
Br11 0.00604 0.01721 0.00852
Br12 0.00334 0.00000 -0.00044
Br13 0.00005 0.00028 0.00348
Br14 0.00124 0.00651 0.00145
Br15 0.03895 -0.00100 0.00685
Br16 0.00333 -0.00123 0.01025
Br17 -0.00129 -0.00677 -0.00193
Br18 -0.00369 0.00013 0.00072
Br19 0.00773 -0.00580 0.05013
Br20 -0.00538 -0.01981 -0.01204
Br21 -0.03880 -0.00007 -0.00750
Br22 -0.00578 0.00023 -0.00955
Br23 -0.00011 -0.00168 -0.00737
Br24 0.00374 -0.00722 -0.00293
Sr1 -0.00198 0.00274 -0.00160
Sr2 0.00024 -0.00046 -0.00067
Cs1 -0.00218 -0.00286 -0.00127
Cs2 0.00042 0.00270 0.00086
Cs3 0.00347 -0.00139 0.00570
Cs4 0.00108 0.00144 -0.00024
Cs5 0.00290 0.00304 0.00529
Cs6 -0.00320 -0.00322 -0.00621
Cs7 -0.00069 -0.00133 0.00065
Cs8 0.01196 0.00578 -0.00038
Hg1 0.00100 0.00279 0.00223
Pb1 0.00446 0.00226 0.00564
Pb2 0.01004 0.01731 -0.01350
Pb3 -0.01424 -0.01585 0.01400

Cs8 moved by 0.00007 0.01500 0.00000
Mn1 0.00013 -0.00048 0.00080
Mn2 0.00249 0.00042 0.00176
Br1 -0.00535 0.00767 -0.04615
Br2 -0.00118 0.00279 0.00242
Br3 0.00129 -0.00043 -0.00106
Br4 -0.00528 -0.00550 -0.00371
Br5 0.00129 -0.00064 -0.00323
Br6 -0.00814 0.00547 0.00313
Br7 -0.00157 0.00257 -0.00400
Br8 -0.00042 -0.00264 0.00235
Br9 -0.00133 -0.00102 0.00114
Br10 0.00446 0.00333 0.00183
Br11 0.00620 0.01694 0.00784
Br12 0.00348 0.00003 -0.00038
Br13 -0.00034 -0.00054 0.00411
Br14 0.00125 0.00636 0.00160
Br15 0.03886 -0.00079 0.00670
Br16 0.00321 -0.00097 0.01042
Br17 -0.00142 -0.00717 -0.00241
Br18 -0.00299 -0.00085 0.00177
Br19 0.00751 -0.00587 0.05016
Br20 -0.00487 -0.01924 -0.01063
Br21 -0.03925 0.00089 -0.00786
Br22 -0.00635 -0.00057 -0.00897
Br23 0.00009 -0.00388 -0.00817
Br24 0.01029 0.00514 -0.00193
Sr1 -0.00313 0.00071 -0.00112
Sr2 0.00009 0.00028 -0.00105
Cs1 -0.00194 -0.00134 -0.00115
Cs2 0.00140 0.00204 -0.00003
Cs3 0.00310 -0.00016 0.00662
Cs4 0.00110 0.00166 -0.00091
Cs5 0.00309 0.00317 0.00602
Cs6 -0.00242 -0.00375 -0.00710
Cs7 -0.00087 -0.00028 0.00156
Cs8 -0.00507 -0.01758 -0.00585
Hg1 0.00007 0.00669 0.00090
Pb1 0.00287 0.00675 0.00250
Pb2 0.01363 0.01545 -0.01180
Pb3 -0.01401 -0.01468 0.01391

Cs8 moved by -0.00007 -0.01500 0.00000
Mn1 0.00064 0.00227 -0.00062
Mn2 0.00129 0.00200 -0.00047
Br1 -0.00894 0.00471 -0.05018
Br2 -0.00087 -0.00297 0.00041
Br3 0.00170 0.00078 -0.00128
Br4 -0.00591 -0.00290 -0.00434
Br5 0.00140 0.00177 -0.00119
Br6 -0.00504 0.00137 -0.00107
Br7 0.00181 -0.00425 -0.00464
Br8 -0.00070 -0.00775 0.00631
Br9 -0.00206 0.00048 0.00010
Br10 0.00396 0.00127 0.00319
Br11 0.00623 0.01731 0.00901
Br12 0.00332 -0.00002 -0.00048
Br13 0.00026 0.00091 0.00317
Br14 0.00122 0.00669 0.00129
Br15 0.03872 -0.00100 0.00666
Br16 0.00327 -0.00165 0.01025
Br17 -0.00141 -0.00641 -0.00149
Br18 -0.00407 0.00080 0.00005
Br19 0.00797 -0.00579 0.05018
Br20 -0.00508 -0.02003 -0.01321
Br21 -0.03870 -0.00055 -0.00613
Br22 -0.00519 0.00095 -0.01003
Br23 0.00008 0.00035 -0.00665
Br24 0.00171 -0.01127 -0.00311
Sr1 -0.00329 0.00511 -0.00265
Sr2 0.00036 -0.00115 -0.00035
Cs1 -0.00195 -0.00436 -0.00139
Cs2 0.00170 0.00303 0.00196
Cs3 0.00320 -0.00275 0.00497
Cs4 0.00107 0.00121 0.00037
Cs5 0.00315 0.00299 0.00464
Cs6 -0.00259 -0.00277 -0.00525
Cs7 -0.00099 -0.00215 -0.00032
Cs8 0.00013 0.02398 0.00214
Hg1 -0.00023 -0.00092 0.00382
Pb1 0.00358 -0.00155 0.00764
Pb2 0.01437 0.01931 -0.01555
Pb3 -0.01416 -0.01704 0.01425

Cs8 moved by 0.00004 0.00530 0.01403
Mn1 0.00013 0.00046 0.00333
Mn2 0.00152 0.00232 -0.00188
Br1 -0.00363 0.00900 -0.04005
Br2 -0.00109 0.00176 0.00391
Br3 0.00192 -0.00043 0.00024
Br4 -0.00588 -0.00475 -0.00287
Br5 0.00145 -0.00080 -0.00281
Br6 -0.00886 0.00580 0.00633
Br7 -0.00141 0.00014 -0.00262
Br8 -0.00068 -0.00464 0.00812
Br9 -0.00190 -0.00008 0.00072
Br10 0.00375 0.00205 0.00268
Br11 0.00620 0.01606 0.00690
Br12 0.00318 0.00020 -0.00121
Br13 0.00014 0.00030 0.00368
Br14 0.00125 0.00654 0.00116
Br15 0.03824 -0.00061 0.00573
Br16 0.00358 -0.00097 0.00952
Br17 -0.00148 -0.00746 -0.00243
Br18 -0.00344 -0.00020 0.00108
Br19 0.00799 -0.00569 0.04945
Br20 -0.00492 -0.01812 -0.01227
Br21 -0.03828 -0.00009 -0.00819
Br22 -0.00591 0.00009 -0.00933
Br23 0.00008 -0.00258 -0.00744
Br24 0.00790 -0.00033 -0.00148
Sr1 -0.00337 0.00236 0.00317
Sr2 0.00026 -0.00034 0.00009
Cs1 -0.00195 -0.00219 -0.00148
Cs2 0.00163 0.00137 0.00052
Cs3 0.00323 -0.00018 0.00616
Cs4 0.00110 0.00099 0.00017
Cs5 0.00309 0.00371 0.00671
Cs6 -0.00240 -0.00423 -0.00632
Cs7 -0.00097 -0.00002 0.00131
Cs8 -0.00434 -0.00779 -0.02332
Hg1 0.00012 0.00258 -0.00039
Pb1 0.00300 0.00257 0.00291
Pb2 0.01474 0.01879 -0.01515
Pb3 -0.01401 -0.01559 0.01536

Cs8 moved by -0.00004 -0.00530 -0.01403
Mn1 0.00065 0.00136 -0.00319
Mn2 0.00224 0.00014 0.00313
Br1 -0.01088 0.00321 -0.05673
Br2 -0.00094 -0.00194 -0.00108
Br3 0.00109 0.00084 -0.00258
Br4 -0.00531 -0.00365 -0.00518
Br5 0.00125 0.00193 -0.00160
Br6 -0.00445 0.00117 -0.00407
Br7 0.00154 -0.00161 -0.00601
Br8 -0.00045 -0.00575 0.00051
Br9 -0.00148 -0.00046 0.00053
Br10 0.00470 0.00257 0.00242
Br11 0.00623 0.01818 0.00995
Br12 0.00362 -0.00019 0.00034
Br13 -0.00022 0.00007 0.00360
Br14 0.00122 0.00650 0.00173
Br15 0.03934 -0.00119 0.00764
Br16 0.00290 -0.00165 0.01114
Br17 -0.00135 -0.00611 -0.00148
Br18 -0.00363 0.00015 0.00073
Br19 0.00748 -0.00597 0.05089
Br20 -0.00503 -0.02118 -0.01159
Br21 -0.03969 0.00044 -0.00579
Br22 -0.00563 0.00030 -0.00967
Br23 0.00010 -0.00095 -0.00738
Br24 0.00386 -0.00620 -0.00361
Sr1 -0.00306 0.00344 -0.00686
Sr2 0.00020 -0.00054 -0.00149
Cs1 -0.00194 -0.00351 -0.00107
Cs2 0.00147 0.00369 0.00140
Cs3 0.00307 -0.00272 0.00542
Cs4 0.00107 0.00189 -0.00071
Cs5 0.00315 0.00245 0.00394
Cs6 -0.00261 -0.00228 -0.00602
Cs7 -0.00089 -0.00241 -0.00007
Cs8 0.00009 0.01439 0.01977
Hg1 -0.00028 0.00321 0.00508
Pb1 0.00347 0.00259 0.00728
Pb2 0.01323 0.01591 -0.01215
Pb3 -0.01416 -0.01612 0.01279

Hg1 moved by 0.01500 0.00000 0.00002
Mn1 0.00162 0.00093 -0.00028
Mn2 0.00178 0.00107 0.00057
Br1 -0.00903 0.00565 -0.04750
Br2 -0.00142 0.00013 0.00151
Br3 0.01951 -0.00856 0.01309
Br4 -0.00556 -0.00413 -0.00403
Br5 0.00096 0.00079 -0.00212
Br6 -0.00655 0.00341 0.00099
Br7 0.00692 0.00463 -0.01231
Br8 -0.00118 -0.00495 0.00428
Br9 0.01745 -0.00995 0.01615
Br10 0.00430 0.00241 0.00245
Br11 0.00610 0.01709 0.00848
Br12 0.00343 -0.00001 -0.00040
Br13 0.00650 0.00500 -0.00376
Br14 0.00081 0.00656 0.00124
Br15 0.03651 0.00024 0.00477
Br16 0.00331 -0.00135 0.01016
Br17 -0.00186 -0.00675 -0.00217
Br18 -0.00352 -0.00001 0.00091
Br19 0.00583 -0.00636 0.05080
Br20 -0.00507 -0.01966 -0.01186
Br21 -0.04127 0.00133 -0.00894
Br22 -0.00574 0.00011 -0.00966
Br23 -0.00045 -0.00153 -0.00739
Br24 0.00584 -0.00328 -0.00259
Sr1 -0.00285 0.00289 -0.00190
Sr2 0.00020 -0.00030 -0.00059
Cs1 0.00159 -0.00253 -0.00147
Cs2 0.00509 0.00285 0.00078
Cs3 0.00203 -0.00130 0.00595
Cs4 -0.00020 0.00132 -0.00032
Cs5 0.00302 0.00306 0.00538
Cs6 -0.00260 -0.00327 -0.00613
Cs7 -0.00223 -0.00135 0.00059
Cs8 -0.00339 0.00343 -0.00162
Hg1 -0.06889 0.01136 -0.01296
Pb1 0.00361 0.00260 0.00508
Pb2 0.02677 0.01576 -0.01148
Pb3 -0.00138 -0.01736 0.01631

Hg1 moved by -0.01500 0.00000 -0.00002
Mn1 -0.00084 0.00088 0.00044
Mn2 0.00198 0.00138 0.00070
Br1 -0.00524 0.00670 -0.04881
Br2 -0.00063 -0.00032 0.00132
Br3 -0.01757 0.00973 -0.01659
Br4 -0.00564 -0.00427 -0.00401
Br5 0.00174 0.00034 -0.00230
Br6 -0.00658 0.00341 0.00101
Br7 -0.00639 -0.00561 0.00305
Br8 0.00006 -0.00543 0.00421
Br9 -0.01976 0.00865 -0.01373
Br10 0.00413 0.00219 0.00257
Br11 0.00633 0.01716 0.00838
Br12 0.00338 0.00001 -0.00046
Br13 -0.00700 -0.00508 0.01170
Br14 0.00166 0.00648 0.00164
Br15 0.04107 -0.00204 0.00860
Br16 0.00316 -0.00127 0.01051
Br17 -0.00097 -0.00682 -0.00173
Br18 -0.00355 -0.00004 0.00089
Br19 0.00965 -0.00530 0.04953
Br20 -0.00488 -0.01966 -0.01201
Br21 -0.03668 -0.00098 -0.00504
Br22 -0.00580 0.00028 -0.00934
Br23 0.00062 -0.00195 -0.00739
Br24 0.00591 -0.00330 -0.00247
Sr1 -0.00357 0.00288 -0.00188
Sr2 0.00026 -0.00058 -0.00081
Cs1 -0.00548 -0.00321 -0.00110
Cs2 -0.00199 0.00225 0.00117
Cs3 0.00427 -0.00161 0.00562
Cs4 0.00238 0.00157 -0.00021
Cs5 0.00322 0.00309 0.00528
Cs6 -0.00241 -0.00324 -0.00622
Cs7 0.00038 -0.00109 0.00065
Cs8 -0.00124 0.00313 -0.00193
Hg1 0.06874 -0.00557 0.01765
Pb1 0.00284 0.00262 0.00513
Pb2 0.00122 0.01896 -0.01588
Pb3 -0.02680 -0.01437 0.01186

Hg1 moved by 0.00007 0.01500 0.00000
Mn1 -0.00010 0.00496 -0.00250
Mn2 0.00156 0.00558 -0.00073
Br1 -0.00944 0.00443 -0.04561
Br2 -0.00100 -0.00243 0.00086
Br3 -0.00966 0.00477 -0.00901
Br4 -0.00687 -0.00606 -0.00311
Br5 0.00137 -0.00156 -0.00270
Br6 -0.00561 0.00106 0.00161
Br7 0.00671 0.00344 -0.00973
Br8 -0.00078 0.01092 0.01531
Br9 -0.01325 0.00489 -0.00767
Br10 0.00288 0.00002 0.00324
Br11 0.00622 0.01529 0.00778
Br12 0.00254 0.00065 -0.00238
Br13 0.00687 0.00471 -0.00210
Br14 0.00125 0.00797 0.00238
Br15 0.04023 -0.00238 0.00867
Br16 0.00450 -0.00128 0.00849
Br17 -0.00140 -0.00532 -0.00086
Br18 -0.00443 0.00092 -0.00078
Br19 0.00595 -0.00730 0.05210
Br20 -0.00497 -0.02375 -0.01442
Br21 -0.03702 -0.00158 -0.00454
Br22 -0.00459 0.00051 -0.01101
Br23 -0.00009 0.01049 0.00088
Br24 0.00694 -0.00541 -0.00160
Sr1 -0.00331 0.00964 0.00250
Sr2 0.00069 -0.00388 0.00125
Cs1 -0.00188 -0.00449 0.00015
Cs2 0.00164 0.00101 0.00249
Cs3 0.00327 0.00203 0.00432
Cs4 0.00094 -0.00105 0.00021
Cs5 0.00313 0.00425 0.00503
Cs6 -0.00248 -0.00211 -0.00652
Cs7 -0.00109 -0.00353 0.00065
Cs8 -0.00220 0.00709 -0.00357
Hg1 0.00805 -0.05575 0.01168
Pb1 0.00293 0.01166 0.01126
Pb2 0.01542 0.02279 -0.02033
Pb3 -0.01292 -0.01120 0.00833

Hg1 moved by -0.00007 -0.01500 0.00000
Mn1 0.00088 -0.00316 0.00266
Mn2 0.00220 -0.00313 0.00200
Br1 -0.00480 0.00794 -0.05070
Br2 -0.00104 0.00227 0.00199
Br3 0.01237 -0.00444 0.00644
Br4 -0.00431 -0.00234 -0.00494
Br5 0.00133 0.00266 -0.00173
Br6 -0.00751 0.00575 0.00038
Br7 -0.00635 -0.00488 0.00088
Br8 -0.00034 -0.02021 -0.00582
Br9 0.01018 -0.00534 0.00916
Br10 0.00553 0.00456 0.00178
Br11 0.00621 0.01893 0.00905
Br12 0.00425 -0.00065 0.00150
Br13 -0.00718 -0.00433 0.00960
Br14 0.00122 0.00509 0.00053
Br15 0.03738 0.00056 0.00473
Br16 0.00199 -0.00134 0.01216
Br17 -0.00143 -0.00827 -0.00305
Br18 -0.00263 -0.00097 0.00260
Br19 0.00951 -0.00437 0.04825
Br20 -0.00497 -0.01551 -0.00940
Br21 -0.04096 0.00195 -0.00947
Br22 -0.00696 -0.00012 -0.00799
Br23 0.00026 -0.01500 -0.01661
Br24 0.00479 -0.00116 -0.00347
Sr1 -0.00311 -0.00377 -0.00621
Sr2 -0.00023 0.00300 -0.00265
Cs1 -0.00201 -0.00118 -0.00269
Cs2 0.00146 0.00403 -0.00057
Cs3 0.00303 -0.00496 0.00729
Cs4 0.00123 0.00391 -0.00075
Cs5 0.00310 0.00192 0.00564
Cs6 -0.00253 -0.00441 -0.00584
Cs7 -0.00077 0.00113 0.00060
Cs8 -0.00242 -0.00052 -0.00003
Hg1 -0.00823 0.06148 -0.00701
Pb1 0.00352 -0.00655 -0.00115
Pb2 0.01259 0.01188 -0.00695
Pb3 -0.01527 -0.02048 0.01978

Hg1 moved by 0.00004 0.00530 0.01403
Mn1 0.00149 0.00088 0.00476
Mn2 0.00169 0.00144 -0.00366
Br1 -0.00519 0.00760 -0.05014
Br2 -0.00094 0.00124 0.00300
Br3 0.01453 -0.00570 0.00829
Br4 -0.00692 -0.00549 -0.00261
Br5 0.00144 0.00213 -0.00061
Br6 -0.00556 0.00209 0.00228
Br7 -0.00697 -0.00435 0.00219
Br8 -0.00090 0.01074 0.01592
Br9 0.01108 -0.00606 0.00953
Br10 0.00283 0.00060 0.00371
Br11 0.00614 0.01614 0.00665
Br12 0.00258 -0.00033 -0.00295
Br13 -0.00680 -0.00314 0.00967
Br14 0.00115 0.00546 -0.00032
Br15 0.03652 0.00056 0.00375
Br16 0.00443 -0.00172 0.00838
Br17 -0.00150 -0.00780 -0.00355
Br18 -0.00444 0.00003 -0.00137
Br19 0.01021 -0.00414 0.04758
Br20 -0.00507 -0.02300 -0.01554
Br21 -0.04067 0.00134 -0.00944
Br22 -0.00465 0.00012 -0.01107
Br23 -0.00021 0.01025 0.00197
Br24 0.00693 -0.00436 -0.00096
Sr1 -0.00328 0.00933 0.00284
Sr2 0.00084 -0.00002 0.00333
Cs1 -0.00175 -0.00216 -0.00409
Cs2 0.00175 0.00342 -0.00172
Cs3 0.00332 -0.00183 0.00317
Cs4 0.00109 0.00089 0.00388
Cs5 0.00306 0.00314 0.00637
Cs6 -0.00256 -0.00321 -0.00521
Cs7 -0.00095 -0.00158 0.00430
Cs8 -0.00216 0.00325 -0.00464
Hg1 -0.01150 -0.00905 -0.05924
Pb1 0.00304 0.01144 0.01165
Pb2 0.01308 0.01285 -0.00744
Pb3 -0.01517 -0.02101 0.02134

Hg1 moved by -0.00004 -0.00530 -0.01403
Mn1 -0.00072 0.00092 -0.00460
Mn2 0.00207 0.00101 0.00493
Br1 -0.00906 0.00477 -0.04617
Br2 -0.00110 -0.00140 -0.00015
Br3 -0.01193 0.00641 -0.01069
Br4 -0.00426 -0.00290 -0.00545
Br5 0.00126 -0.00102 -0.00383
Br6 -0.00755 0.00471 -0.00028
Br7 0.00732 0.00314 -0.01087
Br8 -0.00023 -0.01980 -0.00676
Br9 -0.01406 0.00522 -0.00821
Br10 0.00558 0.00398 0.00131
Br11 0.00630 0.01808 0.01019
Br12 0.00421 0.00033 0.00207
Br13 0.00648 0.00329 -0.00232
Br14 0.00132 0.00760 0.00323
Br15 0.04108 -0.00237 0.00964
Br16 0.00205 -0.00090 0.01228
Br17 -0.00133 -0.00579 -0.00037
Br18 -0.00261 -0.00008 0.00319
Br19 0.00525 -0.00753 0.05277
Br20 -0.00488 -0.01625 -0.00829
Br21 -0.03730 -0.00098 -0.00456
Br22 -0.00690 0.00027 -0.00793
Br23 0.00040 -0.01500 -0.01743
Br24 0.00481 -0.00221 -0.00411
Sr1 -0.00314 -0.00346 -0.00656
Sr2 -0.00038 -0.00086 -0.00473
Cs1 -0.00214 -0.00353 0.00156
Cs2 0.00136 0.00163 0.00363
Cs3 0.00299 -0.00106 0.00842
Cs4 0.00109 0.00196 -0.00440
Cs5 0.00318 0.00303 0.00430
Cs6 -0.00245 -0.00331 -0.00714
Cs7 -0.00090 -0.00082 -0.00308
Cs8 -0.00246 0.00329 0.00106
Hg1 0.01134 0.01481 0.06395
Pb1 0.00342 -0.00633 -0.00153
Pb2 0.01492 0.02183 -0.01985
Pb3 -0.01301 -0.01067 0.00677

Pb1 moved by 0.01500 0.00000 0.00002
Mn1 0.00100 0.00062 -0.00019
Mn2 0.01408 0.00481 -0.00304
Br1 -0.00699 0.00637 -0.04830
Br2 -0.00225 -0.00106 0.00114
Br3 0.00155 0.00002 -0.00114
Br4 0.00206 -0.00345 -0.00704
Br5 0.00012 0.00129 -0.00108
Br6 -0.00547 0.00230 0.00260
Br7 0.00029 -0.00052 -0.00450
Br8 -0.00049 -0.00518 0.00415
Br9 -0.00129 -0.00033 0.00093
Br10 0.00403 0.00311 0.00124
Br11 0.00627 0.01718 0.00849
Br12 0.00443 -0.00024 0.00010
Br13 -0.00005 0.00017 0.00338
Br14 0.00044 0.00724 0.00250
Br15 0.03909 -0.00086 0.00708
Br16 0.00244 -0.00144 0.01060
Br17 -0.00227 -0.00787 -0.00193
Br18 -0.00045 -0.00541 0.00851
Br19 0.00778 -0.00588 0.05012
Br20 -0.00280 -0.02035 -0.01265
Br21 -0.03875 -0.00008 -0.00685
Br22 0.01793 0.00811 -0.01507
Br23 0.00186 -0.00115 -0.00694
Br24 0.00922 -0.00836 0.00419
Sr1 -0.00409 0.00301 -0.00194
Sr2 0.00891 0.00216 -0.00650
Cs1 0.00130 -0.00311 0.00034
Cs2 0.00162 0.00254 0.00095
Cs3 0.00153 -0.00133 0.00555
Cs4 0.00026 0.00197 0.00030
Cs5 0.00320 0.00313 0.00523
Cs6 0.00250 -0.00409 -0.00543
Cs7 -0.00215 -0.00151 0.00022
Cs8 -0.00354 0.00292 -0.00191
Hg1 0.00031 0.00257 0.00224
Pb1 -0.06086 0.00135 0.00439
Pb2 0.01371 0.01796 -0.01314
Pb3 -0.01446 -0.01662 0.01342

Pb1 moved by -0.01500 0.00000 -0.00002
Mn1 -0.00021 0.00126 0.00039
Mn2 -0.01038 -0.00239 0.00435
Br1 -0.00729 0.00598 -0.04800
Br2 0.00022 0.00090 0.00170
Br3 0.00144 0.00040 -0.00120
Br4 -0.01412 -0.00526 -0.00043
Br5 0.00259 -0.00017 -0.00336
Br6 -0.00766 0.00453 -0.00063
Br7 -0.00017 -0.00090 -0.00413
Br8 -0.00063 -0.00513 0.00438
Br9 -0.00208 -0.00021 0.00033
Br10 0.00439 0.00148 0.00378
Br11 0.00616 0.01705 0.00836
Br12 0.00237 0.00024 -0.00095
Br13 -0.00003 0.00019 0.00391
Br14 0.00203 0.00581 0.00041
Br15 0.03847 -0.00094 0.00629
Br16 0.00404 -0.00118 0.01007
Br17 -0.00057 -0.00571 -0.00197
Br18 -0.00683 0.00563 -0.00707
Br19 0.00771 -0.00578 0.05020
Br20 -0.00716 -0.01894 -0.01118
Br21 -0.03918 0.00042 -0.00713
Br22 -0.02774 -0.00699 -0.00457
Br23 -0.00167 -0.00244 -0.00792
Br24 0.00278 0.00154 -0.00888
Sr1 -0.00233 0.00280 -0.00180
Sr2 -0.00837 -0.00301 0.00505
Cs1 -0.00518 -0.00255 -0.00285
Cs2 0.00148 0.00252 0.00098
Cs3 0.00478 -0.00157 0.00603
Cs4 0.00191 0.00090 -0.00082
Cs5 0.00303 0.00303 0.00544
Cs6 -0.00750 -0.00248 -0.00697
Cs7 0.00029 -0.00091 0.00103
Cs8 -0.00108 0.00362 -0.00167
Hg1 -0.00047 0.00315 0.00242
Pb1 0.06640 0.00343 0.00589
Pb2 0.01428 0.01675 -0.01420
Pb3 -0.01371 -0.01510 0.01475

Pb1 moved by 0.00007 0.01500 0.00000
Mn1 0.00108 0.01026 0.00477
Mn2 -0.00196 0.00523 -0.00478
Br1 -0.00925 0.00333 -0.04695
Br2 -0.00076 -0.00341 0.00035
Br3 0.00381 -0.00282 0.00021
Br4 -0.00136 -0.00075 -0.00620
Br5 0.00170 0.00372 0.00056
Br6 -0.00604 0.00273 0.00240
Br7 -0.00179 -0.00358 -0.00316
Br8 -0.00060 -0.00545 0.00484
Br9 -0.00409 0.00037 -0.00254
Br10 0.00354 0.00078 0.00460
Br11 0.00621 0.01587 0.00837
Br12 0.00404 -0.00111 0.00158
Br13 0.00199 0.00105 0.00071
Br14 0.00168 0.00930 0.00282
Br15 0.03634 -0.00064 0.00397
Br16 0.00279 -0.00258 0.01199
Br17 -0.00122 -0.00982 -0.00273
Br18 -0.00995 0.01111 -0.01073
Br19 0.00981 -0.00543 0.04730
Br20 -0.00628 -0.01122 -0.00600
Br21 -0.03676 -0.00245 -0.00560
Br22 0.00575 0.00763 -0.01328
Br23 -0.00001 0.00832 -0.00304
Br24 0.00259 0.00214 -0.00765
Sr1 -0.00291 0.00524 -0.00418
Sr2 -0.00261 0.00226 -0.00567
Cs1 -0.00191 -0.00394 0.00089
Cs2 0.00150 0.00366 0.00080
Cs3 0.00339 -0.00444 0.00609
Cs4 0.00160 -0.00117 0.00030
Cs5 0.00306 0.00401 0.00483
Cs6 -0.00243 -0.00439 -0.00437
Cs7 -0.00072 0.00312 -0.00084
Cs8 -0.00199 0.00741 -0.00335
Hg1 -0.00010 0.01200 0.00840
Pb1 0.00184 -0.05844 0.01430
Pb2 0.01453 0.02373 -0.01546
Pb3 -0.01454 -0.02165 0.01642

Pb1 moved by -0.00007 -0.01500 0.00000
Mn1 -0.00030 -0.00847 -0.00462
Mn2 0.00573 -0.00276 0.00602
Br1 -0.00502 0.00903 -0.04935
Br2 -0.00128 0.00321 0.00247
Br3 -0.00082 0.00324 -0.00256
Br4 -0.00989 -0.00765 -0.00180
Br5 0.00099 -0.00258 -0.00498
Br6 -0.00708 0.00408 -0.00040
Br7 0.00190 0.00216 -0.00548
Br8 -0.00052 -0.00487 0.00370
Br9 0.00073 -0.00093 0.00379
Br10 0.00487 0.00381 0.00044
Br11 0.00622 0.01838 0.00848
Br12 0.00275 0.00111 -0.00245
Br13 -0.00207 -0.00069 0.00657
Br14 0.00079 0.00373 0.00007
Br15 0.04124 -0.00116 0.00941
Br16 0.00370 -0.00004 0.00867
Br17 -0.00161 -0.00375 -0.00117
Br18 0.00261 -0.01098 0.01210
Br19 0.00567 -0.00623 0.05304
Br20 -0.00363 -0.02887 -0.01859
Br21 -0.04119 0.00281 -0.00838
Br22 -0.01711 -0.00726 -0.00580
Br23 0.00017 -0.01079 -0.01102
Br24 0.00937 -0.00881 0.00284
Sr1 -0.00352 0.00057 0.00043
Sr2 0.00308 -0.00314 0.00428
Cs1 -0.00198 -0.00178 -0.00343
Cs2 0.00161 0.00141 0.00113
Cs3 0.00291 0.00152 0.00548
Cs4 0.00058 0.00406 -0.00083
Cs5 0.00318 0.00214 0.00582
Cs6 -0.00258 -0.00210 -0.00798
Cs7 -0.00114 -0.00551 0.00206
Cs8 -0.00263 -0.00088 -0.00019
Hg1 -0.00006 -0.00621 -0.00371
Pb1 0.00450 0.06328 -0.00391
Pb2 0.01345 0.01098 -0.01186
Pb3 -0.01363 -0.01007 0.01172

Pb1 moved by 0.00004 0.00530 0.01403
Mn1 0.00119 0.01147 0.00611
Mn2 0.00480 -0.00224 0.00671
Br1 -0.00993 0.00345 -0.04572
Br2 -0.00152 0.00321 0.00351
Br3 0.00416 -0.00262 0.00083
Br4 -0.01310 -0.00557 0.00236
Br5 0.00118 -0.00146 -0.00506
Br6 -0.00708 0.00454 -0.00048
Br7 -0.00206 -0.00309 -0.00236
Br8 -0.00053 -0.00466 0.00377
Br9 -0.00399 0.00002 -0.00286
Br10 0.00491 0.00357 0.00034
Br11 0.00617 0.01654 0.00751
Br12 0.00288 0.00142 -0.00211
Br13 0.00186 0.00032 0.00035
Br14 0.00116 0.00456 -0.00135
Br15 0.03608 -0.00093 0.00349
Br16 0.00357 -0.00032 0.00850
Br17 -0.00169 -0.00419 -0.00032
Br18 0.00132 -0.00623 0.01298
Br19 0.00992 -0.00596 0.04642
Br20 -0.00646 -0.01240 -0.00223
Br21 -0.03612 -0.00261 -0.00506
Br22 -0.00937 -0.00010 -0.00503
Br23 0.00009 0.00516 -0.00107
Br24 0.01014 -0.00706 0.00507
Sr1 -0.00344 0.00155 0.00147
Sr2 0.00373 -0.00314 0.00315
Cs1 -0.00211 -0.00164 -0.00251
Cs2 0.00161 0.00267 0.00209
Cs3 0.00288 -0.00147 0.01114
Cs4 0.00098 0.00135 0.00476
Cs5 0.00311 0.00315 0.00656
Cs6 -0.00227 -0.00177 -0.00881
Cs7 -0.00136 -0.00197 -0.00209
Cs8 -0.00271 0.00235 -0.00362
Hg1 -0.00012 0.01192 0.00889
Pb1 0.00216 -0.01042 -0.05585
Pb2 0.01451 0.01798 -0.02100
Pb3 -0.01455 -0.01539 0.02148

Pb1 moved by -0.00004 -0.00530 -0.01403
Mn1 -0.00041 -0.00971 -0.00599
Mn2 -0.00105 0.00471 -0.00546
Br1 -0.00433 0.00894 -0.05060
Br2 -0.00053 -0.00340 -0.00069
Br3 -0.00116 0.00304 -0.00319
Br4 0.00174 -0.00293 -0.01036
Br5 0.00152 0.00260 0.00066
Br6 -0.00604 0.00227 0.00248
Br7 0.00218 0.00166 -0.00628
Br8 -0.00059 -0.00567 0.00476
Br9 0.00063 -0.00058 0.00412
Br10 0.00350 0.00101 0.00469
Br11 0.00626 0.01772 0.00935
Br12 0.00391 -0.00142 0.00124
Br13 -0.00194 0.00004 0.00694
Br14 0.00131 0.00847 0.00424
Br15 0.04151 -0.00087 0.00989
Br16 0.00292 -0.00230 0.01215
Br17 -0.00113 -0.00937 -0.00358
Br18 -0.00862 0.00649 -0.01145
Br19 0.00555 -0.00570 0.05391
Br20 -0.00343 -0.02801 -0.02250
Br21 -0.04184 0.00298 -0.00893
Br22 -0.00222 0.00049 -0.01394
Br23 0.00008 -0.00760 -0.01305
Br24 0.00183 0.00027 -0.00994
Sr1 -0.00298 0.00426 -0.00522
Sr2 -0.00327 0.00224 -0.00451
Cs1 -0.00178 -0.00407 -0.00006
Cs2 0.00149 0.00240 -0.00016
Cs3 0.00342 -0.00145 0.00049
Cs4 0.00119 0.00154 -0.00533
Cs5 0.00313 0.00301 0.00409
Cs6 -0.00274 -0.00472 -0.00352
Cs7 -0.00049 -0.00047 0.00333
Cs8 -0.00191 0.00421 0.00006
Hg1 -0.00004 -0.00614 -0.00419
Pb1 0.00449 0.01563 0.06620
Pb2 0.01347 0.01672 -0.00632
Pb3 -0.01363 -0.01632 0.00666

Pb2 moved by 0.01500 0.00000 0.00002
Mn1 0.01278 0.00330 -0.00648
Mn2 0.00247 0.00139 0.00086
Br1 0.00942 0.01212 -0.05159
Br2 0.00018 0.00052 0.00188
Br3 0.00386 -0.00369 0.00292
Br4 -0.00549 -0.00414 -0.00414
Br5 0.00140 0.00055 -0.00229
Br6 -0.00638 0.00348 0.00122
Br7 0.00637 0.00243 -0.00766
Br8 -0.00174 -0.00505 0.00452
Br9 0.00053 -0.00224 0.00357
Br10 0.00424 0.00227 0.00223
Br11 0.00501 0.01767 0.00944
Br12 0.00346 0.00007 -0.00028
Br13 0.00130 0.00173 0.00135
Br14 0.00131 0.00652 0.00149
Br15 0.04076 -0.00195 0.00867
Br16 0.00327 -0.00135 0.01037
Br17 0.00061 -0.00820 -0.00330
Br18 -0.00339 -0.00022 0.00100
Br19 0.00766 -0.00495 0.04867
Br20 -0.00648 -0.02102 -0.01177
Br21 -0.03521 -0.00493 0.00124
Br22 -0.00582 0.00013 -0.00953
Br23 -0.00111 -0.00203 -0.00746
Br24 0.00606 -0.00356 -0.00247
Sr1 -0.00349 0.00263 -0.00208
Sr2 0.00071 -0.00039 -0.00083
Cs1 -0.00325 -0.00269 -0.00132
Cs2 0.00004 0.00244 0.00064
Cs3 0.00331 -0.00138 0.00584
Cs4 0.00126 0.00143 -0.00042
Cs5 0.00216 0.00356 0.00592
Cs6 -0.00417 -0.00334 -0.00656
Cs7 0.00359 -0.00193 0.00101
Cs8 0.00165 0.00292 -0.00082
Hg1 0.01270 0.00424 0.00081
Pb1 0.00294 0.00313 0.00543
Pb2 -0.04578 0.01605 -0.01347
Pb3 -0.01674 -0.01551 0.01339

Pb2 moved by -0.01500 0.00000 -0.00002
Mn1 -0.01188 -0.00147 0.00659
Mn2 0.00130 0.00101 0.00038
Br1 -0.02242 0.00081 -0.04533
Br2 -0.00223 -0.00076 0.00089
Br3 -0.00050 0.00379 -0.00485
Br4 -0.00570 -0.00425 -0.00391
Br5 0.00130 0.00058 -0.00213
Br6 -0.00673 0.00333 0.00079
Br7 -0.00704 -0.00435 -0.00032
Br8 0.00062 -0.00523 0.00404
Br9 -0.00390 0.00169 -0.00232
Br10 0.00417 0.00232 0.00280
Br11 0.00742 0.01658 0.00743
Br12 0.00333 -0.00007 -0.00058
Br13 -0.00138 -0.00136 0.00593
Br14 0.00117 0.00651 0.00139
Br15 0.03683 0.00014 0.00473
Br16 0.00322 -0.00127 0.01028
Br17 -0.00346 -0.00526 -0.00052
Br18 -0.00366 0.00017 0.00081
Br19 0.00782 -0.00670 0.05166
Br20 -0.00349 -0.01828 -0.01207
Br21 -0.04317 0.00561 -0.01576
Br22 -0.00573 0.00025 -0.00947
Br23 0.00129 -0.00153 -0.00739
Br24 0.00567 -0.00301 -0.00260
Sr1 -0.00293 0.00318 -0.00167
Sr2 -0.00025 -0.00045 -0.00055
Cs1 -0.00064 -0.00303 -0.00124
Cs2 0.00307 0.00265 0.00129
Cs3 0.00300 -0.00153 0.00573
Cs4 0.00091 0.00145 -0.00011
Cs5 0.00407 0.00259 0.00475
Cs6 -0.00085 -0.00317 -0.00577
Cs7 -0.00544 -0.00056 0.00019
Cs8 -0.00626 0.00368 -0.00269
Hg1 -0.01285 0.00155 0.00386
Pb1 0.00352 0.00205 0.00475
Pb2 0.07326 0.01854 -0.01375
Pb3 -0.01145 -0.01621 0.01476

Pb2 moved by 0.00007 0.01500 0.00000
Mn1 -0.00249 0.00501 -0.00662
Mn2 0.00124 0.01079 0.00645
Br1 0.00096 0.01132 -0.05024
Br2 -0.00037 0.01184 0.00977
Br3 -0.00344 0.00543 -0.00530
Br4 -0.00744 -0.00725 -0.00301
Br5 0.00135 -0.00111 -0.00295
Br6 -0.00833 0.00322 -0.00152
Br7 0.00773 0.00563 -0.00877
Br8 -0.00035 -0.00222 0.00649
Br9 -0.00119 -0.00133 0.00214
Br10 0.00591 0.00280 -0.00034
Br11 0.00687 0.01996 0.01011
Br12 0.00216 -0.00006 -0.00221
Br13 -0.00106 -0.00136 0.00570
Br14 0.00121 0.00430 0.00091
Br15 0.03992 -0.00196 0.00899
Br16 0.00414 -0.00087 0.00824
Br17 -0.00261 0.01159 0.01079
Br18 -0.00181 -0.00280 0.00218
Br19 0.00659 -0.00723 0.05225
Br20 -0.00481 -0.02284 -0.01282
Br21 -0.04502 0.00766 -0.01481
Br22 -0.00733 -0.00277 -0.00859
Br23 0.00018 -0.00546 -0.00833
Br24 0.00814 -0.00603 -0.00147
Sr1 -0.00370 -0.00115 0.00004
Sr2 0.00071 0.00832 0.00323
Cs1 -0.00188 0.00079 -0.00309
Cs2 0.00160 -0.00020 0.00103
Cs3 0.00317 -0.00021 0.00556
Cs4 0.00107 0.00254 -0.00078
Cs5 0.00364 0.00043 0.00646
Cs6 -0.00236 0.00220 -0.00842
Cs7 -0.00108 -0.00240 0.00238
Cs8 -0.00228 0.00134 0.00049
Hg1 -0.00161 0.00836 -0.00454
Pb1 0.00383 0.00897 0.00335
Pb2 0.01247 -0.05312 -0.01416
Pb3 -0.01374 -0.01215 0.01139

Pb2 moved by -0.00007 -0.01500 0.00000
Mn1 0.00330 -0.00321 0.00683
Mn2 0.00252 -0.00831 -0.00516
Br1 -0.01506 0.00104 -0.04616
Br2 -0.00164 -0.01114 -0.00613
Br3 0.00669 -0.00512 0.00320
Br4 -0.00375 -0.00116 -0.00505
Br5 0.00135 0.00222 -0.00148
Br6 -0.00480 0.00358 0.00351
Br7 -0.00785 -0.00713 0.00032
Br8 -0.00078 -0.00806 0.00206
Br9 -0.00218 0.00078 -0.00089
Br10 0.00252 0.00178 0.00535
Br11 0.00556 0.01426 0.00674
Br12 0.00465 0.00007 0.00136
Br13 0.00097 0.00172 0.00159
Br14 0.00126 0.00875 0.00199
Br15 0.03765 0.00016 0.00438
Br16 0.00234 -0.00175 0.01243
Br17 -0.00017 -0.02634 -0.01574
Br18 -0.00526 0.00276 -0.00037
Br19 0.00888 -0.00443 0.04807
Br20 -0.00514 -0.01642 -0.01102
Br21 -0.03318 -0.00724 0.00052
Br22 -0.00420 0.00316 -0.01041
Br23 0.00000 0.00189 -0.00652
Br24 0.00361 -0.00055 -0.00361
Sr1 -0.00273 0.00696 -0.00379
Sr2 -0.00025 -0.00925 -0.00465
Cs1 -0.00201 -0.00651 0.00057
Cs2 0.00150 0.00526 0.00089
Cs3 0.00314 -0.00269 0.00602
Cs4 0.00111 0.00033 0.00024
Cs5 0.00259 0.00574 0.00421
Cs6 -0.00265 -0.00866 -0.00396
Cs7 -0.00077 -0.00001 -0.00114
Cs8 -0.00234 0.00520 -0.00406
Hg1 0.00145 -0.00256 0.00919
Pb1 0.00262 -0.00379 0.00682
Pb2 0.01548 0.08821 -0.01295
Pb3 -0.01444 -0.01957 0.01677

Pb2 moved by 0.00004 0.00530 0.01403
Mn1 0.00513 -0.00266 0.00544
Mn2 0.00120 0.01155 0.00767
Br1 -0.01299 0.00515 -0.04301
Br2 -0.00033 0.01135 0.01263
Br3 0.00479 -0.00172 0.00318
Br4 -0.00772 -0.00692 -0.00217
Br5 0.00139 -0.00086 -0.00395
Br6 -0.00837 0.00285 -0.00206
Br7 -0.00686 -0.00311 0.00267
Br8 -0.00062 -0.00600 0.00209
Br9 -0.00208 0.00079 -0.00073
Br10 0.00577 0.00185 -0.00097
Br11 0.00604 0.01640 0.00615
Br12 0.00198 -0.00060 -0.00278
Br13 0.00100 0.00156 0.00159
Br14 0.00118 0.00469 -0.00008
Br15 0.03789 0.00055 0.00494
Br16 0.00416 -0.00194 0.00714
Br17 -0.00283 0.00992 0.01374
Br18 -0.00150 -0.00263 0.00269
Br19 0.00893 -0.00435 0.04767
Br20 -0.00537 -0.01572 -0.00990
Br21 -0.03336 -0.00428 0.00368
Br22 -0.00769 -0.00198 -0.00761
Br23 -0.00017 0.00170 -0.00529
Br24 0.00849 -0.00616 -0.00100
Sr1 -0.00376 0.00315 0.00339
Sr2 0.00074 0.00874 0.00408
Cs1 -0.00214 -0.00340 -0.00310
Cs2 0.00148 0.00158 0.00594
Cs3 0.00324 -0.00115 0.00698
Cs4 0.00113 0.00146 0.00092
Cs5 0.00314 0.00268 0.01083
Cs6 -0.00289 -0.00383 -0.00943
Cs7 -0.00106 0.00033 -0.00232
Cs8 -0.00247 0.00434 -0.00315
Hg1 0.00144 -0.00142 0.00846
Pb1 0.00395 0.00316 -0.00224
Pb2 0.01370 -0.00807 -0.08112
Pb3 -0.01459 -0.01701 0.01902

Pb2 moved by -0.00004 -0.00530 -0.01403
Mn1 -0.00435 0.00444 -0.00522
Mn2 0.00256 -0.00904 -0.00635
Br1 -0.00125 0.00725 -0.05331
Br2 -0.00167 -0.01037 -0.00894
Br3 -0.00161 0.00199 -0.00540
Br4 -0.00349 -0.00151 -0.00588
Br5 0.00131 0.00197 -0.00048
Br6 -0.00476 0.00395 0.00405
Br7 0.00682 0.00156 -0.01123
Br8 -0.00050 -0.00427 0.00648
Br9 -0.00130 -0.00133 0.00199
Br10 0.00265 0.00274 0.00598
Br11 0.00639 0.01781 0.01068
Br12 0.00482 0.00061 0.00192
Br13 -0.00108 -0.00120 0.00570
Br14 0.00130 0.00836 0.00298
Br15 0.03968 -0.00236 0.00843
Br16 0.00231 -0.00067 0.01353
Br17 0.00007 -0.02501 -0.01866
Br18 -0.00557 0.00259 -0.00088
Br19 0.00655 -0.00731 0.05266
Br20 -0.00457 -0.02354 -0.01393
Br21 -0.04490 0.00490 -0.01795
Br22 -0.00385 0.00238 -0.01140
Br23 0.00034 -0.00526 -0.00956
Br24 0.00327 -0.00044 -0.00407
Sr1 -0.00267 0.00266 -0.00714
Sr2 -0.00029 -0.00967 -0.00551
Cs1 -0.00175 -0.00230 0.00056
Cs2 0.00162 0.00346 -0.00397
Cs3 0.00306 -0.00175 0.00460
Cs4 0.00105 0.00141 -0.00146
Cs5 0.00309 0.00350 -0.00020
Cs6 -0.00212 -0.00270 -0.00294
Cs7 -0.00080 -0.00274 0.00358
Cs8 -0.00215 0.00220 -0.00044
Hg1 -0.00160 0.00724 -0.00382
Pb1 0.00251 0.00203 0.01240
Pb2 0.01447 0.04310 0.05404
Pb3 -0.01359 -0.01470 0.00914

Pb3 moved by 0.01500 0.00000 0.00002
Mn1 0.01265 0.00307 -0.00659
Mn2 0.00247 0.00141 0.00087
Br1 -0.00721 0.00711 -0.04967
Br2 -0.00096 -0.00011 0.00133
Br3 0.00371 -0.00175 0.00177
Br4 -0.00553 -0.00422 -0.00440
Br5 0.00246 0.00129 -0.00162
Br6 -0.00643 0.00314 0.00100
Br7 0.00140 0.00088 -0.00657
Br8 -0.00180 -0.00529 0.00432
Br9 0.00005 -0.00365 0.00411
Br10 0.00430 0.00229 0.00242
Br11 0.00466 0.01581 0.00874
Br12 0.00350 -0.00018 -0.00038
Br13 0.00639 0.00362 0.00014
Br14 0.00329 0.00482 -0.00012
Br15 0.04310 -0.00628 0.01569
Br16 0.00319 -0.00138 0.01030
Br17 -0.00135 -0.00677 -0.00189
Br18 -0.00345 -0.00001 0.00106
Br19 0.02368 -0.00010 0.04738
Br20 -0.00610 -0.01899 -0.01092
Br21 -0.03705 -0.00083 -0.00505
Br22 -0.00568 0.00017 -0.00951
Br23 -0.00100 -0.00153 -0.00712
Br24 0.00611 -0.00325 -0.00227
Sr1 -0.00341 0.00334 -0.00160
Sr2 0.00069 -0.00046 -0.00084
Cs1 -0.00346 -0.00298 -0.00161
Cs2 0.00024 0.00273 0.00092
Cs3 0.00702 -0.00187 0.00666
Cs4 0.00562 0.00080 0.00014
Cs5 0.00145 0.00294 0.00493
Cs6 -0.00342 -0.00274 -0.00554
Cs7 -0.00075 -0.00123 0.00046
Cs8 -0.00215 0.00335 -0.00172
Hg1 0.01263 0.00399 0.00075
Pb1 0.00286 0.00214 0.00478
Pb2 0.01135 0.01771 -0.01432
Pb3 -0.07309 -0.01701 0.01396

Pb3 moved by -0.01500 0.00000 -0.00002
Mn1 -0.01199 -0.00129 0.00681
Mn2 0.00129 0.00109 0.00044
Br1 -0.00706 0.00524 -0.04663
Br2 -0.00108 -0.00008 0.00150
Br3 -0.00072 0.00216 -0.00410
Br4 -0.00565 -0.00418 -0.00367
Br5 0.00024 -0.00009 -0.00274
Br6 -0.00669 0.00367 0.00100
Br7 -0.00129 -0.00231 -0.00205
Br8 0.00068 -0.00500 0.00424
Br9 -0.00377 0.00340 -0.00326
Br10 0.00411 0.00229 0.00260
Br11 0.00779 0.01845 0.00811
Br12 0.00329 0.00019 -0.00048
Br13 -0.00572 -0.00279 0.00652
Br14 -0.00080 0.00812 0.00292
Br15 0.03493 0.00414 -0.00177
Br16 0.00330 -0.00123 0.01036
Br17 -0.00148 -0.00680 -0.00201
Br18 -0.00361 -0.00004 0.00075
Br19 -0.00952 -0.01214 0.05356
Br20 -0.00384 -0.02031 -0.01295
Br21 -0.04092 0.00120 -0.00897
Br22 -0.00586 0.00022 -0.00948
Br23 0.00118 -0.00202 -0.00771
Br24 0.00561 -0.00333 -0.00280
Sr1 -0.00301 0.00246 -0.00215
Sr2 -0.00024 -0.00046 -0.00058
Cs1 -0.00044 -0.00274 -0.00094
Cs2 0.00286 0.00236 0.00101
Cs3 -0.00072 -0.00108 0.00487
Cs4 -0.00345 0.00215 -0.00063
Cs5 0.00479 0.00322 0.00571
Cs6 -0.00159 -0.00375 -0.00681
Cs7 -0.00110 -0.00120 0.00078
Cs8 -0.00247 0.00321 -0.00184
Hg1 -0.01280 0.00178 0.00395
Pb1 0.00360 0.00304 0.00540
Pb2 0.01665 0.01699 -0.01301
Pb3 0.04548 -0.01454 0.01403

Pb3 moved by 0.00007 0.01500 0.00000
Mn1 -0.00246 0.00425 -0.00689
Mn2 0.00155 0.01031 0.00719
Br1 -0.00827 0.00489 -0.04604
Br2 -0.00105 -0.00174 0.00060
Br3 0.00199 -0.00075 0.00039
Br4 -0.00328 -0.00349 -0.00744
Br5 0.00186 0.01205 0.00543
Br6 -0.00488 0.00094 0.00137
Br7 -0.00093 -0.00216 -0.00227
Br8 -0.00048 -0.00806 0.00404
Br9 -0.00662 0.00490 -0.00344
Br10 0.00291 -0.00058 0.00301
Br11 0.00640 0.01481 0.00839
Br12 0.00458 -0.00250 0.00003
Br13 0.00743 0.00646 -0.00060
Br14 -0.00025 0.02611 0.01527
Br15 0.03283 0.00654 -0.00085
Br16 0.00235 -0.00426 0.01092
Br17 -0.00147 -0.00899 -0.00253
Br18 -0.00535 0.00032 -0.00165
Br19 0.01596 -0.00044 0.04819
Br20 -0.00431 -0.01603 -0.00963
Br21 -0.03786 -0.00078 -0.00466
Br22 -0.00408 0.00087 -0.01188
Br23 0.00028 0.00174 -0.00472
Br24 0.00349 -0.00313 -0.00568
Sr1 -0.00277 0.00751 -0.00302
Sr2 0.00101 0.00818 0.00379
Cs1 -0.00191 -0.00555 -0.00124
Cs2 0.00160 0.00620 -0.00097
Cs3 0.00314 -0.00348 0.00813
Cs4 0.00088 0.00018 0.00148
Cs5 0.00322 0.00854 0.00299
Cs6 -0.00197 -0.00581 -0.00505
Cs7 -0.00098 -0.00014 0.00015
Cs8 -0.00232 0.00445 -0.00195
Hg1 -0.00151 0.00753 -0.00492
Pb1 0.00247 -0.00320 0.00777
Pb2 0.01434 0.02107 -0.01631
Pb3 -0.01555 -0.08678 0.01260

Pb3 moved by -0.00007 -0.01500 0.00000
Mn1 0.00321 -0.00244 0.00701
Mn2 0.00221 -0.00789 -0.00593
Br1 -0.00599 0.00746 -0.05025
Br2 -0.00099 0.00156 0.00224
Br3 0.00101 0.00117 -0.00273
Br4 -0.00792 -0.00491 -0.00060
Br5 0.00081 -0.01183 -0.01067
Br6 -0.00825 0.00588 0.00064
Br7 0.00105 0.00073 -0.00636
Br8 -0.00064 -0.00221 0.00452
Br9 0.00301 -0.00535 0.00445
Br10 0.00551 0.00518 0.00202
Br11 0.00604 0.01940 0.00845
Br12 0.00222 0.00250 -0.00090
Br13 -0.00729 -0.00603 0.00771
Br14 0.00266 -0.01190 -0.01134
Br15 0.04500 -0.00841 0.01451
Br16 0.00412 0.00163 0.00974
Br17 -0.00136 -0.00459 -0.00139
Br18 -0.00172 -0.00038 0.00345
Br19 -0.00065 -0.01122 0.05224
Br20 -0.00564 -0.02325 -0.01421
Br21 -0.04009 0.00113 -0.00932
Br22 -0.00745 -0.00049 -0.00713
Br23 -0.00011 -0.00530 -0.01011
Br24 0.00825 -0.00344 0.00062
Sr1 -0.00365 -0.00169 -0.00073
Sr2 -0.00055 -0.00902 -0.00517
Cs1 -0.00198 -0.00014 -0.00130
Cs2 0.00150 -0.00111 0.00287
Cs3 0.00317 0.00059 0.00345
Cs4 0.00129 0.00268 -0.00201
Cs5 0.00301 -0.00243 0.00770
Cs6 -0.00304 -0.00071 -0.00731
Cs7 -0.00087 -0.00227 0.00110
Cs8 -0.00230 0.00209 -0.00162
Hg1 0.00134 -0.00177 0.00965
Pb1 0.00399 0.00838 0.00240
Pb2 0.01365 0.01364 -0.01102
Pb3 -0.01258 0.05473 0.01533

Pb3 moved by 0.00004 0.00530 0.01403
Mn1 0.00534 -0.00180 0.00571
Mn2 0.00150 0.01099 0.00834
Br1 -0.00592 0.00760 -0.05077
Br2 -0.00100 -0.00145 -0.00035
Br3 0.00110 0.00121 -0.00260
Br4 -0.00337 -0.00424 -0.00793
Br5 0.00192 0.01123 0.00806
Br6 -0.00457 0.00100 0.00198
Br7 0.00113 0.00065 -0.00646
Br8 -0.00081 -0.00237 0.00594
Br9 0.00142 -0.00212 0.00482
Br10 0.00271 -0.00004 0.00399
Br11 0.00576 0.01989 0.00972
Br12 0.00475 -0.00199 0.00051
Br13 -0.00673 -0.00211 0.01049
Br14 -0.00047 0.02504 0.01827
Br15 0.04479 -0.00562 0.01780
Br16 0.00208 -0.00322 0.01206
Br17 -0.00151 -0.00861 -0.00356
Br18 -0.00561 0.00008 -0.00219
Br19 0.00185 -0.00702 0.05528
Br20 -0.00514 -0.02144 -0.01487
Br21 -0.03988 0.00154 -0.00881
Br22 -0.00406 0.00004 -0.01281
Br23 0.00004 -0.00355 -0.01014
Br24 0.00350 -0.00329 -0.00606
Sr1 -0.00274 0.00331 -0.00697
Sr2 0.00113 0.00853 0.00472
Cs1 -0.00205 -0.00371 0.00358
Cs2 0.00134 0.00198 -0.00097
Cs3 0.00294 -0.00042 0.00468
Cs4 0.00091 0.00290 -0.00312
Cs5 0.00271 0.00256 0.00204
Cs6 -0.00245 -0.00358 -0.00075
Cs7 -0.00093 -0.00124 0.00193
Cs8 -0.00224 0.00353 -0.00050
Hg1 0.00150 -0.00084 0.00910
Pb1 0.00233 0.00275 0.01261
Pb2 0.01346 0.01616 -0.00871
Pb3 -0.01472 -0.04234 -0.05404

Pb3 moved by -0.00004 -0.00530 -0.01403
Mn1 -0.00457 0.00363 -0.00561
Mn2 0.00226 -0.00859 -0.00712
Br1 -0.00835 0.00475 -0.04552
Br2 -0.00104 0.00128 0.00319
Br3 0.00191 -0.00080 0.00026
Br4 -0.00783 -0.00416 -0.00011
Br5 0.00075 -0.01129 -0.01334
Br6 -0.00857 0.00583 0.00002
Br7 -0.00102 -0.00207 -0.00218
Br8 -0.00031 -0.00791 0.00263
Br9 -0.00497 0.00172 -0.00370
Br10 0.00572 0.00465 0.00103
Br11 0.00666 0.01433 0.00712
Br12 0.00206 0.00198 -0.00137
Br13 0.00681 0.00260 -0.00327
Br14 0.00287 -0.01047 -0.01435
Br15 0.03311 0.00355 -0.00414
Br16 0.00440 0.00059 0.00860
Br17 -0.00132 -0.00496 -0.00035
Br18 -0.00146 -0.00014 0.00400
Br19 0.01360 -0.00468 0.04507
Br20 -0.00480 -0.01783 -0.00897
Br21 -0.03806 -0.00119 -0.00517
Br22 -0.00747 0.00034 -0.00619
Br23 0.00013 -0.00002 -0.00471
Br24 0.00824 -0.00328 0.00100
Sr1 -0.00368 0.00250 0.00323
Sr2 -0.00067 -0.00936 -0.00608
Cs1 -0.00184 -0.00197 -0.00617
Cs2 0.00176 0.00308 0.00289
Cs3 0.00337 -0.00248 0.00692
Cs4 0.00127 -0.00003 0.00257
Cs5 0.00353 0.00362 0.00864
Cs6 -0.00255 -0.00295 -0.01157
Cs7 -0.00093 -0.00118 -0.00068
Cs8 -0.00238 0.00302 -0.00307
Hg1 -0.00166 0.00659 -0.00436
Pb1 0.00413 0.00244 -0.00245
Pb2 0.01453 0.01855 -0.01863
Pb3 -0.01364 0.01031 0.08194
```

### The stretched cell

Its vectors, as rows in Å, are:

```
 7.9879  -0.0076   0.0053
 0.0496  14.1013  -0.0161
 0.0255   5.0310  13.1875
```

It returned this stress in GPa, positive in tension:

```
 0.2882   0.0105  -0.0099
 0.0105   0.2585  -0.0067
-0.0099  -0.0067   0.2521
```

So its pressure is -0.2659 GPa from the relaxed cell's -0.0004, at a volume +1.20% from it. The largest force left on an atom is 37.0 meV/Å. Its displaced cells returned these forces in eV/Å, with the shifts in Å:

```
at rest
Mn1 0.00051 0.00083 0.00035
Mn2 0.00182 0.00098 0.00055
Br1 0.00764 0.00948 -0.02928
Br2 -0.00040 -0.00123 0.00052
Br3 0.00025 0.00101 -0.00215
Br4 0.00056 -0.00098 0.00423
Br5 0.00059 0.00177 -0.00121
Br6 -0.00755 0.00222 0.00294
Br7 -0.00029 -0.00152 -0.00239
Br8 -0.00048 -0.00430 0.00366
Br9 -0.00042 -0.00120 0.00167
Br10 -0.00013 0.00007 -0.00388
Br11 0.00492 0.01418 0.01598
Br12 0.00279 -0.00015 0.00006
Br13 0.00037 0.00084 0.00177
Br14 0.00002 0.00522 0.00349
Br15 0.02623 -0.01000 0.02325
Br16 0.00284 -0.00252 0.00832
Br17 -0.00029 -0.00583 -0.00376
Br18 -0.00307 0.00024 0.00030
Br19 -0.00685 -0.00875 0.03192
Br20 -0.00344 -0.01672 -0.02119
Br21 -0.02600 0.00968 -0.02450
Br22 -0.00499 0.00172 -0.00734
Br23 0.00011 -0.00269 -0.00733
Br24 0.00651 -0.00184 -0.00447
Sr1 -0.00234 0.00274 -0.00166
Sr2 0.00024 -0.00033 -0.00066
Cs1 -0.00140 -0.00301 0.00003
Cs2 0.00112 0.00276 -0.00041
Cs3 0.00053 -0.00026 -0.00851
Cs4 0.00157 0.00355 -0.00018
Cs5 0.00030 -0.00148 -0.00220
Cs6 -0.00019 0.00080 0.00059
Cs7 -0.00148 -0.00328 0.00041
Cs8 -0.00135 0.00062 0.01315
Hg1 -0.00014 0.00308 0.00234
Pb1 0.00193 0.00285 0.00505
Pb2 0.01118 0.01624 -0.01548
Pb3 -0.01116 -0.01478 0.01601

Mn1 moved by 0.01500 -0.00001 0.00001
Mn1 -0.06396 0.00104 0.00119
Mn2 0.00178 0.00113 0.00076
Br1 0.01455 0.01425 -0.03706
Br2 -0.00086 -0.00148 0.00030
Br3 -0.00224 0.00203 -0.00351
Br4 0.00057 -0.00100 0.00420
Br5 0.00013 0.00151 -0.00143
Br6 -0.00757 0.00222 0.00289
Br7 -0.00158 -0.00203 -0.00180
Br8 -0.00060 -0.00432 0.00362
Br9 -0.00294 -0.00018 0.00027
Br10 -0.00004 0.00009 -0.00400
Br11 0.00716 0.01453 0.01623
Br12 0.00284 -0.00023 0.00011
Br13 -0.00085 0.00037 0.00232
Br14 -0.00064 0.00556 0.00356
Br15 0.03705 -0.01448 0.02870
Br16 0.00287 -0.00241 0.00835
Br17 -0.00095 -0.00550 -0.00369
Br18 -0.00304 0.00021 0.00031
Br19 0.00049 -0.00362 0.02330
Br20 -0.00134 -0.01660 -0.02113
Br21 -0.01406 0.00467 -0.01804
Br22 -0.00504 0.00182 -0.00725
Br23 0.00001 -0.00283 -0.00743
Br24 0.00644 -0.00179 -0.00455
Sr1 -0.00193 0.00290 -0.00153
Sr2 0.00010 -0.00056 -0.00084
Cs1 -0.00141 -0.00304 0.00009
Cs2 0.00111 0.00273 -0.00035
Cs3 -0.00053 -0.00042 -0.00857
Cs4 0.00045 0.00365 -0.00012
Cs5 0.00335 -0.00135 -0.00260
Cs6 0.00278 0.00094 0.00019
Cs7 -0.00257 -0.00317 0.00045
Cs8 -0.00247 0.00047 0.01310
Hg1 0.00128 0.00295 0.00279
Pb1 0.00253 0.00311 0.00524
Pb2 0.02578 0.01490 -0.01285
Pb3 0.00345 -0.01607 0.01880

Mn1 moved by -0.01500 0.00001 -0.00001
Mn1 0.06498 0.00061 -0.00050
Mn2 0.00187 0.00084 0.00033
Br1 0.00021 0.00427 -0.02078
Br2 0.00006 -0.00097 0.00074
Br3 0.00275 -0.00002 -0.00079
Br4 0.00054 -0.00097 0.00427
Br5 0.00106 0.00203 -0.00098
Br6 -0.00753 0.00222 0.00298
Br7 0.00100 -0.00102 -0.00298
Br8 -0.00036 -0.00428 0.00369
Br9 0.00210 -0.00222 0.00307
Br10 -0.00021 0.00006 -0.00376
Br11 0.00270 0.01398 0.01583
Br12 0.00275 -0.00008 0.00002
Br13 0.00160 0.00130 0.00121
Br14 0.00068 0.00488 0.00343
Br15 0.01437 -0.00492 0.01694
Br16 0.00281 -0.00264 0.00830
Br17 0.00037 -0.00616 -0.00383
Br18 -0.00310 0.00028 0.00029
Br19 -0.01367 -0.01345 0.03983
Br20 -0.00555 -0.01697 -0.02133
Br21 -0.03689 0.01411 -0.03008
Br22 -0.00494 0.00162 -0.00744
Br23 0.00021 -0.00255 -0.00722
Br24 0.00658 -0.00189 -0.00438
Sr1 -0.00275 0.00260 -0.00178
Sr2 0.00039 -0.00009 -0.00048
Cs1 -0.00139 -0.00298 -0.00003
Cs2 0.00113 0.00279 -0.00048
Cs3 0.00160 -0.00012 -0.00847
Cs4 0.00268 0.00346 -0.00024
Cs5 -0.00276 -0.00165 -0.00183
Cs6 -0.00316 0.00070 0.00103
Cs7 -0.00038 -0.00339 0.00037
Cs8 -0.00024 0.00077 0.01320
Hg1 -0.00156 0.00320 0.00190
Pb1 0.00132 0.00256 0.00483
Pb2 -0.00339 0.01757 -0.01809
Pb3 -0.02581 -0.01349 0.01321

Mn1 moved by 0.00005 0.01500 -0.00002
Mn1 0.00043 -0.05482 0.01006
Mn2 0.00233 -0.00246 0.00211
Br1 0.01223 0.01476 -0.03449
Br2 -0.00054 0.00036 0.00136
Br3 0.00224 -0.00090 0.00016
Br4 0.00167 -0.00030 0.00280
Br5 0.00045 0.00336 -0.00047
Br6 -0.00856 0.00288 0.00126
Br7 -0.00258 -0.00350 0.00018
Br8 -0.00048 -0.00604 0.00323
Br9 0.00085 -0.00263 0.00335
Br10 0.00104 0.00046 -0.00560
Br11 0.00543 0.02682 0.02153
Br12 0.00362 -0.00253 0.00060
Br13 -0.00122 -0.00063 0.00367
Br14 0.00001 0.00364 0.00326
Br15 0.01985 -0.00507 0.01943
Br16 0.00176 -0.00438 0.00859
Br17 -0.00031 -0.00747 -0.00390
Br18 -0.00225 -0.00176 0.00101
Br19 -0.00143 -0.00314 0.02572
Br20 -0.00291 -0.00646 -0.01729
Br21 -0.03145 0.01418 -0.02757
Br22 -0.00604 0.00026 -0.00687
Br23 0.00010 -0.00695 -0.00943
Br24 0.00552 -0.00094 -0.00591
Sr1 -0.00245 0.00903 0.00303
Sr2 -0.00026 0.00326 -0.00179
Cs1 -0.00138 -0.00221 -0.00026
Cs2 0.00115 0.00367 -0.00064
Cs3 0.00031 -0.00230 -0.00798
Cs4 0.00160 0.00665 -0.00183
Cs5 0.00037 -0.00306 -0.00071
Cs6 -0.00015 -0.00088 0.00197
Cs7 -0.00145 0.00001 -0.00157
Cs8 -0.00159 -0.00129 0.01335
Hg1 -0.00026 0.00741 0.00002
Pb1 0.00184 0.01209 0.01181
Pb2 0.01255 0.02136 -0.02239
Pb3 -0.00995 -0.01044 0.01021

Mn1 moved by -0.00005 -0.01500 0.00002
Mn1 0.00059 0.05654 -0.00930
Mn2 0.00132 0.00443 -0.00101
Br1 0.00286 0.00420 -0.02387
Br2 -0.00025 -0.00279 -0.00030
Br3 -0.00172 0.00290 -0.00444
Br4 -0.00055 -0.00167 0.00567
Br5 0.00074 0.00016 -0.00196
Br6 -0.00652 0.00156 0.00464
Br7 0.00199 0.00045 -0.00496
Br8 -0.00048 -0.00254 0.00411
Br9 -0.00171 0.00025 -0.00002
Br10 -0.00130 -0.00031 -0.00213
Br11 0.00438 0.00034 0.00952
Br12 0.00196 0.00223 -0.00047
Br13 0.00198 0.00231 -0.00014
Br14 0.00003 0.00683 0.00375
Br15 0.03245 -0.01498 0.02696
Br16 0.00393 -0.00065 0.00805
Br17 -0.00027 -0.00422 -0.00364
Br18 -0.00390 0.00224 -0.00042
Br19 -0.01208 -0.01438 0.03793
Br20 -0.00392 -0.02582 -0.02422
Br21 -0.02040 0.00523 -0.02133
Br22 -0.00393 0.00317 -0.00784
Br23 0.00011 0.00155 -0.00523
Br24 0.00750 -0.00274 -0.00302
Sr1 -0.00222 -0.00359 -0.00637
Sr2 0.00074 -0.00390 0.00046
Cs1 -0.00142 -0.00381 0.00032
Cs2 0.00110 0.00187 -0.00018
Cs3 0.00075 0.00177 -0.00904
Cs4 0.00154 0.00049 0.00145
Cs5 0.00023 0.00009 -0.00370
Cs6 -0.00022 0.00248 -0.00079
Cs7 -0.00150 -0.00659 0.00239
Cs8 -0.00112 0.00251 0.01295
Hg1 -0.00002 -0.00126 0.00466
Pb1 0.00200 -0.00635 -0.00169
Pb2 0.00982 0.01113 -0.00860
Pb3 -0.01238 -0.01914 0.02183

Mn1 moved by 0.00003 0.00535 0.01401
Mn1 0.00128 -0.01000 -0.05706
Mn2 0.00231 0.00139 0.00461
Br1 0.00136 0.00584 -0.02056
Br2 -0.00043 -0.00237 -0.00124
Br3 -0.00099 0.00220 -0.00407
Br4 0.00168 -0.00085 0.00244
Br5 0.00057 0.00057 -0.00308
Br6 -0.00849 0.00196 0.00071
Br7 0.00163 0.00004 -0.00464
Br8 -0.00048 -0.00522 0.00220
Br9 -0.00233 0.00040 -0.00088
Br10 0.00101 -0.00008 -0.00594
Br11 0.00542 0.02464 0.02459
Br12 0.00369 -0.00173 0.00118
Br13 0.00295 0.00284 -0.00116
Br14 0.00008 0.00679 0.00462
Br15 0.03204 -0.01177 0.02846
Br16 0.00178 -0.00402 0.00882
Br17 -0.00022 -0.00431 -0.00255
Br18 -0.00223 -0.00099 0.00150
Br19 -0.01223 -0.01182 0.04000
Br20 -0.00295 -0.00842 -0.01445
Br21 -0.01924 0.00741 -0.01852
Br22 -0.00597 0.00056 -0.00669
Br23 0.00010 -0.00600 -0.01025
Br24 0.00553 -0.00183 -0.00649
Sr1 -0.00244 0.00870 0.00331
Sr2 -0.00033 -0.00014 -0.00410
Cs1 -0.00140 -0.00302 0.00103
Cs2 0.00113 0.00283 0.00065
Cs3 0.00057 -0.00065 -0.00486
Cs4 0.00175 0.00292 -0.00218
Cs5 0.00033 -0.00056 -0.00394
Cs6 -0.00017 0.00164 -0.00117
Cs7 -0.00130 -0.00368 -0.00190
Cs8 -0.00133 0.00041 0.01658
Hg1 -0.00016 0.00245 0.00741
Pb1 0.00184 0.01150 0.01212
Pb2 0.00915 0.01204 -0.00851
Pb3 -0.01344 -0.01963 0.02404

Mn1 moved by -0.00003 -0.00535 -0.01401
Mn1 -0.00029 0.01174 0.05778
Mn2 0.00133 0.00057 -0.00351
Br1 0.01362 0.01286 -0.03783
Br2 -0.00036 -0.00006 0.00230
Br3 0.00150 -0.00019 -0.00021
Br4 -0.00056 -0.00112 0.00603
Br5 0.00062 0.00296 0.00065
Br6 -0.00660 0.00248 0.00518
Br7 -0.00221 -0.00309 -0.00013
Br8 -0.00048 -0.00336 0.00513
Br9 0.00147 -0.00279 0.00420
Br10 -0.00127 0.00023 -0.00180
Br11 0.00439 0.00246 0.00666
Br12 0.00189 0.00144 -0.00105
Br13 -0.00219 -0.00116 0.00469
Br14 -0.00005 0.00368 0.00239
Br15 0.02027 -0.00811 0.01804
Br16 0.00391 -0.00101 0.00782
Br17 -0.00036 -0.00738 -0.00499
Br18 -0.00392 0.00147 -0.00090
Br19 -0.00116 -0.00544 0.02367
Br20 -0.00389 -0.02381 -0.02723
Br21 -0.03258 0.01184 -0.03047
Br22 -0.00400 0.00288 -0.00801
Br23 0.00012 0.00060 -0.00441
Br24 0.00749 -0.00185 -0.00244
Sr1 -0.00223 -0.00325 -0.00666
Sr2 0.00081 -0.00051 0.00277
Cs1 -0.00140 -0.00300 -0.00097
Cs2 0.00111 0.00271 -0.00147
Cs3 0.00050 0.00012 -0.01219
Cs4 0.00139 0.00419 0.00182
Cs5 0.00026 -0.00242 -0.00046
Cs6 -0.00021 -0.00003 0.00235
Cs7 -0.00165 -0.00288 0.00271
Cs8 -0.00139 0.00082 0.00974
Hg1 -0.00012 0.00370 -0.00273
Pb1 0.00201 -0.00577 -0.00200
Pb2 0.01321 0.02045 -0.02247
Pb3 -0.00889 -0.00996 0.00799

Mn2 moved by 0.01500 -0.00001 0.00001
Mn1 0.00046 0.00134 0.00068
Mn2 -0.05686 0.00227 -0.00152
Br1 0.00763 0.00943 -0.02929
Br2 0.00126 -0.00090 0.00083
Br3 0.00016 0.00106 -0.00221
Br4 0.00377 0.00279 -0.00137
Br5 0.00223 0.00154 -0.00128
Br6 0.00964 -0.00252 0.00953
Br7 -0.00030 -0.00143 -0.00230
Br8 -0.00118 -0.00349 0.00376
Br9 -0.00045 -0.00121 0.00164
Br10 0.00414 0.00444 -0.01033
Br11 0.00428 0.01386 0.01531
Br12 0.00216 -0.00001 -0.00014
Br13 0.00033 0.00086 0.00186
Br14 0.00004 0.00506 0.00339
Br15 0.02614 -0.00996 0.02317
Br16 0.00355 -0.00192 0.00747
Br17 -0.00027 -0.00577 -0.00370
Br18 -0.00510 0.00176 -0.00183
Br19 -0.00686 -0.00883 0.03185
Br20 -0.00385 -0.01721 -0.02169
Br21 -0.02608 0.00973 -0.02456
Br22 -0.00527 0.00162 -0.00726
Br23 -0.00040 -0.00194 -0.00700
Br24 0.01920 -0.00427 -0.00125
Sr1 0.00565 0.00026 0.00202
Sr2 0.00035 -0.00042 -0.00045
Cs1 -0.00225 -0.00265 0.00018
Cs2 0.00016 0.00304 -0.00018
Cs3 0.00326 0.00053 -0.00921
Cs4 0.00154 0.00361 0.00001
Cs5 -0.00072 -0.00183 -0.00235
Cs6 -0.00108 0.00052 0.00033
Cs7 -0.00151 -0.00347 0.00042
Cs8 0.00135 0.00100 0.01218
Hg1 -0.00023 0.00251 0.00190
Pb1 0.01390 -0.00097 0.01067
Pb2 0.01182 0.01613 -0.01550
Pb3 -0.01052 -0.01452 0.01621

Mn2 moved by -0.01500 0.00001 -0.00001
Mn1 0.00055 0.00032 0.00002
Mn2 0.06044 -0.00028 0.00257
Br1 0.00767 0.00952 -0.02927
Br2 -0.00205 -0.00140 0.00031
Br3 0.00035 0.00096 -0.00208
Br4 -0.00243 -0.00447 0.00941
Br5 -0.00104 0.00186 -0.00123
Br6 -0.02321 0.00638 -0.00279
Br7 -0.00028 -0.00162 -0.00248
Br8 0.00022 -0.00509 0.00356
Br9 -0.00040 -0.00118 0.00169
Br10 -0.00461 -0.00457 0.00300
Br11 0.00556 0.01449 0.01664
Br12 0.00342 -0.00029 0.00026
Br13 0.00043 0.00082 0.00167
Br14 -0.00001 0.00541 0.00361
Br15 0.02633 -0.01004 0.02334
Br16 0.00213 -0.00311 0.00915
Br17 -0.00031 -0.00593 -0.00383
Br18 -0.00104 -0.00127 0.00243
Br19 -0.00685 -0.00868 0.03200
Br20 -0.00303 -0.01624 -0.02068
Br21 -0.02592 0.00964 -0.02444
Br22 -0.00468 0.00182 -0.00743
Br23 0.00062 -0.00346 -0.00765
Br24 -0.00763 0.00115 -0.00850
Sr1 -0.01028 0.00521 -0.00531
Sr2 0.00013 -0.00022 -0.00088
Cs1 -0.00055 -0.00337 -0.00011
Cs2 0.00208 0.00249 -0.00065
Cs3 -0.00219 -0.00104 -0.00779
Cs4 0.00160 0.00350 -0.00037
Cs5 0.00131 -0.00114 -0.00205
Cs6 0.00071 0.00108 0.00086
Cs7 -0.00144 -0.00308 0.00039
Cs8 -0.00406 0.00020 0.01410
Hg1 -0.00006 0.00364 0.00280
Pb1 -0.01013 0.00668 -0.00059
Pb2 0.01054 0.01639 -0.01542
Pb3 -0.01180 -0.01508 0.01577

Mn2 moved by 0.00005 0.01500 -0.00002
Mn1 0.00064 -0.00261 0.00210
Mn2 0.00283 -0.05750 0.00168
Br1 0.00866 0.01011 -0.03072
Br2 -0.00031 0.00898 0.00508
Br3 0.00149 -0.00091 -0.00125
Br4 0.00350 0.00590 -0.00182
Br5 0.00067 0.01366 0.00481
Br6 -0.01314 0.00695 0.00051
Br7 -0.00159 -0.00341 -0.00145
Br8 -0.00062 -0.00650 0.00344
Br9 0.00070 -0.00302 0.00251
Br10 0.00357 0.00705 -0.00984
Br11 0.00470 0.01578 0.01687
Br12 0.00324 -0.00145 0.00137
Br13 -0.00082 -0.00094 0.00263
Br14 0.00004 0.00137 0.00128
Br15 0.02527 -0.00925 0.02183
Br16 0.00224 -0.00356 0.00975
Br17 -0.00028 -0.00998 -0.00616
Br18 -0.00226 -0.00118 0.00187
Br19 -0.00581 -0.00810 0.03049
Br20 -0.00358 -0.01521 -0.02060
Br21 -0.02695 0.01041 -0.02593
Br22 -0.00681 0.00042 -0.00555
Br23 0.00004 -0.00484 -0.00780
Br24 0.00130 0.00247 -0.00656
Sr1 -0.00016 0.00539 -0.00512
Sr2 0.00006 0.00304 -0.00199
Cs1 -0.00150 0.00024 -0.00127
Cs2 0.00096 0.00617 -0.00183
Cs3 0.00058 -0.00148 -0.00731
Cs4 0.00160 0.00429 -0.00046
Cs5 -0.00006 -0.00368 -0.00183
Cs6 -0.00049 -0.00145 0.00115
Cs7 -0.00145 -0.00241 0.00020
Cs8 -0.00136 -0.00044 0.01452
Hg1 -0.00032 0.00741 0.00074
Pb1 0.00558 0.00663 0.00050
Pb2 0.01116 0.02655 -0.00852
Pb3 -0.01123 -0.00491 0.02267

Mn2 moved by -0.00005 -0.01500 0.00002
Mn1 0.00037 0.00427 -0.00140
Mn2 0.00082 0.05944 -0.00057
Br1 0.00662 0.00885 -0.02784
Br2 -0.00050 -0.01265 -0.00499
Br3 -0.00099 0.00293 -0.00305
Br4 -0.00213 -0.00777 0.00998
Br5 0.00053 -0.00890 -0.00628
Br6 -0.00192 -0.00244 0.00539
Br7 0.00102 0.00037 -0.00333
Br8 -0.00034 -0.00211 0.00387
Br9 -0.00154 0.00062 0.00083
Br10 -0.00405 -0.00698 0.00239
Br11 0.00515 0.01259 0.01510
Br12 0.00235 0.00115 -0.00123
Br13 0.00156 0.00261 0.00090
Br14 -0.00001 0.00909 0.00571
Br15 0.02718 -0.01075 0.02467
Br16 0.00344 -0.00149 0.00690
Br17 -0.00030 -0.00169 -0.00137
Br18 -0.00390 0.00168 -0.00128
Br19 -0.00788 -0.00941 0.03335
Br20 -0.00330 -0.01824 -0.02178
Br21 -0.02504 0.00896 -0.02306
Br22 -0.00315 0.00302 -0.00915
Br23 0.00018 -0.00053 -0.00685
Br24 0.01168 -0.00621 -0.00240
Sr1 -0.00451 0.00010 0.00178
Sr2 0.00043 -0.00369 0.00066
Cs1 -0.00129 -0.00625 0.00131
Cs2 0.00128 -0.00064 0.00103
Cs3 0.00048 0.00093 -0.00972
Cs4 0.00154 0.00283 0.00011
Cs5 0.00065 0.00068 -0.00258
Cs6 0.00011 0.00308 0.00004
Cs7 -0.00150 -0.00417 0.00060
Cs8 -0.00135 0.00169 0.01179
Hg1 0.00004 -0.00126 0.00395
Pb1 -0.00173 -0.00095 0.00963
Pb2 0.01120 0.00589 -0.02245
Pb3 -0.01109 -0.02462 0.00936

Mn2 moved by 0.00003 0.00535 0.01401
Mn1 0.00075 0.00106 0.00448
Mn2 0.00029 -0.01886 -0.05469
Br1 0.00871 0.00958 -0.03106
Br2 -0.00030 0.00765 0.00801
Br3 0.00130 -0.00015 -0.00094
Br4 -0.00218 -0.00392 0.01286
Br5 0.00068 0.01142 0.00681
Br6 -0.00170 0.00149 0.00829
Br7 -0.00141 -0.00275 -0.00124
Br8 -0.00024 -0.00267 0.00503
Br9 0.00074 -0.00246 0.00296
Br10 -0.00424 -0.00331 0.00531
Br11 0.00502 0.01328 0.01406
Br12 0.00234 0.00066 -0.00160
Br13 -0.00085 -0.00048 0.00301
Br14 0.00002 0.00161 0.00039
Br15 0.02518 -0.00993 0.02132
Br16 0.00348 -0.00145 0.00687
Br17 -0.00030 -0.00912 -0.00666
Br18 -0.00390 0.00125 -0.00160
Br19 -0.00573 -0.00867 0.03009
Br20 -0.00343 -0.01778 -0.02297
Br21 -0.02700 0.00977 -0.02639
Br22 -0.00306 0.00312 -0.00916
Br23 0.00028 -0.00121 -0.00593
Br24 0.01185 -0.00230 0.00043
Sr1 -0.00465 0.00016 0.00208
Sr2 0.00053 -0.00028 0.00282
Cs1 -0.00113 -0.00329 -0.00236
Cs2 0.00145 0.00235 -0.00266
Cs3 0.00065 0.00069 -0.01008
Cs4 0.00151 0.00368 0.00070
Cs5 0.00050 -0.00159 0.00153
Cs6 -0.00005 0.00078 0.00409
Cs7 -0.00153 -0.00330 0.00120
Cs8 -0.00129 0.00135 0.01155
Hg1 -0.00028 0.00336 -0.00198
Pb1 -0.00197 -0.00059 0.01029
Pb2 0.01120 0.02563 -0.00831
Pb3 -0.01118 -0.00480 0.02344

Mn2 moved by -0.00003 -0.00535 -0.01401
Mn1 0.00026 0.00059 -0.00378
Mn2 0.00336 0.02082 0.05580
Br1 0.00657 0.00937 -0.02749
Br2 -0.00051 -0.01141 -0.00772
Br3 -0.00080 0.00217 -0.00336
Br4 0.00356 0.00224 -0.00462
Br5 0.00052 -0.00657 -0.00847
Br6 -0.01336 0.00291 -0.00247
Br7 0.00085 -0.00029 -0.00355
Br8 -0.00072 -0.00594 0.00228
Br9 -0.00158 0.00005 0.00037
Br10 0.00373 0.00319 -0.01284
Br11 0.00482 0.01509 0.01792
Br12 0.00325 -0.00097 0.00173
Br13 0.00159 0.00215 0.00053
Br14 0.00001 0.00883 0.00660
Br15 0.02728 -0.01006 0.02517
Br16 0.00220 -0.00360 0.00978
Br17 -0.00028 -0.00255 -0.00086
Br18 -0.00225 -0.00076 0.00219
Br19 -0.00796 -0.00884 0.03375
Br20 -0.00345 -0.01568 -0.01941
Br21 -0.02499 0.00960 -0.02261
Br22 -0.00690 0.00032 -0.00553
Br23 -0.00007 -0.00416 -0.00872
Br24 0.00112 -0.00132 -0.00932
Sr1 -0.00003 0.00533 -0.00542
Sr2 -0.00005 -0.00037 -0.00415
Cs1 -0.00167 -0.00273 0.00241
Cs2 0.00080 0.00318 0.00184
Cs3 0.00042 -0.00122 -0.00696
Cs4 0.00162 0.00342 -0.00106
Cs5 0.00009 -0.00139 -0.00591
Cs6 -0.00033 0.00084 -0.00293
Cs7 -0.00143 -0.00327 -0.00038
Cs8 -0.00142 -0.00011 0.01475
Hg1 0.00000 0.00280 0.00666
Pb1 0.00582 0.00626 -0.00017
Pb2 0.01116 0.00682 -0.02266
Pb3 -0.01114 -0.02474 0.00860

Br1 moved by 0.01500 -0.00001 0.00001
Mn1 0.00798 0.00572 -0.00838
Mn2 0.00180 0.00200 0.00130
Br1 -0.03770 -0.00814 -0.00325
Br2 -0.00013 -0.00348 -0.00123
Br3 0.00020 0.00118 -0.00230
Br4 0.00024 -0.00117 0.00442
Br5 0.00060 0.00169 -0.00142
Br6 -0.00795 0.00213 0.00262
Br7 0.00877 0.00383 -0.00929
Br8 -0.00036 -0.00556 0.00250
Br9 -0.00166 -0.00012 0.00018
Br10 0.00022 -0.00011 -0.00430
Br11 0.00636 0.01084 0.01070
Br12 0.00301 -0.00035 0.00005
Br13 0.00057 0.00113 0.00139
Br14 0.00001 0.00550 0.00352
Br15 0.02348 -0.00894 0.02162
Br16 0.00263 -0.00274 0.00833
Br17 0.00020 -0.00342 -0.00237
Br18 -0.00333 0.00042 0.00032
Br19 -0.00591 -0.00828 0.03123
Br20 -0.00147 -0.00927 -0.01948
Br21 -0.00955 0.00754 -0.02124
Br22 -0.00470 0.00199 -0.00729
Br23 0.00026 -0.00041 -0.00622
Br24 0.00685 -0.00193 -0.00432
Sr1 -0.00226 0.00438 -0.00059
Sr2 0.00023 -0.00117 -0.00118
Cs1 -0.00134 -0.00358 0.00012
Cs2 0.00120 0.00290 0.00022
Cs3 0.00052 -0.00052 -0.00801
Cs4 0.00155 0.00320 0.00028
Cs5 0.00027 -0.00126 -0.00258
Cs6 0.00021 0.00046 0.00027
Cs7 -0.00056 -0.00430 -0.00039
Cs8 -0.00012 0.00185 0.01452
Hg1 -0.00194 0.00066 0.00554
Pb1 0.00207 0.00057 0.00298
Pb2 0.02046 0.02281 -0.02619
Pb3 -0.01068 -0.01606 0.01791

Br1 moved by -0.01500 0.00001 -0.00001
Mn1 -0.00637 -0.00357 0.00830
Mn2 0.00184 -0.00004 -0.00022
Br1 0.05298 0.02709 -0.05529
Br2 -0.00066 0.00106 0.00229
Br3 0.00032 0.00085 -0.00201
Br4 0.00088 -0.00080 0.00405
Br5 0.00059 0.00185 -0.00100
Br6 -0.00714 0.00231 0.00326
Br7 -0.00948 -0.00695 0.00461
Br8 -0.00061 -0.00302 0.00484
Br9 0.00084 -0.00230 0.00319
Br10 -0.00048 0.00026 -0.00345
Br11 0.00347 0.01750 0.02125
Br12 0.00257 0.00005 0.00008
Br13 0.00018 0.00053 0.00215
Br14 0.00002 0.00494 0.00347
Br15 0.02902 -0.01111 0.02496
Br16 0.00305 -0.00230 0.00831
Br17 -0.00077 -0.00828 -0.00517
Br18 -0.00282 0.00006 0.00028
Br19 -0.00780 -0.00924 0.03263
Br20 -0.00542 -0.02415 -0.02289
Br21 -0.04220 0.01184 -0.02778
Br22 -0.00528 0.00144 -0.00740
Br23 -0.00005 -0.00501 -0.00845
Br24 0.00616 -0.00175 -0.00461
Sr1 -0.00242 0.00108 -0.00274
Sr2 0.00025 0.00052 -0.00014
Cs1 -0.00146 -0.00243 -0.00006
Cs2 0.00104 0.00263 -0.00105
Cs3 0.00055 -0.00001 -0.00902
Cs4 0.00158 0.00392 -0.00064
Cs5 0.00029 -0.00172 -0.00185
Cs6 -0.00063 0.00120 0.00091
Cs7 -0.00236 -0.00233 0.00120
Cs8 -0.00256 -0.00059 0.01186
Hg1 0.00169 0.00552 -0.00091
Pb1 0.00178 0.00515 0.00713
Pb2 0.00115 0.00926 -0.00415
Pb3 -0.01168 -0.01348 0.01407

Br1 moved by 0.00005 0.01500 -0.00002
Mn1 0.00565 0.00611 -0.00558
Mn2 0.00178 0.00163 0.00042
Br1 -0.01030 -0.01587 -0.01393
Br2 -0.00109 -0.00311 0.00041
Br3 0.00079 0.00181 -0.00361
Br4 0.00038 -0.00094 0.00463
Br5 0.00057 0.00159 -0.00137
Br6 -0.00756 0.00205 0.00306
Br7 0.00425 0.00130 -0.00633
Br8 -0.00044 -0.00481 0.00311
Br9 -0.00148 -0.00029 0.00042
Br10 -0.00021 -0.00007 -0.00365
Br11 0.00399 0.01312 0.01734
Br12 0.00278 0.00013 0.00040
Br13 0.00061 0.00127 0.00117
Br14 0.00001 0.00580 0.00346
Br15 0.02382 -0.00691 0.01698
Br16 0.00281 -0.00245 0.00846
Br17 0.00123 -0.00363 -0.00360
Br18 -0.00327 0.00111 0.00016
Br19 -0.00645 -0.00880 0.03153
Br20 0.00079 -0.00759 -0.02008
Br21 -0.02331 0.00715 -0.02242
Br22 -0.00473 0.00275 -0.00736
Br23 0.00018 -0.00081 -0.00667
Br24 0.00665 -0.00186 -0.00427
Sr1 -0.00232 0.00316 -0.00188
Sr2 0.00032 -0.00198 -0.00112
Cs1 -0.00140 -0.00370 0.00025
Cs2 0.00112 0.00288 -0.00006
Cs3 0.00045 -0.00020 -0.00828
Cs4 0.00150 0.00290 0.00028
Cs5 0.00021 -0.00061 -0.00264
Cs6 -0.00034 0.00123 0.00025
Cs7 -0.00291 -0.00026 -0.00001
Cs8 -0.00066 0.00204 0.01404
Hg1 -0.00079 0.00116 0.00470
Pb1 0.00217 -0.00006 0.00322
Pb2 0.01517 0.02087 -0.01954
Pb3 -0.00988 -0.01610 0.01807

Br1 moved by -0.00005 -0.01500 0.00002
Mn1 -0.00441 -0.00445 0.00604
Mn2 0.00187 0.00035 0.00067
Br1 0.02537 0.03481 -0.04446
Br2 0.00030 0.00067 0.00063
Br3 -0.00031 0.00019 -0.00066
Br4 0.00073 -0.00103 0.00384
Br5 0.00062 0.00195 -0.00105
Br6 -0.00753 0.00238 0.00282
Br7 -0.00483 -0.00435 0.00156
Br8 -0.00052 -0.00378 0.00421
Br9 0.00064 -0.00211 0.00292
Br10 -0.00005 0.00022 -0.00410
Br11 0.00585 0.01526 0.01465
Br12 0.00280 -0.00042 -0.00028
Br13 0.00014 0.00040 0.00236
Br14 0.00003 0.00466 0.00353
Br15 0.02863 -0.01308 0.02946
Br16 0.00288 -0.00258 0.00817
Br17 -0.00186 -0.00810 -0.00391
Br18 -0.00288 -0.00062 0.00044
Br19 -0.00726 -0.00871 0.03233
Br20 -0.00755 -0.02567 -0.02230
Br21 -0.02874 0.01222 -0.02659
Br22 -0.00524 0.00069 -0.00734
Br23 0.00004 -0.00458 -0.00798
Br24 0.00637 -0.00183 -0.00466
Sr1 -0.00235 0.00230 -0.00145
Sr2 0.00016 0.00134 -0.00020
Cs1 -0.00140 -0.00233 -0.00020
Cs2 0.00112 0.00266 -0.00076
Cs3 0.00061 -0.00033 -0.00875
Cs4 0.00164 0.00422 -0.00063
Cs5 0.00038 -0.00237 -0.00178
Cs6 -0.00010 0.00048 0.00093
Cs7 0.00009 -0.00654 0.00082
Cs8 -0.00204 -0.00080 0.01228
Hg1 0.00052 0.00499 -0.00002
Pb1 0.00168 0.00576 0.00685
Pb2 0.00712 0.01160 -0.01134
Pb3 -0.01244 -0.01345 0.01393

Br1 moved by 0.00003 0.00535 0.01401
Mn1 -0.00514 -0.00208 0.00871
Mn2 0.00180 -0.00015 -0.00076
Br1 0.02542 0.01447 -0.05953
Br2 -0.00138 -0.00023 0.00223
Br3 -0.00041 -0.00006 -0.00115
Br4 0.00070 -0.00069 0.00423
Br5 0.00060 0.00210 -0.00062
Br6 -0.00737 0.00250 0.00378
Br7 -0.00527 -0.00487 0.00167
Br8 -0.00055 -0.00369 0.00474
Br9 0.00081 -0.00223 0.00309
Br10 -0.00049 0.00040 -0.00277
Br11 0.00130 0.01806 0.02346
Br12 0.00266 0.00018 0.00008
Br13 0.00004 0.00032 0.00246
Br14 0.00007 0.00496 0.00341
Br15 0.02894 -0.01478 0.02928
Br16 0.00297 -0.00208 0.00847
Br17 0.00075 -0.00608 -0.00561
Br18 -0.00316 0.00042 0.00002
Br19 -0.00742 -0.00926 0.03221
Br20 -0.00269 -0.01687 -0.02323
Br21 -0.02947 0.01074 -0.02801
Br22 -0.00487 0.00191 -0.00758
Br23 0.00004 -0.00374 -0.00775
Br24 0.00646 -0.00131 -0.00439
Sr1 -0.00244 0.00087 -0.00349
Sr2 0.00034 -0.00040 -0.00024
Cs1 -0.00140 -0.00268 -0.00001
Cs2 0.00109 0.00278 -0.00118
Cs3 0.00060 -0.00014 -0.00935
Cs4 0.00167 0.00389 -0.00026
Cs5 -0.00028 -0.00200 -0.00292
Cs6 -0.00032 0.00113 0.00163
Cs7 -0.00196 -0.00241 0.00164
Cs8 0.00086 0.00172 0.01753
Hg1 0.00066 0.00495 -0.00023
Pb1 0.00187 0.00308 0.00609
Pb2 0.00758 0.01451 -0.00917
Pb3 -0.01253 -0.01325 0.01355

Br1 moved by -0.00003 -0.00535 -0.01401
Mn1 0.00650 0.00401 -0.00821
Mn2 0.00185 0.00210 0.00186
Br1 -0.01052 0.00426 0.00108
Br2 0.00055 -0.00222 -0.00115
Br3 0.00090 0.00206 -0.00313
Br4 0.00043 -0.00127 0.00424
Br5 0.00059 0.00144 -0.00180
Br6 -0.00773 0.00194 0.00211
Br7 0.00468 0.00182 -0.00644
Br8 -0.00041 -0.00490 0.00258
Br9 -0.00166 -0.00017 0.00024
Br10 0.00024 -0.00026 -0.00497
Br11 0.00865 0.01022 0.00833
Br12 0.00292 -0.00049 0.00006
Br13 0.00071 0.00135 0.00107
Br14 -0.00004 0.00550 0.00359
Br15 0.02351 -0.00515 0.01717
Br16 0.00272 -0.00296 0.00817
Br17 -0.00132 -0.00560 -0.00192
Br18 -0.00299 0.00007 0.00057
Br19 -0.00629 -0.00825 0.03165
Br20 -0.00421 -0.01663 -0.01917
Br21 -0.02256 0.00864 -0.02099
Br22 -0.00510 0.00153 -0.00712
Br23 0.00018 -0.00166 -0.00692
Br24 0.00656 -0.00236 -0.00454
Sr1 -0.00223 0.00462 0.00017
Sr2 0.00014 -0.00025 -0.00110
Cs1 -0.00140 -0.00335 0.00007
Cs2 0.00115 0.00277 0.00036
Cs3 0.00047 -0.00040 -0.00767
Cs4 0.00147 0.00322 -0.00010
Cs5 0.00085 -0.00099 -0.00153
Cs6 -0.00006 0.00049 -0.00044
Cs7 -0.00098 -0.00417 -0.00084
Cs8 -0.00342 -0.00039 0.00903
Hg1 -0.00093 0.00121 0.00492
Pb1 0.00198 0.00263 0.00403
Pb2 0.01469 0.01790 -0.02174
Pb3 -0.00979 -0.01631 0.01846

Br2 moved by 0.01500 -0.00001 0.00001
Mn1 0.00004 0.00068 0.00037
Mn2 0.00348 0.00101 0.00058
Br1 0.00791 0.00878 -0.03005
Br2 -0.01164 -0.00140 0.00054
Br3 0.00032 0.00006 -0.00254
Br4 0.00154 0.00235 0.00368
Br5 0.00046 0.00180 -0.00118
Br6 -0.00459 0.00408 0.00679
Br7 -0.00007 -0.00048 -0.00194
Br8 -0.00035 -0.00435 0.00365
Br9 -0.00047 -0.00118 0.00162
Br10 0.00065 -0.00076 -0.00686
Br11 0.00515 0.01419 0.01604
Br12 0.00285 -0.00015 0.00010
Br13 0.00037 0.00083 0.00180
Br14 0.00002 0.00524 0.00350
Br15 0.02619 -0.00995 0.02321
Br16 0.00278 -0.00257 0.00839
Br17 -0.00019 -0.00579 -0.00374
Br18 -0.00290 0.00011 0.00047
Br19 -0.00685 -0.00878 0.03195
Br20 -0.00334 -0.01667 -0.02113
Br21 -0.02595 0.01030 -0.02390
Br22 -0.00495 0.00173 -0.00736
Br23 0.00030 -0.00276 -0.00733
Br24 0.00956 -0.00617 -0.00455
Sr1 -0.00322 0.00305 -0.00201
Sr2 0.00025 -0.00033 -0.00068
Cs1 -0.00121 -0.00306 0.00001
Cs2 0.00170 0.00272 -0.00041
Cs3 0.00030 -0.00037 -0.00840
Cs4 0.00157 0.00355 -0.00020
Cs5 0.00049 -0.00145 -0.00219
Cs6 0.00040 0.00082 0.00067
Cs7 -0.00161 -0.00324 0.00038
Cs8 -0.00056 0.00053 0.01326
Hg1 -0.00052 0.00310 0.00244
Pb1 0.00069 0.00311 0.00449
Pb2 0.01260 0.01625 -0.01546
Pb3 -0.01110 -0.01481 0.01599

Br2 moved by -0.01500 0.00001 -0.00001
Mn1 0.00097 0.00097 0.00033
Mn2 0.00017 0.00085 0.00043
Br1 0.00738 0.01017 -0.02852
Br2 0.01087 -0.00117 0.00044
Br3 0.00019 0.00194 -0.00176
Br4 -0.00044 -0.00430 0.00480
Br5 0.00073 0.00174 -0.00124
Br6 -0.01049 0.00040 -0.00086
Br7 -0.00050 -0.00258 -0.00285
Br8 -0.00061 -0.00425 0.00367
Br9 -0.00038 -0.00122 0.00172
Br10 -0.00088 0.00092 -0.00088
Br11 0.00470 0.01416 0.01593
Br12 0.00273 -0.00015 0.00003
Br13 0.00038 0.00084 0.00174
Br14 0.00001 0.00521 0.00348
Br15 0.02626 -0.01004 0.02328
Br16 0.00290 -0.00247 0.00825
Br17 -0.00038 -0.00586 -0.00377
Br18 -0.00324 0.00037 0.00014
Br19 -0.00685 -0.00873 0.03190
Br20 -0.00354 -0.01677 -0.02125
Br21 -0.02604 0.00907 -0.02511
Br22 -0.00503 0.00170 -0.00732
Br23 -0.00008 -0.00262 -0.00732
Br24 0.00345 0.00256 -0.00437
Sr1 -0.00146 0.00242 -0.00132
Sr2 0.00023 -0.00032 -0.00064
Cs1 -0.00159 -0.00296 0.00005
Cs2 0.00054 0.00282 -0.00043
Cs3 0.00077 -0.00016 -0.00863
Cs4 0.00157 0.00356 -0.00016
Cs5 0.00010 -0.00151 -0.00221
Cs6 -0.00078 0.00078 0.00053
Cs7 -0.00134 -0.00331 0.00044
Cs8 -0.00217 0.00068 0.01302
Hg1 0.00024 0.00306 0.00225
Pb1 0.00317 0.00259 0.00560
Pb2 0.00976 0.01637 -0.01538
Pb3 -0.01122 -0.01475 0.01602

Br2 moved by 0.00005 0.01500 -0.00002
Mn1 0.00025 0.00241 -0.00148
Mn2 0.00209 0.01242 0.00710
Br1 0.00538 0.00762 -0.02750
Br2 -0.00059 -0.05599 -0.02790
Br3 -0.00217 0.00355 -0.00385
Br4 0.00670 0.00861 0.00078
Br5 0.00059 0.00404 0.00048
Br6 -0.00269 0.00206 0.00774
Br7 0.00235 0.00093 -0.00400
Br8 -0.00052 -0.00587 0.00252
Br9 -0.00067 -0.00057 0.00127
Br10 -0.00306 -0.00112 0.00119
Br11 0.00491 0.01471 0.01732
Br12 0.00321 -0.00022 0.00084
Br13 0.00062 0.00152 0.00128
Br14 0.00001 0.00627 0.00373
Br15 0.02640 -0.01020 0.02348
Br16 0.00234 -0.00285 0.00908
Br17 -0.00032 0.00532 0.00395
Br18 -0.00418 0.00181 -0.00110
Br19 -0.00692 -0.00893 0.03233
Br20 -0.00343 -0.01818 -0.02210
Br21 -0.02388 0.00770 -0.02248
Br22 -0.00358 0.00315 -0.00852
Br23 0.00017 0.00023 -0.00652
Br24 -0.00133 0.00556 -0.00578
Sr1 -0.00183 0.00500 -0.00375
Sr2 0.00030 -0.00340 -0.00162
Cs1 -0.00129 -0.00508 0.00037
Cs2 0.00108 0.00492 -0.00077
Cs3 0.00052 -0.00144 -0.00942
Cs4 0.00155 0.00346 0.00014
Cs5 0.00023 -0.00133 -0.00388
Cs6 -0.00003 0.00216 0.00141
Cs7 -0.00147 -0.00398 -0.00012
Cs8 -0.00127 0.00349 0.01408
Hg1 0.00008 0.00062 0.00481
Pb1 0.00052 -0.00047 0.00967
Pb2 0.01117 0.02874 -0.00804
Pb3 -0.01115 -0.01669 0.01525

Br2 moved by -0.00005 -0.01500 0.00002
Mn1 0.00076 -0.00074 0.00218
Mn2 0.00157 -0.00922 -0.00503
Br1 0.00992 0.01137 -0.03106
Br2 -0.00022 0.05316 0.02883
Br3 0.00270 -0.00158 -0.00044
Br4 -0.00546 -0.01037 0.00763
Br5 0.00060 -0.00052 -0.00290
Br6 -0.01238 0.00234 -0.00184
Br7 -0.00295 -0.00400 -0.00078
Br8 -0.00044 -0.00271 0.00480
Br9 -0.00017 -0.00182 0.00207
Br10 0.00281 0.00123 -0.00896
Br11 0.00494 0.01364 0.01464
Br12 0.00237 -0.00008 -0.00072
Br13 0.00012 0.00015 0.00226
Br14 0.00003 0.00418 0.00325
Br15 0.02606 -0.00980 0.02303
Br16 0.00335 -0.00218 0.00754
Br17 -0.00026 -0.01714 -0.01157
Br18 -0.00197 -0.00132 0.00170
Br19 -0.00678 -0.00858 0.03151
Br20 -0.00345 -0.01527 -0.02027
Br21 -0.02813 0.01170 -0.02651
Br22 -0.00639 0.00028 -0.00618
Br23 0.00005 -0.00562 -0.00813
Br24 0.01421 -0.00913 -0.00315
Sr1 -0.00285 0.00046 0.00045
Sr2 0.00018 0.00278 0.00031
Cs1 -0.00151 -0.00093 -0.00032
Cs2 0.00116 0.00054 0.00004
Cs3 0.00055 0.00090 -0.00761
Cs4 0.00159 0.00365 -0.00049
Cs5 0.00036 -0.00165 -0.00052
Cs6 -0.00034 -0.00050 -0.00029
Cs7 -0.00148 -0.00258 0.00093
Cs8 -0.00144 -0.00226 0.01222
Hg1 -0.00037 0.00553 -0.00014
Pb1 0.00331 0.00619 0.00045
Pb2 0.01119 0.00279 -0.02368
Pb3 -0.01117 -0.01287 0.01675

Br2 moved by 0.00003 0.00535 0.01401
Mn1 0.00021 0.00216 -0.00237
Mn2 0.00217 0.01023 0.00916
Br1 0.00520 0.00871 -0.02693
Br2 -0.00044 -0.04730 -0.04047
Br3 -0.00211 0.00250 -0.00482
Br4 0.00398 0.00332 0.00077
Br5 0.00060 0.00426 0.00032
Br6 -0.00038 0.00424 0.00959
Br7 0.00227 0.00000 -0.00501
Br8 -0.00057 -0.00638 0.00233
Br9 -0.00068 -0.00098 0.00134
Br10 -0.00545 0.00098 0.00585
Br11 0.00486 0.01532 0.01810
Br12 0.00333 -0.00042 0.00132
Br13 0.00057 0.00120 0.00138
Br14 0.00002 0.00592 0.00435
Br15 0.02650 -0.01018 0.02395
Br16 0.00227 -0.00286 0.00974
Br17 -0.00033 0.00550 0.00428
Br18 -0.00401 0.00145 -0.00071
Br19 -0.00707 -0.00897 0.03270
Br20 -0.00342 -0.01808 -0.02188
Br21 -0.02390 0.00880 -0.02193
Br22 -0.00384 0.00261 -0.00823
Br23 0.00012 -0.00069 -0.00690
Br24 0.00112 0.00288 -0.00707
Sr1 -0.00138 0.00517 -0.00487
Sr2 0.00029 -0.00288 -0.00253
Cs1 -0.00135 -0.00446 0.00062
Cs2 0.00098 0.00370 0.00095
Cs3 0.00052 -0.00164 -0.00915
Cs4 0.00156 0.00372 -0.00027
Cs5 0.00017 -0.00176 -0.00445
Cs6 -0.00013 0.00167 0.00201
Cs7 -0.00147 -0.00406 -0.00001
Cs8 -0.00137 0.00251 0.01562
Hg1 0.00006 0.00162 0.00507
Pb1 0.00119 0.00066 0.00898
Pb2 0.01118 0.02778 -0.00532
Pb3 -0.01119 -0.01625 0.01447

Br2 moved by -0.00003 -0.00535 -0.01401
Mn1 0.00080 -0.00052 0.00307
Mn2 0.00150 -0.00691 -0.00730
Br1 0.01011 0.01024 -0.03166
Br2 -0.00038 0.04470 0.04132
Br3 0.00262 -0.00047 0.00055
Br4 -0.00288 -0.00533 0.00769
Br5 0.00059 -0.00073 -0.00275
Br6 -0.01458 0.00025 -0.00361
Br7 -0.00285 -0.00303 0.00026
Br8 -0.00039 -0.00221 0.00498
Br9 -0.00017 -0.00141 0.00200
Br10 0.00509 -0.00080 -0.01339
Br11 0.00498 0.01304 0.01387
Br12 0.00225 0.00011 -0.00120
Br13 0.00017 0.00048 0.00216
Br14 0.00002 0.00452 0.00263
Br15 0.02595 -0.00981 0.02255
Br16 0.00341 -0.00218 0.00689
Br17 -0.00024 -0.01733 -0.01192
Br18 -0.00212 -0.00098 0.00132
Br19 -0.00663 -0.00854 0.03114
Br20 -0.00346 -0.01536 -0.02049
Br21 -0.02812 0.01057 -0.02710
Br22 -0.00615 0.00082 -0.00645
Br23 0.00010 -0.00471 -0.00776
Br24 0.01189 -0.00657 -0.00190
Sr1 -0.00328 0.00033 0.00155
Sr2 0.00019 0.00226 0.00122
Cs1 -0.00145 -0.00155 -0.00057
Cs2 0.00126 0.00178 -0.00171
Cs3 0.00055 0.00111 -0.00787
Cs4 0.00157 0.00338 -0.00009
Cs5 0.00042 -0.00121 0.00006
Cs6 -0.00025 -0.00001 -0.00091
Cs7 -0.00148 -0.00250 0.00082
Cs8 -0.00134 -0.00128 0.01067
Hg1 -0.00034 0.00453 -0.00038
Pb1 0.00267 0.00506 0.00109
Pb2 0.01118 0.00359 -0.02633
Pb3 -0.01113 -0.01331 0.01755

Br3 moved by 0.01500 -0.00001 0.00001
Mn1 -0.00197 0.00281 -0.00173
Mn2 0.00173 0.00223 0.00119
Br1 0.00760 0.01002 -0.03019
Br2 -0.00033 -0.00366 -0.00107
Br3 -0.04555 0.02009 -0.02937
Br4 0.00007 -0.00130 0.00443
Br5 0.00055 0.00154 -0.00135
Br6 -0.00793 0.00229 0.00270
Br7 0.01803 0.00326 -0.00892
Br8 0.00169 0.00109 0.00948
Br9 -0.00428 0.00089 -0.00140
Br10 0.00026 0.00020 -0.00403
Br11 0.00517 0.01487 0.01684
Br12 0.00316 0.00002 0.00046
Br13 -0.00397 -0.00282 0.00703
Br14 -0.00005 0.00547 0.00372
Br15 0.02618 -0.01025 0.02352
Br16 0.00246 -0.00236 0.00856
Br17 0.00021 -0.00390 -0.00155
Br18 -0.00342 0.00051 0.00006
Br19 -0.00809 -0.00987 0.03358
Br20 -0.00322 -0.01871 -0.02229
Br21 -0.01752 0.00514 -0.01710
Br22 -0.00456 0.00188 -0.00751
Br23 0.00203 -0.01075 -0.01021
Br24 0.00704 -0.00227 -0.00426
Sr1 -0.00214 0.00097 -0.00267
Sr2 0.00020 -0.00137 -0.00120
Cs1 -0.00027 -0.00178 0.00019
Cs2 0.00225 0.00202 -0.00154
Cs3 0.00039 0.00013 -0.00888
Cs4 0.00139 0.00373 -0.00060
Cs5 0.00048 -0.00154 -0.00288
Cs6 0.00000 0.00154 0.00045
Cs7 -0.00099 -0.00393 0.00040
Cs8 -0.00129 0.00035 0.01375
Hg1 0.01580 -0.00658 0.01772
Pb1 0.00207 0.00516 0.00689
Pb2 0.01550 0.00907 -0.00731
Pb3 -0.00857 -0.01417 0.01511

Br3 moved by -0.01500 0.00001 -0.00001
Mn1 0.00302 -0.00117 0.00245
Mn2 0.00192 -0.00027 -0.00010
Br1 0.00773 0.00893 -0.02837
Br2 -0.00046 0.00123 0.00214
Br3 0.04549 -0.01792 0.02473
Br4 0.00105 -0.00066 0.00405
Br5 0.00064 0.00201 -0.00106
Br6 -0.00716 0.00214 0.00319
Br7 -0.01839 -0.00621 0.00402
Br8 -0.00264 -0.00959 -0.00206
Br9 0.00335 -0.00324 0.00468
Br10 -0.00052 -0.00006 -0.00372
Br11 0.00467 0.01348 0.01511
Br12 0.00243 -0.00032 -0.00033
Br13 0.00468 0.00449 -0.00349
Br14 0.00008 0.00499 0.00327
Br15 0.02627 -0.00975 0.02298
Br16 0.00322 -0.00268 0.00808
Br17 -0.00077 -0.00780 -0.00599
Br18 -0.00273 -0.00001 0.00054
Br19 -0.00561 -0.00763 0.03026
Br20 -0.00366 -0.01474 -0.02009
Br21 -0.03456 0.01428 -0.03197
Br22 -0.00540 0.00157 -0.00719
Br23 -0.00181 0.00523 -0.00450
Br24 0.00598 -0.00140 -0.00466
Sr1 -0.00253 0.00451 -0.00065
Sr2 0.00029 0.00073 -0.00014
Cs1 -0.00257 -0.00433 -0.00014
Cs2 -0.00005 0.00357 0.00080
Cs3 0.00068 -0.00068 -0.00814
Cs4 0.00175 0.00339 0.00025
Cs5 0.00011 -0.00144 -0.00152
Cs6 -0.00038 0.00006 0.00074
Cs7 -0.00192 -0.00265 0.00034
Cs8 -0.00140 0.00093 0.01255
Hg1 -0.01505 0.01208 -0.01203
Pb1 0.00178 0.00055 0.00321
Pb2 0.00632 0.02381 -0.02414
Pb3 -0.01374 -0.01541 0.01692

Br3 moved by 0.00005 0.01500 -0.00002
Mn1 0.00153 -0.00107 0.00236
Mn2 0.00187 -0.00094 0.00003
Br1 0.00781 0.01029 -0.03073
Br2 -0.00135 0.00136 0.00113
Br3 0.01918 -0.02142 0.01334
Br4 0.00096 -0.00011 0.00397
Br5 0.00061 0.00235 -0.00125
Br6 -0.00749 0.00255 0.00318
Br7 -0.00424 -0.00485 0.00063
Br8 0.00014 -0.00585 0.00418
Br9 0.00168 -0.00274 0.00310
Br10 -0.00024 0.00022 -0.00375
Br11 0.00483 0.01382 0.01541
Br12 0.00281 -0.00032 0.00026
Br13 0.00294 0.00457 -0.00478
Br14 0.00008 0.00502 0.00332
Br15 0.02606 -0.00950 0.02258
Br16 0.00285 -0.00269 0.00847
Br17 0.00049 -0.00781 -0.00356
Br18 -0.00290 0.00013 0.00061
Br19 -0.00582 -0.00783 0.03056
Br20 -0.00353 -0.01480 -0.02032
Br21 -0.03128 0.01269 -0.02944
Br22 -0.00509 0.00189 -0.00686
Br23 -0.00283 0.00497 -0.00510
Br24 0.00605 -0.00071 -0.00468
Sr1 -0.00239 0.00321 -0.00172
Sr2 0.00024 0.00034 -0.00097
Cs1 0.00008 -0.00004 -0.00021
Cs2 0.00042 0.00405 0.00028
Cs3 0.00065 -0.00095 -0.00808
Cs4 0.00174 0.00367 0.00006
Cs5 0.00023 -0.00142 -0.00175
Cs6 -0.00025 -0.00005 0.00081
Cs7 -0.00150 -0.00206 0.00021
Cs8 -0.00176 0.00003 0.01275
Hg1 -0.00710 0.00681 -0.00379
Pb1 0.00170 -0.00008 0.00343
Pb2 0.00619 0.02313 -0.02124
Pb3 -0.01329 -0.01583 0.01759

Br3 moved by -0.00005 -0.01500 0.00002
Mn1 -0.00050 0.00274 -0.00164
Mn2 0.00177 0.00291 0.00104
Br1 0.00748 0.00867 -0.02785
Br2 0.00052 -0.00376 -0.00009
Br3 -0.01849 0.02356 -0.01757
Br4 0.00016 -0.00185 0.00450
Br5 0.00058 0.00119 -0.00117
Br6 -0.00760 0.00189 0.00270
Br7 0.00362 0.00179 -0.00538
Br8 -0.00111 -0.00279 0.00311
Br9 -0.00253 0.00035 0.00023
Br10 -0.00002 -0.00008 -0.00400
Br11 0.00502 0.01452 0.01655
Br12 0.00277 0.00002 -0.00014
Br13 -0.00220 -0.00292 0.00837
Br14 -0.00005 0.00544 0.00367
Br15 0.02640 -0.01049 0.02392
Br16 0.00283 -0.00235 0.00816
Br17 -0.00105 -0.00388 -0.00393
Br18 -0.00325 0.00036 -0.00001
Br19 -0.00788 -0.00967 0.03328
Br20 -0.00335 -0.01864 -0.02206
Br21 -0.02076 0.00670 -0.01959
Br22 -0.00487 0.00155 -0.00784
Br23 0.00313 -0.01050 -0.00958
Br24 0.00696 -0.00296 -0.00424
Sr1 -0.00228 0.00229 -0.00160
Sr2 0.00024 -0.00100 -0.00035
Cs1 -0.00301 -0.00621 0.00028
Cs2 0.00181 0.00149 -0.00107
Cs3 0.00042 0.00042 -0.00895
Cs4 0.00139 0.00344 -0.00041
Cs5 0.00036 -0.00154 -0.00265
Cs6 -0.00013 0.00166 0.00038
Cs7 -0.00144 -0.00450 0.00059
Cs8 -0.00092 0.00127 0.01353
Hg1 0.00701 -0.00061 0.00860
Pb1 0.00215 0.00580 0.00669
Pb2 0.01594 0.00943 -0.00992
Pb3 -0.00903 -0.01373 0.01442

Br3 moved by 0.00003 0.00535 0.01401
Mn1 -0.00040 0.00230 -0.00169
Mn2 0.00178 0.00114 0.00126
Br1 0.00756 0.00840 -0.02829
Br2 -0.00109 -0.00191 -0.00133
Br3 -0.01830 0.00747 -0.02978
Br4 0.00057 -0.00090 0.00406
Br5 0.00055 0.00160 -0.00139
Br6 -0.00780 0.00250 0.00274
Br7 0.00351 0.00014 -0.00635
Br8 0.00279 0.00028 0.00943
Br9 -0.00246 -0.00048 -0.00027
Br10 0.00010 0.00065 -0.00398
Br11 0.00504 0.01467 0.01693
Br12 0.00305 0.00024 0.00120
Br13 -0.00227 -0.00413 0.00773
Br14 -0.00002 0.00542 0.00400
Br15 0.02645 -0.01048 0.02395
Br16 0.00267 -0.00220 0.00916
Br17 0.00142 -0.00489 -0.00086
Br18 -0.00320 0.00069 0.00037
Br19 -0.00792 -0.00966 0.03328
Br20 -0.00338 -0.01763 -0.02154
Br21 -0.02150 0.00703 -0.02031
Br22 -0.00480 0.00194 -0.00736
Br23 -0.00039 -0.00308 -0.00889
Br24 0.00644 -0.00168 -0.00466
Sr1 -0.00217 0.00090 -0.00319
Sr2 0.00022 -0.00154 -0.00202
Cs1 -0.00081 -0.00211 0.00088
Cs2 -0.00072 0.00388 0.00283
Cs3 0.00038 0.00002 -0.00851
Cs4 0.00143 0.00369 -0.00094
Cs5 0.00038 -0.00150 -0.00302
Cs6 -0.00014 0.00127 0.00054
Cs7 -0.00159 -0.00358 0.00090
Cs8 -0.00150 0.00060 0.01433
Hg1 0.00870 -0.00154 0.00971
Pb1 0.00194 0.00302 0.00578
Pb2 0.01465 0.01310 -0.00924
Pb3 -0.00905 -0.01366 0.01454

Br3 moved by -0.00003 -0.00535 -0.01401
Mn1 0.00142 -0.00065 0.00239
Mn2 0.00187 0.00083 -0.00015
Br1 0.00772 0.01057 -0.03028
Br2 0.00030 -0.00054 0.00239
Br3 0.01880 -0.00550 0.02532
Br4 0.00055 -0.00106 0.00441
Br5 0.00064 0.00195 -0.00103
Br6 -0.00730 0.00194 0.00314
Br7 -0.00412 -0.00320 0.00159
Br8 -0.00367 -0.00881 -0.00199
Br9 0.00162 -0.00192 0.00360
Br10 -0.00035 -0.00049 -0.00377
Br11 0.00481 0.01369 0.01504
Br12 0.00254 -0.00055 -0.00107
Br13 0.00300 0.00574 -0.00415
Br14 0.00006 0.00503 0.00298
Br15 0.02600 -0.00951 0.02255
Br16 0.00302 -0.00285 0.00748
Br17 -0.00205 -0.00679 -0.00674
Br18 -0.00294 -0.00021 0.00024
Br19 -0.00578 -0.00785 0.03056
Br20 -0.00349 -0.01580 -0.02083
Br21 -0.03051 0.01235 -0.02871
Br22 -0.00518 0.00150 -0.00732
Br23 0.00061 -0.00227 -0.00574
Br24 0.00657 -0.00200 -0.00428
Sr1 -0.00250 0.00457 -0.00014
Sr2 0.00026 0.00090 0.00069
Cs1 -0.00200 -0.00393 -0.00082
Cs2 0.00283 0.00174 -0.00345
Cs3 0.00068 -0.00055 -0.00851
Cs4 0.00171 0.00342 0.00058
Cs5 0.00022 -0.00147 -0.00138
Cs6 -0.00024 0.00034 0.00065
Cs7 -0.00130 -0.00300 -0.00019
Cs8 -0.00120 0.00064 0.01197
Hg1 -0.00875 0.00751 -0.00501
Pb1 0.00191 0.00267 0.00429
Pb2 0.00759 0.01948 -0.02178
Pb3 -0.01326 -0.01591 0.01748

Br4 moved by 0.01500 -0.00001 0.00001
Mn1 0.00052 0.00194 0.00113
Mn2 0.00477 0.00360 -0.00333
Br1 0.00732 0.00930 -0.02907
Br2 0.00060 0.00484 0.00187
Br3 -0.00024 0.00140 -0.00229
Br4 -0.03719 -0.01337 0.02119
Br5 0.00143 -0.00172 -0.00630
Br6 -0.00925 0.00204 0.00319
Br7 0.00019 -0.00102 -0.00252
Br8 -0.00047 -0.00417 0.00355
Br9 0.00004 -0.00138 0.00197
Br10 0.00045 0.00041 -0.00440
Br11 0.00493 0.01411 0.01573
Br12 0.00254 0.00026 -0.00053
Br13 -0.00008 0.00062 0.00215
Br14 0.00003 0.00409 0.00250
Br15 0.02589 -0.01006 0.02299
Br16 0.00310 -0.00210 0.00771
Br17 -0.00028 -0.00451 -0.00313
Br18 -0.00410 0.00123 -0.00113
Br19 -0.00652 -0.00888 0.03155
Br20 -0.00317 -0.01903 -0.02291
Br21 -0.02569 0.00957 -0.02434
Br22 0.00572 0.00476 -0.01111
Br23 0.00062 0.00038 -0.00547
Br24 0.02006 -0.00338 -0.00216
Sr1 -0.00250 0.00208 -0.00068
Sr2 0.00035 -0.00162 0.00135
Cs1 -0.00058 -0.00443 -0.00107
Cs2 0.00115 0.00242 -0.00011
Cs3 0.00027 0.00003 -0.00906
Cs4 0.00154 0.00373 0.00041
Cs5 0.00033 -0.00165 -0.00179
Cs6 0.00081 0.00253 0.00204
Cs7 -0.00149 -0.00389 0.00045
Cs8 -0.00165 0.00102 0.01267
Hg1 -0.00014 0.00173 0.00145
Pb1 0.01062 0.00742 -0.00277
Pb2 0.01126 0.01415 -0.01711
Pb3 -0.01112 -0.01242 0.01735

Br4 moved by -0.01500 0.00001 -0.00001
Mn1 0.00049 -0.00027 -0.00042
Mn2 -0.00143 -0.00197 0.00493
Br1 0.00796 0.00965 -0.02949
Br2 -0.00138 -0.00728 -0.00082
Br3 0.00074 0.00062 -0.00201
Br4 0.03785 0.01130 -0.01258
Br5 -0.00022 0.00525 0.00388
Br6 -0.00589 0.00243 0.00264
Br7 -0.00075 -0.00201 -0.00227
Br8 -0.00049 -0.00442 0.00378
Br9 -0.00088 -0.00102 0.00136
Br10 -0.00070 -0.00026 -0.00336
Br11 0.00492 0.01423 0.01623
Br12 0.00304 -0.00055 0.00065
Br13 0.00082 0.00105 0.00139
Br14 0.00001 0.00636 0.00447
Br15 0.02657 -0.00994 0.02351
Br16 0.00259 -0.00293 0.00892
Br17 -0.00029 -0.00715 -0.00439
Br18 -0.00209 -0.00072 0.00170
Br19 -0.00718 -0.00863 0.03229
Br20 -0.00371 -0.01445 -0.01949
Br21 -0.02630 0.00980 -0.02466
Br22 -0.01552 -0.00124 -0.00368
Br23 -0.00040 -0.00572 -0.00916
Br24 -0.00724 -0.00034 -0.00670
Sr1 -0.00216 0.00339 -0.00263
Sr2 0.00013 0.00096 -0.00266
Cs1 -0.00223 -0.00153 0.00112
Cs2 0.00109 0.00311 -0.00071
Cs3 0.00081 -0.00056 -0.00796
Cs4 0.00159 0.00339 -0.00076
Cs5 0.00027 -0.00133 -0.00261
Cs6 -0.00121 -0.00094 -0.00092
Cs7 -0.00146 -0.00268 0.00035
Cs8 -0.00105 0.00020 0.01363
Hg1 -0.00014 0.00441 0.00323
Pb1 -0.00597 -0.00140 0.01238
Pb2 0.01110 0.01831 -0.01385
Pb3 -0.01121 -0.01712 0.01468

Br4 moved by 0.00005 0.01500 -0.00002
Mn1 0.00049 0.00151 0.00024
Mn2 0.00534 0.00776 -0.00520
Br1 0.00746 0.00952 -0.02899
Br2 0.00289 0.00818 0.00155
Br3 -0.00007 0.00188 -0.00239
Br4 -0.01173 -0.02643 0.01610
Br5 -0.00013 0.00026 -0.00016
Br6 -0.01034 0.00496 -0.00289
Br7 0.00015 -0.00037 -0.00267
Br8 -0.00051 -0.00370 0.00364
Br9 -0.00036 -0.00106 0.00214
Br10 0.00020 0.00010 -0.00431
Br11 0.00487 0.01399 0.01572
Br12 0.00251 0.00036 -0.00064
Br13 0.00027 0.00094 0.00213
Br14 0.00003 0.00481 0.00314
Br15 0.02625 -0.01017 0.02345
Br16 0.00317 -0.00201 0.00761
Br17 -0.00027 -0.00427 -0.00321
Br18 -0.00285 0.00066 -0.00062
Br19 -0.00694 -0.00890 0.03220
Br20 -0.00406 -0.01850 -0.02146
Br21 -0.02585 0.00974 -0.02431
Br22 -0.00170 0.00362 -0.01030
Br23 0.00132 -0.00051 -0.00675
Br24 0.01012 -0.00414 -0.00274
Sr1 -0.00188 0.00172 -0.00028
Sr2 0.00020 -0.00156 0.00117
Cs1 -0.00310 0.00138 0.00008
Cs2 0.00110 0.00205 -0.00005
Cs3 0.00030 0.00055 -0.00917
Cs4 0.00157 0.00371 0.00010
Cs5 0.00024 -0.00141 -0.00202
Cs6 0.00074 0.00301 0.00238
Cs7 -0.00147 -0.00400 0.00062
Cs8 -0.00059 -0.00057 0.01294
Hg1 -0.00009 0.00127 0.00176
Pb1 0.00268 0.00676 0.00277
Pb2 0.01131 0.01290 -0.01721
Pb3 -0.01116 -0.01406 0.01562

Br4 moved by -0.00005 -0.01500 0.00002
Mn1 0.00052 0.00014 0.00046
Mn2 -0.00198 -0.00590 0.00666
Br1 0.00783 0.00944 -0.02958
Br2 -0.00378 -0.01083 -0.00049
Br3 0.00058 0.00014 -0.00190
Br4 0.01329 0.02445 -0.00799
Br5 0.00133 0.00325 -0.00229
Br6 -0.00474 -0.00053 0.00884
Br7 -0.00073 -0.00268 -0.00211
Br8 -0.00046 -0.00490 0.00368
Br9 -0.00048 -0.00133 0.00120
Br10 -0.00045 0.00006 -0.00344
Br11 0.00497 0.01436 0.01625
Br12 0.00307 -0.00066 0.00076
Br13 0.00048 0.00073 0.00140
Br14 0.00000 0.00564 0.00384
Br15 0.02621 -0.00983 0.02304
Br16 0.00252 -0.00303 0.00903
Br17 -0.00030 -0.00741 -0.00432
Br18 -0.00328 -0.00018 0.00122
Br19 -0.00676 -0.00861 0.03165
Br20 -0.00282 -0.01495 -0.02093
Br21 -0.02615 0.00964 -0.02469
Br22 -0.00829 -0.00018 -0.00440
Br23 -0.00106 -0.00485 -0.00791
Br24 0.00293 0.00047 -0.00618
Sr1 -0.00280 0.00376 -0.00304
Sr2 0.00028 0.00092 -0.00250
Cs1 0.00017 -0.00709 0.00002
Cs2 0.00114 0.00349 -0.00077
Cs3 0.00077 -0.00108 -0.00785
Cs4 0.00157 0.00341 -0.00045
Cs5 0.00036 -0.00158 -0.00238
Cs6 -0.00115 -0.00141 -0.00125
Cs7 -0.00148 -0.00257 0.00018
Cs8 -0.00212 0.00179 0.01336
Hg1 -0.00018 0.00488 0.00292
Pb1 0.00118 -0.00104 0.00729
Pb2 0.01104 0.01957 -0.01372
Pb3 -0.01116 -0.01549 0.01639

Br4 moved by 0.00003 0.00535 0.01401
Mn1 0.00046 -0.00027 -0.00098
Mn2 -0.00207 -0.00223 0.00941
Br1 0.00775 0.00986 -0.02932
Br2 0.00027 -0.00101 -0.00134
Br3 0.00032 0.00106 -0.00232
Br4 0.01213 0.00129 -0.02511
Br5 -0.00260 0.00640 0.00751
Br6 -0.00462 -0.00227 0.00800
Br7 -0.00025 -0.00134 -0.00261
Br8 -0.00043 -0.00463 0.00358
Br9 -0.00070 -0.00093 0.00156
Br10 -0.00047 -0.00033 -0.00366
Br11 0.00496 0.01446 0.01659
Br12 0.00308 -0.00064 0.00079
Br13 0.00071 0.00120 0.00158
Br14 0.00000 0.00637 0.00490
Br15 0.02649 -0.00989 0.02413
Br16 0.00250 -0.00303 0.00906
Br17 -0.00031 -0.00637 -0.00397
Br18 -0.00328 -0.00044 0.00102
Br19 -0.00722 -0.00856 0.03296
Br20 -0.00421 -0.01587 -0.01990
Br21 -0.02603 0.01019 -0.02453
Br22 -0.00854 -0.00071 -0.00468
Br23 0.00087 -0.00349 -0.00905
Br24 0.00276 -0.00108 -0.00732
Sr1 -0.00281 0.00372 -0.00316
Sr2 0.00027 0.00090 -0.00253
Cs1 -0.00214 -0.00097 0.00151
Cs2 0.00118 0.00300 -0.00039
Cs3 -0.00026 -0.00096 -0.00957
Cs4 0.00158 0.00353 -0.00092
Cs5 0.00033 -0.00143 -0.00302
Cs6 0.00188 0.00271 0.00536
Cs7 -0.00147 -0.00298 0.00044
Cs8 -0.00111 0.00034 0.01419
Hg1 -0.00009 0.00335 0.00312
Pb1 0.00140 0.00267 0.00988
Pb2 0.01112 0.01614 -0.01460
Pb3 -0.01137 -0.01776 0.01339

Br4 moved by -0.00003 -0.00535 -0.01401
Mn1 0.00055 0.00193 0.00167
Mn2 0.00541 0.00387 -0.00805
Br1 0.00753 0.00909 -0.02924
Br2 -0.00106 -0.00139 0.00241
Br3 0.00019 0.00095 -0.00198
Br4 -0.01053 -0.00289 0.03345
Br5 0.00369 -0.00280 -0.00972
Br6 -0.01045 0.00664 -0.00208
Br7 -0.00033 -0.00171 -0.00218
Br8 -0.00053 -0.00397 0.00375
Br9 -0.00015 -0.00146 0.00177
Br10 0.00022 0.00048 -0.00410
Br11 0.00489 0.01389 0.01537
Br12 0.00250 0.00034 -0.00066
Br13 0.00004 0.00048 0.00195
Br14 0.00003 0.00410 0.00210
Br15 0.02597 -0.01010 0.02237
Br16 0.00318 -0.00201 0.00758
Br17 -0.00027 -0.00530 -0.00354
Br18 -0.00284 0.00093 -0.00042
Br19 -0.00648 -0.00895 0.03089
Br20 -0.00264 -0.01757 -0.02249
Br21 -0.02596 0.00918 -0.02446
Br22 -0.00145 0.00414 -0.01001
Br23 -0.00066 -0.00190 -0.00560
Br24 0.01029 -0.00260 -0.00162
Sr1 -0.00186 0.00176 -0.00015
Sr2 0.00022 -0.00154 0.00119
Cs1 -0.00069 -0.00500 -0.00146
Cs2 0.00106 0.00254 -0.00042
Cs3 0.00133 0.00042 -0.00744
Cs4 0.00156 0.00359 0.00057
Cs5 0.00027 -0.00155 -0.00139
Cs6 -0.00242 -0.00126 -0.00449
Cs7 -0.00147 -0.00358 0.00036
Cs8 -0.00160 0.00089 0.01210
Hg1 -0.00019 0.00281 0.00158
Pb1 0.00246 0.00306 0.00019
Pb2 0.01124 0.01632 -0.01637
Pb3 -0.01096 -0.01183 0.01862

Br5 moved by 0.01500 -0.00001 0.00001
Mn1 0.00004 0.00069 0.00038
Mn2 0.00346 0.00110 0.00064
Br1 0.00765 0.00945 -0.02926
Br2 -0.00054 -0.00123 0.00053
Br3 0.00021 0.00103 -0.00220
Br4 0.00137 -0.00172 0.00115
Br5 -0.01071 0.00199 -0.00087
Br6 -0.00459 -0.00221 0.00260
Br7 -0.00029 -0.00153 -0.00237
Br8 -0.00027 -0.00439 0.00366
Br9 -0.00031 -0.00215 0.00133
Br10 0.00080 0.00340 -0.00430
Br11 0.00504 0.01419 0.01604
Br12 0.00285 -0.00018 0.00006
Br13 0.00061 0.00188 0.00220
Br14 0.00012 0.00526 0.00351
Br15 0.02623 -0.00934 0.02387
Br16 0.00278 -0.00257 0.00839
Br17 -0.00029 -0.00585 -0.00376
Br18 -0.00289 0.00012 0.00050
Br19 -0.00656 -0.00949 0.03111
Br20 -0.00325 -0.01671 -0.02117
Br21 -0.02603 0.00973 -0.02453
Br22 -0.00497 0.00173 -0.00735
Br23 0.00021 -0.00278 -0.00740
Br24 0.00956 -0.00021 -0.00058
Sr1 -0.00326 0.00296 -0.00205
Sr2 0.00025 -0.00032 -0.00069
Cs1 -0.00082 -0.00307 0.00006
Cs2 0.00133 0.00272 -0.00044
Cs3 0.00139 -0.00032 -0.00838
Cs4 0.00143 0.00357 -0.00023
Cs5 0.00090 -0.00145 -0.00214
Cs6 -0.00001 0.00082 0.00061
Cs7 -0.00148 -0.00326 0.00040
Cs8 -0.00159 0.00054 0.01329
Hg1 -0.00052 0.00309 0.00244
Pb1 0.00077 0.00333 0.00464
Pb2 0.01124 0.01624 -0.01546
Pb3 -0.00980 -0.01506 0.01580

Br5 moved by -0.01500 0.00001 -0.00001
Mn1 0.00097 0.00097 0.00032
Mn2 0.00019 0.00099 0.00053
Br1 0.00764 0.00950 -0.02930
Br2 -0.00026 -0.00122 0.00051
Br3 0.00030 0.00099 -0.00210
Br4 -0.00027 -0.00025 0.00732
Br5 0.01185 0.00166 -0.00148
Br6 -0.01050 0.00658 0.00327
Br7 -0.00028 -0.00152 -0.00242
Br8 -0.00070 -0.00422 0.00365
Br9 -0.00054 -0.00023 0.00201
Br10 -0.00103 -0.00326 -0.00346
Br11 0.00481 0.01416 0.01593
Br12 0.00274 -0.00012 0.00006
Br13 0.00014 -0.00019 0.00134
Br14 -0.00008 0.00517 0.00346
Br15 0.02623 -0.01065 0.02264
Br16 0.00290 -0.00247 0.00825
Br17 -0.00029 -0.00582 -0.00375
Br18 -0.00325 0.00037 0.00010
Br19 -0.00714 -0.00800 0.03276
Br20 -0.00363 -0.01673 -0.02121
Br21 -0.02596 0.00964 -0.02446
Br22 -0.00501 0.00171 -0.00734
Br23 0.00000 -0.00261 -0.00726
Br24 0.00345 -0.00350 -0.00841
Sr1 -0.00142 0.00252 -0.00128
Sr2 0.00023 -0.00033 -0.00064
Cs1 -0.00198 -0.00295 0.00002
Cs2 0.00092 0.00281 -0.00039
Cs3 -0.00028 -0.00019 -0.00863
Cs4 0.00170 0.00354 -0.00013
Cs5 -0.00030 -0.00151 -0.00226
Cs6 -0.00037 0.00078 0.00058
Cs7 -0.00148 -0.00330 0.00041
Cs8 -0.00112 0.00069 0.01301
Hg1 0.00024 0.00305 0.00225
Pb1 0.00309 0.00237 0.00546
Pb2 0.01112 0.01623 -0.01549
Pb3 -0.01252 -0.01465 0.01610

Br5 moved by 0.00005 0.01500 -0.00002
Mn1 0.00024 0.00242 -0.00154
Mn2 0.00167 0.01164 0.00537
Br1 0.00756 0.00929 -0.02886
Br2 -0.00037 0.00106 0.00233
Br3 0.00001 0.00159 -0.00256
Br4 -0.00293 -0.00244 0.00972
Br5 0.00069 -0.05316 -0.02974
Br6 -0.01477 0.00929 0.00235
Br7 -0.00003 -0.00087 -0.00289
Br8 -0.00039 -0.00137 0.00431
Br9 -0.00295 0.00137 -0.00015
Br10 0.00525 0.00925 -0.00673
Br11 0.00496 0.01275 0.01496
Br12 0.00226 0.00098 -0.00064
Br13 0.00308 0.00329 0.00007
Br14 -0.00003 0.01655 0.01140
Br15 0.02837 -0.01202 0.02529
Br16 0.00341 -0.00132 0.00753
Br17 -0.00027 -0.00478 -0.00345
Br18 -0.00212 -0.00028 0.00175
Br19 -0.00914 -0.01065 0.03371
Br20 -0.00344 -0.01625 -0.02000
Br21 -0.02581 0.00948 -0.02426
Br22 -0.00619 0.00114 -0.00622
Br23 0.00007 -0.00449 -0.00865
Br24 0.01182 -0.00242 0.00079
Sr1 -0.00325 0.00039 0.00152
Sr2 0.00005 -0.00314 -0.00211
Cs1 -0.00144 -0.00082 -0.00033
Cs2 0.00124 0.00066 0.00002
Cs3 0.00067 0.00268 -0.00762
Cs4 0.00161 0.00291 -0.00076
Cs5 0.00046 -0.00020 -0.00129
Cs6 -0.00025 0.00091 -0.00107
Cs7 -0.00147 -0.00334 0.00064
Cs8 -0.00134 -0.00051 0.01216
Hg1 0.00009 0.00090 0.00501
Pb1 0.00276 0.00619 0.00181
Pb2 0.01119 0.01430 -0.01628
Pb3 -0.01120 -0.00098 0.02441

Br5 moved by -0.00005 -0.01500 0.00002
Mn1 0.00077 -0.00077 0.00224
Mn2 0.00196 -0.01091 -0.00526
Br1 0.00773 0.00966 -0.02971
Br2 -0.00043 -0.00349 -0.00128
Br3 0.00049 0.00043 -0.00174
Br4 0.00404 0.00051 -0.00122
Br5 0.00051 0.05707 0.02743
Br6 -0.00018 -0.00497 0.00352
Br7 -0.00053 -0.00217 -0.00189
Br8 -0.00057 -0.00723 0.00301
Br9 0.00207 -0.00373 0.00348
Br10 -0.00562 -0.00932 -0.00097
Br11 0.00489 0.01561 0.01700
Br12 0.00332 -0.00127 0.00077
Br13 -0.00230 -0.00158 0.00346
Br14 0.00007 -0.00595 -0.00431
Br15 0.02411 -0.00802 0.02121
Br16 0.00228 -0.00371 0.00911
Br17 -0.00030 -0.00688 -0.00406
Br18 -0.00402 0.00076 -0.00114
Br19 -0.00457 -0.00689 0.03013
Br20 -0.00344 -0.01720 -0.02238
Br21 -0.02618 0.00989 -0.02474
Br22 -0.00380 0.00229 -0.00845
Br23 0.00014 -0.00091 -0.00600
Br24 0.00119 -0.00122 -0.00973
Sr1 -0.00142 0.00508 -0.00486
Sr2 0.00043 0.00248 0.00076
Cs1 -0.00136 -0.00511 0.00029
Cs2 0.00100 0.00487 -0.00084
Cs3 0.00040 -0.00322 -0.00940
Cs4 0.00152 0.00420 0.00040
Cs5 0.00013 -0.00282 -0.00305
Cs6 -0.00013 0.00070 0.00225
Cs7 -0.00149 -0.00322 0.00017
Cs8 -0.00137 0.00173 0.01415
Hg1 -0.00037 0.00527 -0.00030
Pb1 0.00110 -0.00047 0.00827
Pb2 0.01117 0.01817 -0.01467
Pb3 -0.01113 -0.02762 0.00838

Br5 moved by 0.00003 0.00535 0.01401
Mn1 0.00020 0.00210 -0.00245
Mn2 0.00175 0.00952 0.00771
Br1 0.00742 0.00926 -0.02848
Br2 -0.00036 0.00118 0.00210
Br3 0.00003 0.00117 -0.00246
Br4 -0.00538 -0.00050 0.01432
Br5 0.00091 -0.04456 -0.04203
Br6 -0.01249 0.00673 0.00096
Br7 -0.00012 -0.00121 -0.00275
Br8 -0.00045 -0.00224 0.00400
Br9 -0.00282 0.00024 -0.00107
Br10 0.00283 0.00423 -0.00696
Br11 0.00496 0.01295 0.01527
Br12 0.00237 0.00062 -0.00030
Br13 0.00296 0.00231 -0.00094
Br14 -0.00005 0.01673 0.01175
Br15 0.02832 -0.01081 0.02587
Br16 0.00333 -0.00187 0.00775
Br17 -0.00027 -0.00519 -0.00287
Br18 -0.00194 -0.00051 0.00226
Br19 -0.00934 -0.00945 0.03433
Br20 -0.00346 -0.01557 -0.01924
Br21 -0.02571 0.00951 -0.02377
Br22 -0.00642 0.00108 -0.00556
Br23 0.00005 -0.00485 -0.00877
Br24 0.01407 -0.00041 0.00262
Sr1 -0.00281 0.00135 0.00105
Sr2 0.00003 -0.00261 -0.00299
Cs1 -0.00153 -0.00202 0.00135
Cs2 0.00118 0.00130 0.00025
Cs3 0.00055 0.00166 -0.00612
Cs4 0.00161 0.00281 -0.00065
Cs5 0.00037 -0.00071 -0.00064
Cs6 -0.00030 0.00048 -0.00160
Cs7 -0.00145 -0.00305 0.00024
Cs8 -0.00134 -0.00068 0.01243
Hg1 0.00005 0.00178 0.00512
Pb1 0.00335 0.00644 0.00051
Pb2 0.01116 0.01481 -0.01704
Pb3 -0.01116 -0.00204 0.02680

Br5 moved by -0.00003 -0.00535 -0.01401
Mn1 0.00080 -0.00042 0.00315
Mn2 0.00189 -0.00890 -0.00740
Br1 0.00787 0.00969 -0.03008
Br2 -0.00044 -0.00361 -0.00104
Br3 0.00047 0.00084 -0.00184
Br4 0.00663 -0.00149 -0.00605
Br5 0.00030 0.04824 0.03981
Br6 -0.00259 -0.00229 0.00496
Br7 -0.00045 -0.00184 -0.00203
Br8 -0.00051 -0.00635 0.00332
Br9 0.00197 -0.00266 0.00438
Br10 -0.00307 -0.00404 -0.00077
Br11 0.00488 0.01540 0.01668
Br12 0.00321 -0.00091 0.00041
Br13 -0.00220 -0.00066 0.00445
Br14 0.00008 -0.00612 -0.00464
Br15 0.02416 -0.00919 0.02066
Br16 0.00236 -0.00316 0.00888
Br17 -0.00031 -0.00647 -0.00464
Br18 -0.00421 0.00100 -0.00165
Br19 -0.00440 -0.00805 0.02954
Br20 -0.00342 -0.01787 -0.02313
Br21 -0.02628 0.00986 -0.02522
Br22 -0.00355 0.00236 -0.00912
Br23 0.00017 -0.00055 -0.00588
Br24 -0.00119 -0.00330 -0.01165
Sr1 -0.00187 0.00411 -0.00435
Sr2 0.00045 0.00193 0.00165
Cs1 -0.00127 -0.00394 -0.00136
Cs2 0.00107 0.00422 -0.00107
Cs3 0.00051 -0.00219 -0.01091
Cs4 0.00152 0.00430 0.00030
Cs5 0.00023 -0.00231 -0.00367
Cs6 -0.00007 0.00114 0.00278
Cs7 -0.00150 -0.00351 0.00057
Cs8 -0.00137 0.00191 0.01386
Hg1 -0.00033 0.00436 -0.00043
Pb1 0.00048 -0.00076 0.00958
Pb2 0.01120 0.01766 -0.01392
Pb3 -0.01116 -0.02640 0.00591

Br6 moved by 0.01500 -0.00001 0.00001
Mn1 0.00049 -0.00019 -0.00027
Mn2 0.01748 -0.00438 0.00849
Br1 0.00724 0.00946 -0.02908
Br2 0.00254 0.00359 0.00623
Br3 -0.00013 0.00107 -0.00244
Br4 -0.00111 -0.00378 0.00844
Br5 0.00354 -0.00550 -0.00371
Br6 -0.05530 0.01848 -0.02071
Br7 0.00008 -0.00148 -0.00263
Br8 -0.00012 -0.00699 0.00282
Br9 0.00006 -0.00156 0.00177
Br10 0.01311 0.00262 -0.00790
Br11 0.00522 0.01553 0.01779
Br12 0.00441 -0.00159 0.00206
Br13 -0.00005 0.00062 0.00188
Br14 0.00008 0.00439 0.00305
Br15 0.02590 -0.00975 0.02314
Br16 0.00213 -0.00237 0.00806
Br17 -0.00024 -0.00511 -0.00312
Br18 -0.00299 -0.00005 0.00071
Br19 -0.00651 -0.00856 0.03187
Br20 -0.00348 -0.01647 -0.02106
Br21 -0.02560 0.00974 -0.02419
Br22 -0.00529 0.00144 -0.00696
Br23 0.00005 -0.00277 -0.00747
Br24 0.00830 -0.00160 -0.00483
Sr1 0.00555 -0.00391 0.00874
Sr2 -0.00028 0.00017 -0.00140
Cs1 -0.00149 -0.00259 -0.00005
Cs2 0.00103 0.00222 -0.00008
Cs3 0.00184 0.00146 -0.00781
Cs4 0.00163 0.00382 -0.00036
Cs5 0.00026 -0.00159 -0.00160
Cs6 -0.00029 0.00072 0.00018
Cs7 -0.00141 -0.00320 0.00007
Cs8 -0.00012 -0.00055 0.01201
Hg1 -0.00011 0.00414 0.00314
Pb1 0.00332 0.00321 0.00453
Pb2 0.01137 0.01431 -0.01673
Pb3 -0.01101 -0.01300 0.01743

Br6 moved by -0.01500 0.00001 -0.00001
Mn1 0.00052 0.00185 0.00097
Mn2 -0.01536 0.00696 -0.00828
Br1 0.00804 0.00949 -0.02948
Br2 -0.00336 -0.00610 -0.00527
Br3 0.00064 0.00095 -0.00185
Br4 0.00226 0.00181 0.00004
Br5 -0.00237 0.00914 0.00133
Br6 0.04163 -0.01436 0.02703
Br7 -0.00065 -0.00156 -0.00215
Br8 -0.00086 -0.00160 0.00450
Br9 -0.00090 -0.00083 0.00156
Br10 -0.01355 -0.00253 0.00024
Br11 0.00461 0.01281 0.01417
Br12 0.00118 0.00129 -0.00192
Br13 0.00080 0.00105 0.00166
Br14 -0.00004 0.00607 0.00394
Br15 0.02656 -0.01024 0.02336
Br16 0.00357 -0.00265 0.00855
Br17 -0.00033 -0.00657 -0.00441
Br18 -0.00316 0.00053 -0.00011
Br19 -0.00719 -0.00895 0.03198
Br20 -0.00340 -0.01697 -0.02132
Br21 -0.02639 0.00963 -0.02480
Br22 -0.00468 0.00200 -0.00773
Br23 0.00016 -0.00262 -0.00718
Br24 0.00474 -0.00207 -0.00411
Sr1 -0.00995 0.00907 -0.01158
Sr2 0.00075 -0.00082 0.00007
Cs1 -0.00131 -0.00343 0.00011
Cs2 0.00119 0.00331 -0.00074
Cs3 -0.00075 -0.00192 -0.00921
Cs4 0.00151 0.00330 0.00000
Cs5 0.00032 -0.00138 -0.00280
Cs6 -0.00009 0.00089 0.00101
Cs7 -0.00154 -0.00336 0.00073
Cs8 -0.00257 0.00175 0.01423
Hg1 -0.00017 0.00200 0.00154
Pb1 0.00054 0.00249 0.00556
Pb2 0.01099 0.01817 -0.01421
Pb3 -0.01131 -0.01658 0.01457

Br6 moved by 0.00005 0.01500 -0.00002
Mn1 0.00051 0.00149 -0.00018
Mn2 -0.00261 0.00565 -0.00201
Br1 0.00755 0.00931 -0.02892
Br2 0.00144 -0.00134 0.00272
Br3 0.00033 0.00134 -0.00198
Br4 0.00036 0.00176 -0.00160
Br5 -0.00384 0.00896 0.00091
Br6 0.00855 -0.02666 0.01717
Br7 -0.00043 -0.00125 -0.00219
Br8 -0.00171 -0.00040 0.00429
Br9 -0.00090 -0.00002 0.00135
Br10 -0.00107 -0.00172 -0.00318
Br11 0.00522 0.01322 0.01622
Br12 0.00191 0.00085 -0.00135
Br13 0.00077 0.00173 0.00142
Br14 0.00000 0.00643 0.00401
Br15 0.02636 -0.01007 0.02359
Br16 0.00391 -0.00131 0.00571
Br17 -0.00027 -0.00581 -0.00389
Br18 -0.00335 0.00075 -0.00038
Br19 -0.00687 -0.00874 0.03240
Br20 -0.00341 -0.01702 -0.02123
Br21 -0.02587 0.00954 -0.02406
Br22 -0.00458 0.00217 -0.00798
Br23 0.00014 -0.00218 -0.00749
Br24 0.00665 -0.00215 -0.00502
Sr1 -0.00957 0.01002 -0.01055
Sr2 0.00025 -0.00145 0.00051
Cs1 -0.00133 -0.00379 0.00033
Cs2 0.00024 0.00134 -0.00048
Cs3 0.00312 0.00528 -0.00784
Cs4 0.00155 0.00296 0.00002
Cs5 0.00049 -0.00069 -0.00278
Cs6 -0.00009 0.00117 0.00070
Cs7 -0.00148 -0.00334 0.00058
Cs8 -0.00245 0.00249 0.01446
Hg1 -0.00015 0.00068 0.00180
Pb1 0.00088 0.00215 0.00643
Pb2 0.01126 0.01607 -0.01603
Pb3 -0.01143 -0.01743 0.01451

Br6 moved by -0.00005 -0.01500 0.00002
Mn1 0.00050 0.00018 0.00088
Mn2 0.00616 -0.00373 0.00304
Br1 0.00773 0.00964 -0.02964
Br2 -0.00225 -0.00108 -0.00168
Br3 0.00018 0.00068 -0.00232
Br4 0.00074 -0.00372 0.01001
Br5 0.00491 -0.00529 -0.00330
Br6 -0.02391 0.03078 -0.01149
Br7 -0.00014 -0.00179 -0.00260
Br8 0.00078 -0.00826 0.00302
Br9 0.00006 -0.00238 0.00199
Br10 0.00087 0.00189 -0.00459
Br11 0.00462 0.01513 0.01574
Br12 0.00367 -0.00115 0.00148
Br13 -0.00002 -0.00006 0.00211
Br14 0.00004 0.00402 0.00298
Br15 0.02610 -0.00993 0.02291
Br16 0.00177 -0.00374 0.01095
Br17 -0.00031 -0.00585 -0.00362
Br18 -0.00279 -0.00027 0.00099
Br19 -0.00683 -0.00877 0.03145
Br20 -0.00347 -0.01643 -0.02114
Br21 -0.02612 0.00983 -0.02493
Br22 -0.00540 0.00126 -0.00671
Br23 0.00007 -0.00321 -0.00717
Br24 0.00637 -0.00153 -0.00390
Sr1 0.00512 -0.00459 0.00750
Sr2 0.00023 0.00080 -0.00183
Cs1 -0.00147 -0.00223 -0.00026
Cs2 0.00200 0.00419 -0.00035
Cs3 -0.00187 -0.00550 -0.00913
Cs4 0.00158 0.00415 -0.00039
Cs5 0.00010 -0.00227 -0.00161
Cs6 -0.00029 0.00044 0.00048
Cs7 -0.00147 -0.00322 0.00024
Cs8 -0.00022 -0.00127 0.01177
Hg1 -0.00013 0.00548 0.00290
Pb1 0.00297 0.00356 0.00366
Pb2 0.01110 0.01638 -0.01492
Pb3 -0.01090 -0.01213 0.01748

Br6 moved by 0.00003 0.00535 0.01401
Mn1 0.00047 -0.00052 -0.00147
Mn2 0.00596 0.00040 0.00591
Br1 0.00731 0.00954 -0.02836
Br2 0.00378 0.00317 0.00615
Br3 0.00005 0.00134 -0.00237
Br4 0.00073 -0.00545 0.00927
Br5 -0.00128 0.00375 -0.00226
Br6 -0.02420 0.00557 -0.02854
Br7 -0.00018 -0.00106 -0.00257
Br8 -0.00085 -0.00441 0.00255
Br9 -0.00056 -0.00083 0.00136
Br10 0.00104 0.00011 -0.00597
Br11 0.00598 0.01578 0.01895
Br12 0.00377 -0.00127 0.00158
Br13 0.00049 0.00112 0.00146
Br14 0.00000 0.00505 0.00358
Br15 0.02612 -0.00968 0.02347
Br16 0.00173 -0.00464 0.01027
Br17 -0.00027 -0.00490 -0.00275
Br18 -0.00278 -0.00024 0.00104
Br19 -0.00667 -0.00844 0.03210
Br20 -0.00346 -0.01654 -0.02059
Br21 -0.02559 0.00986 -0.02338
Br22 -0.00542 0.00123 -0.00667
Br23 0.00006 -0.00288 -0.00763
Br24 0.00638 -0.00247 -0.00455
Sr1 0.00544 -0.00285 0.00923
Sr2 0.00018 0.00035 -0.00217
Cs1 -0.00150 -0.00276 0.00034
Cs2 0.00092 0.00247 0.00055
Cs3 0.00176 0.00191 -0.00720
Cs4 0.00157 0.00371 -0.00029
Cs5 0.00124 -0.00206 -0.00357
Cs6 -0.00027 0.00078 -0.00025
Cs7 -0.00145 -0.00328 -0.00026
Cs8 -0.00355 0.00283 0.01735
Hg1 -0.00012 0.00284 0.00324
Pb1 0.00306 0.00398 0.00381
Pb2 0.01143 0.01389 -0.01751
Pb3 -0.01124 -0.01537 0.01614

Br6 moved by -0.00003 -0.00535 -0.01401
Mn1 0.00055 0.00217 0.00217
Mn2 -0.00242 0.00164 -0.00480
Br1 0.00797 0.00942 -0.03020
Br2 -0.00469 -0.00568 -0.00521
Br3 0.00045 0.00067 -0.00193
Br4 0.00037 0.00355 -0.00084
Br5 0.00246 -0.00023 -0.00018
Br6 0.00882 -0.00084 0.03462
Br7 -0.00040 -0.00199 -0.00221
Br8 -0.00012 -0.00418 0.00477
Br9 -0.00028 -0.00157 0.00197
Br10 -0.00124 0.00005 -0.00181
Br11 0.00389 0.01259 0.01306
Br12 0.00182 0.00097 -0.00145
Br13 0.00026 0.00056 0.00208
Br14 0.00003 0.00538 0.00340
Br15 0.02633 -0.01031 0.02302
Br16 0.00395 -0.00043 0.00638
Br17 -0.00031 -0.00678 -0.00477
Br18 -0.00336 0.00072 -0.00043
Br19 -0.00703 -0.00906 0.03174
Br20 -0.00342 -0.01690 -0.02179
Br21 -0.02640 0.00951 -0.02561
Br22 -0.00456 0.00220 -0.00801
Br23 0.00016 -0.00251 -0.00702
Br24 0.00665 -0.00121 -0.00438
Sr1 -0.00986 0.00807 -0.01238
Sr2 0.00030 -0.00100 0.00085
Cs1 -0.00130 -0.00325 -0.00028
Cs2 0.00132 0.00305 -0.00138
Cs3 -0.00066 -0.00238 -0.00984
Cs4 0.00156 0.00340 -0.00007
Cs5 -0.00064 -0.00091 -0.00082
Cs6 -0.00011 0.00082 0.00144
Cs7 -0.00150 -0.00327 0.00108
Cs8 0.00101 -0.00176 0.00868
Hg1 -0.00016 0.00332 0.00144
Pb1 0.00079 0.00172 0.00627
Pb2 0.01092 0.01860 -0.01344
Pb3 -0.01108 -0.01418 0.01589

Br7 moved by 0.01500 -0.00001 0.00001
Mn1 -0.00080 -0.00146 0.00329
Mn2 0.00181 -0.00033 -0.00016
Br1 0.01684 0.01400 -0.03638
Br2 -0.00019 0.00144 0.00227
Br3 0.01834 -0.00296 0.00340
Br4 0.00103 -0.00055 0.00411
Br5 0.00059 0.00202 -0.00113
Br6 -0.00718 0.00207 0.00312
Br7 -0.04480 -0.02127 0.02431
Br8 0.00107 -0.00884 -0.00184
Br9 -0.00470 0.00145 -0.00209
Br10 -0.00047 -0.00005 -0.00366
Br11 0.00503 0.01338 0.01503
Br12 0.00246 -0.00027 -0.00025
Br13 -0.00246 -0.00095 0.00445
Br14 -0.00003 0.00505 0.00323
Br15 0.02494 -0.00903 0.02177
Br16 0.00324 -0.00272 0.00796
Br17 0.00034 -0.00814 -0.00597
Br18 -0.00280 0.00013 0.00048
Br19 -0.00666 -0.00844 0.03153
Br20 -0.00330 -0.01467 -0.02015
Br21 -0.02625 0.00982 -0.02469
Br22 -0.00534 0.00158 -0.00715
Br23 0.00152 0.00393 -0.00519
Br24 0.00603 -0.00149 -0.00466
Sr1 -0.00225 0.00449 -0.00071
Sr2 0.00028 0.00070 -0.00006
Cs1 -0.00126 -0.00280 -0.00023
Cs2 0.00146 0.00310 -0.00044
Cs3 0.00043 -0.00058 -0.00813
Cs4 0.00146 0.00330 0.00020
Cs5 0.00037 -0.00144 -0.00153
Cs6 -0.00009 0.00003 0.00076
Cs7 -0.00007 -0.00183 0.00207
Cs8 -0.00054 -0.00043 0.01238
Hg1 0.00888 0.01125 -0.01012
Pb1 0.00212 0.00072 0.00336
Pb2 0.02040 0.02554 -0.02663
Pb3 -0.00937 -0.01576 0.01747

Br7 moved by -0.01500 0.00001 -0.00001
Mn1 0.00178 0.00309 -0.00255
Mn2 0.00183 0.00228 0.00125
Br1 -0.00142 0.00501 -0.02228
Br2 -0.00062 -0.00386 -0.00120
Br3 -0.01805 0.00501 -0.00774
Br4 0.00009 -0.00142 0.00436
Br5 0.00060 0.00153 -0.00128
Br6 -0.00791 0.00237 0.00277
Br7 0.04409 0.01815 -0.02906
Br8 -0.00203 0.00031 0.00923
Br9 0.00385 -0.00383 0.00540
Br10 0.00021 0.00020 -0.00409
Br11 0.00482 0.01496 0.01693
Br12 0.00313 -0.00003 0.00038
Br13 0.00326 0.00265 -0.00095
Br14 0.00006 0.00540 0.00375
Br15 0.02750 -0.01096 0.02471
Br16 0.00244 -0.00232 0.00868
Br17 -0.00092 -0.00357 -0.00158
Br18 -0.00334 0.00036 0.00012
Br19 -0.00703 -0.00906 0.03230
Br20 -0.00358 -0.01877 -0.02223
Br21 -0.02579 0.00954 -0.02430
Br22 -0.00463 0.00186 -0.00754
Br23 -0.00130 -0.00941 -0.00951
Br24 0.00699 -0.00219 -0.00427
Sr1 -0.00242 0.00099 -0.00261
Sr2 0.00020 -0.00134 -0.00127
Cs1 -0.00151 -0.00326 0.00029
Cs2 0.00082 0.00247 -0.00033
Cs3 0.00063 0.00003 -0.00890
Cs4 0.00168 0.00382 -0.00054
Cs5 0.00022 -0.00154 -0.00287
Cs6 -0.00029 0.00157 0.00043
Cs7 -0.00293 -0.00477 -0.00136
Cs8 -0.00221 0.00175 0.01391
Hg1 -0.00974 -0.00563 0.01559
Pb1 0.00173 0.00498 0.00674
Pb2 0.00277 0.00743 -0.00494
Pb3 -0.01295 -0.01382 0.01457

Br7 moved by 0.00005 0.01500 -0.00002
Mn1 -0.00001 -0.00115 0.00280
Mn2 0.00192 -0.00091 -0.00006
Br1 0.01309 0.01230 -0.03398
Br2 0.00067 0.00127 0.00121
Br3 0.00506 -0.00234 0.00093
Br4 0.00106 0.00017 0.00399
Br5 0.00059 0.00243 -0.00112
Br6 -0.00750 0.00249 0.00334
Br7 -0.02016 -0.02321 0.01310
Br8 -0.00102 -0.00631 0.00383
Br9 -0.00404 0.00260 -0.00493
Br10 -0.00025 0.00020 -0.00365
Br11 0.00496 0.01379 0.01542
Br12 0.00278 -0.00034 0.00017
Br13 -0.00154 -0.00070 0.00346
Br14 -0.00005 0.00504 0.00326
Br15 0.02500 -0.00907 0.02183
Br16 0.00284 -0.00267 0.00849
Br17 -0.00121 -0.00790 -0.00358
Br18 -0.00294 0.00023 0.00052
Br19 -0.00661 -0.00829 0.03129
Br20 -0.00336 -0.01475 -0.02043
Br21 -0.02556 0.01037 -0.02586
Br22 -0.00514 0.00187 -0.00702
Br23 0.00270 0.00505 -0.00532
Br24 0.00616 -0.00098 -0.00471
Sr1 -0.00230 0.00340 -0.00175
Sr2 0.00022 0.00023 -0.00086
Cs1 -0.00115 -0.00330 -0.00011
Cs2 0.00118 0.00377 -0.00063
Cs3 0.00041 -0.00089 -0.00810
Cs4 0.00142 0.00358 0.00006
Cs5 0.00030 -0.00141 -0.00178
Cs6 -0.00015 -0.00005 0.00088
Cs7 -0.00073 -0.00166 0.00134
Cs8 -0.00239 0.00274 0.01263
Hg1 0.00707 0.00807 -0.00537
Pb1 0.00209 -0.00017 0.00349
Pb2 0.01583 0.02267 -0.02067
Pb3 -0.00915 -0.01618 0.01789

Br7 moved by -0.00005 -0.01500 0.00002
Mn1 0.00102 0.00281 -0.00209
Mn2 0.00173 0.00288 0.00114
Br1 0.00222 0.00667 -0.02461
Br2 -0.00143 -0.00368 -0.00017
Br3 -0.00454 0.00436 -0.00522
Br4 0.00006 -0.00214 0.00448
Br5 0.00060 0.00112 -0.00130
Br6 -0.00759 0.00195 0.00255
Br7 0.01969 0.02008 -0.01797
Br8 0.00007 -0.00232 0.00346
Br9 0.00322 -0.00502 0.00833
Br10 -0.00001 -0.00006 -0.00410
Br11 0.00488 0.01456 0.01655
Br12 0.00281 0.00004 -0.00004
Br13 0.00229 0.00239 0.00007
Br14 0.00009 0.00541 0.00373
Br15 0.02746 -0.01092 0.02467
Br16 0.00285 -0.00237 0.00815
Br17 0.00061 -0.00378 -0.00392
Br18 -0.00321 0.00027 0.00007
Br19 -0.00709 -0.00921 0.03255
Br20 -0.00352 -0.01870 -0.02196
Br21 -0.02642 0.00900 -0.02315
Br22 -0.00483 0.00157 -0.00767
Br23 -0.00255 -0.01060 -0.00936
Br24 0.00686 -0.00270 -0.00422
Sr1 -0.00237 0.00210 -0.00157
Sr2 0.00027 -0.00089 -0.00047
Cs1 -0.00161 -0.00279 0.00018
Cs2 0.00107 0.00177 -0.00018
Cs3 0.00066 0.00036 -0.00893
Cs4 0.00172 0.00353 -0.00041
Cs5 0.00030 -0.00156 -0.00262
Cs6 -0.00023 0.00166 0.00031
Cs7 -0.00224 -0.00490 -0.00055
Cs8 -0.00043 -0.00132 0.01366
Hg1 -0.00762 -0.00191 0.01031
Pb1 0.00176 0.00588 0.00662
Pb2 0.00673 0.00986 -0.01043
Pb3 -0.01318 -0.01339 0.01412

Br7 moved by 0.00003 0.00535 0.01401
Mn1 0.00088 0.00252 -0.00195
Mn2 0.00194 0.00119 0.00116
Br1 0.00309 0.00683 -0.02549
Br2 0.00040 -0.00185 -0.00129
Br3 -0.00405 0.00263 -0.00609
Br4 0.00062 -0.00083 0.00403
Br5 0.00061 0.00154 -0.00136
Br6 -0.00776 0.00251 0.00282
Br7 0.01769 0.00522 -0.03130
Br8 -0.00367 0.00039 0.01048
Br9 0.00317 -0.00605 0.00748
Br10 0.00008 0.00050 -0.00394
Br11 0.00488 0.01459 0.01698
Br12 0.00296 0.00015 0.00101
Br13 0.00216 0.00171 -0.00020
Br14 0.00006 0.00550 0.00403
Br15 0.02747 -0.01090 0.02465
Br16 0.00255 -0.00207 0.00946
Br17 -0.00193 -0.00485 -0.00142
Br18 -0.00318 0.00081 0.00027
Br19 -0.00715 -0.00923 0.03258
Br20 -0.00348 -0.01767 -0.02156
Br21 -0.02649 0.00868 -0.02350
Br22 -0.00480 0.00200 -0.00743
Br23 0.00040 -0.00349 -0.00892
Br24 0.00651 -0.00179 -0.00464
Sr1 -0.00249 0.00083 -0.00330
Sr2 0.00020 -0.00155 -0.00198
Cs1 -0.00135 -0.00303 0.00098
Cs2 0.00133 0.00270 0.00018
Cs3 0.00065 -0.00003 -0.00858
Cs4 0.00169 0.00373 -0.00089
Cs5 0.00029 -0.00147 -0.00302
Cs6 -0.00020 0.00127 0.00055
Cs7 0.00053 -0.00249 0.00410
Cs8 -0.00171 0.00153 0.01440
Hg1 -0.00847 -0.00266 0.01090
Pb1 0.00184 0.00302 0.00597
Pb2 0.00790 0.01364 -0.00932
Pb3 -0.01310 -0.01351 0.01412

Br7 moved by -0.00003 -0.00535 -0.01401
Mn1 0.00013 -0.00087 0.00264
Mn2 0.00171 0.00078 -0.00005
Br1 0.01221 0.01214 -0.03308
Br2 -0.00121 -0.00060 0.00235
Br3 0.00458 -0.00062 0.00179
Br4 0.00050 -0.00113 0.00444
Br5 0.00057 0.00200 -0.00106
Br6 -0.00734 0.00193 0.00305
Br7 -0.01800 -0.00811 0.02650
Br8 0.00261 -0.00891 -0.00300
Br9 -0.00400 0.00360 -0.00410
Br10 -0.00033 -0.00035 -0.00381
Br11 0.00497 0.01377 0.01498
Br12 0.00263 -0.00046 -0.00088
Br13 -0.00141 -0.00004 0.00372
Br14 -0.00003 0.00496 0.00296
Br15 0.02499 -0.00909 0.02185
Br16 0.00313 -0.00297 0.00719
Br17 0.00141 -0.00683 -0.00616
Br18 -0.00297 -0.00033 0.00034
Br19 -0.00655 -0.00828 0.03126
Br20 -0.00339 -0.01576 -0.02081
Br21 -0.02549 0.01070 -0.02550
Br22 -0.00518 0.00144 -0.00726
Br23 -0.00018 -0.00187 -0.00572
Br24 0.00651 -0.00188 -0.00430
Sr1 -0.00219 0.00464 -0.00002
Sr2 0.00028 0.00092 0.00064
Cs1 -0.00145 -0.00301 -0.00093
Cs2 0.00098 0.00288 -0.00089
Cs3 0.00041 -0.00051 -0.00844
Cs4 0.00145 0.00340 0.00054
Cs5 0.00030 -0.00152 -0.00139
Cs6 -0.00018 0.00035 0.00063
Cs7 -0.00364 -0.00416 -0.00355
Cs8 -0.00101 -0.00027 0.01190
Hg1 0.00791 0.00856 -0.00613
Pb1 0.00201 0.00267 0.00410
Pb2 0.01455 0.01889 -0.02167
Pb3 -0.00923 -0.01605 0.01789

Br8 moved by 0.01500 -0.00001 0.00001
Mn1 0.00039 0.00083 0.00035
Mn2 0.00112 0.00085 0.00085
Br1 0.00776 0.00952 -0.02937
Br2 -0.00027 -0.00126 0.00044
Br3 0.00242 0.00162 0.00105
Br4 0.00057 -0.00101 0.00430
Br5 0.00081 0.00186 -0.00121
Br6 -0.00718 0.00097 0.00302
Br7 0.00126 -0.00208 -0.00555
Br8 -0.01012 -0.00369 0.00412
Br9 0.00150 -0.00426 0.00227
Br10 0.00089 0.00159 -0.00385
Br11 0.00492 0.01421 0.01599
Br12 0.00298 0.00028 0.00137
Br13 0.00187 0.00358 0.00103
Br14 0.00014 0.00526 0.00350
Br15 0.02647 -0.01011 0.02341
Br16 0.00402 -0.00338 0.00675
Br17 -0.00006 -0.00586 -0.00380
Br18 -0.00313 0.00027 0.00026
Br19 -0.00668 -0.00868 0.03181
Br20 -0.00343 -0.01673 -0.02120
Br21 -0.02576 0.00960 -0.02434
Br22 -0.00496 0.00171 -0.00734
Br23 -0.00006 -0.00273 -0.00734
Br24 0.00642 -0.00178 -0.00456
Sr1 -0.00138 0.00255 -0.00177
Sr2 -0.00036 -0.00055 -0.00044
Cs1 -0.00164 -0.00305 0.00007
Cs2 0.00184 0.00277 -0.00056
Cs3 0.00075 -0.00026 -0.00851
Cs4 0.00219 0.00361 -0.00015
Cs5 0.00016 -0.00141 -0.00228
Cs6 -0.00018 0.00081 0.00059
Cs7 -0.00125 -0.00331 0.00038
Cs8 -0.00071 0.00060 0.01311
Hg1 -0.00048 0.00310 0.00233
Pb1 0.00200 0.00284 0.00507
Pb2 0.00977 0.01644 -0.01560
Pb3 -0.01252 -0.01472 0.01582

Br8 moved by -0.01500 0.00001 -0.00001
Mn1 0.00062 0.00083 0.00035
Mn2 0.00252 0.00112 0.00023
Br1 0.00752 0.00944 -0.02919
Br2 -0.00053 -0.00119 0.00060
Br3 -0.00191 0.00037 -0.00537
Br4 0.00055 -0.00095 0.00417
Br5 0.00038 0.00168 -0.00120
Br6 -0.00791 0.00347 0.00286
Br7 -0.00184 -0.00098 0.00075
Br8 0.00910 -0.00486 0.00323
Br9 -0.00235 0.00183 0.00106
Br10 -0.00114 -0.00142 -0.00390
Br11 0.00493 0.01415 0.01598
Br12 0.00260 -0.00058 -0.00124
Br13 -0.00111 -0.00192 0.00250
Br14 -0.00011 0.00518 0.00348
Br15 0.02598 -0.00988 0.02309
Br16 0.00166 -0.00164 0.00991
Br17 -0.00052 -0.00581 -0.00371
Br18 -0.00301 0.00021 0.00035
Br19 -0.00702 -0.00883 0.03203
Br20 -0.00345 -0.01672 -0.02118
Br21 -0.02623 0.00976 -0.02465
Br22 -0.00502 0.00173 -0.00735
Br23 0.00028 -0.00267 -0.00732
Br24 0.00660 -0.00189 -0.00437
Sr1 -0.00329 0.00281 -0.00163
Sr2 0.00085 -0.00010 -0.00088
Cs1 -0.00116 -0.00296 -0.00001
Cs2 0.00044 0.00274 -0.00028
Cs3 0.00032 -0.00027 -0.00852
Cs4 0.00094 0.00350 -0.00021
Cs5 0.00043 -0.00156 -0.00212
Cs6 -0.00019 0.00080 0.00060
Cs7 -0.00170 -0.00325 0.00044
Cs8 -0.00200 0.00062 0.01319
Hg1 0.00020 0.00320 0.00245
Pb1 0.00185 0.00287 0.00503
Pb2 0.01259 0.01604 -0.01534
Pb3 -0.00981 -0.01484 0.01619

Br8 moved by 0.00005 0.01500 -0.00002
Mn1 0.00048 -0.00092 0.00001
Mn2 0.00262 -0.00120 0.00314
Br1 0.00637 0.00897 -0.02844
Br2 -0.00045 -0.00281 -0.00111
Br3 0.00556 -0.00051 0.00327
Br4 0.00069 -0.00038 0.00365
Br5 0.00051 0.00470 -0.00014
Br6 -0.01026 0.00617 0.00132
Br7 -0.00483 -0.00347 0.00331
Br8 0.00004 -0.05637 -0.02542
Br9 -0.00771 0.00587 -0.00130
Br10 0.00305 0.00333 -0.00482
Br11 0.00495 0.01860 0.01923
Br12 0.00416 -0.00121 0.00283
Br13 0.00655 0.00800 -0.00170
Br14 0.00002 0.00383 0.00271
Br15 0.02477 -0.00876 0.02182
Br16 0.00048 -0.00301 0.01080
Br17 -0.00025 -0.00518 -0.00263
Br18 -0.00299 0.00004 0.00042
Br19 -0.00523 -0.00755 0.03061
Br20 -0.00346 -0.01722 -0.02204
Br21 -0.02492 0.00920 -0.02346
Br22 -0.00493 0.00164 -0.00710
Br23 0.00009 -0.00460 -0.00845
Br24 0.00633 -0.00121 -0.00493
Sr1 -0.00225 0.01953 0.00824
Sr2 -0.00013 0.00117 -0.00225
Cs1 -0.00141 -0.00405 -0.00084
Cs2 0.00102 0.00591 0.00054
Cs3 0.00047 -0.00222 -0.00876
Cs4 0.00165 0.00515 0.00045
Cs5 0.00032 -0.00272 -0.00309
Cs6 -0.00019 0.00100 0.00111
Cs7 -0.00144 -0.00374 -0.00082
Cs8 -0.00148 0.00180 0.01462
Hg1 0.00009 0.01798 0.01111
Pb1 0.00190 0.00250 0.00563
Pb2 0.01143 0.01939 -0.01748
Pb3 -0.01154 -0.01764 0.01994

Br8 moved by -0.00005 -0.01500 0.00002
Mn1 0.00052 0.00257 0.00066
Mn2 0.00104 0.00317 -0.00202
Br1 0.00891 0.00998 -0.03012
Br2 -0.00035 0.00035 0.00216
Br3 -0.00512 0.00257 -0.00762
Br4 0.00044 -0.00158 0.00482
Br5 0.00068 -0.00117 -0.00229
Br6 -0.00487 -0.00169 0.00455
Br7 0.00431 0.00047 -0.00813
Br8 -0.00100 0.04787 0.03274
Br9 0.00705 -0.00842 0.00470
Br10 -0.00327 -0.00316 -0.00292
Br11 0.00489 0.00979 0.01276
Br12 0.00141 0.00088 -0.00274
Br13 -0.00596 -0.00650 0.00532
Br14 0.00001 0.00665 0.00428
Br15 0.02771 -0.01124 0.02470
Br16 0.00521 -0.00206 0.00583
Br17 -0.00033 -0.00651 -0.00489
Br18 -0.00316 0.00045 0.00017
Br19 -0.00849 -0.00996 0.03325
Br20 -0.00342 -0.01620 -0.02032
Br21 -0.02707 0.01017 -0.02554
Br22 -0.00505 0.00181 -0.00760
Br23 0.00013 -0.00069 -0.00615
Br24 0.00668 -0.00247 -0.00401
Sr1 -0.00243 -0.01287 -0.01067
Sr2 0.00062 -0.00182 0.00092
Cs1 -0.00139 -0.00198 0.00091
Cs2 0.00122 -0.00036 -0.00136
Cs3 0.00060 0.00168 -0.00826
Cs4 0.00149 0.00191 -0.00075
Cs5 0.00028 -0.00026 -0.00132
Cs6 -0.00019 0.00061 0.00008
Cs7 -0.00151 -0.00282 0.00162
Cs8 -0.00124 -0.00052 0.01162
Hg1 -0.00038 -0.01299 -0.00738
Pb1 0.00195 0.00317 0.00445
Pb2 0.01093 0.01309 -0.01348
Pb3 -0.01078 -0.01192 0.01203

Br8 moved by 0.00003 0.00535 0.01401
Mn1 0.00047 -0.00022 -0.00107
Mn2 0.00219 0.00001 0.00291
Br1 0.00610 0.00880 -0.02772
Br2 -0.00042 -0.00285 -0.00097
Br3 0.00746 0.00095 0.00523
Br4 0.00050 -0.00079 0.00395
Br5 0.00057 0.00342 -0.00072
Br6 -0.00929 0.00420 0.00103
Br7 -0.00701 -0.00202 0.00622
Br8 0.00011 -0.05010 -0.03467
Br9 -0.00525 0.00294 -0.00154
Br10 0.00228 0.00226 -0.00558
Br11 0.00494 0.01842 0.01919
Br12 0.00501 0.00011 0.00489
Br13 0.00424 0.00479 -0.00157
Br14 0.00006 0.00368 0.00284
Br15 0.02517 -0.00928 0.02238
Br16 -0.00031 -0.00173 0.01141
Br17 -0.00021 -0.00442 -0.00181
Br18 -0.00282 -0.00003 0.00110
Br19 -0.00567 -0.00815 0.03115
Br20 -0.00346 -0.01760 -0.02135
Br21 -0.02466 0.00900 -0.02288
Br22 -0.00512 0.00147 -0.00670
Br23 0.00010 -0.00440 -0.00863
Br24 0.00642 -0.00181 -0.00476
Sr1 -0.00227 0.01835 0.00974
Sr2 -0.00054 0.00090 -0.00337
Cs1 -0.00140 -0.00420 -0.00044
Cs2 0.00108 0.00470 0.00219
Cs3 0.00050 -0.00146 -0.00850
Cs4 0.00171 0.00566 -0.00012
Cs5 0.00032 -0.00274 -0.00300
Cs6 -0.00019 0.00130 0.00062
Cs7 -0.00140 -0.00419 -0.00141
Cs8 -0.00142 0.00114 0.01539
Hg1 0.00009 0.01712 0.01188
Pb1 0.00188 0.00323 0.00468
Pb2 0.01168 0.01953 -0.01901
Pb3 -0.01133 -0.01599 0.01900

Br8 moved by -0.00003 -0.00535 -0.01401
Mn1 0.00054 0.00185 0.00177
Mn2 0.00145 0.00196 -0.00183
Br1 0.00920 0.01017 -0.03085
Br2 -0.00037 0.00041 0.00203
Br3 -0.00713 0.00107 -0.00969
Br4 0.00063 -0.00117 0.00452
Br5 0.00062 0.00011 -0.00170
Br6 -0.00579 0.00021 0.00485
Br7 0.00661 -0.00101 -0.01121
Br8 -0.00106 0.04148 0.04206
Br9 0.00445 -0.00536 0.00492
Br10 -0.00254 -0.00213 -0.00218
Br11 0.00491 0.00996 0.01280
Br12 0.00061 -0.00040 -0.00469
Br13 -0.00352 -0.00314 0.00515
Br14 -0.00003 0.00678 0.00414
Br15 0.02728 -0.01071 0.02412
Br16 0.00595 -0.00329 0.00525
Br17 -0.00036 -0.00726 -0.00572
Br18 -0.00332 0.00051 -0.00049
Br19 -0.00803 -0.00935 0.03269
Br20 -0.00342 -0.01582 -0.02102
Br21 -0.02734 0.01038 -0.02613
Br22 -0.00485 0.00197 -0.00799
Br23 0.00012 -0.00090 -0.00597
Br24 0.00659 -0.00187 -0.00417
Sr1 -0.00241 -0.01165 -0.01235
Sr2 0.00101 -0.00153 0.00203
Cs1 -0.00139 -0.00181 0.00049
Cs2 0.00116 0.00084 -0.00301
Cs3 0.00057 0.00092 -0.00851
Cs4 0.00143 0.00143 -0.00020
Cs5 0.00027 -0.00024 -0.00140
Cs6 -0.00018 0.00030 0.00056
Cs7 -0.00155 -0.00236 0.00221
Cs8 -0.00129 0.00014 0.01083
Hg1 -0.00038 -0.01223 -0.00779
Pb1 0.00197 0.00245 0.00539
Pb2 0.01068 0.01289 -0.01192
Pb3 -0.01099 -0.01358 0.01302

Br9 moved by 0.01500 -0.00001 0.00001
Mn1 -0.00203 0.00212 -0.00219
Mn2 0.00180 0.00211 0.00137
Br1 0.00639 0.00842 -0.02755
Br2 -0.00044 -0.00147 0.00035
Br3 -0.00352 0.00311 -0.00510
Br4 0.00102 -0.00092 0.00392
Br5 0.00070 -0.00076 -0.00283
Br6 -0.00706 0.00173 0.00298
Br7 -0.00455 -0.00513 0.00284
Br8 0.00144 -0.01163 0.00131
Br9 -0.04541 0.01784 -0.02489
Br10 -0.00052 -0.00029 -0.00390
Br11 0.00515 0.01316 0.01562
Br12 0.00253 -0.00008 -0.00012
Br13 0.01850 0.00549 -0.00465
Br14 0.00045 0.00718 0.00563
Br15 0.03483 -0.01450 0.03078
Br16 0.00319 -0.00251 0.00814
Br17 -0.00035 -0.00559 -0.00352
Br18 -0.00268 0.00026 0.00067
Br19 -0.00695 -0.00814 0.03107
Br20 -0.00319 -0.01505 -0.01959
Br21 -0.02602 0.00951 -0.02416
Br22 -0.00545 0.00169 -0.00710
Br23 0.00212 0.00319 -0.00122
Br24 0.00599 -0.00175 -0.00491
Sr1 -0.00222 0.00434 -0.00039
Sr2 0.00016 -0.00127 -0.00133
Cs1 -0.00016 -0.00382 -0.00127
Cs2 0.00224 0.00403 -0.00019
Cs3 0.00066 -0.00050 -0.00789
Cs4 0.00195 0.00298 -0.00004
Cs5 0.00049 -0.00078 -0.00238
Cs6 0.00000 0.00072 -0.00011
Cs7 -0.00165 -0.00309 -0.00008
Cs8 -0.00151 0.00099 0.01280
Hg1 0.01475 -0.00676 0.01614
Pb1 0.00226 0.00031 0.00353
Pb2 0.01375 0.01686 -0.01637
Pb3 -0.00654 -0.02203 0.02462

Br9 moved by -0.01500 0.00001 -0.00001
Mn1 0.00301 -0.00045 0.00286
Mn2 0.00185 -0.00014 -0.00027
Br1 0.00889 0.01053 -0.03100
Br2 -0.00035 -0.00098 0.00070
Br3 0.00411 -0.00113 0.00086
Br4 0.00010 -0.00104 0.00455
Br5 0.00047 0.00428 0.00039
Br6 -0.00803 0.00270 0.00291
Br7 0.00402 0.00209 -0.00762
Br8 -0.00241 0.00316 0.00606
Br9 0.04513 -0.02042 0.02857
Br10 0.00026 0.00043 -0.00385
Br11 0.00470 0.01518 0.01634
Br12 0.00305 -0.00023 0.00025
Br13 -0.01796 -0.00390 0.00831
Br14 -0.00043 0.00330 0.00138
Br15 0.01773 -0.00554 0.01580
Br16 0.00249 -0.00254 0.00850
Br17 -0.00022 -0.00609 -0.00400
Br18 -0.00347 0.00023 -0.00008
Br19 -0.00679 -0.00936 0.03277
Br20 -0.00368 -0.01840 -0.02279
Br21 -0.02596 0.00985 -0.02483
Br22 -0.00452 0.00175 -0.00760
Br23 -0.00191 -0.00867 -0.01352
Br24 0.00704 -0.00193 -0.00401
Sr1 -0.00245 0.00114 -0.00294
Sr2 0.00032 0.00062 -0.00001
Cs1 -0.00259 -0.00225 0.00125
Cs2 0.00004 0.00160 -0.00062
Cs3 0.00038 -0.00008 -0.00913
Cs4 0.00115 0.00415 -0.00026
Cs5 0.00011 -0.00219 -0.00203
Cs6 -0.00037 0.00089 0.00129
Cs7 -0.00130 -0.00347 0.00087
Cs8 -0.00121 0.00025 0.01350
Hg1 -0.01605 0.01358 -0.01244
Pb1 0.00158 0.00540 0.00657
Pb2 0.00860 0.01562 -0.01461
Pb3 -0.01525 -0.00793 0.00789

Br9 moved by 0.00005 0.01500 -0.00002
Mn1 0.00151 -0.00061 0.00259
Mn2 0.00181 -0.00083 -0.00009
Br1 0.00873 0.01038 -0.03073
Br2 -0.00038 -0.00060 0.00051
Br3 0.00231 -0.00054 -0.00080
Br4 0.00038 -0.00084 0.00446
Br5 -0.00035 0.00429 -0.00063
Br6 -0.00791 0.00340 0.00289
Br7 0.00236 0.00227 -0.00903
Br8 -0.00355 0.00290 0.00538
Br9 0.01847 -0.02400 0.01721
Br10 0.00017 0.00099 -0.00397
Br11 0.00483 0.01525 0.01619
Br12 0.00295 -0.00014 0.00042
Br13 -0.00360 -0.00252 0.00479
Br14 0.00079 0.00327 0.00368
Br15 0.02112 -0.00715 0.01844
Br16 0.00270 -0.00225 0.00891
Br17 -0.00023 -0.00605 -0.00395
Br18 -0.00303 0.00010 0.00053
Br19 -0.00673 -0.00802 0.03049
Br20 -0.00353 -0.01742 -0.02201
Br21 -0.02623 0.01016 -0.02526
Br22 -0.00497 0.00160 -0.00720
Br23 0.00071 -0.00433 -0.00696
Br24 0.00666 -0.00153 -0.00411
Sr1 -0.00249 0.00057 -0.00281
Sr2 0.00025 0.00031 -0.00095
Cs1 -0.00213 -0.00171 0.00076
Cs2 0.00264 0.00578 -0.00067
Cs3 0.00022 -0.00060 -0.00897
Cs4 0.00157 0.00476 -0.00044
Cs5 0.00024 -0.00232 -0.00196
Cs6 -0.00025 0.00087 0.00104
Cs7 -0.00130 -0.00318 0.00070
Cs8 -0.00124 -0.00008 0.01359
Hg1 -0.00763 0.00743 -0.00380
Pb1 0.00186 0.00353 0.00508
Pb2 0.00904 0.01510 -0.01382
Pb3 -0.01567 -0.00823 0.01049

Br9 moved by -0.00005 -0.01500 0.00002
Mn1 -0.00051 0.00226 -0.00191
Mn2 0.00185 0.00279 0.00121
Br1 0.00655 0.00857 -0.02783
Br2 -0.00042 -0.00186 0.00053
Br3 -0.00180 0.00255 -0.00350
Br4 0.00075 -0.00111 0.00400
Br5 0.00156 -0.00079 -0.00178
Br6 -0.00718 0.00103 0.00300
Br7 -0.00291 -0.00530 0.00419
Br8 0.00251 -0.01136 0.00196
Br9 -0.01946 0.02147 -0.01392
Br10 -0.00043 -0.00084 -0.00378
Br11 0.00501 0.01310 0.01577
Br12 0.00264 -0.00016 -0.00029
Br13 0.00439 0.00421 -0.00128
Br14 -0.00078 0.00719 0.00329
Br15 0.03139 -0.01287 0.02810
Br16 0.00298 -0.00279 0.00774
Br17 -0.00035 -0.00563 -0.00357
Br18 -0.00312 0.00039 0.00007
Br19 -0.00697 -0.00949 0.03338
Br20 -0.00334 -0.01601 -0.02036
Br21 -0.02576 0.00921 -0.02374
Br22 -0.00500 0.00184 -0.00750
Br23 -0.00049 -0.00101 -0.00767
Br24 0.00636 -0.00214 -0.00483
Sr1 -0.00218 0.00491 -0.00053
Sr2 0.00023 -0.00094 -0.00038
Cs1 -0.00066 -0.00431 -0.00073
Cs2 -0.00027 -0.00003 -0.00016
Cs3 0.00080 0.00000 -0.00805
Cs4 0.00156 0.00236 0.00010
Cs5 0.00036 -0.00065 -0.00245
Cs6 -0.00012 0.00073 0.00014
Cs7 -0.00165 -0.00337 0.00010
Cs8 -0.00147 0.00131 0.01271
Hg1 0.00715 -0.00134 0.00835
Pb1 0.00199 0.00215 0.00501
Pb2 0.01332 0.01737 -0.01713
Pb3 -0.00644 -0.02142 0.02172

Br9 moved by 0.00003 0.00535 0.01401
Mn1 -0.00044 0.00190 -0.00199
Mn2 0.00179 0.00112 0.00130
Br1 0.00662 0.00864 -0.02793
Br2 -0.00044 -0.00138 0.00033
Br3 -0.00186 0.00181 -0.00411
Br4 0.00078 -0.00050 0.00405
Br5 -0.00007 0.00098 -0.00309
Br6 -0.00758 0.00234 0.00273
Br7 -0.00286 -0.00633 0.00339
Br8 -0.00100 -0.00459 0.00210
Br9 -0.01864 0.00534 -0.02533
Br10 -0.00011 0.00014 -0.00412
Br11 0.00498 0.01358 0.01588
Br12 0.00274 0.00019 0.00023
Br13 0.00417 0.00247 -0.00218
Br14 0.00169 0.00618 0.00638
Br15 0.03092 -0.01270 0.02764
Br16 0.00295 -0.00236 0.00834
Br17 -0.00032 -0.00564 -0.00325
Br18 -0.00274 0.00047 0.00143
Br19 -0.00700 -0.00987 0.03307
Br20 -0.00331 -0.01537 -0.01962
Br21 -0.02582 0.00928 -0.02381
Br22 -0.00525 0.00188 -0.00656
Br23 0.00315 0.00249 -0.00127
Br24 0.00620 -0.00161 -0.00478
Sr1 -0.00231 0.00282 -0.00112
Sr2 0.00017 -0.00147 -0.00211
Cs1 -0.00321 -0.00190 0.00323
Cs2 0.00169 0.00362 0.00046
Cs3 0.00042 -0.00020 -0.00733
Cs4 0.00153 0.00324 0.00013
Cs5 0.00035 -0.00102 -0.00227
Cs6 -0.00011 0.00076 -0.00023
Cs7 -0.00161 -0.00314 -0.00034
Cs8 -0.00150 0.00085 0.01317
Hg1 0.00823 -0.00176 0.00920
Pb1 0.00218 0.00029 0.00295
Pb2 0.01327 0.01729 -0.01683
Pb3 -0.00757 -0.01785 0.02228

Br9 moved by -0.00003 -0.00535 -0.01401
Mn1 0.00144 -0.00024 0.00269
Mn2 0.00186 0.00084 -0.00022
Br1 0.00866 0.01031 -0.03063
Br2 -0.00036 -0.00108 0.00071
Br3 0.00237 0.00021 -0.00017
Br4 0.00034 -0.00147 0.00443
Br5 0.00125 0.00257 0.00067
Br6 -0.00751 0.00209 0.00316
Br7 0.00230 0.00333 -0.00821
Br8 0.00004 -0.00404 0.00520
Br9 0.01776 -0.00767 0.02882
Br10 -0.00015 0.00000 -0.00363
Br11 0.00487 0.01476 0.01608
Br12 0.00284 -0.00049 -0.00011
Br13 -0.00338 -0.00078 0.00569
Br14 -0.00160 0.00429 0.00068
Br15 0.02156 -0.00731 0.01888
Br16 0.00274 -0.00268 0.00830
Br17 -0.00025 -0.00603 -0.00427
Br18 -0.00341 0.00002 -0.00083
Br19 -0.00669 -0.00766 0.03078
Br20 -0.00356 -0.01808 -0.02276
Br21 -0.02617 0.01008 -0.02518
Br22 -0.00473 0.00157 -0.00814
Br23 -0.00301 -0.00796 -0.01350
Br24 0.00682 -0.00207 -0.00415
Sr1 -0.00237 0.00267 -0.00219
Sr2 0.00032 0.00081 0.00078
Cs1 0.00056 -0.00421 -0.00339
Cs2 0.00056 0.00194 -0.00128
Cs3 0.00064 -0.00035 -0.00969
Cs4 0.00155 0.00389 -0.00039
Cs5 0.00025 -0.00195 -0.00213
Cs6 -0.00027 0.00085 0.00141
Cs7 -0.00134 -0.00342 0.00114
Cs8 -0.00121 0.00039 0.01312
Hg1 -0.00874 0.00807 -0.00452
Pb1 0.00166 0.00544 0.00715
Pb2 0.00908 0.01518 -0.01412
Pb3 -0.01462 -0.01183 0.00980

Br10 moved by 0.01500 -0.00001 0.00001
Mn1 0.00059 0.00200 0.00112
Mn2 0.00633 0.00492 -0.00539
Br1 0.00799 0.00939 -0.02964
Br2 0.00036 -0.00417 -0.00400
Br3 0.00064 0.00090 -0.00187
Br4 0.00113 -0.00066 0.00375
Br5 0.00150 0.00720 -0.00012
Br6 0.00587 0.00123 0.00449
Br7 -0.00062 -0.00164 -0.00213
Br8 0.00053 -0.00116 0.00502
Br9 -0.00081 -0.00090 0.00158
Br10 -0.04429 -0.01509 0.01712
Br11 0.00581 0.01226 0.01390
Br12 0.00229 0.00100 -0.00153
Br13 0.00079 0.00123 0.00166
Br14 -0.00004 0.00600 0.00390
Br15 0.02653 -0.01018 0.02338
Br16 0.00657 -0.00220 0.00805
Br17 -0.00033 -0.00654 -0.00434
Br18 -0.00325 0.00056 -0.00015
Br19 -0.00714 -0.00893 0.03207
Br20 -0.00343 -0.01685 -0.02136
Br21 -0.02632 0.00965 -0.02473
Br22 -0.00474 0.00197 -0.00770
Br23 0.00012 -0.00264 -0.00736
Br24 0.00505 -0.00215 -0.00399
Sr1 0.01577 0.01006 -0.01314
Sr2 0.00092 -0.00087 0.00017
Cs1 -0.00137 -0.00326 0.00020
Cs2 0.00227 0.00123 -0.00111
Cs3 0.00008 0.00060 -0.00899
Cs4 0.00148 0.00316 -0.00007
Cs5 0.00169 -0.00005 -0.00044
Cs6 -0.00016 0.00074 0.00088
Cs7 -0.00156 -0.00326 0.00085
Cs8 -0.00176 0.00073 0.01225
Hg1 -0.00009 0.00182 0.00149
Pb1 0.00155 0.00228 0.00592
Pb2 0.01122 0.01791 -0.01452
Pb3 -0.01108 -0.01624 0.01476

Br10 moved by -0.01500 0.00001 -0.00001
Mn1 0.00042 -0.00035 -0.00042
Mn2 -0.00242 -0.00264 0.00602
Br1 0.00729 0.00956 -0.02892
Br2 -0.00118 0.00172 0.00503
Br3 -0.00014 0.00112 -0.00243
Br4 -0.00001 -0.00130 0.00472
Br5 -0.00034 -0.00364 -0.00229
Br6 -0.02079 0.00325 0.00133
Br7 0.00006 -0.00140 -0.00266
Br8 -0.00149 -0.00747 0.00229
Br9 -0.00003 -0.00149 0.00176
Br10 0.04484 0.01547 -0.02522
Br11 0.00403 0.01611 0.01809
Br12 0.00331 -0.00130 0.00166
Br13 -0.00004 0.00044 0.00187
Br14 0.00007 0.00445 0.00308
Br15 0.02592 -0.00982 0.02311
Br16 -0.00092 -0.00287 0.00863
Br17 -0.00024 -0.00513 -0.00317
Br18 -0.00289 -0.00008 0.00076
Br19 -0.00655 -0.00857 0.03177
Br20 -0.00345 -0.01659 -0.02102
Br21 -0.02567 0.00972 -0.02426
Br22 -0.00525 0.00146 -0.00698
Br23 0.00010 -0.00275 -0.00730
Br24 0.00800 -0.00155 -0.00489
Sr1 -0.02164 -0.00507 0.01055
Sr2 -0.00044 0.00022 -0.00150
Cs1 -0.00143 -0.00275 -0.00014
Cs2 -0.00002 0.00425 0.00027
Cs3 0.00097 -0.00113 -0.00804
Cs4 0.00165 0.00395 -0.00030
Cs5 -0.00109 -0.00290 -0.00391
Cs6 -0.00022 0.00087 0.00030
Cs7 -0.00140 -0.00329 -0.00004
Cs8 -0.00096 0.00050 0.01405
Hg1 -0.00019 0.00434 0.00321
Pb1 0.00228 0.00343 0.00416
Pb2 0.01114 0.01456 -0.01644
Pb3 -0.01124 -0.01332 0.01725

Br10 moved by 0.00005 0.01500 -0.00002
Mn1 0.00052 0.00123 0.00004
Mn2 0.00650 0.00804 -0.00583
Br1 0.00746 0.00933 -0.02888
Br2 -0.00124 -0.00240 0.00191
Br3 0.00038 0.00116 -0.00160
Br4 0.00090 -0.00097 0.00380
Br5 0.00399 0.01117 -0.00033
Br6 -0.00493 0.00040 0.00367
Br7 -0.00041 -0.00139 -0.00199
Br8 0.00101 -0.00106 0.00477
Br9 -0.00078 -0.00029 0.00140
Br10 -0.01581 -0.02625 0.00979
Br11 0.00450 0.01334 0.01639
Br12 0.00276 0.00068 -0.00169
Br13 0.00086 0.00204 0.00144
Br14 -0.00001 0.00659 0.00394
Br15 0.02629 -0.00990 0.02338
Br16 0.00313 -0.00189 0.00673
Br17 -0.00032 -0.00605 -0.00393
Br18 -0.00368 0.00102 -0.00080
Br19 -0.00694 -0.00865 0.03213
Br20 -0.00347 -0.01691 -0.02135
Br21 -0.02586 0.00950 -0.02416
Br22 -0.00459 0.00216 -0.00796
Br23 0.00010 -0.00210 -0.00726
Br24 0.00342 0.00097 -0.01038
Sr1 0.00352 0.00721 -0.00558
Sr2 0.00069 -0.00135 0.00079
Cs1 -0.00141 -0.00369 0.00031
Cs2 0.00016 0.00585 -0.00036
Cs3 0.00119 -0.00139 -0.00858
Cs4 0.00151 0.00289 0.00012
Cs5 0.00132 0.00059 -0.00041
Cs6 -0.00023 0.00094 0.00069
Cs7 -0.00154 -0.00319 0.00059
Cs8 -0.00168 0.00135 0.01233
Hg1 -0.00006 0.00088 0.00154
Pb1 0.00271 0.00137 0.00697
Pb2 0.01117 0.01671 -0.01617
Pb3 -0.01107 -0.01793 0.01453

Br10 moved by -0.00005 -0.01500 0.00002
Mn1 0.00049 0.00044 0.00066
Mn2 -0.00258 -0.00598 0.00656
Br1 0.00783 0.00962 -0.02969
Br2 0.00044 -0.00002 -0.00084
Br3 0.00012 0.00086 -0.00271
Br4 0.00022 -0.00101 0.00468
Br5 -0.00270 -0.00742 -0.00210
Br6 -0.01018 0.00403 0.00222
Br7 -0.00016 -0.00165 -0.00280
Br8 -0.00201 -0.00758 0.00254
Br9 -0.00007 -0.00211 0.00194
Br10 0.01517 0.02636 -0.01720
Br11 0.00536 0.01500 0.01556
Br12 0.00282 -0.00098 0.00183
Br13 -0.00012 -0.00037 0.00209
Br14 0.00004 0.00387 0.00305
Br15 0.02617 -0.01010 0.02313
Br16 0.00257 -0.00314 0.00992
Br17 -0.00026 -0.00561 -0.00359
Br18 -0.00247 -0.00054 0.00141
Br19 -0.00677 -0.00886 0.03172
Br20 -0.00341 -0.01654 -0.02103
Br21 -0.02614 0.00986 -0.02483
Br22 -0.00539 0.00127 -0.00673
Br23 0.00012 -0.00329 -0.00739
Br24 0.00958 -0.00464 0.00139
Sr1 -0.00826 -0.00170 0.00231
Sr2 -0.00021 0.00070 -0.00212
Cs1 -0.00139 -0.00232 -0.00025
Cs2 0.00220 -0.00059 -0.00050
Cs3 -0.00012 0.00088 -0.00845
Cs4 0.00163 0.00422 -0.00049
Cs5 -0.00070 -0.00355 -0.00394
Cs6 -0.00015 0.00067 0.00050
Cs7 -0.00141 -0.00337 0.00022
Cs8 -0.00103 -0.00012 0.01396
Hg1 -0.00023 0.00527 0.00316
Pb1 0.00114 0.00434 0.00312
Pb2 0.01119 0.01574 -0.01478
Pb3 -0.01125 -0.01164 0.01745

Br10 moved by 0.00003 0.00535 0.01401
Mn1 0.00040 -0.00066 -0.00121
Mn2 -0.00265 -0.00203 0.00947
Br1 0.00718 0.00964 -0.02812
Br2 -0.00344 0.00308 0.00872
Br3 0.00016 0.00118 -0.00210
Br4 0.00019 -0.00138 0.00446
Br5 0.00139 0.00238 -0.00297
Br6 -0.01042 0.00224 0.00087
Br7 -0.00013 -0.00127 -0.00239
Br8 0.00008 -0.00402 0.00270
Br9 -0.00057 -0.00096 0.00136
Br10 0.01393 0.00302 -0.03446
Br11 0.00365 0.01589 0.01823
Br12 0.00283 -0.00159 0.00147
Br13 0.00058 0.00119 0.00144
Br14 0.00004 0.00492 0.00337
Br15 0.02610 -0.00937 0.02316
Br16 0.00241 -0.00393 0.00937
Br17 -0.00026 -0.00491 -0.00250
Br18 -0.00244 -0.00056 0.00145
Br19 -0.00667 -0.00827 0.03185
Br20 -0.00343 -0.01630 -0.02059
Br21 -0.02567 0.00977 -0.02353
Br22 -0.00541 0.00126 -0.00669
Br23 0.00014 -0.00298 -0.00748
Br24 0.00973 -0.00628 0.00064
Sr1 -0.00805 0.00101 0.00412
Sr2 -0.00024 0.00066 -0.00215
Cs1 -0.00136 -0.00286 0.00011
Cs2 0.00038 0.00461 0.00095
Cs3 0.00087 -0.00076 -0.00746
Cs4 0.00163 0.00376 -0.00015
Cs5 0.00194 0.00027 0.00199
Cs6 -0.00017 0.00080 -0.00015
Cs7 -0.00141 -0.00320 -0.00038
Cs8 -0.00203 0.00010 0.01208
Hg1 -0.00014 0.00293 0.00285
Pb1 0.00111 0.00419 0.00287
Pb2 0.01105 0.01371 -0.01810
Pb3 -0.01121 -0.01529 0.01688

Br10 moved by -0.00003 -0.00535 -0.01401
Mn1 0.00061 0.00230 0.00191
Mn2 0.00660 0.00432 -0.00863
Br1 0.00810 0.00931 -0.03044
Br2 0.00274 -0.00560 -0.00788
Br3 0.00035 0.00084 -0.00219
Br4 0.00092 -0.00059 0.00402
Br5 -0.00021 0.00112 0.00053
Br6 -0.00469 0.00219 0.00502
Br7 -0.00044 -0.00178 -0.00239
Br8 -0.00104 -0.00456 0.00463
Br9 -0.00027 -0.00144 0.00198
Br10 -0.01462 -0.00321 0.02688
Br11 0.00617 0.01248 0.01376
Br12 0.00274 0.00127 -0.00134
Br13 0.00017 0.00048 0.00210
Br14 -0.00001 0.00552 0.00361
Br15 0.02636 -0.01062 0.02333
Br16 0.00329 -0.00111 0.00726
Br17 -0.00031 -0.00677 -0.00502
Br18 -0.00370 0.00104 -0.00085
Br19 -0.00703 -0.00923 0.03200
Br20 -0.00345 -0.01714 -0.02179
Br21 -0.02633 0.00960 -0.02546
Br22 -0.00456 0.00218 -0.00800
Br23 0.00007 -0.00241 -0.00718
Br24 0.00327 0.00266 -0.00960
Sr1 0.00330 0.00442 -0.00745
Sr2 0.00073 -0.00130 0.00083
Cs1 -0.00144 -0.00315 -0.00005
Cs2 0.00189 0.00086 -0.00177
Cs3 0.00019 0.00024 -0.00956
Cs4 0.00150 0.00334 -0.00021
Cs5 -0.00120 -0.00310 -0.00611
Cs6 -0.00020 0.00081 0.00133
Cs7 -0.00154 -0.00335 0.00119
Cs8 -0.00068 0.00113 0.01420
Hg1 -0.00014 0.00321 0.00183
Pb1 0.00274 0.00151 0.00722
Pb2 0.01131 0.01879 -0.01285
Pb3 -0.01112 -0.01427 0.01515

Br11 moved by 0.01500 -0.00001 0.00001
Mn1 0.00273 0.00129 0.00067
Mn2 0.00118 0.00076 0.00074
Br1 0.00910 0.00855 -0.03285
Br2 -0.00018 -0.00124 0.00046
Br3 0.00050 0.00091 -0.00199
Br4 0.00057 -0.00103 0.00429
Br5 0.00071 0.00181 -0.00118
Br6 -0.00724 0.00252 0.00394
Br7 -0.00018 -0.00148 -0.00246
Br8 -0.00048 -0.00427 0.00366
Br9 -0.00020 -0.00129 0.00177
Br10 0.00076 -0.00036 -0.00507
Br11 -0.00829 0.01359 0.01575
Br12 0.00298 -0.00148 0.00008
Br13 0.00052 0.00091 0.00169
Br14 0.00028 0.00524 0.00349
Br15 0.02878 -0.01437 0.02370
Br16 0.00377 -0.00099 0.00860
Br17 -0.00015 -0.00589 -0.00384
Br18 -0.00313 0.00028 0.00026
Br19 -0.00476 -0.00433 0.03108
Br20 -0.00359 -0.01672 -0.02117
Br21 -0.02332 0.01086 -0.02043
Br22 -0.00496 0.00172 -0.00734
Br23 0.00012 -0.00271 -0.00733
Br24 0.00643 -0.00178 -0.00454
Sr1 -0.00104 0.00245 -0.00185
Sr2 -0.00034 -0.00046 -0.00039
Cs1 -0.00140 -0.00300 0.00003
Cs2 0.00099 0.00280 -0.00052
Cs3 0.00116 -0.00020 -0.00851
Cs4 0.00181 0.00357 -0.00018
Cs5 0.00087 -0.00141 -0.00223
Cs6 -0.00047 0.00077 0.00066
Cs7 -0.00085 -0.00333 0.00039
Cs8 -0.00112 0.00060 0.01313
Hg1 -0.00029 0.00307 0.00232
Pb1 0.00200 0.00284 0.00506
Pb2 0.00967 0.01652 -0.01569
Pb3 -0.01285 -0.01469 0.01577

Br11 moved by -0.01500 0.00001 -0.00001
Mn1 -0.00173 0.00028 -0.00003
Mn2 0.00247 0.00121 0.00035
Br1 0.00620 0.01042 -0.02569
Br2 -0.00062 -0.00121 0.00058
Br3 0.00000 0.00110 -0.00231
Br4 0.00056 -0.00093 0.00418
Br5 0.00048 0.00174 -0.00124
Br6 -0.00785 0.00192 0.00194
Br7 -0.00039 -0.00156 -0.00233
Br8 -0.00048 -0.00433 0.00366
Br9 -0.00065 -0.00111 0.00157
Br10 -0.00101 0.00050 -0.00270
Br11 0.01818 0.01464 0.01615
Br12 0.00260 0.00117 0.00004
Br13 0.00023 0.00076 0.00185
Br14 -0.00025 0.00520 0.00349
Br15 0.02369 -0.00557 0.02281
Br16 0.00191 -0.00407 0.00804
Br17 -0.00043 -0.00578 -0.00367
Br18 -0.00301 0.00021 0.00035
Br19 -0.00895 -0.01314 0.03277
Br20 -0.00329 -0.01673 -0.02121
Br21 -0.02867 0.00854 -0.02852
Br22 -0.00502 0.00171 -0.00735
Br23 0.00010 -0.00268 -0.00732
Br24 0.00658 -0.00189 -0.00440
Sr1 -0.00364 0.00314 -0.00139
Sr2 0.00083 -0.00018 -0.00094
Cs1 -0.00140 -0.00302 0.00003
Cs2 0.00126 0.00273 -0.00031
Cs3 -0.00010 -0.00033 -0.00852
Cs4 0.00132 0.00354 -0.00018
Cs5 -0.00035 -0.00155 -0.00218
Cs6 0.00010 0.00084 0.00053
Cs7 -0.00210 -0.00322 0.00042
Cs8 -0.00158 0.00063 0.01316
Hg1 0.00001 0.00308 0.00237
Pb1 0.00185 0.00286 0.00503
Pb2 0.01269 0.01595 -0.01526
Pb3 -0.00947 -0.01487 0.01624

Br11 moved by 0.00005 0.01500 -0.00002
Mn1 0.00082 0.01467 0.00764
Mn2 0.00151 0.00257 -0.00102
Br1 0.00432 0.00841 -0.02470
Br2 -0.00038 -0.00069 0.00154
Br3 0.00094 0.00066 -0.00149
Br4 0.00050 -0.00117 0.00461
Br5 0.00061 0.00033 -0.00197
Br6 -0.00618 0.00127 0.00502
Br7 -0.00107 -0.00190 -0.00181
Br8 -0.00045 0.00009 0.00650
Br9 -0.00143 -0.00013 0.00062
Br10 -0.00205 -0.00074 -0.00173
Br11 0.00429 -0.04085 -0.01180
Br12 0.00076 0.00405 -0.00109
Br13 0.00158 0.00194 0.00067
Br14 -0.00006 0.00725 0.00389
Br15 0.01918 -0.00237 0.02132
Br16 0.00544 0.00024 0.00818
Br17 -0.00032 -0.00679 -0.00470
Br18 -0.00339 0.00101 -0.00028
Br19 0.00015 -0.00004 0.02879
Br20 -0.00342 -0.01539 -0.02008
Br21 -0.02204 0.00876 -0.02026
Br22 -0.00474 0.00231 -0.00783
Br23 0.00011 -0.00294 -0.00791
Br24 0.00668 -0.00209 -0.00422
Sr1 -0.00260 0.01746 0.00802
Sr2 0.00097 -0.00232 0.00128
Cs1 -0.00139 -0.00298 0.00036
Cs2 0.00110 0.00187 -0.00113
Cs3 0.00063 0.00115 -0.00800
Cs4 0.00150 0.00175 -0.00020
Cs5 0.00022 0.00143 -0.00144
Cs6 -0.00016 0.00011 -0.00019
Cs7 -0.00162 -0.00210 0.00147
Cs8 -0.00135 0.00045 0.01213
Hg1 -0.00017 0.00116 0.00200
Pb1 0.00195 0.00182 0.00492
Pb2 0.01143 0.01866 -0.01734
Pb3 -0.01179 -0.01694 0.02027

Br11 moved by -0.00005 -0.01500 0.00002
Mn1 0.00023 -0.01181 -0.00598
Mn2 0.00213 -0.00060 0.00212
Br1 0.01097 0.01052 -0.03387
Br2 -0.00041 -0.00176 -0.00049
Br3 -0.00044 0.00136 -0.00281
Br4 0.00061 -0.00080 0.00386
Br5 0.00058 0.00319 -0.00045
Br6 -0.00890 0.00318 0.00089
Br7 0.00051 -0.00114 -0.00298
Br8 -0.00051 -0.00872 0.00081
Br9 0.00058 -0.00227 0.00270
Br10 0.00179 0.00091 -0.00600
Br11 0.00549 0.06872 0.04369
Br12 0.00486 -0.00442 0.00123
Br13 -0.00082 -0.00027 0.00285
Br14 0.00009 0.00321 0.00310
Br15 0.03313 -0.01747 0.02516
Br16 0.00021 -0.00531 0.00845
Br17 -0.00026 -0.00489 -0.00283
Br18 -0.00276 -0.00052 0.00088
Br19 -0.01370 -0.01728 0.03501
Br20 -0.00345 -0.01807 -0.02230
Br21 -0.02995 0.01058 -0.02874
Br22 -0.00524 0.00113 -0.00687
Br23 0.00011 -0.00245 -0.00675
Br24 0.00634 -0.00159 -0.00471
Sr1 -0.00206 -0.01294 -0.01219
Sr2 -0.00050 0.00167 -0.00264
Cs1 -0.00141 -0.00304 -0.00030
Cs2 0.00115 0.00367 0.00033
Cs3 0.00044 -0.00165 -0.00907
Cs4 0.00164 0.00538 -0.00015
Cs5 0.00038 -0.00442 -0.00296
Cs6 -0.00022 0.00151 0.00138
Cs7 -0.00133 -0.00451 -0.00062
Cs8 -0.00136 0.00079 0.01418
Hg1 -0.00011 0.00500 0.00271
Pb1 0.00189 0.00389 0.00516
Pb2 0.01093 0.01379 -0.01360
Pb3 -0.01054 -0.01261 0.01178

Br11 moved by 0.00003 0.00535 0.01401
Mn1 0.00082 0.01182 0.00996
Mn2 0.00110 0.00236 -0.00225
Br1 0.00146 0.01040 -0.02047
Br2 -0.00034 0.00022 0.00252
Br3 0.00131 0.00035 -0.00077
Br4 0.00031 -0.00129 0.00507
Br5 0.00065 0.00031 -0.00181
Br6 -0.00538 0.00210 0.00651
Br7 -0.00146 -0.00218 -0.00098
Br8 -0.00046 0.00028 0.00670
Br9 -0.00111 -0.00062 0.00112
Br10 -0.00276 0.00017 -0.00103
Br11 0.00449 -0.03137 -0.02419
Br12 0.00151 0.00195 -0.00169
Br13 0.00114 0.00131 0.00124
Br14 -0.00003 0.00616 0.00348
Br15 0.02214 -0.00624 0.02051
Br16 0.00493 -0.00049 0.00728
Br17 -0.00032 -0.00680 -0.00456
Br18 -0.00326 0.00038 -0.00003
Br19 -0.00341 -0.00532 0.02876
Br20 -0.00341 -0.01521 -0.02030
Br21 -0.01912 0.01068 -0.01726
Br22 -0.00491 0.00199 -0.00757
Br23 0.00010 -0.00341 -0.00729
Br24 0.00680 -0.00205 -0.00364
Sr1 -0.00262 0.01700 0.01075
Sr2 0.00061 -0.00115 0.00127
Cs1 -0.00140 -0.00266 -0.00008
Cs2 0.00110 0.00180 -0.00113
Cs3 0.00067 0.00153 -0.00855
Cs4 0.00152 0.00248 0.00001
Cs5 0.00027 0.00035 0.00025
Cs6 -0.00016 -0.00021 0.00018
Cs7 -0.00154 -0.00252 0.00208
Cs8 -0.00134 -0.00002 0.01148
Hg1 -0.00016 0.00194 0.00069
Pb1 0.00193 0.00241 0.00402
Pb2 0.01176 0.01907 -0.01930
Pb3 -0.01134 -0.01548 0.01902

Br11 moved by -0.00003 -0.00535 -0.01401
Mn1 0.00024 -0.00887 -0.00855
Mn2 0.00256 -0.00042 0.00335
Br1 0.01370 0.00860 -0.03791
Br2 -0.00046 -0.00267 -0.00148
Br3 -0.00080 0.00166 -0.00353
Br4 0.00081 -0.00067 0.00339
Br5 0.00054 0.00324 -0.00059
Br6 -0.00974 0.00233 -0.00067
Br7 0.00088 -0.00087 -0.00380
Br8 -0.00050 -0.00892 0.00060
Br9 0.00027 -0.00178 0.00222
Br10 0.00253 -0.00003 -0.00673
Br11 0.00531 0.05963 0.05603
Br12 0.00407 -0.00222 0.00183
Br13 -0.00040 0.00036 0.00230
Br14 0.00006 0.00430 0.00351
Br15 0.03032 -0.01378 0.02596
Br16 0.00075 -0.00454 0.00938
Br17 -0.00026 -0.00488 -0.00298
Br18 -0.00290 0.00011 0.00062
Br19 -0.01031 -0.01223 0.03507
Br20 -0.00347 -0.01824 -0.02209
Br21 -0.03274 0.00872 -0.03161
Br22 -0.00506 0.00145 -0.00713
Br23 0.00011 -0.00199 -0.00736
Br24 0.00621 -0.00162 -0.00529
Sr1 -0.00203 -0.01275 -0.01491
Sr2 -0.00012 0.00050 -0.00260
Cs1 -0.00140 -0.00336 0.00014
Cs2 0.00114 0.00375 0.00031
Cs3 0.00039 -0.00205 -0.00852
Cs4 0.00162 0.00463 -0.00037
Cs5 0.00033 -0.00333 -0.00467
Cs6 -0.00022 0.00182 0.00101
Cs7 -0.00141 -0.00409 -0.00120
Cs8 -0.00137 0.00126 0.01483
Hg1 -0.00012 0.00424 0.00400
Pb1 0.00191 0.00329 0.00608
Pb2 0.01061 0.01344 -0.01165
Pb3 -0.01098 -0.01407 0.01297

Br12 moved by 0.01500 -0.00001 0.00001
Mn1 0.00055 0.00167 0.00100
Mn2 0.00120 0.00144 -0.00012
Br1 0.00786 0.00946 -0.02942
Br2 -0.00034 -0.00081 0.00094
Br3 0.00062 0.00103 -0.00188
Br4 0.00031 -0.00126 0.00465
Br5 0.00065 0.00124 -0.00146
Br6 -0.00593 0.00133 0.00432
Br7 -0.00062 -0.00153 -0.00221
Br8 -0.00029 -0.00292 0.00549
Br9 -0.00069 -0.00104 0.00156
Br10 -0.00065 0.00004 -0.00381
Br11 0.00512 0.01212 0.01540
Br12 -0.04685 0.01840 -0.02647
Br13 0.00061 0.00098 0.00171
Br14 0.00100 0.00230 0.00236
Br15 0.02656 -0.01025 0.02329
Br16 0.01139 -0.00153 0.00704
Br17 0.00086 -0.00359 -0.00149
Br18 0.00118 0.00021 0.00033
Br19 -0.00715 -0.00891 0.03197
Br20 -0.00347 -0.01694 -0.02136
Br21 -0.02623 0.00970 -0.02466
Br22 -0.00576 0.00073 -0.00591
Br23 0.00007 -0.00254 -0.00721
Br24 0.00663 -0.00205 -0.00415
Sr1 0.00380 -0.00480 0.00847
Sr2 0.02609 -0.00927 0.01245
Cs1 -0.00148 -0.00307 -0.00029
Cs2 0.00086 0.00275 0.00035
Cs3 0.00059 -0.00006 -0.00870
Cs4 0.00268 0.00499 0.00048
Cs5 0.00000 -0.00221 -0.00189
Cs6 -0.00026 0.00113 0.00051
Cs7 -0.00039 -0.00446 -0.00072
Cs8 -0.00130 0.00071 0.01291
Hg1 -0.00012 0.00213 0.00181
Pb1 0.00284 0.00345 0.00422
Pb2 0.01126 0.01498 -0.01642
Pb3 -0.01110 -0.01353 0.01694

Br12 moved by -0.01500 0.00001 -0.00001
Mn1 0.00046 0.00000 -0.00029
Mn2 0.00246 0.00053 0.00120
Br1 0.00742 0.00949 -0.02914
Br2 -0.00046 -0.00164 0.00010
Br3 -0.00011 0.00099 -0.00241
Br4 0.00081 -0.00070 0.00382
Br5 0.00054 0.00230 -0.00096
Br6 -0.00917 0.00310 0.00157
Br7 0.00005 -0.00151 -0.00258
Br8 -0.00067 -0.00568 0.00183
Br9 -0.00016 -0.00136 0.00178
Br10 0.00039 0.00010 -0.00393
Br11 0.00474 0.01623 0.01657
Br12 0.05104 -0.01833 0.02604
Br13 0.00014 0.00069 0.00183
Br14 -0.00097 0.00812 0.00461
Br15 0.02590 -0.00975 0.02321
Br16 -0.00571 -0.00348 0.00955
Br17 -0.00143 -0.00806 -0.00600
Br18 -0.00729 0.00023 0.00033
Br19 -0.00655 -0.00859 0.03187
Br20 -0.00340 -0.01651 -0.02102
Br21 -0.02576 0.00966 -0.02434
Br22 -0.00424 0.00271 -0.00878
Br23 0.00015 -0.00284 -0.00744
Br24 0.00640 -0.00163 -0.00477
Sr1 -0.00857 0.01053 -0.01213
Sr2 -0.02415 0.00805 -0.01294
Cs1 -0.00132 -0.00295 0.00035
Cs2 0.00139 0.00278 -0.00118
Cs3 0.00048 -0.00047 -0.00833
Cs4 0.00045 0.00207 -0.00084
Cs5 0.00060 -0.00075 -0.00251
Cs6 -0.00011 0.00048 0.00068
Cs7 -0.00257 -0.00208 0.00158
Cs8 -0.00141 0.00052 0.01339
Hg1 -0.00016 0.00402 0.00288
Pb1 0.00101 0.00226 0.00586
Pb2 0.01110 0.01749 -0.01453
Pb3 -0.01122 -0.01603 0.01508

Br12 moved by 0.00005 0.01500 -0.00002
Mn1 0.00043 -0.00155 -0.00044
Mn2 0.00196 -0.00031 0.00191
Br1 0.00744 0.00975 -0.02903
Br2 -0.00040 -0.00130 0.00026
Br3 0.00042 0.00083 -0.00166
Br4 0.00097 -0.00048 0.00351
Br5 0.00057 0.00289 -0.00082
Br6 -0.00899 0.00322 0.00136
Br7 -0.00041 -0.00171 -0.00199
Br8 -0.00006 -0.00534 0.00434
Br9 -0.00035 -0.00119 0.00202
Br10 0.00102 0.00090 -0.00573
Br11 0.00358 0.01845 0.01660
Br12 0.02119 -0.02591 0.01720
Br13 0.00039 0.00091 0.00224
Br14 -0.00170 0.00837 0.00451
Br15 0.02582 -0.00881 0.02299
Br16 0.00191 -0.00428 0.00878
Br17 0.00059 -0.00633 -0.00281
Br18 -0.00317 0.00094 -0.00167
Br19 -0.00655 -0.00781 0.03164
Br20 -0.00342 -0.01604 -0.02126
Br21 -0.02582 0.00998 -0.02422
Br22 -0.00489 0.00250 -0.00927
Br23 0.00012 -0.00300 -0.00746
Br24 0.00604 -0.00129 -0.00523
Sr1 -0.01009 0.01354 -0.01383
Sr2 -0.00680 0.00465 -0.00434
Cs1 -0.00135 -0.00279 0.00016
Cs2 0.00138 0.00350 -0.00104
Cs3 0.00050 -0.00090 -0.00824
Cs4 0.00291 0.00744 0.00016
Cs5 -0.00055 -0.00294 -0.00220
Cs6 -0.00014 0.00009 0.00088
Cs7 -0.00241 -0.00112 0.00188
Cs8 -0.00137 0.00060 0.01331
Hg1 -0.00017 0.00372 0.00173
Pb1 0.00151 0.00177 0.00691
Pb2 0.01122 0.01627 -0.01606
Pb3 -0.01128 -0.01722 0.01488

Br12 moved by -0.00005 -0.01500 0.00002
Mn1 0.00058 0.00321 0.00112
Mn2 0.00169 0.00228 -0.00082
Br1 0.00784 0.00920 -0.02953
Br2 -0.00040 -0.00116 0.00078
Br3 0.00009 0.00118 -0.00263
Br4 0.00015 -0.00149 0.00495
Br5 0.00062 0.00064 -0.00160
Br6 -0.00611 0.00121 0.00452
Br7 -0.00016 -0.00133 -0.00279
Br8 -0.00090 -0.00324 0.00300
Br9 -0.00050 -0.00120 0.00131
Br10 -0.00128 -0.00075 -0.00202
Br11 0.00623 0.00997 0.01536
Br12 -0.01518 0.02569 -0.01669
Br13 0.00036 0.00077 0.00129
Br14 0.00177 0.00205 0.00247
Br15 0.02663 -0.01119 0.02351
Br16 0.00377 -0.00077 0.00787
Br17 -0.00116 -0.00536 -0.00472
Br18 -0.00300 -0.00044 0.00226
Br19 -0.00715 -0.00970 0.03220
Br20 -0.00346 -0.01740 -0.02111
Br21 -0.02616 0.00939 -0.02477
Br22 -0.00507 0.00094 -0.00541
Br23 0.00009 -0.00239 -0.00719
Br24 0.00697 -0.00238 -0.00371
Sr1 0.00514 -0.00793 0.01007
Sr2 0.00733 -0.00523 0.00303
Cs1 -0.00145 -0.00324 -0.00010
Cs2 0.00086 0.00203 0.00021
Cs3 0.00056 0.00036 -0.00878
Cs4 0.00008 -0.00063 -0.00057
Cs5 0.00114 -0.00003 -0.00221
Cs6 -0.00024 0.00152 0.00030
Cs7 -0.00058 -0.00542 -0.00101
Cs8 -0.00134 0.00064 0.01299
Hg1 -0.00012 0.00242 0.00296
Pb1 0.00234 0.00392 0.00319
Pb2 0.01114 0.01622 -0.01488
Pb3 -0.01104 -0.01234 0.01714

Br12 moved by 0.00003 0.00535 0.01401
Mn1 0.00052 0.00048 0.00100
Mn2 0.00169 0.00173 -0.00110
Br1 0.00756 0.00990 -0.02930
Br2 -0.00037 -0.00052 0.00141
Br3 0.00067 0.00113 -0.00091
Br4 0.00016 -0.00145 0.00496
Br5 0.00059 0.00151 -0.00117
Br6 -0.00620 0.00125 0.00440
Br7 -0.00062 -0.00149 -0.00134
Br8 0.00087 -0.00208 0.00766
Br9 -0.00057 -0.00087 0.00184
Br10 -0.00121 -0.00127 -0.00250
Br11 0.00447 0.01460 0.01485
Br12 -0.01505 0.00636 -0.02944
Br13 0.00056 0.00116 0.00191
Br14 -0.00078 0.00581 0.00265
Br15 0.02604 -0.00960 0.02293
Br16 0.00368 -0.00272 0.00668
Br17 0.00151 -0.00366 -0.00134
Br18 -0.00298 -0.00135 0.00163
Br19 -0.00670 -0.00845 0.03162
Br20 -0.00345 -0.01688 -0.02145
Br21 -0.02600 0.00997 -0.02455
Br22 -0.00507 0.00015 -0.00587
Br23 0.00008 -0.00263 -0.00678
Br24 0.00696 -0.00232 -0.00369
Sr1 0.00483 -0.00477 0.01136
Sr2 0.00766 -0.00210 0.00538
Cs1 -0.00145 -0.00303 -0.00071
Cs2 0.00194 0.00227 -0.00179
Cs3 0.00054 -0.00013 -0.00860
Cs4 0.00241 0.00551 0.00122
Cs5 0.00004 -0.00180 -0.00126
Cs6 -0.00023 0.00101 0.00077
Cs7 -0.00307 -0.00122 0.00446
Cs8 -0.00133 0.00065 0.01247
Hg1 -0.00014 0.00147 0.00033
Pb1 0.00237 0.00418 0.00342
Pb2 0.01134 0.01445 -0.01744
Pb3 -0.01118 -0.01525 0.01629

Br12 moved by -0.00003 -0.00535 -0.01401
Mn1 0.00049 0.00118 -0.00029
Mn2 0.00196 0.00023 0.00219
Br1 0.00772 0.00906 -0.02926
Br2 -0.00043 -0.00193 -0.00037
Br3 -0.00018 0.00088 -0.00339
Br4 0.00097 -0.00051 0.00351
Br5 0.00060 0.00203 -0.00124
Br6 -0.00889 0.00319 0.00148
Br7 0.00005 -0.00156 -0.00344
Br8 -0.00187 -0.00654 -0.00041
Br9 -0.00027 -0.00153 0.00150
Br10 0.00095 0.00142 -0.00525
Br11 0.00538 0.01375 0.01711
Br12 0.02102 -0.00703 0.02956
Br13 0.00019 0.00051 0.00163
Br14 0.00081 0.00465 0.00435
Br15 0.02642 -0.01039 0.02357
Br16 0.00200 -0.00232 0.00997
Br17 -0.00205 -0.00799 -0.00615
Br18 -0.00318 0.00183 -0.00103
Br19 -0.00700 -0.00906 0.03223
Br20 -0.00342 -0.01656 -0.02093
Br21 -0.02600 0.00940 -0.02445
Br22 -0.00490 0.00328 -0.00881
Br23 0.00013 -0.00276 -0.00787
Br24 0.00606 -0.00135 -0.00524
Sr1 -0.00975 0.01059 -0.01490
Sr2 -0.00712 0.00140 -0.00675
Cs1 -0.00135 -0.00298 0.00077
Cs2 0.00030 0.00326 0.00095
Cs3 0.00053 -0.00040 -0.00843
Cs4 0.00069 0.00153 -0.00157
Cs5 0.00056 -0.00116 -0.00314
Cs6 -0.00015 0.00060 0.00042
Cs7 -0.00002 -0.00517 -0.00337
Cs8 -0.00138 0.00058 0.01382
Hg1 -0.00014 0.00470 0.00435
Pb1 0.00149 0.00151 0.00668
Pb2 0.01103 0.01801 -0.01351
Pb3 -0.01114 -0.01432 0.01571

Br13 moved by 0.01500 -0.00001 0.00001
Mn1 -0.00071 -0.00074 0.00368
Mn2 0.00177 -0.00020 -0.00030
Br1 0.00783 0.00971 -0.02972
Br2 -0.00041 -0.00098 0.00064
Br3 -0.00407 0.00357 -0.00592
Br4 0.00011 -0.00108 0.00463
Br5 0.00083 0.00444 0.00051
Br6 -0.00797 0.00262 0.00291
Br7 -0.00318 -0.00343 0.00027
Br8 0.00101 0.00198 0.00544
Br9 0.01789 -0.00526 0.00723
Br10 0.00029 0.00056 -0.00385
Br11 0.00507 0.01537 0.01635
Br12 0.00303 -0.00013 0.00026
Br13 -0.04352 -0.01837 0.02785
Br14 0.00062 0.00300 0.00138
Br15 0.02603 -0.00993 0.02300
Br16 0.00259 -0.00252 0.00851
Br17 -0.00033 -0.00602 -0.00404
Br18 -0.00342 0.00026 0.00001
Br19 0.00220 -0.00439 0.02492
Br20 -0.00335 -0.01837 -0.02277
Br21 -0.02727 0.01056 -0.02600
Br22 -0.00455 0.00167 -0.00768
Br23 0.00154 -0.00773 -0.01299
Br24 0.00695 -0.00194 -0.00415
Sr1 -0.00221 0.00123 -0.00288
Sr2 0.00028 0.00061 0.00004
Cs1 -0.00108 -0.00272 -0.00003
Cs2 0.00126 0.00295 -0.00070
Cs3 0.00155 -0.00164 -0.00930
Cs4 0.00293 0.00496 0.00146
Cs5 0.00039 -0.00222 -0.00202
Cs6 -0.00012 0.00088 0.00127
Cs7 -0.00159 -0.00355 0.00080
Cs8 -0.00144 0.00035 0.01351
Hg1 0.00950 0.01242 -0.01036
Pb1 0.00200 0.00530 0.00646
Pb2 0.01296 0.01525 -0.01409
Pb3 -0.00335 -0.00647 0.00563

Br13 moved by -0.01500 0.00001 -0.00001
Mn1 0.00175 0.00243 -0.00303
Mn2 0.00187 0.00217 0.00140
Br1 0.00744 0.00924 -0.02883
Br2 -0.00039 -0.00148 0.00041
Br3 0.00457 -0.00158 0.00165
Br4 0.00101 -0.00088 0.00384
Br5 0.00036 -0.00093 -0.00296
Br6 -0.00712 0.00182 0.00297
Br7 0.00255 0.00036 -0.00501
Br8 -0.00198 -0.01049 0.00192
Br9 -0.01853 0.00283 -0.00386
Br10 -0.00054 -0.00042 -0.00390
Br11 0.00478 0.01297 0.01561
Br12 0.00256 -0.00017 -0.00013
Br13 0.04437 0.02011 -0.02432
Br14 -0.00059 0.00749 0.00564
Br15 0.02648 -0.01006 0.02350
Br16 0.00310 -0.00252 0.00813
Br17 -0.00025 -0.00565 -0.00348
Br18 -0.00273 0.00023 0.00059
Br19 -0.01604 -0.01318 0.03902
Br20 -0.00353 -0.01507 -0.01960
Br21 -0.02471 0.00880 -0.02298
Br22 -0.00543 0.00177 -0.00702
Br23 -0.00133 0.00227 -0.00173
Br24 0.00607 -0.00173 -0.00478
Sr1 -0.00246 0.00425 -0.00045
Sr2 0.00020 -0.00126 -0.00138
Cs1 -0.00176 -0.00332 0.00004
Cs2 0.00096 0.00263 -0.00012
Cs3 -0.00044 0.00103 -0.00773
Cs4 0.00026 0.00219 -0.00172
Cs5 0.00020 -0.00075 -0.00239
Cs6 -0.00026 0.00073 -0.00009
Cs7 -0.00136 -0.00302 -0.00001
Cs8 -0.00127 0.00089 0.01278
Hg1 -0.00921 -0.00573 0.01427
Pb1 0.00185 0.00040 0.00363
Pb2 0.00940 0.01724 -0.01689
Pb3 -0.01975 -0.02358 0.02699

Br13 moved by 0.00005 0.01500 -0.00002
Mn1 0.00003 -0.00064 0.00306
Mn2 0.00184 -0.00079 -0.00018
Br1 0.00794 0.00992 -0.03000
Br2 -0.00040 -0.00054 0.00064
Br3 -0.00343 0.00479 -0.00891
Br4 0.00035 -0.00088 0.00458
Br5 0.00161 0.00419 -0.00054
Br6 -0.00776 0.00312 0.00290
Br7 -0.00210 -0.00307 -0.00085
Br8 0.00232 0.00304 0.00515
Br9 0.00433 -0.00459 0.00471
Br10 0.00027 0.00128 -0.00396
Br11 0.00500 0.01529 0.01607
Br12 0.00294 -0.00008 0.00039
Br13 -0.01914 -0.02145 0.01745
Br14 -0.00085 0.00318 0.00363
Br15 0.02671 -0.00943 0.02195
Br16 0.00272 -0.00225 0.00871
Br17 -0.00035 -0.00603 -0.00402
Br18 -0.00305 0.00009 0.00047
Br19 -0.00157 -0.00609 0.02736
Br20 -0.00341 -0.01747 -0.02201
Br21 -0.02727 0.01058 -0.02598
Br22 -0.00500 0.00162 -0.00716
Br23 -0.00036 -0.00470 -0.00730
Br24 0.00666 -0.00160 -0.00392
Sr1 -0.00224 0.00047 -0.00278
Sr2 0.00020 0.00022 -0.00084
Cs1 -0.00134 -0.00199 -0.00017
Cs2 0.00126 0.00264 -0.00059
Cs3 -0.00063 0.00222 -0.00907
Cs4 0.00226 0.00514 0.00064
Cs5 0.00033 -0.00231 -0.00190
Cs6 -0.00019 0.00088 0.00101
Cs7 -0.00162 -0.00326 0.00070
Cs8 -0.00146 -0.00002 0.01357
Hg1 0.00730 0.00857 -0.00519
Pb1 0.00193 0.00377 0.00499
Pb2 0.01316 0.01473 -0.01353
Pb3 -0.00689 -0.00853 0.01094

Br13 moved by -0.00005 -0.01500 0.00002
Mn1 0.00098 0.00230 -0.00237
Mn2 0.00181 0.00276 0.00129
Br1 0.00734 0.00904 -0.02856
Br2 -0.00040 -0.00191 0.00040
Br3 0.00391 -0.00275 0.00455
Br4 0.00078 -0.00108 0.00388
Br5 -0.00046 -0.00069 -0.00188
Br6 -0.00733 0.00132 0.00299
Br7 0.00152 0.00002 -0.00393
Br8 -0.00321 -0.01149 0.00219
Br9 -0.00519 0.00219 -0.00138
Br10 -0.00053 -0.00114 -0.00379
Br11 0.00484 0.01306 0.01589
Br12 0.00265 -0.00022 -0.00025
Br13 0.01976 0.02321 -0.01381
Br14 0.00091 0.00728 0.00335
Br15 0.02573 -0.01057 0.02456
Br16 0.00296 -0.00280 0.00793
Br17 -0.00022 -0.00565 -0.00350
Br18 -0.00310 0.00040 0.00013
Br19 -0.01216 -0.01144 0.03651
Br20 -0.00347 -0.01596 -0.02036
Br21 -0.02472 0.00879 -0.02301
Br22 -0.00497 0.00182 -0.00753
Br23 0.00057 -0.00066 -0.00733
Br24 0.00635 -0.00208 -0.00502
Sr1 -0.00243 0.00501 -0.00056
Sr2 0.00029 -0.00085 -0.00050
Cs1 -0.00147 -0.00403 0.00022
Cs2 0.00094 0.00298 -0.00023
Cs3 0.00181 -0.00297 -0.00795
Cs4 0.00089 0.00197 -0.00097
Cs5 0.00026 -0.00066 -0.00251
Cs6 -0.00018 0.00072 0.00018
Cs7 -0.00133 -0.00329 0.00010
Cs8 -0.00125 0.00125 0.01273
Hg1 -0.00732 -0.00243 0.00963
Pb1 0.00192 0.00191 0.00511
Pb2 0.00920 0.01775 -0.01741
Pb3 -0.01563 -0.02109 0.02121

Br13 moved by 0.00003 0.00535 0.01401
Mn1 0.00086 0.00208 -0.00229
Mn2 0.00192 0.00116 0.00121
Br1 0.00739 0.00908 -0.02863
Br2 -0.00037 -0.00144 0.00035
Br3 0.00383 -0.00378 0.00371
Br4 0.00084 -0.00061 0.00404
Br5 0.00137 0.00106 -0.00306
Br6 -0.00752 0.00222 0.00274
Br7 0.00159 -0.00050 -0.00439
Br8 -0.00018 -0.00501 0.00207
Br9 -0.00478 0.00045 -0.00226
Br10 -0.00008 0.00020 -0.00412
Br11 0.00487 0.01356 0.01587
Br12 0.00279 0.00032 0.00014
Br13 0.01771 0.00728 -0.02620
Br14 -0.00161 0.00618 0.00584
Br15 0.02578 -0.01098 0.02434
Br16 0.00293 -0.00231 0.00829
Br17 -0.00024 -0.00556 -0.00322
Br18 -0.00280 0.00034 0.00129
Br19 -0.01159 -0.01144 0.03589
Br20 -0.00348 -0.01545 -0.01956
Br21 -0.02479 0.00886 -0.02310
Br22 -0.00534 0.00202 -0.00627
Br23 -0.00271 0.00248 -0.00061
Br24 0.00631 -0.00165 -0.00464
Sr1 -0.00241 0.00283 -0.00098
Sr2 0.00015 -0.00148 -0.00210
Cs1 -0.00121 -0.00306 0.00063
Cs2 0.00117 0.00275 0.00056
Cs3 0.00008 0.00084 -0.00728
Cs4 0.00353 0.00433 0.00337
Cs5 0.00029 -0.00104 -0.00226
Cs6 -0.00019 0.00080 -0.00023
Cs7 -0.00134 -0.00312 -0.00029
Cs8 -0.00124 0.00079 0.01310
Hg1 -0.00810 -0.00277 0.01042
Pb1 0.00169 0.00025 0.00282
Pb2 0.00920 0.01747 -0.01724
Pb3 -0.01421 -0.01713 0.02204

Br13 moved by -0.00003 -0.00535 -0.01401
Mn1 0.00016 -0.00042 0.00299
Mn2 0.00173 0.00080 -0.00012
Br1 0.00789 0.00987 -0.02993
Br2 -0.00042 -0.00101 0.00070
Br3 -0.00335 0.00585 -0.00805
Br4 0.00028 -0.00136 0.00443
Br5 -0.00017 0.00248 0.00063
Br6 -0.00757 0.00222 0.00315
Br7 -0.00217 -0.00254 -0.00037
Br8 -0.00078 -0.00362 0.00524
Br9 0.00391 -0.00283 0.00559
Br10 -0.00017 -0.00006 -0.00363
Br11 0.00497 0.01479 0.01609
Br12 0.00280 -0.00061 -0.00002
Br13 -0.01719 -0.00575 0.02976
Br14 0.00158 0.00428 0.00121
Br15 0.02667 -0.00903 0.02217
Br16 0.00276 -0.00273 0.00834
Br17 -0.00033 -0.00611 -0.00430
Br18 -0.00334 0.00015 -0.00069
Br19 -0.00213 -0.00608 0.02797
Br20 -0.00340 -0.01800 -0.02282
Br21 -0.02720 0.01051 -0.02590
Br22 -0.00464 0.00142 -0.00843
Br23 0.00301 -0.00795 -0.01419
Br24 0.00671 -0.00203 -0.00428
Sr1 -0.00226 0.00266 -0.00233
Sr2 0.00033 0.00082 0.00077
Cs1 -0.00165 -0.00300 -0.00067
Cs2 0.00107 0.00281 -0.00137
Cs3 0.00101 -0.00140 -0.00974
Cs4 -0.00025 0.00286 -0.00349
Cs5 0.00031 -0.00194 -0.00215
Cs6 -0.00019 0.00082 0.00142
Cs7 -0.00161 -0.00346 0.00109
Cs8 -0.00147 0.00045 0.01319
Hg1 0.00809 0.00916 -0.00581
Pb1 0.00216 0.00548 0.00728
Pb2 0.01317 0.01499 -0.01372
Pb3 -0.00821 -0.01250 0.01001

Br14 moved by 0.01500 -0.00001 0.00001
Mn1 -0.00016 0.00082 0.00042
Mn2 0.00185 0.00100 0.00054
Br1 0.00763 0.00947 -0.02922
Br2 -0.00040 -0.00124 0.00053
Br3 0.00019 0.00107 -0.00222
Br4 0.00057 -0.00097 0.00422
Br5 0.00069 0.00174 -0.00125
Br6 -0.00749 0.00220 0.00293
Br7 -0.00033 -0.00159 -0.00232
Br8 -0.00036 -0.00430 0.00371
Br9 0.00001 -0.00042 0.00312
Br10 -0.00018 0.00005 -0.00384
Br11 0.00519 0.01410 0.01596
Br12 0.00378 -0.00187 -0.00012
Br13 0.00098 -0.00005 0.00038
Br14 -0.00723 0.00547 0.00328
Br15 0.02668 -0.01173 0.02292
Br16 0.00304 -0.00129 0.00825
Br17 -0.00027 -0.00581 -0.00373
Br18 -0.00182 0.00097 0.00196
Br19 -0.00641 -0.00726 0.03246
Br20 -0.00329 -0.01675 -0.02124
Br21 -0.02604 0.00971 -0.02456
Br22 -0.00474 0.00132 -0.00867
Br23 0.00031 -0.00267 -0.00727
Br24 0.00665 -0.00189 -0.00436
Sr1 -0.00294 0.00291 -0.00196
Sr2 0.00090 0.00011 -0.00040
Cs1 -0.00122 -0.00299 0.00005
Cs2 0.00171 0.00280 -0.00037
Cs3 0.00037 -0.00026 -0.00856
Cs4 0.00208 0.00349 -0.00004
Cs5 0.00049 -0.00151 -0.00221
Cs6 0.00043 0.00074 0.00061
Cs7 -0.00162 -0.00334 0.00051
Cs8 -0.00136 0.00063 0.01315
Hg1 -0.00073 0.00300 0.00234
Pb1 0.00106 0.00319 0.00473
Pb2 0.01129 0.01624 -0.01548
Pb3 -0.00924 -0.01509 0.01575

Br14 moved by -0.01500 0.00001 -0.00001
Mn1 0.00117 0.00084 0.00028
Mn2 0.00180 0.00095 0.00054
Br1 0.00765 0.00949 -0.02934
Br2 -0.00040 -0.00122 0.00052
Br3 0.00032 0.00095 -0.00208
Br4 0.00055 -0.00100 0.00426
Br5 0.00049 0.00186 -0.00113
Br6 -0.00761 0.00224 0.00295
Br7 -0.00024 -0.00145 -0.00246
Br8 -0.00061 -0.00431 0.00360
Br9 -0.00086 -0.00199 0.00019
Br10 -0.00007 0.00010 -0.00392
Br11 0.00466 0.01426 0.01601
Br12 0.00180 0.00160 0.00025
Br13 -0.00023 0.00171 0.00312
Br14 0.00734 0.00501 0.00373
Br15 0.02578 -0.00829 0.02357
Br16 0.00264 -0.00375 0.00839
Br17 -0.00030 -0.00587 -0.00379
Br18 -0.00431 -0.00047 -0.00133
Br19 -0.00729 -0.01028 0.03138
Br20 -0.00358 -0.01669 -0.02114
Br21 -0.02595 0.00966 -0.02443
Br22 -0.00524 0.00212 -0.00602
Br23 -0.00009 -0.00272 -0.00738
Br24 0.00637 -0.00179 -0.00456
Sr1 -0.00173 0.00257 -0.00136
Sr2 -0.00042 -0.00094 -0.00104
Cs1 -0.00158 -0.00302 0.00001
Cs2 0.00053 0.00273 -0.00046
Cs3 0.00070 -0.00027 -0.00847
Cs4 0.00100 0.00361 -0.00034
Cs5 0.00010 -0.00146 -0.00219
Cs6 -0.00081 0.00087 0.00057
Cs7 -0.00133 -0.00322 0.00030
Cs8 -0.00135 0.00060 0.01315
Hg1 0.00045 0.00315 0.00235
Pb1 0.00279 0.00251 0.00535
Pb2 0.01107 0.01624 -0.01547
Pb3 -0.01310 -0.01433 0.01637

Br14 moved by 0.00005 0.01500 -0.00002
Mn1 0.00084 -0.00077 0.00262
Mn2 0.00164 -0.00286 -0.00183
Br1 0.00792 0.01005 -0.02979
Br2 -0.00038 -0.00017 0.00087
Br3 0.00050 0.00080 -0.00186
Br4 -0.00057 -0.00139 0.00559
Br5 0.00064 0.01295 0.00667
Br6 -0.00839 0.00342 0.00230
Br7 -0.00047 -0.00170 -0.00203
Br8 -0.00044 -0.00571 0.00254
Br9 0.00151 -0.00314 0.00344
Br10 0.00065 0.00143 -0.00471
Br11 0.00494 0.01619 0.01621
Br12 -0.00013 0.00303 -0.00052
Br13 -0.00186 -0.00119 0.00357
Br14 0.00016 -0.05756 -0.03441
Br15 0.02375 -0.00720 0.02176
Br16 0.00498 0.00161 0.00677
Br17 -0.00022 -0.00143 -0.00087
Br18 -0.00043 -0.00071 0.00332
Br19 -0.00443 -0.00656 0.03082
Br20 -0.00349 -0.01764 -0.02191
Br21 -0.02631 0.01022 -0.02496
Br22 -0.00694 0.00052 -0.00435
Br23 0.00009 -0.00203 -0.00617
Br24 0.00766 -0.00209 -0.00311
Sr1 -0.00311 0.00055 0.00100
Sr2 0.00052 0.02265 0.01299
Cs1 -0.00146 -0.00275 -0.00134
Cs2 0.00129 0.00303 0.00156
Cs3 0.00057 -0.00068 -0.00904
Cs4 0.00165 0.00646 0.00064
Cs5 0.00039 -0.00340 -0.00162
Cs6 -0.00031 0.00252 0.00040
Cs7 -0.00145 -0.00415 -0.00033
Cs8 -0.00135 0.00044 0.01324
Hg1 -0.00025 0.00468 0.00058
Pb1 0.00262 0.00535 0.00203
Pb2 0.01119 0.01401 -0.01651
Pb3 -0.01142 0.00322 0.02642

Br14 moved by -0.00005 -0.01500 0.00002
Mn1 0.00017 0.00241 -0.00193
Mn2 0.00201 0.00486 0.00295
Br1 0.00736 0.00891 -0.02877
Br2 -0.00041 -0.00227 0.00017
Br3 0.00000 0.00122 -0.00243
Br4 0.00170 -0.00057 0.00286
Br5 0.00055 -0.00955 -0.00918
Br6 -0.00670 0.00101 0.00358
Br7 -0.00011 -0.00134 -0.00275
Br8 -0.00052 -0.00289 0.00478
Br9 -0.00236 0.00077 -0.00009
Br10 -0.00091 -0.00129 -0.00304
Br11 0.00491 0.01216 0.01576
Br12 0.00567 -0.00331 0.00065
Br13 0.00262 0.00289 -0.00002
Br14 -0.00018 0.06786 0.04133
Br15 0.02876 -0.01286 0.02475
Br16 0.00074 -0.00659 0.00986
Br17 -0.00035 -0.01020 -0.00661
Br18 -0.00572 0.00117 -0.00273
Br19 -0.00931 -0.01098 0.03302
Br20 -0.00338 -0.01579 -0.02047
Br21 -0.02568 0.00915 -0.02403
Br22 -0.00303 0.00289 -0.01037
Br23 0.00013 -0.00336 -0.00849
Br24 0.00535 -0.00158 -0.00584
Sr1 -0.00157 0.00494 -0.00432
Sr2 0.00000 -0.02192 -0.01326
Cs1 -0.00133 -0.00327 0.00141
Cs2 0.00096 0.00253 -0.00242
Cs3 0.00050 0.00014 -0.00799
Cs4 0.00148 0.00065 -0.00100
Cs5 0.00021 0.00043 -0.00279
Cs6 -0.00006 -0.00097 0.00086
Cs7 -0.00150 -0.00240 0.00114
Cs8 -0.00136 0.00080 0.01306
Hg1 -0.00003 0.00148 0.00410
Pb1 0.00123 0.00034 0.00809
Pb2 0.01117 0.01845 -0.01445
Pb3 -0.01089 -0.03389 0.00462

Br14 moved by 0.00003 0.00535 0.01401
Mn1 0.00068 0.00004 0.00237
Mn2 0.00166 -0.00244 -0.00262
Br1 0.00777 0.00966 -0.02955
Br2 -0.00038 -0.00062 0.00142
Br3 0.00055 0.00077 -0.00147
Br4 -0.00077 -0.00145 0.00624
Br5 0.00063 0.01306 0.00696
Br6 -0.00826 0.00313 0.00262
Br7 -0.00059 -0.00180 -0.00164
Br8 -0.00046 -0.00553 0.00290
Br9 0.00222 -0.00172 0.00504
Br10 0.00053 0.00096 -0.00444
Br11 0.00493 0.01526 0.01591
Br12 0.00071 0.00192 -0.00137
Br13 -0.00239 0.00025 0.00465
Br14 -0.00017 -0.05254 -0.04043
Br15 0.02431 -0.00907 0.02074
Br16 0.00409 -0.00067 0.00643
Br17 -0.00021 -0.00161 -0.00101
Br18 0.00032 0.00041 0.00385
Br19 -0.00464 -0.00778 0.02965
Br20 -0.00353 -0.01771 -0.02180
Br21 -0.02622 0.00976 -0.02477
Br22 -0.00798 0.00172 -0.00226
Br23 0.00006 -0.00124 -0.00537
Br24 0.00781 -0.00225 -0.00271
Sr1 -0.00269 0.00157 0.00063
Sr2 0.00049 0.02061 0.01343
Cs1 -0.00151 -0.00315 -0.00185
Cs2 0.00122 0.00371 0.00027
Cs3 0.00056 -0.00085 -0.00885
Cs4 0.00162 0.00533 0.00220
Cs5 0.00034 -0.00274 -0.00141
Cs6 -0.00036 0.00221 0.00093
Cs7 -0.00146 -0.00420 -0.00018
Cs8 -0.00134 0.00071 0.01285
Hg1 -0.00038 0.00455 -0.00041
Pb1 0.00322 0.00514 0.00073
Pb2 0.01121 0.01477 -0.01728
Pb3 -0.01150 0.00186 0.02958

Br14 moved by -0.00003 -0.00535 -0.01401
Mn1 0.00033 0.00162 -0.00166
Mn2 0.00199 0.00445 0.00373
Br1 0.00752 0.00930 -0.02902
Br2 -0.00042 -0.00183 -0.00037
Br3 -0.00005 0.00125 -0.00282
Br4 0.00189 -0.00051 0.00222
Br5 0.00055 -0.00966 -0.00948
Br6 -0.00682 0.00130 0.00327
Br7 0.00002 -0.00124 -0.00314
Br8 -0.00051 -0.00306 0.00444
Br9 -0.00312 -0.00069 -0.00177
Br10 -0.00080 -0.00083 -0.00329
Br11 0.00491 0.01309 0.01605
Br12 0.00488 -0.00224 0.00147
Br13 0.00319 0.00142 -0.00116
Br14 0.00016 0.06303 0.04754
Br15 0.02815 -0.01090 0.02579
Br16 0.00159 -0.00440 0.01020
Br17 -0.00036 -0.01003 -0.00649
Br18 -0.00644 0.00009 -0.00324
Br19 -0.00907 -0.00971 0.03422
Br20 -0.00334 -0.01574 -0.02059
Br21 -0.02578 0.00961 -0.02423
Br22 -0.00203 0.00173 -0.01237
Br23 0.00015 -0.00415 -0.00929
Br24 0.00520 -0.00143 -0.00623
Sr1 -0.00197 0.00393 -0.00397
Sr2 0.00002 -0.01985 -0.01403
Cs1 -0.00129 -0.00287 0.00191
Cs2 0.00103 0.00186 -0.00114
Cs3 0.00051 0.00031 -0.00818
Cs4 0.00152 0.00178 -0.00255
Cs5 0.00025 -0.00023 -0.00300
Cs6 -0.00001 -0.00064 0.00032
Cs7 -0.00149 -0.00236 0.00099
Cs8 -0.00137 0.00053 0.01345
Hg1 0.00010 0.00158 0.00509
Pb1 0.00064 0.00057 0.00937
Pb2 0.01115 0.01769 -0.01368
Pb3 -0.01080 -0.03276 0.00165

Br15 moved by 0.01500 -0.00001 0.00001
Mn1 0.01238 -0.00582 0.00951
Mn2 0.00173 0.00003 -0.00021
Br1 0.00486 0.00710 -0.02548
Br2 -0.00043 -0.00106 0.00075
Br3 0.00021 0.00084 -0.00185
Br4 0.00022 -0.00096 0.00450
Br5 0.00060 0.00390 0.00021
Br6 -0.00788 0.00235 0.00278
Br7 -0.00156 -0.00274 -0.00060
Br8 -0.00024 -0.00577 0.00309
Br9 0.00808 -0.00634 0.00861
Br10 0.00018 0.00014 -0.00404
Br11 0.00747 0.00715 0.01426
Br12 0.00312 -0.00056 0.00001
Br13 0.00017 0.00132 0.00111
Br14 0.00047 0.00272 0.00240
Br15 -0.02105 0.00813 -0.00325
Br16 0.00255 -0.00279 0.00822
Br17 -0.00034 -0.00615 -0.00386
Br18 -0.00331 0.00033 0.00016
Br19 0.00968 -0.00603 0.02708
Br20 -0.00078 -0.01186 -0.01479
Br21 -0.02505 0.00935 -0.02389
Br22 -0.00472 0.00181 -0.00742
Br23 0.00033 -0.00085 -0.00583
Br24 0.00689 -0.00180 -0.00414
Sr1 -0.00221 0.00427 -0.00027
Sr2 0.00023 0.00052 -0.00007
Cs1 -0.00126 -0.00310 -0.00056
Cs2 0.00128 0.00329 -0.00056
Cs3 0.00053 -0.00057 -0.00766
Cs4 0.00168 0.00306 0.00049
Cs5 0.00186 0.00068 -0.00172
Cs6 0.00110 -0.00020 -0.00087
Cs7 -0.00158 -0.00283 -0.00002
Cs8 -0.00144 0.00079 0.01254
Hg1 -0.00286 0.00455 -0.00068
Pb1 0.00214 0.00030 0.00332
Pb2 0.01266 0.01748 -0.01724
Pb3 -0.00561 -0.02068 0.02595

Br15 moved by -0.01500 0.00001 -0.00001
Mn1 -0.01030 0.00685 -0.00791
Mn2 0.00192 0.00193 0.00131
Br1 0.01042 0.01189 -0.03315
Br2 -0.00037 -0.00140 0.00029
Br3 0.00030 0.00118 -0.00245
Br4 0.00091 -0.00101 0.00397
Br5 0.00059 -0.00037 -0.00262
Br6 -0.00722 0.00208 0.00311
Br7 0.00101 -0.00029 -0.00420
Br8 -0.00073 -0.00281 0.00424
Br9 -0.00901 0.00399 -0.00533
Br10 -0.00044 0.00001 -0.00371
Br11 0.00238 0.02113 0.01769
Br12 0.00247 0.00026 0.00011
Br13 0.00061 0.00035 0.00243
Br14 -0.00043 0.00776 0.00460
Br15 0.07275 -0.02789 0.04947
Br16 0.00314 -0.00225 0.00842
Br17 -0.00024 -0.00553 -0.00366
Br18 -0.00284 0.00015 0.00044
Br19 -0.02312 -0.01144 0.03668
Br20 -0.00609 -0.02154 -0.02753
Br21 -0.02695 0.01003 -0.02512
Br22 -0.00525 0.00163 -0.00728
Br23 -0.00011 -0.00455 -0.00884
Br24 0.00613 -0.00187 -0.00479
Sr1 -0.00247 0.00120 -0.00306
Sr2 0.00025 -0.00117 -0.00126
Cs1 -0.00154 -0.00291 0.00062
Cs2 0.00097 0.00224 -0.00026
Cs3 0.00056 0.00004 -0.00940
Cs4 0.00149 0.00409 -0.00085
Cs5 -0.00131 -0.00375 -0.00270
Cs6 -0.00152 0.00184 0.00213
Cs7 -0.00137 -0.00374 0.00083
Cs8 -0.00126 0.00044 0.01376
Hg1 0.00262 0.00158 0.00541
Pb1 0.00171 0.00541 0.00678
Pb2 0.00968 0.01497 -0.01369
Pb3 -0.01722 -0.00856 0.00551

Br15 moved by 0.00005 0.01500 -0.00002
Mn1 -0.00413 0.00578 -0.00341
Mn2 0.00186 0.00172 0.00034
Br1 0.00873 0.01254 -0.03557
Br2 -0.00036 -0.00142 0.00041
Br3 0.00000 0.00150 -0.00285
Br4 0.00050 -0.00115 0.00441
Br5 0.00125 -0.00023 -0.00131
Br6 -0.00730 0.00215 0.00330
Br7 0.00068 -0.00060 -0.00371
Br8 -0.00059 -0.00306 0.00395
Br9 -0.00489 0.00167 -0.00230
Br10 -0.00030 0.00017 -0.00324
Br11 0.00059 0.02164 0.01713
Br12 0.00255 0.00104 0.00003
Br13 0.00044 0.00141 0.00049
Br14 -0.00173 0.00810 0.00339
Br15 0.04408 -0.03535 0.03805
Br16 0.00298 -0.00163 0.00834
Br17 -0.00026 -0.00530 -0.00391
Br18 -0.00301 0.00052 0.00055
Br19 -0.00911 -0.01136 0.03410
Br20 -0.00231 -0.01780 -0.01996
Br21 -0.02642 0.00956 -0.02510
Br22 -0.00508 0.00182 -0.00723
Br23 0.00003 -0.00335 -0.00798
Br24 0.00662 -0.00199 -0.00417
Sr1 -0.00246 0.00070 -0.00299
Sr2 0.00024 -0.00206 -0.00116
Cs1 -0.00143 -0.00293 0.00040
Cs2 0.00106 0.00210 -0.00020
Cs3 0.00074 0.00070 -0.00912
Cs4 0.00155 0.00369 -0.00055
Cs5 0.00220 0.00197 -0.00235
Cs6 -0.00096 0.00217 0.00144
Cs7 -0.00139 -0.00401 0.00090
Cs8 -0.00123 0.00075 0.01346
Hg1 0.00096 0.00158 0.00466
Pb1 0.00192 0.00343 0.00495
Pb2 0.00979 0.01503 -0.01348
Pb3 -0.01574 -0.00949 0.01030

Br15 moved by -0.00005 -0.01500 0.00002
Mn1 0.00534 -0.00411 0.00424
Mn2 0.00179 0.00024 0.00076
Br1 0.00656 0.00640 -0.02293
Br2 -0.00044 -0.00103 0.00064
Br3 0.00050 0.00051 -0.00144
Br4 0.00063 -0.00082 0.00406
Br5 -0.00006 0.00376 -0.00110
Br6 -0.00779 0.00229 0.00258
Br7 -0.00125 -0.00244 -0.00107
Br8 -0.00037 -0.00554 0.00337
Br9 0.00402 -0.00405 0.00562
Br10 0.00005 -0.00003 -0.00451
Br11 0.00937 0.00655 0.01483
Br12 0.00304 -0.00134 0.00010
Br13 0.00030 0.00027 0.00303
Br14 0.00170 0.00243 0.00358
Br15 0.00842 0.01562 0.00842
Br16 0.00270 -0.00341 0.00830
Br17 -0.00032 -0.00638 -0.00361
Br18 -0.00313 -0.00003 0.00005
Br19 -0.00465 -0.00616 0.02978
Br20 -0.00458 -0.01568 -0.02244
Br21 -0.02558 0.00982 -0.02391
Br22 -0.00490 0.00162 -0.00747
Br23 0.00018 -0.00206 -0.00669
Br24 0.00640 -0.00169 -0.00476
Sr1 -0.00221 0.00478 -0.00033
Sr2 0.00024 0.00141 -0.00019
Cs1 -0.00137 -0.00310 -0.00034
Cs2 0.00119 0.00345 -0.00061
Cs3 0.00033 -0.00124 -0.00792
Cs4 0.00164 0.00352 0.00019
Cs5 -0.00176 -0.00519 -0.00207
Cs6 0.00057 -0.00055 -0.00023
Cs7 -0.00156 -0.00256 -0.00010
Cs8 -0.00148 0.00049 0.01285
Hg1 -0.00123 0.00457 0.00004
Pb1 0.00193 0.00229 0.00515
Pb2 0.01257 0.01744 -0.01747
Pb3 -0.00670 -0.02008 0.02160

Br15 moved by 0.00003 0.00535 0.01401
Mn1 0.00440 -0.00100 0.00557
Mn2 0.00176 -0.00007 -0.00095
Br1 0.00646 0.00472 -0.02323
Br2 -0.00042 -0.00109 0.00110
Br3 0.00042 0.00056 -0.00146
Br4 0.00029 -0.00085 0.00511
Br5 0.00138 0.00296 0.00062
Br6 -0.00756 0.00251 0.00318
Br7 -0.00131 -0.00251 -0.00096
Br8 -0.00038 -0.00520 0.00341
Br9 0.00496 -0.00470 0.00634
Br10 -0.00007 0.00023 -0.00377
Br11 0.00377 0.01509 0.01436
Br12 0.00274 0.00003 -0.00018
Br13 0.00016 -0.00017 0.00286
Br14 -0.00089 0.00483 0.00147
Br15 0.00803 -0.00523 -0.00483
Br16 0.00287 -0.00243 0.00809
Br17 -0.00034 -0.00608 -0.00391
Br18 -0.00318 0.00048 0.00020
Br19 -0.00468 -0.00772 0.02852
Br20 0.00075 -0.01220 -0.01443
Br21 -0.02563 0.00919 -0.02440
Br22 -0.00496 0.00224 -0.00728
Br23 0.00022 -0.00114 -0.00582
Br24 0.00685 -0.00159 -0.00348
Sr1 -0.00230 0.00279 -0.00121
Sr2 0.00025 -0.00043 -0.00008
Cs1 -0.00135 -0.00309 -0.00074
Cs2 0.00117 0.00314 -0.00050
Cs3 0.00092 -0.00075 -0.00892
Cs4 0.00143 0.00345 0.00105
Cs5 0.00128 0.00009 -0.00118
Cs6 -0.00173 0.00161 0.00344
Cs7 -0.00161 -0.00294 0.00041
Cs8 -0.00145 0.00074 0.01226
Hg1 -0.00147 0.00436 -0.00047
Pb1 0.00222 0.00025 0.00274
Pb2 0.01279 0.01777 -0.01742
Pb3 -0.00569 -0.01782 0.02451

Br15 moved by -0.00003 -0.00535 -0.01401
Mn1 -0.00319 0.00253 -0.00481
Mn2 0.00189 0.00205 0.00204
Br1 0.00883 0.01416 -0.03528
Br2 -0.00038 -0.00137 -0.00005
Br3 0.00009 0.00146 -0.00283
Br4 0.00083 -0.00112 0.00336
Br5 -0.00023 0.00057 -0.00307
Br6 -0.00753 0.00192 0.00271
Br7 0.00075 -0.00052 -0.00383
Br8 -0.00059 -0.00339 0.00391
Br9 -0.00585 0.00233 -0.00303
Br10 -0.00019 -0.00008 -0.00397
Br11 0.00606 0.01331 0.01763
Br12 0.00285 -0.00032 0.00030
Br13 0.00058 0.00185 0.00067
Br14 0.00094 0.00561 0.00552
Br15 0.04455 -0.01488 0.05108
Br16 0.00281 -0.00261 0.00855
Br17 -0.00023 -0.00559 -0.00361
Br18 -0.00297 0.00001 0.00039
Br19 -0.00908 -0.00980 0.03536
Br20 -0.00753 -0.02118 -0.02783
Br21 -0.02637 0.01019 -0.02460
Br22 -0.00501 0.00120 -0.00741
Br23 -0.00001 -0.00425 -0.00884
Br24 0.00617 -0.00209 -0.00545
Sr1 -0.00237 0.00268 -0.00213
Sr2 0.00024 -0.00022 -0.00123
Cs1 -0.00145 -0.00293 0.00081
Cs2 0.00107 0.00239 -0.00033
Cs3 0.00018 0.00021 -0.00818
Cs4 0.00171 0.00367 -0.00141
Cs5 -0.00070 -0.00309 -0.00321
Cs6 0.00122 0.00008 -0.00205
Cs7 -0.00134 -0.00362 0.00041
Cs8 -0.00125 0.00049 0.01403
Hg1 0.00121 0.00178 0.00516
Pb1 0.00164 0.00544 0.00736
Pb2 0.00957 0.01470 -0.01352
Pb3 -0.01683 -0.01158 0.00739

Br16 moved by 0.01500 -0.00001 0.00001
Mn1 0.00053 -0.00026 -0.00038
Mn2 0.00253 0.00037 0.00147
Br1 0.00743 0.00944 -0.02913
Br2 -0.00046 -0.00174 0.00010
Br3 -0.00013 0.00102 -0.00234
Br4 0.00082 -0.00066 0.00375
Br5 0.00053 0.00234 -0.00090
Br6 -0.00827 0.00328 0.00135
Br7 0.00011 -0.00153 -0.00270
Br8 0.00070 -0.00669 0.00120
Br9 -0.00007 -0.00134 0.00183
Br10 0.00363 0.00035 -0.00448
Br11 0.00586 0.01680 0.01723
Br12 0.01134 -0.00112 0.00134
Br13 0.00012 0.00071 0.00190
Br14 0.00022 0.00734 0.00402
Br15 0.02593 -0.00985 0.02323
Br16 -0.04648 -0.02182 0.03477
Br17 -0.00014 -0.00723 -0.00560
Br18 -0.00354 0.00014 0.00046
Br19 -0.00652 -0.00849 0.03187
Br20 -0.00342 -0.01654 -0.02112
Br21 -0.02571 0.00964 -0.02436
Br22 -0.00345 0.00281 -0.00894
Br23 0.00013 -0.00269 -0.00740
Br24 0.00649 -0.00171 -0.00466
Sr1 0.02264 0.01260 -0.01374
Sr2 0.00710 0.00699 -0.01174
Cs1 -0.00135 -0.00302 0.00028
Cs2 0.00250 0.00431 0.00149
Cs3 0.00045 -0.00060 -0.00837
Cs4 0.00130 0.00420 -0.00050
Cs5 0.00154 -0.00326 -0.00292
Cs6 -0.00014 0.00057 0.00071
Cs7 -0.00175 -0.00320 -0.00032
Cs8 -0.00143 0.00060 0.01350
Hg1 -0.00008 0.00426 0.00310
Pb1 0.00111 0.00240 0.00564
Pb2 0.01117 0.01729 -0.01481
Pb3 -0.01117 -0.01575 0.01517

Br16 moved by -0.01500 0.00001 -0.00001
Mn1 0.00048 0.00191 0.00108
Mn2 0.00112 0.00158 -0.00036
Br1 0.00785 0.00951 -0.02943
Br2 -0.00034 -0.00072 0.00093
Br3 0.00063 0.00099 -0.00196
Br4 0.00030 -0.00130 0.00472
Br5 0.00065 0.00121 -0.00151
Br6 -0.00684 0.00115 0.00453
Br7 -0.00068 -0.00152 -0.00208
Br8 -0.00166 -0.00194 0.00609
Br9 -0.00077 -0.00106 0.00151
Br10 -0.00385 -0.00017 -0.00332
Br11 0.00399 0.01158 0.01475
Br12 -0.00576 0.00079 -0.00115
Br13 0.00063 0.00096 0.00163
Br14 -0.00018 0.00311 0.00297
Br15 0.02652 -0.01014 0.02327
Br16 0.05080 0.01638 -0.01765
Br17 -0.00042 -0.00444 -0.00193
Br18 -0.00261 0.00036 0.00013
Br19 -0.00717 -0.00902 0.03198
Br20 -0.00346 -0.01690 -0.02126
Br21 -0.02628 0.00973 -0.02463
Br22 -0.00654 0.00063 -0.00575
Br23 0.00008 -0.00270 -0.00726
Br24 0.00653 -0.00196 -0.00428
Sr1 -0.02589 -0.00650 0.00963
Sr2 -0.00671 -0.00788 0.01078
Cs1 -0.00145 -0.00299 -0.00022
Cs2 -0.00027 0.00119 -0.00238
Cs3 0.00062 0.00006 -0.00865
Cs4 0.00185 0.00291 0.00014
Cs5 -0.00095 0.00035 -0.00148
Cs6 -0.00024 0.00104 0.00048
Cs7 -0.00119 -0.00336 0.00113
Cs8 -0.00127 0.00063 0.01280
Hg1 -0.00020 0.00190 0.00160
Pb1 0.00275 0.00330 0.00446
Pb2 0.01119 0.01519 -0.01614
Pb3 -0.01115 -0.01383 0.01684

Br16 moved by 0.00005 0.01500 -0.00002
Mn1 0.00062 -0.00104 -0.00056
Mn2 0.00242 -0.00005 0.00210
Br1 0.00742 0.00954 -0.02884
Br2 -0.00045 -0.00157 0.00028
Br3 0.00041 0.00084 -0.00174
Br4 0.00098 -0.00048 0.00349
Br5 0.00055 0.00297 -0.00097
Br6 -0.00740 0.00344 0.00020
Br7 -0.00048 -0.00167 -0.00186
Br8 -0.00135 -0.00478 0.00467
Br9 -0.00041 -0.00093 0.00174
Br10 0.00021 0.00069 -0.00562
Br11 0.00648 0.01698 0.01710
Br12 0.00379 -0.00191 0.00052
Br13 0.00038 0.00111 0.00189
Br14 0.00123 0.00930 0.00393
Br15 0.02596 -0.00911 0.02301
Br16 -0.01631 -0.02918 0.02504
Br17 -0.00078 -0.00681 -0.00295
Br18 -0.00425 0.00112 -0.00176
Br19 -0.00647 -0.00759 0.03162
Br20 -0.00343 -0.01610 -0.02103
Br21 -0.02581 0.00980 -0.02382
Br22 -0.00369 0.00279 -0.00896
Br23 0.00010 -0.00280 -0.00751
Br24 0.00604 -0.00132 -0.00526
Sr1 0.00561 0.00819 -0.00554
Sr2 0.00804 0.00947 -0.01252
Cs1 -0.00139 -0.00300 0.00017
Cs2 0.00241 0.00513 0.00180
Cs3 0.00046 -0.00097 -0.00819
Cs4 0.00236 0.00214 -0.00016
Cs5 -0.00149 0.00361 -0.00156
Cs6 -0.00016 0.00017 0.00081
Cs7 -0.00171 -0.00258 -0.00024
Cs8 -0.00143 0.00083 0.01330
Hg1 -0.00016 0.00314 0.00192
Pb1 0.00182 0.00152 0.00667
Pb2 0.01116 0.01685 -0.01632
Pb3 -0.01119 -0.01775 0.01516

Br16 moved by -0.00005 -0.01500 0.00002
Mn1 0.00039 0.00270 0.00125
Mn2 0.00123 0.00203 -0.00101
Br1 0.00786 0.00941 -0.02972
Br2 -0.00035 -0.00089 0.00076
Br3 0.00010 0.00118 -0.00256
Br4 0.00014 -0.00149 0.00498
Br5 0.00064 0.00057 -0.00145
Br6 -0.00768 0.00100 0.00565
Br7 -0.00009 -0.00137 -0.00292
Br8 0.00038 -0.00380 0.00266
Br9 -0.00044 -0.00146 0.00160
Br10 -0.00049 -0.00056 -0.00212
Br11 0.00340 0.01140 0.01487
Br12 0.00178 0.00162 -0.00040
Br13 0.00038 0.00057 0.00164
Br14 -0.00123 0.00109 0.00306
Br15 0.02650 -0.01089 0.02349
Br16 0.02235 0.02395 -0.00872
Br17 0.00021 -0.00488 -0.00458
Br18 -0.00189 -0.00063 0.00236
Br19 -0.00723 -0.00991 0.03222
Br20 -0.00345 -0.01734 -0.02134
Br21 -0.02618 0.00957 -0.02517
Br22 -0.00628 0.00065 -0.00573
Br23 0.00011 -0.00258 -0.00715
Br24 0.00698 -0.00236 -0.00367
Sr1 -0.01019 -0.00277 0.00217
Sr2 -0.00780 -0.01020 0.01159
Cs1 -0.00141 -0.00302 -0.00011
Cs2 -0.00021 0.00039 -0.00270
Cs3 0.00061 0.00044 -0.00883
Cs4 0.00077 0.00497 -0.00019
Cs5 0.00193 -0.00624 -0.00278
Cs6 -0.00022 0.00143 0.00037
Cs7 -0.00123 -0.00398 0.00105
Cs8 -0.00128 0.00040 0.01299
Hg1 -0.00012 0.00300 0.00276
Pb1 0.00203 0.00418 0.00343
Pb2 0.01120 0.01563 -0.01463
Pb3 -0.01114 -0.01181 0.01687

Br16 moved by 0.00003 0.00535 0.01401
Mn1 0.00057 0.00042 0.00043
Mn2 0.00126 0.00195 -0.00087
Br1 0.00758 0.00964 -0.02903
Br2 -0.00035 -0.00062 0.00159
Br3 0.00054 0.00109 -0.00121
Br4 0.00015 -0.00146 0.00496
Br5 0.00064 0.00146 -0.00140
Br6 -0.00772 0.00022 0.00484
Br7 -0.00069 -0.00141 -0.00113
Br8 -0.00225 -0.00215 0.00619
Br9 -0.00058 -0.00056 0.00151
Br10 -0.00028 -0.00119 -0.00287
Br11 0.00574 0.01504 0.01538
Br12 0.00197 -0.00035 -0.00159
Br13 0.00055 0.00129 0.00165
Br14 0.00039 0.00524 0.00231
Br15 0.02604 -0.00966 0.02293
Br16 0.02071 0.00387 -0.02461
Br17 -0.00169 -0.00348 0.00043
Br18 -0.00188 -0.00137 0.00189
Br19 -0.00661 -0.00829 0.03157
Br20 -0.00343 -0.01684 -0.02122
Br21 -0.02596 0.00982 -0.02422
Br22 -0.00631 0.00058 -0.00572
Br23 0.00010 -0.00242 -0.00687
Br24 0.00696 -0.00236 -0.00370
Sr1 -0.00864 0.00099 0.00365
Sr2 -0.00843 -0.00833 0.01421
Cs1 -0.00143 -0.00308 -0.00062
Cs2 0.00338 0.00553 0.00482
Cs3 0.00060 -0.00007 -0.00839
Cs4 0.00182 0.00324 0.00071
Cs5 -0.00075 0.00100 -0.00073
Cs6 -0.00020 0.00095 0.00056
Cs7 -0.00220 -0.00378 -0.00088
Cs8 -0.00129 0.00070 0.01240
Hg1 -0.00026 0.00149 0.00087
Pb1 0.00204 0.00388 0.00323
Pb2 0.01119 0.01434 -0.01810
Pb3 -0.01119 -0.01529 0.01700

Br16 moved by -0.00003 -0.00535 -0.01401
Mn1 0.00044 0.00125 0.00028
Mn2 0.00240 0.00002 0.00195
Br1 0.00771 0.00932 -0.02954
Br2 -0.00045 -0.00182 -0.00055
Br3 -0.00003 0.00092 -0.00309
Br4 0.00098 -0.00051 0.00351
Br5 0.00055 0.00208 -0.00101
Br6 -0.00736 0.00424 0.00103
Br7 0.00012 -0.00163 -0.00366
Br8 0.00132 -0.00647 0.00109
Br9 -0.00026 -0.00184 0.00183
Br10 0.00001 0.00134 -0.00487
Br11 0.00411 0.01331 0.01658
Br12 0.00360 0.00006 0.00170
Br13 0.00019 0.00038 0.00189
Br14 -0.00036 0.00521 0.00467
Br15 0.02642 -0.01033 0.02357
Br16 -0.01451 -0.00848 0.04124
Br17 0.00107 -0.00816 -0.00786
Br18 -0.00426 0.00185 -0.00128
Br19 -0.00709 -0.00921 0.03228
Br20 -0.00344 -0.01660 -0.02116
Br21 -0.02604 0.00955 -0.02478
Br22 -0.00367 0.00286 -0.00897
Br23 0.00011 -0.00297 -0.00779
Br24 0.00605 -0.00132 -0.00523
Sr1 0.00398 0.00452 -0.00692
Sr2 0.00863 0.00731 -0.01526
Cs1 -0.00137 -0.00293 0.00068
Cs2 -0.00132 -0.00020 -0.00599
Cs3 0.00047 -0.00045 -0.00865
Cs4 0.00132 0.00385 -0.00108
Cs5 0.00130 -0.00388 -0.00368
Cs6 -0.00018 0.00066 0.00063
Cs7 -0.00075 -0.00277 0.00170
Cs8 -0.00142 0.00052 0.01390
Hg1 -0.00002 0.00467 0.00381
Pb1 0.00181 0.00182 0.00686
Pb2 0.01116 0.01811 -0.01285
Pb3 -0.01114 -0.01427 0.01500

Br17 moved by 0.01500 -0.00001 0.00001
Mn1 -0.00016 0.00081 0.00043
Mn2 0.00185 0.00100 0.00054
Br1 0.00812 0.01103 -0.02876
Br2 -0.00030 -0.00129 0.00046
Br3 0.00074 0.00179 -0.00058
Br4 0.00056 -0.00097 0.00421
Br5 0.00060 0.00178 -0.00119
Br6 -0.00750 0.00224 0.00295
Br7 0.00034 -0.00243 -0.00381
Br8 -0.00025 -0.00427 0.00373
Br9 -0.00049 -0.00114 0.00161
Br10 -0.00017 0.00004 -0.00384
Br11 0.00507 0.01415 0.01596
Br12 0.00394 0.00071 0.00162
Br13 0.00033 0.00077 0.00184
Br14 0.00003 0.00529 0.00355
Br15 0.02618 -0.00997 0.02318
Br16 0.00298 -0.00302 0.00703
Br17 -0.00761 -0.00587 -0.00414
Br18 -0.00199 -0.00152 0.00027
Br19 -0.00686 -0.00876 0.03199
Br20 -0.00320 -0.01677 -0.02122
Br21 -0.02556 0.00799 -0.02484
Br22 -0.00469 0.00296 -0.00751
Br23 0.00022 -0.00267 -0.00729
Br24 0.00667 -0.00191 -0.00438
Sr1 -0.00296 0.00299 -0.00192
Sr2 0.00090 0.00028 -0.00028
Cs1 -0.00083 -0.00298 0.00008
Cs2 0.00131 0.00278 -0.00040
Cs3 0.00053 -0.00027 -0.00852
Cs4 0.00142 0.00347 -0.00009
Cs5 0.00092 -0.00154 -0.00219
Cs6 0.00000 0.00078 0.00059
Cs7 -0.00095 -0.00332 0.00058
Cs8 -0.00152 0.00064 0.01310
Hg1 -0.00075 0.00301 0.00234
Pb1 0.00109 0.00303 0.00466
Pb2 0.01310 0.01595 -0.01574
Pb3 -0.01105 -0.01481 0.01598

Br17 moved by -0.01500 0.00001 -0.00001
Mn1 0.00117 0.00084 0.00027
Mn2 0.00180 0.00098 0.00056
Br1 0.00716 0.00795 -0.02980
Br2 -0.00049 -0.00122 0.00054
Br3 -0.00024 0.00024 -0.00370
Br4 0.00055 -0.00100 0.00426
Br5 0.00059 0.00176 -0.00123
Br6 -0.00760 0.00220 0.00292
Br7 -0.00092 -0.00060 -0.00094
Br8 -0.00071 -0.00434 0.00359
Br9 -0.00036 -0.00126 0.00173
Br10 -0.00008 0.00011 -0.00392
Br11 0.00478 0.01421 0.01600
Br12 0.00164 -0.00103 -0.00152
Br13 0.00042 0.00090 0.00169
Br14 0.00000 0.00516 0.00344
Br15 0.02628 -0.01002 0.02332
Br16 0.00270 -0.00203 0.00960
Br17 0.00697 -0.00583 -0.00341
Br18 -0.00415 0.00197 0.00034
Br19 -0.00684 -0.00875 0.03186
Br20 -0.00368 -0.01667 -0.02116
Br21 -0.02643 0.01140 -0.02415
Br22 -0.00529 0.00047 -0.00718
Br23 0.00000 -0.00272 -0.00736
Br24 0.00636 -0.00176 -0.00456
Sr1 -0.00171 0.00249 -0.00140
Sr2 -0.00041 -0.00076 -0.00093
Cs1 -0.00197 -0.00304 -0.00001
Cs2 0.00093 0.00274 -0.00043
Cs3 0.00054 -0.00026 -0.00851
Cs4 0.00171 0.00364 -0.00027
Cs5 -0.00033 -0.00143 -0.00221
Cs6 -0.00038 0.00083 0.00060
Cs7 -0.00198 -0.00324 0.00025
Cs8 -0.00119 0.00059 0.01319
Hg1 0.00047 0.00315 0.00235
Pb1 0.00276 0.00268 0.00543
Pb2 0.00926 0.01638 -0.01532
Pb3 -0.01128 -0.01475 0.01603

Br17 moved by 0.00005 0.01500 -0.00002
Mn1 0.00083 -0.00079 0.00261
Mn2 0.00190 -0.00318 -0.00140
Br1 0.01009 0.01172 -0.03038
Br2 -0.00036 0.01007 0.00849
Br3 0.00219 -0.00097 -0.00040
Br4 0.00188 0.00059 0.00307
Br5 0.00058 0.00282 -0.00092
Br6 -0.00681 0.00224 0.00394
Br7 -0.00257 -0.00359 -0.00056
Br8 -0.00050 -0.00364 0.00492
Br9 -0.00016 -0.00141 0.00195
Br10 -0.00084 -0.00014 -0.00280
Br11 0.00487 0.01323 0.01532
Br12 0.00502 -0.00062 0.00257
Br13 0.00018 0.00065 0.00213
Br14 0.00005 0.00959 0.00630
Br15 0.02592 -0.00945 0.02278
Br16 0.00145 -0.00347 0.01119
Br17 -0.00034 -0.06816 -0.04170
Br18 -0.00644 0.00376 -0.00099
Br19 -0.00658 -0.00819 0.03142
Br20 -0.00343 -0.01480 -0.02089
Br21 -0.02849 0.01253 -0.02597
Br22 -0.00213 0.00588 -0.00928
Br23 0.00014 -0.00408 -0.00838
Br24 0.00521 -0.00038 -0.00552
Sr1 -0.00188 0.00449 -0.00375
Sr2 0.00078 0.02100 0.01243
Cs1 -0.00124 -0.00282 0.00198
Cs2 0.00105 0.00303 -0.00186
Cs3 0.00053 -0.00047 -0.00837
Cs4 0.00155 0.00264 -0.00084
Cs5 0.00017 0.00040 -0.00255
Cs6 -0.00011 -0.00103 0.00114
Cs7 -0.00145 -0.00043 0.00130
Cs8 -0.00135 0.00014 0.01267
Hg1 -0.00024 0.00468 0.00062
Pb1 0.00075 -0.00012 0.00892
Pb2 0.01101 0.03525 -0.00423
Pb3 -0.01114 -0.01697 0.01499

Br17 moved by -0.00005 -0.01500 0.00002
Mn1 0.00018 0.00246 -0.00190
Mn2 0.00174 0.00511 0.00247
Br1 0.00524 0.00728 -0.02818
Br2 -0.00044 -0.01238 -0.00735
Br3 -0.00169 0.00296 -0.00392
Br4 -0.00076 -0.00255 0.00540
Br5 0.00060 0.00072 -0.00150
Br6 -0.00828 0.00220 0.00195
Br7 0.00199 0.00052 -0.00423
Br8 -0.00046 -0.00496 0.00240
Br9 -0.00068 -0.00098 0.00138
Br10 0.00058 0.00028 -0.00494
Br11 0.00498 0.01512 0.01665
Br12 0.00056 0.00035 -0.00243
Br13 0.00057 0.00103 0.00140
Br14 -0.00002 0.00083 0.00066
Br15 0.02654 -0.01055 0.02372
Br16 0.00423 -0.00155 0.00547
Br17 -0.00018 0.05663 0.03426
Br18 0.00033 -0.00330 0.00159
Br19 -0.00712 -0.00933 0.03243
Br20 -0.00345 -0.01864 -0.02149
Br21 -0.02356 0.00690 -0.02304
Br22 -0.00787 -0.00249 -0.00541
Br23 0.00007 -0.00131 -0.00628
Br24 0.00780 -0.00329 -0.00341
Sr1 -0.00279 0.00100 0.00040
Sr2 -0.00033 -0.02304 -0.01482
Cs1 -0.00156 -0.00324 -0.00189
Cs2 0.00120 0.00252 0.00104
Cs3 0.00054 -0.00008 -0.00866
Cs4 0.00159 0.00447 0.00049
Cs5 0.00043 -0.00332 -0.00194
Cs6 -0.00027 0.00264 0.00005
Cs7 -0.00150 -0.00614 -0.00049
Cs8 -0.00136 0.00111 0.01362
Hg1 -0.00004 0.00146 0.00407
Pb1 0.00311 0.00581 0.00116
Pb2 0.01134 -0.00168 -0.02576
Pb3 -0.01118 -0.01258 0.01704

Br17 moved by 0.00003 0.00535 0.01401
Mn1 0.00069 0.00012 0.00241
Mn2 0.00191 -0.00277 -0.00219
Br1 0.00983 0.01039 -0.03158
Br2 -0.00037 0.01011 0.00874
Br3 0.00304 0.00048 0.00139
Br4 0.00163 0.00010 0.00340
Br5 0.00059 0.00243 -0.00033
Br6 -0.00668 0.00210 0.00436
Br7 -0.00317 -0.00208 0.00060
Br8 -0.00053 -0.00300 0.00567
Br9 -0.00010 -0.00146 0.00234
Br10 -0.00093 -0.00016 -0.00216
Br11 0.00482 0.01296 0.01529
Br12 0.00568 0.00056 0.00301
Br13 0.00004 0.00052 0.00253
Br14 0.00006 0.00946 0.00620
Br15 0.02602 -0.00994 0.02299
Br16 0.00064 -0.00211 0.01316
Br17 -0.00065 -0.06364 -0.04842
Br18 -0.00557 0.00267 -0.00171
Br19 -0.00675 -0.00860 0.03168
Br20 -0.00343 -0.01583 -0.02130
Br21 -0.02791 0.01058 -0.02704
Br22 -0.00319 0.00372 -0.00945
Br23 0.00014 -0.00405 -0.00816
Br24 0.00539 -0.00068 -0.00517
Sr1 -0.00149 0.00429 -0.00477
Sr2 0.00075 0.01892 0.01315
Cs1 -0.00132 -0.00210 0.00069
Cs2 0.00099 0.00264 -0.00238
Cs3 0.00053 -0.00022 -0.00878
Cs4 0.00155 0.00259 -0.00070
Cs5 0.00012 -0.00002 -0.00186
Cs6 -0.00015 -0.00040 0.00137
Cs7 -0.00148 -0.00154 0.00286
Cs8 -0.00136 0.00000 0.01290
Hg1 -0.00039 0.00474 -0.00027
Pb1 0.00134 0.00111 0.00844
Pb2 0.01092 0.03434 -0.00107
Pb3 -0.01112 -0.01625 0.01415

Br17 moved by -0.00003 -0.00535 -0.01401
Mn1 0.00032 0.00153 -0.00172
Mn2 0.00173 0.00469 0.00327
Br1 0.00547 0.00854 -0.02701
Br2 -0.00043 -0.01241 -0.00759
Br3 -0.00248 0.00155 -0.00562
Br4 -0.00050 -0.00205 0.00506
Br5 0.00060 0.00111 -0.00209
Br6 -0.00841 0.00234 0.00153
Br7 0.00255 -0.00096 -0.00533
Br8 -0.00043 -0.00559 0.00166
Br9 -0.00074 -0.00094 0.00099
Br10 0.00067 0.00031 -0.00557
Br11 0.00502 0.01539 0.01668
Br12 -0.00012 -0.00087 -0.00290
Br13 0.00071 0.00115 0.00100
Br14 -0.00003 0.00096 0.00076
Br15 0.02644 -0.01006 0.02352
Br16 0.00507 -0.00295 0.00341
Br17 0.00012 0.05192 0.04077
Br18 -0.00058 -0.00216 0.00232
Br19 -0.00696 -0.00891 0.03218
Br20 -0.00344 -0.01762 -0.02108
Br21 -0.02409 0.00877 -0.02199
Br22 -0.00677 -0.00024 -0.00525
Br23 0.00007 -0.00134 -0.00651
Br24 0.00762 -0.00299 -0.00377
Sr1 -0.00319 0.00119 0.00144
Sr2 -0.00030 -0.02097 -0.01521
Cs1 -0.00148 -0.00395 -0.00058
Cs2 0.00125 0.00291 0.00156
Cs3 0.00054 -0.00032 -0.00825
Cs4 0.00159 0.00453 0.00035
Cs5 0.00048 -0.00292 -0.00261
Cs6 -0.00023 0.00200 -0.00017
Cs7 -0.00147 -0.00502 -0.00206
Cs8 -0.00136 0.00123 0.01341
Hg1 0.00011 0.00143 0.00497
Pb1 0.00250 0.00457 0.00167
Pb2 0.01142 -0.00053 -0.02910
Pb3 -0.01120 -0.01329 0.01787

Br18 moved by 0.01500 -0.00001 0.00001
Mn1 0.00053 0.00165 0.00094
Mn2 -0.00021 0.00181 -0.00065
Br1 0.00739 0.00928 -0.02929
Br2 -0.00023 -0.00234 -0.00007
Br3 -0.00009 0.00118 -0.00236
Br4 -0.00046 -0.00076 0.00392
Br5 0.00078 0.00272 -0.00035
Br6 -0.00746 0.00194 0.00336
Br7 -0.00002 -0.00139 -0.00256
Br8 -0.00054 -0.00421 0.00390
Br9 -0.00003 -0.00116 0.00201
Br10 -0.00032 -0.00053 -0.00297
Br11 0.00486 0.01386 0.01591
Br12 0.00701 -0.00024 0.00018
Br13 0.00003 0.00086 0.00205
Br14 0.00126 0.00787 0.00609
Br15 0.02599 -0.00993 0.02312
Br16 0.00238 -0.00370 0.01005
Br17 0.00079 -0.00922 -0.00514
Br18 -0.04639 0.01559 -0.02187
Br19 -0.00664 -0.00871 0.03183
Br20 -0.00341 -0.01848 -0.02220
Br21 -0.02571 0.00942 -0.02451
Br22 0.00328 0.00305 -0.00915
Br23 0.00019 -0.00088 -0.00572
Br24 0.01180 -0.00490 0.00018
Sr1 -0.00153 0.00349 -0.00270
Sr2 0.02123 -0.00789 0.01040
Cs1 -0.00179 -0.00319 0.00104
Cs2 0.00101 0.00280 -0.00089
Cs3 0.00069 -0.00040 -0.00902
Cs4 0.00283 0.00198 -0.00192
Cs5 0.00019 -0.00105 -0.00244
Cs6 -0.00062 -0.00010 0.00116
Cs7 -0.00016 -0.00111 0.00122
Cs8 -0.00120 0.00115 0.01309
Hg1 -0.00014 0.00210 0.00174
Pb1 0.00459 -0.00194 0.01106
Pb2 0.01126 0.01801 -0.01406
Pb3 -0.01105 -0.01660 0.01464

Br18 moved by -0.01500 0.00001 -0.00001
Mn1 0.00048 0.00000 -0.00024
Mn2 0.00385 0.00016 0.00174
Br1 0.00790 0.00967 -0.02927
Br2 -0.00057 -0.00011 0.00111
Br3 0.00060 0.00083 -0.00194
Br4 0.00155 -0.00120 0.00455
Br5 0.00041 0.00082 -0.00206
Br6 -0.00764 0.00250 0.00253
Br7 -0.00056 -0.00165 -0.00223
Br8 -0.00042 -0.00438 0.00342
Br9 -0.00082 -0.00124 0.00133
Br10 0.00006 0.00068 -0.00478
Br11 0.00498 0.01449 0.01606
Br12 -0.00146 -0.00003 -0.00010
Br13 0.00072 0.00081 0.00149
Br14 -0.00123 0.00256 0.00087
Br15 0.02647 -0.01006 0.02338
Br16 0.00332 -0.00134 0.00659
Br17 -0.00137 -0.00242 -0.00238
Br18 0.04150 -0.01547 0.02301
Br19 -0.00706 -0.00879 0.03202
Br20 -0.00347 -0.01496 -0.02018
Br21 -0.02629 0.00995 -0.02449
Br22 -0.01326 0.00034 -0.00548
Br23 0.00002 -0.00450 -0.00894
Br24 0.00122 0.00122 -0.00911
Sr1 -0.00314 0.00199 -0.00061
Sr2 -0.02209 0.00778 -0.01252
Cs1 -0.00101 -0.00283 -0.00098
Cs2 0.00123 0.00274 0.00008
Cs3 0.00038 -0.00014 -0.00801
Cs4 0.00032 0.00511 0.00151
Cs5 0.00040 -0.00193 -0.00197
Cs6 0.00024 0.00171 0.00003
Cs7 -0.00278 -0.00539 -0.00041
Cs8 -0.00151 0.00009 0.01321
Hg1 -0.00014 0.00406 0.00295
Pb1 -0.00059 0.00745 -0.00069
Pb2 0.01110 0.01446 -0.01689
Pb3 -0.01127 -0.01296 0.01738

Br18 moved by 0.00005 0.01500 -0.00002
Mn1 0.00047 -0.00117 -0.00020
Mn2 0.00333 -0.00046 0.00217
Br1 0.00782 0.01035 -0.02943
Br2 -0.00053 0.00035 0.00123
Br3 0.00051 0.00089 -0.00163
Br4 0.00154 -0.00057 0.00334
Br5 0.00047 0.00125 -0.00182
Br6 -0.00784 0.00272 0.00224
Br7 -0.00041 -0.00154 -0.00177
Br8 -0.00045 -0.00450 0.00345
Br9 -0.00041 -0.00134 0.00196
Br10 0.00020 0.00085 -0.00503
Br11 0.00496 0.01493 0.01583
Br12 0.00281 0.00054 -0.00190
Br13 0.00039 0.00068 0.00193
Br14 0.00074 0.00431 0.00404
Br15 0.02632 -0.00972 0.02340
Br16 0.00273 -0.00165 0.00626
Br17 -0.00204 -0.00229 -0.00253
Br18 0.01209 -0.02332 0.01442
Br19 -0.00694 -0.00852 0.03201
Br20 -0.00442 -0.01376 -0.02085
Br21 -0.02628 0.01076 -0.02466
Br22 -0.00652 -0.00036 -0.00590
Br23 0.00079 -0.00504 -0.00699
Br24 0.00166 0.00131 -0.00903
Sr1 -0.00280 0.00172 0.00012
Sr2 -0.00512 0.00399 -0.00383
Cs1 -0.00101 -0.00222 -0.00081
Cs2 0.00119 0.00293 -0.00012
Cs3 0.00043 -0.00010 -0.00810
Cs4 0.00052 0.00593 0.00182
Cs5 0.00037 -0.00227 -0.00177
Cs6 -0.00081 -0.00040 0.00043
Cs7 -0.00004 0.00063 0.00059
Cs8 -0.00149 -0.00024 0.01326
Hg1 -0.00013 0.00406 0.00203
Pb1 -0.00187 0.01213 -0.00300
Pb2 0.01105 0.01349 -0.01714
Pb3 -0.01118 -0.01435 0.01598

Br18 moved by -0.00005 -0.01500 0.00002
Mn1 0.00055 0.00282 0.00091
Mn2 0.00032 0.00241 -0.00107
Br1 0.00746 0.00861 -0.02913
Br2 -0.00027 -0.00279 -0.00018
Br3 -0.00001 0.00112 -0.00267
Br4 -0.00041 -0.00140 0.00514
Br5 0.00072 0.00229 -0.00060
Br6 -0.00726 0.00171 0.00365
Br7 -0.00016 -0.00150 -0.00301
Br8 -0.00051 -0.00410 0.00387
Br9 -0.00043 -0.00106 0.00138
Br10 -0.00045 -0.00070 -0.00272
Br11 0.00489 0.01342 0.01613
Br12 0.00279 -0.00085 0.00203
Br13 0.00035 0.00099 0.00161
Br14 -0.00070 0.00616 0.00296
Br15 0.02614 -0.01027 0.02310
Br16 0.00295 -0.00339 0.01036
Br17 0.00143 -0.00935 -0.00499
Br18 -0.01863 0.02370 -0.01414
Br19 -0.00676 -0.00898 0.03183
Br20 -0.00243 -0.01975 -0.02151
Br21 -0.02571 0.00861 -0.02434
Br22 -0.00343 0.00382 -0.00881
Br23 -0.00058 -0.00034 -0.00767
Br24 0.01136 -0.00499 0.00010
Sr1 -0.00187 0.00377 -0.00344
Sr2 0.00556 -0.00467 0.00247
Cs1 -0.00179 -0.00380 0.00088
Cs2 0.00105 0.00262 -0.00070
Cs3 0.00064 -0.00044 -0.00893
Cs4 0.00266 0.00116 -0.00224
Cs5 0.00023 -0.00071 -0.00263
Cs6 0.00043 0.00200 0.00076
Cs7 -0.00277 -0.00689 0.00026
Cs8 -0.00122 0.00148 0.01304
Hg1 -0.00015 0.00210 0.00265
Pb1 0.00595 -0.00654 0.01346
Pb2 0.01130 0.01897 -0.01383
Pb3 -0.01114 -0.01523 0.01602

Br18 moved by 0.00003 0.00535 0.01401
Mn1 0.00050 0.00079 0.00109
Mn2 0.00038 0.00195 -0.00133
Br1 0.00772 0.00965 -0.02955
Br2 -0.00030 -0.00198 0.00025
Br3 0.00012 0.00126 -0.00201
Br4 -0.00041 -0.00169 0.00497
Br5 0.00074 0.00294 0.00001
Br6 -0.00727 0.00176 0.00367
Br7 -0.00016 -0.00132 -0.00229
Br8 -0.00052 -0.00426 0.00433
Br9 -0.00006 -0.00104 0.00282
Br10 -0.00044 -0.00068 -0.00275
Br11 0.00490 0.01391 0.01581
Br12 0.00281 -0.00174 0.00140
Br13 0.00011 0.00094 0.00275
Br14 0.00180 0.00771 0.00613
Br15 0.02613 -0.00967 0.02312
Br16 0.00295 -0.00413 0.00991
Br17 -0.00094 -0.00580 -0.00488
Br18 -0.01874 0.00542 -0.02647
Br19 -0.00686 -0.00829 0.03185
Br20 -0.00412 -0.01699 -0.02328
Br21 -0.02612 0.00997 -0.02479
Br22 -0.00354 0.00235 -0.00962
Br23 0.00133 -0.00114 -0.00405
Br24 0.01116 -0.00467 0.00005
Sr1 -0.00187 0.00402 -0.00322
Sr2 0.00586 -0.00175 0.00465
Cs1 -0.00078 -0.00358 -0.00105
Cs2 0.00105 0.00284 -0.00126
Cs3 0.00066 -0.00046 -0.00937
Cs4 0.00021 0.00513 0.00333
Cs5 0.00023 -0.00118 -0.00217
Cs6 -0.00060 0.00031 0.00168
Cs7 -0.00041 -0.00063 0.00184
Cs8 -0.00125 0.00107 0.01316
Hg1 -0.00014 0.00179 0.00059
Pb1 0.00577 -0.00215 0.01570
Pb2 0.01119 0.01640 -0.01488
Pb3 -0.01100 -0.01709 0.01384

Br18 moved by -0.00003 -0.00535 -0.01401
Mn1 0.00051 0.00088 -0.00040
Mn2 0.00327 0.00002 0.00243
Br1 0.00756 0.00930 -0.02900
Br2 -0.00050 -0.00047 0.00079
Br3 0.00039 0.00075 -0.00229
Br4 0.00154 -0.00028 0.00351
Br5 0.00045 0.00060 -0.00243
Br6 -0.00783 0.00267 0.00221
Br7 -0.00041 -0.00172 -0.00250
Br8 -0.00045 -0.00434 0.00299
Br9 -0.00078 -0.00136 0.00051
Br10 0.00019 0.00082 -0.00501
Br11 0.00495 0.01444 0.01615
Br12 0.00280 0.00144 -0.00126
Br13 0.00064 0.00073 0.00078
Br14 -0.00180 0.00272 0.00082
Br15 0.02633 -0.01033 0.02338
Br16 0.00272 -0.00090 0.00673
Br17 0.00037 -0.00589 -0.00265
Br18 0.01222 -0.00461 0.02710
Br19 -0.00684 -0.00923 0.03200
Br20 -0.00276 -0.01646 -0.01910
Br21 -0.02587 0.00940 -0.02420
Br22 -0.00642 0.00110 -0.00509
Br23 -0.00107 -0.00424 -0.01053
Br24 0.00186 0.00100 -0.00897
Sr1 -0.00281 0.00146 -0.00012
Sr2 -0.00543 0.00115 -0.00595
Cs1 -0.00201 -0.00244 0.00112
Cs2 0.00119 0.00269 0.00043
Cs3 0.00041 -0.00007 -0.00766
Cs4 0.00306 0.00182 -0.00396
Cs5 0.00036 -0.00179 -0.00224
Cs6 0.00021 0.00129 -0.00050
Cs7 -0.00251 -0.00585 -0.00104
Cs8 -0.00146 0.00016 0.01314
Hg1 -0.00013 0.00434 0.00411
Pb1 -0.00172 0.00757 -0.00541
Pb2 0.01117 0.01609 -0.01606
Pb3 -0.01133 -0.01246 0.01818

Br19 moved by 0.01500 -0.00001 0.00001
Mn1 0.00729 0.00587 -0.00721
Mn2 0.00182 0.00202 0.00135
Br1 0.00859 0.00987 -0.03004
Br2 -0.00040 -0.00130 0.00031
Br3 -0.00100 0.00205 -0.00370
Br4 0.00089 -0.00107 0.00387
Br5 0.00088 -0.00053 -0.00299
Br6 -0.00721 0.00220 0.00314
Br7 -0.00010 -0.00128 -0.00280
Br8 -0.00031 -0.00266 0.00430
Br9 -0.00051 -0.00109 0.00147
Br10 -0.00042 -0.00001 -0.00365
Br11 0.00702 0.02106 0.01703
Br12 0.00249 0.00015 0.00010
Br13 0.00956 0.00613 -0.00537
Br14 0.00045 0.00768 0.00494
Br15 0.04249 -0.01227 0.02645
Br16 0.00317 -0.00214 0.00843
Br17 -0.00030 -0.00557 -0.00375
Br18 -0.00287 0.00015 0.00032
Br19 -0.05255 -0.02668 0.05826
Br20 -0.00212 -0.02078 -0.02681
Br21 -0.02874 0.01071 -0.02624
Br22 -0.00521 0.00158 -0.00726
Br23 0.00022 -0.00469 -0.00894
Br24 0.00612 -0.00183 -0.00472
Sr1 -0.00222 0.00117 -0.00311
Sr2 0.00025 -0.00117 -0.00118
Cs1 -0.00132 -0.00287 0.00068
Cs2 0.00119 0.00219 -0.00032
Cs3 0.00165 0.00088 -0.00736
Cs4 0.00247 0.00255 -0.00095
Cs5 0.00074 -0.00189 -0.00253
Cs6 -0.00024 0.00102 0.00020
Cs7 -0.00149 -0.00364 0.00089
Cs8 -0.00137 0.00038 0.01366
Hg1 -0.00199 0.00121 0.00599
Pb1 0.00205 0.00527 0.00664
Pb2 0.01169 0.01491 -0.01356
Pb3 -0.00060 -0.00758 0.00445

Br19 moved by -0.01500 0.00001 -0.00001
Mn1 -0.00687 -0.00469 0.00869
Mn2 0.00183 -0.00004 -0.00025
Br1 0.00670 0.00908 -0.02854
Br2 -0.00040 -0.00116 0.00073
Br3 0.00148 -0.00001 -0.00063
Br4 0.00023 -0.00089 0.00460
Br5 0.00030 0.00404 0.00055
Br6 -0.00788 0.00224 0.00274
Br7 -0.00047 -0.00176 -0.00199
Br8 -0.00065 -0.00591 0.00303
Br9 -0.00036 -0.00132 0.00189
Br10 0.00017 0.00016 -0.00410
Br11 0.00284 0.00725 0.01494
Br12 0.00309 -0.00045 0.00002
Br13 -0.00867 -0.00437 0.00879
Br14 -0.00043 0.00280 0.00207
Br15 0.00971 -0.00773 0.02007
Br16 0.00252 -0.00290 0.00821
Br17 -0.00028 -0.00610 -0.00377
Br18 -0.00328 0.00033 0.00028
Br19 0.03882 0.00916 0.00559
Br20 -0.00474 -0.01266 -0.01556
Br21 -0.02328 0.00871 -0.02284
Br22 -0.00477 0.00185 -0.00743
Br23 0.00000 -0.00072 -0.00574
Br24 0.00690 -0.00184 -0.00421
Sr1 -0.00246 0.00430 -0.00022
Sr2 0.00024 0.00052 -0.00015
Cs1 -0.00148 -0.00315 -0.00061
Cs2 0.00106 0.00333 -0.00051
Cs3 -0.00061 -0.00144 -0.00974
Cs4 0.00063 0.00464 0.00058
Cs5 -0.00011 -0.00114 -0.00188
Cs6 -0.00011 0.00060 0.00101
Cs7 -0.00146 -0.00292 -0.00008
Cs8 -0.00134 0.00085 0.01265
Hg1 0.00167 0.00491 -0.00124
Pb1 0.00180 0.00044 0.00347
Pb2 0.01070 0.01754 -0.01735
Pb3 -0.02095 -0.02156 0.02694

Br19 moved by 0.00005 0.01500 -0.00002
Mn1 0.00535 0.00645 -0.00513
Mn2 0.00174 0.00164 0.00040
Br1 0.00813 0.00943 -0.02980
Br2 -0.00042 -0.00139 0.00036
Br3 -0.00087 0.00193 -0.00347
Br4 0.00044 -0.00112 0.00449
Br5 -0.00015 -0.00012 -0.00125
Br6 -0.00735 0.00224 0.00326
Br7 0.00002 -0.00106 -0.00308
Br8 -0.00040 -0.00308 0.00385
Br9 0.00020 -0.00046 0.00019
Br10 -0.00031 0.00018 -0.00340
Br11 0.00928 0.02271 0.01640
Br12 0.00264 0.00080 0.00003
Br13 0.00482 0.00352 -0.00217
Br14 0.00155 0.00747 0.00369
Br15 0.02902 -0.01262 0.02538
Br16 0.00311 -0.00136 0.00837
Br17 -0.00029 -0.00527 -0.00381
Br18 -0.00303 0.00047 0.00072
Br19 -0.02488 -0.03453 0.04744
Br20 -0.00431 -0.01794 -0.02006
Br21 -0.02841 0.01264 -0.03064
Br22 -0.00506 0.00177 -0.00718
Br23 0.00014 -0.00337 -0.00796
Br24 0.00656 -0.00201 -0.00428
Sr1 -0.00219 0.00057 -0.00298
Sr2 0.00028 -0.00196 -0.00117
Cs1 -0.00140 -0.00288 0.00040
Cs2 0.00112 0.00208 -0.00018
Cs3 0.00113 0.00114 -0.00781
Cs4 -0.00006 0.00699 -0.00061
Cs5 0.00019 -0.00116 -0.00254
Cs6 -0.00029 0.00166 0.00017
Cs7 -0.00153 -0.00396 0.00090
Cs8 -0.00144 0.00068 0.01342
Hg1 -0.00080 0.00152 0.00493
Pb1 0.00193 0.00354 0.00488
Pb2 0.01242 0.01480 -0.01331
Pb3 -0.00676 -0.00992 0.01160

Br19 moved by -0.00005 -0.01500 0.00002
Mn1 -0.00457 -0.00479 0.00607
Mn2 0.00190 0.00032 0.00070
Br1 0.00716 0.00953 -0.02876
Br2 -0.00037 -0.00105 0.00069
Br3 0.00138 0.00008 -0.00083
Br4 0.00068 -0.00084 0.00398
Br5 0.00133 0.00365 -0.00116
Br6 -0.00775 0.00220 0.00262
Br7 -0.00060 -0.00198 -0.00170
Br8 -0.00056 -0.00551 0.00347
Br9 -0.00103 -0.00193 0.00312
Br10 0.00006 -0.00003 -0.00435
Br11 0.00043 0.00544 0.01558
Br12 0.00295 -0.00110 0.00010
Br13 -0.00406 -0.00184 0.00569
Br14 -0.00147 0.00303 0.00330
Br15 0.02349 -0.00738 0.02113
Br16 0.00257 -0.00368 0.00827
Br17 -0.00028 -0.00640 -0.00371
Br18 -0.00311 0.00001 -0.00011
Br19 0.01140 0.01705 0.01623
Br20 -0.00256 -0.01554 -0.02234
Br21 -0.02357 0.00673 -0.01830
Br22 -0.00491 0.00166 -0.00752
Br23 0.00008 -0.00203 -0.00670
Br24 0.00646 -0.00167 -0.00465
Sr1 -0.00248 0.00491 -0.00033
Sr2 0.00021 0.00131 -0.00017
Cs1 -0.00140 -0.00314 -0.00034
Cs2 0.00112 0.00346 -0.00063
Cs3 -0.00008 -0.00167 -0.00924
Cs4 0.00307 0.00037 0.00026
Cs5 0.00047 -0.00192 -0.00186
Cs6 -0.00009 -0.00004 0.00103
Cs7 -0.00142 -0.00261 -0.00010
Cs8 -0.00128 0.00055 0.01288
Hg1 0.00051 0.00464 -0.00023
Pb1 0.00192 0.00218 0.00522
Pb2 0.00994 0.01766 -0.01764
Pb3 -0.01548 -0.01964 0.02034

Br19 moved by 0.00003 0.00535 0.01401
Mn1 -0.00564 -0.00297 0.00880
Mn2 0.00173 -0.00011 -0.00083
Br1 0.00716 0.00909 -0.02905
Br2 -0.00038 -0.00090 0.00110
Br3 0.00140 0.00006 -0.00078
Br4 0.00017 -0.00077 0.00527
Br5 -0.00042 0.00277 0.00052
Br6 -0.00752 0.00266 0.00307
Br7 -0.00054 -0.00195 -0.00175
Br8 -0.00056 -0.00510 0.00343
Br9 -0.00099 -0.00227 0.00280
Br10 -0.00005 0.00030 -0.00385
Br11 0.00572 0.01437 0.01409
Br12 0.00278 -0.00007 -0.00015
Br13 -0.00463 -0.00245 0.00595
Br14 0.00106 0.00498 0.00167
Br15 0.02276 -0.00891 0.01982
Br16 0.00289 -0.00239 0.00809
Br17 -0.00023 -0.00610 -0.00385
Br18 -0.00315 0.00041 0.00034
Br19 0.01150 -0.00339 0.00218
Br20 -0.00692 -0.01191 -0.01320
Br21 -0.02335 0.00503 -0.01849
Br22 -0.00488 0.00203 -0.00726
Br23 0.00004 -0.00127 -0.00576
Br24 0.00676 -0.00169 -0.00365
Sr1 -0.00240 0.00277 -0.00099
Sr2 0.00031 -0.00037 -0.00028
Cs1 -0.00143 -0.00301 -0.00074
Cs2 0.00112 0.00309 -0.00045
Cs3 0.00243 0.00061 -0.00473
Cs4 0.00104 0.00456 0.00099
Cs5 0.00017 -0.00119 -0.00117
Cs6 -0.00079 0.00028 -0.00018
Cs7 -0.00137 -0.00297 0.00033
Cs8 -0.00128 0.00072 0.01233
Hg1 0.00065 0.00452 -0.00052
Pb1 0.00174 0.00019 0.00257
Pb2 0.00979 0.01772 -0.01778
Pb3 -0.01460 -0.01638 0.02211

Br19 moved by -0.00003 -0.00535 -0.01401
Mn1 0.00629 0.00435 -0.00790
Mn2 0.00192 0.00209 0.00192
Br1 0.00813 0.00986 -0.02952
Br2 -0.00042 -0.00154 -0.00005
Br3 -0.00090 0.00196 -0.00352
Br4 0.00095 -0.00119 0.00321
Br5 0.00165 0.00076 -0.00297
Br6 -0.00757 0.00177 0.00282
Br7 -0.00003 -0.00110 -0.00303
Br8 -0.00041 -0.00349 0.00390
Br9 0.00016 -0.00011 0.00053
Br10 -0.00021 -0.00016 -0.00389
Br11 0.00414 0.01402 0.01789
Br12 0.00280 -0.00023 0.00028
Br13 0.00539 0.00413 -0.00243
Br14 -0.00104 0.00547 0.00532
Br15 0.02974 -0.01110 0.02668
Br16 0.00280 -0.00265 0.00855
Br17 -0.00035 -0.00558 -0.00368
Br18 -0.00300 0.00008 0.00025
Br19 -0.02481 -0.01390 0.06156
Br20 -0.00006 -0.02146 -0.02901
Br21 -0.02863 0.01428 -0.03046
Br22 -0.00509 0.00142 -0.00745
Br23 0.00017 -0.00412 -0.00890
Br24 0.00626 -0.00198 -0.00528
Sr1 -0.00228 0.00270 -0.00235
Sr2 0.00018 -0.00027 -0.00105
Cs1 -0.00137 -0.00302 0.00080
Cs2 0.00112 0.00245 -0.00037
Cs3 -0.00152 -0.00124 -0.01255
Cs4 0.00209 0.00258 -0.00135
Cs5 0.00044 -0.00181 -0.00324
Cs6 0.00043 0.00134 0.00140
Cs7 -0.00158 -0.00360 0.00047
Cs8 -0.00144 0.00052 0.01397
Hg1 -0.00093 0.00163 0.00521
Pb1 0.00210 0.00549 0.00752
Pb2 0.01256 0.01475 -0.01317
Pb3 -0.00763 -0.01313 0.00986

Br20 moved by 0.01500 -0.00001 0.00001
Mn1 0.00261 0.00137 0.00069
Mn2 0.00142 0.00085 0.00061
Br1 0.00962 0.01361 -0.03006
Br2 -0.00030 -0.00122 0.00054
Br3 0.00047 0.00091 -0.00205
Br4 0.00083 -0.00160 0.00364
Br5 0.00079 0.00177 -0.00123
Br6 -0.00758 0.00225 0.00291
Br7 -0.00014 -0.00144 -0.00247
Br8 -0.00047 -0.00432 0.00365
Br9 -0.00018 -0.00129 0.00184
Br10 -0.00012 0.00005 -0.00386
Br11 0.00477 0.01419 0.01601
Br12 0.00276 -0.00013 0.00004
Br13 0.00046 0.00086 0.00172
Br14 0.00016 0.00517 0.00341
Br15 0.02888 -0.00888 0.02722
Br16 0.00287 -0.00251 0.00832
Br17 -0.00005 -0.00583 -0.00376
Br18 -0.00304 -0.00075 -0.00004
Br19 -0.00555 -0.00965 0.02858
Br20 -0.01586 -0.01695 -0.02152
Br21 -0.02354 0.00529 -0.02408
Br22 -0.00468 0.00295 -0.00671
Br23 0.00017 -0.00266 -0.00732
Br24 0.00652 -0.00136 -0.00390
Sr1 -0.00231 0.00274 -0.00167
Sr2 -0.00020 -0.00042 -0.00047
Cs1 -0.00150 -0.00299 -0.00005
Cs2 0.00112 0.00277 -0.00041
Cs3 0.00073 -0.00028 -0.00853
Cs4 0.00216 0.00351 -0.00016
Cs5 0.00002 -0.00153 -0.00214
Cs6 0.00067 0.00085 0.00061
Cs7 -0.00125 -0.00328 0.00041
Cs8 -0.00074 0.00068 0.01316
Hg1 -0.00027 0.00308 0.00230
Pb1 0.00390 0.00232 0.00468
Pb2 0.00957 0.01632 -0.01568
Pb3 -0.01262 -0.01448 0.01577

Br20 moved by -0.01500 0.00001 -0.00001
Mn1 -0.00159 0.00038 0.00007
Mn2 0.00223 0.00112 0.00048
Br1 0.00567 0.00530 -0.02851
Br2 -0.00050 -0.00124 0.00050
Br3 0.00003 0.00110 -0.00224
Br4 0.00029 -0.00036 0.00485
Br5 0.00040 0.00177 -0.00119
Br6 -0.00751 0.00219 0.00297
Br7 -0.00042 -0.00160 -0.00231
Br8 -0.00050 -0.00428 0.00367
Br9 -0.00067 -0.00110 0.00150
Br10 -0.00013 0.00010 -0.00389
Br11 0.00507 0.01417 0.01596
Br12 0.00283 -0.00017 0.00009
Br13 0.00028 0.00081 0.00182
Br14 -0.00013 0.00528 0.00357
Br15 0.02358 -0.01114 0.01923
Br16 0.00282 -0.00253 0.00832
Br17 -0.00053 -0.00584 -0.00376
Br18 -0.00310 0.00124 0.00065
Br19 -0.00817 -0.00787 0.03525
Br20 0.00891 -0.01638 -0.02080
Br21 -0.02846 0.01403 -0.02492
Br22 -0.00529 0.00051 -0.00797
Br23 0.00005 -0.00273 -0.00734
Br24 0.00650 -0.00231 -0.00503
Sr1 -0.00237 0.00274 -0.00166
Sr2 0.00068 -0.00024 -0.00086
Cs1 -0.00130 -0.00303 0.00011
Cs2 0.00112 0.00276 -0.00042
Cs3 0.00033 -0.00025 -0.00850
Cs4 0.00098 0.00359 -0.00019
Cs5 0.00057 -0.00144 -0.00226
Cs6 -0.00102 0.00075 0.00059
Cs7 -0.00170 -0.00328 0.00041
Cs8 -0.00196 0.00055 0.01314
Hg1 -0.00001 0.00308 0.00239
Pb1 -0.00003 0.00327 0.00532
Pb2 0.01279 0.01616 -0.01526
Pb3 -0.00970 -0.01508 0.01624

Br20 moved by 0.00005 0.01500 -0.00002
Mn1 0.00068 0.00991 0.00442
Mn2 0.00134 0.00249 -0.00115
Br1 0.01503 0.01841 -0.03284
Br2 -0.00035 -0.00266 -0.00038
Br3 -0.00174 0.00294 -0.00386
Br4 -0.00174 -0.00276 0.00581
Br5 0.00060 0.00224 -0.00017
Br6 -0.00729 0.00192 0.00325
Br7 0.00177 0.00045 -0.00417
Br8 -0.00049 -0.00480 0.00291
Br9 0.00126 -0.00191 0.00339
Br10 -0.00026 -0.00011 -0.00336
Br11 0.00493 0.01552 0.01709
Br12 0.00257 0.00053 -0.00037
Br13 -0.00129 0.00008 0.00343
Br14 -0.00001 0.00431 0.00280
Br15 0.03107 -0.01105 0.02848
Br16 0.00302 -0.00190 0.00795
Br17 -0.00034 -0.00393 -0.00354
Br18 -0.00485 0.00327 -0.00113
Br19 -0.01092 -0.00993 0.03749
Br20 -0.00377 -0.06211 -0.04230
Br21 -0.03379 0.01803 -0.02703
Br22 -0.00253 0.00353 -0.00809
Br23 0.00017 0.00941 0.00043
Br24 0.00833 -0.00382 -0.00260
Sr1 -0.00229 0.00188 -0.00192
Sr2 0.00085 -0.00213 0.00108
Cs1 -0.00140 -0.00372 -0.00055
Cs2 0.00113 0.00265 -0.00021
Cs3 0.00053 -0.00020 -0.00992
Cs4 0.00143 0.00520 -0.00015
Cs5 0.00033 -0.00234 -0.00310
Cs6 -0.00026 0.00359 0.00140
Cs7 -0.00152 -0.00523 0.00074
Cs8 -0.00123 0.00172 0.01407
Hg1 -0.00016 -0.00125 0.00030
Pb1 0.00153 0.01005 0.00890
Pb2 0.01055 0.01317 -0.00982
Pb3 -0.01082 -0.01145 0.01272

Br20 moved by -0.00005 -0.01500 0.00002
Mn1 0.00028 -0.00946 -0.00465
Mn2 0.00231 -0.00054 0.00225
Br1 0.00012 0.00037 -0.02569
Br2 -0.00045 0.00024 0.00143
Br3 0.00223 -0.00091 -0.00044
Br4 0.00284 0.00076 0.00265
Br5 0.00058 0.00129 -0.00226
Br6 -0.00780 0.00251 0.00264
Br7 -0.00234 -0.00348 -0.00062
Br8 -0.00048 -0.00378 0.00442
Br9 -0.00209 -0.00050 -0.00003
Br10 0.00000 0.00025 -0.00439
Br11 0.00492 0.01284 0.01488
Br12 0.00301 -0.00083 0.00049
Br13 0.00202 0.00158 0.00013
Br14 0.00005 0.00615 0.00420
Br15 0.02140 -0.00892 0.01805
Br16 0.00266 -0.00314 0.00869
Br17 -0.00024 -0.00776 -0.00400
Br18 -0.00134 -0.00271 0.00171
Br19 -0.00281 -0.00755 0.02639
Br20 -0.00305 0.02934 0.00017
Br21 -0.01806 0.00119 -0.02195
Br22 -0.00740 -0.00007 -0.00661
Br23 0.00005 -0.01467 -0.01500
Br24 0.00470 0.00011 -0.00634
Sr1 -0.00238 0.00359 -0.00140
Sr2 -0.00036 0.00150 -0.00240
Cs1 -0.00140 -0.00230 0.00060
Cs2 0.00112 0.00291 -0.00060
Cs3 0.00053 -0.00035 -0.00711
Cs4 0.00171 0.00198 -0.00027
Cs5 0.00027 -0.00066 -0.00131
Cs6 -0.00012 -0.00197 -0.00020
Cs7 -0.00142 -0.00135 0.00005
Cs8 -0.00149 -0.00052 0.01230
Hg1 -0.00012 0.00736 0.00434
Pb1 0.00230 -0.00365 0.00177
Pb2 0.01182 0.01927 -0.02114
Pb3 -0.01150 -0.01809 0.01925

Br20 moved by 0.00003 0.00535 0.01401
Mn1 0.00065 0.00688 0.00675
Mn2 0.00118 0.00208 -0.00205
Br1 0.01191 0.01375 -0.03298
Br2 -0.00032 -0.00260 -0.00018
Br3 -0.00150 0.00252 -0.00343
Br4 -0.00187 -0.00185 0.00619
Br5 0.00062 0.00305 0.00068
Br6 -0.00733 0.00207 0.00367
Br7 0.00143 -0.00009 -0.00369
Br8 -0.00049 -0.00528 0.00353
Br9 0.00167 -0.00222 0.00415
Br10 -0.00033 -0.00014 -0.00303
Br11 0.00495 0.01570 0.01689
Br12 0.00255 0.00002 -0.00032
Br13 -0.00170 -0.00019 0.00429
Br14 -0.00004 0.00423 0.00291
Br15 0.03384 -0.00925 0.03130
Br16 0.00298 -0.00215 0.00810
Br17 -0.00033 -0.00487 -0.00390
Br18 -0.00465 0.00161 -0.00243
Br19 -0.01350 -0.00810 0.04131
Br20 -0.00389 -0.05273 -0.05421
Br21 -0.03102 0.01438 -0.02786
Br22 -0.00246 0.00286 -0.00919
Br23 0.00016 0.01005 0.00102
Br24 0.00843 -0.00276 -0.00179
Sr1 -0.00232 0.00225 -0.00253
Sr2 0.00068 -0.00113 0.00126
Cs1 -0.00140 -0.00375 -0.00057
Cs2 0.00112 0.00292 -0.00065
Cs3 0.00053 -0.00060 -0.01050
Cs4 0.00148 0.00460 0.00087
Cs5 0.00033 -0.00263 -0.00272
Cs6 -0.00020 0.00256 0.00297
Cs7 -0.00152 -0.00458 0.00098
Cs8 -0.00122 0.00157 0.01405
Hg1 -0.00015 -0.00069 -0.00103
Pb1 0.00144 0.00909 0.01225
Pb2 0.01090 0.01444 -0.01095
Pb3 -0.01053 -0.01101 0.01081

Br20 moved by -0.00003 -0.00535 -0.01401
Mn1 0.00032 -0.00651 -0.00679
Mn2 0.00246 -0.00010 0.00314
Br1 0.00341 0.00526 -0.02558
Br2 -0.00047 0.00015 0.00121
Br3 0.00197 -0.00048 -0.00089
Br4 0.00296 -0.00012 0.00229
Br5 0.00057 0.00048 -0.00311
Br6 -0.00776 0.00236 0.00222
Br7 -0.00198 -0.00292 -0.00112
Br8 -0.00047 -0.00331 0.00380
Br9 -0.00250 -0.00017 -0.00080
Br10 0.00008 0.00028 -0.00471
Br11 0.00490 0.01266 0.01509
Br12 0.00303 -0.00032 0.00045
Br13 0.00244 0.00186 -0.00073
Br14 0.00007 0.00624 0.00410
Br15 0.01849 -0.01078 0.01508
Br16 0.00271 -0.00289 0.00854
Br17 -0.00024 -0.00680 -0.00363
Br18 -0.00151 -0.00114 0.00299
Br19 -0.00009 -0.00944 0.02236
Br20 -0.00294 0.01963 0.01215
Br21 -0.02099 0.00503 -0.02112
Br22 -0.00748 0.00057 -0.00555
Br23 0.00006 -0.01527 -0.01557
Br24 0.00461 -0.00092 -0.00711
Sr1 -0.00236 0.00323 -0.00080
Sr2 -0.00020 0.00049 -0.00260
Cs1 -0.00140 -0.00228 0.00064
Cs2 0.00112 0.00262 -0.00017
Cs3 0.00054 0.00006 -0.00653
Cs4 0.00166 0.00257 -0.00131
Cs5 0.00026 -0.00035 -0.00170
Cs6 -0.00018 -0.00095 -0.00178
Cs7 -0.00143 -0.00199 -0.00017
Cs8 -0.00150 -0.00037 0.01232
Hg1 -0.00013 0.00676 0.00569
Pb1 0.00238 -0.00255 -0.00153
Pb2 0.01145 0.01799 -0.01995
Pb3 -0.01180 -0.01858 0.02117

Br21 moved by 0.01500 -0.00001 0.00001
Mn1 0.01138 -0.00443 0.00915
Mn2 0.00174 0.00002 -0.00017
Br1 0.02385 0.01211 -0.03398
Br2 -0.00036 0.00091 0.00197
Br3 0.00881 -0.00430 0.00471
Br4 0.00087 -0.00083 0.00414
Br5 0.00056 0.00195 -0.00097
Br6 -0.00715 0.00234 0.00333
Br7 -0.00052 -0.00108 -0.00310
Br8 -0.00025 -0.00322 0.00469
Br9 -0.00045 -0.00143 0.00194
Br10 -0.00045 0.00022 -0.00357
Br11 0.00760 0.01812 0.02172
Br12 0.00256 0.00002 0.00000
Br13 -0.00092 -0.00044 0.00355
Br14 -0.00003 0.00491 0.00338
Br15 0.02718 -0.01042 0.02382
Br16 0.00312 -0.00234 0.00829
Br17 0.00014 -0.00832 -0.00487
Br18 -0.00278 -0.00004 0.00027
Br19 -0.00958 -0.01118 0.03571
Br20 -0.00098 -0.02458 -0.02356
Br21 -0.07231 0.02753 -0.05051
Br22 -0.00528 0.00153 -0.00736
Br23 0.00035 -0.00492 -0.00841
Br24 0.00612 -0.00161 -0.00462
Sr1 -0.00219 0.00103 -0.00283
Sr2 0.00024 0.00052 -0.00009
Cs1 -0.00124 -0.00247 -0.00011
Cs2 0.00126 0.00268 -0.00100
Cs3 0.00044 -0.00008 -0.00912
Cs4 0.00147 0.00401 -0.00059
Cs5 0.00167 -0.00256 -0.00381
Cs6 0.00137 0.00300 0.00108
Cs7 -0.00143 -0.00388 0.00111
Cs8 -0.00133 0.00031 0.01398
Hg1 -0.00289 0.00511 -0.00031
Pb1 0.00216 0.00518 0.00713
Pb2 0.01702 0.01019 -0.00523
Pb3 -0.00968 -0.01355 0.01422

Br21 moved by -0.01500 0.00001 -0.00001
Mn1 -0.01144 0.00670 -0.00936
Mn2 0.00190 0.00194 0.00126
Br1 -0.00882 0.00680 -0.02449
Br2 -0.00044 -0.00334 -0.00092
Br3 -0.00822 0.00627 -0.00895
Br4 0.00025 -0.00113 0.00433
Br5 0.00063 0.00159 -0.00144
Br6 -0.00794 0.00209 0.00255
Br7 -0.00007 -0.00195 -0.00170
Br8 -0.00071 -0.00537 0.00264
Br9 -0.00039 -0.00096 0.00139
Br10 0.00020 -0.00007 -0.00417
Br11 0.00224 0.01020 0.01018
Br12 0.00303 -0.00032 0.00013
Br13 0.00165 0.00210 0.00000
Br14 0.00006 0.00554 0.00361
Br15 0.02529 -0.00958 0.02269
Br16 0.00256 -0.00270 0.00835
Br17 -0.00072 -0.00337 -0.00266
Br18 -0.00336 0.00053 0.00033
Br19 -0.00411 -0.00636 0.02819
Br20 -0.00590 -0.00880 -0.01881
Br21 0.02108 -0.00840 0.00182
Br22 -0.00469 0.00191 -0.00733
Br23 -0.00013 -0.00049 -0.00626
Br24 0.00689 -0.00207 -0.00431
Sr1 -0.00248 0.00445 -0.00050
Sr2 0.00024 -0.00117 -0.00124
Cs1 -0.00155 -0.00354 0.00016
Cs2 0.00098 0.00285 0.00017
Cs3 0.00063 -0.00045 -0.00791
Cs4 0.00167 0.00310 0.00023
Cs5 -0.00103 -0.00045 -0.00068
Cs6 -0.00170 -0.00129 0.00012
Cs7 -0.00155 -0.00272 -0.00029
Cs8 -0.00141 0.00093 0.01236
Hg1 0.00257 0.00107 0.00497
Pb1 0.00169 0.00053 0.00297
Pb2 0.00584 0.02196 -0.02519
Pb3 -0.01263 -0.01601 0.01777

Br21 moved by 0.00005 0.01500 -0.00002
Mn1 -0.00426 0.00529 -0.00377
Mn2 0.00187 0.00171 0.00035
Br1 0.00557 0.00697 -0.02722
Br2 0.00021 -0.00322 0.00034
Br3 -0.00428 0.00400 -0.00611
Br4 0.00044 -0.00093 0.00476
Br5 0.00064 0.00157 -0.00132
Br6 -0.00749 0.00207 0.00318
Br7 -0.00014 -0.00083 -0.00373
Br8 -0.00056 -0.00478 0.00311
Br9 -0.00059 -0.00073 0.00106
Br10 -0.00017 -0.00011 -0.00372
Br11 0.00609 0.01329 0.01740
Br12 0.00281 0.00015 0.00025
Br13 0.00125 0.00172 0.00055
Br14 0.00004 0.00576 0.00337
Br15 0.02590 -0.01013 0.02277
Br16 0.00280 -0.00240 0.00842
Br17 -0.00196 -0.00305 -0.00386
Br18 -0.00334 0.00131 0.00020
Br19 -0.00585 -0.00581 0.02582
Br20 -0.00785 -0.00823 -0.01939
Br21 -0.00823 -0.01555 -0.00999
Br22 -0.00483 0.00249 -0.00741
Br23 0.00000 -0.00076 -0.00655
Br24 0.00674 -0.00197 -0.00416
Sr1 -0.00234 0.00307 -0.00183
Sr2 0.00027 -0.00206 -0.00110
Cs1 -0.00146 -0.00368 0.00023
Cs2 0.00109 0.00284 -0.00005
Cs3 0.00066 -0.00015 -0.00825
Cs4 0.00164 0.00286 0.00029
Cs5 -0.00049 -0.00011 -0.00136
Cs6 0.00183 0.00440 0.00047
Cs7 -0.00163 -0.00341 0.00008
Cs8 -0.00117 0.00158 0.01262
Hg1 0.00095 0.00125 0.00441
Pb1 0.00170 0.00006 0.00317
Pb2 0.00675 0.02140 -0.02089
Pb3 -0.01252 -0.01588 0.01786

Br21 moved by -0.00005 -0.01500 0.00002
Mn1 0.00508 -0.00365 0.00433
Mn2 0.00178 0.00027 0.00073
Br1 0.00977 0.01200 -0.03137
Br2 -0.00102 0.00078 0.00070
Br3 0.00480 -0.00199 0.00183
Br4 0.00068 -0.00103 0.00372
Br5 0.00055 0.00197 -0.00110
Br6 -0.00760 0.00236 0.00270
Br7 -0.00042 -0.00221 -0.00104
Br8 -0.00040 -0.00381 0.00421
Br9 -0.00025 -0.00167 0.00228
Br10 -0.00009 0.00025 -0.00403
Br11 0.00376 0.01510 0.01459
Br12 0.00277 -0.00044 -0.00013
Br13 -0.00051 -0.00005 0.00299
Br14 -0.00001 0.00468 0.00361
Br15 0.02657 -0.00987 0.02374
Br16 0.00289 -0.00263 0.00822
Br17 0.00144 -0.00869 -0.00364
Br18 -0.00281 -0.00083 0.00041
Br19 -0.00786 -0.01169 0.03797
Br20 0.00086 -0.02505 -0.02297
Br21 -0.04381 0.03465 -0.03899
Br22 -0.00515 0.00095 -0.00728
Br23 0.00022 -0.00463 -0.00810
Br24 0.00628 -0.00171 -0.00477
Sr1 -0.00233 0.00239 -0.00151
Sr2 0.00022 0.00141 -0.00022
Cs1 -0.00134 -0.00233 -0.00017
Cs2 0.00115 0.00269 -0.00078
Cs3 0.00041 -0.00038 -0.00878
Cs4 0.00149 0.00425 -0.00064
Cs5 0.00110 -0.00286 -0.00307
Cs6 -0.00205 -0.00257 0.00073
Cs7 -0.00137 -0.00324 0.00075
Cs8 -0.00155 -0.00035 0.01369
Hg1 -0.00123 0.00490 0.00027
Pb1 0.00214 0.00564 0.00691
Pb2 0.01572 0.01107 -0.00994
Pb3 -0.00980 -0.01368 0.01415

Br21 moved by 0.00003 0.00535 0.01401
Mn1 0.00435 -0.00045 0.00596
Mn2 0.00179 -0.00011 -0.00089
Br1 0.01000 0.01052 -0.03281
Br2 0.00040 -0.00005 0.00235
Br3 0.00560 -0.00256 0.00241
Br4 0.00067 -0.00079 0.00432
Br5 0.00057 0.00193 -0.00061
Br6 -0.00724 0.00257 0.00399
Br7 -0.00042 -0.00254 -0.00139
Br8 -0.00036 -0.00350 0.00472
Br9 -0.00017 -0.00174 0.00240
Br10 -0.00036 0.00032 -0.00297
Br11 0.00907 0.01778 0.02208
Br12 0.00265 0.00021 -0.00001
Br13 -0.00073 -0.00023 0.00326
Br14 -0.00004 0.00499 0.00335
Br15 0.02669 -0.01060 0.02340
Br16 0.00295 -0.00185 0.00840
Br17 -0.00122 -0.00620 -0.00581
Br18 -0.00318 0.00048 0.00002
Br19 -0.00810 -0.01343 0.03792
Br20 -0.00459 -0.01613 -0.02304
Br21 -0.04415 0.01440 -0.05258
Br22 -0.00492 0.00184 -0.00757
Br23 0.00022 -0.00384 -0.00776
Br24 0.00643 -0.00148 -0.00426
Sr1 -0.00216 0.00087 -0.00337
Sr2 0.00026 -0.00046 -0.00006
Cs1 -0.00135 -0.00263 -0.00005
Cs2 0.00117 0.00270 -0.00119
Cs3 0.00043 -0.00013 -0.00942
Cs4 0.00144 0.00392 -0.00019
Cs5 -0.00117 -0.00072 0.00053
Cs6 0.00079 0.00239 0.00161
Cs7 -0.00164 -0.00347 0.00169
Cs8 -0.00110 0.00018 0.01304
Hg1 -0.00149 0.00474 -0.00021
Pb1 0.00195 0.00315 0.00580
Pb2 0.01659 0.01308 -0.00699
Pb3 -0.00955 -0.01318 0.01391

Br21 moved by -0.00003 -0.00535 -0.01401
Mn1 -0.00356 0.00224 -0.00532
Mn2 0.00186 0.00206 0.00199
Br1 0.00535 0.00845 -0.02579
Br2 -0.00117 -0.00239 -0.00126
Br3 -0.00505 0.00455 -0.00667
Br4 0.00046 -0.00118 0.00415
Br5 0.00061 0.00161 -0.00181
Br6 -0.00785 0.00187 0.00189
Br7 -0.00015 -0.00051 -0.00339
Br8 -0.00060 -0.00510 0.00261
Br9 -0.00068 -0.00066 0.00093
Br10 0.00011 -0.00018 -0.00478
Br11 0.00067 0.01051 0.00976
Br12 0.00294 -0.00051 0.00014
Br13 0.00147 0.00190 0.00028
Br14 0.00007 0.00547 0.00364
Br15 0.02578 -0.00940 0.02311
Br16 0.00273 -0.00319 0.00825
Br17 0.00063 -0.00546 -0.00173
Br18 -0.00297 0.00001 0.00058
Br19 -0.00561 -0.00402 0.02588
Br20 -0.00227 -0.01736 -0.01937
Br21 -0.00794 0.00507 0.00384
Br22 -0.00505 0.00159 -0.00713
Br23 0.00000 -0.00157 -0.00691
Br24 0.00658 -0.00219 -0.00468
Sr1 -0.00252 0.00462 0.00005
Sr2 0.00022 -0.00019 -0.00129
Cs1 -0.00145 -0.00339 0.00011
Cs2 0.00108 0.00285 0.00037
Cs3 0.00063 -0.00042 -0.00760
Cs4 0.00171 0.00320 -0.00017
Cs5 0.00190 -0.00234 -0.00515
Cs6 -0.00114 -0.00075 -0.00043
Cs7 -0.00132 -0.00311 -0.00089
Cs8 -0.00165 0.00107 0.01333
Hg1 0.00119 0.00143 0.00489
Pb1 0.00190 0.00256 0.00432
Pb2 0.00596 0.01923 -0.02385
Pb3 -0.01278 -0.01639 0.01809

Br22 moved by 0.01500 -0.00001 0.00001
Mn1 0.00046 -0.00022 -0.00030
Mn2 0.00153 -0.00082 0.00327
Br1 0.00793 0.00974 -0.02926
Br2 -0.00036 0.00017 0.00121
Br3 0.00067 0.00090 -0.00191
Br4 0.01111 0.00223 -0.00076
Br5 0.00061 0.00059 -0.00228
Br6 -0.00785 0.00263 0.00233
Br7 -0.00064 -0.00167 -0.00213
Br8 -0.00045 -0.00424 0.00349
Br9 -0.00089 -0.00118 0.00139
Br10 0.00013 0.00047 -0.00448
Br11 0.00496 0.01443 0.01597
Br12 0.00204 -0.00007 -0.00005
Br13 0.00082 0.00082 0.00140
Br14 0.00026 0.00328 0.00107
Br15 0.02650 -0.01009 0.02331
Br16 0.00439 -0.00123 0.00642
Br17 0.00001 -0.00298 -0.00295
Br18 0.00519 -0.00131 0.00239
Br19 -0.00707 -0.00883 0.03206
Br20 -0.00313 -0.01430 -0.01944
Br21 -0.02629 0.00984 -0.02449
Br22 -0.04872 -0.01472 0.01546
Br23 0.00084 -0.00565 -0.00966
Br24 0.00599 -0.00113 -0.00553
Sr1 -0.00278 0.00207 -0.00073
Sr2 0.00551 0.00547 -0.00940
Cs1 -0.00045 -0.00126 0.00147
Cs2 0.00119 0.00266 -0.00001
Cs3 0.00054 -0.00010 -0.00794
Cs4 0.00143 0.00381 -0.00054
Cs5 0.00036 -0.00183 -0.00193
Cs6 0.00058 -0.00060 -0.00048
Cs7 -0.00160 -0.00303 0.00005
Cs8 -0.00135 0.00001 0.01320
Hg1 -0.00014 0.00428 0.00317
Pb1 0.01873 0.01029 -0.00370
Pb2 0.01120 0.01461 -0.01692
Pb3 -0.01115 -0.01301 0.01720

Br22 moved by -0.01500 0.00001 -0.00001
Mn1 0.00056 0.00189 0.00100
Mn2 0.00213 0.00281 -0.00222
Br1 0.00735 0.00921 -0.02930
Br2 -0.00044 -0.00264 -0.00018
Br3 -0.00017 0.00112 -0.00239
Br4 -0.01012 -0.00426 0.00934
Br5 0.00057 0.00297 -0.00012
Br6 -0.00723 0.00181 0.00356
Br7 0.00008 -0.00137 -0.00266
Br8 -0.00051 -0.00437 0.00382
Br9 0.00005 -0.00122 0.00195
Br10 -0.00038 -0.00033 -0.00327
Br11 0.00489 0.01393 0.01600
Br12 0.00355 -0.00025 0.00019
Br13 -0.00007 0.00085 0.00214
Br14 -0.00024 0.00718 0.00593
Br15 0.02596 -0.00991 0.02319
Br16 0.00130 -0.00381 0.01023
Br17 -0.00060 -0.00871 -0.00457
Br18 -0.01133 0.00183 -0.00184
Br19 -0.00662 -0.00868 0.03178
Br20 -0.00374 -0.01917 -0.02296
Br21 -0.02570 0.00952 -0.02451
Br22 0.04002 0.01852 -0.03060
Br23 -0.00063 0.00031 -0.00496
Br24 0.00706 -0.00255 -0.00339
Sr1 -0.00190 0.00342 -0.00261
Sr2 -0.00489 -0.00587 0.00770
Cs1 -0.00233 -0.00473 -0.00135
Cs2 0.00106 0.00287 -0.00083
Cs3 0.00053 -0.00043 -0.00909
Cs4 0.00169 0.00329 0.00017
Cs5 0.00023 -0.00114 -0.00247
Cs6 -0.00094 0.00215 0.00167
Cs7 -0.00137 -0.00351 0.00077
Cs8 -0.00136 0.00123 0.01309
Hg1 -0.00014 0.00186 0.00152
Pb1 -0.01619 -0.00513 0.01449
Pb2 0.01116 0.01788 -0.01402
Pb3 -0.01118 -0.01657 0.01480

Br22 moved by 0.00005 0.01500 -0.00002
Mn1 0.00060 -0.00063 -0.00034
Mn2 0.00171 -0.00033 0.00257
Br1 0.00793 0.01051 -0.02948
Br2 -0.00038 0.00023 0.00094
Br3 0.00042 0.00117 -0.00197
Br4 0.00363 0.00093 0.00088
Br5 0.00060 0.00119 -0.00168
Br6 -0.00783 0.00268 0.00224
Br7 -0.00043 -0.00138 -0.00214
Br8 -0.00049 -0.00438 0.00342
Br9 -0.00046 -0.00131 0.00188
Br10 0.00013 0.00052 -0.00454
Br11 0.00493 0.01477 0.01604
Br12 0.00180 0.00063 -0.00191
Br13 0.00033 0.00074 0.00212
Br14 -0.00039 0.00404 0.00393
Br15 0.02633 -0.00990 0.02376
Br16 0.00394 -0.00145 0.00668
Br17 0.00097 -0.00161 -0.00325
Br18 -0.00169 -0.00186 0.00177
Br19 -0.00699 -0.00870 0.03223
Br20 -0.00224 -0.01493 -0.02065
Br21 -0.02619 0.01045 -0.02466
Br22 -0.02200 -0.02348 0.00797
Br23 -0.00112 -0.00435 -0.00689
Br24 0.00732 -0.00095 -0.00633
Sr1 -0.00239 0.00176 -0.00040
Sr2 0.00711 0.00837 -0.01155
Cs1 -0.00015 -0.00065 0.00221
Cs2 0.00114 0.00276 -0.00017
Cs3 0.00051 0.00000 -0.00827
Cs4 0.00143 0.00429 -0.00063
Cs5 0.00032 -0.00215 -0.00192
Cs6 -0.00235 0.00626 0.00113
Cs7 -0.00061 -0.00473 0.00031
Cs8 -0.00138 -0.00011 0.01338
Hg1 -0.00020 0.00353 0.00223
Pb1 0.00622 0.00885 0.00216
Pb2 0.01118 0.01324 -0.01666
Pb3 -0.01117 -0.01399 0.01557

Br22 moved by -0.00005 -0.01500 0.00002
Mn1 0.00040 0.00229 0.00104
Mn2 0.00193 0.00228 -0.00146
Br1 0.00736 0.00844 -0.02908
Br2 -0.00042 -0.00266 0.00011
Br3 0.00009 0.00084 -0.00232
Br4 -0.00246 -0.00288 0.00757
Br5 0.00059 0.00235 -0.00074
Br6 -0.00726 0.00176 0.00364
Br7 -0.00014 -0.00167 -0.00264
Br8 -0.00047 -0.00422 0.00390
Br9 -0.00039 -0.00108 0.00146
Br10 -0.00039 -0.00037 -0.00321
Br11 0.00492 0.01359 0.01592
Br12 0.00378 -0.00093 0.00203
Br13 0.00042 0.00093 0.00141
Br14 0.00042 0.00642 0.00307
Br15 0.02613 -0.01010 0.02273
Br16 0.00175 -0.00359 0.00996
Br17 -0.00152 -0.01000 -0.00428
Br18 -0.00445 0.00234 -0.00117
Br19 -0.00671 -0.00881 0.03161
Br20 -0.00468 -0.01854 -0.02173
Br21 -0.02581 0.00892 -0.02434
Br22 0.01166 0.02715 -0.02237
Br23 0.00133 -0.00105 -0.00776
Br24 0.00568 -0.00273 -0.00257
Sr1 -0.00228 0.00372 -0.00292
Sr2 -0.00639 -0.00894 0.00986
Cs1 -0.00262 -0.00535 -0.00208
Cs2 0.00111 0.00278 -0.00065
Cs3 0.00055 -0.00054 -0.00876
Cs4 0.00171 0.00283 0.00027
Cs5 0.00027 -0.00083 -0.00248
Cs6 0.00214 -0.00500 -0.00001
Cs7 -0.00234 -0.00183 0.00049
Cs8 -0.00133 0.00134 0.01292
Hg1 -0.00008 0.00263 0.00246
Pb1 -0.00245 -0.00311 0.00798
Pb2 0.01118 0.01922 -0.01431
Pb3 -0.01115 -0.01558 0.01644

Br22 moved by 0.00003 0.00535 0.01401
Mn1 0.00063 0.00076 0.00059
Mn2 0.00186 0.00218 -0.00118
Br1 0.00780 0.00983 -0.02958
Br2 -0.00041 -0.00180 0.00020
Br3 0.00016 0.00153 -0.00229
Br4 -0.00180 -0.00303 0.00675
Br5 0.00059 0.00260 0.00000
Br6 -0.00729 0.00178 0.00359
Br7 -0.00015 -0.00117 -0.00250
Br8 -0.00048 -0.00409 0.00414
Br9 -0.00020 -0.00110 0.00247
Br10 -0.00037 -0.00034 -0.00324
Br11 0.00493 0.01394 0.01595
Br12 0.00377 -0.00167 0.00152
Br13 0.00005 0.00098 0.00291
Br14 -0.00135 0.00762 0.00759
Br15 0.02619 -0.00985 0.02346
Br16 0.00174 -0.00364 0.00994
Br17 0.00000 -0.00616 -0.00499
Br18 -0.00429 0.00086 -0.00195
Br19 -0.00683 -0.00858 0.03207
Br20 -0.00241 -0.01678 -0.02255
Br21 -0.02608 0.00990 -0.02476
Br22 0.01031 0.00655 -0.03889
Br23 -0.00169 -0.00140 -0.00530
Br24 0.00570 -0.00329 -0.00307
Sr1 -0.00228 0.00354 -0.00297
Sr2 -0.00700 -0.00727 0.01240
Cs1 0.00155 0.00014 0.00625
Cs2 0.00110 0.00275 -0.00109
Cs3 0.00055 -0.00027 -0.00925
Cs4 0.00080 0.00296 -0.00142
Cs5 0.00029 -0.00128 -0.00230
Cs6 -0.00115 0.00318 0.00208
Cs7 -0.00132 -0.00344 0.00126
Cs8 -0.00134 0.00092 0.01330
Hg1 -0.00025 0.00187 0.00120
Pb1 -0.00124 0.00207 0.01065
Pb2 0.01115 0.01608 -0.01441
Pb3 -0.01117 -0.01688 0.01344

Br22 moved by -0.00003 -0.00535 -0.01401
Mn1 0.00038 0.00090 0.00010
Mn2 0.00178 -0.00023 0.00230
Br1 0.00749 0.00912 -0.02898
Br2 -0.00038 -0.00064 0.00085
Br3 0.00035 0.00049 -0.00201
Br4 0.00297 0.00108 0.00169
Br5 0.00060 0.00093 -0.00242
Br6 -0.00780 0.00265 0.00229
Br7 -0.00042 -0.00188 -0.00228
Br8 -0.00048 -0.00450 0.00319
Br9 -0.00065 -0.00129 0.00086
Br10 0.00012 0.00049 -0.00451
Br11 0.00492 0.01441 0.01601
Br12 0.00181 0.00139 -0.00139
Br13 0.00070 0.00070 0.00063
Br14 0.00142 0.00281 -0.00068
Br15 0.02627 -0.01015 0.02305
Br16 0.00394 -0.00140 0.00670
Br17 -0.00058 -0.00553 -0.00254
Br18 -0.00185 -0.00037 0.00256
Br19 -0.00688 -0.00894 0.03178
Br20 -0.00447 -0.01668 -0.01982
Br21 -0.02592 0.00947 -0.02424
Br22 -0.02077 -0.00353 0.02414
Br23 0.00185 -0.00398 -0.00931
Br24 0.00731 -0.00041 -0.00584
Sr1 -0.00240 0.00194 -0.00035
Sr2 0.00775 0.00696 -0.01398
Cs1 -0.00415 -0.00596 -0.00585
Cs2 0.00115 0.00279 0.00027
Cs3 0.00051 -0.00026 -0.00777
Cs4 0.00235 0.00415 0.00106
Cs5 0.00031 -0.00170 -0.00211
Cs6 0.00081 -0.00165 -0.00089
Cs7 -0.00163 -0.00312 -0.00046
Cs8 -0.00138 0.00032 0.01300
Hg1 -0.00004 0.00428 0.00350
Pb1 0.00507 0.00361 -0.00059
Pb2 0.01121 0.01638 -0.01653
Pb3 -0.01115 -0.01266 0.01857

Br23 moved by 0.01500 -0.00001 0.00001
Mn1 0.00040 0.00083 0.00034
Mn2 0.00131 0.00092 0.00076
Br1 0.00779 0.00955 -0.02938
Br2 -0.00021 -0.00117 0.00051
Br3 0.00218 -0.00197 -0.00154
Br4 0.00107 0.00019 0.00460
Br5 0.00070 0.00174 -0.00126
Br6 -0.00760 0.00225 0.00288
Br7 0.00112 0.00110 -0.00308
Br8 -0.00065 -0.00431 0.00366
Br9 0.00158 -0.00059 0.00474
Br10 -0.00012 0.00007 -0.00383
Br11 0.00494 0.01418 0.01598
Br12 0.00275 -0.00013 0.00003
Br13 0.00182 0.00037 -0.00111
Br14 0.00022 0.00521 0.00345
Br15 0.02645 -0.01007 0.02340
Br16 0.00287 -0.00253 0.00832
Br17 -0.00018 -0.00580 -0.00373
Br18 -0.00298 0.00093 0.00132
Br19 -0.00673 -0.00872 0.03184
Br20 -0.00338 -0.01666 -0.02116
Br21 -0.02576 0.00957 -0.02434
Br22 -0.00425 0.00048 -0.00878
Br23 -0.00992 -0.00211 -0.00702
Br24 0.00666 -0.00285 -0.00469
Sr1 -0.00230 0.00273 -0.00166
Sr2 -0.00026 -0.00052 -0.00050
Cs1 -0.00035 -0.00301 -0.00007
Cs2 0.00090 0.00273 -0.00037
Cs3 0.00113 -0.00026 -0.00856
Cs4 0.00177 0.00354 -0.00020
Cs5 0.00030 -0.00148 -0.00221
Cs6 -0.00030 0.00088 0.00052
Cs7 -0.00089 -0.00325 0.00043
Cs8 -0.00117 0.00062 0.01316
Hg1 -0.00034 0.00297 0.00224
Pb1 0.00407 0.00289 0.00510
Pb2 0.00989 0.01631 -0.01567
Pb3 -0.01246 -0.01460 0.01589

Br23 moved by -0.01500 0.00001 -0.00001
Mn1 0.00061 0.00083 0.00036
Mn2 0.00233 0.00105 0.00034
Br1 0.00749 0.00941 -0.02918
Br2 -0.00059 -0.00128 0.00054
Br3 -0.00167 0.00401 -0.00274
Br4 0.00005 -0.00218 0.00387
Br5 0.00049 0.00180 -0.00115
Br6 -0.00749 0.00218 0.00301
Br7 -0.00170 -0.00413 -0.00169
Br8 -0.00031 -0.00427 0.00367
Br9 -0.00244 -0.00178 -0.00138
Br10 -0.00014 0.00008 -0.00391
Br11 0.00491 0.01417 0.01599
Br12 0.00283 -0.00017 0.00010
Br13 -0.00105 0.00132 0.00465
Br14 -0.00018 0.00525 0.00354
Br15 0.02601 -0.00992 0.02310
Br16 0.00282 -0.00251 0.00833
Br17 -0.00040 -0.00587 -0.00379
Br18 -0.00316 -0.00045 -0.00073
Br19 -0.00697 -0.00879 0.03201
Br20 -0.00350 -0.01677 -0.02122
Br21 -0.02624 0.00979 -0.02466
Br22 -0.00572 0.00294 -0.00594
Br23 0.01017 -0.00332 -0.00766
Br24 0.00636 -0.00083 -0.00424
Sr1 -0.00237 0.00275 -0.00167
Sr2 0.00074 -0.00012 -0.00083
Cs1 -0.00252 -0.00300 0.00014
Cs2 0.00135 0.00282 -0.00044
Cs3 -0.00006 -0.00027 -0.00848
Cs4 0.00137 0.00358 -0.00015
Cs5 0.00029 -0.00150 -0.00220
Cs6 -0.00008 0.00074 0.00067
Cs7 -0.00206 -0.00332 0.00037
Cs8 -0.00154 0.00062 0.01315
Hg1 0.00006 0.00305 0.00236
Pb1 -0.00023 0.00292 0.00506
Pb2 0.01247 0.01616 -0.01529
Pb3 -0.00987 -0.01497 0.01612

Br23 moved by 0.00005 0.01500 -0.00002
Mn1 0.00036 -0.00340 -0.00153
Mn2 0.00257 -0.00117 0.00293
Br1 0.00995 0.01135 -0.03111
Br2 -0.00047 0.00171 0.00156
Br3 -0.00782 0.00883 -0.00556
Br4 0.00359 0.00117 0.00256
Br5 0.00051 -0.00001 -0.00283
Br6 -0.00762 0.00274 0.00255
Br7 0.00648 0.00637 -0.00629
Br8 -0.00051 -0.00631 0.00250
Br9 0.00554 -0.00290 0.00791
Br10 -0.00008 0.00066 -0.00441
Br11 0.00491 0.01393 0.01531
Br12 0.00294 -0.00046 0.00025
Br13 -0.00464 -0.00119 0.00812
Br14 0.00004 0.00589 0.00480
Br15 0.02807 -0.01064 0.02515
Br16 0.00285 -0.00263 0.00866
Br17 -0.00026 -0.00724 -0.00468
Br18 -0.00127 -0.00208 0.00286
Br19 -0.00883 -0.00941 0.03369
Br20 -0.00340 -0.00474 -0.01230
Br21 -0.02821 0.01163 -0.02645
Br22 -0.00795 0.00010 -0.00533
Br23 0.00065 -0.04782 -0.03085
Br24 0.00397 0.00107 -0.00670
Sr1 -0.00237 0.00237 -0.00136
Sr2 -0.00024 0.00126 -0.00237
Cs1 -0.00142 0.00007 0.00101
Cs2 0.00111 0.00157 -0.00139
Cs3 0.00041 0.00154 -0.00814
Cs4 0.00160 0.00333 -0.00187
Cs5 0.00030 -0.00139 -0.00176
Cs6 -0.00015 -0.00038 -0.00018
Cs7 -0.00138 -0.00191 0.00137
Cs8 -0.00141 -0.00161 0.01326
Hg1 0.00002 0.01505 0.00948
Pb1 0.00234 0.01303 0.00883
Pb2 0.01075 0.01254 -0.01041
Pb3 -0.01084 -0.01090 0.01271

Br23 moved by -0.00005 -0.01500 0.00002
Mn1 0.00065 0.00509 0.00228
Mn2 0.00107 0.00313 -0.00186
Br1 0.00535 0.00760 -0.02746
Br2 -0.00033 -0.00414 -0.00051
Br3 0.00812 -0.00665 0.00118
Br4 -0.00251 -0.00315 0.00591
Br5 0.00068 0.00356 0.00040
Br6 -0.00746 0.00170 0.00334
Br7 -0.00689 -0.00924 0.00142
Br8 -0.00045 -0.00238 0.00477
Br9 -0.00631 0.00045 -0.00453
Br10 -0.00019 -0.00052 -0.00333
Br11 0.00494 0.01441 0.01664
Br12 0.00264 0.00016 -0.00012
Br13 0.00534 0.00281 -0.00455
Br14 0.00000 0.00457 0.00219
Br15 0.02438 -0.00935 0.02134
Br16 0.00284 -0.00241 0.00798
Br17 -0.00031 -0.00447 -0.00285
Br18 -0.00488 0.00262 -0.00224
Br19 -0.00487 -0.00809 0.03014
Br20 -0.00348 -0.02883 -0.03018
Br21 -0.02379 0.00775 -0.02256
Br22 -0.00200 0.00339 -0.00935
Br23 -0.00043 0.04237 0.01619
Br24 0.00908 -0.00480 -0.00221
Sr1 -0.00230 0.00313 -0.00195
Sr2 0.00072 -0.00190 0.00103
Cs1 -0.00137 -0.00609 -0.00095
Cs2 0.00113 0.00397 0.00056
Cs3 0.00066 -0.00214 -0.00880
Cs4 0.00154 0.00377 0.00152
Cs5 0.00029 -0.00158 -0.00264
Cs6 -0.00022 0.00198 0.00137
Cs7 -0.00157 -0.00459 -0.00062
Cs8 -0.00129 0.00285 0.01302
Hg1 -0.00030 -0.00779 -0.00392
Pb1 0.00150 -0.00842 0.00052
Pb2 0.01161 0.01992 -0.02049
Pb3 -0.01148 -0.01867 0.01931

Br23 moved by 0.00003 0.00535 0.01401
Mn1 0.00035 -0.00263 -0.00250
Mn2 0.00239 -0.00023 0.00297
Br1 0.00950 0.01075 -0.03058
Br2 -0.00043 0.00058 0.00103
Br3 -0.00528 0.00588 -0.00575
Br4 0.00337 0.00034 0.00172
Br5 0.00050 -0.00011 -0.00277
Br6 -0.00771 0.00225 0.00255
Br7 0.00414 0.00315 -0.00611
Br8 -0.00050 -0.00611 0.00231
Br9 0.00753 -0.00148 0.00996
Br10 -0.00014 0.00034 -0.00424
Br11 0.00491 0.01354 0.01598
Br12 0.00295 -0.00038 0.00072
Br13 -0.00676 0.00015 0.01091
Br14 0.00007 0.00655 0.00551
Br15 0.02830 -0.01084 0.02567
Br16 0.00278 -0.00272 0.00896
Br17 -0.00025 -0.00732 -0.00454
Br18 -0.00094 -0.00028 0.00429
Br19 -0.00906 -0.00957 0.03435
Br20 -0.00341 -0.00527 -0.01250
Br21 -0.02778 0.01110 -0.02589
Br22 -0.00821 0.00155 -0.00480
Br23 0.00058 -0.04078 -0.04138
Br24 0.00428 -0.00040 -0.00742
Sr1 -0.00239 0.00288 -0.00197
Sr2 -0.00046 0.00090 -0.00323
Cs1 -0.00139 -0.00104 0.00251
Cs2 0.00112 0.00142 -0.00100
Cs3 0.00043 0.00038 -0.00647
Cs4 0.00162 0.00291 -0.00235
Cs5 0.00030 -0.00111 -0.00222
Cs6 -0.00015 -0.00037 -0.00014
Cs7 -0.00136 -0.00178 0.00117
Cs8 -0.00140 -0.00094 0.01350
Hg1 0.00001 0.01446 0.01017
Pb1 0.00227 0.01081 0.01167
Pb2 0.01095 0.01412 -0.01143
Pb3 -0.01065 -0.01071 0.01133

Br23 moved by -0.00003 -0.00535 -0.01401
Mn1 0.00066 0.00433 0.00321
Mn2 0.00125 0.00220 -0.00187
Br1 0.00578 0.00819 -0.02797
Br2 -0.00037 -0.00302 0.00001
Br3 0.00573 -0.00384 0.00140
Br4 -0.00226 -0.00228 0.00678
Br5 0.00069 0.00364 0.00033
Br6 -0.00738 0.00218 0.00333
Br7 -0.00467 -0.00618 0.00128
Br8 -0.00046 -0.00257 0.00495
Br9 -0.00819 -0.00093 -0.00645
Br10 -0.00012 -0.00020 -0.00351
Br11 0.00494 0.01480 0.01598
Br12 0.00263 0.00009 -0.00060
Br13 0.00733 0.00150 -0.00717
Br14 -0.00004 0.00391 0.00148
Br15 0.02417 -0.00916 0.02083
Br16 0.00291 -0.00231 0.00767
Br17 -0.00033 -0.00436 -0.00298
Br18 -0.00524 0.00075 -0.00376
Br19 -0.00465 -0.00794 0.02950
Br20 -0.00347 -0.02829 -0.02997
Br21 -0.02420 0.00826 -0.02310
Br22 -0.00171 0.00188 -0.00992
Br23 -0.00038 0.03541 0.02665
Br24 0.00874 -0.00325 -0.00148
Sr1 -0.00229 0.00261 -0.00134
Sr2 0.00095 -0.00157 0.00189
Cs1 -0.00141 -0.00498 -0.00244
Cs2 0.00113 0.00411 0.00018
Cs3 0.00063 -0.00098 -0.01045
Cs4 0.00151 0.00419 0.00200
Cs5 0.00029 -0.00186 -0.00218
Cs6 -0.00023 0.00198 0.00132
Cs7 -0.00160 -0.00474 -0.00042
Cs8 -0.00132 0.00218 0.01279
Hg1 -0.00029 -0.00714 -0.00488
Pb1 0.00158 -0.00618 -0.00223
Pb2 0.01142 0.01836 -0.01954
Pb3 -0.01166 -0.01881 0.02067

Br24 moved by 0.01500 -0.00001 0.00001
Mn1 0.00043 -0.00016 -0.00032
Mn2 0.01596 -0.00455 0.00870
Br1 0.00799 0.00962 -0.02939
Br2 0.00266 -0.00906 -0.00230
Br3 0.00078 0.00055 -0.00204
Br4 0.01433 0.00260 -0.00123
Br5 0.00366 0.00712 0.00497
Br6 -0.00578 0.00235 0.00275
Br7 -0.00077 -0.00187 -0.00226
Br8 -0.00057 -0.00448 0.00363
Br9 -0.00095 -0.00105 0.00128
Br10 -0.00162 -0.00300 0.00076
Br11 0.00485 0.01435 0.01624
Br12 0.00291 -0.00062 0.00073
Br13 0.00081 0.00099 0.00150
Br14 0.00016 0.00638 0.00445
Br15 0.02661 -0.00989 0.02357
Br16 0.00282 -0.00299 0.00899
Br17 -0.00013 -0.00713 -0.00446
Br18 0.00220 -0.00461 0.00711
Br19 -0.00724 -0.00870 0.03217
Br20 -0.00343 -0.01491 -0.01983
Br21 -0.02638 0.00992 -0.02467
Br22 -0.00551 0.00253 -0.00851
Br23 0.00026 -0.00525 -0.00874
Br24 -0.03744 0.01142 -0.02347
Sr1 -0.00114 0.00335 -0.00254
Sr2 -0.00153 0.00036 -0.00169
Cs1 -0.00166 -0.00378 0.00057
Cs2 0.00099 0.00333 -0.00064
Cs3 0.00212 -0.00197 -0.01046
Cs4 0.00178 0.00334 -0.00083
Cs5 0.00015 -0.00148 -0.00280
Cs6 -0.00042 0.00057 0.00148
Cs7 -0.00126 -0.00261 0.00038
Cs8 0.00025 0.00322 0.01403
Hg1 -0.00016 0.00426 0.00315
Pb1 0.00380 0.00059 0.00899
Pb2 0.01141 0.01862 -0.01364
Pb3 -0.01088 -0.01737 0.01440

Br24 moved by -0.01500 0.00001 -0.00001
Mn1 0.00058 0.00182 0.00102
Mn2 -0.01087 0.00593 -0.00674
Br1 0.00730 0.00934 -0.02917
Br2 -0.00344 0.00652 0.00332
Br3 -0.00028 0.00147 -0.00225
Br4 -0.01299 -0.00448 0.00959
Br5 -0.00245 -0.00352 -0.00731
Br6 -0.00934 0.00208 0.00315
Br7 0.00020 -0.00118 -0.00252
Br8 -0.00039 -0.00412 0.00369
Br9 0.00010 -0.00135 0.00205
Br10 0.00133 0.00315 -0.00851
Br11 0.00500 0.01400 0.01573
Br12 0.00268 0.00032 -0.00060
Br13 -0.00006 0.00069 0.00204
Br14 -0.00012 0.00408 0.00254
Br15 0.02585 -0.01011 0.02293
Br16 0.00286 -0.00205 0.00765
Br17 -0.00044 -0.00455 -0.00306
Br18 -0.00838 0.00513 -0.00655
Br19 -0.00647 -0.00881 0.03168
Br20 -0.00344 -0.01855 -0.02255
Br21 -0.02562 0.00945 -0.02433
Br22 -0.00443 0.00091 -0.00618
Br23 -0.00003 -0.00014 -0.00591
Br24 0.04911 -0.01474 0.01403
Sr1 -0.00354 0.00212 -0.00077
Sr2 0.00202 -0.00101 0.00036
Cs1 -0.00112 -0.00224 -0.00051
Cs2 0.00126 0.00221 -0.00018
Cs3 -0.00108 0.00148 -0.00649
Cs4 0.00136 0.00378 0.00048
Cs5 0.00044 -0.00150 -0.00160
Cs6 0.00005 0.00104 -0.00030
Cs7 -0.00169 -0.00396 0.00042
Cs8 -0.00299 -0.00207 0.01225
Hg1 -0.00012 0.00189 0.00153
Pb1 -0.00026 0.00532 0.00078
Pb2 0.01096 0.01385 -0.01730
Pb3 -0.01144 -0.01220 0.01760

Br24 moved by 0.00005 0.01500 -0.00002
Mn1 0.00056 0.00172 0.00001
Mn2 -0.00078 0.00532 -0.00158
Br1 0.00756 0.00946 -0.02871
Br2 -0.00470 0.00605 0.00276
Br3 -0.00018 0.00213 -0.00240
Br4 -0.00095 -0.00328 0.00593
Br5 0.00224 0.00116 0.00058
Br6 -0.00731 0.00191 0.00239
Br7 0.00007 -0.00067 -0.00267
Br8 -0.00042 -0.00367 0.00346
Br9 -0.00034 -0.00089 0.00180
Br10 -0.00042 0.00286 -0.00968
Br11 0.00498 0.01392 0.01584
Br12 0.00259 0.00039 -0.00067
Br13 0.00027 0.00108 0.00188
Br14 -0.00003 0.00498 0.00315
Br15 0.02627 -0.01015 0.02357
Br16 0.00298 -0.00200 0.00757
Br17 -0.00036 -0.00440 -0.00308
Br18 -0.00613 0.00340 -0.00393
Br19 -0.00685 -0.00892 0.03214
Br20 -0.00297 -0.01869 -0.02143
Br21 -0.02577 0.00955 -0.02407
Br22 -0.00427 0.00262 -0.00925
Br23 -0.00091 0.00027 -0.00693
Br24 0.01954 -0.02815 0.00681
Sr1 -0.00322 0.00206 -0.00031
Sr2 0.00101 -0.00149 0.00059
Cs1 -0.00212 -0.00424 -0.00014
Cs2 0.00121 0.00194 -0.00001
Cs3 -0.00093 0.00195 -0.00644
Cs4 0.00148 0.00366 0.00023
Cs5 0.00042 -0.00119 -0.00198
Cs6 0.00014 0.00163 -0.00018
Cs7 -0.00158 -0.00410 0.00047
Cs8 0.00115 0.00588 0.01374
Hg1 -0.00013 0.00097 0.00197
Pb1 -0.00179 0.00817 -0.00002
Pb2 0.01090 0.01332 -0.01729
Pb3 -0.01112 -0.01457 0.01588

Br24 moved by -0.00005 -0.01500 0.00002
Mn1 0.00045 -0.00007 0.00069
Mn2 0.00454 -0.00333 0.00273
Br1 0.00773 0.00949 -0.02986
Br2 0.00401 -0.00862 -0.00174
Br3 0.00068 -0.00012 -0.00189
Br4 0.00201 0.00129 0.00257
Br5 -0.00106 0.00234 -0.00301
Br6 -0.00779 0.00253 0.00350
Br7 -0.00064 -0.00238 -0.00211
Br8 -0.00054 -0.00493 0.00387
Br9 -0.00051 -0.00151 0.00154
Br10 0.00018 -0.00272 0.00201
Br11 0.00487 0.01443 0.01611
Br12 0.00300 -0.00069 0.00079
Br13 0.00048 0.00060 0.00166
Br14 0.00007 0.00547 0.00383
Br15 0.02619 -0.00984 0.02293
Br16 0.00271 -0.00304 0.00907
Br17 -0.00021 -0.00729 -0.00444
Br18 -0.00004 -0.00289 0.00451
Br19 -0.00685 -0.00858 0.03170
Br20 -0.00391 -0.01477 -0.02095
Br21 -0.02623 0.00982 -0.02493
Br22 -0.00570 0.00083 -0.00548
Br23 0.00110 -0.00560 -0.00774
Br24 -0.00628 0.02485 -0.01561
Sr1 -0.00146 0.00341 -0.00301
Sr2 -0.00052 0.00085 -0.00192
Cs1 -0.00068 -0.00177 0.00019
Cs2 0.00103 0.00360 -0.00081
Cs3 0.00196 -0.00246 -0.01051
Cs4 0.00166 0.00345 -0.00058
Cs5 0.00017 -0.00179 -0.00242
Cs6 -0.00052 -0.00003 0.00135
Cs7 -0.00137 -0.00246 0.00034
Cs8 -0.00405 -0.00497 0.01249
Hg1 -0.00015 0.00518 0.00271
Pb1 0.00549 -0.00244 0.00993
Pb2 0.01147 0.01915 -0.01365
Pb3 -0.01121 -0.01497 0.01614

Br24 moved by 0.00003 0.00535 0.01401
Mn1 0.00044 -0.00020 -0.00128
Mn2 0.00432 0.00054 0.00540
Br1 0.00775 0.00965 -0.02907
Br2 -0.00203 0.00018 -0.00077
Br3 0.00029 0.00120 -0.00235
Br4 0.00213 -0.00021 0.00138
Br5 0.00490 0.00650 0.00473
Br6 -0.00780 0.00158 0.00286
Br7 -0.00034 -0.00144 -0.00257
Br8 -0.00055 -0.00450 0.00345
Br9 -0.00082 -0.00075 0.00127
Br10 0.00019 -0.00446 0.00128
Br11 0.00488 0.01431 0.01667
Br12 0.00301 -0.00067 0.00085
Br13 0.00063 0.00144 0.00143
Br14 0.00009 0.00642 0.00465
Br15 0.02654 -0.00978 0.02425
Br16 0.00271 -0.00308 0.00910
Br17 -0.00023 -0.00631 -0.00385
Br18 0.00017 -0.00290 0.00492
Br19 -0.00709 -0.00864 0.03275
Br20 -0.00276 -0.01567 -0.01930
Br21 -0.02606 0.00992 -0.02424
Br22 -0.00573 0.00030 -0.00598
Br23 -0.00045 -0.00375 -0.00935
Br24 -0.00628 -0.00090 -0.03290
Sr1 -0.00139 0.00384 -0.00284
Sr2 -0.00061 0.00041 -0.00224
Cs1 -0.00173 -0.00347 0.00108
Cs2 0.00100 0.00312 -0.00019
Cs3 -0.00205 0.00217 -0.00383
Cs4 0.00169 0.00333 -0.00097
Cs5 0.00020 -0.00143 -0.00315
Cs6 0.00055 0.00022 -0.00053
Cs7 -0.00138 -0.00286 0.00035
Cs8 0.00011 0.00347 0.01451
Hg1 -0.00016 0.00322 0.00348
Pb1 0.00567 0.00063 0.01233
Pb2 0.01114 0.01620 -0.01524
Pb3 -0.01088 -0.01764 0.01390

Br24 moved by -0.00003 -0.00535 -0.01401
Mn1 0.00056 0.00187 0.00198
Mn2 -0.00055 0.00136 -0.00430
Br1 0.00754 0.00930 -0.02948
Br2 0.00123 -0.00259 0.00186
Br3 0.00022 0.00081 -0.00195
Br4 -0.00107 -0.00178 0.00713
Br5 -0.00361 -0.00290 -0.00706
Br6 -0.00730 0.00285 0.00302
Br7 -0.00023 -0.00160 -0.00221
Br8 -0.00041 -0.00409 0.00386
Br9 -0.00003 -0.00164 0.00206
Br10 -0.00042 0.00454 -0.00899
Br11 0.00497 0.01404 0.01529
Br12 0.00258 0.00037 -0.00072
Br13 0.00012 0.00024 0.00210
Br14 -0.00006 0.00404 0.00234
Br15 0.02591 -0.01022 0.02225
Br16 0.00297 -0.00196 0.00754
Br17 -0.00035 -0.00536 -0.00367
Br18 -0.00633 0.00341 -0.00435
Br19 -0.00661 -0.00887 0.03110
Br20 -0.00414 -0.01778 -0.02312
Br21 -0.02593 0.00945 -0.02475
Br22 -0.00424 0.00316 -0.00873
Br23 0.00068 -0.00164 -0.00529
Br24 0.01954 -0.00303 0.02368
Sr1 -0.00329 0.00164 -0.00047
Sr2 0.00110 -0.00106 0.00090
Cs1 -0.00107 -0.00254 -0.00102
Cs2 0.00124 0.00242 -0.00062
Cs3 0.00294 -0.00254 -0.01293
Cs4 0.00145 0.00378 0.00062
Cs5 0.00040 -0.00154 -0.00126
Cs6 -0.00093 0.00139 0.00171
Cs7 -0.00157 -0.00371 0.00044
Cs8 -0.00287 -0.00231 0.01179
Hg1 -0.00012 0.00292 0.00122
Pb1 -0.00199 0.00525 -0.00236
Pb2 0.01122 0.01625 -0.01573
Pb3 -0.01144 -0.01194 0.01811

Sr1 moved by 0.01500 -0.00001 0.00001
Mn1 0.00091 0.00069 0.00027
Mn2 0.00982 0.00313 -0.00276
Br1 0.00772 0.00949 -0.02939
Br2 -0.00128 -0.00071 0.00134
Br3 0.00044 0.00095 -0.00196
Br4 0.00040 -0.00052 0.00355
Br5 -0.00033 0.00086 -0.00136
Br6 0.00008 -0.00501 0.01372
Br7 -0.00020 -0.00148 -0.00257
Br8 0.00047 -0.00416 0.00374
Br9 -0.00031 -0.00136 0.00176
Br10 0.01921 0.00615 -0.01259
Br11 0.00622 0.01384 0.01572
Br12 0.00902 -0.00791 0.01095
Br13 0.00050 0.00093 0.00165
Br14 -0.00059 0.00447 0.00340
Br15 0.02635 -0.01012 0.02333
Br16 0.02636 0.00498 -0.00107
Br17 -0.00091 -0.00538 -0.00303
Br18 -0.00227 -0.00022 0.00098
Br19 -0.00672 -0.00861 0.03180
Br20 -0.00341 -0.01667 -0.02119
Br21 -0.02585 0.00968 -0.02430
Br22 -0.00543 0.00167 -0.00726
Br23 0.00014 -0.00273 -0.00737
Br24 0.00771 -0.00272 -0.00311
Sr1 -0.07751 0.00271 -0.00215
Sr2 0.00614 0.00155 -0.00360
Cs1 -0.00136 -0.00298 -0.00003
Cs2 0.00443 0.00236 0.00032
Cs3 -0.00047 -0.00043 -0.00866
Cs4 0.00081 0.00333 -0.00039
Cs5 0.00397 -0.00206 -0.00160
Cs6 -0.00015 0.00084 0.00054
Cs7 -0.00222 -0.00298 0.00056
Cs8 -0.00230 0.00081 0.01324
Hg1 0.00022 0.00307 0.00233
Pb1 0.00098 0.00317 0.00457
Pb2 0.01090 0.01565 -0.01587
Pb3 -0.01141 -0.01427 0.01643

Sr1 moved by -0.01500 0.00001 -0.00001
Mn1 0.00010 0.00093 0.00041
Mn2 -0.00612 -0.00115 0.00384
Br1 0.00756 0.00946 -0.02916
Br2 0.00048 -0.00174 -0.00029
Br3 0.00005 0.00106 -0.00235
Br4 0.00073 -0.00144 0.00491
Br5 0.00151 0.00268 -0.00105
Br6 -0.01541 0.00974 -0.00828
Br7 -0.00036 -0.00156 -0.00222
Br8 -0.00144 -0.00431 0.00366
Br9 -0.00053 -0.00105 0.00158
Br10 -0.01820 -0.00547 0.00406
Br11 0.00363 0.01440 0.01615
Br12 -0.00335 0.00737 -0.01050
Br13 0.00024 0.00074 0.00189
Br14 0.00062 0.00599 0.00358
Br15 0.02610 -0.00987 0.02316
Br16 -0.02217 -0.01063 0.01848
Br17 0.00034 -0.00629 -0.00450
Br18 -0.00387 0.00071 -0.00038
Br19 -0.00697 -0.00890 0.03204
Br20 -0.00347 -0.01677 -0.02119
Br21 -0.02614 0.00969 -0.02469
Br22 -0.00455 0.00177 -0.00743
Br23 0.00008 -0.00266 -0.00728
Br24 0.00531 -0.00096 -0.00581
Sr1 0.07321 0.00280 -0.00109
Sr2 -0.00570 -0.00222 0.00230
Cs1 -0.00144 -0.00304 0.00009
Cs2 -0.00218 0.00313 -0.00118
Cs3 0.00154 -0.00010 -0.00836
Cs4 0.00233 0.00378 0.00003
Cs5 -0.00338 -0.00086 -0.00277
Cs6 -0.00023 0.00077 0.00064
Cs7 -0.00073 -0.00357 0.00024
Cs8 -0.00041 0.00042 0.01306
Hg1 -0.00050 0.00312 0.00237
Pb1 0.00287 0.00253 0.00552
Pb2 0.01146 0.01682 -0.01508
Pb3 -0.01091 -0.01529 0.01558

Sr1 moved by 0.00005 0.01500 -0.00002
Mn1 0.00066 0.00713 0.00433
Mn2 -0.00062 0.00363 -0.00323
Br1 0.00930 0.00990 -0.03145
Br2 -0.00009 0.00105 0.00225
Br3 -0.00152 0.00147 -0.00428
Br4 -0.00010 -0.00199 0.00567
Br5 0.00081 -0.00058 -0.00179
Br6 -0.01412 0.00954 -0.00579
Br7 0.00147 -0.00088 -0.00468
Br8 -0.00060 0.01133 0.01308
Br9 0.00118 -0.00337 0.00258
Br10 0.00754 0.00449 -0.00745
Br11 0.00458 0.02985 0.02651
Br12 -0.00471 0.01052 -0.01203
Br13 -0.00114 -0.00142 0.00273
Br14 0.00018 0.00303 0.00307
Br15 0.02777 -0.01205 0.02408
Br16 0.01247 0.00299 0.00431
Br17 -0.00004 -0.00409 -0.00277
Br18 -0.00233 -0.00078 0.00206
Br19 -0.00842 -0.01092 0.03279
Br20 -0.00344 -0.01758 -0.02139
Br21 -0.02771 0.01003 -0.02663
Br22 -0.00566 0.00074 -0.00612
Br23 0.00010 -0.00307 -0.00703
Br24 0.00713 -0.00252 -0.00302
Sr1 -0.00271 -0.06920 0.00447
Sr2 -0.00174 0.00182 -0.00412
Cs1 -0.00142 -0.00218 -0.00012
Cs2 0.00101 0.00224 0.00119
Cs3 0.00072 0.00391 -0.01016
Cs4 0.00174 0.00692 -0.00143
Cs5 0.00026 -0.00205 -0.00060
Cs6 -0.00022 0.00144 0.00037
Cs7 -0.00116 -0.00512 0.00074
Cs8 -0.00111 -0.00129 0.01346
Hg1 -0.00010 0.01015 0.00664
Pb1 0.00205 0.00522 0.00276
Pb2 0.01098 0.01183 -0.01354
Pb3 -0.01091 -0.01015 0.01454

Sr1 moved by -0.00005 -0.01500 0.00002
Mn1 0.00035 -0.00548 -0.00363
Mn2 0.00427 -0.00169 0.00435
Br1 0.00599 0.00905 -0.02711
Br2 -0.00071 -0.00351 -0.00121
Br3 0.00202 0.00055 -0.00002
Br4 0.00122 0.00003 0.00280
Br5 0.00038 0.00413 -0.00062
Br6 -0.00120 -0.00506 0.01141
Br7 -0.00203 -0.00216 -0.00011
Br8 -0.00036 -0.02108 -0.00665
Br9 -0.00201 0.00097 0.00077
Br10 -0.00775 -0.00440 -0.00033
Br11 0.00525 -0.00054 0.00631
Br12 0.01056 -0.01095 0.01256
Br13 0.00188 0.00309 0.00082
Br14 -0.00015 0.00742 0.00392
Br15 0.02469 -0.00795 0.02242
Br16 -0.00684 -0.00796 0.01236
Br17 -0.00054 -0.00759 -0.00476
Br18 -0.00382 0.00127 -0.00147
Br19 -0.00528 -0.00659 0.03106
Br20 -0.00344 -0.01587 -0.02099
Br21 -0.02429 0.00934 -0.02237
Br22 -0.00431 0.00269 -0.00858
Br23 0.00012 -0.00232 -0.00761
Br24 0.00589 -0.00116 -0.00591
Sr1 -0.00198 0.07492 -0.00790
Sr2 0.00222 -0.00245 0.00278
Cs1 -0.00138 -0.00384 0.00017
Cs2 0.00124 0.00332 -0.00201
Cs3 0.00034 -0.00441 -0.00689
Cs4 0.00140 0.00017 0.00110
Cs5 0.00033 -0.00095 -0.00380
Cs6 -0.00016 0.00017 0.00082
Cs7 -0.00179 -0.00145 0.00005
Cs8 -0.00160 0.00254 0.01284
Hg1 -0.00018 -0.00398 -0.00195
Pb1 0.00180 0.00048 0.00733
Pb2 0.01138 0.02064 -0.01741
Pb3 -0.01142 -0.01941 0.01747

Sr1 moved by 0.00003 0.00535 0.01401
Mn1 0.00068 0.00747 0.00508
Mn2 0.00438 -0.00130 0.00419
Br1 0.00924 0.00942 -0.03181
Br2 -0.00061 -0.00238 -0.00132
Br3 -0.00132 0.00112 -0.00441
Br4 0.00124 -0.00006 0.00274
Br5 0.00031 0.00392 0.00015
Br6 -0.00050 -0.00352 0.01380
Br7 0.00123 -0.00138 -0.00481
Br8 -0.00058 0.00971 0.01450
Br9 0.00133 -0.00304 0.00293
Br10 -0.00844 -0.00196 0.00207
Br11 0.00458 0.02967 0.02922
Br12 0.00980 -0.00766 0.01317
Br13 -0.00130 -0.00100 0.00318
Br14 -0.00020 0.00694 0.00469
Br15 0.02809 -0.01198 0.02448
Br16 -0.00461 -0.00413 0.01350
Br17 -0.00044 -0.00715 -0.00578
Br18 -0.00378 0.00154 -0.00125
Br19 -0.00876 -0.01077 0.03339
Br20 -0.00344 -0.01727 -0.02203
Br21 -0.02769 0.00966 -0.02691
Br22 -0.00435 0.00254 -0.00867
Br23 0.00011 -0.00255 -0.00765
Br24 0.00591 -0.00082 -0.00562
Sr1 -0.00298 -0.01724 -0.07174
Sr2 0.00235 -0.00265 0.00246
Cs1 -0.00138 -0.00292 0.00074
Cs2 0.00103 0.00389 -0.00147
Cs3 0.00028 -0.00059 -0.01043
Cs4 0.00127 0.00307 -0.00186
Cs5 0.00029 -0.00008 -0.00325
Cs6 -0.00017 0.00092 0.00138
Cs7 -0.00163 -0.00335 0.00443
Cs8 -0.00152 0.00058 0.01733
Hg1 -0.00010 0.00971 0.00695
Pb1 0.00179 0.00158 0.00811
Pb2 0.01094 0.01641 -0.01052
Pb3 -0.01093 -0.01435 0.01101

Sr1 moved by -0.00003 -0.00535 -0.01401
Mn1 0.00033 -0.00581 -0.00438
Mn2 -0.00072 0.00325 -0.00306
Br1 0.00605 0.00953 -0.02675
Br2 -0.00019 -0.00008 0.00236
Br3 0.00182 0.00091 0.00011
Br4 -0.00011 -0.00191 0.00572
Br5 0.00088 -0.00037 -0.00256
Br6 -0.01486 0.00820 -0.00811
Br7 -0.00179 -0.00166 0.00002
Br8 -0.00038 -0.01954 -0.00788
Br9 -0.00217 0.00064 0.00041
Br10 0.00823 0.00215 -0.00977
Br11 0.00524 -0.00008 0.00357
Br12 -0.00398 0.00706 -0.01284
Br13 0.00204 0.00267 0.00036
Br14 0.00023 0.00352 0.00229
Br15 0.02438 -0.00802 0.02202
Br16 0.01033 -0.00093 0.00306
Br17 -0.00014 -0.00452 -0.00174
Br18 -0.00236 -0.00105 0.00186
Br19 -0.00494 -0.00675 0.03046
Br20 -0.00344 -0.01618 -0.02035
Br21 -0.02430 0.00971 -0.02209
Br22 -0.00563 0.00090 -0.00602
Br23 0.00011 -0.00283 -0.00700
Br24 0.00711 -0.00286 -0.00332
Sr1 -0.00172 0.02274 0.06829
Sr2 -0.00187 0.00202 -0.00382
Cs1 -0.00142 -0.00310 -0.00069
Cs2 0.00121 0.00166 0.00067
Cs3 0.00079 0.00004 -0.00660
Cs4 0.00187 0.00405 0.00152
Cs5 0.00030 -0.00291 -0.00118
Cs6 -0.00020 0.00069 -0.00019
Cs7 -0.00132 -0.00322 -0.00359
Cs8 -0.00119 0.00067 0.00892
Hg1 -0.00018 -0.00355 -0.00225
Pb1 0.00206 0.00412 0.00198
Pb2 0.01142 0.01606 -0.02043
Pb3 -0.01139 -0.01521 0.02100

Sr2 moved by 0.01500 -0.00001 0.00001
Mn1 0.00036 0.00032 -0.00007
Mn2 0.00193 0.00079 0.00093
Br1 0.00763 0.00955 -0.02920
Br2 -0.00039 -0.00116 0.00055
Br3 0.00021 0.00101 -0.00216
Br4 0.00067 -0.00102 0.00427
Br5 0.00060 0.00158 -0.00136
Br6 -0.00806 0.00223 0.00287
Br7 -0.00025 -0.00155 -0.00242
Br8 -0.00109 -0.00468 0.00297
Br9 -0.00051 -0.00119 0.00158
Br10 0.00055 0.00052 -0.00456
Br11 0.00434 0.01492 0.01610
Br12 0.02715 -0.00702 0.01025
Br13 0.00042 0.00079 0.00168
Br14 0.00068 0.00556 0.00369
Br15 0.02622 -0.01000 0.02325
Br16 0.00979 0.00546 -0.00398
Br17 0.00036 -0.00538 -0.00347
Br18 0.01930 -0.00545 0.00877
Br19 -0.00685 -0.00872 0.03198
Br20 -0.00388 -0.01611 -0.02095
Br21 -0.02600 0.00971 -0.02448
Br22 0.00017 0.00831 -0.01763
Br23 -0.00039 -0.00318 -0.00790
Br24 0.00474 -0.00107 -0.00567
Sr1 0.00355 0.00075 0.00133
Sr2 -0.07499 -0.00066 -0.00108
Cs1 -0.00215 -0.00320 -0.00007
Cs2 0.00028 0.00249 -0.00047
Cs3 0.00053 -0.00026 -0.00836
Cs4 0.00473 0.00416 -0.00081
Cs5 -0.00052 -0.00133 -0.00199
Cs6 -0.00093 0.00097 0.00070
Cs7 0.00169 -0.00301 -0.00047
Cs8 -0.00136 0.00047 0.01320
Hg1 -0.00020 0.00363 0.00272
Pb1 0.01080 -0.00005 0.00947
Pb2 0.01164 0.01624 -0.01548
Pb3 -0.01071 -0.01445 0.01626

Sr2 moved by -0.01500 0.00001 -0.00001
Mn1 0.00065 0.00134 0.00077
Mn2 0.00172 0.00118 0.00016
Br1 0.00765 0.00940 -0.02936
Br2 -0.00041 -0.00129 0.00050
Br3 0.00030 0.00101 -0.00213
Br4 0.00045 -0.00094 0.00420
Br5 0.00059 0.00196 -0.00106
Br6 -0.00703 0.00221 0.00301
Br7 -0.00033 -0.00150 -0.00236
Br8 0.00013 -0.00393 0.00435
Br9 -0.00034 -0.00120 0.00175
Br10 -0.00081 -0.00037 -0.00318
Br11 0.00551 0.01343 0.01587
Br12 -0.02310 0.00729 -0.01096
Br13 0.00033 0.00088 0.00185
Br14 -0.00064 0.00507 0.00340
Br15 0.02624 -0.01000 0.02325
Br16 -0.00403 -0.01027 0.02028
Br17 -0.00095 -0.00647 -0.00415
Br18 -0.02403 0.00539 -0.00738
Br19 -0.00686 -0.00879 0.03187
Br20 -0.00300 -0.01733 -0.02143
Br21 -0.02600 0.00966 -0.02451
Br22 -0.01024 -0.00510 0.00327
Br23 0.00060 -0.00221 -0.00676
Br24 0.00828 -0.00261 -0.00326
Sr1 -0.00827 0.00476 -0.00469
Sr2 0.07559 -0.00004 -0.00016
Cs1 -0.00065 -0.00281 0.00012
Cs2 0.00196 0.00304 -0.00036
Cs3 0.00054 -0.00027 -0.00867
Cs4 -0.00159 0.00290 0.00042
Cs5 0.00112 -0.00164 -0.00240
Cs6 0.00054 0.00064 0.00049
Cs7 -0.00465 -0.00350 0.00132
Cs8 -0.00135 0.00076 0.01310
Hg1 -0.00008 0.00252 0.00197
Pb1 -0.00689 0.00574 0.00064
Pb2 0.01072 0.01620 -0.01549
Pb3 -0.01162 -0.01508 0.01577

Sr2 moved by 0.00005 0.01500 -0.00002
Mn1 0.00027 0.00441 -0.00082
Mn2 0.00172 0.00435 -0.00069
Br1 0.00680 0.00782 -0.02873
Br2 -0.00040 -0.00431 -0.00104
Br3 -0.00080 0.00168 -0.00371
Br4 -0.00074 -0.00223 0.00602
Br5 0.00059 -0.00105 -0.00257
Br6 -0.00706 0.00109 0.00409
Br7 0.00073 -0.00097 -0.00392
Br8 -0.00071 -0.00280 0.00439
Br9 -0.00137 -0.00056 0.00021
Br10 -0.00067 -0.00095 -0.00243
Br11 0.00478 0.01218 0.01586
Br12 -0.00578 0.00475 -0.00366
Br13 0.00132 0.00138 0.00033
Br14 0.00054 0.02683 0.01611
Br15 0.02707 -0.01174 0.02380
Br16 0.01045 0.00736 -0.00404
Br17 0.00027 0.01688 0.00969
Br18 -0.01083 0.00462 -0.00287
Br19 -0.00770 -0.01039 0.03250
Br20 -0.00353 -0.01854 -0.02137
Br21 -0.02516 0.00794 -0.02399
Br22 0.00062 0.01033 -0.01815
Br23 -0.00009 -0.00111 -0.00661
Br24 0.00720 -0.00301 -0.00323
Sr1 -0.00043 0.00485 -0.00496
Sr2 -0.00044 -0.08654 -0.00037
Cs1 -0.00167 -0.00488 0.00040
Cs2 0.00079 0.00094 -0.00020
Cs3 0.00056 0.00042 -0.00876
Cs4 0.00162 0.00298 0.00130
Cs5 0.00013 0.00236 -0.00385
Cs6 -0.00033 0.00445 -0.00093
Cs7 -0.00147 -0.00372 0.00200
Cs8 -0.00133 0.00144 0.01298
Hg1 0.00000 -0.00048 0.00415
Pb1 0.00517 0.00579 0.00081
Pb2 0.01117 0.02486 -0.00944
Pb3 -0.01120 -0.00643 0.02171

Sr2 moved by -0.00005 -0.01500 0.00002
Mn1 0.00074 -0.00275 0.00152
Mn2 0.00192 -0.00239 0.00178
Br1 0.00849 0.01113 -0.02984
Br2 -0.00039 0.00187 0.00209
Br3 0.00130 0.00034 -0.00059
Br4 0.00185 0.00026 0.00245
Br5 0.00059 0.00458 0.00014
Br6 -0.00803 0.00335 0.00179
Br7 -0.00130 -0.00208 -0.00087
Br8 -0.00026 -0.00580 0.00293
Br9 0.00052 -0.00183 0.00313
Br10 0.00042 0.00110 -0.00531
Br11 0.00507 0.01618 0.01611
Br12 0.01136 -0.00514 0.00378
Br13 -0.00057 0.00030 0.00321
Br14 -0.00054 -0.01775 -0.01017
Br15 0.02539 -0.00825 0.02271
Br16 -0.00453 -0.01232 0.02032
Br17 -0.00081 -0.02716 -0.01616
Br18 0.00469 -0.00406 0.00348
Br19 -0.00600 -0.00712 0.03135
Br20 -0.00335 -0.01491 -0.02102
Br21 -0.02684 0.01142 -0.02501
Br22 -0.01082 -0.00698 0.00380
Br23 0.00031 -0.00428 -0.00804
Br24 0.00583 -0.00067 -0.00569
Sr1 -0.00425 0.00062 0.00165
Sr2 0.00090 0.08589 -0.00095
Cs1 -0.00113 -0.00115 -0.00034
Cs2 0.00145 0.00462 -0.00061
Cs3 0.00051 -0.00096 -0.00827
Cs4 0.00152 0.00415 -0.00165
Cs5 0.00047 -0.00531 -0.00059
Cs6 -0.00005 -0.00288 0.00215
Cs7 -0.00148 -0.00286 -0.00120
Cs8 -0.00138 -0.00019 0.01333
Hg1 -0.00028 0.00663 0.00054
Pb1 -0.00132 -0.00007 0.00926
Pb2 0.01120 0.00761 -0.02150
Pb3 -0.01113 -0.02314 0.01029

Sr2 moved by 0.00003 0.00535 0.01401
Mn1 0.00025 0.00105 -0.00310
Mn2 0.00199 0.00095 0.00406
Br1 0.00685 0.00845 -0.02849
Br2 -0.00042 -0.00323 -0.00156
Br3 -0.00062 0.00096 -0.00395
Br4 0.00198 0.00028 0.00236
Br5 0.00057 -0.00058 -0.00351
Br6 -0.00806 0.00291 0.00142
Br7 0.00065 -0.00151 -0.00418
Br8 -0.00036 -0.00526 0.00178
Br9 -0.00137 -0.00124 -0.00020
Br10 0.00046 0.00106 -0.00537
Br11 0.00513 0.01531 0.01718
Br12 0.01160 -0.00185 0.00616
Br13 0.00137 0.00087 -0.00012
Br14 0.00050 0.02474 0.01686
Br15 0.02708 -0.01106 0.02419
Br16 -0.00490 -0.01005 0.02287
Br17 0.00023 0.01545 0.01054
Br18 0.00488 -0.00121 0.00556
Br19 -0.00763 -0.00979 0.03269
Br20 -0.00329 -0.01575 -0.01995
Br21 -0.02516 0.00865 -0.02354
Br22 -0.01110 -0.00531 0.00588
Br23 0.00019 -0.00372 -0.00902
Br24 0.00580 -0.00108 -0.00604
Sr1 -0.00442 0.00029 0.00154
Sr2 -0.00041 -0.03088 -0.07869
Cs1 -0.00121 -0.00299 0.00383
Cs2 0.00135 0.00279 0.00357
Cs3 0.00050 -0.00018 -0.00767
Cs4 0.00159 0.00491 -0.00108
Cs5 0.00061 -0.00194 -0.00417
Cs6 0.00006 0.00050 -0.00145
Cs7 -0.00149 -0.00212 -0.00063
Cs8 -0.00138 0.00060 0.01389
Hg1 0.00003 0.00337 0.00638
Pb1 -0.00161 -0.00013 0.00938
Pb2 0.01109 0.02369 -0.00961
Pb3 -0.01128 -0.00694 0.02218

Sr2 moved by -0.00003 -0.00535 -0.01401
Mn1 0.00076 0.00061 0.00380
Mn2 0.00165 0.00102 -0.00296
Br1 0.00843 0.01050 -0.03008
Br2 -0.00038 0.00079 0.00262
Br3 0.00113 0.00105 -0.00035
Br4 -0.00086 -0.00225 0.00611
Br5 0.00062 0.00411 0.00108
Br6 -0.00704 0.00153 0.00446
Br7 -0.00122 -0.00154 -0.00060
Br8 -0.00061 -0.00335 0.00553
Br9 0.00052 -0.00115 0.00353
Br10 -0.00071 -0.00092 -0.00238
Br11 0.00471 0.01305 0.01479
Br12 -0.00602 0.00159 -0.00595
Br13 -0.00062 0.00081 0.00365
Br14 -0.00050 -0.01569 -0.01060
Br15 0.02538 -0.00893 0.02231
Br16 0.01086 0.00535 -0.00650
Br17 -0.00077 -0.02573 -0.01735
Br18 -0.01101 0.00166 -0.00502
Br19 -0.00607 -0.00771 0.03116
Br20 -0.00359 -0.01770 -0.02244
Br21 -0.02683 0.01072 -0.02546
Br22 0.00085 0.00843 -0.02032
Br23 0.00003 -0.00166 -0.00563
Br24 0.00723 -0.00260 -0.00288
Sr1 -0.00026 0.00519 -0.00485
Sr2 0.00087 0.03021 0.07737
Cs1 -0.00159 -0.00305 -0.00373
Cs2 0.00089 0.00277 -0.00442
Cs3 0.00056 -0.00037 -0.00936
Cs4 0.00155 0.00221 0.00074
Cs5 -0.00002 -0.00105 -0.00024
Cs6 -0.00044 0.00111 0.00265
Cs7 -0.00146 -0.00444 0.00142
Cs8 -0.00133 0.00064 0.01241
Hg1 -0.00031 0.00278 -0.00169
Pb1 0.00547 0.00584 0.00069
Pb2 0.01127 0.00879 -0.02135
Pb3 -0.01105 -0.02263 0.00984

Cs1 moved by 0.01500 -0.00001 0.00001
Mn1 0.00049 0.00085 0.00035
Mn2 0.00098 0.00088 0.00088
Br1 0.00771 0.00948 -0.02928
Br2 -0.00021 -0.00112 0.00053
Br3 0.00142 0.00257 -0.00210
Br4 0.00139 -0.00264 0.00407
Br5 0.00117 0.00173 -0.00133
Br6 -0.00764 0.00229 0.00281
Br7 -0.00017 -0.00128 -0.00243
Br8 -0.00072 -0.00431 0.00366
Br9 0.00077 -0.00193 -0.00003
Br10 -0.00010 0.00007 -0.00383
Br11 0.00492 0.01419 0.01598
Br12 0.00271 -0.00010 -0.00001
Br13 0.00073 0.00090 0.00199
Br14 0.00020 0.00516 0.00340
Br15 0.02637 -0.01003 0.02331
Br16 0.00290 -0.00251 0.00828
Br17 0.00028 -0.00567 -0.00373
Br18 -0.00346 0.00063 0.00082
Br19 -0.00677 -0.00875 0.03189
Br20 -0.00354 -0.01672 -0.02119
Br21 -0.02584 0.00962 -0.02442
Br22 -0.00406 0.00293 -0.00479
Br23 0.00121 -0.00273 -0.00731
Br24 0.00623 -0.00255 -0.00455
Sr1 -0.00230 0.00272 -0.00163
Sr2 -0.00051 -0.00059 -0.00035
Cs1 -0.01172 -0.00335 -0.00140
Cs2 0.00081 0.00273 -0.00037
Cs3 0.00138 -0.00033 -0.00849
Cs4 0.00180 0.00354 -0.00018
Cs5 0.00030 -0.00149 -0.00219
Cs6 -0.00039 0.00091 0.00051
Cs7 -0.00082 -0.00324 0.00039
Cs8 -0.00113 0.00064 0.01316
Hg1 0.00294 0.00316 0.00244
Pb1 0.00557 0.00273 0.00490
Pb2 0.00983 0.01624 -0.01572
Pb3 -0.01267 -0.01463 0.01594

Cs1 moved by -0.01500 0.00001 -0.00001
Mn1 0.00052 0.00081 0.00035
Mn2 0.00268 0.00110 0.00022
Br1 0.00758 0.00947 -0.02928
Br2 -0.00059 -0.00133 0.00051
Br3 -0.00088 -0.00050 -0.00220
Br4 -0.00025 0.00064 0.00439
Br5 0.00002 0.00181 -0.00108
Br6 -0.00745 0.00215 0.00308
Br7 -0.00042 -0.00174 -0.00236
Br8 -0.00024 -0.00430 0.00366
Br9 -0.00166 -0.00044 0.00343
Br10 -0.00016 0.00008 -0.00392
Br11 0.00492 0.01417 0.01599
Br12 0.00287 -0.00020 0.00014
Br13 0.00005 0.00078 0.00157
Br14 -0.00017 0.00529 0.00359
Br15 0.02609 -0.00997 0.02319
Br16 0.00279 -0.00253 0.00836
Br17 -0.00086 -0.00599 -0.00379
Br18 -0.00268 -0.00015 -0.00020
Br19 -0.00693 -0.00875 0.03195
Br20 -0.00334 -0.01672 -0.02119
Br21 -0.02615 0.00975 -0.02457
Br22 -0.00593 0.00047 -0.00995
Br23 -0.00096 -0.00267 -0.00736
Br24 0.00677 -0.00112 -0.00439
Sr1 -0.00238 0.00276 -0.00170
Sr2 0.00099 -0.00006 -0.00097
Cs1 0.00884 -0.00270 0.00144
Cs2 0.00143 0.00279 -0.00046
Cs3 -0.00031 -0.00020 -0.00853
Cs4 0.00134 0.00356 -0.00018
Cs5 0.00029 -0.00148 -0.00221
Cs6 0.00001 0.00070 0.00068
Cs7 -0.00214 -0.00331 0.00041
Cs8 -0.00158 0.00060 0.01314
Hg1 -0.00322 0.00304 0.00227
Pb1 -0.00171 0.00292 0.00516
Pb2 0.01253 0.01623 -0.01524
Pb3 -0.00965 -0.01495 0.01606

Cs1 moved by 0.00005 0.01500 -0.00002
Mn1 0.00048 0.00163 0.00003
Mn2 0.00219 0.00421 -0.00097
Br1 0.00707 0.00879 -0.02865
Br2 -0.00045 -0.00330 -0.00024
Br3 0.00160 0.00420 -0.00236
Br4 -0.00082 0.00310 0.00476
Br5 0.00054 0.00388 -0.00097
Br6 -0.00713 0.00144 0.00350
Br7 -0.00006 -0.00175 -0.00231
Br8 -0.00053 -0.00534 0.00278
Br9 -0.00120 0.00010 0.00242
Br10 -0.00038 -0.00061 -0.00346
Br11 0.00493 0.01421 0.01634
Br12 0.00273 0.00008 -0.00005
Br13 0.00067 0.00186 0.00134
Br14 0.00003 0.00549 0.00324
Br15 0.02614 -0.00991 0.02314
Br16 0.00283 -0.00251 0.00823
Br17 -0.00026 -0.00561 -0.00285
Br18 -0.00325 0.00103 -0.00061
Br19 -0.00671 -0.00862 0.03188
Br20 -0.00342 -0.01743 -0.02171
Br21 -0.02546 0.00901 -0.02383
Br22 -0.00327 0.00406 -0.00502
Br23 0.00010 0.00039 -0.00639
Br24 0.00574 -0.00308 -0.00449
Sr1 -0.00230 0.00357 -0.00188
Sr2 0.00004 -0.00219 0.00008
Cs1 -0.00187 -0.01815 -0.00405
Cs2 0.00109 0.00387 0.00050
Cs3 0.00047 -0.00078 -0.00938
Cs4 0.00157 0.00363 0.00049
Cs5 0.00029 -0.00124 -0.00287
Cs6 -0.00013 0.00171 0.00129
Cs7 -0.00143 -0.00375 -0.00043
Cs8 -0.00137 0.00209 0.01327
Hg1 0.00014 0.00145 0.00370
Pb1 0.00148 0.00170 0.00658
Pb2 0.01111 0.02035 -0.01728
Pb3 -0.01112 -0.01757 0.01623

Cs1 moved by -0.00005 -0.01500 0.00002
Mn1 0.00053 0.00004 0.00067
Mn2 0.00146 -0.00226 0.00208
Br1 0.00821 0.01016 -0.02990
Br2 -0.00035 0.00085 0.00129
Br3 -0.00097 -0.00197 -0.00195
Br4 0.00207 -0.00538 0.00367
Br5 0.00065 -0.00041 -0.00138
Br6 -0.00797 0.00300 0.00238
Br7 -0.00053 -0.00123 -0.00248
Br8 -0.00044 -0.00326 0.00453
Br9 0.00034 -0.00249 0.00095
Br10 0.00013 0.00076 -0.00430
Br11 0.00492 0.01414 0.01562
Br12 0.00286 -0.00037 0.00017
Br13 0.00007 -0.00018 0.00220
Br14 0.00000 0.00496 0.00374
Br15 0.02632 -0.01009 0.02336
Br16 0.00286 -0.00253 0.00840
Br17 -0.00032 -0.00603 -0.00468
Br18 -0.00289 -0.00056 0.00121
Br19 -0.00699 -0.00889 0.03197
Br20 -0.00346 -0.01601 -0.02067
Br21 -0.02653 0.01036 -0.02516
Br22 -0.00675 -0.00065 -0.00975
Br23 0.00011 -0.00577 -0.00826
Br24 0.00729 -0.00060 -0.00444
Sr1 -0.00237 0.00191 -0.00144
Sr2 0.00044 0.00153 -0.00139
Cs1 -0.00112 0.01223 0.00417
Cs2 0.00115 0.00167 -0.00132
Cs3 0.00060 0.00026 -0.00765
Cs4 0.00156 0.00348 -0.00086
Cs5 0.00030 -0.00173 -0.00153
Cs6 -0.00025 -0.00010 -0.00011
Cs7 -0.00152 -0.00282 0.00124
Cs8 -0.00134 -0.00086 0.01303
Hg1 -0.00042 0.00466 0.00101
Pb1 0.00238 0.00404 0.00350
Pb2 0.01126 0.01215 -0.01370
Pb3 -0.01121 -0.01198 0.01577

Cs1 moved by 0.00003 0.00535 0.01401
Mn1 0.00055 0.00084 0.00134
Mn2 0.00209 0.00093 -0.00193
Br1 0.00753 0.00944 -0.02918
Br2 -0.00043 -0.00164 0.00073
Br3 0.00087 0.00188 -0.00128
Br4 -0.00096 0.00053 0.00590
Br5 0.00059 0.00223 0.00035
Br6 -0.00747 0.00222 0.00335
Br7 -0.00045 -0.00174 -0.00136
Br8 -0.00046 -0.00549 0.00320
Br9 -0.00194 0.00001 0.00507
Br10 -0.00006 0.00009 -0.00374
Br11 0.00493 0.01449 0.01588
Br12 0.00247 0.00005 -0.00076
Br13 0.00048 0.00104 0.00238
Br14 0.00004 0.00404 0.00202
Br15 0.02564 -0.00962 0.02230
Br16 0.00307 -0.00239 0.00759
Br17 -0.00024 -0.00396 -0.00350
Br18 -0.00221 -0.00026 -0.00082
Br19 -0.00620 -0.00836 0.03100
Br20 -0.00351 -0.01751 -0.02178
Br21 -0.02594 0.00963 -0.02442
Br22 -0.00314 0.00447 -0.00140
Br23 0.00001 -0.00068 -0.00487
Br24 0.00674 -0.00244 -0.00336
Sr1 -0.00238 0.00291 -0.00097
Sr2 0.00008 -0.00063 0.00322
Cs1 -0.00273 -0.01220 -0.01674
Cs2 0.00116 0.00403 0.00006
Cs3 0.00054 -0.00126 -0.00874
Cs4 0.00158 0.00415 0.00116
Cs5 0.00031 -0.00195 -0.00177
Cs6 -0.00028 0.00178 0.00122
Cs7 -0.00145 -0.00420 0.00026
Cs8 -0.00137 0.00125 0.01297
Hg1 -0.00027 0.00379 -0.00006
Pb1 0.00300 0.00418 0.00323
Pb2 0.01111 0.01584 -0.01762
Pb3 -0.01121 -0.01549 0.02105

Cs1 moved by -0.00003 -0.00535 -0.01401
Mn1 0.00046 0.00082 -0.00063
Mn2 0.00156 0.00104 0.00301
Br1 0.00776 0.00952 -0.02939
Br2 -0.00037 -0.00081 0.00032
Br3 -0.00035 0.00015 -0.00302
Br4 0.00211 -0.00255 0.00257
Br5 0.00059 0.00128 -0.00272
Br6 -0.00762 0.00222 0.00254
Br7 -0.00013 -0.00129 -0.00342
Br8 -0.00050 -0.00311 0.00412
Br9 0.00096 -0.00232 -0.00154
Br10 -0.00020 0.00006 -0.00401
Br11 0.00492 0.01386 0.01608
Br12 0.00311 -0.00036 0.00089
Br13 0.00032 0.00067 0.00125
Br14 -0.00001 0.00641 0.00497
Br15 0.02681 -0.01037 0.02419
Br16 0.00262 -0.00265 0.00905
Br17 -0.00034 -0.00772 -0.00405
Br18 -0.00396 0.00075 0.00141
Br19 -0.00750 -0.00914 0.03284
Br20 -0.00337 -0.01593 -0.02060
Br21 -0.02606 0.00974 -0.02459
Br22 -0.00702 -0.00123 -0.01365
Br23 0.00021 -0.00471 -0.00978
Br24 0.00628 -0.00124 -0.00557
Sr1 -0.00230 0.00258 -0.00235
Sr2 0.00040 -0.00001 -0.00459
Cs1 0.00020 0.00634 0.01683
Cs2 0.00109 0.00152 -0.00088
Cs3 0.00053 0.00071 -0.00829
Cs4 0.00156 0.00297 -0.00152
Cs5 0.00029 -0.00103 -0.00264
Cs6 -0.00010 -0.00018 -0.00003
Cs7 -0.00150 -0.00236 0.00055
Cs8 -0.00134 -0.00002 0.01333
Hg1 -0.00002 0.00236 0.00471
Pb1 0.00084 0.00152 0.00690
Pb2 0.01126 0.01662 -0.01331
Pb3 -0.01112 -0.01409 0.01101

Cs2 moved by 0.01500 -0.00001 0.00001
Mn1 0.00049 0.00086 0.00035
Mn2 0.00086 0.00082 0.00095
Br1 0.00772 0.00948 -0.02931
Br2 0.00018 -0.00128 0.00039
Br3 0.00142 0.00029 -0.00381
Br4 0.00059 -0.00100 0.00430
Br5 0.00080 0.00189 -0.00119
Br6 -0.00762 0.00134 0.00306
Br7 0.00002 -0.00147 -0.00224
Br8 0.00018 -0.00439 0.00366
Br9 0.00066 0.00022 0.00172
Br10 0.00101 -0.00093 -0.00429
Br11 0.00479 0.01415 0.01597
Br12 0.00252 0.00011 0.00084
Br13 0.00054 0.00098 0.00176
Br14 0.00060 0.00538 0.00353
Br15 0.02638 -0.01006 0.02332
Br16 0.00424 -0.00120 0.01035
Br17 -0.00010 -0.00591 -0.00387
Br18 -0.00318 0.00031 0.00020
Br19 -0.00678 -0.00875 0.03192
Br20 -0.00344 -0.01672 -0.02119
Br21 -0.02586 0.00965 -0.02444
Br22 -0.00493 0.00173 -0.00738
Br23 -0.00011 -0.00270 -0.00733
Br24 0.00637 -0.00175 -0.00463
Sr1 0.00097 0.00264 -0.00171
Sr2 -0.00060 -0.00065 -0.00029
Cs1 -0.00171 -0.00303 0.00008
Cs2 -0.00914 0.00239 -0.00173
Cs3 0.00078 -0.00024 -0.00851
Cs4 0.00223 0.00358 -0.00017
Cs5 0.00008 -0.00135 -0.00230
Cs6 -0.00018 0.00080 0.00060
Cs7 -0.00124 -0.00330 0.00041
Cs8 -0.00058 0.00056 0.01315
Hg1 0.00297 0.00313 0.00240
Pb1 0.00200 0.00280 0.00512
Pb2 0.00967 0.01641 -0.01549
Pb3 -0.01252 -0.01478 0.01577

Cs2 moved by -0.01500 0.00001 -0.00001
Mn1 0.00052 0.00080 0.00035
Mn2 0.00278 0.00113 0.00014
Br1 0.00756 0.00948 -0.02925
Br2 -0.00098 -0.00118 0.00066
Br3 -0.00087 0.00170 -0.00055
Br4 0.00053 -0.00096 0.00417
Br5 0.00039 0.00165 -0.00122
Br6 -0.00746 0.00310 0.00282
Br7 -0.00062 -0.00158 -0.00257
Br8 -0.00121 -0.00419 0.00367
Br9 -0.00154 -0.00267 0.00162
Br10 -0.00128 0.00112 -0.00346
Br11 0.00506 0.01421 0.01600
Br12 0.00305 -0.00041 -0.00072
Br13 0.00024 0.00067 0.00177
Br14 -0.00057 0.00505 0.00345
Br15 0.02607 -0.00993 0.02317
Br16 0.00147 -0.00381 0.00634
Br17 -0.00048 -0.00576 -0.00364
Br18 -0.00296 0.00017 0.00041
Br19 -0.00691 -0.00875 0.03192
Br20 -0.00344 -0.01672 -0.02119
Br21 -0.02613 0.00971 -0.02455
Br22 -0.00506 0.00170 -0.00731
Br23 0.00033 -0.00269 -0.00733
Br24 0.00664 -0.00193 -0.00430
Sr1 -0.00564 0.00289 -0.00159
Sr2 0.00108 0.00000 -0.00105
Cs1 -0.00109 -0.00298 -0.00001
Cs2 0.01143 0.00317 0.00091
Cs3 0.00029 -0.00029 -0.00852
Cs4 0.00090 0.00352 -0.00018
Cs5 0.00051 -0.00162 -0.00211
Cs6 -0.00020 0.00081 0.00059
Cs7 -0.00172 -0.00326 0.00041
Cs8 -0.00213 0.00068 0.01313
Hg1 -0.00325 0.00297 0.00225
Pb1 0.00185 0.00290 0.00497
Pb2 0.01269 0.01608 -0.01545
Pb3 -0.00980 -0.01478 0.01626

Cs2 moved by 0.00005 0.01500 -0.00002
Mn1 0.00048 0.00173 0.00008
Mn2 0.00210 0.00440 -0.00121
Br1 0.00777 0.00959 -0.02933
Br2 -0.00045 0.00101 0.00067
Br3 -0.00050 0.00228 -0.00151
Br4 0.00021 -0.00170 0.00475
Br5 0.00054 -0.00034 -0.00196
Br6 -0.00810 0.00079 0.00318
Br7 0.00002 -0.00052 -0.00287
Br8 -0.00046 -0.00117 0.00452
Br9 0.00073 0.00161 0.00146
Br10 -0.00169 0.00344 -0.00308
Br11 0.00495 0.01328 0.01528
Br12 0.00277 0.00059 -0.00074
Br13 0.00056 0.00064 0.00181
Br14 0.00005 0.00545 0.00439
Br15 0.02675 -0.01068 0.02390
Br16 0.00442 -0.00013 0.01052
Br17 -0.00027 -0.00557 -0.00400
Br18 -0.00305 0.00039 0.00033
Br19 -0.00742 -0.00945 0.03254
Br20 -0.00343 -0.01685 -0.02097
Br21 -0.02608 0.00976 -0.02461
Br22 -0.00510 0.00170 -0.00736
Br23 0.00007 -0.00389 -0.00831
Br24 0.00708 -0.00267 -0.00378
Sr1 -0.00272 0.00218 -0.00026
Sr2 -0.00004 -0.00217 0.00005
Cs1 -0.00143 -0.00191 0.00094
Cs2 0.00077 -0.01194 -0.00429
Cs3 0.00053 0.00125 -0.00840
Cs4 0.00161 0.00310 -0.00101
Cs5 0.00036 -0.00058 -0.00148
Cs6 -0.00019 0.00105 -0.00006
Cs7 -0.00146 -0.00320 0.00107
Cs8 -0.00140 0.00013 0.01228
Hg1 0.00010 0.00164 0.00384
Pb1 0.00196 0.00402 0.00472
Pb2 0.01123 0.01341 -0.01530
Pb3 -0.01122 -0.01067 0.01421

Cs2 moved by -0.00005 -0.01500 0.00002
Mn1 0.00053 -0.00008 0.00062
Mn2 0.00155 -0.00242 0.00229
Br1 0.00751 0.00936 -0.02924
Br2 -0.00035 -0.00338 0.00031
Br3 0.00102 -0.00027 -0.00281
Br4 0.00091 -0.00026 0.00372
Br5 0.00064 0.00388 -0.00046
Br6 -0.00700 0.00364 0.00271
Br7 -0.00060 -0.00253 -0.00192
Br8 -0.00050 -0.00744 0.00279
Br9 -0.00170 -0.00421 0.00188
Br10 0.00132 -0.00301 -0.00463
Br11 0.00489 0.01508 0.01668
Br12 0.00281 -0.00089 0.00087
Br13 0.00022 0.00097 0.00173
Br14 -0.00002 0.00497 0.00261
Br15 0.02570 -0.00931 0.02259
Br16 0.00130 -0.00488 0.00620
Br17 -0.00031 -0.00610 -0.00352
Br18 -0.00310 0.00010 0.00027
Br19 -0.00628 -0.00806 0.03131
Br20 -0.00345 -0.01659 -0.02141
Br21 -0.02592 0.00961 -0.02439
Br22 -0.00488 0.00174 -0.00733
Br23 0.00015 -0.00150 -0.00634
Br24 0.00594 -0.00101 -0.00515
Sr1 -0.00197 0.00327 -0.00305
Sr2 0.00052 0.00153 -0.00139
Cs1 -0.00137 -0.00412 -0.00089
Cs2 0.00165 0.01742 0.00343
Cs3 0.00054 -0.00178 -0.00862
Cs4 0.00152 0.00402 0.00066
Cs5 0.00024 -0.00240 -0.00292
Cs6 -0.00019 0.00056 0.00125
Cs7 -0.00149 -0.00337 -0.00027
Cs8 -0.00132 0.00110 0.01402
Hg1 -0.00039 0.00456 0.00084
Pb1 0.00189 0.00168 0.00537
Pb2 0.01113 0.01905 -0.01563
Pb3 -0.01111 -0.01892 0.01783

Cs2 moved by 0.00003 0.00535 0.01401
Mn1 0.00056 0.00094 0.00139
Mn2 0.00214 0.00085 -0.00181
Br1 0.00829 0.00985 -0.03020
Br2 -0.00041 -0.00080 0.00204
Br3 -0.00104 0.00206 0.00088
Br4 0.00071 -0.00091 0.00431
Br5 0.00055 0.00142 -0.00098
Br6 -0.00744 0.00165 0.00402
Br7 -0.00026 -0.00139 -0.00198
Br8 -0.00061 -0.00228 0.00623
Br9 0.00020 -0.00040 0.00256
Br10 -0.00131 0.00132 -0.00226
Br11 0.00484 0.01316 0.01528
Br12 0.00351 -0.00047 -0.00137
Br13 0.00017 0.00061 0.00282
Br14 0.00007 0.00718 0.00383
Br15 0.02629 -0.01005 0.02333
Br16 0.00530 0.00053 0.01387
Br17 -0.00027 -0.00710 -0.00531
Br18 -0.00352 0.00057 -0.00064
Br19 -0.00697 -0.00880 0.03203
Br20 -0.00344 -0.01659 -0.02142
Br21 -0.02658 0.01005 -0.02545
Br22 -0.00464 0.00193 -0.00813
Br23 0.00013 -0.00403 -0.00793
Br24 0.00650 -0.00176 -0.00415
Sr1 -0.00177 0.00404 -0.00282
Sr2 0.00008 -0.00079 0.00353
Cs1 -0.00137 -0.00178 0.00049
Cs2 -0.00040 -0.00615 -0.01690
Cs3 0.00052 0.00034 -0.00869
Cs4 0.00159 0.00261 -0.00030
Cs5 0.00018 -0.00046 -0.00160
Cs6 -0.00018 0.00036 0.00104
Cs7 -0.00147 -0.00269 0.00178
Cs8 -0.00136 -0.00032 0.01297
Hg1 -0.00028 0.00396 0.00014
Pb1 0.00184 0.00304 0.00609
Pb2 0.01115 0.01556 -0.01043
Pb3 -0.01123 -0.01526 0.01375

Cs2 moved by -0.00003 -0.00535 -0.01401
Mn1 0.00045 0.00072 -0.00070
Mn2 0.00151 0.00110 0.00291
Br1 0.00700 0.00910 -0.02836
Br2 -0.00039 -0.00161 -0.00104
Br3 0.00168 -0.00013 -0.00537
Br4 0.00041 -0.00106 0.00417
Br5 0.00064 0.00212 -0.00144
Br6 -0.00765 0.00279 0.00187
Br7 -0.00037 -0.00169 -0.00289
Br8 -0.00036 -0.00631 0.00109
Br9 -0.00105 -0.00201 0.00078
Br10 0.00104 -0.00112 -0.00548
Br11 0.00501 0.01518 0.01669
Br12 0.00209 0.00017 0.00150
Br13 0.00058 0.00105 0.00071
Br14 -0.00004 0.00329 0.00320
Br15 0.02618 -0.00995 0.02317
Br16 0.00057 -0.00537 0.00312
Br17 -0.00031 -0.00459 -0.00222
Br18 -0.00263 -0.00007 0.00123
Br19 -0.00674 -0.00871 0.03182
Br20 -0.00344 -0.01686 -0.02096
Br21 -0.02542 0.00932 -0.02355
Br22 -0.00533 0.00151 -0.00658
Br23 0.00008 -0.00135 -0.00673
Br24 0.00652 -0.00191 -0.00478
Sr1 -0.00290 0.00145 -0.00053
Sr2 0.00040 0.00014 -0.00484
Cs1 -0.00143 -0.00426 -0.00044
Cs2 0.00239 0.01154 0.01605
Cs3 0.00054 -0.00089 -0.00833
Cs4 0.00156 0.00451 -0.00005
Cs5 0.00041 -0.00253 -0.00281
Cs6 -0.00020 0.00126 0.00015
Cs7 -0.00148 -0.00388 -0.00099
Cs8 -0.00136 0.00156 0.01334
Hg1 0.00000 0.00220 0.00459
Pb1 0.00200 0.00266 0.00401
Pb2 0.01122 0.01692 -0.02056
Pb3 -0.01110 -0.01429 0.01824

Cs3 moved by 0.01500 -0.00001 0.00001
Mn1 -0.00056 0.00061 0.00047
Mn2 0.00454 0.00100 0.00063
Br1 0.00763 0.00939 -0.02918
Br2 -0.00063 -0.00124 0.00051
Br3 0.00011 0.00113 -0.00235
Br4 0.00029 -0.00122 0.00348
Br5 0.00141 0.00189 -0.00124
Br6 -0.00627 0.00467 0.00328
Br7 -0.00039 -0.00164 -0.00222
Br8 -0.00027 -0.00437 0.00365
Br9 -0.00027 -0.00148 0.00166
Br10 -0.00057 0.00073 -0.00376
Br11 0.00555 0.01427 0.01610
Br12 0.00284 -0.00018 0.00008
Br13 0.00135 -0.00037 0.00174
Br14 -0.00015 0.00525 0.00350
Br15 0.02620 -0.00979 0.02357
Br16 0.00276 -0.00260 0.00842
Br17 -0.00029 -0.00584 -0.00376
Br18 -0.00292 0.00014 0.00048
Br19 -0.00570 -0.00814 0.03383
Br20 -0.00324 -0.01672 -0.02120
Br21 -0.02609 0.00981 -0.02465
Br22 -0.00498 0.00170 -0.00732
Br23 0.00070 -0.00283 -0.00738
Br24 0.00812 -0.00331 -0.00661
Sr1 -0.00334 0.00294 -0.00201
Sr2 0.00024 -0.00030 -0.00071
Cs1 -0.00055 -0.00307 0.00006
Cs2 0.00136 0.00276 -0.00042
Cs3 -0.01032 -0.00114 -0.00815
Cs4 0.00128 0.00360 -0.00023
Cs5 0.00105 -0.00147 -0.00219
Cs6 0.00004 0.00081 0.00060
Cs7 -0.00148 -0.00326 0.00039
Cs8 -0.00162 0.00056 0.01327
Hg1 -0.00124 0.00312 0.00252
Pb1 0.00066 0.00321 0.00464
Pb2 0.01139 0.01624 -0.01544
Pb3 -0.00657 -0.01487 0.01593

Cs3 moved by -0.01500 0.00001 -0.00001
Mn1 0.00158 0.00104 0.00022
Mn2 -0.00090 0.00092 0.00044
Br1 0.00766 0.00956 -0.02939
Br2 -0.00016 -0.00121 0.00054
Br3 0.00040 0.00089 -0.00194
Br4 0.00082 -0.00074 0.00500
Br5 -0.00027 0.00163 -0.00119
Br6 -0.00886 -0.00030 0.00259
Br7 -0.00019 -0.00140 -0.00256
Br8 -0.00070 -0.00423 0.00367
Br9 -0.00056 -0.00090 0.00168
Br10 0.00033 -0.00058 -0.00399
Br11 0.00429 0.01408 0.01587
Br12 0.00274 -0.00012 0.00004
Br13 -0.00063 0.00209 0.00180
Br14 0.00018 0.00519 0.00347
Br15 0.02624 -0.01020 0.02294
Br16 0.00292 -0.00244 0.00822
Br17 -0.00028 -0.00583 -0.00376
Br18 -0.00323 0.00035 0.00012
Br19 -0.00797 -0.00935 0.03007
Br20 -0.00364 -0.01672 -0.02118
Br21 -0.02590 0.00956 -0.02434
Br22 -0.00499 0.00174 -0.00738
Br23 -0.00049 -0.00256 -0.00727
Br24 0.00493 -0.00041 -0.00238
Sr1 -0.00134 0.00256 -0.00131
Sr2 0.00025 -0.00034 -0.00063
Cs1 -0.00224 -0.00294 -0.00001
Cs2 0.00088 0.00279 -0.00039
Cs3 0.01143 0.00061 -0.00889
Cs4 0.00186 0.00351 -0.00013
Cs5 -0.00046 -0.00152 -0.00221
Cs6 -0.00042 0.00080 0.00058
Cs7 -0.00147 -0.00331 0.00041
Cs8 -0.00109 0.00068 0.01303
Hg1 0.00095 0.00302 0.00217
Pb1 0.00319 0.00250 0.00546
Pb2 0.01097 0.01623 -0.01551
Pb3 -0.01575 -0.01463 0.01613

Cs3 moved by 0.00005 0.01500 -0.00002
Mn1 0.00035 -0.00121 0.00070
Mn2 0.00261 -0.00021 0.00202
Br1 0.00739 0.00954 -0.02916
Br2 -0.00051 -0.00240 -0.00050
Br3 0.00066 0.00032 -0.00158
Br4 0.00086 -0.00017 0.00319
Br5 0.00054 0.00472 -0.00028
Br6 -0.00593 0.00745 0.00315
Br7 -0.00059 -0.00214 -0.00190
Br8 -0.00048 -0.00625 0.00312
Br9 -0.00061 -0.00147 0.00186
Br10 0.00073 -0.00107 -0.00398
Br11 0.00499 0.01556 0.01738
Br12 0.00299 -0.00078 0.00045
Br13 -0.00102 0.00353 0.00197
Br14 0.00002 0.00481 0.00303
Br15 0.02592 -0.00902 0.02237
Br16 0.00251 -0.00323 0.00879
Br17 -0.00029 -0.00604 -0.00362
Br18 -0.00320 0.00042 0.00003
Br19 -0.00568 -0.00735 0.03238
Br20 -0.00345 -0.01665 -0.02157
Br21 -0.02581 0.00980 -0.02438
Br22 -0.00482 0.00199 -0.00745
Br23 0.00011 -0.00083 -0.00733
Br24 0.00481 0.00036 -0.00283
Sr1 -0.00250 0.00689 -0.00357
Sr2 0.00025 0.00037 -0.00083
Cs1 -0.00146 -0.00353 -0.00082
Cs2 0.00115 0.00427 -0.00033
Cs3 -0.00029 -0.01684 -0.01157
Cs4 0.00160 0.00454 0.00080
Cs5 0.00035 -0.00201 -0.00307
Cs6 -0.00020 0.00087 0.00125
Cs7 -0.00148 -0.00304 -0.00021
Cs8 -0.00143 0.00153 0.01390
Hg1 -0.00003 0.00623 0.00050
Pb1 0.00219 0.00015 0.00605
Pb2 0.01119 0.01751 -0.01571
Pb3 -0.01138 -0.01665 0.01775

Cs3 moved by -0.00005 -0.01500 0.00002
Mn1 0.00066 0.00287 -0.00001
Mn2 0.00102 0.00220 -0.00094
Br1 0.00790 0.00942 -0.02940
Br2 -0.00029 -0.00005 0.00155
Br3 -0.00015 0.00169 -0.00271
Br4 0.00026 -0.00180 0.00528
Br5 0.00066 -0.00118 -0.00214
Br6 -0.00934 -0.00334 0.00268
Br7 0.00001 -0.00090 -0.00288
Br8 -0.00049 -0.00235 0.00419
Br9 -0.00021 -0.00086 0.00147
Br10 -0.00099 0.00121 -0.00377
Br11 0.00485 0.01276 0.01462
Br12 0.00259 0.00049 -0.00033
Br13 0.00165 -0.00165 0.00156
Br14 0.00001 0.00564 0.00396
Br15 0.02653 -0.01097 0.02414
Br16 0.00317 -0.00181 0.00785
Br17 -0.00028 -0.00564 -0.00389
Br18 -0.00295 0.00007 0.00057
Br19 -0.00801 -0.01016 0.03148
Br20 -0.00343 -0.01679 -0.02081
Br21 -0.02618 0.00957 -0.02461
Br22 -0.00515 0.00144 -0.00724
Br23 0.00010 -0.00451 -0.00738
Br24 0.00825 -0.00406 -0.00617
Sr1 -0.00218 -0.00145 0.00027
Sr2 0.00023 -0.00102 -0.00050
Cs1 -0.00134 -0.00250 0.00088
Cs2 0.00110 0.00126 -0.00049
Cs3 0.00158 0.01641 -0.00533
Cs4 0.00154 0.00257 -0.00115
Cs5 0.00024 -0.00096 -0.00133
Cs6 -0.00018 0.00074 -0.00006
Cs7 -0.00148 -0.00352 0.00102
Cs8 -0.00128 -0.00029 0.01239
Hg1 -0.00025 -0.00007 0.00417
Pb1 0.00166 0.00555 0.00406
Pb2 0.01117 0.01497 -0.01525
Pb3 -0.01095 -0.01296 0.01428

Cs3 moved by 0.00003 0.00535 0.01401
Mn1 0.00040 0.00060 0.00397
Mn2 0.00145 0.00167 -0.00090
Br1 0.00802 0.00972 -0.03017
Br2 -0.00033 -0.00249 -0.00016
Br3 0.00005 0.00117 -0.00210
Br4 0.00015 -0.00130 0.00303
Br5 0.00069 0.00366 0.00120
Br6 -0.00630 0.00471 0.00411
Br7 -0.00003 -0.00135 -0.00243
Br8 -0.00048 -0.00523 0.00356
Br9 0.00008 -0.00173 0.00308
Br10 -0.00026 -0.00040 -0.00284
Br11 0.00495 0.01517 0.01628
Br12 0.00269 -0.00012 0.00002
Br13 -0.00084 0.00126 0.00327
Br14 -0.00003 0.00459 0.00318
Br15 0.02693 -0.01021 0.02280
Br16 0.00285 -0.00247 0.00850
Br17 -0.00030 -0.00578 -0.00403
Br18 -0.00359 0.00069 -0.00079
Br19 -0.00525 -0.00754 0.03586
Br20 -0.00346 -0.01801 -0.02281
Br21 -0.02649 0.00998 -0.02546
Br22 -0.00439 0.00204 -0.00821
Br23 0.00007 -0.00171 -0.00548
Br24 0.00413 0.00078 -0.00018
Sr1 -0.00253 0.00270 -0.00368
Sr2 0.00039 -0.00031 0.00020
Cs1 -0.00140 -0.00400 -0.00019
Cs2 0.00114 0.00341 -0.00060
Cs3 0.00041 -0.00909 -0.02316
Cs4 0.00153 0.00484 0.00050
Cs5 0.00034 -0.00247 -0.00236
Cs6 -0.00022 0.00144 0.00195
Cs7 -0.00149 -0.00380 0.00087
Cs8 -0.00129 0.00161 0.01371
Hg1 -0.00004 0.00275 0.00006
Pb1 0.00214 0.00228 0.01003
Pb2 0.01118 0.01642 -0.01419
Pb3 -0.01080 -0.01348 0.01354

Cs3 moved by -0.00003 -0.00535 -0.01401
Mn1 0.00061 0.00105 -0.00325
Mn2 0.00221 0.00029 0.00202
Br1 0.00726 0.00924 -0.02840
Br2 -0.00047 0.00004 0.00120
Br3 0.00045 0.00084 -0.00220
Br4 0.00097 -0.00066 0.00543
Br5 0.00050 -0.00011 -0.00361
Br6 -0.00883 -0.00034 0.00177
Br7 -0.00054 -0.00169 -0.00235
Br8 -0.00049 -0.00337 0.00375
Br9 -0.00092 -0.00066 0.00026
Br10 0.00001 0.00054 -0.00492
Br11 0.00489 0.01318 0.01572
Br12 0.00289 -0.00018 0.00010
Br13 0.00158 0.00044 0.00026
Br14 0.00006 0.00586 0.00381
Br15 0.02552 -0.00977 0.02375
Br16 0.00283 -0.00257 0.00814
Br17 -0.00028 -0.00589 -0.00349
Br18 -0.00255 -0.00021 0.00140
Br19 -0.00831 -0.00988 0.02824
Br20 -0.00342 -0.01543 -0.01957
Br21 -0.02550 0.00940 -0.02353
Br22 -0.00559 0.00139 -0.00648
Br23 0.00015 -0.00364 -0.00924
Br24 0.00906 -0.00462 -0.00902
Sr1 -0.00214 0.00280 0.00034
Sr2 0.00009 -0.00034 -0.00154
Cs1 -0.00140 -0.00202 0.00026
Cs2 0.00110 0.00212 -0.00023
Cs3 0.00039 0.00864 0.00616
Cs4 0.00161 0.00228 -0.00085
Cs5 0.00026 -0.00050 -0.00205
Cs6 -0.00016 0.00017 -0.00076
Cs7 -0.00146 -0.00276 -0.00006
Cs8 -0.00142 -0.00038 0.01258
Hg1 -0.00025 0.00340 0.00464
Pb1 0.00171 0.00344 0.00003
Pb2 0.01118 0.01604 -0.01675
Pb3 -0.01152 -0.01609 0.01842

Cs4 moved by 0.01500 -0.00001 0.00001
Mn1 -0.00061 0.00086 0.00054
Mn2 0.00179 0.00101 0.00048
Br1 0.00763 0.00941 -0.02915
Br2 -0.00040 -0.00125 0.00052
Br3 0.00007 0.00118 -0.00237
Br4 0.00054 -0.00099 0.00425
Br5 0.00046 0.00183 -0.00117
Br6 -0.00749 0.00221 0.00295
Br7 -0.00040 -0.00167 -0.00220
Br8 0.00014 -0.00423 0.00377
Br9 -0.00001 -0.00120 0.00165
Br10 -0.00021 0.00002 -0.00379
Br11 0.00517 0.01411 0.01596
Br12 0.00391 0.00128 0.00045
Br13 0.00170 0.00150 0.00350
Br14 0.00059 0.00531 0.00352
Br15 0.02632 -0.01005 0.02311
Br16 0.00257 -0.00172 0.00829
Br17 -0.00043 -0.00585 -0.00377
Br18 -0.00182 -0.00083 -0.00079
Br19 -0.00591 -0.01035 0.03196
Br20 -0.00285 -0.01687 -0.02123
Br21 -0.02609 0.00976 -0.02467
Br22 -0.00512 0.00157 -0.00812
Br23 0.00031 -0.00267 -0.00728
Br24 0.00672 -0.00193 -0.00430
Sr1 -0.00309 0.00290 -0.00205
Sr2 0.00340 -0.00026 -0.00064
Cs1 -0.00117 -0.00300 0.00004
Cs2 0.00179 0.00281 -0.00042
Cs3 0.00025 -0.00023 -0.00857
Cs4 -0.00978 0.00332 -0.00004
Cs5 0.00054 -0.00149 -0.00221
Cs6 0.00047 0.00077 0.00057
Cs7 -0.00167 -0.00334 0.00055
Cs8 -0.00135 0.00063 0.01314
Hg1 -0.00135 0.00291 0.00240
Pb1 0.00087 0.00328 0.00462
Pb2 0.01142 0.01623 -0.01544
Pb3 -0.00681 -0.01499 0.01594

Cs4 moved by -0.01500 0.00001 -0.00001
Mn1 0.00162 0.00080 0.00016
Mn2 0.00185 0.00095 0.00061
Br1 0.00766 0.00954 -0.02941
Br2 -0.00040 -0.00120 0.00052
Br3 0.00043 0.00083 -0.00193
Br4 0.00058 -0.00098 0.00422
Br5 0.00073 0.00173 -0.00123
Br6 -0.00760 0.00223 0.00293
Br7 -0.00017 -0.00138 -0.00258
Br8 -0.00111 -0.00437 0.00355
Br9 -0.00081 -0.00121 0.00167
Br10 -0.00005 0.00013 -0.00396
Br11 0.00468 0.01424 0.01600
Br12 0.00169 -0.00154 -0.00032
Br13 -0.00098 0.00015 -0.00003
Br14 -0.00050 0.00516 0.00349
Br15 0.02612 -0.00996 0.02338
Br16 0.00311 -0.00332 0.00836
Br17 -0.00014 -0.00583 -0.00375
Br18 -0.00434 0.00134 0.00143
Br19 -0.00776 -0.00721 0.03188
Br20 -0.00403 -0.01658 -0.02115
Br21 -0.02590 0.00961 -0.02432
Br22 -0.00485 0.00186 -0.00658
Br23 -0.00009 -0.00272 -0.00737
Br24 0.00630 -0.00175 -0.00462
Sr1 -0.00157 0.00257 -0.00127
Sr2 -0.00292 -0.00033 -0.00066
Cs1 -0.00163 -0.00301 0.00002
Cs2 0.00046 0.00273 -0.00041
Cs3 0.00082 -0.00030 -0.00845
Cs4 0.01288 0.00384 -0.00028
Cs5 0.00005 -0.00149 -0.00220
Cs6 -0.00085 0.00083 0.00063
Cs7 -0.00128 -0.00322 0.00026
Cs8 -0.00136 0.00060 0.01316
Hg1 0.00106 0.00325 0.00229
Pb1 0.00297 0.00241 0.00546
Pb2 0.01094 0.01624 -0.01551
Pb3 -0.01552 -0.01465 0.01602

Cs4 moved by 0.00005 0.01500 -0.00002
Mn1 0.00060 0.00390 -0.00148
Mn2 0.00188 0.00172 0.00040
Br1 0.00728 0.00882 -0.02868
Br2 -0.00040 -0.00132 0.00074
Br3 0.00043 0.00112 -0.00205
Br4 0.00072 -0.00084 0.00414
Br5 0.00061 0.00112 -0.00176
Br6 -0.00729 0.00162 0.00333
Br7 -0.00055 -0.00149 -0.00222
Br8 -0.00042 -0.00266 0.00529
Br9 -0.00101 0.00000 0.00086
Br10 -0.00052 -0.00060 -0.00339
Br11 0.00494 0.01236 0.01553
Br12 0.00433 0.00404 0.00068
Br13 0.00176 0.00242 0.00194
Br14 -0.00005 0.00813 0.00428
Br15 0.02570 -0.00996 0.02310
Br16 0.00349 -0.00393 0.00853
Br17 -0.00037 -0.00675 -0.00445
Br18 -0.00464 0.00264 0.00119
Br19 -0.00783 -0.00557 0.03173
Br20 -0.00347 -0.01513 -0.02069
Br21 -0.02554 0.00899 -0.02385
Br22 -0.00473 0.00245 -0.00826
Br23 0.00009 -0.00291 -0.00793
Br24 0.00629 -0.00173 -0.00475
Sr1 -0.00256 0.00613 -0.00349
Sr2 0.00088 -0.00093 0.00102
Cs1 -0.00141 -0.00293 0.00062
Cs2 0.00115 0.00231 -0.00126
Cs3 0.00058 0.00072 -0.00753
Cs4 0.00116 -0.01249 -0.00415
Cs5 0.00030 0.00004 -0.00209
Cs6 -0.00020 0.00035 -0.00022
Cs7 -0.00158 -0.00244 0.00113
Cs8 -0.00135 0.00086 0.01254
Hg1 -0.00025 0.00077 0.00274
Pb1 0.00236 0.00034 0.00606
Pb2 0.01120 0.01733 -0.01586
Pb3 -0.01150 -0.01648 0.01825

Cs4 moved by -0.00005 -0.01500 0.00002
Mn1 0.00041 -0.00226 0.00220
Mn2 0.00177 0.00025 0.00069
Br1 0.00801 0.01013 -0.02989
Br2 -0.00040 -0.00113 0.00031
Br3 0.00008 0.00090 -0.00225
Br4 0.00040 -0.00113 0.00433
Br5 0.00058 0.00241 -0.00066
Br6 -0.00780 0.00281 0.00256
Br7 -0.00002 -0.00155 -0.00256
Br8 -0.00054 -0.00590 0.00201
Br9 0.00017 -0.00240 0.00247
Br10 0.00026 0.00074 -0.00435
Br11 0.00491 0.01599 0.01644
Br12 0.00140 -0.00403 -0.00050
Br13 -0.00103 -0.00075 0.00157
Br14 0.00007 0.00232 0.00270
Br15 0.02673 -0.01012 0.02341
Br16 0.00220 -0.00111 0.00811
Br17 -0.00020 -0.00493 -0.00307
Br18 -0.00153 -0.00212 -0.00052
Br19 -0.00576 -0.01218 0.03213
Br20 -0.00340 -0.01836 -0.02165
Br21 -0.02645 0.01038 -0.02515
Br22 -0.00524 0.00100 -0.00643
Br23 0.00013 -0.00248 -0.00673
Br24 0.00673 -0.00194 -0.00418
Sr1 -0.00211 -0.00062 0.00014
Sr2 -0.00039 0.00026 -0.00234
Cs1 -0.00139 -0.00309 -0.00057
Cs2 0.00109 0.00323 0.00045
Cs3 0.00048 -0.00126 -0.00950
Cs4 0.00178 0.01958 0.00367
Cs5 0.00029 -0.00302 -0.00231
Cs6 -0.00018 0.00127 0.00141
Cs7 -0.00137 -0.00413 -0.00033
Cs8 -0.00136 0.00038 0.01376
Hg1 -0.00003 0.00537 0.00196
Pb1 0.00149 0.00537 0.00402
Pb2 0.01116 0.01514 -0.01509
Pb3 -0.01081 -0.01304 0.01374

Cs4 moved by 0.00003 0.00535 0.01401
Mn1 0.00060 0.00040 -0.00173
Mn2 0.00202 0.00098 0.00148
Br1 0.00794 0.00967 -0.02931
Br2 -0.00041 -0.00096 0.00039
Br3 -0.00008 0.00127 -0.00295
Br4 0.00117 -0.00068 0.00335
Br5 0.00055 0.00100 -0.00168
Br6 -0.00762 0.00220 0.00290
Br7 -0.00004 -0.00130 -0.00312
Br8 -0.00044 -0.00315 0.00406
Br9 -0.00051 -0.00104 0.00170
Br10 -0.00016 0.00012 -0.00378
Br11 0.00493 0.01351 0.01602
Br12 0.00394 0.00166 0.00154
Br13 0.00229 0.00211 0.00487
Br14 0.00014 0.00703 0.00586
Br15 0.02667 -0.01032 0.02455
Br16 0.00277 -0.00300 0.00929
Br17 -0.00024 -0.00678 -0.00430
Br18 -0.00530 0.00308 0.00366
Br19 -0.00793 -0.00799 0.03318
Br20 -0.00344 -0.01611 -0.01991
Br21 -0.02621 0.00987 -0.02444
Br22 -0.00523 0.00155 -0.00876
Br23 0.00008 -0.00436 -0.00911
Br24 0.00583 -0.00142 -0.00551
Sr1 -0.00261 0.00276 -0.00355
Sr2 -0.00011 0.00084 -0.00151
Cs1 -0.00140 -0.00235 0.00133
Cs2 0.00113 0.00183 -0.00054
Cs3 0.00051 0.00099 -0.00783
Cs4 0.00168 -0.00587 -0.01456
Cs5 0.00031 -0.00086 -0.00235
Cs6 -0.00021 -0.00011 0.00047
Cs7 -0.00141 -0.00236 0.00097
Cs8 -0.00138 0.00010 0.01362
Hg1 -0.00022 0.00268 0.00618
Pb1 0.00238 0.00233 0.01003
Pb2 0.01114 0.01618 -0.01435
Pb3 -0.01104 -0.01349 0.01384

Cs4 moved by -0.00003 -0.00535 -0.01401
Mn1 0.00041 0.00126 0.00241
Mn2 0.00163 0.00098 -0.00037
Br1 0.00735 0.00928 -0.02925
Br2 -0.00038 -0.00148 0.00066
Br3 0.00059 0.00075 -0.00134
Br4 -0.00005 -0.00128 0.00511
Br5 0.00063 0.00254 -0.00075
Br6 -0.00747 0.00224 0.00298
Br7 -0.00054 -0.00175 -0.00166
Br8 -0.00053 -0.00544 0.00323
Br9 -0.00029 -0.00138 0.00155
Br10 -0.00009 0.00003 -0.00397
Br11 0.00491 0.01484 0.01594
Br12 0.00167 -0.00189 -0.00141
Br13 -0.00169 -0.00052 -0.00157
Br14 -0.00010 0.00342 0.00113
Br15 0.02579 -0.00968 0.02194
Br16 0.00291 -0.00203 0.00736
Br17 -0.00034 -0.00490 -0.00322
Br18 -0.00098 -0.00242 -0.00278
Br19 -0.00576 -0.00953 0.03067
Br20 -0.00344 -0.01737 -0.02240
Br21 -0.02578 0.00950 -0.02455
Br22 -0.00475 0.00189 -0.00594
Br23 0.00014 -0.00103 -0.00554
Br24 0.00719 -0.00225 -0.00342
Sr1 -0.00206 0.00272 0.00023
Sr2 0.00058 -0.00148 0.00014
Cs1 -0.00140 -0.00367 -0.00128
Cs2 0.00111 0.00372 -0.00027
Cs3 0.00056 -0.00154 -0.00919
Cs4 0.00168 0.01290 0.01421
Cs5 0.00029 -0.00212 -0.00206
Cs6 -0.00017 0.00172 0.00071
Cs7 -0.00154 -0.00420 -0.00017
Cs8 -0.00134 0.00114 0.01268
Hg1 -0.00006 0.00349 -0.00151
Pb1 0.00147 0.00335 0.00009
Pb2 0.01122 0.01629 -0.01661
Pb3 -0.01129 -0.01607 0.01822

Cs5 moved by 0.01500 -0.00001 0.00001
Mn1 0.00356 0.00092 0.00037
Mn2 0.00080 0.00064 0.00090
Br1 0.00764 0.00940 -0.02985
Br2 -0.00020 -0.00129 0.00041
Br3 0.00044 0.00094 -0.00204
Br4 0.00059 -0.00104 0.00429
Br5 0.00119 0.00194 -0.00119
Br6 -0.00757 0.00242 0.00388
Br7 -0.00021 -0.00152 -0.00240
Br8 -0.00062 -0.00428 0.00368
Br9 -0.00024 -0.00126 0.00174
Br10 0.00125 0.00107 -0.00260
Br11 0.00554 0.01409 0.01598
Br12 0.00249 -0.00099 0.00011
Br13 0.00047 0.00087 0.00175
Br14 0.00021 0.00531 0.00351
Br15 0.02784 -0.00799 0.02356
Br16 0.00409 -0.00426 0.00787
Br17 0.00034 -0.00597 -0.00390
Br18 -0.00318 0.00031 0.00021
Br19 -0.00644 -0.00888 0.03184
Br20 -0.00371 -0.01670 -0.02116
Br21 -0.02467 0.00890 -0.02581
Br22 -0.00493 0.00174 -0.00737
Br23 0.00011 -0.00269 -0.00733
Br24 0.00636 -0.00171 -0.00462
Sr1 0.00134 0.00267 -0.00168
Sr2 -0.00057 -0.00049 -0.00026
Cs1 -0.00139 -0.00301 0.00004
Cs2 0.00090 0.00283 -0.00056
Cs3 0.00129 -0.00021 -0.00850
Cs4 0.00181 0.00356 -0.00017
Cs5 -0.01069 -0.00095 -0.00243
Cs6 -0.00051 0.00077 0.00066
Cs7 -0.00081 -0.00331 0.00040
Cs8 -0.00111 0.00060 0.01312
Hg1 -0.00022 0.00307 0.00230
Pb1 0.00201 0.00279 0.00511
Pb2 0.00974 0.01653 -0.01561
Pb3 -0.01290 -0.01479 0.01576

Cs5 moved by -0.01500 0.00001 -0.00001
Mn1 -0.00255 0.00079 0.00036
Mn2 0.00284 0.00133 0.00020
Br1 0.00766 0.00956 -0.02871
Br2 -0.00059 -0.00116 0.00063
Br3 0.00007 0.00107 -0.00226
Br4 0.00053 -0.00092 0.00418
Br5 -0.00001 0.00161 -0.00122
Br6 -0.00751 0.00202 0.00201
Br7 -0.00036 -0.00152 -0.00239
Br8 -0.00034 -0.00433 0.00364
Br9 -0.00061 -0.00114 0.00160
Br10 -0.00152 -0.00095 -0.00519
Br11 0.00433 0.01426 0.01599
Br12 0.00309 0.00070 0.00002
Br13 0.00028 0.00080 0.00179
Br14 -0.00018 0.00513 0.00348
Br15 0.02467 -0.01193 0.02295
Br16 0.00161 -0.00082 0.00876
Br17 -0.00092 -0.00570 -0.00361
Br18 -0.00296 0.00017 0.00040
Br19 -0.00729 -0.00859 0.03201
Br20 -0.00316 -0.01675 -0.02122
Br21 -0.02736 0.01050 -0.02313
Br22 -0.00506 0.00169 -0.00732
Br23 0.00010 -0.00270 -0.00733
Br24 0.00665 -0.00196 -0.00431
Sr1 -0.00601 0.00276 -0.00169
Sr2 0.00106 -0.00015 -0.00107
Cs1 -0.00141 -0.00301 0.00002
Cs2 0.00134 0.00270 -0.00027
Cs3 -0.00022 -0.00031 -0.00855
Cs4 0.00132 0.00355 -0.00019
Cs5 0.01121 -0.00207 -0.00199
Cs6 0.00013 0.00084 0.00053
Cs7 -0.00214 -0.00326 0.00043
Cs8 -0.00160 0.00063 0.01317
Hg1 -0.00006 0.00308 0.00239
Pb1 0.00184 0.00291 0.00498
Pb2 0.01262 0.01593 -0.01535
Pb3 -0.00942 -0.01479 0.01625

Cs5 moved by 0.00005 0.01500 -0.00002
Mn1 0.00066 -0.00077 0.00194
Mn2 0.00148 -0.00121 0.00128
Br1 0.00788 0.01035 -0.03015
Br2 -0.00037 -0.00107 0.00018
Br3 0.00021 0.00107 -0.00218
Br4 0.00040 -0.00089 0.00427
Br5 0.00063 0.00309 -0.00088
Br6 -0.00765 0.00301 0.00203
Br7 -0.00023 -0.00145 -0.00239
Br8 -0.00041 -0.00553 0.00280
Br9 0.00029 -0.00204 0.00248
Br10 0.00129 0.00213 -0.00289
Br11 0.00499 0.01710 0.01683
Br12 0.00207 -0.00161 0.00028
Br13 -0.00037 0.00001 0.00256
Br14 -0.00001 0.00332 0.00288
Br15 0.02853 -0.00630 0.02359
Br16 0.00112 0.00222 0.00902
Br17 -0.00034 -0.00401 -0.00290
Br18 -0.00263 -0.00053 0.00091
Br19 -0.00725 -0.00833 0.03210
Br20 -0.00348 -0.01756 -0.02210
Br21 -0.02705 0.01106 -0.02415
Br22 -0.00533 0.00107 -0.00688
Br23 0.00011 -0.00261 -0.00696
Br24 0.00652 -0.00154 -0.00451
Sr1 -0.00292 0.00221 0.00006
Sr2 0.00040 0.00351 -0.00261
Cs1 -0.00141 -0.00277 -0.00056
Cs2 0.00126 0.00368 0.00035
Cs3 0.00056 -0.00080 -0.00936
Cs4 0.00157 0.00509 -0.00008
Cs5 0.00069 -0.02031 -0.00464
Cs6 -0.00023 0.00172 0.00158
Cs7 -0.00150 -0.00374 -0.00046
Cs8 -0.00135 0.00069 0.01378
Hg1 -0.00018 0.00421 0.00190
Pb1 0.00200 0.00375 0.00480
Pb2 0.01135 0.01365 -0.01516
Pb3 -0.01120 -0.00990 0.01321

Cs5 moved by -0.00005 -0.01500 0.00002
Mn1 0.00035 0.00239 -0.00124
Mn2 0.00217 0.00317 -0.00017
Br1 0.00741 0.00861 -0.02841
Br2 -0.00043 -0.00138 0.00087
Br3 0.00030 0.00095 -0.00211
Br4 0.00072 -0.00107 0.00420
Br5 0.00056 0.00048 -0.00158
Br6 -0.00745 0.00142 0.00385
Br7 -0.00034 -0.00160 -0.00238
Br8 -0.00056 -0.00307 0.00453
Br9 -0.00113 -0.00036 0.00086
Br10 -0.00156 -0.00200 -0.00492
Br11 0.00485 0.01125 0.01513
Br12 0.00353 0.00131 -0.00015
Br13 0.00111 0.00166 0.00098
Br14 0.00004 0.00714 0.00411
Br15 0.02409 -0.01347 0.02292
Br16 0.00471 -0.00762 0.00756
Br17 -0.00023 -0.00771 -0.00458
Br18 -0.00352 0.00102 -0.00032
Br19 -0.00651 -0.00909 0.03174
Br20 -0.00339 -0.01588 -0.02029
Br21 -0.02496 0.00831 -0.02482
Br22 -0.00465 0.00237 -0.00782
Br23 0.00011 -0.00278 -0.00770
Br24 0.00650 -0.00213 -0.00442
Sr1 -0.00174 0.00330 -0.00340
Sr2 0.00008 -0.00419 0.00130
Cs1 -0.00139 -0.00326 0.00061
Cs2 0.00099 0.00186 -0.00118
Cs3 0.00051 0.00025 -0.00766
Cs4 0.00157 0.00203 -0.00027
Cs5 -0.00033 0.01737 0.00032
Cs6 -0.00015 -0.00011 -0.00039
Cs7 -0.00145 -0.00281 0.00126
Cs8 -0.00136 0.00055 0.01252
Hg1 -0.00011 0.00195 0.00279
Pb1 0.00185 0.00195 0.00530
Pb2 0.01101 0.01883 -0.01581
Pb3 -0.01112 -0.01962 0.01877

Cs5 moved by 0.00003 0.00535 0.01401
Mn1 0.00020 0.00166 -0.00138
Mn2 0.00156 0.00056 0.00439
Br1 0.00739 0.00939 -0.03012
Br2 -0.00038 -0.00274 -0.00125
Br3 -0.00040 0.00145 -0.00314
Br4 0.00089 -0.00079 0.00338
Br5 0.00066 0.00307 0.00008
Br6 -0.00703 0.00195 0.00145
Br7 0.00036 -0.00111 -0.00336
Br8 -0.00053 -0.00556 0.00287
Br9 -0.00033 -0.00127 0.00179
Br10 0.00193 0.00238 -0.00024
Br11 0.00493 0.01593 0.01848
Br12 0.00282 -0.00067 0.00108
Br13 0.00029 0.00083 0.00188
Br14 -0.00001 0.00510 0.00386
Br15 0.02749 -0.00883 0.02443
Br16 0.00155 -0.00024 0.00984
Br17 -0.00030 -0.00548 -0.00295
Br18 -0.00313 0.00037 0.00041
Br19 -0.00729 -0.00893 0.03314
Br20 -0.00340 -0.01786 -0.02170
Br21 -0.02790 0.01102 -0.02174
Br22 -0.00485 0.00175 -0.00737
Br23 0.00011 -0.00226 -0.00737
Br24 0.00595 -0.00153 -0.00550
Sr1 -0.00200 0.00404 -0.00263
Sr2 0.00049 -0.00047 -0.00276
Cs1 -0.00140 -0.00355 0.00049
Cs2 0.00108 0.00377 0.00022
Cs3 0.00055 -0.00127 -0.00866
Cs4 0.00157 0.00421 -0.00032
Cs5 0.00039 -0.01049 -0.01586
Cs6 -0.00015 0.00206 0.00126
Cs7 -0.00152 -0.00422 0.00028
Cs8 -0.00135 0.00128 0.01453
Hg1 -0.00011 0.00312 0.00342
Pb1 0.00189 0.00281 0.00618
Pb2 0.01137 0.01599 -0.01033
Pb3 -0.01131 -0.01550 0.01321

Cs5 moved by -0.00003 -0.00535 -0.01401
Mn1 0.00080 0.00000 0.00204
Mn2 0.00209 0.00141 -0.00332
Br1 0.00791 0.00957 -0.02841
Br2 -0.00042 0.00030 0.00230
Br3 0.00091 0.00056 -0.00116
Br4 0.00023 -0.00118 0.00510
Br5 0.00053 0.00049 -0.00257
Br6 -0.00807 0.00249 0.00443
Br7 -0.00093 -0.00193 -0.00142
Br8 -0.00043 -0.00303 0.00445
Br9 -0.00052 -0.00113 0.00154
Br10 -0.00233 -0.00239 -0.00780
Br11 0.00492 0.01242 0.01349
Br12 0.00276 0.00036 -0.00095
Br13 0.00047 0.00085 0.00165
Br14 0.00004 0.00536 0.00313
Br15 0.02499 -0.01113 0.02206
Br16 0.00417 -0.00488 0.00680
Br17 -0.00028 -0.00622 -0.00452
Br18 -0.00301 0.00012 0.00020
Br19 -0.00641 -0.00857 0.03071
Br20 -0.00348 -0.01559 -0.02067
Br21 -0.02423 0.00843 -0.02706
Br22 -0.00512 0.00169 -0.00732
Br23 0.00011 -0.00313 -0.00729
Br24 0.00707 -0.00215 -0.00343
Sr1 -0.00269 0.00144 -0.00066
Sr2 -0.00001 -0.00016 0.00141
Cs1 -0.00140 -0.00248 -0.00044
Cs2 0.00116 0.00177 -0.00103
Cs3 0.00052 0.00073 -0.00836
Cs4 0.00157 0.00291 -0.00003
Cs5 0.00044 0.00761 0.01151
Cs6 -0.00023 -0.00044 -0.00007
Cs7 -0.00143 -0.00235 0.00051
Cs8 -0.00136 -0.00004 0.01176
Hg1 -0.00017 0.00303 0.00127
Pb1 0.00196 0.00290 0.00391
Pb2 0.01099 0.01647 -0.02059
Pb3 -0.01102 -0.01408 0.01882

Cs6 moved by 0.01500 -0.00001 0.00001
Mn1 0.00348 0.00083 0.00033
Mn2 0.00093 0.00069 0.00081
Br1 0.00808 0.00934 -0.02937
Br2 0.00019 -0.00108 0.00053
Br3 0.00044 0.00095 -0.00208
Br4 0.00158 -0.00003 0.00620
Br5 0.00077 0.00171 -0.00131
Br6 -0.00765 0.00232 0.00281
Br7 -0.00018 -0.00148 -0.00242
Br8 -0.00048 -0.00431 0.00365
Br9 -0.00024 -0.00126 0.00178
Br10 -0.00010 0.00003 -0.00385
Br11 0.00464 0.01421 0.01601
Br12 0.00272 -0.00010 0.00000
Br13 0.00044 0.00083 0.00177
Br14 0.00064 0.00509 0.00335
Br15 0.02756 -0.01078 0.02194
Br16 0.00290 -0.00249 0.00830
Br17 -0.00010 -0.00576 -0.00374
Br18 -0.00350 -0.00038 0.00011
Br19 -0.00692 -0.00885 0.03131
Br20 -0.00263 -0.01680 -0.02118
Br21 -0.02448 0.01158 -0.02421
Br22 -0.00424 -0.00051 -0.00753
Br23 0.00000 -0.00266 -0.00730
Br24 0.00627 -0.00150 -0.00381
Sr1 -0.00229 0.00271 -0.00164
Sr2 -0.00050 -0.00048 -0.00034
Cs1 -0.00160 -0.00295 -0.00009
Cs2 0.00113 0.00276 -0.00040
Cs3 0.00076 -0.00028 -0.00854
Cs4 0.00223 0.00354 -0.00021
Cs5 -0.00002 -0.00152 -0.00214
Cs6 -0.01051 0.00153 0.00016
Cs7 -0.00124 -0.00328 0.00042
Cs8 -0.00053 0.00065 0.01319
Hg1 -0.00022 0.00307 0.00230
Pb1 0.00586 0.00287 0.00502
Pb2 0.00946 0.01626 -0.01571
Pb3 -0.01256 -0.01447 0.01588

Cs6 moved by -0.01500 0.00001 -0.00001
Mn1 -0.00247 0.00078 0.00034
Mn2 0.00272 0.00127 0.00028
Br1 0.00724 0.00959 -0.02919
Br2 -0.00099 -0.00138 0.00051
Br3 0.00007 0.00107 -0.00222
Br4 -0.00044 -0.00191 0.00231
Br5 0.00041 0.00184 -0.00111
Br6 -0.00744 0.00212 0.00307
Br7 -0.00039 -0.00156 -0.00237
Br8 -0.00049 -0.00430 0.00366
Br9 -0.00061 -0.00113 0.00156
Br10 -0.00015 0.00012 -0.00391
Br11 0.00521 0.01415 0.01596
Br12 0.00287 -0.00020 0.00013
Br13 0.00031 0.00084 0.00177
Br14 -0.00060 0.00535 0.00363
Br15 0.02494 -0.00924 0.02451
Br16 0.00279 -0.00255 0.00834
Br17 -0.00047 -0.00591 -0.00377
Br18 -0.00264 0.00086 0.00050
Br19 -0.00679 -0.00865 0.03254
Br20 -0.00431 -0.01665 -0.02121
Br21 -0.02756 0.00772 -0.02479
Br22 -0.00576 0.00399 -0.00715
Br23 0.00022 -0.00273 -0.00736
Br24 0.00674 -0.00217 -0.00513
Sr1 -0.00238 0.00277 -0.00169
Sr2 0.00098 -0.00019 -0.00099
Cs1 -0.00120 -0.00307 0.00015
Cs2 0.00111 0.00277 -0.00043
Cs3 0.00031 -0.00025 -0.00849
Cs4 0.00090 0.00357 -0.00016
Cs5 0.00061 -0.00144 -0.00226
Cs6 0.01015 0.00014 0.00104
Cs7 -0.00171 -0.00328 0.00040
Cs8 -0.00218 0.00057 0.01312
Hg1 -0.00007 0.00308 0.00239
Pb1 -0.00201 0.00289 0.00512
Pb2 0.01290 0.01622 -0.01524
Pb3 -0.00976 -0.01508 0.01614

Cs6 moved by 0.00005 0.01500 -0.00002
Mn1 0.00063 -0.00084 0.00188
Mn2 0.00154 -0.00128 0.00137
Br1 0.00730 0.00981 -0.02909
Br2 -0.00038 0.00009 0.00093
Br3 0.00099 0.00015 -0.00132
Br4 0.00231 0.00124 0.00554
Br5 0.00061 0.00188 -0.00160
Br6 -0.00763 0.00258 0.00279
Br7 -0.00106 -0.00237 -0.00157
Br8 -0.00048 -0.00410 0.00412
Br9 -0.00051 -0.00113 0.00160
Br10 -0.00019 0.00021 -0.00393
Br11 0.00489 0.01348 0.01517
Br12 0.00312 -0.00086 0.00055
Br13 0.00045 0.00092 0.00173
Br14 -0.00004 0.00699 0.00433
Br15 0.02522 -0.00864 0.02353
Br16 0.00261 -0.00315 0.00872
Br17 -0.00031 -0.00767 -0.00435
Br18 -0.00399 -0.00095 0.00023
Br19 -0.00664 -0.00791 0.03103
Br20 -0.00338 -0.01394 -0.02037
Br21 -0.02391 0.01306 -0.02416
Br22 -0.00644 0.00753 -0.00688
Br23 0.00018 -0.00388 -0.00814
Br24 0.00627 -0.00100 -0.00541
Sr1 -0.00230 0.00337 -0.00178
Sr2 0.00041 0.00335 -0.00240
Cs1 -0.00129 -0.00210 0.00073
Cs2 0.00111 0.00301 -0.00099
Cs3 0.00054 -0.00020 -0.00786
Cs4 0.00154 0.00309 -0.00098
Cs5 0.00026 -0.00058 -0.00122
Cs6 0.00057 -0.01808 -0.00211
Cs7 -0.00149 -0.00180 0.00048
Cs8 -0.00134 0.00006 0.01228
Hg1 -0.00017 0.00417 0.00190
Pb1 0.00086 0.00172 0.00708
Pb2 0.01117 0.02103 -0.01826
Pb3 -0.01097 -0.01728 0.01642

Cs6 moved by -0.00005 -0.01500 0.00002
Mn1 0.00037 0.00253 -0.00119
Mn2 0.00211 0.00325 -0.00029
Br1 0.00803 0.00905 -0.02947
Br2 -0.00042 -0.00257 0.00015
Br3 -0.00049 0.00187 -0.00298
Br4 -0.00116 -0.00318 0.00299
Br5 0.00057 0.00166 -0.00081
Br6 -0.00746 0.00185 0.00310
Br7 0.00049 -0.00067 -0.00322
Br8 -0.00049 -0.00450 0.00320
Br9 -0.00034 -0.00127 0.00174
Br10 -0.00006 -0.00007 -0.00382
Br11 0.00496 0.01488 0.01680
Br12 0.00246 0.00056 -0.00042
Br13 0.00030 0.00076 0.00180
Br14 0.00007 0.00350 0.00261
Br15 0.02725 -0.01136 0.02294
Br16 0.00308 -0.00189 0.00792
Br17 -0.00026 -0.00400 -0.00317
Br18 -0.00217 0.00144 0.00037
Br19 -0.00706 -0.00960 0.03281
Br20 -0.00349 -0.01950 -0.02200
Br21 -0.02823 0.00609 -0.02485
Br22 -0.00369 -0.00373 -0.00775
Br23 0.00004 -0.00151 -0.00652
Br24 0.00674 -0.00267 -0.00352
Sr1 -0.00238 0.00211 -0.00155
Sr2 0.00007 -0.00397 0.00105
Cs1 -0.00151 -0.00391 -0.00067
Cs2 0.00113 0.00252 0.00016
Cs3 0.00053 -0.00033 -0.00917
Cs4 0.00159 0.00401 0.00062
Cs5 0.00033 -0.00240 -0.00320
Cs6 -0.00072 0.01963 0.00321
Cs7 -0.00147 -0.00476 0.00033
Cs8 -0.00137 0.00118 0.01402
Hg1 -0.00011 0.00197 0.00279
Pb1 0.00297 0.00394 0.00303
Pb2 0.01119 0.01140 -0.01265
Pb3 -0.01135 -0.01229 0.01561

Cs6 moved by 0.00003 0.00535 0.01401
Mn1 0.00017 0.00152 -0.00134
Mn2 0.00147 0.00069 0.00417
Br1 0.00721 0.00930 -0.02806
Br2 -0.00032 0.00003 0.00186
Br3 0.00038 0.00090 -0.00199
Br4 0.00264 0.00159 0.00913
Br5 0.00061 0.00026 -0.00294
Br6 -0.00797 0.00245 0.00200
Br7 -0.00041 -0.00156 -0.00224
Br8 -0.00048 -0.00375 0.00367
Br9 -0.00110 -0.00076 0.00066
Br10 0.00012 0.00021 -0.00467
Br11 0.00497 0.01319 0.01555
Br12 0.00283 -0.00013 0.00031
Br13 0.00103 0.00125 0.00078
Br14 0.00001 0.00564 0.00416
Br15 0.02453 -0.00877 0.02571
Br16 0.00287 -0.00254 0.00835
Br17 -0.00030 -0.00598 -0.00339
Br18 -0.00287 -0.00034 0.00143
Br19 -0.00716 -0.00886 0.03096
Br20 -0.00341 -0.01498 -0.01880
Br21 -0.02479 0.01079 -0.02330
Br22 -0.00650 0.00430 -0.00591
Br23 0.00007 -0.00385 -0.00806
Br24 0.00726 -0.00226 -0.00565
Sr1 -0.00237 0.00275 -0.00084
Sr2 0.00040 -0.00046 -0.00277
Cs1 -0.00144 -0.00203 0.00066
Cs2 0.00112 0.00224 0.00006
Cs3 0.00055 0.00037 -0.00716
Cs4 0.00153 0.00263 -0.00029
Cs5 0.00034 -0.00025 -0.00153
Cs6 -0.00049 -0.00848 -0.01325
Cs7 -0.00148 -0.00262 0.00024
Cs8 -0.00132 -0.00038 0.01296
Hg1 -0.00011 0.00310 0.00337
Pb1 0.00237 0.00412 0.00343
Pb2 0.01105 0.01563 -0.01832
Pb3 -0.01094 -0.01500 0.02108

Cs6 moved by -0.00003 -0.00535 -0.01401
Mn1 0.00085 0.00013 0.00207
Mn2 0.00217 0.00126 -0.00305
Br1 0.00808 0.00965 -0.03051
Br2 -0.00047 -0.00250 -0.00074
Br3 0.00013 0.00111 -0.00230
Br4 -0.00136 -0.00339 -0.00034
Br5 0.00057 0.00328 0.00053
Br6 -0.00713 0.00198 0.00389
Br7 -0.00017 -0.00148 -0.00254
Br8 -0.00048 -0.00485 0.00366
Br9 0.00026 -0.00164 0.00268
Br10 -0.00038 -0.00006 -0.00308
Br11 0.00487 0.01516 0.01641
Br12 0.00275 -0.00017 -0.00018
Br13 -0.00029 0.00042 0.00276
Br14 0.00002 0.00484 0.00278
Br15 0.02806 -0.01131 0.02060
Br16 0.00281 -0.00250 0.00829
Br17 -0.00028 -0.00570 -0.00413
Br18 -0.00328 0.00083 -0.00083
Br19 -0.00655 -0.00866 0.03286
Br20 -0.00347 -0.01846 -0.02358
Br21 -0.02722 0.00854 -0.02569
Br22 -0.00351 -0.00078 -0.00879
Br23 0.00015 -0.00154 -0.00659
Br24 0.00577 -0.00142 -0.00328
Sr1 -0.00230 0.00273 -0.00248
Sr2 0.00008 -0.00019 0.00145
Cs1 -0.00136 -0.00399 -0.00060
Cs2 0.00112 0.00331 -0.00088
Cs3 0.00052 -0.00091 -0.00986
Cs4 0.00161 0.00449 -0.00005
Cs5 0.00025 -0.00275 -0.00287
Cs6 -0.00013 0.00996 0.01434
Cs7 -0.00147 -0.00395 0.00056
Cs8 -0.00139 0.00162 0.01333
Hg1 -0.00017 0.00305 0.00131
Pb1 0.00150 0.00158 0.00662
Pb2 0.01131 0.01686 -0.01265
Pb3 -0.01138 -0.01455 0.01090

Cs7 moved by 0.01500 -0.00001 0.00001
Mn1 -0.00059 0.00084 0.00053
Mn2 0.00179 0.00101 0.00049
Br1 0.00853 0.00799 -0.02923
Br2 -0.00053 -0.00122 0.00052
Br3 0.00071 0.00098 -0.00228
Br4 0.00054 -0.00098 0.00424
Br5 0.00059 0.00178 -0.00119
Br6 -0.00749 0.00221 0.00297
Br7 0.00116 -0.00075 -0.00042
Br8 -0.00025 -0.00426 0.00372
Br9 -0.00060 -0.00102 0.00145
Br10 -0.00021 0.00001 -0.00378
Br11 0.00555 0.01403 0.01597
Br12 0.00389 -0.00108 -0.00123
Br13 0.00026 0.00069 0.00197
Br14 -0.00013 0.00526 0.00351
Br15 0.02613 -0.00991 0.02307
Br16 0.00255 -0.00276 0.00764
Br17 0.00020 -0.00583 -0.00380
Br18 -0.00178 0.00158 0.00090
Br19 -0.00687 -0.00881 0.03206
Br20 -0.00322 -0.01677 -0.02122
Br21 -0.02593 0.00956 -0.02462
Br22 -0.00509 0.00259 -0.00751
Br23 0.00069 -0.00260 -0.00724
Br24 0.00672 -0.00195 -0.00432
Sr1 -0.00308 0.00306 -0.00194
Sr2 0.00341 -0.00035 -0.00071
Cs1 -0.00074 -0.00298 0.00003
Cs2 0.00136 0.00279 -0.00040
Cs3 0.00053 -0.00027 -0.00853
Cs4 0.00137 0.00346 -0.00006
Cs5 0.00097 -0.00152 -0.00225
Cs6 0.00004 0.00080 0.00060
Cs7 -0.01284 -0.00357 0.00048
Cs8 -0.00164 0.00067 0.01310
Hg1 -0.00138 0.00289 0.00240
Pb1 0.00082 0.00311 0.00450
Pb2 0.01553 0.01616 -0.01545
Pb3 -0.01092 -0.01482 0.01602

Cs7 moved by -0.01500 0.00001 -0.00001
Mn1 0.00160 0.00080 0.00016
Mn2 0.00186 0.00096 0.00061
Br1 0.00673 0.01101 -0.02933
Br2 -0.00026 -0.00124 0.00051
Br3 -0.00023 0.00105 -0.00199
Br4 0.00058 -0.00098 0.00424
Br5 0.00059 0.00176 -0.00123
Br6 -0.00761 0.00223 0.00291
Br7 -0.00169 -0.00226 -0.00430
Br8 -0.00071 -0.00434 0.00359
Br9 -0.00024 -0.00138 0.00188
Br10 -0.00005 0.00014 -0.00397
Br11 0.00430 0.01433 0.01600
Br12 0.00171 0.00076 0.00133
Br13 0.00049 0.00098 0.00156
Br14 0.00016 0.00520 0.00348
Br15 0.02633 -0.01008 0.02343
Br16 0.00312 -0.00228 0.00901
Br17 -0.00083 -0.00587 -0.00375
Br18 -0.00439 -0.00114 -0.00030
Br19 -0.00683 -0.00869 0.03179
Br20 -0.00366 -0.01668 -0.02116
Br21 -0.02604 0.00982 -0.02438
Br22 -0.00487 0.00086 -0.00719
Br23 -0.00047 -0.00279 -0.00742
Br24 0.00630 -0.00173 -0.00461
Sr1 -0.00159 0.00243 -0.00137
Sr2 -0.00293 -0.00035 -0.00066
Cs1 -0.00206 -0.00306 0.00003
Cs2 0.00088 0.00275 -0.00041
Cs3 0.00053 -0.00027 -0.00849
Cs4 0.00177 0.00366 -0.00029
Cs5 -0.00037 -0.00145 -0.00217
Cs6 -0.00042 0.00082 0.00059
Cs7 0.00991 -0.00304 0.00027
Cs8 -0.00107 0.00057 0.01320
Hg1 0.00110 0.00326 0.00229
Pb1 0.00302 0.00260 0.00559
Pb2 0.00683 0.01638 -0.01545
Pb3 -0.01140 -0.01474 0.01600

Cs7 moved by 0.00005 0.01500 -0.00002
Mn1 0.00062 0.00414 -0.00135
Mn2 0.00163 0.00186 0.00020
Br1 0.00661 0.01273 -0.02954
Br2 -0.00036 -0.00192 -0.00004
Br3 -0.00039 0.00223 -0.00292
Br4 -0.00005 -0.00169 0.00483
Br5 0.00061 0.00171 -0.00094
Br6 -0.00746 0.00216 0.00296
Br7 0.00120 0.00009 -0.00211
Br8 -0.00051 -0.00476 0.00286
Br9 -0.00023 -0.00110 0.00178
Br10 -0.00011 0.00017 -0.00383
Br11 0.00487 0.01540 0.01634
Br12 0.00162 0.00198 0.00132
Br13 0.00011 0.00085 0.00194
Br14 -0.00004 0.00435 0.00285
Br15 0.02668 -0.01072 0.02389
Br16 0.00293 -0.00183 0.00751
Br17 -0.00032 -0.00299 -0.00299
Br18 -0.00100 0.00385 0.00163
Br19 -0.00721 -0.00943 0.03252
Br20 -0.00344 -0.01866 -0.02184
Br21 -0.02657 0.00964 -0.02466
Br22 -0.00475 0.00028 -0.00696
Br23 0.00014 -0.00137 -0.00624
Br24 0.00718 -0.00265 -0.00370
Sr1 -0.00205 0.00091 -0.00103
Sr2 0.00049 -0.00074 0.00073
Cs1 -0.00137 -0.00347 -0.00077
Cs2 0.00111 0.00285 0.00020
Cs3 0.00056 -0.00003 -0.00916
Cs4 0.00151 0.00440 0.00048
Cs5 0.00027 -0.00195 -0.00303
Cs6 -0.00019 0.00229 0.00074
Cs7 -0.00169 -0.01891 -0.00370
Cs8 -0.00129 0.00167 0.01412
Hg1 -0.00025 0.00095 0.00285
Pb1 0.00153 0.00688 0.00267
Pb2 0.01084 0.01458 -0.01320
Pb3 -0.01114 -0.01373 0.01559

Cs7 moved by -0.00005 -0.01500 0.00002
Mn1 0.00039 -0.00246 0.00203
Mn2 0.00202 0.00011 0.00090
Br1 0.00856 0.00646 -0.02903
Br2 -0.00043 -0.00052 0.00108
Br3 0.00089 -0.00021 -0.00137
Br4 0.00117 -0.00027 0.00364
Br5 0.00057 0.00183 -0.00148
Br6 -0.00763 0.00228 0.00292
Br7 -0.00175 -0.00313 -0.00266
Br8 -0.00045 -0.00385 0.00446
Br9 -0.00061 -0.00130 0.00156
Br10 -0.00014 -0.00002 -0.00392
Br11 0.00497 0.01300 0.01559
Br12 0.00399 -0.00231 -0.00126
Br13 0.00064 0.00082 0.00159
Br14 0.00007 0.00610 0.00414
Br15 0.02578 -0.00927 0.02261
Br16 0.00276 -0.00322 0.00913
Br17 -0.00025 -0.00868 -0.00453
Br18 -0.00529 -0.00368 -0.00108
Br19 -0.00649 -0.00808 0.03133
Br20 -0.00344 -0.01478 -0.02054
Br21 -0.02540 0.00980 -0.02434
Br22 -0.00523 0.00316 -0.00773
Br23 0.00007 -0.00406 -0.00838
Br24 0.00583 -0.00102 -0.00524
Sr1 -0.00263 0.00457 -0.00228
Sr2 -0.00002 0.00012 -0.00207
Cs1 -0.00143 -0.00254 0.00083
Cs2 0.00114 0.00268 -0.00103
Cs3 0.00051 -0.00050 -0.00787
Cs4 0.00163 0.00271 -0.00085
Cs5 0.00032 -0.00103 -0.00138
Cs6 -0.00019 -0.00068 0.00045
Cs7 -0.00106 0.01238 0.00463
Cs8 -0.00142 -0.00043 0.01219
Hg1 -0.00003 0.00522 0.00183
Pb1 0.00232 -0.00121 0.00745
Pb2 0.01151 0.01784 -0.01774
Pb3 -0.01118 -0.01583 0.01642

Cs7 moved by 0.00003 0.00535 0.01401
Mn1 0.00058 0.00015 -0.00185
Mn2 0.00177 0.00111 0.00128
Br1 0.00654 0.01021 -0.02797
Br2 -0.00042 -0.00196 0.00010
Br3 0.00002 0.00128 -0.00176
Br4 0.00039 -0.00103 0.00441
Br5 0.00060 0.00197 -0.00136
Br6 -0.00782 0.00236 0.00222
Br7 0.00192 -0.00002 0.00131
Br8 -0.00052 -0.00561 0.00200
Br9 -0.00079 -0.00089 0.00086
Br10 0.00029 0.00028 -0.00471
Br11 0.00489 0.01560 0.01735
Br12 0.00136 0.00189 0.00378
Br13 0.00065 0.00111 0.00102
Br14 0.00009 0.00422 0.00294
Br15 0.02599 -0.00978 0.02330
Br16 0.00220 -0.00288 0.00697
Br17 -0.00015 -0.00399 -0.00133
Br18 -0.00155 0.00170 0.00217
Br19 -0.00653 -0.00852 0.03188
Br20 -0.00344 -0.01709 -0.02097
Br21 -0.02554 0.00935 -0.02314
Br22 -0.00524 0.00112 -0.00631
Br23 0.00014 -0.00130 -0.00648
Br24 0.00672 -0.00206 -0.00425
Sr1 -0.00208 0.00243 0.00243
Sr2 -0.00049 0.00103 -0.00176
Cs1 -0.00140 -0.00395 -0.00009
Cs2 0.00112 0.00341 0.00095
Cs3 0.00053 -0.00076 -0.00805
Cs4 0.00168 0.00452 0.00037
Cs5 0.00027 -0.00244 -0.00230
Cs6 -0.00018 0.00140 0.00045
Cs7 -0.00159 -0.01271 -0.01488
Cs8 -0.00136 0.00188 0.01375
Hg1 -0.00022 0.00231 0.00599
Pb1 0.00151 0.00293 0.00231
Pb2 0.01133 0.01755 -0.01782
Pb3 -0.01121 -0.01481 0.01722

Cs7 moved by -0.00003 -0.00535 -0.01401
Mn1 0.00043 0.00150 0.00256
Mn2 0.00188 0.00086 -0.00019
Br1 0.00873 0.00876 -0.03059
Br2 -0.00038 -0.00049 0.00095
Br3 0.00044 0.00076 -0.00244
Br4 0.00073 -0.00094 0.00406
Br5 0.00059 0.00157 -0.00105
Br6 -0.00727 0.00207 0.00368
Br7 -0.00235 -0.00294 -0.00585
Br8 -0.00044 -0.00298 0.00532
Br9 -0.00006 -0.00150 0.00248
Br10 -0.00055 -0.00013 -0.00304
Br11 0.00495 0.01278 0.01455
Br12 0.00437 -0.00236 -0.00394
Br13 0.00010 0.00057 0.00251
Br14 -0.00006 0.00624 0.00405
Br15 0.02647 -0.01021 0.02320
Br16 0.00350 -0.00216 0.00968
Br17 -0.00043 -0.00769 -0.00618
Br18 -0.00463 -0.00129 -0.00157
Br19 -0.00717 -0.00899 0.03197
Br20 -0.00344 -0.01635 -0.02141
Br21 -0.02644 0.01003 -0.02585
Br22 -0.00474 0.00232 -0.00839
Br23 0.00008 -0.00411 -0.00813
Br24 0.00630 -0.00161 -0.00468
Sr1 -0.00259 0.00307 -0.00579
Sr2 0.00098 -0.00167 0.00045
Cs1 -0.00140 -0.00206 0.00014
Cs2 0.00113 0.00212 -0.00177
Cs3 0.00054 0.00022 -0.00897
Cs4 0.00146 0.00258 -0.00072
Cs5 0.00032 -0.00053 -0.00209
Cs6 -0.00020 0.00020 0.00073
Cs7 -0.00158 0.00624 0.01568
Cs8 -0.00135 -0.00064 0.01254
Hg1 -0.00007 0.00383 -0.00128
Pb1 0.00234 0.00278 0.00778
Pb2 0.01104 0.01492 -0.01318
Pb3 -0.01112 -0.01476 0.01479

Cs8 moved by 0.01500 -0.00001 0.00001
Mn1 -0.00061 0.00060 0.00047
Mn2 0.00453 0.00099 0.00063
Br1 0.00885 0.01014 -0.02728
Br2 0.00042 -0.00113 0.00048
Br3 0.00030 0.00059 -0.00215
Br4 0.00026 -0.00021 0.00421
Br5 0.00036 0.00179 -0.00120
Br6 -0.00634 0.00112 0.00095
Br7 0.00056 -0.00253 -0.00240
Br8 0.00017 -0.00443 0.00364
Br9 -0.00057 -0.00108 0.00147
Br10 -0.00052 -0.00025 -0.00448
Br11 0.00516 0.01419 0.01599
Br12 0.00285 -0.00016 0.00010
Br13 0.00029 0.00073 0.00193
Br14 0.00001 0.00523 0.00350
Br15 0.02614 -0.00987 0.02309
Br16 0.00276 -0.00259 0.00842
Br17 -0.00045 -0.00582 -0.00375
Br18 -0.00292 0.00011 0.00046
Br19 -0.00686 -0.00883 0.03203
Br20 -0.00283 -0.01660 -0.02109
Br21 -0.02594 0.00987 -0.02428
Br22 -0.00499 0.00169 -0.00731
Br23 0.00029 -0.00275 -0.00734
Br24 0.00815 0.00079 -0.00385
Sr1 -0.00328 0.00299 -0.00193
Sr2 0.00023 -0.00030 -0.00071
Cs1 -0.00117 -0.00302 0.00003
Cs2 0.00189 0.00271 -0.00040
Cs3 0.00027 -0.00034 -0.00841
Cs4 0.00157 0.00356 -0.00021
Cs5 0.00054 -0.00147 -0.00220
Cs6 0.00064 0.00082 0.00062
Cs7 -0.00176 -0.00321 0.00038
Cs8 -0.01215 -0.00089 0.01306
Hg1 -0.00117 0.00312 0.00251
Pb1 0.00061 0.00313 0.00455
Pb2 0.01578 0.01615 -0.01556
Pb3 -0.01096 -0.01481 0.01603

Cs8 moved by -0.01500 0.00001 -0.00001
Mn1 0.00162 0.00106 0.00023
Mn2 -0.00088 0.00102 0.00049
Br1 0.00641 0.00878 -0.03134
Br2 -0.00119 -0.00130 0.00058
Br3 0.00019 0.00142 -0.00215
Br4 0.00085 -0.00176 0.00426
Br5 0.00083 0.00176 -0.00122
Br6 -0.00879 0.00336 0.00498
Br7 -0.00111 -0.00056 -0.00239
Br8 -0.00113 -0.00418 0.00368
Br9 -0.00027 -0.00132 0.00187
Br10 0.00028 0.00040 -0.00328
Br11 0.00469 0.01417 0.01598
Br12 0.00274 -0.00014 0.00003
Br13 0.00046 0.00094 0.00161
Br14 0.00002 0.00522 0.00348
Br15 0.02632 -0.01013 0.02340
Br16 0.00292 -0.00245 0.00822
Br17 -0.00012 -0.00583 -0.00375
Br18 -0.00322 0.00038 0.00014
Br19 -0.00683 -0.00867 0.03181
Br20 -0.00405 -0.01684 -0.02129
Br21 -0.02603 0.00949 -0.02473
Br22 -0.00499 0.00174 -0.00738
Br23 -0.00008 -0.00263 -0.00731
Br24 0.00490 -0.00439 -0.00506
Sr1 -0.00140 0.00248 -0.00141
Sr2 0.00025 -0.00035 -0.00062
Cs1 -0.00163 -0.00299 0.00004
Cs2 0.00035 0.00281 -0.00042
Cs3 0.00080 -0.00019 -0.00862
Cs4 0.00157 0.00355 -0.00015
Cs5 0.00005 -0.00149 -0.00220
Cs6 -0.00101 0.00080 0.00056
Cs7 -0.00119 -0.00335 0.00044
Cs8 0.00942 0.00211 0.01325
Hg1 0.00089 0.00304 0.00219
Pb1 0.00324 0.00256 0.00554
Pb2 0.00658 0.01625 -0.01544
Pb3 -0.01137 -0.01475 0.01599

Cs8 moved by 0.00005 0.01500 -0.00002
Mn1 0.00035 -0.00107 0.00086
Mn2 0.00224 -0.00009 0.00174
Br1 0.00885 0.01090 -0.02870
Br2 -0.00048 0.00165 0.00145
Br3 -0.00005 0.00037 -0.00193
Br4 0.00097 -0.00216 0.00439
Br5 0.00052 0.00065 -0.00217
Br6 -0.00871 0.00411 0.00470
Br7 -0.00133 0.00042 -0.00220
Br8 -0.00049 -0.00316 0.00377
Br9 -0.00006 -0.00190 0.00218
Br10 -0.00001 0.00081 -0.00471
Br11 0.00491 0.01401 0.01537
Br12 0.00289 -0.00017 0.00011
Br13 0.00011 0.00020 0.00220
Br14 0.00003 0.00504 0.00366
Br15 0.02640 -0.00987 0.02333
Br16 0.00283 -0.00231 0.00834
Br17 -0.00027 -0.00632 -0.00424
Br18 -0.00254 -0.00063 0.00113
Br19 -0.00708 -0.00869 0.03201
Br20 -0.00337 -0.01558 -0.02060
Br21 -0.02630 0.01065 -0.02535
Br22 -0.00560 0.00099 -0.00675
Br23 0.00011 -0.00493 -0.00815
Br24 0.00926 0.00376 -0.00342
Sr1 -0.00215 0.00083 -0.00099
Sr2 0.00010 0.00049 -0.00099
Cs1 -0.00138 -0.00154 0.00014
Cs2 0.00106 0.00229 -0.00123
Cs3 0.00047 0.00065 -0.00779
Cs4 0.00159 0.00379 -0.00082
Cs5 0.00028 -0.00142 -0.00153
Cs6 -0.00015 0.00024 -0.00026
Cs7 -0.00143 -0.00223 0.00135
Cs8 -0.00302 -0.01490 0.00956
Hg1 -0.00003 0.00654 0.00082
Pb1 0.00170 0.00757 0.00278
Pb2 0.01100 0.01463 -0.01383
Pb3 -0.01115 -0.01361 0.01578

Cs8 moved by -0.00005 -0.01500 0.00002
Mn1 0.00066 0.00272 -0.00015
Mn2 0.00142 0.00203 -0.00063
Br1 0.00642 0.00805 -0.02988
Br2 -0.00033 -0.00410 -0.00040
Br3 0.00053 0.00159 -0.00236
Br4 0.00016 0.00021 0.00408
Br5 0.00067 0.00289 -0.00025
Br6 -0.00642 0.00035 0.00124
Br7 0.00085 -0.00365 -0.00258
Br8 -0.00048 -0.00548 0.00360
Br9 -0.00079 -0.00050 0.00115
Br10 -0.00024 -0.00066 -0.00304
Br11 0.00493 0.01435 0.01660
Br12 0.00270 -0.00013 0.00002
Br13 0.00064 0.00147 0.00133
Br14 0.00001 0.00541 0.00333
Br15 0.02606 -0.01012 0.02316
Br16 0.00285 -0.00274 0.00831
Br17 -0.00031 -0.00536 -0.00328
Br18 -0.00360 0.00111 -0.00052
Br19 -0.00662 -0.00881 0.03184
Br20 -0.00351 -0.01782 -0.02182
Br21 -0.02569 0.00871 -0.02365
Br22 -0.00438 0.00245 -0.00794
Br23 0.00010 -0.00046 -0.00651
Br24 0.00395 -0.00710 -0.00545
Sr1 -0.00252 0.00466 -0.00234
Sr2 0.00038 -0.00113 -0.00035
Cs1 -0.00142 -0.00449 -0.00009
Cs2 0.00118 0.00326 0.00042
Cs3 0.00059 -0.00118 -0.00922
Cs4 0.00155 0.00332 0.00047
Cs5 0.00032 -0.00157 -0.00288
Cs6 -0.00023 0.00136 0.00145
Cs7 -0.00152 -0.00434 -0.00056
Cs8 0.00008 0.01600 0.01663
Hg1 -0.00025 -0.00040 0.00389
Pb1 0.00215 -0.00184 0.00728
Pb2 0.01137 0.01789 -0.01715
Pb3 -0.01117 -0.01596 0.01624

Cs8 moved by 0.00003 0.00535 0.01401
Mn1 0.00040 0.00035 0.00387
Mn2 0.00107 0.00188 -0.00113
Br1 0.00925 0.01076 -0.02527
Br2 -0.00031 0.00067 0.00299
Br3 0.00071 0.00042 -0.00076
Br4 0.00025 -0.00160 0.00541
Br5 0.00069 0.00044 -0.00191
Br6 -0.00908 0.00423 0.00755
Br7 -0.00138 -0.00129 -0.00089
Br8 -0.00052 -0.00250 0.00547
Br9 -0.00062 -0.00103 0.00171
Br10 -0.00094 -0.00043 -0.00494
Br11 0.00491 0.01316 0.01445
Br12 0.00260 0.00000 -0.00065
Br13 0.00062 0.00100 0.00173
Br14 0.00002 0.00524 0.00322
Br15 0.02572 -0.00967 0.02229
Br16 0.00317 -0.00230 0.00752
Br17 -0.00032 -0.00645 -0.00402
Br18 -0.00294 0.00003 0.00056
Br19 -0.00646 -0.00849 0.03105
Br20 -0.00341 -0.01549 -0.02044
Br21 -0.02534 0.00952 -0.02478
Br22 -0.00516 0.00167 -0.00707
Br23 0.00012 -0.00337 -0.00731
Br24 0.00831 0.00072 -0.00297
Sr1 -0.00219 0.00234 0.00269
Sr2 0.00024 -0.00020 0.00003
Cs1 -0.00138 -0.00237 -0.00015
Cs2 0.00111 0.00178 -0.00059
Cs3 0.00062 0.00077 -0.00796
Cs4 0.00157 0.00307 0.00028
Cs5 0.00027 -0.00087 -0.00080
Cs6 -0.00014 -0.00021 0.00042
Cs7 -0.00150 -0.00201 0.00100
Cs8 -0.00187 -0.00825 -0.00211
Hg1 -0.00004 0.00256 0.00000
Pb1 0.00165 0.00291 0.00228
Pb2 0.01156 0.01752 -0.01809
Pb3 -0.01116 -0.01455 0.01734

Cs8 moved by -0.00003 -0.00535 -0.01401
Mn1 0.00061 0.00131 -0.00319
Mn2 0.00257 0.00008 0.00220
Br1 0.00590 0.00810 -0.03356
Br2 -0.00048 -0.00312 -0.00195
Br3 -0.00021 0.00159 -0.00354
Br4 0.00086 -0.00036 0.00307
Br5 0.00049 0.00309 -0.00051
Br6 -0.00617 0.00036 -0.00139
Br7 0.00082 -0.00178 -0.00390
Br8 -0.00044 -0.00613 0.00192
Br9 -0.00023 -0.00136 0.00162
Br10 0.00067 0.00057 -0.00280
Br11 0.00494 0.01519 0.01751
Br12 0.00298 -0.00029 0.00078
Br13 0.00013 0.00067 0.00180
Br14 0.00001 0.00521 0.00377
Br15 0.02674 -0.01033 0.02422
Br16 0.00252 -0.00274 0.00912
Br17 -0.00026 -0.00523 -0.00351
Br18 -0.00321 0.00046 0.00003
Br19 -0.00725 -0.00903 0.03281
Br20 -0.00347 -0.01795 -0.02198
Br21 -0.02664 0.00984 -0.02428
Br22 -0.00481 0.00177 -0.00764
Br23 0.00010 -0.00202 -0.00734
Br24 0.00475 -0.00432 -0.00596
Sr1 -0.00248 0.00313 -0.00597
Sr2 0.00024 -0.00044 -0.00136
Cs1 -0.00142 -0.00365 0.00021
Cs2 0.00114 0.00376 -0.00023
Cs3 0.00044 -0.00130 -0.00906
Cs4 0.00157 0.00405 -0.00063
Cs5 0.00033 -0.00211 -0.00360
Cs6 -0.00024 0.00182 0.00078
Cs7 -0.00144 -0.00457 -0.00020
Cs8 -0.00059 0.00941 0.02842
Hg1 -0.00024 0.00360 0.00467
Pb1 0.00220 0.00278 0.00783
Pb2 0.01080 0.01494 -0.01281
Pb3 -0.01116 -0.01501 0.01467

Hg1 moved by 0.01500 -0.00001 0.00001
Mn1 0.00193 0.00070 0.00038
Mn2 0.00174 0.00080 0.00046
Br1 0.00583 0.00883 -0.02819
Br2 -0.00078 -0.00100 0.00065
Br3 0.01518 -0.00576 0.00937
Br4 0.00056 -0.00094 0.00428
Br5 0.00021 0.00201 -0.00109
Br6 -0.00752 0.00222 0.00296
Br7 0.00929 0.00605 -0.01436
Br8 -0.00082 -0.00410 0.00379
Br9 0.01547 -0.00899 0.01409
Br10 -0.00007 0.00016 -0.00391
Br11 0.00478 0.01416 0.01598
Br12 0.00281 -0.00018 0.00008
Br13 0.00946 0.00781 -0.00926
Br14 -0.00057 0.00511 0.00327
Br15 0.02348 -0.00889 0.02139
Br16 0.00290 -0.00254 0.00820
Br17 -0.00089 -0.00594 -0.00398
Br18 -0.00307 0.00025 0.00029
Br19 -0.00867 -0.00940 0.03301
Br20 -0.00357 -0.01676 -0.02121
Br21 -0.02873 0.01078 -0.02635
Br22 -0.00498 0.00166 -0.00744
Br23 -0.00009 -0.00252 -0.00722
Br24 0.00649 -0.00183 -0.00448
Sr1 -0.00197 0.00276 -0.00165
Sr2 0.00019 -0.00018 -0.00053
Cs1 0.00168 -0.00276 -0.00023
Cs2 0.00423 0.00302 -0.00065
Cs3 -0.00056 -0.00016 -0.00845
Cs4 0.00036 0.00346 -0.00022
Cs5 0.00022 -0.00152 -0.00215
Cs6 -0.00026 0.00077 0.00065
Cs7 -0.00271 -0.00339 0.00037
Cs8 -0.00238 0.00073 0.01322
Hg1 -0.07003 0.00388 -0.00034
Pb1 0.00233 0.00293 0.00508
Pb2 0.02552 0.01484 -0.01369
Pb3 0.00313 -0.01608 0.01787

Hg1 moved by -0.01500 0.00001 -0.00001
Mn1 -0.00092 0.00096 0.00032
Mn2 0.00191 0.00117 0.00063
Br1 0.00945 0.01012 -0.03037
Br2 -0.00002 -0.00146 0.00039
Br3 -0.01567 0.00845 -0.01470
Br4 0.00055 -0.00103 0.00420
Br5 0.00098 0.00154 -0.00132
Br6 -0.00759 0.00223 0.00291
Br7 -0.00933 -0.00853 0.00875
Br8 -0.00014 -0.00457 0.00348
Br9 -0.01533 0.00590 -0.00973
Br10 -0.00018 -0.00001 -0.00385
Br11 0.00507 0.01421 0.01600
Br12 0.00278 -0.00012 0.00006
Br13 -0.00925 -0.00671 0.01363
Br14 0.00060 0.00533 0.00370
Br15 0.02897 -0.01110 0.02510
Br16 0.00278 -0.00250 0.00844
Br17 0.00032 -0.00573 -0.00352
Br18 -0.00308 0.00024 0.00031
Br19 -0.00502 -0.00811 0.03083
Br20 -0.00331 -0.01671 -0.02119
Br21 -0.02326 0.00858 -0.02264
Br22 -0.00499 0.00178 -0.00726
Br23 0.00031 -0.00283 -0.00741
Br24 0.00653 -0.00185 -0.00444
Sr1 -0.00270 0.00268 -0.00170
Sr2 0.00030 -0.00047 -0.00079
Cs1 -0.00448 -0.00330 0.00027
Cs2 -0.00199 0.00255 -0.00016
Cs3 0.00163 -0.00037 -0.00859
Cs4 0.00277 0.00366 -0.00013
Cs5 0.00037 -0.00145 -0.00225
Cs6 -0.00011 0.00084 0.00055
Cs7 -0.00024 -0.00318 0.00044
Cs8 -0.00033 0.00051 0.01309
Hg1 0.06976 0.00231 0.00506
Pb1 0.00152 0.00282 0.00505
Pb2 -0.00318 0.01765 -0.01729
Pb3 -0.02543 -0.01350 0.01417

Hg1 moved by 0.00005 0.01500 -0.00002
Mn1 0.00039 0.00516 -0.00198
Mn2 0.00126 0.00532 -0.00080
Br1 0.00521 0.00757 -0.02655
Br2 -0.00038 -0.00367 -0.00009
Br3 -0.00915 0.00468 -0.00845
Br4 -0.00078 -0.00278 0.00521
Br5 0.00061 -0.00044 -0.00176
Br6 -0.00647 -0.00019 0.00360
Br7 0.00836 0.00346 -0.01050
Br8 -0.00052 0.01174 0.01392
Br9 -0.01040 0.00324 -0.00513
Br10 -0.00140 -0.00212 -0.00318
Br11 0.00492 0.01224 0.01547
Br12 0.00185 0.00050 -0.00192
Br13 0.00935 0.00634 -0.00662
Br14 -0.00006 0.00685 0.00449
Br15 0.02772 -0.01151 0.02522
Br16 0.00403 -0.00246 0.00659
Br17 -0.00036 -0.00424 -0.00262
Br18 -0.00405 0.00123 -0.00144
Br19 -0.00874 -0.01032 0.03409
Br20 -0.00344 -0.02101 -0.02351
Br21 -0.02400 0.00787 -0.02205
Br22 -0.00377 0.00216 -0.00881
Br23 0.00007 0.00824 -0.00056
Br24 0.00769 -0.00395 -0.00350
Sr1 -0.00235 0.00983 0.00275
Sr2 0.00079 -0.00388 0.00100
Cs1 -0.00133 -0.00461 0.00141
Cs2 0.00121 0.00131 0.00109
Cs3 0.00058 0.00287 -0.01005
Cs4 0.00139 0.00125 0.00027
Cs5 0.00030 -0.00036 -0.00259
Cs6 -0.00019 0.00190 0.00020
Cs7 -0.00166 -0.00541 0.00040
Cs8 -0.00132 0.00409 0.01127
Hg1 0.00032 -0.05513 0.01585
Pb1 0.00181 0.01241 0.01120
Pb2 0.01258 0.02181 -0.02213
Pb3 -0.00999 -0.01001 0.01022

Hg1 moved by -0.00005 -0.01500 0.00002
Mn1 0.00063 -0.00351 0.00267
Mn2 0.00238 -0.00336 0.00190
Br1 0.01010 0.01139 -0.03203
Br2 -0.00042 0.00124 0.00115
Br3 0.00941 -0.00275 0.00398
Br4 0.00191 0.00082 0.00326
Br5 0.00057 0.00395 -0.00067
Br6 -0.00861 0.00461 0.00229
Br7 -0.00862 -0.00652 0.00542
Br8 -0.00044 -0.01924 -0.00566
Br9 0.00983 -0.00555 0.00866
Br10 0.00113 0.00226 -0.00456
Br11 0.00493 0.01609 0.01648
Br12 0.00373 -0.00081 0.00203
Br13 -0.00892 -0.00464 0.01046
Br14 0.00009 0.00363 0.00252
Br15 0.02477 -0.00851 0.02131
Br16 0.00167 -0.00259 0.01004
Br17 -0.00022 -0.00746 -0.00492
Br18 -0.00209 -0.00074 0.00204
Br19 -0.00499 -0.00720 0.02978
Br20 -0.00344 -0.01240 -0.01884
Br21 -0.02802 0.01152 -0.02697
Br22 -0.00621 0.00128 -0.00588
Br23 0.00014 -0.01462 -0.01494
Br24 0.00532 0.00028 -0.00543
Sr1 -0.00232 -0.00430 -0.00604
Sr2 -0.00031 0.00323 -0.00234
Cs1 -0.00147 -0.00139 -0.00134
Cs2 0.00104 0.00421 -0.00192
Cs3 0.00048 -0.00342 -0.00695
Cs4 0.00175 0.00585 -0.00062
Cs5 0.00030 -0.00261 -0.00181
Cs6 -0.00019 -0.00030 0.00098
Cs7 -0.00128 -0.00113 0.00041
Cs8 -0.00139 -0.00285 0.01501
Hg1 -0.00063 0.06121 -0.01125
Pb1 0.00203 -0.00678 -0.00116
Pb2 0.00978 0.01062 -0.00878
Pb3 -0.01234 -0.01952 0.02174

Hg1 moved by 0.00003 0.00535 0.01401
Mn1 0.00087 0.00021 0.00542
Mn2 0.00120 0.00103 -0.00369
Br1 0.00979 0.01099 -0.03173
Br2 -0.00031 0.00023 0.00215
Br3 0.01068 -0.00339 0.00520
Br4 -0.00075 -0.00216 0.00556
Br5 0.00069 0.00346 0.00042
Br6 -0.00641 0.00084 0.00428
Br7 -0.00912 -0.00687 0.00604
Br8 -0.00055 0.01047 0.01396
Br9 0.00946 -0.00546 0.00824
Br10 -0.00139 -0.00147 -0.00283
Br11 0.00490 0.01314 0.01427
Br12 0.00195 -0.00049 -0.00244
Br13 -0.00804 -0.00422 0.00953
Br14 -0.00001 0.00416 0.00173
Br15 0.02392 -0.00837 0.02032
Br16 0.00397 -0.00290 0.00638
Br17 -0.00032 -0.00688 -0.00536
Br18 -0.00399 0.00030 -0.00197
Br19 -0.00415 -0.00692 0.02891
Br20 -0.00348 -0.02012 -0.02465
Br21 -0.02775 0.01098 -0.02692
Br22 -0.00379 0.00177 -0.00898
Br23 0.00004 0.00710 0.00011
Br24 0.00768 -0.00294 -0.00287
Sr1 -0.00236 0.00930 0.00299
Sr2 0.00079 0.00010 0.00333
Cs1 -0.00129 -0.00232 -0.00233
Cs2 0.00123 0.00364 -0.00264
Cs3 0.00072 -0.00085 -0.01069
Cs4 0.00155 0.00309 0.00369
Cs5 0.00026 -0.00150 -0.00111
Cs6 -0.00023 0.00077 0.00164
Cs7 -0.00150 -0.00355 0.00385
Cs8 -0.00119 0.00041 0.01069
Hg1 -0.00247 -0.00511 -0.05582
Pb1 0.00182 0.01183 0.01142
Pb2 0.01005 0.01167 -0.00929
Pb3 -0.01241 -0.01998 0.02320

Hg1 moved by -0.00003 -0.00535 -0.01401
Mn1 0.00014 0.00144 -0.00472
Mn2 0.00245 0.00094 0.00477
Br1 0.00551 0.00797 -0.02685
Br2 -0.00049 -0.00266 -0.00109
Br3 -0.01049 0.00564 -0.00952
Br4 0.00188 0.00021 0.00291
Br5 0.00049 0.00006 -0.00285
Br6 -0.00867 0.00358 0.00161
Br7 0.00887 0.00412 -0.01091
Br8 -0.00041 -0.01787 -0.00610
Br9 -0.01001 0.00284 -0.00489
Br10 0.00112 0.00160 -0.00492
Br11 0.00495 0.01519 0.01768
Br12 0.00362 0.00019 0.00256
Br13 0.00847 0.00561 -0.00590
Br14 0.00005 0.00631 0.00527
Br15 0.02856 -0.01163 0.02620
Br16 0.00172 -0.00215 0.01025
Br17 -0.00026 -0.00481 -0.00217
Br18 -0.00215 0.00018 0.00258
Br19 -0.00957 -0.01060 0.03495
Br20 -0.00340 -0.01328 -0.01770
Br21 -0.02426 0.00840 -0.02210
Br22 -0.00620 0.00167 -0.00571
Br23 0.00017 -0.01359 -0.01529
Br24 0.00533 -0.00073 -0.00607
Sr1 -0.00232 -0.00377 -0.00628
Sr2 -0.00031 -0.00075 -0.00466
Cs1 -0.00151 -0.00368 0.00241
Cs2 0.00102 0.00188 0.00180
Cs3 0.00035 0.00033 -0.00632
Cs4 0.00158 0.00400 -0.00403
Cs5 0.00034 -0.00147 -0.00329
Cs6 -0.00014 0.00082 -0.00046
Cs7 -0.00145 -0.00299 -0.00306
Cs8 -0.00152 0.00081 0.01559
Hg1 0.00220 0.01116 0.06050
Pb1 0.00203 -0.00620 -0.00137
Pb2 0.01232 0.02077 -0.02162
Pb3 -0.00992 -0.00955 0.00877

Pb1 moved by 0.01500 -0.00001 0.00001
Mn1 0.00111 0.00077 0.00030
Mn2 0.01381 0.00456 -0.00498
Br1 0.00779 0.00972 -0.02943
Br2 -0.00164 -0.00259 0.00027
Br3 0.00038 0.00078 -0.00205
Br4 0.00836 -0.00043 0.00363
Br5 -0.00056 0.00259 -0.00001
Br6 -0.00616 0.00117 0.00455
Br7 -0.00008 -0.00135 -0.00255
Br8 -0.00040 -0.00432 0.00363
Br9 -0.00007 -0.00126 0.00197
Br10 -0.00049 0.00086 -0.00504
Br11 0.00500 0.01420 0.01598
Br12 0.00370 -0.00057 0.00069
Br13 0.00044 0.00084 0.00152
Br14 -0.00085 0.00593 0.00462
Br15 0.02645 -0.01001 0.02356
Br16 0.00202 -0.00262 0.00849
Br17 -0.00112 -0.00702 -0.00394
Br18 -0.00059 -0.00356 0.00565
Br19 -0.00672 -0.00876 0.03173
Br20 -0.00148 -0.01711 -0.02154
Br21 -0.02576 0.00946 -0.02439
Br22 0.01322 0.00626 -0.01274
Br23 0.00226 -0.00230 -0.00713
Br24 0.00868 -0.00560 0.00121
Sr1 -0.00328 0.00286 -0.00184
Sr2 0.00913 0.00290 -0.00572
Cs1 0.00224 -0.00345 0.00136
Cs2 0.00120 0.00281 -0.00050
Cs3 -0.00073 0.00000 -0.00838
Cs4 0.00052 0.00400 0.00015
Cs5 0.00038 -0.00142 -0.00227
Cs6 0.00374 -0.00028 0.00143
Cs7 -0.00258 -0.00368 0.00010
Cs8 -0.00267 0.00039 0.01293
Hg1 0.00027 0.00293 0.00225
Pb1 -0.05473 0.00196 0.00590
Pb2 0.01084 0.01703 -0.01481
Pb3 -0.01152 -0.01568 0.01538

Pb1 moved by -0.01500 0.00001 -0.00001
Mn1 -0.00010 0.00095 0.00043
Mn2 -0.01025 -0.00263 0.00613
Br1 0.00749 0.00923 -0.02912
Br2 0.00085 0.00017 0.00078
Br3 0.00010 0.00124 -0.00226
Br4 -0.00822 -0.00187 0.00535
Br5 0.00176 0.00094 -0.00243
Br6 -0.00894 0.00328 0.00132
Br7 -0.00047 -0.00168 -0.00224
Br8 -0.00056 -0.00427 0.00369
Br9 -0.00075 -0.00114 0.00137
Br10 0.00024 -0.00071 -0.00270
Br11 0.00485 0.01414 0.01598
Br12 0.00188 0.00026 -0.00056
Br13 0.00029 0.00083 0.00203
Br14 0.00088 0.00453 0.00239
Br15 0.02600 -0.00999 0.02293
Br16 0.00366 -0.00242 0.00815
Br17 0.00054 -0.00467 -0.00359
Br18 -0.00576 0.00428 -0.00537
Br19 -0.00697 -0.00875 0.03211
Br20 -0.00541 -0.01632 -0.02082
Br21 -0.02622 0.00990 -0.02460
Br22 -0.02171 -0.00228 -0.00265
Br23 -0.00204 -0.00312 -0.00754
Br24 0.00462 0.00169 -0.00979
Sr1 -0.00139 0.00262 -0.00147
Sr2 -0.00858 -0.00351 0.00434
Cs1 -0.00504 -0.00252 -0.00127
Cs2 0.00105 0.00273 -0.00032
Cs3 0.00180 -0.00053 -0.00865
Cs4 0.00261 0.00311 -0.00050
Cs5 0.00022 -0.00156 -0.00214
Cs6 -0.00412 0.00184 -0.00029
Cs7 -0.00038 -0.00288 0.00071
Cs8 -0.00004 0.00084 0.01335
Hg1 -0.00055 0.00316 0.00240
Pb1 0.05803 0.00357 0.00436
Pb2 0.01152 0.01543 -0.01615
Pb3 -0.01081 -0.01388 0.01664

Pb1 moved by 0.00005 0.01500 -0.00002
Mn1 0.00079 0.01003 0.00606
Mn2 -0.00196 0.00481 -0.00461
Br1 0.00536 0.00659 -0.02793
Br2 -0.00015 -0.00458 -0.00057
Br3 0.00254 -0.00193 -0.00085
Br4 0.00498 0.00291 0.00255
Br5 0.00107 0.00512 0.00138
Br6 -0.00717 0.00151 0.00443
Br7 -0.00241 -0.00453 -0.00106
Br8 -0.00050 -0.00464 0.00420
Br9 -0.00295 -0.00051 -0.00134
Br10 -0.00071 -0.00141 -0.00187
Br11 0.00491 0.01315 0.01591
Br12 0.00338 -0.00123 0.00191
Br13 0.00282 0.00174 -0.00138
Br14 0.00035 0.00773 0.00499
Br15 0.02368 -0.00942 0.02026
Br16 0.00239 -0.00385 0.00993
Br17 -0.00012 -0.00881 -0.00448
Br18 -0.00787 0.00966 -0.00864
Br19 -0.00443 -0.00808 0.02884
Br20 -0.00389 -0.01026 -0.01791
Br21 -0.02368 0.00689 -0.02312
Br22 0.00285 0.00768 -0.01051
Br23 0.00011 0.00863 -0.00192
Br24 0.00426 0.00341 -0.00883
Sr1 -0.00201 0.00511 -0.00393
Sr2 -0.00262 0.00262 -0.00499
Cs1 -0.00148 -0.00419 0.00191
Cs2 0.00107 0.00394 -0.00065
Cs3 0.00089 -0.00297 -0.00811
Cs4 0.00199 0.00105 0.00023
Cs5 0.00024 -0.00059 -0.00260
Cs6 -0.00019 -0.00030 0.00238
Cs7 -0.00122 0.00078 -0.00107
Cs8 -0.00106 0.00530 0.01144
Hg1 -0.00008 0.01266 0.00832
Pb1 0.00087 -0.05567 0.01051
Pb2 0.01150 0.02267 -0.01749
Pb3 -0.01144 -0.02103 0.01859

Pb1 moved by -0.00005 -0.01500 0.00002
Mn1 0.00023 -0.00841 -0.00538
Mn2 0.00560 -0.00283 0.00567
Br1 0.00994 0.01237 -0.03063
Br2 -0.00065 0.00210 0.00160
Br3 -0.00205 0.00395 -0.00346
Br4 -0.00392 -0.00487 0.00597
Br5 0.00011 -0.00156 -0.00379
Br6 -0.00791 0.00292 0.00147
Br7 0.00185 0.00149 -0.00374
Br8 -0.00046 -0.00396 0.00312
Br9 0.00212 -0.00190 0.00468
Br10 0.00045 0.00155 -0.00587
Br11 0.00493 0.01520 0.01606
Br12 0.00220 0.00093 -0.00178
Br13 -0.00208 -0.00008 0.00492
Br14 -0.00032 0.00272 0.00200
Br15 0.02879 -0.01057 0.02625
Br16 0.00330 -0.00119 0.00671
Br17 -0.00046 -0.00287 -0.00303
Br18 0.00148 -0.00900 0.00886
Br19 -0.00927 -0.00942 0.03502
Br20 -0.00297 -0.02397 -0.02513
Br21 -0.02832 0.01248 -0.02588
Br22 -0.01273 -0.00425 -0.00424
Br23 0.00011 -0.01282 -0.01191
Br24 0.00897 -0.00718 0.00014
Sr1 -0.00266 0.00037 0.00061
Sr2 0.00310 -0.00327 0.00367
Cs1 -0.00132 -0.00184 -0.00185
Cs2 0.00117 0.00160 -0.00017
Cs3 0.00018 0.00242 -0.00892
Cs4 0.00114 0.00608 -0.00059
Cs5 0.00036 -0.00239 -0.00181
Cs6 -0.00019 0.00192 -0.00120
Cs7 -0.00173 -0.00731 0.00185
Cs8 -0.00165 -0.00411 0.01488
Hg1 -0.00020 -0.00652 -0.00364
Pb1 0.00298 0.06095 -0.00044
Pb2 0.01086 0.00979 -0.01344
Pb3 -0.01088 -0.00853 0.01340

Pb1 moved by 0.00003 0.00535 0.01401
Mn1 0.00080 0.01040 0.00702
Mn2 0.00574 -0.00192 0.00555
Br1 0.00489 0.00677 -0.02712
Br2 -0.00083 0.00189 0.00243
Br3 0.00278 -0.00156 -0.00037
Br4 -0.00497 -0.00170 0.00929
Br5 0.00038 -0.00005 -0.00366
Br6 -0.00789 0.00326 0.00175
Br7 -0.00262 -0.00405 -0.00043
Br8 -0.00047 -0.00387 0.00329
Br9 -0.00274 -0.00092 -0.00151
Br10 0.00049 0.00133 -0.00602
Br11 0.00493 0.01370 0.01497
Br12 0.00224 0.00120 -0.00157
Br13 0.00256 0.00109 -0.00156
Br14 -0.00016 0.00328 0.00078
Br15 0.02371 -0.00988 0.01992
Br16 0.00323 -0.00148 0.00650
Br17 -0.00059 -0.00326 -0.00201
Br18 0.00063 -0.00399 0.01054
Br19 -0.00451 -0.00868 0.02841
Br20 -0.00389 -0.01142 -0.01463
Br21 -0.02323 0.00694 -0.02260
Br22 -0.01069 0.00118 -0.00179
Br23 0.00013 0.00561 0.00028
Br24 0.00961 -0.00470 0.00316
Sr1 -0.00267 0.00146 0.00141
Sr2 0.00335 -0.00324 0.00365
Cs1 -0.00154 -0.00199 -0.00169
Cs2 0.00118 0.00288 0.00066
Cs3 0.00027 -0.00030 -0.00370
Cs4 0.00132 0.00363 0.00455
Cs5 0.00034 -0.00140 -0.00112
Cs6 -0.00023 0.00230 -0.00108
Cs7 -0.00189 -0.00408 -0.00200
Cs8 -0.00172 0.00019 0.01056
Hg1 -0.00010 0.01227 0.00866
Pb1 0.00228 -0.01302 -0.05102
Pb2 0.01147 0.01669 -0.02246
Pb3 -0.01151 -0.01457 0.02296

Pb1 moved by -0.00003 -0.00535 -0.01401
Mn1 0.00021 -0.00879 -0.00637
Mn2 -0.00209 0.00391 -0.00448
Br1 0.01041 0.01220 -0.03144
Br2 0.00003 -0.00435 -0.00140
Br3 -0.00229 0.00358 -0.00395
Br4 0.00602 -0.00032 -0.00080
Br5 0.00081 0.00362 0.00126
Br6 -0.00720 0.00117 0.00415
Br7 0.00206 0.00101 -0.00437
Br8 -0.00050 -0.00473 0.00403
Br9 0.00191 -0.00149 0.00486
Br10 -0.00075 -0.00119 -0.00171
Br11 0.00491 0.01466 0.01700
Br12 0.00334 -0.00150 0.00169
Br13 -0.00183 0.00057 0.00511
Br14 0.00019 0.00717 0.00620
Br15 0.02876 -0.01011 0.02659
Br16 0.00246 -0.00355 0.01013
Br17 0.00001 -0.00841 -0.00550
Br18 -0.00700 0.00475 -0.01020
Br19 -0.00920 -0.00882 0.03545
Br20 -0.00297 -0.02299 -0.02844
Br21 -0.02878 0.01244 -0.02640
Br22 0.00074 0.00230 -0.01288
Br23 0.00009 -0.00982 -0.01421
Br24 0.00364 0.00083 -0.01188
Sr1 -0.00201 0.00402 -0.00473
Sr2 -0.00286 0.00257 -0.00496
Cs1 -0.00126 -0.00403 0.00173
Cs2 0.00107 0.00266 -0.00147
Cs3 0.00079 -0.00025 -0.01328
Cs4 0.00181 0.00350 -0.00495
Cs5 0.00026 -0.00158 -0.00329
Cs6 -0.00015 -0.00069 0.00228
Cs7 -0.00106 -0.00249 0.00280
Cs8 -0.00100 0.00105 0.01574
Hg1 -0.00018 -0.00613 -0.00397
Pb1 0.00159 0.01846 0.06111
Pb2 0.01089 0.01576 -0.00848
Pb3 -0.01081 -0.01499 0.00904

Pb2 moved by 0.01500 -0.00001 0.00001
Mn1 0.01512 0.00214 -0.00235
Mn2 0.00246 0.00093 0.00056
Br1 0.01773 0.01368 -0.03496
Br2 0.00102 -0.00128 0.00050
Br3 0.00513 -0.00411 0.00378
Br4 0.00065 -0.00084 0.00411
Br5 0.00065 0.00179 -0.00123
Br6 -0.00735 0.00230 0.00318
Br7 0.00807 0.00270 -0.00732
Br8 -0.00189 -0.00404 0.00410
Br9 0.00215 -0.00334 0.00472
Br10 -0.00010 0.00006 -0.00401
Br11 0.00341 0.01443 0.01650
Br12 0.00287 -0.00011 0.00022
Br13 0.00216 0.00281 -0.00111
Br14 0.00013 0.00523 0.00352
Br15 0.02772 -0.01139 0.02551
Br16 0.00283 -0.00254 0.00834
Br17 0.00163 -0.00596 -0.00393
Br18 -0.00298 0.00012 0.00036
Br19 -0.00634 -0.00752 0.02997
Br20 -0.00505 -0.01735 -0.02123
Br21 -0.02068 0.00536 -0.01738
Br22 -0.00497 0.00172 -0.00738
Br23 -0.00118 -0.00313 -0.00742
Br24 0.00673 -0.00212 -0.00440
Sr1 -0.00261 0.00255 -0.00185
Sr2 0.00071 -0.00033 -0.00074
Cs1 -0.00275 -0.00309 -0.00003
Cs2 -0.00039 0.00283 -0.00047
Cs3 0.00075 -0.00025 -0.00852
Cs4 0.00181 0.00358 -0.00023
Cs5 -0.00115 -0.00131 -0.00206
Cs6 -0.00191 0.00079 0.00047
Cs7 0.00287 -0.00365 0.00067
Cs8 0.00325 0.00045 0.01364
Hg1 0.01420 0.00442 0.00059
Pb1 0.00158 0.00317 0.00524
Pb2 -0.05162 0.01581 -0.01483
Pb3 -0.01457 -0.01449 0.01549

Pb2 moved by -0.01500 0.00001 -0.00001
Mn1 -0.01406 -0.00047 0.00303
Mn2 0.00119 0.00098 0.00049
Br1 -0.00157 0.00572 -0.02428
Br2 -0.00182 -0.00122 0.00050
Br3 -0.00406 0.00568 -0.00751
Br4 0.00048 -0.00111 0.00435
Br5 0.00054 0.00176 -0.00118
Br6 -0.00773 0.00214 0.00270
Br7 -0.00955 -0.00631 0.00326
Br8 0.00093 -0.00454 0.00323
Br9 -0.00299 0.00095 -0.00139
Br10 -0.00017 0.00009 -0.00373
Br11 0.00643 0.01393 0.01548
Br12 0.00271 -0.00019 -0.00009
Br13 -0.00142 -0.00114 0.00465
Br14 -0.00010 0.00520 0.00346
Br15 0.02474 -0.00861 0.02101
Br16 0.00285 -0.00250 0.00829
Br17 -0.00221 -0.00560 -0.00350
Br18 -0.00315 0.00036 0.00024
Br19 -0.00735 -0.00999 0.03389
Br20 -0.00183 -0.01610 -0.02114
Br21 -0.03187 0.01438 -0.03221
Br22 -0.00502 0.00171 -0.00731
Br23 0.00140 -0.00229 -0.00725
Br24 0.00628 -0.00155 -0.00454
Sr1 -0.00206 0.00293 -0.00149
Sr2 -0.00022 -0.00029 -0.00056
Cs1 -0.00005 -0.00294 0.00008
Cs2 0.00263 0.00272 -0.00036
Cs3 0.00032 -0.00028 -0.00851
Cs4 0.00133 0.00353 -0.00013
Cs5 0.00174 -0.00167 -0.00234
Cs6 0.00153 0.00082 0.00074
Cs7 -0.00583 -0.00296 0.00011
Cs8 -0.00595 0.00084 0.01270
Hg1 -0.01451 0.00174 0.00408
Pb1 0.00227 0.00254 0.00487
Pb2 0.07398 0.01683 -0.01615
Pb3 -0.00775 -0.01507 0.01652

Pb2 moved by 0.00005 0.01500 -0.00002
Mn1 -0.00077 0.00594 -0.00610
Mn2 0.00170 0.01133 0.00668
Br1 0.01455 0.01410 -0.03296
Br2 -0.00045 0.01227 0.00894
Br3 -0.00695 0.00780 -0.00802
Br4 -0.00153 -0.00431 0.00541
Br5 0.00060 -0.00018 -0.00200
Br6 -0.00947 0.00206 0.00048
Br7 0.00869 0.00484 -0.00758
Br8 -0.00028 -0.00112 0.00603
Br9 0.00021 -0.00235 0.00324
Br10 0.00155 0.00054 -0.00677
Br11 0.00521 0.01660 0.01806
Br12 0.00155 -0.00012 -0.00184
Br13 -0.00062 -0.00067 0.00367
Br14 0.00001 0.00302 0.00279
Br15 0.02749 -0.01121 0.02537
Br16 0.00389 -0.00191 0.00608
Br17 -0.00048 0.01201 0.00733
Br18 -0.00131 -0.00249 0.00150
Br19 -0.00817 -0.01017 0.03405
Br20 -0.00337 -0.01977 -0.02193
Br21 -0.03197 0.01487 -0.02984
Br22 -0.00661 -0.00125 -0.00637
Br23 0.00017 -0.00641 -0.00821
Br24 0.00889 -0.00476 -0.00338
Sr1 -0.00293 -0.00166 0.00020
Sr2 0.00026 0.00828 0.00398
Cs1 -0.00139 0.00107 -0.00194
Cs2 0.00128 -0.00005 -0.00006
Cs3 0.00053 0.00100 -0.00879
Cs4 0.00157 0.00465 -0.00065
Cs5 0.00059 -0.00408 -0.00148
Cs6 -0.00017 0.00564 -0.00192
Cs7 -0.00157 -0.00490 0.00242
Cs8 -0.00140 -0.00102 0.01515
Hg1 -0.00148 0.00870 -0.00470
Pb1 0.00273 0.00929 0.00309
Pb2 0.01038 -0.05466 -0.01333
Pb3 -0.01086 -0.01092 0.01337

Pb2 moved by -0.00005 -0.01500 0.00002
Mn1 0.00179 -0.00430 0.00685
Mn2 0.00195 -0.00932 -0.00556
Br1 0.00090 0.00485 -0.02573
Br2 -0.00035 -0.01369 -0.00704
Br3 0.00775 -0.00590 0.00400
Br4 0.00264 0.00234 0.00306
Br5 0.00059 0.00370 -0.00043
Br6 -0.00563 0.00236 0.00540
Br7 -0.00952 -0.00794 0.00299
Br8 -0.00068 -0.00743 0.00131
Br9 -0.00105 -0.00005 0.00010
Br10 -0.00180 -0.00041 -0.00098
Br11 0.00464 0.01173 0.01389
Br12 0.00405 -0.00018 0.00197
Br13 0.00136 0.00233 -0.00012
Br14 0.00002 0.00745 0.00421
Br15 0.02497 -0.00878 0.02113
Br16 0.00178 -0.00312 0.01057
Br17 -0.00008 -0.02491 -0.01586
Br18 -0.00485 0.00299 -0.00091
Br19 -0.00553 -0.00733 0.02979
Br20 -0.00351 -0.01365 -0.02044
Br21 -0.02023 0.00453 -0.01936
Br22 -0.00335 0.00470 -0.00833
Br23 0.00005 0.00098 -0.00647
Br24 0.00413 0.00107 -0.00555
Sr1 -0.00175 0.00714 -0.00352
Sr2 0.00022 -0.00897 -0.00535
Cs1 -0.00141 -0.00712 0.00202
Cs2 0.00096 0.00558 -0.00076
Cs3 0.00053 -0.00153 -0.00823
Cs4 0.00157 0.00246 0.00030
Cs5 0.00000 0.00111 -0.00292
Cs6 -0.00021 -0.00399 0.00307
Cs7 -0.00138 -0.00164 -0.00162
Cs8 -0.00132 0.00224 0.01114
Hg1 0.00120 -0.00252 0.00933
Pb1 0.00112 -0.00358 0.00700
Pb2 0.01196 0.08745 -0.01760
Pb3 -0.01146 -0.01864 0.01864

Pb2 moved by 0.00003 0.00535 0.01401
Mn1 0.00249 -0.00381 0.00750
Mn2 0.00174 0.01121 0.00743
Br1 -0.00014 0.00740 -0.02285
Br2 -0.00045 0.01132 0.01148
Br3 0.00558 -0.00194 0.00404
Br4 -0.00171 -0.00380 0.00617
Br5 0.00061 0.00032 -0.00277
Br6 -0.00941 0.00164 0.00023
Br7 -0.00724 -0.00404 0.00375
Br8 -0.00053 -0.00502 0.00169
Br9 -0.00101 -0.00006 0.00029
Br10 0.00137 -0.00041 -0.00728
Br11 0.00482 0.01328 0.01356
Br12 0.00147 -0.00069 -0.00237
Br13 0.00133 0.00210 0.00000
Br14 0.00001 0.00348 0.00180
Br15 0.02502 -0.00856 0.02134
Br16 0.00384 -0.00310 0.00520
Br17 -0.00054 0.01011 0.01011
Br18 -0.00113 -0.00228 0.00191
Br19 -0.00554 -0.00725 0.02960
Br20 -0.00361 -0.01252 -0.01896
Br21 -0.01890 0.00649 -0.01607
Br22 -0.00693 -0.00043 -0.00552
Br23 -0.00005 0.00068 -0.00539
Br24 0.00908 -0.00459 -0.00319
Sr1 -0.00291 0.00299 0.00326
Sr2 0.00026 0.00836 0.00470
Cs1 -0.00162 -0.00321 -0.00218
Cs2 0.00115 0.00191 0.00474
Cs3 0.00056 -0.00002 -0.00725
Cs4 0.00160 0.00358 0.00091
Cs5 0.00027 -0.00209 0.00306
Cs6 -0.00040 -0.00011 -0.00214
Cs7 -0.00150 -0.00174 -0.00199
Cs8 -0.00142 0.00157 0.01062
Hg1 0.00105 -0.00114 0.00835
Pb1 0.00284 0.00324 -0.00191
Pb2 0.01155 -0.00708 -0.08249
Pb3 -0.01152 -0.01581 0.02062

Pb2 moved by -0.00003 -0.00535 -0.01401
Mn1 -0.00149 0.00543 -0.00677
Mn2 0.00190 -0.00920 -0.00630
Br1 0.01560 0.01167 -0.03577
Br2 -0.00035 -0.01256 -0.00965
Br3 -0.00489 0.00380 -0.00824
Br4 0.00282 0.00181 0.00231
Br5 0.00058 0.00321 0.00034
Br6 -0.00569 0.00278 0.00565
Br7 0.00653 0.00088 -0.00849
Br8 -0.00043 -0.00353 0.00567
Br9 0.00017 -0.00234 0.00305
Br10 -0.00162 0.00055 -0.00047
Br11 0.00502 0.01504 0.01839
Br12 0.00413 0.00039 0.00250
Br13 -0.00059 -0.00044 0.00355
Br14 0.00002 0.00699 0.00519
Br15 0.02743 -0.01143 0.02516
Br16 0.00184 -0.00194 0.01145
Br17 -0.00002 -0.02321 -0.01853
Br18 -0.00503 0.00278 -0.00131
Br19 -0.00815 -0.01026 0.03424
Br20 -0.00327 -0.02092 -0.02340
Br21 -0.03336 0.01308 -0.03310
Br22 -0.00304 0.00388 -0.00918
Br23 0.00027 -0.00611 -0.00929
Br24 0.00395 0.00090 -0.00574
Sr1 -0.00176 0.00249 -0.00659
Sr2 0.00022 -0.00906 -0.00607
Cs1 -0.00118 -0.00280 0.00225
Cs2 0.00109 0.00361 -0.00551
Cs3 0.00050 -0.00051 -0.00977
Cs4 0.00154 0.00353 -0.00126
Cs5 0.00032 -0.00087 -0.00750
Cs6 0.00002 0.00170 0.00331
Cs7 -0.00145 -0.00482 0.00281
Cs8 -0.00130 -0.00035 0.01566
Hg1 -0.00134 0.00734 -0.00373
Pb1 0.00101 0.00247 0.01201
Pb2 0.01087 0.03975 0.05174
Pb3 -0.01081 -0.01375 0.01139

Pb3 moved by 0.01500 -0.00001 0.00001
Mn1 0.01512 0.00198 -0.00253
Mn2 0.00247 0.00094 0.00057
Br1 0.00814 0.01076 -0.03125
Br2 -0.00034 -0.00122 0.00048
Br3 0.00283 -0.00112 0.00091
Br4 0.00061 -0.00098 0.00401
Br5 0.00195 0.00175 -0.00118
Br6 -0.00739 0.00196 0.00296
Br7 0.00151 0.00049 -0.00524
Br8 -0.00184 -0.00465 0.00363
Br9 0.00366 -0.00562 0.00693
Br10 -0.00005 0.00016 -0.00395
Br11 0.00324 0.01356 0.01602
Br12 0.00285 -0.00027 0.00008
Br13 0.00901 0.00544 -0.00346
Br14 0.00195 0.00489 0.00318
Br15 0.03232 -0.01473 0.03125
Br16 0.00284 -0.00254 0.00830
Br17 -0.00017 -0.00581 -0.00372
Br18 -0.00296 0.00022 0.00048
Br19 0.00287 -0.00467 0.02688
Br20 -0.00490 -0.01638 -0.02065
Br21 -0.02453 0.00833 -0.02226
Br22 -0.00497 0.00171 -0.00735
Br23 -0.00119 -0.00239 -0.00692
Br24 0.00678 -0.00179 -0.00418
Sr1 -0.00259 0.00299 -0.00152
Sr2 0.00070 -0.00038 -0.00078
Cs1 -0.00291 -0.00297 -0.00003
Cs2 -0.00024 0.00272 -0.00046
Cs3 0.00513 -0.00052 -0.00808
Cs4 0.00592 0.00323 0.00009
Cs5 -0.00144 -0.00152 -0.00235
Cs6 -0.00159 0.00101 0.00076
Cs7 -0.00123 -0.00326 0.00035
Cs8 -0.00115 0.00063 0.01315
Hg1 0.01415 0.00419 0.00057
Pb1 0.00157 0.00258 0.00479
Pb2 0.00777 0.01654 -0.01596
Pb3 -0.07380 -0.01525 0.01646

Pb3 moved by -0.01500 0.00001 -0.00001
Mn1 -0.01415 -0.00033 0.00325
Mn2 0.00118 0.00109 0.00056
Br1 0.00714 0.00820 -0.02732
Br2 -0.00046 -0.00124 0.00055
Br3 -0.00233 0.00314 -0.00520
Br4 0.00052 -0.00098 0.00445
Br5 -0.00077 0.00184 -0.00120
Br6 -0.00769 0.00248 0.00293
Br7 -0.00207 -0.00353 0.00045
Br8 0.00087 -0.00392 0.00371
Br9 -0.00506 0.00365 -0.00415
Br10 -0.00021 -0.00002 -0.00379
Br11 0.00661 0.01479 0.01594
Br12 0.00273 -0.00003 0.00004
Br13 -0.00739 -0.00322 0.00630
Br14 -0.00191 0.00545 0.00373
Br15 0.02071 -0.00564 0.01586
Br16 0.00285 -0.00249 0.00833
Br17 -0.00040 -0.00585 -0.00379
Br18 -0.00318 0.00026 0.00012
Br19 -0.01748 -0.01330 0.03766
Br20 -0.00197 -0.01706 -0.02174
Br21 -0.02747 0.01105 -0.02675
Br22 -0.00501 0.00173 -0.00734
Br23 0.00140 -0.00303 -0.00775
Br24 0.00622 -0.00188 -0.00475
Sr1 -0.00209 0.00249 -0.00182
Sr2 -0.00021 -0.00030 -0.00056
Cs1 0.00011 -0.00307 0.00009
Cs2 0.00248 0.00283 -0.00036
Cs3 -0.00406 -0.00007 -0.00899
Cs4 -0.00279 0.00394 -0.00041
Cs5 0.00203 -0.00145 -0.00207
Cs6 0.00121 0.00062 0.00042
Cs7 -0.00172 -0.00330 0.00046
Cs8 -0.00156 0.00061 0.01315
Hg1 -0.01441 0.00195 0.00413
Pb1 0.00228 0.00312 0.00532
Pb2 0.01459 0.01593 -0.01498
Pb3 0.05152 -0.01443 0.01553

Pb3 moved by 0.00005 0.01500 -0.00002
Mn1 -0.00073 0.00519 -0.00653
Mn2 0.00211 0.01082 0.00743
Br1 0.00635 0.00816 -0.02714
Br2 -0.00043 -0.00313 -0.00032
Br3 0.00088 -0.00004 -0.00054
Br4 0.00291 -0.00027 0.00080
Br5 0.00040 0.01456 0.00631
Br6 -0.00576 -0.00043 0.00332
Br7 -0.00124 -0.00290 -0.00051
Br8 -0.00042 -0.00714 0.00347
Br9 -0.00760 0.00545 -0.00418
Br10 -0.00159 -0.00306 -0.00321
Br11 0.00501 0.01199 0.01604
Br12 0.00404 -0.00260 0.00049
Br13 0.00910 0.00713 -0.00323
Br14 -0.00036 0.02440 0.01542
Br15 0.02029 -0.00471 0.01800
Br16 0.00188 -0.00549 0.00891
Br17 -0.00032 -0.00803 -0.00451
Br18 -0.00489 0.00068 -0.00234
Br19 0.00011 -0.00390 0.02836
Br20 -0.00314 -0.01339 -0.01839
Br21 -0.02476 0.00857 -0.02235
Br22 -0.00321 0.00250 -0.00991
Br23 0.00029 0.00118 -0.00448
Br24 0.00393 -0.00163 -0.00758
Sr1 -0.00182 0.00737 -0.00297
Sr2 0.00056 0.00805 0.00455
Cs1 -0.00125 -0.00580 0.00034
Cs2 0.00112 0.00690 -0.00252
Cs3 0.00043 -0.00210 -0.00641
Cs4 0.00141 0.00182 0.00186
Cs5 0.00029 0.00335 -0.00479
Cs6 0.00011 -0.00170 0.00130
Cs7 -0.00151 -0.00223 -0.00002
Cs8 -0.00138 0.00179 0.01294
Hg1 -0.00137 0.00782 -0.00504
Pb1 0.00102 -0.00339 0.00765
Pb2 0.01147 0.02009 -0.01805
Pb3 -0.01185 -0.08587 0.01781

Pb3 moved by -0.00005 -0.01500 0.00002
Mn1 0.00173 -0.00352 0.00717
Mn2 0.00154 -0.00890 -0.00636
Br1 0.00894 0.01079 -0.03142
Br2 -0.00037 0.00069 0.00138
Br3 -0.00038 0.00207 -0.00377
Br4 -0.00179 -0.00168 0.00768
Br5 0.00079 -0.01208 -0.00959
Br6 -0.00933 0.00488 0.00257
Br7 0.00068 -0.00013 -0.00428
Br8 -0.00054 -0.00141 0.00387
Br9 0.00647 -0.00775 0.00726
Br10 0.00134 0.00321 -0.00453
Br11 0.00484 0.01633 0.01590
Br12 0.00155 0.00229 -0.00037
Br13 -0.00811 -0.00540 0.00657
Br14 0.00037 -0.01272 -0.00743
Br15 0.03237 -0.01532 0.02869
Br16 0.00380 0.00045 0.00773
Br17 -0.00026 -0.00365 -0.00302
Br18 -0.00127 -0.00020 0.00293
Br19 -0.01398 -0.01361 0.03561
Br20 -0.00374 -0.02004 -0.02398
Br21 -0.02723 0.01079 -0.02665
Br22 -0.00676 0.00094 -0.00480
Br23 -0.00008 -0.00660 -0.01019
Br24 0.00910 -0.00204 -0.00134
Sr1 -0.00285 -0.00189 -0.00036
Sr2 -0.00008 -0.00864 -0.00586
Cs1 -0.00155 -0.00021 -0.00028
Cs2 0.00112 -0.00133 0.00167
Cs3 0.00064 0.00158 -0.01062
Cs4 0.00173 0.00527 -0.00221
Cs5 0.00030 -0.00638 0.00042
Cs6 -0.00049 0.00329 -0.00012
Cs7 -0.00144 -0.00433 0.00082
Cs8 -0.00133 -0.00056 0.01335
Hg1 0.00109 -0.00169 0.00978
Pb1 0.00283 0.00910 0.00245
Pb2 0.01089 0.01237 -0.01290
Pb3 -0.01046 0.05602 0.01417

Pb3 moved by 0.00003 0.00535 0.01401
Mn1 0.00268 -0.00303 0.00798
Mn2 0.00214 0.01070 0.00803
Br1 0.00898 0.01093 -0.03170
Br2 -0.00042 -0.00260 -0.00105
Br3 -0.00037 0.00211 -0.00361
Br4 0.00265 -0.00109 0.00053
Br5 0.00039 0.01342 0.00883
Br6 -0.00558 -0.00011 0.00372
Br7 0.00074 -0.00025 -0.00429
Br8 -0.00064 -0.00161 0.00518
Br9 0.00478 -0.00404 0.00781
Br10 -0.00181 -0.00239 -0.00225
Br11 0.00473 0.01736 0.01751
Br12 0.00411 -0.00209 0.00091
Br13 -0.00647 -0.00163 0.00785
Br14 -0.00041 0.02275 0.01809
Br15 0.03376 -0.01352 0.03201
Br16 0.00172 -0.00438 0.00984
Br17 -0.00032 -0.00758 -0.00552
Br18 -0.00500 0.00038 -0.00280
Br19 -0.01493 -0.01112 0.03834
Br20 -0.00355 -0.01858 -0.02420
Br21 -0.02721 0.01102 -0.02648
Br22 -0.00323 0.00158 -0.01067
Br23 0.00007 -0.00441 -0.00982
Br24 0.00409 -0.00188 -0.00763
Sr1 -0.00175 0.00301 -0.00660
Sr2 0.00059 0.00802 0.00535
Cs1 -0.00140 -0.00377 0.00506
Cs2 0.00089 0.00254 -0.00277
Cs3 0.00041 0.00071 -0.01081
Cs4 0.00148 0.00504 -0.00245
Cs5 0.00006 -0.00234 -0.00494
Cs6 -0.00021 0.00029 0.00581
Cs7 -0.00148 -0.00329 0.00162
Cs8 -0.00135 0.00082 0.01448
Hg1 0.00115 -0.00063 0.00900
Pb1 0.00101 0.00306 0.01201
Pb2 0.01079 0.01516 -0.01084
Pb3 -0.01100 -0.03855 -0.05152

Pb3 moved by -0.00003 -0.00535 -0.01401
Mn1 -0.00166 0.00472 -0.00732
Mn2 0.00151 -0.00878 -0.00698
Br1 0.00630 0.00802 -0.02685
Br2 -0.00038 0.00016 0.00210
Br3 0.00086 -0.00009 -0.00070
Br4 -0.00153 -0.00086 0.00794
Br5 0.00080 -0.01108 -0.01202
Br6 -0.00952 0.00457 0.00216
Br7 -0.00130 -0.00278 -0.00051
Br8 -0.00033 -0.00696 0.00216
Br9 -0.00582 0.00180 -0.00459
Br10 0.00156 0.00256 -0.00550
Br11 0.00511 0.01098 0.01444
Br12 0.00148 0.00178 -0.00078
Br13 0.00736 0.00341 -0.00436
Br14 0.00042 -0.01089 -0.01022
Br15 0.01898 -0.00668 0.01467
Br16 0.00396 -0.00068 0.00680
Br17 -0.00025 -0.00410 -0.00200
Br18 -0.00115 0.00010 0.00340
Br19 0.00106 -0.00650 0.02555
Br20 -0.00333 -0.01484 -0.01816
Br21 -0.02478 0.00834 -0.02251
Br22 -0.00674 0.00185 -0.00403
Br23 0.00015 -0.00102 -0.00486
Br24 0.00893 -0.00179 -0.00130
Sr1 -0.00292 0.00247 0.00327
Sr2 -0.00010 -0.00862 -0.00663
Cs1 -0.00140 -0.00222 -0.00504
Cs2 0.00135 0.00298 0.00193
Cs3 0.00066 -0.00122 -0.00620
Cs4 0.00165 0.00205 0.00208
Cs5 0.00053 -0.00061 0.00055
Cs6 -0.00017 0.00130 -0.00458
Cs7 -0.00147 -0.00326 -0.00080
Cs8 -0.00136 0.00041 0.01180
Hg1 -0.00142 0.00674 -0.00425
Pb1 0.00284 0.00265 -0.00191
Pb2 0.01157 0.01731 -0.02011
Pb3 -0.01138 0.00879 0.08334
```

### The modes' shifts

Each relaxed mode's eigenvector was applied to the two cells' dynamical matrices, which gives its frequency in each to first order and keeps the modes paired. The bulk modulus from the two cells is 0.4854/0.02400 = 20.2 GPa. For the highest mode the slope is (192.96 − 191.94)/0.4854 = 2.11 cm⁻¹ per GPa, and its Grüneisen parameter, the modulus times the slope over the frequency, is 20.2 × 2.11/195.4 = 0.22. An error bar is half the difference between the slopes from squeezing and from stretching, so it holds both the noise and the curvature.

| cm⁻¹ | Symmetry | Squeezed | Stretched | Slope (cm⁻¹ per GPa) | Grüneisen parameter | Kinetic energy and motion |
| --- | --- | --- | --- | --- | --- | --- |
| 7.82 | A | 22.40 | 13.40 | 18.54 ± 43.72 | 47.97 | Br 61%, Cs 31% |
| 16.15 | A | 17.92 | 17.75 | 0.36 ± 7.03 | 0.45 | Br 64%, Cs 30% |
| 17.60 | A | 21.44 | 16.77 | 9.61 ± 7.19 | 11.04 | Br 68%, Cs 29% |
| 18.34 | A | 23.74 | 15.94 | 16.08 ± 7.80 | 17.74 | Br 87% |
| 19.13 | A | 18.28 | 21.65 | -6.94 ± 2.80 | -7.33 | Br 61%, Cs 33% |
| 21.63 | A | 25.62 | 20.81 | 9.90 ± 7.54 | 9.26 | Br 66%, Cs 28% |
| 22.13 | A | 24.29 | 22.70 | 3.26 ± 5.98 | 2.98 | Br 59%, Cs 34% |
| 22.72 | A | 23.50 | 23.80 | -0.60 ± 3.83 | -0.54 | Br 49%, Cs 37% |
| 23.96 | A | 24.72 | 24.80 | -0.17 ± 3.33 | -0.14 | Br 52%, Cs 37% |
| 24.97 | A | 27.96 | 25.95 | 4.13 ± 8.67 | 3.35 | Cs 51%, Br 44% |
| 25.78 | A | 27.96 | 25.50 | 5.08 ± 4.45 | 3.99 | Cs 57%, Br 41% |
| 27.03 | A | 31.98 | 24.82 | 14.76 ± 7.10 | 11.04 | Br 62%, Cs 36% |
| 29.38 | A | 31.59 | 28.42 | 6.53 ± 3.23 | 4.50 | Cs 55%, Br 43% |
| 29.94 | A | 33.94 | 27.23 | 13.81 ± 4.02 | 9.33 | Cs 61%, Br 37% |
| 31.03 | A | 33.88 | 28.56 | 10.94 ± 1.85 | 7.13 | Cs 52%, Br 45% |
| 33.21 | A | 35.73 | 31.40 | 8.94 ± 2.35 | 5.44 | Cs 51%, Br 44% |
| 34.44 | A | 35.42 | 33.86 | 3.23 ± 1.18 | 1.89 | Cs 69%, Br 21% |
| 34.63 | A | 36.34 | 33.26 | 6.36 ± 1.32 | 3.71 | Cs 59%, Br 29% |
| 35.09 | A | 37.20 | 34.13 | 6.33 ± 3.00 | 3.65 | Br 55%, Cs 32% |
| 35.49 | A | 37.65 | 34.34 | 6.84 ± 2.78 | 3.90 | Br 52%, Cs 37% |
| 35.99 | A | 37.61 | 35.14 | 5.09 ± 2.09 | 2.86 | Cs 53%, Br 32% |
| 36.65 | A | 37.85 | 36.30 | 3.19 ± 2.07 | 1.76 | Cs 34%, Br 32%, Pb 19% |
| 37.15 | A | 39.49 | 35.54 | 8.14 ± 2.30 | 4.43 | Cs 43%, Br 42% |
| 37.80 | A | 39.98 | 36.51 | 7.16 ± 2.52 | 3.83 | Br 55%, Cs 24% |
| 38.21 | A | 40.71 | 36.82 | 8.00 ± 3.10 | 4.24 | Br 51%, Cs 35% |
| 39.24 | A | 41.09 | 38.07 | 6.21 ± 2.02 | 3.20 | Br 43%, Cs 29% |
| 39.72 | A | 41.32 | 38.91 | 4.98 ± 2.13 | 2.54 | Cs 48%, Br 31% |
| 40.63 | A | 42.30 | 39.39 | 5.99 ± 1.46 | 2.98 | Cs 82%, Br 18% |
| 41.50 | A | 43.19 | 40.32 | 5.90 ± 1.62 | 2.88 | Cs 47%, Br 36% |
| 41.87 | A | 44.14 | 40.39 | 7.73 ± 2.37 | 3.73 | Cs 44%, Br 38% |
| 42.02 | A | 44.48 | 40.64 | 7.89 ± 3.01 | 3.80 | Br 65%, Cs 28% |
| 42.46 | A | 44.54 | 41.16 | 6.97 ± 2.32 | 3.32 | Cs 51%, Br 34% |
| 44.04 | A | 45.53 | 43.33 | 4.53 ± 2.05 | 2.08 | Cs 32%, Br 30%, Pb 28% |
| 45.77 | A | 47.90 | 44.04 | 7.94 ± 1.59 | 3.51 | Br 76%, Cs 23% |
| 46.12 | A | 48.68 | 43.97 | 9.71 ± 1.78 | 4.26 | Br 71%, Cs 17% |
| 47.68 | A | 51.18 | 45.29 | 12.15 ± 3.47 | 5.15 | Br 66%, Cs 31% |
| 48.01 | A | 50.38 | 46.36 | 8.29 ± 2.28 | 3.49 | Br 67%, Cs 29% |
| 48.26 | A | 51.27 | 46.01 | 10.85 ± 2.65 | 4.55 | Br 70%, Cs 27% |
| 49.00 | A | 53.07 | 46.52 | 13.50 ± 4.62 | 5.57 | Cs 56%, Br 42% |
| 49.49 | A | 51.45 | 47.94 | 7.23 ± 1.58 | 2.95 | Br 73%, Cs 21% |
| 50.44 | A | 54.63 | 46.90 | 15.93 ± 2.90 | 6.39 | Br 63%, Cs 34% |
| 50.79 | A | 52.09 | 49.55 | 5.23 ± 0.63 | 2.08 | Br 70%, Cs 24% |
| 51.43 | A | 55.82 | 47.81 | 16.50 ± 3.21 | 6.49 | Cs 49%, Br 47% |
| 52.01 | A | 56.23 | 49.54 | 13.78 ± 4.97 | 5.36 | Br 76%, Cs 18% |
| 52.50 | A | 55.64 | 49.74 | 12.16 ± 1.97 | 4.68 | Br 75%, Cs 18% |
| 53.41 | A | 58.35 | 49.22 | 18.80 ± 3.38 | 7.12 | Br 72%, Cs 25% |
| 54.16 | A | 56.01 | 52.39 | 7.46 ± 0.87 | 2.79 | Br 75% |
| 54.51 | A | 58.58 | 51.26 | 15.08 ± 3.15 | 5.60 | Br 74%, Cs 20% |
| 55.80 | A | 59.13 | 52.90 | 12.82 ± 2.14 | 4.65 | Br 66%, Cs 21% |
| 56.22 | A | 59.36 | 53.45 | 12.17 ± 1.93 | 4.38 | Br 57%, Cs 37% |
| 57.80 | A | 61.49 | 54.56 | 14.29 ± 2.31 | 5.00 | Br 82% |
| 58.89 | A | 61.26 | 57.10 | 8.57 ± 2.02 | 2.94 | Br 76% |
| 60.06 | A | 61.88 | 58.26 | 7.45 ± 0.77 | 2.51 | Br 70%, Cs 16% |
| 61.30 | A | 61.81 | 60.77 | 2.15 ± 0.18 | 0.71 | Br 47%, Pb 38% |
| 61.84 | A | 64.19 | 59.89 | 8.85 ± 1.68 | 2.89 | Br 69%, Cs 15% |
| 62.43 | A | 65.74 | 59.79 | 12.26 ± 2.59 | 3.97 | Br 70% |
| 63.12 | A | 66.68 | 60.20 | 13.36 ± 2.61 | 4.28 | Br 82% |
| 64.59 | A | 67.42 | 62.36 | 10.44 ± 2.28 | 3.27 | Br 59%, Pb 26% |
| 64.88 | A | 67.78 | 62.73 | 10.40 ± 2.59 | 3.24 | Br 73% |
| 65.55 | A | 68.44 | 62.93 | 11.37 ± 1.66 | 3.51 | Br 74%, Cs 19% |
| 65.93 | A | 68.21 | 63.97 | 8.73 ± 1.50 | 2.68 | Br 47%, Pb 27%, Cs 17% |
| 66.47 | A | 68.18 | 64.83 | 6.90 ± 0.84 | 2.10 | Br 55%, Pb 33% |
| 66.84 | A | 69.92 | 64.17 | 11.85 ± 2.00 | 3.59 | Br 66%, Cs 24% |
| 67.13 | A | 70.69 | 64.41 | 12.94 ± 3.02 | 3.90 | Br 71% |
| 67.32 | A | 70.78 | 64.28 | 13.39 ± 2.14 | 4.02 | Br 66%, Cs 27% |
| 67.96 | A | 70.62 | 65.70 | 10.13 ± 1.81 | 3.02 | Br 65%, Cs 17% |
| 69.16 | A | 72.99 | 65.97 | 14.46 ± 2.73 | 4.23 | Br 72%, Cs 16% |
| 70.50 | A | 73.75 | 67.67 | 12.51 ± 2.10 | 3.59 | Br 54%, Cs 28% |
| 71.46 | A | 75.07 | 68.00 | 14.56 ± 1.72 | 4.12 | Br 51%, Cs 35% |
| 72.95 | A | 77.55 | 69.01 | 17.60 ± 3.07 | 4.88 | Br 58%, Cs 30% |
| 73.45 | A | 77.69 | 69.69 | 16.48 ± 2.56 | 4.54 | Br 78% |
| 74.50 | A | 78.49 | 70.73 | 15.98 ± 1.98 | 4.34 | Br 64%, Cs 25% |
| 75.03 | A | 78.30 | 71.80 | 13.38 ± 1.38 | 3.61 | Br 81% |
| 75.42 | A | 78.47 | 72.66 | 11.99 ± 1.77 | 3.21 | Br 81% |
| 77.09 | A | 80.22 | 74.98 | 10.79 ± 3.18 | 2.83 | Br 89% |
| 78.68 | A | 80.97 | 76.30 | 9.63 ± 0.74 | 2.47 | Br 85% |
| 78.95 | A | 79.49 | 78.57 | 1.89 ± 0.53 | 0.48 | Br 49%, Hg 23% |
| 79.46 | A | 79.73 | 79.59 | 0.29 ± 0.87 | 0.07 | Br 35%, Hg 35%, Pb 20% |
| 81.44 | A | 86.40 | 77.53 | 18.27 ± 3.94 | 4.54 | Br 90% |
| 82.54 | A | 85.07 | 80.17 | 10.10 ± 1.33 | 2.47 | Br 79% |
| 84.20 | A | 84.56 | 84.46 | 0.20 ± 1.31 | 0.05 | Hg 37%, Br 30%, Pb 21% |
| 85.72 | A | 87.90 | 84.42 | 7.15 ± 2.54 | 1.69 | Br 72%, Pb 18% |
| 86.43 | A | 87.54 | 84.71 | 5.82 ± 0.70 | 1.36 | Br 62%, Pb 29% |
| 88.53 | A | 93.02 | 83.93 | 18.72 ± 1.55 | 4.28 | Br 70%, Pb 17% |
| 91.86 | A | 94.79 | 89.29 | 11.33 ± 1.84 | 2.49 | Br 62%, Pb 22% |
| 94.73 | A | 96.12 | 93.20 | 6.02 ± 0.28 | 1.28 | Br 62%, Sr 17% |
| 101.30 | A | 104.91 | 97.35 | 15.58 ± 0.78 | 3.11 | Br 65%, Sr 17% |
| 104.77 | A | 104.96 | 104.45 | 1.06 ± 0.16 | 0.21 | Br 39%, Sr 35% |
| 105.93 | A | 108.12 | 102.61 | 11.35 ± 1.27 | 2.17 | Br 77% |
| 108.61 | A | 110.24 | 106.27 | 8.17 ± 0.70 | 1.52 | Br 71%, Mn 17% |
| 110.43 | A | 113.16 | 107.35 | 11.96 ± 0.43 | 2.19 | Br 76% |
| 121.27 | A | 120.14 | 121.15 | -2.08 ± 2.80 | -0.35 | Br 59%, Mn 20%, Pb 19% |
| 121.71 | A | 121.73 | 120.31 | 2.93 ± 2.60 | 0.49 | Br 88% |
| 121.77 | A | 121.55 | 120.95 | 1.24 ± 2.05 | 0.21 | Br 60%, Mn 18% |
| 123.43 | A | 121.98 | 122.19 | -0.43 ± 5.66 | -0.07 | Br 64%, Pb 18%, Mn 16% |
| 124.50 | A | 124.87 | 123.43 | 2.97 ± 1.19 | 0.48 | Br 58%, Mn 21% |
| 124.66 | A | 122.64 | 122.62 | 0.04 ± 8.44 | 0.01 | Br 90% |
| 130.67 | A | 134.03 | 126.29 | 15.96 ± 0.58 | 2.47 | Br 91% |
| 137.43 | A | 133.09 | 140.94 | -16.17 ± 3.28 | -2.38 | Br 78%; stretches Hg–Br |
| 138.51 | A | 140.64 | 135.39 | 10.82 ± 1.01 | 1.58 | Br 51%, Sr 35% |
| 140.44 | A | 140.72 | 139.17 | 3.19 ± 1.76 | 0.46 | Br 63%, Sr 31% |
| 144.99 | A | 145.62 | 142.61 | 6.20 ± 3.02 | 0.86 | Br 60%, Mn 28%; stretches Hg–Br and Mn–Br |
| 146.32 | A | 145.68 | 145.31 | 0.77 ± 3.36 | 0.11 | Mn 47%, Br 46%; stretches Mn–Br |
| 149.18 | A | 150.11 | 146.84 | 6.73 ± 2.28 | 0.91 | Mn 49%, Br 28%, Sr 22%; stretches Mn–Br |
| 150.57 | A | 153.75 | 146.43 | 15.08 ± 0.54 | 2.03 | Sr 51%, Br 27%, Mn 21% |
| 152.71 | A | 154.05 | 150.38 | 7.56 ± 1.34 | 1.00 | Br 84% |
| 157.28 | A | 159.91 | 153.51 | 13.19 ± 1.08 | 1.70 | Br 54%, Mn 24%, Sr 19%; stretches Mn–Br |
| 164.14 | A | 166.43 | 160.98 | 11.22 ± 0.73 | 1.38 | Br 92% |
| 165.39 | A | 163.47 | 163.54 | -0.13 ± 7.87 | -0.02 | Br 51%, Mn 32%, Sr 15%; stretches Mn–Br |
| 166.10 | A | 169.47 | 160.46 | 18.57 ± 2.95 | 2.26 | Br 53%, Mn 30%, Sr 16%; stretches Mn–Br |
| 168.50 | A | 173.18 | 162.15 | 22.73 ± 1.29 | 2.73 | Br 51%, Sr 38% |
| 171.17 | A | 170.12 | 172.02 | -3.92 ± 0.80 | -0.46 | Br 93%; stretches Hg–Br |
| 172.40 | A | 170.06 | 166.50 | 7.34 ± 16.42 | 0.86 | Mn 46%, Br 44%; stretches Mn–Br |
| 174.43 | A | 171.52 | 172.83 | -2.70 ± 9.65 | -0.31 | Br 87% |
| 180.43 | A | 184.79 | 175.16 | 19.84 ± 0.01 | 2.22 | Br 65%, Sr 29% |
| 188.83 | A | 193.53 | 182.94 | 21.83 ± 0.39 | 2.34 | Br 51%, Mn 27%, Sr 21%; stretches Mn–Br |
| 195.40 | A | 192.96 | 191.94 | 2.11 ± 12.07 | 0.22 | Br 52%, Mn 40%; stretches Mn–Br |

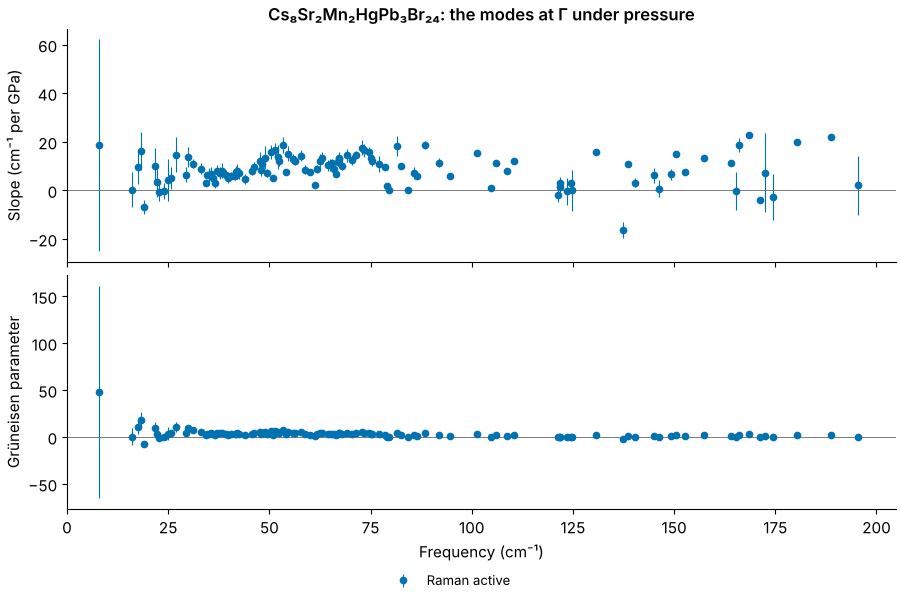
The slope with pressure (top) and the Grüneisen parameter (bottom) of each mode at Γ of ordering F2-6 (P1). An error bar is half the difference between the slopes from squeezing and from stretching.

The error bars are numerical, and rounded up. They leave out the functional's own error, which is usually the larger, and all effects of temperature.


```
Our DFT code, r²SCAN+rVV10+U with spin, the forces in the squeezed cell: 40 atoms (P-1 at rest), 4×3×3 k-points, 500 eV, 19 s (median of 121 runs) on one NVIDIA GB200 GPU
Our DFT code, r²SCAN+rVV10+U with spin, the forces in the stretched cell: 40 atoms (P-1 at rest), 4×3×3 k-points, 500 eV, 19 s (median of 121 runs) on one NVIDIA GB200 GPU
```

## Thermal expansion and heat capacity of polymorph F2

The phonons here are calculated in the learned interatomic potential that was used for the structure search.

A harmonic crystal doesn't expand. A real one does because its frequencies change with strain, so that straining it can lower the phonons' free energy at the cost of some elastic energy. Two routes are taken. The first expands to first order about the static structure, which gives every direction. The second finds the least of the free energy over several volumes, which also gives the bulk modulus against temperature, but it keeps the static shape of the cell at each volume. Neither includes the change of frequency that the phonons' own amplitudes bring.

Polymorph F2 is an ensemble of orderings. The values are for ordering F2-1 (P-1, 40 atoms) and ordering F2-60 (P1, 40 atoms), which stand for 65% and 15% of its weight at 300 K, each for itself and for any uncalculated orderings that are assigned to it. Its values are their averages with those weights, scaled to add up to one, at every temperature, and a spread is their weighted standard deviation. Each is a periodic ordering, so disorder within a crystal isn't included.

### Ordering F2-1

The ordering (P-1, 40 atoms) was taken from DFT and relaxed again in the learned potential, since phonons need a structure at rest in the forces that are used. Its volume went from 36.623 to 36.170 Å³ per atom, a change of −1.2%, and the furthest that an atom moved within the cell was 0.051 Å. The conventional cell is then a = 7.960, b = 13.911 and c = 13.914 Å, with α = 69.9°, β = 90.0° and γ = 90.0°.

The force constants come from moving each of the 40 atoms of the primitive cell by ±0.02 Å along three axes, in a supercell of 1280 atoms whose shortest repeat is 36.0 Å. On a mesh of 10×6×6 wave vectors, which avoids Γ, the frequencies reach 6.59 THz and average 2.30 THz. The lowest is 0.09 THz, so none is imaginary.

The mesh's modes are spread as follows, per atom of the crystal. Each mode is divided among the elements by their shares of its kinetic energy.

| Frequency (THz) | All | Mn | Br | Sr | Cs | Hg | Pb |
| --- | --- | --- | --- | --- | --- | --- | --- |
| 0.00 to 0.22 | 0.0024 | 0.0001 | 0.0013 | 0.0001 | 0.0006 | 0.0001 | 0.0003 |
| 0.22 to 0.44 | 0.0274 | 0.0003 | 0.0187 | 0.0004 | 0.0059 | 0.0005 | 0.0015 |
| 0.44 to 0.66 | 0.0900 | 0.0007 | 0.0611 | 0.0013 | 0.0204 | 0.0013 | 0.0052 |
| 0.66 to 0.88 | 0.2103 | 0.0011 | 0.1098 | 0.0034 | 0.0741 | 0.0067 | 0.0152 |
| 0.88 to 1.10 | 0.3061 | 0.0022 | 0.1191 | 0.0043 | 0.1369 | 0.0223 | 0.0212 |
| 1.10 to 1.32 | 0.2888 | 0.0016 | 0.1331 | 0.0050 | 0.1175 | 0.0116 | 0.0200 |
| 1.32 to 1.54 | 0.2389 | 0.0016 | 0.1301 | 0.0031 | 0.0870 | 0.0049 | 0.0123 |
| 1.54 to 1.76 | 0.2203 | 0.0025 | 0.1375 | 0.0038 | 0.0542 | 0.0039 | 0.0184 |
| 1.76 to 1.98 | 0.2500 | 0.0024 | 0.1778 | 0.0043 | 0.0411 | 0.0038 | 0.0205 |
| 1.98 to 2.20 | 0.1832 | 0.0017 | 0.1175 | 0.0035 | 0.0430 | 0.0031 | 0.0145 |
| 2.20 to 2.42 | 0.1876 | 0.0020 | 0.1514 | 0.0070 | 0.0095 | 0.0011 | 0.0166 |
| 2.42 to 2.64 | 0.0957 | 0.0015 | 0.0741 | 0.0051 | 0.0042 | 0.0028 | 0.0080 |
| 2.64 to 2.86 | 0.0514 | 0.0017 | 0.0385 | 0.0046 | 0.0011 | 0.0002 | 0.0053 |
| 2.86 to 3.07 | 0.0438 | 0.0022 | 0.0202 | 0.0006 | 0.0007 | 0.0009 | 0.0190 |
| 3.07 to 3.29 | 0.0881 | 0.0064 | 0.0579 | 0.0111 | 0.0007 | 0.0005 | 0.0114 |
| 3.29 to 3.51 | 0.0931 | 0.0079 | 0.0614 | 0.0061 | 0.0009 | 0.0006 | 0.0161 |
| 3.51 to 3.73 | 0.0747 | 0.0073 | 0.0564 | 0.0025 | 0.0004 | 0.0007 | 0.0074 |
| 3.73 to 3.95 | 0.0524 | 0.0050 | 0.0403 | 0.0035 | 0.0002 | 0.0002 | 0.0031 |
| 3.95 to 4.17 | 0.0447 | 0.0043 | 0.0318 | 0.0070 | 0.0001 | 0.0001 | 0.0014 |
| 4.17 to 4.39 | 0.0400 | 0.0069 | 0.0244 | 0.0075 | 0.0001 | 0.0000 | 0.0010 |
| 4.39 to 4.61 | 0.0550 | 0.0097 | 0.0323 | 0.0113 | 0.0002 | 0.0001 | 0.0014 |
| 4.61 to 4.83 | 0.0706 | 0.0172 | 0.0340 | 0.0177 | 0.0001 | 0.0002 | 0.0014 |
| 4.83 to 5.05 | 0.0797 | 0.0271 | 0.0368 | 0.0148 | 0.0002 | 0.0003 | 0.0005 |
| 5.05 to 5.27 | 0.0590 | 0.0102 | 0.0406 | 0.0067 | 0.0002 | 0.0002 | 0.0011 |
| 5.27 to 5.49 | 0.0615 | 0.0109 | 0.0397 | 0.0091 | 0.0003 | 0.0003 | 0.0012 |
| 5.49 to 5.71 | 0.0347 | 0.0066 | 0.0216 | 0.0055 | 0.0002 | 0.0001 | 0.0007 |
| 5.71 to 5.93 | 0.0190 | 0.0063 | 0.0121 | 0.0003 | 0.0001 | 0.0000 | 0.0002 |
| 5.93 to 6.15 | 0.0068 | 0.0025 | 0.0040 | 0.0001 | 0.0000 | 0.0000 | 0.0001 |
| 6.37 to 6.59 | 0.0250 | 0.0001 | 0.0162 | 0.0003 | 0.0000 | 0.0083 | 0.0001 |

#### Heat capacity and entropy

With x = hν/kT, a mode adds k·x²eˣ/(eˣ − 1)² to the heat capacity, k[x/(eˣ − 1) − ln(1 − e⁻ˣ)] to the entropy, and hν/2 + kT ln(1 − e⁻ˣ) to the free energy. These are averaged over the mesh, and given per atom. The mean square frequency is 7.40 THz², which corresponds to a Debye temperature of (h/k)·√(5⟨ν²⟩/3) = 169 K.

| T (K) | Free energy (meV) | Energy (meV) | Entropy (k) | Cv (k) | Cv (J/(g K)) |
| --- | --- | --- | --- | --- | --- |
| 0 | 14.29 | 14.29 | 0.0000 | 0.0000 | 0.0000 |
| 30 | 13.43 | 15.87 | 0.9429 | 1.4177 | 0.1153 |
| 40 | 12.42 | 17.25 | 1.4033 | 1.7803 | 0.1448 |
| 50 | 11.02 | 18.91 | 1.8303 | 2.0434 | 0.1662 |
| 75 | 6.06 | 23.79 | 2.7440 | 2.4431 | 0.1987 |
| 100 | −0.67 | 29.30 | 3.4777 | 2.6464 | 0.2153 |
| 125 | −8.83 | 35.13 | 4.0815 | 2.7591 | 0.2244 |
| 150 | −18.19 | 41.15 | 4.5910 | 2.8265 | 0.2299 |
| 200 | −39.83 | 53.51 | 5.4153 | 2.8986 | 0.2358 |
| 250 | −64.61 | 66.08 | 6.0664 | 2.9339 | 0.2387 |
| 300 | −91.94 | 78.77 | 6.6032 | 2.9536 | 0.2403 |
| 350 | −121.40 | 91.52 | 7.0594 | 2.9657 | 0.2413 |
| 400 | −152.69 | 104.32 | 7.4560 | 2.9736 | 0.2419 |
| 450 | −185.58 | 117.14 | 7.8066 | 2.9790 | 0.2423 |
| 500 | −219.91 | 129.99 | 8.1207 | 2.9830 | 0.2427 |
| 600 | −292.30 | 155.72 | 8.6650 | 2.9881 | 0.2431 |
| 700 | −369.01 | 181.48 | 9.1259 | 2.9912 | 0.2433 |
| 800 | −449.41 | 207.26 | 9.5254 | 2.9932 | 0.2435 |
| 900 | −533.04 | 233.06 | 9.8781 | 2.9946 | 0.2436 |
| 1000 | −619.55 | 258.87 | 10.1936 | 2.9956 | 0.2437 |

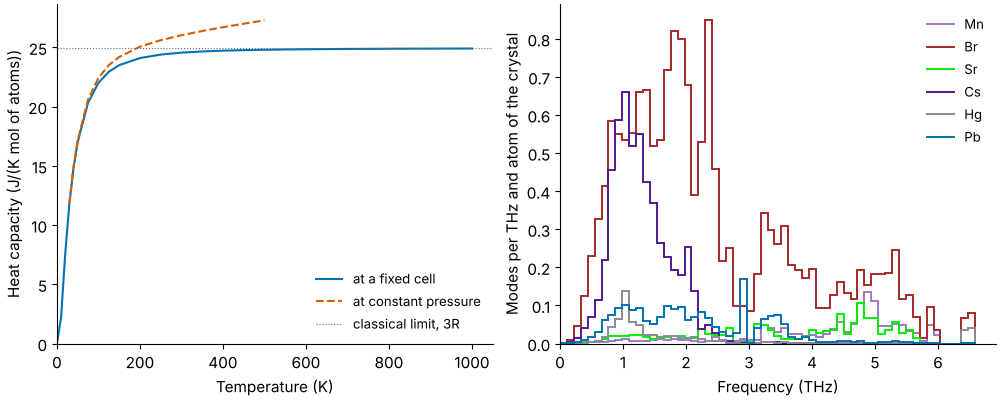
The lattice's heat capacity in ordering F2-1 (left), and the density of the phonons from which it comes, divided among the elements by their shares of each mode's kinetic energy (right). The curve at constant pressure ends before the strain from warming passes 1.7% in the mean or 3% in one direction.

#### Stiffness

The cell was strained by ±0.6% in each of the six Voigt directions, with shears as engineering strains, and its atoms were relaxed each time. x, y and z are the Cartesian axes in which the conventional cell's unit vectors are a = (1.000, −0.001, −0.001), b = (0.001, 1.000, 0.000), c = (0.001, 0.344, 0.939). Stresses are in GPa, and positive in tension.

| Strain | xx | yy | zz | yz | xz | xy | Energy (meV/atom) | Largest shift (Å) |
| --- | --- | --- | --- | --- | --- | --- | --- | --- |
| +xx | 0.194 | 0.089 | 0.101 | −0.015 | 0.001 | 0.000 | 0.134 | 0.012 |
| −xx | −0.202 | −0.094 | −0.106 | 0.017 | −0.001 | 0.000 | 0.138 | 0.012 |
| +yy | 0.087 | 0.230 | 0.134 | 0.053 | 0.000 | 0.001 | 0.158 | 0.043 |
| −yy | −0.109 | −0.215 | −0.146 | −0.053 | −0.003 | 0.001 | 0.147 | 0.089 |
| +zz | 0.099 | 0.138 | 0.179 | 0.018 | −0.007 | −0.003 | 0.122 | 0.057 |
| −zz | −0.117 | −0.141 | −0.174 | −0.005 | −0.001 | 0.001 | 0.120 | 0.081 |
| +yz | −0.018 | 0.053 | 0.012 | 0.085 | 0.001 | 0.001 | 0.060 | 0.016 |
| −yz | 0.013 | −0.060 | −0.007 | −0.082 | −0.001 | 0.000 | 0.059 | 0.041 |
| +xz | 0.001 | 0.006 | −0.007 | 0.003 | 0.069 | −0.031 | 0.047 | 0.045 |
| −xz | −0.001 | 0.004 | −0.003 | 0.004 | −0.065 | 0.033 | 0.045 | 0.058 |
| +xy | 0.000 | 0.002 | 0.000 | 0.007 | −0.030 | 0.045 | 0.030 | 0.060 |
| −xy | 0.001 | 0.000 | 0.000 | 0.005 | 0.032 | −0.048 | 0.034 | 0.056 |

Each column of the stiffness is the difference between two such stresses over 0.012. So C₁₁ = (0.194 − (−0.202))/0.012 = 33.0 GPa. Making the matrix symmetric and giving it the relaxed structure's symmetry changes no entry by more than 0.6 GPa.

| C (GPa) | xx | yy | zz | yz | xz | xy |
| --- | --- | --- | --- | --- | --- | --- |
| xx | 33.0 | 15.8 | 17.6 | −2.6 | 0.1 | −0.1 |
| yy | 15.8 | 37.1 | 23.3 | 9.1 | 0.2 | 0.1 |
| zz | 17.6 | 23.3 | 29.4 | 1.8 | −0.4 | −0.1 |
| yz | −2.6 | 9.1 | 1.8 | 14.0 | 0.0 | 0.1 |
| xz | 0.1 | 0.2 | −0.4 | 0.0 | 11.2 | −5.2 |
| xy | −0.1 | 0.1 | −0.1 | 0.1 | −5.2 | 7.8 |

Its least eigenvalue is 3.9 GPa, so it resists every strain. Its inverse is the compliance S, and one over the sum of S's upper left nine entries is the static bulk modulus under even pressure, 23.1 GPa.

#### Grüneisen parameters

The force constants were calculated again in each of the twelve strained cells. A mode with eigenvector e and angular frequency ω then has γᵢ = −⟨e|∂D/∂εᵢ|e⟩/(2ω²) = −∂ln ω/∂εᵢ, where D is the dynamical matrix, and its volume parameter is the mean of γ along x, y and z. The optical modes at Γ are these. Modes within 0.005 THz share their mean. No separate long-range electric term is added to the phonons, so the splitting of longitudinal from transverse optical modes is missing at Γ and rough near it.

| Mode | THz | Mostly | γ xx | γ yy | γ zz | γ volume |
| --- | --- | --- | --- | --- | --- | --- |
| 4 | 0.17 | Br 86% | −39.19 | −10.12 | 44.06 | −1.75 |
| 5 | 0.21 | Br 87% | 120.34 | 11.59 | 5.02 | 45.65 |
| 6 | 0.70 | Br 69% | 1.96 | 0.36 | 2.62 | 1.65 |
| 7 | 0.71 | Br 55% | 1.59 | 0.28 | 1.67 | 1.18 |
| 8 | 0.74 | Br 42% | 2.77 | 1.22 | 2.40 | 2.13 |
| 9 | 0.75 | Br 59% | 1.35 | 0.62 | 1.61 | 1.19 |
| 10 | 0.76 | Br 54% | 2.37 | 0.94 | 1.66 | 1.66 |
| 11 | 0.81 | Br 63% | 5.35 | 2.41 | 1.55 | 3.10 |
| 12 | 0.83 | Br 49% | 0.83 | 0.30 | 3.53 | 1.56 |
| 13 | 0.85 | Br 52% | 0.87 | 2.67 | 0.16 | 1.23 |
| 14 | 0.87 | Br 50% | 6.19 | 3.00 | 2.83 | 4.01 |
| 15 | 0.87 | Br 64% | 6.19 | 3.00 | 2.83 | 4.01 |
| 16 | 0.91 | Cs 51% | 0.56 | 2.00 | 1.51 | 1.35 |
| 17 | 0.93 | Cs 69% | 3.38 | 1.95 | 3.45 | 2.93 |
| 18 | 0.94 | Cs 49% | 1.35 | 0.94 | 1.68 | 1.32 |
| 19 | 0.94 | Cs 60% | 3.01 | 1.67 | 2.62 | 2.43 |
| 20 | 0.95 | Hg 37% | 3.01 | 1.67 | 2.62 | 2.43 |
| 21 | 0.96 | Hg 32% | 4.61 | 0.70 | 2.89 | 2.73 |
| 22 | 0.97 | Cs 77% | 1.42 | 2.55 | 1.11 | 1.69 |
| 23 | 0.98 | Br 58% | 3.30 | 3.02 | 2.44 | 2.92 |
| 24 | 1.00 | Br 86% | 1.46 | 6.23 | 2.69 | 3.46 |
| 25 | 1.02 | Cs 71% | 1.32 | 1.65 | 2.18 | 1.71 |
| 26 | 1.06 | Br 73% | 6.86 | 1.74 | 0.58 | 3.06 |
| 27 | 1.09 | Cs 48% | 1.16 | 0.88 | 1.56 | 1.20 |
| 28 | 1.12 | Pb 32% | −0.06 | 0.70 | 0.42 | 0.35 |
| 29 | 1.14 | Cs 38% | 0.88 | −0.12 | 0.32 | 0.36 |
| 30 | 1.16 | Br 52% | 6.50 | 2.53 | 2.18 | 3.73 |
| 31 | 1.18 | Cs 55% | 0.70 | 2.21 | 2.60 | 1.84 |
| 32 | 1.19 | Br 49% | 2.59 | 1.17 | 0.96 | 1.57 |
| 33 | 1.22 | Cs 56% | 2.78 | 0.84 | 1.76 | 1.79 |
| 34 | 1.25 | Cs 63% | 1.10 | 0.94 | 1.63 | 1.22 |
| 35 | 1.27 | Br 54% | 3.06 | 1.04 | 3.41 | 2.50 |
| 36 | 1.30 | Cs 51% | 1.38 | 0.81 | 1.80 | 1.33 |
| 37 | 1.32 | Br 62% | 0.78 | 0.48 | 1.39 | 0.88 |
| 38 | 1.33 | Br 67% | 2.66 | 2.56 | 1.86 | 2.36 |
| 39 | 1.37 | Br 75% | 2.37 | 1.57 | 1.94 | 1.96 |
| 40 | 1.37 | Br 69% | 2.37 | 1.57 | 1.94 | 1.96 |
| 41 | 1.39 | Cs 61% | 1.54 | 2.04 | 2.60 | 2.06 |
| 42 | 1.39 | Br 81% | 3.50 | 2.73 | 2.33 | 2.85 |
| 43 | 1.42 | Br 66% | 2.48 | 2.91 | 2.49 | 2.63 |
| 44 | 1.48 | Cs 47% | 1.09 | 1.50 | 2.54 | 1.71 |
| 45 | 1.50 | Br 57% | 1.35 | 2.22 | 0.98 | 1.52 |
| 46 | 1.52 | Br 66% | 0.75 | 1.44 | 1.97 | 1.39 |
| 47 | 1.53 | Cs 81% | 2.13 | 2.39 | 1.98 | 2.16 |
| 48 | 1.61 | Br 58% | 1.17 | 1.67 | 1.74 | 1.53 |
| 49 | 1.62 | Br 58% | 1.23 | 1.23 | 1.44 | 1.30 |
| 50 | 1.66 | Cs 45% | 1.77 | 2.52 | 2.18 | 2.15 |
| 51 | 1.66 | Br 55% | 1.77 | 2.52 | 2.18 | 2.15 |
| 52 | 1.67 | Br 43% | 0.60 | 1.66 | 1.19 | 1.15 |
| 53 | 1.68 | Br 77% | 0.92 | 2.77 | 2.19 | 1.96 |
| 54 | 1.71 | Br 67% | 1.92 | 1.47 | 1.70 | 1.70 |
| 55 | 1.73 | Cs 69% | 2.30 | 1.87 | 2.05 | 2.07 |
| 56 | 1.75 | Br 73% | 1.16 | 1.33 | 1.24 | 1.24 |
| 57 | 1.78 | Br 85% | 1.81 | 3.29 | 2.41 | 2.51 |
| 58 | 1.79 | Br 77% | 2.16 | 3.60 | 2.62 | 2.79 |
| 59 | 1.80 | Br 97% | 0.88 | 2.47 | 1.53 | 1.62 |
| 60 | 1.81 | Br 78% | 1.78 | 3.03 | 2.36 | 2.39 |
| 61 | 1.83 | Br 78% | 1.23 | 2.51 | 2.07 | 1.94 |
| 62 | 1.89 | Br 63% | 1.87 | 2.09 | 1.38 | 1.78 |
| 63 | 1.93 | Br 54% | 2.01 | 3.89 | 3.04 | 2.98 |
| 64 | 1.94 | Br 68% | 2.28 | 3.36 | 2.85 | 2.83 |
| 65 | 1.95 | Br 64% | 1.69 | 3.14 | 2.40 | 2.41 |
| 66 | 1.98 | Br 53% | 2.29 | 3.81 | 2.90 | 3.00 |
| 67 | 1.99 | Br 43% | 0.79 | 1.29 | 1.45 | 1.18 |
| 68 | 1.99 | Br 96% | 1.52 | 2.04 | 1.43 | 1.66 |
| 69 | 2.03 | Br 50% | 1.96 | 2.50 | 2.29 | 2.25 |
| 70 | 2.05 | Br 75% | 1.87 | 2.06 | 2.00 | 1.98 |
| 71 | 2.07 | Br 68% | 2.26 | 3.16 | 2.76 | 2.73 |
| 72 | 2.21 | Br 48% | 2.02 | 2.03 | 1.84 | 1.96 |
| 73 | 2.22 | Br 69% | 0.29 | 2.08 | 1.06 | 1.14 |
| 74 | 2.24 | Pb 53% | 0.53 | 2.62 | 1.94 | 1.70 |
| 75 | 2.25 | Br 98% | 1.10 | 1.70 | 1.25 | 1.35 |
| 76 | 2.28 | Pb 54% | 1.84 | 0.69 | 1.26 | 1.26 |
| 77 | 2.32 | Br 79% | 3.79 | 1.92 | 2.82 | 2.84 |
| 78 | 2.33 | Br 96% | 1.30 | 1.63 | 1.43 | 1.45 |
| 79 | 2.35 | Br 96% | 1.00 | 1.58 | 1.32 | 1.30 |
| 80 | 2.42 | Br 92% | 1.68 | 1.23 | 0.88 | 1.26 |
| 81 | 2.44 | Br 85% | 0.67 | 1.58 | 1.14 | 1.13 |
| 82 | 2.55 | Br 94% | 1.44 | 1.56 | 1.46 | 1.49 |
| 83 | 2.68 | Br 99% | 3.20 | 0.96 | 2.10 | 2.09 |
| 84 | 2.74 | Br 57% | 0.26 | 2.05 | 1.19 | 1.17 |
| 85 | 2.76 | Br 75% | 2.88 | 0.74 | 1.77 | 1.80 |
| 86 | 2.81 | Br 89% | 5.24 | 3.06 | 4.64 | 4.31 |
| 87 | 2.93 | Br 83% | 1.32 | 2.51 | 1.99 | 1.94 |
| 88 | 2.94 | Pb 82% | 1.32 | 2.51 | 1.99 | 1.94 |
| 89 | 3.05 | Br 61% | 1.30 | 0.69 | 1.22 | 1.07 |
| 90 | 3.10 | Br 90% | 1.01 | 1.95 | 1.11 | 1.36 |
| 91 | 3.16 | Br 46% | 1.60 | 1.09 | 1.77 | 1.49 |
| 92 | 3.17 | Br 46% | 2.47 | 0.82 | 1.24 | 1.51 |
| 93 | 3.27 | Br 72% | 1.87 | 0.53 | 1.12 | 1.17 |
| 94 | 3.30 | Br 62% | −0.09 | 1.87 | 0.77 | 0.85 |
| 95 | 3.49 | Br 86% | 2.87 | 1.67 | 2.32 | 2.28 |
| 96 | 3.54 | Br 70% | 1.98 | 1.27 | 1.92 | 1.72 |
| 97 | 3.55 | Br 65% | 2.36 | 0.92 | 1.42 | 1.57 |
| 98 | 3.74 | Br 84% | 1.59 | 1.00 | 1.16 | 1.25 |
| 99 | 3.76 | Br 60% | 2.88 | 3.20 | 2.87 | 2.98 |
| 100 | 3.80 | Br 78% | 0.08 | 3.99 | 2.06 | 2.04 |
| 101 | 3.82 | Br 84% | 0.81 | 2.19 | 1.41 | 1.47 |
| 102 | 4.12 | Br 74% | 1.73 | 2.40 | 2.00 | 2.05 |
| 103 | 4.13 | Br 100% | 2.04 | 1.05 | 1.54 | 1.54 |
| 104 | 4.22 | Br 68% | 0.19 | 2.46 | 1.26 | 1.30 |
| 105 | 4.48 | Sr 56% | −0.06 | 3.16 | 1.49 | 1.53 |
| 106 | 4.67 | Sr 65% | 2.31 | 1.26 | 2.20 | 1.93 |
| 107 | 4.68 | Sr 65% | 2.94 | 1.08 | 1.67 | 1.90 |
| 108 | 4.78 | Br 99% | 1.20 | 1.19 | 1.13 | 1.17 |
| 109 | 4.83 | Mn 61% | 2.54 | 0.95 | 1.37 | 1.62 |
| 110 | 4.87 | Mn 64% | 2.67 | 0.72 | 1.74 | 1.71 |
| 111 | 4.90 | Mn 70% | 2.16 | 0.45 | 1.45 | 1.35 |
| 112 | 4.95 | Mn 55% | −0.18 | 5.47 | 2.67 | 2.65 |
| 113 | 5.00 | Br 97% | 0.96 | 1.82 | 1.39 | 1.39 |
| 114 | 5.03 | Br 51% | 2.23 | 1.18 | 1.90 | 1.77 |
| 115 | 5.37 | Br 74% | 1.03 | 1.93 | 1.35 | 1.44 |
| 116 | 5.40 | Br 96% | 0.53 | 1.72 | 1.10 | 1.12 |
| 117 | 5.43 | Br 52% | 0.12 | 3.74 | 1.89 | 1.92 |
| 118 | 5.49 | Br 57% | 1.69 | 0.82 | 1.08 | 1.20 |
| 119 | 5.97 | Br 61% | 1.53 | 0.77 | 0.92 | 1.08 |
| 120 | 6.48 | Br 65% | −1.80 | 1.57 | −0.33 | −0.19 |

Over the whole mesh, with the branches numbered by frequency at each wave vector:

| Branch | Range (THz) | Mean γ | Its standard deviation | Heat capacity at 300 K (k) | Mostly |
| --- | --- | --- | --- | --- | --- |
| 1 | 0.09 to 0.55 | 3.49 | 2.65 | 0.994 | Br 75% |
| 2 | 0.15 to 0.60 | 2.59 | 1.60 | 0.999 | Br 69% |
| 3 | 0.21 to 0.69 | 2.50 | 1.46 | 0.999 | Br 65% |
| 4 | 0.26 to 0.73 | 3.66 | 4.09 | 0.999 | Br 66% |
| 5 | 0.29 to 0.75 | 2.04 | 1.01 | 0.999 | Br 60% |
| 6 | 0.60 to 0.76 | 1.89 | 0.92 | 0.999 | Br 60% |
| 7 | 0.63 to 0.79 | 1.73 | 0.72 | 0.999 | Br 56% |
| 8 | 0.66 to 0.81 | 1.79 | 0.67 | 0.999 | Br 55% |
| 9 | 0.68 to 0.84 | 1.87 | 0.60 | 0.999 | Br 53% |
| 10 | 0.73 to 0.86 | 1.95 | 0.66 | 0.999 | Br 51% |
| 11 | 0.77 to 0.87 | 2.12 | 0.75 | 0.999 | Br 49% |
| 12 | 0.79 to 0.88 | 2.20 | 0.74 | 0.998 | Br 46% |
| 13 | 0.81 to 0.89 | 2.27 | 0.78 | 0.998 | Br 46% |
| 14 | 0.84 to 0.92 | 2.11 | 0.80 | 0.998 | Br 45% |
| 15 | 0.86 to 0.94 | 1.94 | 0.61 | 0.998 | Br 44% |
| 16 | 0.88 to 0.96 | 1.89 | 0.55 | 0.998 | Cs 46% |
| 17 | 0.90 to 0.98 | 1.97 | 0.59 | 0.998 | Cs 44% |
| 18 | 0.91 to 1.01 | 2.02 | 0.47 | 0.998 | Cs 44% |
| 19 | 0.93 to 1.02 | 2.12 | 0.51 | 0.998 | Cs 46% |
| 20 | 0.95 to 1.03 | 2.19 | 0.52 | 0.998 | Cs 48% |
| 21 | 0.96 to 1.04 | 2.26 | 0.50 | 0.998 | Cs 50% |
| 22 | 0.98 to 1.06 | 2.33 | 0.54 | 0.998 | Cs 46% |
| 23 | 0.99 to 1.07 | 2.46 | 0.48 | 0.998 | Cs 43% |
| 24 | 1.01 to 1.10 | 2.33 | 0.53 | 0.998 | Cs 42% |
| 25 | 1.02 to 1.12 | 2.22 | 0.51 | 0.998 | Br 42% |
| 26 | 1.05 to 1.14 | 2.25 | 0.54 | 0.997 | Br 43% |
| 27 | 1.08 to 1.16 | 2.06 | 0.48 | 0.997 | Br 44% |
| 28 | 1.11 to 1.17 | 1.99 | 0.51 | 0.997 | Br 45% |
| 29 | 1.13 to 1.20 | 1.94 | 0.47 | 0.997 | Br 45% |
| 30 | 1.16 to 1.21 | 2.08 | 0.43 | 0.997 | Br 45% |
| 31 | 1.17 to 1.23 | 1.99 | 0.40 | 0.997 | Br 44% |
| 32 | 1.19 to 1.24 | 1.91 | 0.41 | 0.997 | Br 46% |
| 33 | 1.20 to 1.27 | 1.95 | 0.31 | 0.997 | Br 47% |
| 34 | 1.23 to 1.29 | 1.97 | 0.29 | 0.997 | Br 48% |
| 35 | 1.25 to 1.31 | 1.95 | 0.28 | 0.997 | Br 48% |
| 36 | 1.26 to 1.33 | 1.89 | 0.27 | 0.996 | Br 48% |
| 37 | 1.27 to 1.35 | 1.97 | 0.27 | 0.996 | Br 50% |
| 38 | 1.27 to 1.36 | 1.93 | 0.29 | 0.996 | Br 54% |
| 39 | 1.30 to 1.38 | 1.95 | 0.31 | 0.996 | Br 56% |
| 40 | 1.33 to 1.40 | 1.90 | 0.29 | 0.996 | Br 56% |
| 41 | 1.35 to 1.43 | 1.81 | 0.32 | 0.996 | Br 56% |
| 42 | 1.36 to 1.45 | 1.83 | 0.34 | 0.996 | Br 58% |
| 43 | 1.38 to 1.47 | 1.89 | 0.30 | 0.996 | Br 54% |
| 44 | 1.40 to 1.50 | 1.90 | 0.32 | 0.995 | Br 51% |
| 45 | 1.45 to 1.53 | 1.90 | 0.29 | 0.995 | Br 53% |
| 46 | 1.46 to 1.54 | 1.83 | 0.27 | 0.995 | Br 51% |
| 47 | 1.48 to 1.57 | 1.74 | 0.26 | 0.995 | Br 58% |
| 48 | 1.53 to 1.62 | 1.73 | 0.30 | 0.995 | Br 60% |
| 49 | 1.54 to 1.63 | 1.80 | 0.24 | 0.995 | Br 57% |
| 50 | 1.57 to 1.67 | 1.86 | 0.26 | 0.994 | Br 57% |
| 51 | 1.62 to 1.69 | 1.97 | 0.42 | 0.994 | Br 61% |
| 52 | 1.63 to 1.72 | 1.96 | 0.36 | 0.994 | Br 63% |
| 53 | 1.66 to 1.73 | 2.03 | 0.35 | 0.994 | Br 66% |
| 54 | 1.68 to 1.77 | 1.99 | 0.35 | 0.994 | Br 66% |
| 55 | 1.70 to 1.78 | 1.97 | 0.28 | 0.994 | Br 68% |
| 56 | 1.72 to 1.78 | 2.03 | 0.29 | 0.993 | Br 70% |
| 57 | 1.75 to 1.82 | 2.02 | 0.26 | 0.993 | Br 70% |
| 58 | 1.78 to 1.84 | 1.97 | 0.30 | 0.993 | Br 69% |
| 59 | 1.80 to 1.87 | 1.98 | 0.21 | 0.993 | Br 73% |
| 60 | 1.81 to 1.88 | 1.97 | 0.24 | 0.993 | Br 72% |
| 61 | 1.83 to 1.91 | 1.94 | 0.21 | 0.993 | Br 72% |
| 62 | 1.85 to 1.93 | 1.86 | 0.21 | 0.992 | Br 70% |
| 63 | 1.87 to 1.97 | 1.88 | 0.20 | 0.992 | Br 71% |
| 64 | 1.91 to 1.98 | 1.95 | 0.28 | 0.992 | Br 69% |
| 65 | 1.93 to 1.99 | 2.00 | 0.26 | 0.992 | Br 74% |
| 66 | 1.95 to 2.02 | 2.13 | 0.31 | 0.992 | Br 67% |
| 67 | 1.98 to 2.05 | 2.26 | 0.29 | 0.991 | Br 67% |
| 68 | 2.00 to 2.07 | 2.36 | 0.24 | 0.991 | Br 66% |
| 69 | 2.02 to 2.09 | 2.36 | 0.23 | 0.991 | Br 65% |
| 70 | 2.03 to 2.13 | 2.35 | 0.27 | 0.991 | Br 63% |
| 71 | 2.06 to 2.18 | 2.13 | 0.34 | 0.990 | Br 62% |
| 72 | 2.09 to 2.21 | 1.97 | 0.34 | 0.990 | Br 59% |
| 73 | 2.10 to 2.28 | 1.73 | 0.45 | 0.990 | Br 72% |
| 74 | 2.15 to 2.31 | 1.67 | 0.36 | 0.989 | Br 73% |
| 75 | 2.18 to 2.33 | 1.53 | 0.31 | 0.989 | Br 76% |
| 76 | 2.21 to 2.34 | 1.69 | 0.41 | 0.989 | Br 78% |
| 77 | 2.26 to 2.36 | 1.68 | 0.34 | 0.989 | Br 79% |
| 78 | 2.28 to 2.38 | 1.54 | 0.25 | 0.988 | Br 84% |
| 79 | 2.29 to 2.44 | 1.46 | 0.28 | 0.988 | Br 83% |
| 80 | 2.35 to 2.50 | 1.35 | 0.17 | 0.988 | Br 87% |
| 81 | 2.37 to 2.54 | 1.44 | 0.24 | 0.987 | Br 83% |
| 82 | 2.39 to 2.55 | 1.50 | 0.25 | 0.987 | Br 81% |
| 83 | 2.40 to 2.68 | 1.63 | 0.36 | 0.987 | Br 79% |
| 84 | 2.42 to 2.74 | 1.82 | 0.62 | 0.986 | Br 74% |
| 85 | 2.47 to 2.75 | 1.96 | 0.75 | 0.985 | Br 76% |
| 86 | 2.53 to 2.91 | 2.34 | 0.84 | 0.984 | Br 78% |
| 87 | 2.83 to 2.96 | 1.73 | 0.46 | 0.982 | Pb 78% |
| 88 | 2.85 to 3.25 | 2.34 | 0.46 | 0.981 | Br 78% |
| 89 | 3.04 to 3.27 | 1.47 | 0.36 | 0.979 | Br 64% |
| 90 | 3.08 to 3.30 | 1.64 | 0.39 | 0.978 | Br 68% |
| 91 | 3.16 to 3.38 | 1.68 | 0.39 | 0.978 | Br 66% |
| 92 | 3.19 to 3.39 | 1.54 | 0.30 | 0.977 | Br 63% |
| 93 | 3.25 to 3.46 | 1.54 | 0.23 | 0.976 | Br 63% |
| 94 | 3.30 to 3.48 | 1.54 | 0.26 | 0.976 | Br 63% |
| 95 | 3.34 to 3.55 | 1.65 | 0.27 | 0.975 | Br 70% |
| 96 | 3.46 to 3.57 | 1.69 | 0.18 | 0.974 | Br 73% |
| 97 | 3.54 to 3.67 | 1.70 | 0.22 | 0.973 | Br 75% |
| 98 | 3.56 to 3.78 | 1.83 | 0.25 | 0.972 | Br 79% |
| 99 | 3.67 to 3.92 | 1.63 | 0.24 | 0.970 | Br 79% |
| 100 | 3.78 to 4.01 | 1.77 | 0.26 | 0.968 | Br 75% |
| 101 | 3.84 to 4.13 | 1.74 | 0.22 | 0.967 | Br 72% |
| 102 | 3.97 to 4.37 | 1.74 | 0.14 | 0.965 | Br 69% |
| 103 | 4.12 to 4.46 | 1.68 | 0.17 | 0.962 | Br 59% |
| 104 | 4.23 to 4.53 | 1.55 | 0.25 | 0.960 | Br 59% |
| 105 | 4.36 to 4.59 | 1.59 | 0.16 | 0.959 | Br 57% |
| 106 | 4.43 to 4.69 | 1.53 | 0.14 | 0.957 | Br 68% |
| 107 | 4.66 to 4.78 | 1.70 | 0.13 | 0.954 | Br 44% |
| 108 | 4.69 to 4.82 | 1.68 | 0.11 | 0.953 | Br 48% |
| 109 | 4.74 to 4.90 | 1.66 | 0.13 | 0.952 | Br 45% |
| 110 | 4.81 to 4.98 | 1.67 | 0.16 | 0.950 | Br 43% |
| 111 | 4.86 to 5.01 | 1.77 | 0.33 | 0.949 | Br 44% |
| 112 | 4.94 to 5.20 | 1.93 | 0.35 | 0.947 | Br 57% |
| 113 | 5.00 to 5.23 | 1.55 | 0.26 | 0.946 | Br 72% |
| 114 | 5.02 to 5.34 | 1.50 | 0.20 | 0.944 | Br 66% |
| 115 | 5.19 to 5.37 | 1.50 | 0.13 | 0.942 | Br 74% |
| 116 | 5.23 to 5.53 | 1.66 | 0.20 | 0.941 | Br 58% |
| 117 | 5.29 to 5.63 | 1.38 | 0.20 | 0.938 | Br 62% |
| 118 | 5.46 to 5.73 | 1.28 | 0.07 | 0.936 | Br 61% |
| 119 | 5.79 to 6.00 | 1.09 | 0.04 | 0.929 | Br 63% |
| 120 | 6.44 to 6.59 | −0.20 | 0.03 | 0.915 | Br 65% |

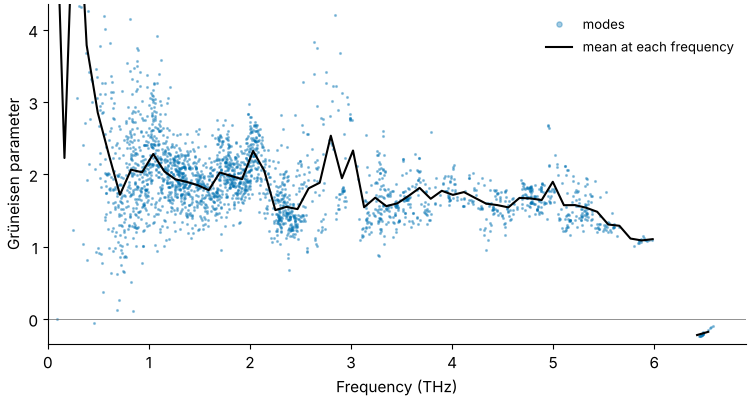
The volume Grüneisen parameters of 2,500 modes of ordering F2-1 picked at random from the mesh, of which 20 lie outside the plot. A positive one softens as the crystal swells. Modes with a negative one hold 0.9% of the heat capacity at 300 K.

#### Expansion to first order

Warming at a fixed cell builds up a thermal pressure, positive in compression, whose slope with temperature is Σ c·γᵢ/V over the modes, where c is a mode's heat capacity. Letting the cell yield turns that into α = S·Σ c·γ/V. At 300 K, Cv = 2.9536 k per atom and V = 36.170 Å³ per atom, so Cv/V = 1.1274 MPa/K.

| Direction | γ, weighted by heat capacity | Thermal pressure's slope (MPa/K) | α (10⁻⁶/K) |
| --- | --- | --- | --- |
| xx | 2.022 | 2.280 | 34.53 |
| yy | 1.799 | 2.028 | 37.41 |
| zz | 1.847 | 2.082 | 23.58 |
| yz | −0.360 | −0.406 | −49.96 |
| xz | 0.081 | 0.091 | 5.14 |
| xy | −0.076 | −0.085 | −6.53 |

The first three add up to a volume coefficient of 95.5×10⁻⁶/K, and the shears are engineering strains. The tensor's principal values are 4.6, 33.8, 57.2×10⁻⁶/K. Zero-point motion alone swells the static cell by 0.47% in volume. The heat capacity at constant pressure adds T·V·α·C·α, which is 0.1768 k per atom at 300 K.

| T (K) | γ = αBV/Cv | α along a (10⁻⁶/K) | along b | along c | α volume | Volume over the static one (%) | Cp (J/(K mol of atoms)) |
| --- | --- | --- | --- | --- | --- | --- | --- |
| 30 | 2.210 | 20.06 | 21.25 | −2.97 | 51.80 | 0.538 | 11.839 |
| 40 | 2.139 | 23.89 | 25.50 | −0.65 | 62.98 | 0.596 | 14.898 |
| 50 | 2.094 | 26.52 | 28.37 | 1.29 | 70.77 | 0.663 | 17.136 |
| 75 | 2.031 | 30.26 | 32.46 | 4.55 | 82.06 | 0.856 | 20.595 |
| 100 | 2.001 | 32.04 | 34.46 | 6.32 | 87.55 | 1.068 | 22.424 |
| 125 | 1.984 | 32.98 | 35.55 | 7.33 | 90.52 | 1.291 | 23.498 |
| 150 | 1.974 | 33.53 | 36.19 | 7.93 | 92.28 | 1.520 | 24.193 |
| 200 | 1.964 | 34.10 | 36.88 | 8.59 | 94.13 | 1.987 | 25.056 |
| 250 | 1.959 | 34.38 | 37.22 | 8.91 | 95.03 | 2.460 | 25.608 |
| 300 | 1.956 | 34.53 | 37.41 | 9.09 | 95.53 | 2.936 | 26.028 |
| 350 | 1.954 | 34.63 | 37.52 | 9.21 | 95.83 | 3.415 | 26.383 |
| 400 | 1.953 | 34.69 | 37.59 | 9.28 | 96.03 | 3.894 | 26.702 |
| 450 | 1.952 | 34.73 | 37.65 | 9.33 | 96.17 | 4.375 | 27.001 |
| 500 | 1.952 | 34.76 | 37.68 | 9.36 | 96.27 | 4.856 | 27.286 |

Under 30 K the mesh is too coarse for the few modes that count. By 600 K the strain from warming has passed 1.7% in the mean or 3% in one direction, and a theory of first order gives no value.

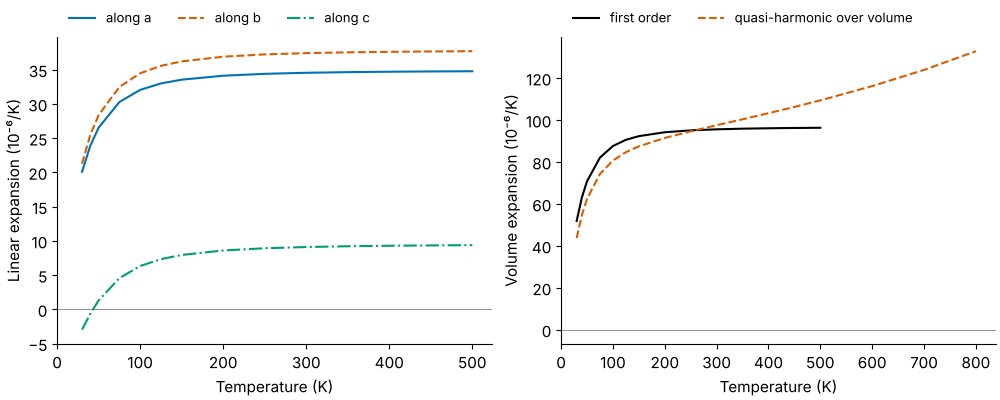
The coefficients of thermal expansion of ordering F2-1, along the conventional cell's axes to first order (left) and of its volume (right). The first-order curves end before the strain from warming passes 1.7% in the mean or 3% in one direction. The quasi-harmonic curve ends where its least free energy leaves the volumes in the fit, or at 1,000 K.

#### The quasi-harmonic approximation over volume

At each of these volumes the cell's shape and the atoms were relaxed in the static potential, and the phonons were calculated again. Energies are in meV per atom, the static one being measured from the static minimum.

| Change (%) | Volume (Å³/atom) | Static energy | Static pressure (GPa) | Lowest mode (THz) | Mean (THz) | Phonons' free energy at 0 K | 300 K | 600 K | 900 K | In the fit |
| --- | --- | --- | --- | --- | --- | --- | --- | --- | --- | --- |
| −3.5 | 34.904 | 3.47 | 0.917 | 0.08 | 2.442 | 15.15 | −87.23 | −283.00 | −519.12 | yes |
| −2.0 | 35.447 | 1.09 | 0.497 | 0.09 | 2.381 | 14.77 | −89.24 | −286.97 | −525.06 | yes |
| −1.0 | 35.808 | 0.27 | 0.240 | 0.09 | 2.342 | 14.53 | −90.55 | −289.56 | −528.94 | yes |
| 0.0 | 36.170 | 0.00 | 0.000 | 0.10 | 2.303 | 14.29 | −91.94 | −292.30 | −533.04 | yes |
| 1.0 | 36.532 | 0.25 | −0.222 | 0.09 | 2.265 | 14.05 | −93.39 | −295.18 | −537.36 | yes |
| 2.0 | 36.893 | 0.99 | −0.429 | 0.07 | 2.228 | 13.82 | −94.82 | −298.01 | −541.58 | yes |
| 3.5 | 37.436 | 2.93 | −0.711 | 0.09 | 2.179 | 13.52 | −96.71 | −301.77 | −547.21 | yes |
| 5.0 | 37.979 | 5.77 | −0.964 | 0.10 | 2.132 | 13.23 | −98.60 | −305.50 | −552.81 | yes |
| 7.0 | 38.702 | 10.82 | −1.264 | 0.10 | 2.071 | 12.85 | −101.26 | −310.80 | −560.74 | yes |
| 9.5 | 39.606 | 18.89 | −1.585 | 0.10 | 2.000 | 12.41 | −104.52 | −317.27 | −570.44 | yes |

The static energy is fitted by a third-order Birch–Murnaghan curve, which gives the calculated pressures within 0.01 GPa, and the phonons' free energy by a parabola, which misses it at 300 K by at most 0.131 meV per atom. Their sum F is least at the equilibrium volume. There B = V·∂²F/∂V², α = (∂s/∂V)/B with s the entropy, and Cp = Cv + T·V·B·α².

| T (K) | Volume (Å³/atom) | B (GPa) | α volume (10⁻⁶/K) | The same to first order | Cp (J/(K mol of atoms)) |
| --- | --- | --- | --- | --- | --- |
| 0 | 36.3335 | 22.7 | 0.0 | 0.0 | 0.000 |
| 50 | 36.3947 | 22.4 | 62.3 | 70.8 | 17.185 |
| 75 | 36.4570 | 22.2 | 74.3 | 82.1 | 20.601 |
| 100 | 36.5275 | 21.9 | 80.7 | 87.6 | 22.391 |
| 125 | 36.6039 | 21.6 | 84.6 | 90.5 | 23.430 |
| 150 | 36.6827 | 21.4 | 87.4 | 92.3 | 24.096 |
| 200 | 36.8472 | 20.8 | 91.4 | 94.1 | 24.915 |
| 250 | 37.0189 | 20.3 | 94.6 | 95.0 | 25.439 |
| 300 | 37.1976 | 19.7 | 97.5 | 95.5 | 25.846 |
| 350 | 37.3809 | 19.2 | 100.3 | 95.8 | 26.203 |
| 400 | 37.5725 | 18.6 | 103.2 | 96.0 | 26.541 |
| 450 | 37.7689 | 18.1 | 106.2 | 96.2 | 26.873 |
| 500 | 37.9734 | 17.5 | 109.3 | 96.3 | 27.212 |
| 600 | 38.4036 | 16.4 | 116.1 | none | 27.926 |
| 700 | 38.8668 | 15.3 | 123.9 | none | 28.719 |
| 800 | 39.3688 | 14.1 | 132.8 | none | 29.623 |

By 900 K the least free energy has left the volumes in the fit, and no value is given.

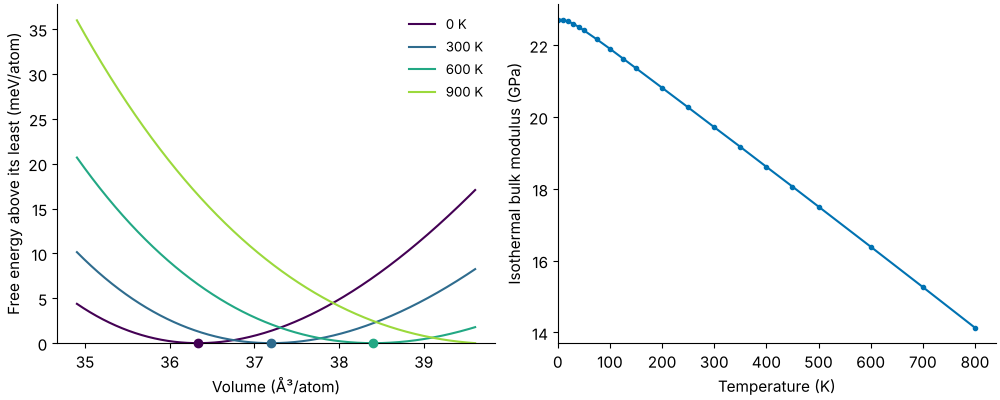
The fitted quasi-harmonic free energy of ordering F2-1 against volume, each curve measured from its own lowest value, with a dot on each minimum that lies inside the range (left). The bulk modulus is the curvature at the minimum (right).

#### Error bars

The first-order calculation was repeated with a supercell of 480 atoms, a mesh of 8×4×4 and strains of ±1.0%. Its lowest mode is 0.11 THz. At 300 K the two runs give the following.

| Run | α along a (10⁻⁶/K) | along b | along c | α volume | γ = αBV/Cv | Static B (GPa) | Cp (J/(K mol of atoms)) | Entropy (J/(K mol of atoms)) |
| --- | --- | --- | --- | --- | --- | --- | --- | --- |
| Main | 34.53 | 37.41 | 9.09 | 95.53 | 1.96 | 23.08 | 26.03 | 54.90 |
| Repeated | 46.63 | 18.72 | 30.59 | 93.74 | 1.91 | 23.02 | 25.95 | 54.92 |

The fit over volume was repeated without an outer volume.

| Fit | B (GPa) | α volume (10⁻⁶/K) |
| --- | --- | --- |
| All volumes | 19.72 | 97.48 |
| Without the smallest | 19.80 | 97.39 |
| Without the largest | 19.79 | 96.88 |

The potential was tested against r²SCAN+rVV10 (with 1 of the cell's spins up and 1 down, and U = 1.70 eV on Mn, from the calculation of U) in a cell of 40 atoms of ordering F2-1, at rest and with every atom moved at random by about 0.06 Å along each axis, one way and then the opposite way. The part of the forces that changes sign is harmonic, and the part that keeps its sign is anharmonic.

| Part | DFT's rms force (eV/Å) | The potential's over DFT's, by least squares | Rms miss |
| --- | --- | --- | --- |
| Harmonic | 0.1777 | 0.96 | 9% |
| Anharmonic | 0.0237 | 0.99 | 8% |

Scaling each set of constants to match DFT gives a further row. The expansion goes as the cubic constants over the square of the harmonic ones, γ as their plain ratio, B as the harmonic ones, and the entropy as −1.5R times their logarithm.

| Value | Source | Arithmetic | Change |
| --- | --- | --- | --- |
| Volume expansion, first order (10⁻⁶/K) | supercell, mesh and strain | 93.74 − 95.53 | −1.79 |
| Volume expansion, first order (10⁻⁶/K) | the two theories | 97.48 − 95.53 | 1.95 |
| Volume expansion, first order (10⁻⁶/K) | the potential against DFT | 95.53 × (0.96²/0.99 − 1) | −6.60 |
| Volume expansion, quasi-harmonic over volume (10⁻⁶/K) | the two theories | 95.53 − 97.48 | −1.95 |
| Volume expansion, quasi-harmonic over volume (10⁻⁶/K) | the fit's range | 96.88 − 97.48 | −0.60 |
| Volume expansion, quasi-harmonic over volume (10⁻⁶/K) | the potential against DFT | 97.48 × (0.96²/0.99 − 1) | −6.73 |
| Grüneisen parameter, αBV/Cv | supercell, mesh and strain | 1.91 − 1.96 | −0.05 |
| Grüneisen parameter, αBV/Cv | the two theories | 1.95 × 0.0205, which is BV/Cv in 10⁶ K | 0.04 |
| Grüneisen parameter, αBV/Cv | the potential against DFT | 1.96 × (0.96/0.99 − 1) | −0.06 |
| Cp (J/(K mol of atoms)) | supercell, mesh and strain | 25.95 − 26.03 | −0.08 |
| Cp (J/(K mol of atoms)) | the expansion's bar | 2 × 7.11/95.53 × 1.47, which is Cp − Cv | 0.22 |
| Vibrational entropy (J/(K mol of atoms)) | supercell, mesh and strain | 54.92 − 54.90 | 0.02 |
| Vibrational entropy (J/(K mol of atoms)) | the potential against DFT | 1.5R × ln 0.96 | −0.51 |
| Static bulk modulus (GPa) | supercell, mesh and strain | 23.02 − 23.08 | −0.06 |
| Static bulk modulus (GPa) | the potential against DFT | 23.08 × (1/0.96 − 1) | 0.96 |
| Bulk modulus, quasi-harmonic over volume (GPa) | the fit's range | 19.80 − 19.72 | 0.08 |
| Bulk modulus, quasi-harmonic over volume (GPa) | the potential against DFT | 19.72 × (1/0.96 − 1) | 0.82 |

A value's bar is the root of the sum of the squares of its changes, and at least one in the last place that is printed.

### Ordering F2-60

The ordering (P1, 40 atoms) was taken from DFT and relaxed again in the learned potential, since phonons need a structure at rest in the forces that are used. Its volume went from 36.627 to 36.063 Å³ per atom, a change of −1.5%, and the furthest that an atom moved within the cell was 0.065 Å. The conventional cell is then a = 7.836, b = 13.986 and c = 14.068 Å, with α = 69.3°, β = 90.1° and γ = 89.8°.

The force constants come from moving each of the 40 atoms of the primitive cell by ±0.02 Å along three axes, in a supercell of 1280 atoms whose shortest repeat is 36.6 Å. On a mesh of 10×6×6 wave vectors, which avoids Γ, the frequencies reach 6.11 THz and average 2.31 THz. As interpolated, the lowest is imaginary, at 0.16i THz, and the 0.06% of the modes that are imaginary or under 0.1 THz are left out of every sum.

The softest interpolated modes were calculated again in supercells that hold their wave vectors, which are given in the conventional cell's reciprocal axes.

| q | Atoms in the supercell | Lowest mode as interpolated (THz) | Calculated directly (THz) |
| --- | --- | --- | --- |
| (1/19, 2/19, 5/19) | 760 | 0.17i | 0.21 |
| (−1/2, 1/2, −1/2) | 80 | 0.15i | 0.17i |

The mesh's modes are spread as follows, per atom of the crystal. Each mode is divided among the elements by their shares of its kinetic energy.

| Frequency (THz) | All | Mn | Br | Sr | Cs | Hg | Pb |
| --- | --- | --- | --- | --- | --- | --- | --- |
| 0.00 to 0.20 | 0.0032 | 0.0001 | 0.0017 | 0.0001 | 0.0009 | 0.0001 | 0.0003 |
| 0.20 to 0.41 | 0.0299 | 0.0003 | 0.0168 | 0.0007 | 0.0089 | 0.0007 | 0.0025 |
| 0.41 to 0.61 | 0.1072 | 0.0007 | 0.0605 | 0.0017 | 0.0354 | 0.0018 | 0.0072 |
| 0.61 to 0.82 | 0.1528 | 0.0011 | 0.0778 | 0.0017 | 0.0596 | 0.0033 | 0.0093 |
| 0.82 to 1.02 | 0.2164 | 0.0015 | 0.0906 | 0.0022 | 0.1008 | 0.0066 | 0.0147 |
| 1.02 to 1.22 | 0.2204 | 0.0023 | 0.0984 | 0.0036 | 0.0894 | 0.0089 | 0.0177 |
| 1.22 to 1.43 | 0.2238 | 0.0022 | 0.1175 | 0.0039 | 0.0767 | 0.0071 | 0.0163 |
| 1.43 to 1.63 | 0.2236 | 0.0019 | 0.1375 | 0.0043 | 0.0542 | 0.0053 | 0.0204 |
| 1.63 to 1.83 | 0.2169 | 0.0019 | 0.1423 | 0.0029 | 0.0462 | 0.0038 | 0.0199 |
| 1.83 to 2.04 | 0.2076 | 0.0018 | 0.1393 | 0.0034 | 0.0397 | 0.0041 | 0.0193 |
| 2.04 to 2.24 | 0.2119 | 0.0023 | 0.1398 | 0.0041 | 0.0390 | 0.0074 | 0.0194 |
| 2.24 to 2.45 | 0.2060 | 0.0018 | 0.1462 | 0.0055 | 0.0292 | 0.0073 | 0.0160 |
| 2.45 to 2.65 | 0.1178 | 0.0015 | 0.0871 | 0.0040 | 0.0118 | 0.0039 | 0.0095 |
| 2.65 to 2.85 | 0.0463 | 0.0014 | 0.0308 | 0.0036 | 0.0027 | 0.0032 | 0.0047 |
| 2.85 to 3.06 | 0.0414 | 0.0017 | 0.0255 | 0.0055 | 0.0009 | 0.0028 | 0.0048 |
| 3.06 to 3.26 | 0.0644 | 0.0029 | 0.0462 | 0.0059 | 0.0008 | 0.0006 | 0.0081 |
| 3.26 to 3.46 | 0.0851 | 0.0082 | 0.0553 | 0.0090 | 0.0008 | 0.0002 | 0.0117 |
| 3.46 to 3.67 | 0.0842 | 0.0124 | 0.0553 | 0.0043 | 0.0006 | 0.0003 | 0.0112 |
| 3.67 to 3.87 | 0.0343 | 0.0037 | 0.0267 | 0.0008 | 0.0002 | 0.0004 | 0.0025 |
| 3.87 to 4.08 | 0.0525 | 0.0082 | 0.0389 | 0.0025 | 0.0002 | 0.0009 | 0.0019 |
| 4.08 to 4.28 | 0.0356 | 0.0079 | 0.0211 | 0.0048 | 0.0002 | 0.0006 | 0.0011 |
| 4.28 to 4.48 | 0.0546 | 0.0123 | 0.0277 | 0.0118 | 0.0002 | 0.0009 | 0.0016 |
| 4.48 to 4.69 | 0.0454 | 0.0099 | 0.0232 | 0.0106 | 0.0001 | 0.0007 | 0.0008 |
| 4.69 to 4.89 | 0.0526 | 0.0115 | 0.0295 | 0.0096 | 0.0002 | 0.0012 | 0.0007 |
| 4.89 to 5.09 | 0.0619 | 0.0101 | 0.0397 | 0.0095 | 0.0002 | 0.0013 | 0.0012 |
| 5.09 to 5.30 | 0.0504 | 0.0083 | 0.0334 | 0.0075 | 0.0001 | 0.0005 | 0.0007 |
| 5.30 to 5.50 | 0.0560 | 0.0068 | 0.0377 | 0.0102 | 0.0002 | 0.0005 | 0.0006 |
| 5.50 to 5.71 | 0.0467 | 0.0061 | 0.0286 | 0.0111 | 0.0002 | 0.0002 | 0.0005 |
| 5.71 to 5.91 | 0.0385 | 0.0146 | 0.0189 | 0.0042 | 0.0002 | 0.0003 | 0.0003 |
| 5.91 to 6.11 | 0.0118 | 0.0047 | 0.0057 | 0.0011 | 0.0001 | 0.0001 | 0.0001 |

#### Heat capacity and entropy

With x = hν/kT, a mode adds k·x²eˣ/(eˣ − 1)² to the heat capacity, k[x/(eˣ − 1) − ln(1 − e⁻ˣ)] to the entropy, and hν/2 + kT ln(1 − e⁻ˣ) to the free energy. These are averaged over the mesh, and given per atom. The mean square frequency is 7.34 THz², which corresponds to a Debye temperature of (h/k)·√(5⟨ν²⟩/3) = 168 K.

| T (K) | Free energy (meV) | Energy (meV) | Entropy (k) | Cv (k) | Cv (J/(g K)) |
| --- | --- | --- | --- | --- | --- |
| 0 | 14.32 | 14.32 | 0.0000 | 0.0000 | 0.0000 |
| 30 | 13.44 | 15.87 | 0.9402 | 1.3955 | 0.1135 |
| 40 | 12.43 | 17.24 | 1.3953 | 1.7661 | 0.1437 |
| 50 | 11.05 | 18.89 | 1.8199 | 2.0350 | 0.1655 |
| 75 | 6.11 | 23.76 | 2.7316 | 2.4407 | 0.1986 |
| 100 | −0.59 | 29.26 | 3.4649 | 2.6455 | 0.2152 |
| 125 | −8.73 | 35.10 | 4.0685 | 2.7584 | 0.2244 |
| 150 | −18.06 | 41.12 | 4.5778 | 2.8258 | 0.2299 |
| 200 | −39.63 | 53.47 | 5.4020 | 2.8977 | 0.2357 |
| 250 | −64.36 | 66.04 | 6.0528 | 2.9328 | 0.2386 |
| 300 | −91.63 | 78.72 | 6.5894 | 2.9524 | 0.2402 |
| 350 | −121.03 | 91.47 | 7.0455 | 2.9644 | 0.2412 |
| 400 | −152.26 | 104.26 | 7.4419 | 2.9722 | 0.2418 |
| 450 | −185.09 | 117.08 | 7.7923 | 2.9777 | 0.2422 |
| 500 | −219.35 | 129.91 | 8.1062 | 2.9816 | 0.2425 |
| 600 | −291.62 | 155.63 | 8.6503 | 2.9867 | 0.2430 |
| 700 | −368.20 | 181.38 | 9.1109 | 2.9897 | 0.2432 |
| 800 | −448.47 | 207.16 | 9.5103 | 2.9917 | 0.2434 |
| 900 | −531.97 | 232.94 | 9.8628 | 2.9931 | 0.2435 |
| 1000 | −618.35 | 258.74 | 10.1782 | 2.9941 | 0.2436 |

#### Stiffness

The cell was strained by ±0.6% in each of the six Voigt directions, with shears as engineering strains, and its atoms were relaxed each time. x, y and z are the Cartesian axes in which the conventional cell's unit vectors are a = (−1.000, 0.000, 0.000), b = (−0.004, 1.000, 0.000), c = (0.001, 0.353, −0.936). Stresses are in GPa, and positive in tension.

| Strain | xx | yy | zz | yz | xz | xy | Energy (meV/atom) | Largest shift (Å) |
| --- | --- | --- | --- | --- | --- | --- | --- | --- |
| +xx | 0.180 | 0.101 | 0.118 | 0.007 | −0.007 | −0.003 | 0.123 | 0.045 |
| −xx | −0.188 | −0.103 | −0.120 | −0.009 | 0.006 | 0.003 | 0.129 | 0.040 |
| +yy | 0.099 | 0.200 | 0.138 | −0.014 | 0.017 | 0.010 | 0.136 | 0.041 |
| −yy | −0.105 | −0.207 | −0.146 | 0.015 | −0.017 | −0.008 | 0.139 | 0.044 |
| +zz | 0.116 | 0.138 | 0.203 | −0.016 | 0.012 | 0.000 | 0.141 | 0.023 |
| −zz | −0.122 | −0.147 | −0.209 | 0.017 | −0.011 | 0.001 | 0.144 | 0.025 |
| +yz | 0.007 | −0.014 | −0.017 | 0.050 | −0.008 | 0.005 | 0.034 | 0.042 |
| −yz | −0.009 | 0.014 | 0.015 | −0.052 | 0.006 | −0.004 | 0.035 | 0.035 |
| +xz | −0.007 | 0.016 | 0.010 | −0.007 | 0.065 | 0.016 | 0.046 | 0.013 |
| −xz | 0.005 | −0.018 | −0.012 | 0.007 | −0.066 | −0.016 | 0.044 | 0.013 |
| +xy | −0.003 | 0.009 | −0.001 | 0.004 | 0.016 | 0.048 | 0.035 | 0.016 |
| −xy | 0.002 | −0.011 | 0.000 | −0.005 | −0.015 | −0.046 | 0.034 | 0.020 |

Each column of the stiffness is the difference between two such stresses over 0.012. So C₁₁ = (0.180 − (−0.188))/0.012 = 30.7 GPa. Making the matrix symmetric and giving it the relaxed structure's symmetry changes no entry by more than 0.1 GPa.

| C (GPa) | xx | yy | zz | yz | xz | xy |
| --- | --- | --- | --- | --- | --- | --- |
| xx | 30.7 | 17.0 | 19.8 | 1.3 | −1.1 | −0.4 |
| yy | 17.0 | 33.9 | 23.7 | −2.4 | 2.8 | 1.6 |
| zz | 19.8 | 23.7 | 34.4 | −2.7 | 1.9 | −0.1 |
| yz | 1.3 | −2.4 | −2.7 | 8.5 | −1.2 | 0.7 |
| xz | −1.1 | 2.8 | 1.9 | −1.2 | 10.9 | 2.6 |
| xy | −0.4 | 1.6 | −0.1 | 0.7 | 2.6 | 7.8 |

Its least eigenvalue is 5.6 GPa, so it resists every strain. Its inverse is the compliance S, and one over the sum of S's upper left nine entries is the static bulk modulus under even pressure, 23.9 GPa.

#### Grüneisen parameters

The force constants were calculated again in each of the twelve strained cells. A mode with eigenvector e and angular frequency ω then has γᵢ = −⟨e|∂D/∂εᵢ|e⟩/(2ω²) = −∂ln ω/∂εᵢ, where D is the dynamical matrix, and its volume parameter is the mean of γ along x, y and z. The optical modes at Γ are these. Modes within 0.005 THz share their mean. No separate long-range electric term is added to the phonons, so the splitting of longitudinal from transverse optical modes is missing at Γ and rough near it.

| Mode | THz | Mostly | γ xx | γ yy | γ zz | γ volume |
| --- | --- | --- | --- | --- | --- | --- |
| 4 | 0.41 | Br 58% | 12.07 | 15.17 | −2.79 | 8.15 |
| 5 | 0.46 | Br 57% | −1.77 | −4.12 | 1.72 | −1.39 |
| 6 | 0.47 | Br 59% | 6.59 | 4.62 | −2.85 | 2.79 |
| 7 | 0.52 | Br 61% | 4.12 | 2.68 | 2.95 | 3.25 |
| 8 | 0.61 | Br 49% | 0.53 | 4.97 | 3.72 | 3.07 |
| 9 | 0.64 | Br 79% | 18.20 | −7.40 | −3.11 | 2.56 |
| 10 | 0.65 | Br 48% | 5.26 | 0.17 | −1.40 | 1.34 |
| 11 | 0.68 | Br 57% | 3.26 | 1.75 | 3.44 | 2.82 |
| 12 | 0.74 | Br 72% | 8.05 | 4.33 | −1.20 | 3.73 |
| 13 | 0.77 | Cs 57% | 8.00 | 0.28 | −0.39 | 2.63 |
| 14 | 0.79 | Br 46% | 4.25 | 1.80 | −0.75 | 1.77 |
| 15 | 0.84 | Br 50% | 4.65 | 3.18 | 1.64 | 3.16 |
| 16 | 0.88 | Cs 52% | 2.21 | 5.66 | 1.36 | 3.08 |
| 17 | 0.91 | Cs 53% | 5.60 | 0.57 | 0.51 | 2.22 |
| 18 | 0.94 | Pb 34% | −1.64 | 9.56 | 5.68 | 4.53 |
| 19 | 0.97 | Cs 58% | 4.78 | 1.07 | 0.01 | 1.96 |
| 20 | 0.99 | Cs 54% | 4.39 | 1.72 | 0.23 | 2.11 |
| 21 | 1.03 | Br 52% | 4.48 | 2.09 | 1.09 | 2.55 |
| 22 | 1.04 | Cs 57% | 3.31 | 3.20 | 3.01 | 3.18 |
| 23 | 1.08 | Cs 45% | 1.67 | 1.17 | −0.28 | 0.85 |
| 24 | 1.10 | Br 51% | 1.67 | 0.72 | 0.12 | 0.84 |
| 25 | 1.11 | Br 72% | 3.08 | 1.57 | 2.28 | 2.31 |
| 26 | 1.13 | Cs 53% | 3.04 | 0.52 | 0.67 | 1.41 |
| 27 | 1.15 | Br 66% | 4.60 | 1.79 | 0.30 | 2.23 |
| 28 | 1.16 | Br 42% | 3.29 | 1.31 | 0.72 | 1.77 |
| 29 | 1.18 | Cs 43% | 2.55 | 1.55 | 0.88 | 1.66 |
| 30 | 1.22 | Cs 53% | 3.44 | 1.51 | 2.69 | 2.55 |
| 31 | 1.24 | Cs 41% | 3.71 | 0.14 | 0.82 | 1.56 |
| 32 | 1.26 | Cs 50% | 3.44 | 0.89 | 1.27 | 1.87 |
| 33 | 1.27 | Br 59% | 2.92 | 2.17 | 1.56 | 2.22 |
| 34 | 1.28 | Cs 58% | 3.32 | 0.98 | 0.89 | 1.73 |
| 35 | 1.30 | Cs 58% | 2.12 | 0.45 | 1.25 | 1.27 |
| 36 | 1.37 | Br 76% | 3.94 | −0.39 | 1.37 | 1.64 |
| 37 | 1.39 | Br 65% | 3.31 | 1.97 | 1.88 | 2.39 |
| 38 | 1.42 | Br 47% | 1.99 | 1.85 | 1.82 | 1.89 |
| 39 | 1.44 | Br 58% | 3.00 | 1.74 | 2.41 | 2.38 |
| 40 | 1.46 | Br 71% | 2.49 | 0.32 | 1.74 | 1.51 |
| 41 | 1.48 | Br 72% | 2.68 | 2.54 | 1.76 | 2.33 |
| 42 | 1.49 | Br 70% | 3.65 | 0.55 | 1.75 | 1.98 |
| 43 | 1.51 | Br 68% | 2.51 | 0.15 | 1.74 | 1.47 |
| 44 | 1.54 | Br 59% | 4.07 | 1.51 | 2.82 | 2.80 |
| 45 | 1.58 | Br 50% | 3.57 | 1.38 | 2.31 | 2.42 |
| 46 | 1.59 | Br 66% | 3.67 | 2.55 | 1.66 | 2.63 |
| 47 | 1.60 | Br 69% | 3.28 | 1.96 | 2.88 | 2.71 |
| 48 | 1.63 | Br 68% | 4.10 | 2.35 | 2.57 | 3.01 |
| 49 | 1.65 | Br 71% | 2.74 | 1.65 | 0.77 | 1.72 |
| 50 | 1.67 | Br 73% | 3.64 | 2.15 | 1.87 | 2.55 |
| 51 | 1.68 | Br 75% | 3.71 | 4.60 | 2.28 | 3.53 |
| 52 | 1.70 | Cs 45% | 2.92 | 1.47 | 2.08 | 2.16 |
| 53 | 1.70 | Br 72% | 2.92 | 1.47 | 2.08 | 2.16 |
| 54 | 1.72 | Br 72% | 2.86 | 2.43 | 2.25 | 2.51 |
| 55 | 1.80 | Br 76% | 2.42 | 2.38 | 1.93 | 2.25 |
| 56 | 1.81 | Br 67% | 2.22 | 1.61 | 1.93 | 1.92 |
| 57 | 1.85 | Br 49% | 1.99 | 1.12 | 1.64 | 1.58 |
| 58 | 1.88 | Br 69% | 2.23 | 1.40 | 1.75 | 1.79 |
| 59 | 1.91 | Br 72% | 2.69 | 2.14 | 2.13 | 2.32 |
| 60 | 1.94 | Br 69% | 2.37 | 2.64 | 2.88 | 2.63 |
| 61 | 1.95 | Br 49% | 1.82 | 1.05 | 2.18 | 1.68 |
| 62 | 1.97 | Br 76% | 2.28 | 1.88 | 2.17 | 2.11 |
| 63 | 2.00 | Br 77% | 2.25 | 1.68 | 2.06 | 2.00 |
| 64 | 2.03 | Br 52% | 1.60 | 1.53 | 1.97 | 1.70 |
| 65 | 2.04 | Br 61% | 1.71 | 2.45 | 2.79 | 2.32 |
| 66 | 2.05 | Br 71% | 2.36 | 1.51 | 2.42 | 2.10 |
| 67 | 2.08 | Br 63% | 2.95 | 2.46 | 3.20 | 2.87 |
| 68 | 2.11 | Br 68% | 2.52 | 1.58 | 2.67 | 2.26 |
| 69 | 2.12 | Br 69% | 2.52 | 1.58 | 2.67 | 2.26 |
| 70 | 2.14 | Br 67% | 2.20 | 2.13 | 2.57 | 2.30 |
| 71 | 2.18 | Br 58% | 2.65 | 2.20 | 2.58 | 2.47 |
| 72 | 2.21 | Br 61% | 2.65 | 1.83 | 2.62 | 2.36 |
| 73 | 2.23 | Br 60% | 2.39 | 2.09 | 2.77 | 2.41 |
| 74 | 2.27 | Br 74% | 2.56 | 1.68 | 2.15 | 2.13 |
| 75 | 2.29 | Br 67% | 2.63 | 1.89 | 2.15 | 2.22 |
| 76 | 2.33 | Br 82% | 2.64 | 1.66 | 2.35 | 2.21 |
| 77 | 2.34 | Br 66% | 2.64 | 1.66 | 2.35 | 2.21 |
| 78 | 2.35 | Br 69% | 2.45 | 1.87 | 2.35 | 2.22 |
| 79 | 2.39 | Br 60% | 2.06 | 1.47 | 2.07 | 1.86 |
| 80 | 2.40 | Br 79% | 2.12 | 1.77 | 1.39 | 1.76 |
| 81 | 2.45 | Br 65% | 2.30 | 1.64 | 1.64 | 1.86 |
| 82 | 2.50 | Br 70% | 1.87 | 1.91 | 1.65 | 1.81 |
| 83 | 2.53 | Br 57% | 1.73 | 1.60 | 2.06 | 1.80 |
| 84 | 2.58 | Br 76% | 2.92 | 1.68 | 2.27 | 2.29 |
| 85 | 2.63 | Br 82% | 2.87 | 1.71 | 1.60 | 2.06 |
| 86 | 2.64 | Br 71% | 2.80 | 1.42 | 1.53 | 1.92 |
| 87 | 2.75 | Br 69% | 2.68 | 1.30 | 1.10 | 1.69 |
| 88 | 2.89 | Br 57% | 0.83 | 1.93 | 2.46 | 1.74 |
| 89 | 2.97 | Br 54% | 1.74 | 1.47 | 1.59 | 1.60 |
| 90 | 3.04 | Br 88% | 3.33 | 2.30 | 2.97 | 2.87 |
| 91 | 3.08 | Br 50% | 1.70 | 1.13 | 1.43 | 1.42 |
| 92 | 3.16 | Br 63% | 0.73 | 3.25 | 2.18 | 2.05 |
| 93 | 3.21 | Br 91% | 0.81 | 4.74 | 3.29 | 2.95 |
| 94 | 3.30 | Br 57% | 2.05 | 0.77 | 0.70 | 1.17 |
| 95 | 3.36 | Br 72% | 1.34 | 1.55 | 1.46 | 1.45 |
| 96 | 3.42 | Br 72% | 1.18 | 1.90 | 2.02 | 1.70 |
| 97 | 3.56 | Br 56% | 0.76 | 2.31 | 1.66 | 1.58 |
| 98 | 3.59 | Br 49% | 0.48 | 2.22 | 1.43 | 1.38 |
| 99 | 3.63 | Br 90% | 1.59 | 1.84 | 2.40 | 1.94 |
| 100 | 3.69 | Br 94% | 1.05 | 2.72 | 2.52 | 2.10 |
| 101 | 3.96 | Br 73% | 1.54 | 0.64 | 1.55 | 1.24 |
| 102 | 4.10 | Br 96% | 1.89 | 1.35 | 1.66 | 1.63 |
| 103 | 4.22 | Br 45% | 1.32 | 1.19 | 1.57 | 1.36 |
| 104 | 4.30 | Br 54% | 0.56 | 2.93 | 1.55 | 1.68 |
| 105 | 4.42 | Sr 39% | 0.31 | 2.26 | 1.44 | 1.34 |
| 106 | 4.51 | Br 43% | 1.87 | 1.25 | 1.71 | 1.61 |
| 107 | 4.61 | Mn 42% | 2.23 | 0.92 | 1.70 | 1.62 |
| 108 | 4.65 | Br 78% | 0.39 | 2.96 | 2.02 | 1.79 |
| 109 | 4.75 | Br 65% | 0.29 | 4.14 | 2.39 | 2.28 |
| 110 | 4.82 | Sr 46% | 2.73 | 1.14 | 1.65 | 1.84 |
| 111 | 4.90 | Br 62% | 1.84 | 0.98 | 1.52 | 1.45 |
| 112 | 5.00 | Br 72% | 1.09 | 2.05 | 1.90 | 1.68 |
| 113 | 5.08 | Br 83% | 1.11 | 1.74 | 1.69 | 1.51 |
| 114 | 5.16 | Br 43% | 2.55 | 0.58 | 1.71 | 1.62 |
| 115 | 5.24 | Br 98% | 0.78 | 1.27 | 1.37 | 1.14 |
| 116 | 5.28 | Br 49% | 1.08 | 2.47 | 2.80 | 2.12 |
| 117 | 5.58 | Br 61% | 0.24 | 2.71 | 1.96 | 1.64 |
| 118 | 5.60 | Br 70% | 1.19 | 1.29 | 1.58 | 1.36 |
| 119 | 5.86 | Br 50% | 2.11 | 0.53 | 1.00 | 1.21 |
| 120 | 5.97 | Br 50% | 0.94 | 1.72 | 2.02 | 1.56 |

Over the whole mesh, with the branches numbered by frequency at each wave vector:

| Branch | Range (THz) | Mean γ | Its standard deviation | Heat capacity at 300 K (k) | Mostly |
| --- | --- | --- | --- | --- | --- |
| 1 | 0.16i to 0.46 | 1.28 | 3.10 | 0.933 | Br 56% |
| 2 | 0.12 to 0.53 | 0.89 | 1.44 | 1.000 | Br 58% |
| 3 | 0.24 to 0.57 | 0.93 | 1.28 | 1.000 | Br 56% |
| 4 | 0.41 to 0.60 | 1.68 | 1.16 | 0.999 | Br 58% |
| 5 | 0.45 to 0.64 | 1.48 | 0.90 | 0.999 | Br 55% |
| 6 | 0.47 to 0.67 | 2.01 | 0.86 | 0.999 | Br 52% |
| 7 | 0.52 to 0.71 | 1.83 | 0.67 | 0.999 | Br 53% |
| 8 | 0.60 to 0.77 | 2.06 | 0.70 | 0.999 | Br 49% |
| 9 | 0.63 to 0.79 | 1.97 | 0.55 | 0.999 | Br 51% |
| 10 | 0.65 to 0.84 | 2.03 | 0.61 | 0.999 | Br 51% |
| 11 | 0.68 to 0.85 | 2.00 | 0.53 | 0.999 | Br 50% |
| 12 | 0.72 to 0.88 | 2.06 | 0.50 | 0.999 | Br 50% |
| 13 | 0.75 to 0.91 | 2.01 | 0.50 | 0.999 | Br 46% |
| 14 | 0.78 to 0.92 | 2.06 | 0.59 | 0.998 | Br 47% |
| 15 | 0.83 to 0.95 | 2.20 | 0.52 | 0.998 | Cs 46% |
| 16 | 0.86 to 0.96 | 2.24 | 0.51 | 0.998 | Cs 47% |
| 17 | 0.87 to 0.99 | 2.30 | 0.46 | 0.998 | Cs 47% |
| 18 | 0.91 to 1.00 | 2.36 | 0.46 | 0.998 | Cs 49% |
| 19 | 0.93 to 1.03 | 2.35 | 0.40 | 0.998 | Cs 51% |
| 20 | 0.96 to 1.05 | 2.45 | 0.41 | 0.998 | Cs 51% |
| 21 | 0.99 to 1.06 | 2.30 | 0.38 | 0.998 | Cs 50% |
| 22 | 1.00 to 1.09 | 2.28 | 0.44 | 0.998 | Cs 48% |
| 23 | 1.02 to 1.11 | 2.16 | 0.37 | 0.998 | Cs 46% |
| 24 | 1.05 to 1.13 | 2.06 | 0.33 | 0.997 | Br 43% |
| 25 | 1.08 to 1.15 | 1.95 | 0.36 | 0.997 | Br 45% |
| 26 | 1.10 to 1.17 | 1.90 | 0.35 | 0.997 | Br 47% |
| 27 | 1.13 to 1.20 | 1.89 | 0.34 | 0.997 | Br 48% |
| 28 | 1.15 to 1.22 | 1.84 | 0.32 | 0.997 | Br 50% |
| 29 | 1.17 to 1.24 | 1.88 | 0.33 | 0.997 | Br 50% |
| 30 | 1.19 to 1.27 | 1.96 | 0.32 | 0.997 | Br 50% |
| 31 | 1.21 to 1.30 | 1.98 | 0.29 | 0.997 | Br 50% |
| 32 | 1.24 to 1.33 | 1.92 | 0.29 | 0.997 | Br 50% |
| 33 | 1.26 to 1.35 | 1.98 | 0.29 | 0.996 | Br 49% |
| 34 | 1.27 to 1.37 | 1.98 | 0.33 | 0.996 | Br 51% |
| 35 | 1.28 to 1.39 | 1.95 | 0.26 | 0.996 | Br 53% |
| 36 | 1.32 to 1.40 | 2.08 | 0.25 | 0.996 | Br 55% |
| 37 | 1.34 to 1.43 | 2.11 | 0.29 | 0.996 | Br 55% |
| 38 | 1.37 to 1.46 | 2.09 | 0.26 | 0.996 | Br 56% |
| 39 | 1.38 to 1.48 | 2.06 | 0.29 | 0.996 | Br 59% |
| 40 | 1.41 to 1.50 | 2.04 | 0.30 | 0.995 | Br 61% |
| 41 | 1.43 to 1.51 | 2.10 | 0.27 | 0.995 | Br 61% |
| 42 | 1.45 to 1.53 | 2.05 | 0.28 | 0.995 | Br 62% |
| 43 | 1.48 to 1.57 | 2.03 | 0.29 | 0.995 | Br 61% |
| 44 | 1.49 to 1.59 | 2.01 | 0.35 | 0.995 | Br 61% |
| 45 | 1.53 to 1.61 | 2.04 | 0.32 | 0.995 | Br 63% |
| 46 | 1.56 to 1.65 | 2.06 | 0.30 | 0.995 | Br 64% |
| 47 | 1.57 to 1.66 | 2.05 | 0.33 | 0.994 | Br 64% |
| 48 | 1.59 to 1.68 | 2.21 | 0.34 | 0.994 | Br 64% |
| 49 | 1.62 to 1.70 | 2.20 | 0.31 | 0.994 | Br 63% |
| 50 | 1.64 to 1.72 | 2.29 | 0.36 | 0.994 | Br 65% |
| 51 | 1.67 to 1.74 | 2.30 | 0.30 | 0.994 | Br 65% |
| 52 | 1.70 to 1.76 | 2.26 | 0.24 | 0.994 | Br 67% |
| 53 | 1.72 to 1.78 | 2.24 | 0.23 | 0.993 | Br 67% |
| 54 | 1.73 to 1.81 | 2.20 | 0.21 | 0.993 | Br 66% |
| 55 | 1.75 to 1.84 | 2.15 | 0.20 | 0.993 | Br 66% |
| 56 | 1.78 to 1.86 | 2.13 | 0.21 | 0.993 | Br 65% |
| 57 | 1.81 to 1.88 | 2.17 | 0.22 | 0.993 | Br 66% |
| 58 | 1.84 to 1.91 | 2.13 | 0.21 | 0.993 | Br 67% |
| 59 | 1.86 to 1.93 | 2.13 | 0.18 | 0.992 | Br 69% |
| 60 | 1.88 to 1.94 | 2.09 | 0.20 | 0.992 | Br 69% |
| 61 | 1.91 to 1.98 | 2.06 | 0.19 | 0.992 | Br 68% |
| 62 | 1.94 to 2.02 | 2.11 | 0.20 | 0.992 | Br 67% |
| 63 | 1.97 to 2.03 | 2.14 | 0.21 | 0.992 | Br 66% |
| 64 | 1.99 to 2.07 | 2.19 | 0.19 | 0.991 | Br 66% |
| 65 | 2.02 to 2.08 | 2.25 | 0.19 | 0.991 | Br 67% |
| 66 | 2.04 to 2.10 | 2.20 | 0.22 | 0.991 | Br 66% |
| 67 | 2.06 to 2.12 | 2.22 | 0.23 | 0.991 | Br 65% |
| 68 | 2.08 to 2.14 | 2.23 | 0.22 | 0.991 | Br 67% |
| 69 | 2.10 to 2.17 | 2.24 | 0.20 | 0.990 | Br 66% |
| 70 | 2.13 to 2.19 | 2.22 | 0.19 | 0.990 | Br 66% |
| 71 | 2.14 to 2.23 | 2.13 | 0.24 | 0.990 | Br 65% |
| 72 | 2.17 to 2.25 | 2.19 | 0.17 | 0.990 | Br 66% |
| 73 | 2.20 to 2.28 | 2.17 | 0.22 | 0.989 | Br 66% |
| 74 | 2.22 to 2.30 | 2.14 | 0.21 | 0.989 | Br 68% |
| 75 | 2.25 to 2.33 | 2.07 | 0.18 | 0.989 | Br 69% |
| 76 | 2.28 to 2.35 | 2.10 | 0.19 | 0.989 | Br 71% |
| 77 | 2.29 to 2.37 | 2.13 | 0.23 | 0.988 | Br 71% |
| 78 | 2.31 to 2.41 | 2.02 | 0.22 | 0.988 | Br 72% |
| 79 | 2.33 to 2.43 | 1.99 | 0.20 | 0.988 | Br 71% |
| 80 | 2.36 to 2.45 | 1.92 | 0.20 | 0.988 | Br 73% |
| 81 | 2.39 to 2.49 | 1.95 | 0.20 | 0.987 | Br 74% |
| 82 | 2.42 to 2.54 | 1.88 | 0.19 | 0.987 | Br 72% |
| 83 | 2.45 to 2.59 | 1.92 | 0.19 | 0.987 | Br 72% |
| 84 | 2.48 to 2.61 | 1.94 | 0.24 | 0.986 | Br 74% |
| 85 | 2.52 to 2.66 | 2.12 | 0.24 | 0.986 | Br 77% |
| 86 | 2.58 to 2.72 | 2.13 | 0.21 | 0.985 | Br 73% |
| 87 | 2.66 to 2.86 | 2.04 | 0.31 | 0.984 | Br 67% |
| 88 | 2.78 to 2.96 | 1.86 | 0.36 | 0.983 | Br 58% |
| 89 | 2.91 to 3.12 | 2.09 | 0.36 | 0.981 | Br 64% |
| 90 | 3.02 to 3.20 | 2.50 | 0.21 | 0.980 | Br 73% |
| 91 | 3.11 to 3.28 | 2.29 | 0.40 | 0.979 | Br 71% |
| 92 | 3.17 to 3.37 | 2.04 | 0.51 | 0.978 | Br 70% |
| 93 | 3.22 to 3.41 | 1.53 | 0.35 | 0.977 | Br 64% |
| 94 | 3.31 to 3.47 | 1.47 | 0.19 | 0.976 | Br 64% |
| 95 | 3.36 to 3.50 | 1.58 | 0.17 | 0.975 | Br 65% |
| 96 | 3.43 to 3.55 | 1.68 | 0.18 | 0.975 | Br 66% |
| 97 | 3.48 to 3.61 | 1.66 | 0.20 | 0.974 | Br 62% |
| 98 | 3.55 to 3.66 | 1.56 | 0.15 | 0.973 | Br 67% |
| 99 | 3.61 to 3.87 | 1.75 | 0.23 | 0.971 | Br 76% |
| 100 | 3.64 to 3.95 | 1.82 | 0.24 | 0.969 | Br 79% |
| 101 | 3.91 to 4.06 | 1.52 | 0.12 | 0.967 | Br 74% |
| 102 | 3.96 to 4.25 | 1.51 | 0.11 | 0.966 | Br 72% |
| 103 | 4.05 to 4.32 | 1.55 | 0.12 | 0.964 | Br 61% |
| 104 | 4.18 to 4.38 | 1.52 | 0.08 | 0.962 | Br 50% |
| 105 | 4.30 to 4.49 | 1.51 | 0.07 | 0.960 | Br 49% |
| 106 | 4.41 to 4.59 | 1.55 | 0.08 | 0.958 | Br 53% |
| 107 | 4.50 to 4.66 | 1.69 | 0.19 | 0.956 | Br 52% |
| 108 | 4.63 to 4.81 | 1.90 | 0.23 | 0.954 | Br 51% |
| 109 | 4.72 to 4.90 | 1.79 | 0.17 | 0.952 | Br 56% |
| 110 | 4.81 to 4.99 | 1.59 | 0.14 | 0.950 | Br 63% |
| 111 | 4.87 to 5.06 | 1.68 | 0.14 | 0.949 | Br 59% |
| 112 | 5.00 to 5.15 | 1.58 | 0.14 | 0.947 | Br 66% |
| 113 | 5.06 to 5.24 | 1.60 | 0.13 | 0.945 | Br 69% |
| 114 | 5.14 to 5.38 | 1.44 | 0.15 | 0.943 | Br 70% |
| 115 | 5.16 to 5.47 | 1.47 | 0.13 | 0.941 | Br 68% |
| 116 | 5.28 to 5.53 | 1.51 | 0.16 | 0.939 | Br 64% |
| 117 | 5.46 to 5.60 | 1.47 | 0.08 | 0.937 | Br 65% |
| 118 | 5.55 to 5.73 | 1.56 | 0.10 | 0.935 | Br 58% |
| 119 | 5.68 to 5.85 | 1.39 | 0.12 | 0.932 | Br 49% |
| 120 | 5.80 to 6.11 | 1.54 | 0.09 | 0.929 | Br 48% |

#### Expansion to first order

Warming at a fixed cell builds up a thermal pressure, positive in compression, whose slope with temperature is Σ c·γᵢ/V over the modes, where c is a mode's heat capacity. Letting the cell yield turns that into α = S·Σ c·γ/V. At 300 K, Cv = 2.9524 k per atom and V = 36.063 Å³ per atom, so Cv/V = 1.1303 MPa/K.

| Direction | γ, weighted by heat capacity | Thermal pressure's slope (MPa/K) | α (10⁻⁶/K) |
| --- | --- | --- | --- |
| xx | 2.675 | 3.024 | 103.83 |
| yy | 1.649 | 1.864 | 19.41 |
| zz | 1.521 | 1.719 | −24.44 |
| yz | 0.133 | 0.150 | 6.12 |
| xz | 0.117 | 0.132 | 29.85 |
| xy | −0.159 | −0.180 | −32.32 |

The first three add up to a volume coefficient of 98.8×10⁻⁶/K, and the shears are engineering strains. The tensor's principal values are −26.7, 17.2, 108.3×10⁻⁶/K. Zero-point motion alone swells the static cell by 0.50% in volume. The heat capacity at constant pressure adds T·V·α·C·α, which is 0.2498 k per atom at 300 K.

| T (K) | γ = αBV/Cv | α along a (10⁻⁶/K) | along b | along c | α volume | Volume over the static one (%) | Cp (J/(K mol of atoms)) |
| --- | --- | --- | --- | --- | --- | --- | --- |
| 30 | 2.285 | 75.13 | 8.13 | −27.45 | 51.18 | 0.569 | 11.686 |
| 40 | 2.240 | 84.86 | 10.29 | −27.21 | 63.49 | 0.626 | 14.834 |
| 50 | 2.205 | 90.58 | 12.11 | −26.39 | 72.02 | 0.694 | 17.143 |
| 75 | 2.151 | 97.43 | 15.22 | −24.41 | 84.26 | 0.892 | 20.708 |
| 100 | 2.124 | 100.24 | 16.91 | −23.15 | 90.18 | 1.111 | 22.605 |
| 125 | 2.110 | 101.64 | 17.87 | −22.40 | 93.38 | 1.340 | 23.734 |
| 150 | 2.101 | 102.43 | 18.44 | −21.94 | 95.28 | 1.576 | 24.481 |
| 200 | 2.092 | 103.24 | 19.06 | −21.43 | 97.28 | 2.059 | 25.447 |
| 250 | 2.088 | 103.62 | 19.36 | −21.18 | 98.25 | 2.548 | 26.102 |
| 300 | 2.085 | 103.83 | 19.53 | −21.04 | 98.80 | 3.040 | 26.625 |

Under 30 K the mesh is too coarse for the few modes that count. By 350 K the strain from warming has passed 1.7% in the mean or 3% in one direction, and a theory of first order gives no value.

#### The quasi-harmonic approximation over volume

At each of these volumes the cell's shape and the atoms were relaxed in the static potential, and the phonons were calculated again. Energies are in meV per atom, the static one being measured from the static minimum.

| Change (%) | Volume (Å³/atom) | Static energy | Static pressure (GPa) | Lowest mode (THz) | Mean (THz) | Phonons' free energy at 0 K | 300 K | 600 K | 900 K | In the fit |
| --- | --- | --- | --- | --- | --- | --- | --- | --- | --- | --- |
| −3.5 | 34.800 | 3.50 | 0.916 | 0.16i | 2.461 | 15.27 | −86.41 | −281.32 | −516.57 | yes |
| −2.0 | 35.341 | 1.11 | 0.504 | 0.17i | 2.395 | 14.86 | −88.56 | −285.56 | −522.91 | yes |
| −1.0 | 35.702 | 0.27 | 0.245 | 0.16i | 2.352 | 14.59 | −90.10 | −288.62 | −527.49 | yes |
| 0.0 | 36.063 | 0.00 | 0.000 | 0.16i | 2.308 | 14.32 | −91.63 | −291.62 | −531.96 | yes |
| 1.0 | 36.423 | 0.26 | −0.232 | 0.18i | 2.265 | 14.05 | −93.23 | −294.77 | −536.68 | yes |
| 2.0 | 36.784 | 1.03 | −0.450 | 0.19i | 2.225 | 13.80 | −94.80 | −297.89 | −541.34 | yes |
| 3.5 | 37.325 | 3.04 | −0.723 | 0.21i | 2.176 | 13.50 | −97.00 | −302.27 | −547.93 | yes |
| 5.0 | 37.866 | 5.82 | −0.917 | 0.21i | 2.145 | 13.31 | −98.64 | −305.57 | −552.88 | no |
| 7.0 | 38.587 | 10.23 | −1.144 | 0.16i | 2.115 | 13.12 | −99.34 | −306.93 | −554.93 | no |
| 9.5 | 39.489 | 17.46 | −1.415 | 0.17i | 2.055 | 12.75 | −102.16 | −312.54 | −563.32 | no |

Modes that are imaginary or under 0.1 THz are left out of the sums, and take their entropy with them. So the fit uses the longest run of volumes round the static one in which a real lowest mode keeps a third of its frequency, the share that is left out changes by under 0.05%, the cell relaxed, and the results lie on smooth curves.

The static energy is fitted by a third-order Birch–Murnaghan curve, which gives the calculated pressures within 0.03 GPa, and the phonons' free energy by a parabola, which misses it at 300 K by at most 0.077 meV per atom. Their sum F is least at the equilibrium volume. There B = V·∂²F/∂V², α = (∂s/∂V)/B with s the entropy, and Cp = Cv + T·V·B·α².

| T (K) | Volume (Å³/atom) | B (GPa) | α volume (10⁻⁶/K) | The same to first order | Cp (J/(K mol of atoms)) |
| --- | --- | --- | --- | --- | --- |
| 0 | 36.2343 | 23.5 | 0.0 | 0.0 | 0.000 |
| 50 | 36.3025 | 23.0 | 70.7 | 72.0 | 17.164 |
| 75 | 36.3738 | 22.7 | 83.9 | 84.3 | 20.659 |
| 100 | 36.4539 | 22.3 | 91.2 | 90.2 | 22.493 |
| 125 | 36.5391 | 22.0 | 96.0 | 93.4 | 23.568 |
| 150 | 36.6287 | 21.7 | 99.6 | 95.3 | 24.272 |
| 200 | 36.8174 | 21.0 | 105.4 | 97.3 | 25.176 |
| 250 | 37.0169 | 20.2 | 110.6 | 98.3 | 25.806 |
| 300 | 37.2270 | 19.5 | 115.9 | 98.8 | 26.344 |

By 350 K the least free energy has left the volumes in the fit, and no value is given.

#### Error bars

The first-order calculation was repeated with a supercell of 480 atoms, a mesh of 8×4×4 and strains of ±1.0%. Its lowest mode is 0.13i THz. At 300 K the two runs give the following.

| Run | α along a (10⁻⁶/K) | along b | along c | α volume | γ = αBV/Cv | Static B (GPa) | Cp (J/(K mol of atoms)) | Entropy (J/(K mol of atoms)) |
| --- | --- | --- | --- | --- | --- | --- | --- | --- |
| Main | 103.83 | 19.53 | −21.04 | 98.80 | 2.09 | 23.86 | 26.62 | 54.79 |
| Repeated | 94.39 | 17.67 | −14.48 | 96.56 | 2.04 | 23.88 | 26.40 | 54.81 |

The fit over volume was repeated without an outer volume.

| Fit | B (GPa) | α volume (10⁻⁶/K) |
| --- | --- | --- |
| All volumes | 19.51 | 115.86 |
| Without the smallest | 20.29 | 108.49 |

The potential was tested against r²SCAN+rVV10 (with parallel spins, and U = 1.70 eV on Mn, from the calculation of U) in a cell of 40 atoms of ordering F2-60, at rest and with every atom moved at random by about 0.06 Å along each axis, one way and then the opposite way. The part of the forces that changes sign is harmonic, and the part that keeps its sign is anharmonic.

| Part | DFT's rms force (eV/Å) | The potential's over DFT's, by least squares | Rms miss |
| --- | --- | --- | --- |
| Harmonic | 0.2151 | 0.95 | 9% |
| Anharmonic | 0.0383 | 1.00 | 5% |

Scaling each set of constants to match DFT gives a further row. The expansion goes as the cubic constants over the square of the harmonic ones, γ as their plain ratio, B as the harmonic ones, and the entropy as −1.5R times their logarithm.

| Value | Source | Arithmetic | Change |
| --- | --- | --- | --- |
| Volume expansion, first order (10⁻⁶/K) | supercell, mesh and strain | 96.56 − 98.80 | −2.24 |
| Volume expansion, first order (10⁻⁶/K) | the two theories | 115.86 − 98.80 | 17.06 |
| Volume expansion, first order (10⁻⁶/K) | the potential against DFT | 98.80 × (0.95²/1.00 − 1) | −9.63 |
| Volume expansion, quasi-harmonic over volume (10⁻⁶/K) | the two theories | 98.80 − 115.86 | −17.06 |
| Volume expansion, quasi-harmonic over volume (10⁻⁶/K) | the fit's range | 108.49 − 115.86 | −7.37 |
| Volume expansion, quasi-harmonic over volume (10⁻⁶/K) | the potential against DFT | 115.86 × (0.95²/1.00 − 1) | −11.30 |
| Grüneisen parameter, αBV/Cv | supercell, mesh and strain | 2.04 − 2.09 | −0.05 |
| Grüneisen parameter, αBV/Cv | the two theories | 17.06 × 0.0211, which is BV/Cv in 10⁶ K | 0.36 |
| Grüneisen parameter, αBV/Cv | the potential against DFT | 2.09 × (0.95/1.00 − 1) | −0.10 |
| Cp (J/(K mol of atoms)) | supercell, mesh and strain | 26.40 − 26.62 | −0.22 |
| Cp (J/(K mol of atoms)) | the expansion's bar | 2 × 19.72/152.19 × 2.08, which is Cp − Cv; 152.19 is the sum of the principal expansions without their signs | 0.54 |
| Vibrational entropy (J/(K mol of atoms)) | supercell, mesh and strain | 54.81 − 54.79 | 0.02 |
| Vibrational entropy (J/(K mol of atoms)) | the potential against DFT | 1.5R × ln 0.95 | −0.64 |
| Static bulk modulus (GPa) | supercell, mesh and strain | 23.88 − 23.86 | 0.02 |
| Static bulk modulus (GPa) | the potential against DFT | 23.86 × (1/0.95 − 1) | 1.26 |
| Bulk modulus, quasi-harmonic over volume (GPa) | the fit's range | 20.29 − 19.51 | 0.78 |
| Bulk modulus, quasi-harmonic over volume (GPa) | the potential against DFT | 19.51 × (1/0.95 − 1) | 1.03 |

A value's bar is the root of the sum of the squares of its changes, and at least one in the last place that is printed.

### The polymorph's values

| At 300 K | Value | Error bar | The bar covers | Spread among orderings |
| --- | --- | --- | --- | --- |
| Volume expansion, first order (10⁻⁶/K) | 96.1 | ±9.4 | supercell, mesh and strain; the two theories; the potential against DFT | 1.3 |
| Volume expansion, quasi-harmonic over volume (10⁻⁶/K) | 100.9 | ±9.7 | the two theories; the fit's range; the potential against DFT | 7.1 |
| Grüneisen parameter, αBV/Cv | 1.98 | ±0.14 | supercell, mesh and strain; the two theories; the potential against DFT | 0.05 |
| Cp (J/(K mol of atoms)) | 26.14 | ±0.30 | supercell, mesh and strain; the expansion's bar | 0.23 |
| Vibrational entropy (J/(K mol of atoms)) | 54.88 | ±0.53 | supercell, mesh and strain; the potential against DFT | 0.04 |
| Static bulk modulus (GPa) | 23.2 | ±1.0 | supercell, mesh and strain; the potential against DFT | 0.3 |
| Bulk modulus, quasi-harmonic over volume (GPa) | 19.7 | ±0.9 | the fit's range; the potential against DFT | 0.1 |
| Cp (J/(g K)) | 0.256 | ±0.003 | supercell, mesh and strain; the expansion's bar | 0.002 |
| Debye temperature of the hot limit, from the mean square frequency (K) | 168 | not calculated | nothing | 0 |

The linear expansion of ordering F2-1 at 300 K, to first order and in 10⁻⁶/K, is:

| Run | Along a | Along b | Along c | Least principal value | Middle | Greatest |
| --- | --- | --- | --- | --- | --- | --- |
| Main | 34.5 | 37.4 | 9.1 | 4.6 | 33.8 | 57.2 |
| Repeated with other settings | 46.6 | 18.7 | 30.6 | 16.2 | 29.3 | 48.3 |

As a test, six supercells were drawn from the harmonic phonons' own distribution of displacements, with zero-point motion. This is the rms force that the harmonic constants miss in them, as a share of the whole, at the first of 100, 300 and 600 K where it passes 40%. The test's supercell is smaller than the phonons', and has harmonic constants of its own. A large share need not shift an element's mean frequency much.

| T (K) | All atoms of ordering F2-1 | Mn | Br | Sr | Cs | Hg | Pb |
| --- | --- | --- | --- | --- | --- | --- | --- |
| 300 | 50% | 40% | 48% | 35% | 67% | 56% | 38% |

| T (K) | All atoms of ordering F2-60 | Mn | Br | Sr | Cs | Hg | Pb |
| --- | --- | --- | --- | --- | --- | --- | --- |
| 300 | 57% | 47% | 56% | 31% | 74% | 65% | 33% |

Ordering F2-6's thermal expansion couldn't be calculated. To first order, warming to 300 K would strain it by 0.8% in the mean and 3.0% along one direction, and that theory is used only up to 1.7% and 3%. On the 10×6×6 mesh that gives the expansion, which can miss softer modes between its points, its lowest interpolated branch reaches 0.09i THz, and so soft a branch can make the strains from warming far too large. Each error bar is the weighted mean of the orderings' own. No bar covers anharmonicity beyond the quasi-harmonic level or the functional's error. The test against DFT enters only as overall ratios of the forces in a fixed cell, and strains nothing, so the potential's error can be far over these bars, most of all in the bulk modulus. Over all directions, the two runs' linear expansions of ordering F2-1 differ by up to 39.3 × 10⁻⁶/K, or 75% of the range of the main run's principal values, so the anisotropy isn't resolved. The potential has no spins, so magnetic order, its heat capacity and its coupling to the lattice are left out. With the force constants interpolated between the supercell's own wave vectors, ordering F2-60 has imaginary modes down to 0.17i THz, which are left out of any sum that meets them. At q = (−1/2, 1/2, −1/2) in the conventional cell's reciprocal axes, interpolation gives 0.15i THz, and a supercell that holds that wave vector gives 0.17i THz. So the potential has a weak instability there, and values that hang on the lowest modes are unsure. In ordering F2-1 50% of the rms force at 300 K isn't harmonic, so its values at that temperature and above are rough. In ordering F2-60 57% of the rms force at 300 K isn't harmonic, so its values at that temperature and above are rough. No separate long-range electric term is added to the phonons, so the splitting of longitudinal from transverse optical modes is missing at Γ and rough near it. Values above room temperature assume that the phase survives.

## Thermal conductivity of the lattice of polymorph F2

The phonons here are calculated in the learned interatomic potential that was used for the structure search.

Phonons carry heat in two ways. Each mode travels as a particle until it is scattered, which gives κ = Σ c·v·v·τ/V from its heat capacity c, group velocity v and lifetime τ. Where branches lie closer together than their widths, heat also passes between them like a wave. That second part, the coherence, comes from the terms of the Green–Kubo formula that join two different branches at one wave vector, each weighted by a Lorentzian of their difference in frequency with the sum of their widths. It is negligible in simple crystals, but its share grows with temperature, and it can dominate in large or soft cells. Both need the modes' widths, and so the cubic part of the energy.

Polymorph F2 is an ensemble of orderings. The values are for ordering F2-1 (P-1, 40 atoms), ordering F2-6 (P1, 40 atoms) and ordering F2-60 (P1, 40 atoms), which stand for 65%, 18% and 15% of its weight at 300 K, each for itself and for any uncalculated orderings that are assigned to it. Its values are their averages with those weights, scaled to add up to one, at every temperature, and a spread is their weighted standard deviation. Each is a periodic ordering, so disorder within a crystal isn't included.

### Ordering F2-1

The structure (40 atoms in the primitive cell) is at rest in the potential, and its harmonic constants come from a supercell of 1280 atoms.

#### How anharmonic it is

Six supercells were drawn at each temperature from the harmonic phonons' own distribution of displacements, with zero-point motion and without modes under 0.3 THz. The measure is the rms of the force that the harmonic constants miss, over the rms of the whole force. The test's supercell is smaller than the phonons', and has harmonic constants of its own. Perturbation theory is taken here to be rough where that passes 0.4.

| T (K) | All atoms | Mn | Br | Sr | Cs | Hg | Pb |
| --- | --- | --- | --- | --- | --- | --- | --- |
| 100 | 0.262 | 0.312 | 0.250 | 0.191 | 0.373 | 0.270 | 0.211 |
| 300 | 0.496 | 0.397 | 0.479 | 0.350 | 0.672 | 0.564 | 0.379 |
| 600 | 0.678 | 0.613 | 0.662 | 0.440 | 0.795 | 0.745 | 0.453 |

#### Third-order force constants

Each atom of the primitive cell was moved by ±0.03 Å along each axis, together with each atom within 7.05 Å of it, in a supercell of 80 atoms. That took 62,784 supercells. From the force F on a third atom, Φ = −[F(+,+) − F(+,−) − F(−,+) + F(−,−)]/(4h²), where h is the step. The constants were kept for the 45,184 ordered sets of three atoms, the first in the primitive cell, that all lie within that range of one another. They should not depend on the order of the three, and averaging over the orders changed them by 2.14%. They should also sum to zero over any one atom, since moving the whole crystal costs nothing. The cut-off breaks that rule slightly, and restoring it changed them by 1.84%.

#### Widths

A mode decays into two others, or merges with one, at a rate given by the golden rule, and its width is that rate over 2π. The sum runs over a mesh of 112 wave vectors, of which 58 are distinct, with tetrahedra for the conservation of energy. Natural isotopes add a width that doesn't depend on temperature. Widths here are full widths in THz, and a lifetime is τ = 1/(2π × width). These are the optical modes at Γ. The rule fails for a mode that is wider than its frequency, and overstates the isotopes' width in a flat branch. No separate long-range electric term is added to the phonons, so the splitting of longitudinal from transverse optical modes is missing at Γ and rough near it.

| Mode | THz | Width at 100 K | 300 K | 600 K | From isotopes | Lifetime at 300 K (ps) |
| --- | --- | --- | --- | --- | --- | --- |
| 4 | 0.17 | overdamped | overdamped | overdamped | 0.0000 | overdamped |
| 5 | 0.21 | overdamped | overdamped | overdamped | 0.0000 | overdamped |
| 6 | 0.70 | 0.0897 | 0.2737 | 0.5483 | 0.0000 | 0.581 |
| 7 | 0.71 | 0.0689 | 0.2117 | 0.4244 | 0.0000 | 0.752 |
| 8 | 0.74 | 0.0409 | 0.1271 | 0.2550 | 0.0000 | 1.25 |
| 9 | 0.75 | 0.0562 | 0.1729 | 0.3466 | 0.0000 | 0.920 |
| 10 | 0.76 | 0.0541 | 0.1673 | 0.3355 | 0.0000 | 0.951 |
| 11 | 0.81 | 0.0976 | 0.2996 | 0.6005 | 0.0001 | 0.531 |
| 12 | 0.83 | 0.0642 | 0.1972 | 0.3953 | 0.0000 | 0.807 |
| 13 | 0.85 | 0.0585 | 0.1795 | 0.3598 | 0.0000 | 0.886 |
| 14 | 0.87 | 0.0758 | 0.2324 | 0.4657 | 0.0000 | 0.685 |
| 15 | 0.87 | 0.0780 | 0.2391 | 0.4792 | 0.0001 | 0.666 |
| 16 | 0.91 | 0.0570 | 0.1754 | 0.3516 | 0.0001 | 0.907 |
| 17 | 0.93 | 0.0588 | 0.1804 | 0.3615 | 0.0000 | 0.882 |
| 18 | 0.94 | 0.0736 | 0.2244 | 0.4495 | 0.0000 | 0.709 |
| 19 | 0.94 | 0.1350 | 0.4086 | 0.8179 | 0.0000 | 0.389 |
| 20 | 0.95 | 0.0465 | 0.1456 | 0.2924 | 0.0001 | 1.09 |
| 21 | 0.96 | 0.0476 | 0.1484 | 0.2980 | 0.0001 | 1.07 |
| 22 | 0.97 | 0.0572 | 0.1758 | 0.3524 | 0.0000 | 0.905 |
| 23 | 0.98 | 0.0999 | 0.3047 | 0.6104 | 0.0001 | 0.522 |
| 24 | 1.00 | 0.1056 | 0.3251 | 0.6518 | 0.0001 | 0.489 |
| 25 | 1.02 | 0.0715 | 0.2197 | 0.4405 | 0.0000 | 0.724 |
| 26 | 1.06 | 0.0793 | 0.2424 | 0.4856 | 0.0001 | 0.656 |
| 27 | 1.09 | 0.0868 | 0.2650 | 0.5309 | 0.0000 | 0.601 |
| 28 | 1.12 | 0.0352 | 0.1086 | 0.2178 | 0.0000 | 1.47 |
| 29 | 1.14 | 0.0420 | 0.1300 | 0.2608 | 0.0000 | 1.22 |
| 30 | 1.16 | 0.0866 | 0.2630 | 0.5266 | 0.0002 | 0.605 |
| 31 | 1.18 | 0.1274 | 0.3849 | 0.7703 | 0.0001 | 0.413 |
| 32 | 1.19 | 0.0408 | 0.1278 | 0.2568 | 0.0001 | 1.24 |
| 33 | 1.22 | 0.0744 | 0.2271 | 0.4549 | 0.0002 | 0.700 |
| 34 | 1.25 | 0.0551 | 0.1686 | 0.3377 | 0.0002 | 0.943 |
| 35 | 1.27 | 0.0897 | 0.2758 | 0.5529 | 0.0003 | 0.577 |
| 36 | 1.30 | 0.0918 | 0.2784 | 0.5575 | 0.0001 | 0.571 |
| 37 | 1.32 | 0.0789 | 0.2394 | 0.4793 | 0.0003 | 0.664 |
| 38 | 1.33 | 0.1073 | 0.3257 | 0.6522 | 0.0003 | 0.488 |
| 39 | 1.37 | 0.1079 | 0.3254 | 0.6511 | 0.0003 | 0.489 |
| 40 | 1.37 | 0.1289 | 0.3883 | 0.7769 | 0.0003 | 0.410 |
| 41 | 1.39 | 0.1217 | 0.3678 | 0.7361 | 0.0002 | 0.433 |
| 42 | 1.39 | 0.1217 | 0.3685 | 0.7378 | 0.0002 | 0.432 |
| 43 | 1.42 | 0.1054 | 0.3196 | 0.6400 | 0.0002 | 0.498 |
| 44 | 1.48 | 0.1026 | 0.3097 | 0.6198 | 0.0001 | 0.514 |
| 45 | 1.50 | 0.1234 | 0.3706 | 0.7414 | 0.0002 | 0.429 |
| 46 | 1.52 | 0.1354 | 0.4070 | 0.8142 | 0.0003 | 0.391 |
| 47 | 1.53 | 0.0822 | 0.2485 | 0.4974 | 0.0001 | 0.640 |
| 48 | 1.61 | 0.0951 | 0.2888 | 0.5783 | 0.0002 | 0.551 |
| 49 | 1.62 | 0.0992 | 0.3013 | 0.6035 | 0.0002 | 0.528 |
| 50 | 1.66 | 0.1105 | 0.3320 | 0.6642 | 0.0001 | 0.479 |
| 51 | 1.66 | 0.0608 | 0.1848 | 0.3700 | 0.0002 | 0.860 |
| 52 | 1.67 | 0.0629 | 0.1909 | 0.3822 | 0.0001 | 0.833 |
| 53 | 1.68 | 0.1237 | 0.3728 | 0.7460 | 0.0004 | 0.426 |
| 54 | 1.71 | 0.1007 | 0.3055 | 0.6117 | 0.0003 | 0.520 |
| 55 | 1.73 | 0.0879 | 0.2641 | 0.5283 | 0.0001 | 0.602 |
| 56 | 1.75 | 0.0944 | 0.2851 | 0.5706 | 0.0003 | 0.558 |
| 57 | 1.78 | 0.0811 | 0.2451 | 0.4905 | 0.0007 | 0.648 |
| 58 | 1.79 | 0.0739 | 0.2229 | 0.4461 | 0.0005 | 0.712 |
| 59 | 1.80 | 0.0887 | 0.2662 | 0.5323 | 0.0004 | 0.597 |
| 60 | 1.81 | 0.0691 | 0.2088 | 0.4180 | 0.0009 | 0.759 |
| 61 | 1.83 | 0.0750 | 0.2258 | 0.4517 | 0.0004 | 0.704 |
| 62 | 1.89 | 0.1047 | 0.3168 | 0.6342 | 0.0006 | 0.501 |
| 63 | 1.93 | 0.0754 | 0.2287 | 0.4580 | 0.0002 | 0.696 |
| 64 | 1.94 | 0.0980 | 0.2942 | 0.5884 | 0.0006 | 0.540 |
| 65 | 1.95 | 0.1058 | 0.3174 | 0.6349 | 0.0005 | 0.501 |
| 66 | 1.98 | 0.1365 | 0.4084 | 0.8167 | 0.0005 | 0.389 |
| 67 | 1.99 | 0.0814 | 0.2477 | 0.4963 | 0.0003 | 0.642 |
| 68 | 1.99 | 0.0925 | 0.2758 | 0.5512 | 0.0007 | 0.576 |
| 69 | 2.03 | 0.0860 | 0.2580 | 0.5161 | 0.0002 | 0.616 |
| 70 | 2.05 | 0.1403 | 0.4179 | 0.8353 | 0.0005 | 0.380 |
| 71 | 2.07 | 0.1725 | 0.5127 | 1.0245 | 0.0008 | 0.310 |
| 72 | 2.21 | 0.1300 | 0.3870 | 0.7736 | 0.0000 | 0.411 |
| 73 | 2.22 | 0.1273 | 0.3786 | 0.7565 | 0.0005 | 0.420 |
| 74 | 2.24 | 0.1383 | 0.4152 | 0.8306 | 0.0001 | 0.383 |
| 75 | 2.25 | 0.1009 | 0.2999 | 0.5993 | 0.0011 | 0.529 |
| 76 | 2.28 | 0.0802 | 0.2435 | 0.4877 | 0.0005 | 0.652 |
| 77 | 2.32 | 0.1349 | 0.4026 | 0.8050 | 0.0012 | 0.394 |
| 78 | 2.33 | 0.1190 | 0.3525 | 0.7042 | 0.0016 | 0.449 |
| 79 | 2.35 | 0.1183 | 0.3504 | 0.6999 | 0.0018 | 0.452 |
| 80 | 2.42 | 0.1210 | 0.3588 | 0.7168 | 0.0011 | 0.442 |
| 81 | 2.44 | 0.1289 | 0.3817 | 0.7625 | 0.0009 | 0.416 |
| 82 | 2.55 | 0.1449 | 0.4263 | 0.8511 | 0.0005 | 0.373 |
| 83 | 2.68 | 0.0907 | 0.2687 | 0.5367 | 0.0009 | 0.591 |
| 84 | 2.74 | 0.0605 | 0.1841 | 0.3688 | 0.0001 | 0.864 |
| 85 | 2.76 | 0.1207 | 0.3569 | 0.7128 | 0.0002 | 0.446 |
| 86 | 2.81 | 0.1438 | 0.4560 | 0.9174 | 0.0006 | 0.349 |
| 87 | 2.93 | 0.1093 | 0.3387 | 0.6799 | 0.0011 | 0.468 |
| 88 | 2.94 | 0.0830 | 0.2489 | 0.4980 | 0.0003 | 0.639 |
| 89 | 3.05 | 0.0884 | 0.2610 | 0.5212 | 0.0000 | 0.610 |
| 90 | 3.10 | 0.0759 | 0.2302 | 0.4611 | 0.0005 | 0.690 |
| 91 | 3.16 | 0.0476 | 0.1467 | 0.2943 | 0.0016 | 1.07 |
| 92 | 3.17 | 0.0465 | 0.1422 | 0.2851 | 0.0007 | 1.11 |
| 93 | 3.27 | 0.0918 | 0.2683 | 0.5354 | 0.0020 | 0.589 |
| 94 | 3.30 | 0.0568 | 0.1687 | 0.3373 | 0.0009 | 0.938 |
| 95 | 3.49 | 0.0329 | 0.1010 | 0.2025 | 0.0009 | 1.56 |
| 96 | 3.54 | 0.0852 | 0.2541 | 0.5081 | 0.0029 | 0.619 |
| 97 | 3.55 | 0.1104 | 0.3251 | 0.6491 | 0.0018 | 0.487 |
| 98 | 3.74 | 0.1192 | 0.3742 | 0.7520 | 0.0019 | 0.423 |
| 99 | 3.76 | 0.1106 | 0.3354 | 0.6718 | 0.0026 | 0.471 |
| 100 | 3.80 | 0.0552 | 0.1693 | 0.3395 | 0.0005 | 0.937 |
| 101 | 3.82 | 0.1031 | 0.3211 | 0.6447 | 0.0005 | 0.495 |
| 102 | 4.12 | 0.0759 | 0.2300 | 0.4605 | 0.0005 | 0.691 |
| 103 | 4.13 | 0.0510 | 0.1496 | 0.2986 | 0.0007 | 1.06 |
| 104 | 4.22 | 0.1466 | 0.4386 | 0.8773 | 0.0002 | 0.363 |
| 105 | 4.48 | 0.0522 | 0.1545 | 0.3086 | 0.0011 | 1.02 |
| 106 | 4.67 | 0.0331 | 0.0960 | 0.1914 | 0.0002 | 1.66 |
| 107 | 4.68 | 0.0343 | 0.0999 | 0.1992 | 0.0004 | 1.59 |
| 108 | 4.78 | 0.0572 | 0.1616 | 0.3212 | 0.0029 | 0.968 |
| 109 | 4.83 | 0.1659 | 0.4928 | 0.9848 | 0.0004 | 0.323 |
| 110 | 4.87 | 0.1645 | 0.4817 | 0.9612 | 0.0003 | 0.330 |
| 111 | 4.90 | 0.1621 | 0.4712 | 0.9397 | 0.0007 | 0.337 |
| 112 | 4.95 | 0.1206 | 0.3486 | 0.6947 | 0.0013 | 0.455 |
| 113 | 5.00 | 0.0884 | 0.2504 | 0.4981 | 0.0005 | 0.634 |
| 114 | 5.03 | 0.0280 | 0.0793 | 0.1578 | 0.0009 | 1.98 |
| 115 | 5.37 | 0.0885 | 0.2462 | 0.4886 | 0.0018 | 0.642 |
| 116 | 5.40 | 0.1155 | 0.3198 | 0.6344 | 0.0021 | 0.494 |
| 117 | 5.43 | 0.0765 | 0.2131 | 0.4230 | 0.0008 | 0.744 |
| 118 | 5.49 | 0.0692 | 0.1920 | 0.3809 | 0.0012 | 0.824 |
| 119 | 5.97 | 0.2011 | 0.5495 | 1.0884 | 0.0004 | 0.289 |
| 120 | 6.48 | 0.0435 | 0.1158 | 0.2287 | 0.0320 | 1.08 |

Over the whole mesh at 300 K, with the branches numbered by frequency and the means weighted by heat capacity:

| Branch | Mean THz | Heat capacity (kJ/(m³ K)) | Mean speed (km/s) | Mean width (THz) | Particle conductivity (mW/(m K)) |
| --- | --- | --- | --- | --- | --- |
| 1 | 0.41 | 9.5 | 0.790 | overdamped | 1.7 |
| 2 | 0.48 | 9.5 | 0.708 | 0.3334 | 1.5 |
| 3 | 0.53 | 9.5 | 0.790 | 0.2568 | 3.1 |
| 4 | 0.57 | 9.5 | 0.608 | 0.3077 | 1.3 |
| 5 | 0.64 | 9.5 | 0.615 | 0.2281 | 3.2 |
| 6 | 0.68 | 9.5 | 0.475 | 0.2291 | 0.8 |
| 7 | 0.72 | 9.5 | 0.371 | 0.2194 | 0.5 |
| 8 | 0.75 | 9.5 | 0.341 | 0.2342 | 0.3 |
| 9 | 0.77 | 9.5 | 0.320 | 0.2280 | 0.4 |
| 10 | 0.80 | 9.5 | 0.278 | 0.2201 | 0.2 |
| 11 | 0.82 | 9.5 | 0.262 | 0.2175 | 0.3 |
| 12 | 0.84 | 9.5 | 0.225 | 0.2364 | 0.1 |
| 13 | 0.86 | 9.5 | 0.201 | 0.2504 | 0.1 |
| 14 | 0.89 | 9.5 | 0.194 | 0.2488 | 0.1 |
| 15 | 0.90 | 9.5 | 0.228 | 0.2609 | 0.1 |
| 16 | 0.92 | 9.5 | 0.212 | 0.2611 | 0.1 |
| 17 | 0.94 | 9.5 | 0.227 | 0.2472 | 0.2 |
| 18 | 0.96 | 9.5 | 0.249 | 0.2555 | 0.2 |
| 19 | 0.98 | 9.5 | 0.201 | 0.2458 | 0.1 |
| 20 | 1.00 | 9.5 | 0.181 | 0.2716 | 0.1 |
| 21 | 1.01 | 9.5 | 0.211 | 0.2804 | 0.1 |
| 22 | 1.03 | 9.5 | 0.209 | 0.3065 | 0.1 |
| 23 | 1.04 | 9.5 | 0.221 | 0.2893 | 0.1 |
| 24 | 1.06 | 9.5 | 0.241 | 0.2771 | 0.2 |
| 25 | 1.08 | 9.5 | 0.262 | 0.2853 | 0.2 |
| 26 | 1.10 | 9.5 | 0.276 | 0.2982 | 0.2 |
| 27 | 1.12 | 9.5 | 0.272 | 0.2879 | 0.2 |
| 28 | 1.14 | 9.5 | 0.229 | 0.2909 | 0.1 |
| 29 | 1.16 | 9.5 | 0.239 | 0.2753 | 0.2 |
| 30 | 1.18 | 9.5 | 0.231 | 0.3086 | 0.1 |
| 31 | 1.20 | 9.5 | 0.246 | 0.2861 | 0.2 |
| 32 | 1.22 | 9.5 | 0.222 | 0.3033 | 0.1 |
| 33 | 1.24 | 9.5 | 0.194 | 0.2963 | 0.1 |
| 34 | 1.26 | 9.5 | 0.199 | 0.3027 | 0.1 |
| 35 | 1.28 | 9.5 | 0.199 | 0.3173 | 0.1 |
| 36 | 1.29 | 9.5 | 0.206 | 0.3147 | 0.1 |
| 37 | 1.31 | 9.5 | 0.237 | 0.3121 | 0.1 |
| 38 | 1.33 | 9.5 | 0.241 | 0.3331 | 0.1 |
| 39 | 1.35 | 9.5 | 0.262 | 0.3264 | 0.1 |
| 40 | 1.37 | 9.5 | 0.203 | 0.3348 | 0.1 |
| 41 | 1.39 | 9.5 | 0.234 | 0.3344 | 0.1 |
| 42 | 1.41 | 9.5 | 0.215 | 0.3204 | 0.1 |
| 43 | 1.43 | 9.5 | 0.289 | 0.3466 | 0.1 |
| 44 | 1.46 | 9.5 | 0.281 | 0.3512 | 0.1 |
| 45 | 1.49 | 9.5 | 0.283 | 0.3544 | 0.2 |
| 46 | 1.51 | 9.5 | 0.271 | 0.3455 | 0.2 |
| 47 | 1.53 | 9.5 | 0.255 | 0.3745 | 0.2 |
| 48 | 1.56 | 9.5 | 0.227 | 0.3854 | 0.1 |
| 49 | 1.59 | 9.5 | 0.270 | 0.3311 | 0.2 |
| 50 | 1.62 | 9.5 | 0.271 | 0.3289 | 0.2 |
| 51 | 1.65 | 9.5 | 0.294 | 0.3094 | 0.2 |
| 52 | 1.67 | 9.5 | 0.265 | 0.3022 | 0.1 |
| 53 | 1.69 | 9.5 | 0.217 | 0.2946 | 0.1 |
| 54 | 1.71 | 9.5 | 0.256 | 0.2835 | 0.2 |
| 55 | 1.74 | 9.5 | 0.305 | 0.2827 | 0.3 |
| 56 | 1.76 | 9.5 | 0.313 | 0.2789 | 0.3 |
| 57 | 1.78 | 9.5 | 0.224 | 0.2798 | 0.1 |
| 58 | 1.80 | 9.5 | 0.212 | 0.2776 | 0.1 |
| 59 | 1.82 | 9.5 | 0.245 | 0.2733 | 0.1 |
| 60 | 1.84 | 9.5 | 0.250 | 0.2790 | 0.1 |
| 61 | 1.87 | 9.5 | 0.255 | 0.3063 | 0.2 |
| 62 | 1.89 | 9.5 | 0.299 | 0.3044 | 0.2 |
| 63 | 1.92 | 9.5 | 0.296 | 0.3211 | 0.2 |
| 64 | 1.94 | 9.5 | 0.263 | 0.3253 | 0.1 |
| 65 | 1.96 | 9.5 | 0.225 | 0.3313 | 0.1 |
| 66 | 1.98 | 9.5 | 0.194 | 0.3412 | 0.1 |
| 67 | 2.00 | 9.5 | 0.237 | 0.3556 | 0.1 |
| 68 | 2.03 | 9.5 | 0.200 | 0.3763 | 0.1 |
| 69 | 2.05 | 9.5 | 0.210 | 0.3870 | 0.1 |
| 70 | 2.08 | 9.5 | 0.235 | 0.3864 | 0.1 |
| 71 | 2.12 | 9.5 | 0.287 | 0.3700 | 0.2 |
| 72 | 2.15 | 9.4 | 0.369 | 0.3415 | 0.5 |
| 73 | 2.20 | 9.4 | 0.364 | 0.3209 | 0.4 |
| 74 | 2.24 | 9.4 | 0.313 | 0.3256 | 0.3 |
| 75 | 2.28 | 9.4 | 0.422 | 0.3161 | 0.5 |
| 76 | 2.30 | 9.4 | 0.375 | 0.3411 | 0.4 |
| 77 | 2.32 | 9.4 | 0.318 | 0.3521 | 0.2 |
| 78 | 2.34 | 9.4 | 0.262 | 0.3593 | 0.2 |
| 79 | 2.36 | 9.4 | 0.339 | 0.3631 | 0.3 |
| 80 | 2.41 | 9.4 | 0.314 | 0.3567 | 0.3 |
| 81 | 2.44 | 9.4 | 0.451 | 0.3661 | 0.5 |
| 82 | 2.47 | 9.4 | 0.534 | 0.3818 | 0.7 |
| 83 | 2.51 | 9.4 | 0.479 | 0.3700 | 0.6 |
| 84 | 2.58 | 9.4 | 0.838 | 0.3404 | 1.8 |
| 85 | 2.65 | 9.4 | 0.727 | 0.3162 | 1.5 |
| 86 | 2.73 | 9.4 | 0.922 | 0.3622 | 1.7 |
| 87 | 2.89 | 9.4 | 0.373 | 0.2506 | 0.4 |
| 88 | 3.01 | 9.4 | 0.767 | 0.3046 | 1.3 |
| 89 | 3.15 | 9.3 | 0.670 | 0.2323 | 1.4 |
| 90 | 3.22 | 9.3 | 0.464 | 0.2309 | 0.6 |
| 91 | 3.26 | 9.3 | 0.430 | 0.2238 | 0.7 |
| 92 | 3.30 | 9.3 | 0.421 | 0.2040 | 0.6 |
| 93 | 3.36 | 9.3 | 0.421 | 0.2056 | 0.6 |
| 94 | 3.39 | 9.3 | 0.362 | 0.2003 | 0.4 |
| 95 | 3.47 | 9.3 | 0.454 | 0.2211 | 0.6 |
| 96 | 3.53 | 9.3 | 0.404 | 0.2431 | 0.5 |
| 97 | 3.59 | 9.3 | 0.480 | 0.2400 | 0.9 |
| 98 | 3.68 | 9.3 | 0.597 | 0.2130 | 1.5 |
| 99 | 3.77 | 9.3 | 0.575 | 0.2838 | 1.1 |
| 100 | 3.88 | 9.2 | 0.598 | 0.2460 | 1.1 |
| 101 | 3.99 | 9.2 | 0.800 | 0.2519 | 2.0 |
| 102 | 4.09 | 9.2 | 0.932 | 0.2311 | 2.6 |
| 103 | 4.27 | 9.2 | 1.204 | 0.2348 | 4.0 |
| 104 | 4.38 | 9.2 | 1.002 | 0.2862 | 2.4 |
| 105 | 4.46 | 9.1 | 1.015 | 0.2637 | 2.3 |
| 106 | 4.58 | 9.1 | 0.905 | 0.2638 | 1.9 |
| 107 | 4.71 | 9.1 | 0.446 | 0.2767 | 0.6 |
| 108 | 4.76 | 9.1 | 0.581 | 0.2483 | 1.4 |
| 109 | 4.82 | 9.1 | 0.610 | 0.3094 | 1.1 |
| 110 | 4.90 | 9.1 | 0.673 | 0.3219 | 1.7 |
| 111 | 4.94 | 9.1 | 0.506 | 0.3084 | 0.9 |
| 112 | 5.06 | 9.0 | 0.921 | 0.2536 | 2.6 |
| 113 | 5.12 | 9.0 | 0.780 | 0.2450 | 1.7 |
| 114 | 5.22 | 9.0 | 0.853 | 0.2086 | 2.4 |
| 115 | 5.29 | 9.0 | 0.502 | 0.2365 | 0.7 |
| 116 | 5.37 | 9.0 | 0.749 | 0.2097 | 1.6 |
| 117 | 5.48 | 9.0 | 0.676 | 0.3236 | 0.9 |
| 118 | 5.59 | 8.9 | 0.617 | 0.4299 | 0.6 |
| 119 | 5.89 | 8.9 | 0.519 | 0.5179 | 0.3 |
| 120 | 6.49 | 8.7 | 0.205 | 0.1666 | 0.2 |

The heat capacity comes to 1.13 MJ/(m³ K), and the last column to 0.0753 W/(m K). The mean mode moves at 0.40 km/s. Weighted by the particle conductivity, the median speed is 1.13 km/s, the median lifetime 0.69 ps and the median mean free path 0.77 nm.

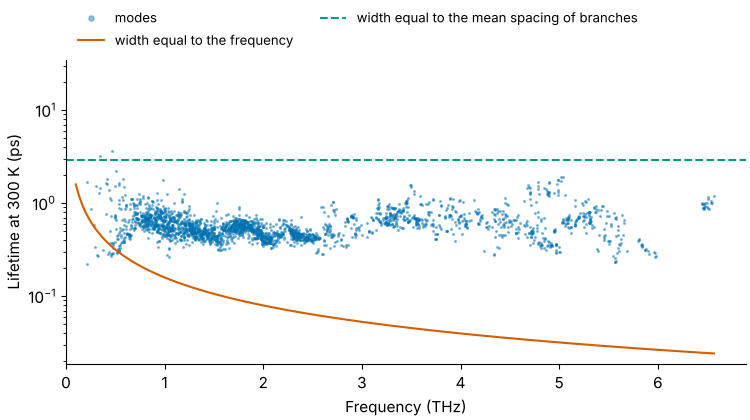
The lifetimes at 300 K of 2,500 modes of ordering F2-1, picked at random from the mesh's distinct wave vectors. Modes below the dashed line overlap their neighbours, as do some above it where branches crowd. Below the solid line a mode would hardly oscillate, and 14 of those drawn lie there.

#### The conductivity

Conductivities are in W/(m K). x, y and z are the Cartesian axes in which the conventional cell's unit vectors are a = (1.000, −0.001, −0.001), b = (0.001, 1.000, 0.000), c = (0.001, 0.344, 0.939).

| T (K) | xx | yy | zz | yz | xz | xy | Mean as particles | Mean between branches | Mean in total | Width ÷ frequency, capped at 100%, mean by heat capacity |
| --- | --- | --- | --- | --- | --- | --- | --- | --- | --- | --- |
| 50 | 0.407 | 0.428 | 0.397 | 0.045 | 0.002 | −0.003 | 0.237 | 0.173 | 0.410 | 3.6% |
| 100 | 0.385 | 0.437 | 0.401 | 0.052 | 0.002 | −0.002 | 0.184 | 0.224 | 0.408 | 6.6% |
| 150 | 0.347 | 0.404 | 0.370 | 0.049 | 0.001 | −0.001 | 0.139 | 0.235 | 0.374 | 9.7% |
| 200 | 0.319 | 0.376 | 0.344 | 0.045 | 0.001 | −0.001 | 0.109 | 0.237 | 0.346 | 12.7% |
| 300 | 0.284 | 0.335 | 0.307 | 0.039 | 0.001 | −0.001 | 0.075 | 0.233 | 0.309 | 18.8% |
| 400 | 0.262 | 0.307 | 0.283 | 0.034 | 0.001 | −0.001 | 0.057 | 0.227 | 0.284 | 24.6% |
| 500 | 0.246 | 0.287 | 0.265 | 0.030 | 0.001 | −0.001 | 0.046 | 0.220 | 0.266 | 30.4% |
| 600 | 0.233 | 0.270 | 0.251 | 0.027 | 0.001 | 0.000 | 0.039 | 0.213 | 0.252 | 36.0% |
| 750 | 0.218 | 0.250 | 0.234 | 0.023 | 0.001 | 0.000 | 0.031 | 0.203 | 0.234 | 44.3% |
| 900 | 0.206 | 0.234 | 0.220 | 0.020 | 0.000 | 0.000 | 0.026 | 0.194 | 0.220 | 52.2% |

At 300 K the principal values are 0.280, 0.284 and 0.362, and the terms between branches give 76% of the mean. From 300 to 600 K the mean goes as T to the power −0.30, where particles with a classical heat capacity would give −1. The value at 50 K hangs on few modes, and is the least sure.

With the heat capacity C, the mean conductivity gives the diffusivity κ/C, which sets how fast a change of temperature spreads, and the effusivity √(κC), which sets how much heat a surface takes up.

| T (K) | κ (W/(m K)) | C (MJ/(m³ K)) | Diffusivity (mm²/s) | Effusivity (W √s/(m² K)) |
| --- | --- | --- | --- | --- |
| 100 | 0.408 | 1.01 | 0.404 | 640 |
| 300 | 0.309 | 1.13 | 0.274 | 590 |
| 600 | 0.252 | 1.14 | 0.221 | 540 |

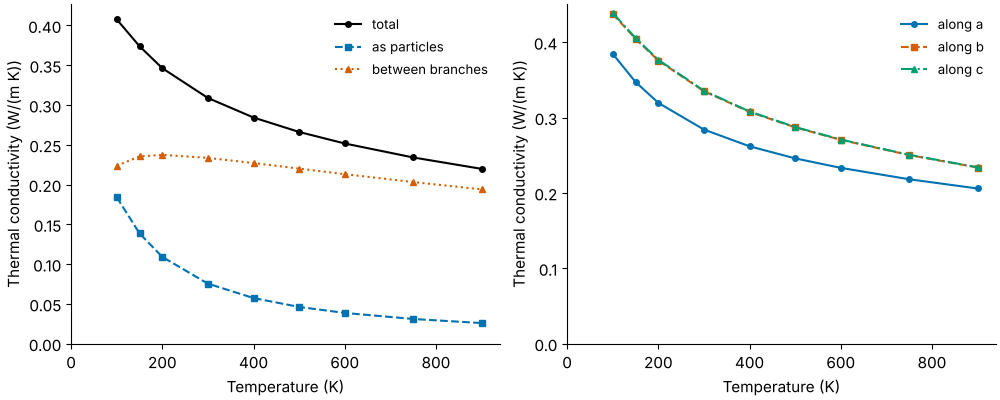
The lattice's thermal conductivity of ordering F2-1, from the first run (on a mesh, with Lorentzian lines), as the mean over directions with its two parts (left), and in total along the conventional cell's axes (right).

#### Which phonons carry it

| Frequency (THz) | Particle conductivity at 300 K (mW/(m K)) |
| --- | --- |
| 0.00 to 0.33 | 1.7 |
| 0.33 to 0.66 | 9.1 |
| 0.66 to 0.99 | 3.5 |
| 0.99 to 1.32 | 2.3 |
| 1.32 to 1.65 | 1.8 |
| 1.65 to 1.98 | 2.7 |
| 1.98 to 2.31 | 2.6 |
| 2.31 to 2.64 | 5.8 |
| 2.64 to 2.97 | 2.6 |
| 2.97 to 3.30 | 4.1 |
| 3.30 to 3.63 | 3.3 |
| 3.63 to 3.96 | 3.7 |
| 3.96 to 4.29 | 6.4 |
| 4.29 to 4.62 | 8.8 |
| 4.62 to 4.95 | 5.4 |
| 4.95 to 5.28 | 7.7 |
| 5.28 to 5.61 | 3.1 |
| 5.61 to 5.94 | 0.4 |
| 5.94 to 6.27 | 0.0 |
| 6.27 to 6.60 | 0.2 |

| Mean free path up to (nm) | Share of the particle conductivity |
| --- | --- |
| 0.060 | 0.2% |
| 0.12 | 2.2% |
| 0.24 | 10.8% |
| 0.48 | 28.4% |
| 0.96 | 61.7% |
| 1.9 | 90.8% |
| 3.9 | 96.0% |
| 7.7 | 98.5% |

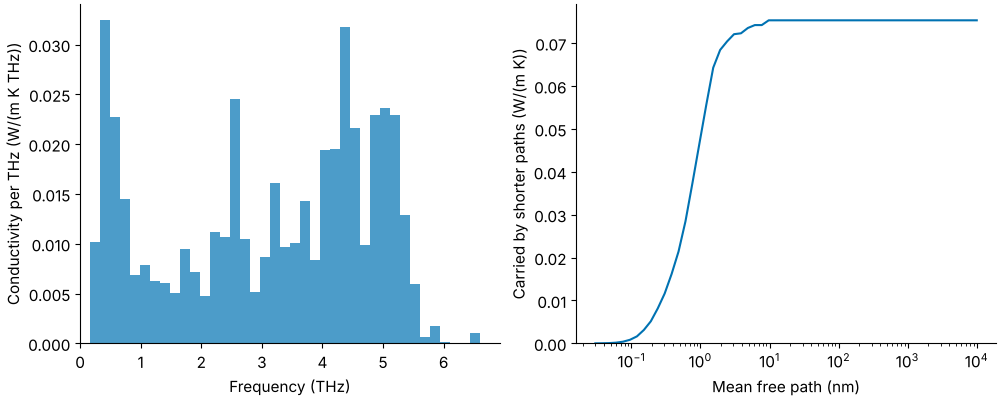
Which phonons of ordering F2-1 carry the particle part of the conductivity at 300 K, by frequency (left) and accumulated over mean free path (right). Half of it comes from under 3.4 THz, and half from paths shorter than 0.77 nm.

Walls a distance L apart add a rate of about v/L to each mode. This is the mean conductivity with them, taking the terms between branches as unchanged, beside that of an isotopically pure crystal.

| T (K) | Large crystal | L = 10 nm | L = 30 nm | L = 100 nm | L = 1,000 nm | No isotopes |
| --- | --- | --- | --- | --- | --- | --- |
| 100 | 0.408 | 0.369 | 0.391 | 0.402 | 0.407 | 0.410 |
| 300 | 0.309 | 0.302 | 0.306 | 0.308 | 0.309 | 0.309 |
| 600 | 0.252 | 0.250 | 0.251 | 0.251 | 0.252 | 0.252 |

#### Convergence

At 300 K, as means over directions in W/(m K):

| Run | Wave vectors | Range of the constants (Å) | As particles | Between branches | Total |
| --- | --- | --- | --- | --- | --- |
| Main | 112 | 7.05 | 0.075 | 0.233 | 0.309 |
| Coarser mesh | 45 | 7.05 | 0.077 | 0.229 | 0.306 |
| Coarser mesh and shorter range | 45 | 5.79 | 0.080 | 0.228 | 0.308 |

The bar below also uses the test against r²SCAN+rVV10 that was made for the thermal expansion, in which the potential's harmonic forces were 0.96 times DFT's, and its anharmonic ones 0.99 times.

The runs' differences give an error bar on the mean at 300 K. Where the finer mesh gives more, what a mesh misses is taken to go as its spacing. The particle part goes as the harmonic constants to the power 3.5, over the square of the cubic ones, and the coherence roughly as the root of the harmonic ones. Scaling each set to match DFT's forces gives the last two rows.

| Source | Arithmetic | Change (W/(m K)) |
| --- | --- | --- |
| Mesh, carried on to an endless one | (0.309 − 0.306)/(∛(112/45) − 1) | 0.008 |
| Range of the constants | 0.308 − 0.306 | 0.002 |
| The potential against DFT, in the particle part | 0.075 × (0.99²/0.96^3.5 − 1) | 0.010 |
| The potential against DFT, in the coherence | 0.233 × (1/√0.96 − 1) | 0.005 |

The root of the sum of their squares is 0.014 W/(m K).

A finite mesh misses the longest sound waves, and relaxation times treat collisions that keep the crystal momentum as if they resisted the flow. Both tend to make the value too low, and leaving out four-phonon scattering and defects makes it too high.

### Ordering F2-6

The structure (40 atoms in the primitive cell) is at rest in the potential, and its harmonic constants come from a supercell of 1280 atoms.

#### How anharmonic it is

Six supercells were drawn at each temperature from the harmonic phonons' own distribution of displacements, with zero-point motion and without modes under 0.3 THz. The measure is the rms of the force that the harmonic constants miss, over the rms of the whole force. The test's supercell is smaller than the phonons', and has harmonic constants of its own. Perturbation theory is taken here to be rough where that passes 0.4.

| T (K) | All atoms | Mn | Br | Sr | Cs | Hg | Pb |
| --- | --- | --- | --- | --- | --- | --- | --- |
| 100 | 0.268 | 0.263 | 0.258 | 0.183 | 0.395 | 0.345 | 0.226 |
| 300 | 0.512 | 0.488 | 0.497 | 0.342 | 0.660 | 0.628 | 0.379 |
| 600 | 0.719 | 0.495 | 0.706 | 0.414 | 0.837 | 0.662 | 0.556 |

#### Third-order force constants

Each atom of the primitive cell was moved by ±0.03 Å along each axis, together with each atom within 6.94 Å of it, in a supercell of 80 atoms. That took 59,400 supercells. From the force F on a third atom, Φ = −[F(+,+) − F(+,−) − F(−,+) + F(−,−)]/(4h²), where h is the step. The constants were kept for the 38,212 ordered sets of three atoms, the first in the primitive cell, that all lie within that range of one another. They should not depend on the order of the three, and averaging over the orders changed them by 2.86%. They should also sum to zero over any one atom, since moving the whole crystal costs nothing. The cut-off breaks that rule slightly, and restoring it changed them by 2.19%.

#### Widths

A mode decays into two others, or merges with one, at a rate given by the golden rule, and its width is that rate over 2π. The sum runs over a mesh of 112 wave vectors, of which 58 are distinct, with tetrahedra for the conservation of energy. Natural isotopes add a width that doesn't depend on temperature. Widths here are full widths in THz, and a lifetime is τ = 1/(2π × width). These are the optical modes at Γ. The rule fails for a mode that is wider than its frequency, and overstates the isotopes' width in a flat branch. No separate long-range electric term is added to the phonons, so the splitting of longitudinal from transverse optical modes is missing at Γ and rough near it.

| Mode | THz | Width at 100 K | 300 K | 600 K | From isotopes | Lifetime at 300 K (ps) |
| --- | --- | --- | --- | --- | --- | --- |
| 4 | 0.33 | 0.0691 | 0.2121 | overdamped | 0.0000 | 0.750 |
| 5 | 0.46 | 0.0873 | 0.2671 | overdamped | 0.0000 | 0.596 |
| 6 | 0.49 | 0.1220 | 0.3727 | overdamped | 0.0000 | 0.427 |
| 7 | 0.55 | 0.1577 | 0.4808 | overdamped | 0.0000 | 0.331 |
| 8 | 0.58 | 0.1874 | 0.5714 | overdamped | 0.0000 | 0.279 |
| 9 | 0.63 | 0.0916 | 0.2795 | 0.5600 | 0.0000 | 0.569 |
| 10 | 0.65 | 0.0811 | 0.2475 | 0.4959 | 0.0000 | 0.643 |
| 11 | 0.68 | 0.1134 | 0.3471 | overdamped | 0.0000 | 0.458 |
| 12 | 0.71 | 0.0749 | 0.2296 | 0.4601 | 0.0000 | 0.693 |
| 13 | 0.75 | 0.0975 | 0.2962 | 0.5932 | 0.0000 | 0.537 |
| 14 | 0.78 | 0.1086 | 0.3307 | 0.6625 | 0.0000 | 0.481 |
| 15 | 0.82 | 0.1384 | 0.4213 | overdamped | 0.0000 | 0.378 |
| 16 | 0.88 | 0.0877 | 0.2673 | 0.5355 | 0.0000 | 0.595 |
| 17 | 0.90 | 0.1069 | 0.3266 | 0.6543 | 0.0000 | 0.487 |
| 18 | 0.94 | 0.0919 | 0.2804 | 0.5618 | 0.0000 | 0.567 |
| 19 | 0.98 | 0.1179 | 0.3595 | 0.7201 | 0.0000 | 0.443 |
| 20 | 1.01 | 0.0935 | 0.2848 | 0.5704 | 0.0000 | 0.559 |
| 21 | 1.03 | 0.0858 | 0.2647 | 0.5310 | 0.0001 | 0.601 |
| 22 | 1.06 | 0.0545 | 0.1674 | 0.3356 | 0.0000 | 0.951 |
| 23 | 1.08 | 0.0880 | 0.2693 | 0.5398 | 0.0000 | 0.591 |
| 24 | 1.09 | 0.1288 | 0.3922 | 0.7856 | 0.0001 | 0.406 |
| 25 | 1.10 | 0.0719 | 0.2195 | 0.4399 | 0.0000 | 0.725 |
| 26 | 1.10 | 0.0587 | 0.1802 | 0.3612 | 0.0000 | 0.883 |
| 27 | 1.12 | 0.0716 | 0.2179 | 0.4364 | 0.0001 | 0.730 |
| 28 | 1.15 | 0.0798 | 0.2428 | 0.4864 | 0.0002 | 0.655 |
| 29 | 1.17 | 0.0801 | 0.2443 | 0.4894 | 0.0001 | 0.651 |
| 30 | 1.20 | 0.1091 | 0.3318 | 0.6645 | 0.0001 | 0.480 |
| 31 | 1.25 | 0.1259 | 0.3810 | 0.7626 | 0.0002 | 0.418 |
| 32 | 1.25 | 0.0742 | 0.2257 | 0.4519 | 0.0001 | 0.705 |
| 33 | 1.27 | 0.1022 | 0.3089 | 0.6184 | 0.0001 | 0.515 |
| 34 | 1.28 | 0.0791 | 0.2403 | 0.4811 | 0.0002 | 0.662 |
| 35 | 1.29 | 0.0871 | 0.2645 | 0.5296 | 0.0001 | 0.602 |
| 36 | 1.33 | 0.0736 | 0.2239 | 0.4486 | 0.0001 | 0.710 |
| 37 | 1.37 | 0.1570 | 0.4723 | 0.9449 | 0.0003 | 0.337 |
| 38 | 1.39 | 0.1918 | 0.5777 | 1.1559 | 0.0003 | 0.275 |
| 39 | 1.42 | 0.1474 | 0.4481 | 0.8974 | 0.0002 | 0.355 |
| 40 | 1.45 | 0.1599 | 0.4812 | 0.9626 | 0.0004 | 0.331 |
| 41 | 1.46 | 0.1715 | 0.5161 | 1.0327 | 0.0005 | 0.308 |
| 42 | 1.47 | 0.1488 | 0.4499 | 0.9006 | 0.0002 | 0.354 |
| 43 | 1.51 | 0.1161 | 0.3526 | 0.7060 | 0.0002 | 0.451 |
| 44 | 1.52 | 0.1486 | 0.4479 | 0.8963 | 0.0003 | 0.355 |
| 45 | 1.54 | 0.1522 | 0.4614 | 0.9238 | 0.0002 | 0.345 |
| 46 | 1.55 | 0.1077 | 0.3263 | 0.6533 | 0.0001 | 0.488 |
| 47 | 1.58 | 0.1476 | 0.4448 | 0.8900 | 0.0003 | 0.358 |
| 48 | 1.59 | 0.1108 | 0.3346 | 0.6696 | 0.0004 | 0.475 |
| 49 | 1.63 | 0.1184 | 0.3596 | 0.7201 | 0.0003 | 0.442 |
| 50 | 1.64 | 0.1364 | 0.4116 | 0.8237 | 0.0005 | 0.386 |
| 51 | 1.66 | 0.1477 | 0.4448 | 0.8900 | 0.0005 | 0.357 |
| 52 | 1.67 | 0.1344 | 0.4077 | 0.8163 | 0.0004 | 0.390 |
| 53 | 1.69 | 0.1385 | 0.4197 | 0.8404 | 0.0003 | 0.379 |
| 54 | 1.71 | 0.1172 | 0.3530 | 0.7063 | 0.0003 | 0.451 |
| 55 | 1.76 | 0.1311 | 0.4019 | 0.8057 | 0.0005 | 0.396 |
| 56 | 1.79 | 0.1192 | 0.3672 | 0.7365 | 0.0004 | 0.433 |
| 57 | 1.84 | 0.1241 | 0.3790 | 0.7595 | 0.0007 | 0.419 |
| 58 | 1.88 | 0.0883 | 0.2677 | 0.5359 | 0.0005 | 0.594 |
| 59 | 1.90 | 0.0937 | 0.2850 | 0.5710 | 0.0003 | 0.558 |
| 60 | 1.91 | 0.1100 | 0.3311 | 0.6626 | 0.0004 | 0.480 |
| 61 | 1.93 | 0.0889 | 0.2706 | 0.5420 | 0.0002 | 0.588 |
| 62 | 1.97 | 0.1037 | 0.3116 | 0.6234 | 0.0008 | 0.509 |
| 63 | 1.98 | 0.0885 | 0.2680 | 0.5366 | 0.0004 | 0.593 |
| 64 | 2.01 | 0.1127 | 0.3430 | 0.6870 | 0.0003 | 0.464 |
| 65 | 2.02 | 0.0955 | 0.2873 | 0.5747 | 0.0004 | 0.553 |
| 66 | 2.04 | 0.1128 | 0.3389 | 0.6780 | 0.0004 | 0.469 |
| 67 | 2.06 | 0.1097 | 0.3312 | 0.6630 | 0.0002 | 0.480 |
| 68 | 2.08 | 0.1169 | 0.3498 | 0.6995 | 0.0009 | 0.454 |
| 69 | 2.09 | 0.0962 | 0.2892 | 0.5786 | 0.0006 | 0.549 |
| 70 | 2.12 | 0.1025 | 0.3098 | 0.6202 | 0.0006 | 0.513 |
| 71 | 2.16 | 0.1048 | 0.3175 | 0.6357 | 0.0004 | 0.501 |
| 72 | 2.20 | 0.1187 | 0.3578 | 0.7160 | 0.0005 | 0.444 |
| 73 | 2.22 | 0.1104 | 0.3330 | 0.6665 | 0.0005 | 0.477 |
| 74 | 2.25 | 0.0990 | 0.2980 | 0.5963 | 0.0007 | 0.533 |
| 75 | 2.28 | 0.1205 | 0.3600 | 0.7197 | 0.0013 | 0.440 |
| 76 | 2.28 | 0.1198 | 0.3573 | 0.7141 | 0.0009 | 0.444 |
| 77 | 2.31 | 0.1232 | 0.3680 | 0.7357 | 0.0008 | 0.432 |
| 78 | 2.34 | 0.1249 | 0.3766 | 0.7536 | 0.0003 | 0.422 |
| 79 | 2.37 | 0.1246 | 0.3708 | 0.7411 | 0.0010 | 0.428 |
| 80 | 2.40 | 0.1203 | 0.3591 | 0.7180 | 0.0014 | 0.441 |
| 81 | 2.40 | 0.1455 | 0.4434 | 0.8885 | 0.0007 | 0.358 |
| 82 | 2.45 | 0.1349 | 0.4068 | 0.8142 | 0.0003 | 0.391 |
| 83 | 2.53 | 0.0997 | 0.3047 | 0.6107 | 0.0010 | 0.521 |
| 84 | 2.55 | 0.1463 | 0.4463 | 0.8943 | 0.0004 | 0.356 |
| 85 | 2.56 | 0.1016 | 0.3064 | 0.6132 | 0.0009 | 0.518 |
| 86 | 2.61 | 0.1409 | 0.4254 | 0.8514 | 0.0003 | 0.374 |
| 87 | 2.70 | 0.0984 | 0.2952 | 0.5905 | 0.0013 | 0.537 |
| 88 | 2.80 | 0.1263 | 0.3808 | 0.7621 | 0.0001 | 0.418 |
| 89 | 2.85 | 0.1172 | 0.3488 | 0.6972 | 0.0002 | 0.456 |
| 90 | 3.06 | 0.0806 | 0.2479 | 0.4972 | 0.0000 | 0.642 |
| 91 | 3.14 | 0.0853 | 0.2646 | 0.5312 | 0.0003 | 0.601 |
| 92 | 3.17 | 0.0743 | 0.2233 | 0.4468 | 0.0019 | 0.707 |
| 93 | 3.30 | 0.0739 | 0.2206 | 0.4410 | 0.0014 | 0.717 |
| 94 | 3.34 | 0.0836 | 0.2496 | 0.4991 | 0.0019 | 0.633 |
| 95 | 3.61 | 0.1175 | 0.3511 | 0.7021 | 0.0007 | 0.452 |
| 96 | 3.64 | 0.1495 | 0.4428 | 0.8848 | 0.0000 | 0.359 |
| 97 | 3.67 | 0.1125 | 0.3370 | 0.6741 | 0.0076 | 0.462 |
| 98 | 3.73 | 0.1290 | 0.3832 | 0.7658 | 0.0038 | 0.411 |
| 99 | 3.74 | 0.1308 | 0.3914 | 0.7828 | 0.0039 | 0.403 |
| 100 | 3.77 | 0.1421 | 0.4227 | 0.8449 | 0.0017 | 0.375 |
| 101 | 3.98 | 0.0569 | 0.1720 | 0.3444 | 0.0009 | 0.921 |
| 102 | 4.03 | 0.2327 | 0.6841 | 1.3659 | 0.0013 | 0.232 |
| 103 | 4.20 | 0.0729 | 0.2141 | 0.4273 | 0.0007 | 0.741 |
| 104 | 4.23 | 0.1107 | 0.3289 | 0.6575 | 0.0009 | 0.483 |
| 105 | 4.43 | 0.3465 | 1.0437 | 2.0887 | 0.0001 | 0.152 |
| 106 | 4.43 | 0.1441 | 0.4305 | 0.8608 | 0.0001 | 0.370 |
| 107 | 4.50 | 0.2067 | 0.6054 | 1.2081 | 0.0007 | 0.263 |
| 108 | 4.61 | 0.1054 | 0.3067 | 0.6117 | 0.0008 | 0.518 |
| 109 | 4.65 | 0.1021 | 0.2937 | 0.5849 | 0.0015 | 0.539 |
| 110 | 4.81 | 0.0985 | 0.2859 | 0.5700 | 0.0010 | 0.555 |
| 111 | 4.98 | 0.3237 | 0.9336 | 1.8601 | 0.0024 | 0.170 |
| 112 | 5.02 | 0.1007 | 0.2822 | 0.5606 | 0.0020 | 0.560 |
| 113 | 5.12 | 0.1016 | 0.2963 | 0.5910 | 0.0011 | 0.535 |
| 114 | 5.18 | 0.0802 | 0.2347 | 0.4683 | 0.0033 | 0.669 |
| 115 | 5.22 | 0.2029 | 0.5939 | 1.1851 | 0.0011 | 0.267 |
| 116 | 5.28 | 0.1325 | 0.3681 | 0.7305 | 0.0013 | 0.431 |
| 117 | 5.35 | 0.1039 | 0.2885 | 0.5724 | 0.0036 | 0.545 |
| 118 | 5.54 | 0.0610 | 0.1703 | 0.3382 | 0.0018 | 0.924 |
| 119 | 5.83 | 0.1255 | 0.3455 | 0.6848 | 0.0003 | 0.460 |
| 120 | 5.95 | 0.1977 | 0.5407 | 1.0711 | 0.0005 | 0.294 |

Over the whole mesh at 300 K, with the branches numbered by frequency and the means weighted by heat capacity:

| Branch | Mean THz | Heat capacity (kJ/(m³ K)) | Mean speed (km/s) | Mean width (THz) | Particle conductivity (mW/(m K)) |
| --- | --- | --- | --- | --- | --- |
| 1 | 0.31 | 9.3 | 0.877 | 0.2561 | 4.4 |
| 2 | 0.40 | 9.5 | 0.643 | 0.2605 | 3.0 |
| 3 | 0.47 | 9.5 | 0.446 | 0.2566 | 0.6 |
| 4 | 0.51 | 9.6 | 0.404 | 0.2579 | 0.7 |
| 5 | 0.57 | 9.6 | 0.363 | 0.2422 | 0.4 |
| 6 | 0.60 | 9.6 | 0.374 | 0.2475 | 0.4 |
| 7 | 0.64 | 9.6 | 0.342 | 0.2678 | 0.3 |
| 8 | 0.68 | 9.6 | 0.317 | 0.2711 | 0.2 |
| 9 | 0.71 | 9.6 | 0.329 | 0.2778 | 0.3 |
| 10 | 0.74 | 9.6 | 0.324 | 0.2984 | 0.2 |
| 11 | 0.77 | 9.6 | 0.336 | 0.2883 | 0.3 |
| 12 | 0.80 | 9.6 | 0.322 | 0.3106 | 0.3 |
| 13 | 0.83 | 9.6 | 0.258 | 0.3249 | 0.1 |
| 14 | 0.85 | 9.6 | 0.272 | 0.3150 | 0.1 |
| 15 | 0.88 | 9.5 | 0.246 | 0.3395 | 0.1 |
| 16 | 0.91 | 9.5 | 0.236 | 0.3345 | 0.1 |
| 17 | 0.93 | 9.5 | 0.212 | 0.3125 | 0.1 |
| 18 | 0.95 | 9.5 | 0.211 | 0.3268 | 0.1 |
| 19 | 0.97 | 9.5 | 0.208 | 0.3193 | 0.1 |
| 20 | 0.99 | 9.5 | 0.205 | 0.3086 | 0.1 |
| 21 | 1.02 | 9.5 | 0.246 | 0.2990 | 0.1 |
| 22 | 1.04 | 9.5 | 0.200 | 0.3010 | 0.1 |
| 23 | 1.06 | 9.5 | 0.241 | 0.3043 | 0.1 |
| 24 | 1.09 | 9.5 | 0.229 | 0.3097 | 0.1 |
| 25 | 1.11 | 9.5 | 0.206 | 0.3067 | 0.1 |
| 26 | 1.13 | 9.5 | 0.221 | 0.3112 | 0.1 |
| 27 | 1.15 | 9.5 | 0.214 | 0.3068 | 0.1 |
| 28 | 1.17 | 9.5 | 0.259 | 0.3099 | 0.1 |
| 29 | 1.20 | 9.5 | 0.224 | 0.3166 | 0.1 |
| 30 | 1.22 | 9.5 | 0.235 | 0.3134 | 0.1 |
| 31 | 1.24 | 9.5 | 0.231 | 0.3210 | 0.1 |
| 32 | 1.26 | 9.5 | 0.243 | 0.3345 | 0.1 |
| 33 | 1.28 | 9.5 | 0.256 | 0.3491 | 0.1 |
| 34 | 1.30 | 9.5 | 0.255 | 0.3606 | 0.1 |
| 35 | 1.32 | 9.5 | 0.233 | 0.3544 | 0.1 |
| 36 | 1.35 | 9.5 | 0.229 | 0.3795 | 0.1 |
| 37 | 1.37 | 9.5 | 0.230 | 0.3853 | 0.1 |
| 38 | 1.39 | 9.5 | 0.238 | 0.3986 | 0.1 |
| 39 | 1.41 | 9.5 | 0.267 | 0.4122 | 0.1 |
| 40 | 1.43 | 9.5 | 0.235 | 0.4155 | 0.1 |
| 41 | 1.45 | 9.5 | 0.249 | 0.4351 | 0.1 |
| 42 | 1.48 | 9.5 | 0.212 | 0.4397 | 0.1 |
| 43 | 1.50 | 9.5 | 0.224 | 0.4328 | 0.1 |
| 44 | 1.52 | 9.5 | 0.228 | 0.4252 | 0.1 |
| 45 | 1.55 | 9.5 | 0.261 | 0.4080 | 0.1 |
| 46 | 1.57 | 9.5 | 0.266 | 0.3942 | 0.1 |
| 47 | 1.60 | 9.5 | 0.218 | 0.3912 | 0.1 |
| 48 | 1.62 | 9.5 | 0.207 | 0.3927 | 0.1 |
| 49 | 1.64 | 9.5 | 0.200 | 0.3920 | 0.1 |
| 50 | 1.67 | 9.5 | 0.199 | 0.3928 | 0.1 |
| 51 | 1.69 | 9.5 | 0.214 | 0.3871 | 0.1 |
| 52 | 1.71 | 9.5 | 0.185 | 0.3797 | 0.1 |
| 53 | 1.73 | 9.5 | 0.210 | 0.3693 | 0.1 |
| 54 | 1.76 | 9.5 | 0.252 | 0.3514 | 0.1 |
| 55 | 1.78 | 9.5 | 0.238 | 0.3552 | 0.1 |
| 56 | 1.81 | 9.5 | 0.299 | 0.3424 | 0.2 |
| 57 | 1.83 | 9.5 | 0.276 | 0.3459 | 0.1 |
| 58 | 1.85 | 9.5 | 0.296 | 0.3381 | 0.2 |
| 59 | 1.88 | 9.5 | 0.193 | 0.3375 | 0.1 |
| 60 | 1.90 | 9.5 | 0.260 | 0.3306 | 0.1 |
| 61 | 1.92 | 9.5 | 0.242 | 0.3275 | 0.1 |
| 62 | 1.95 | 9.5 | 0.253 | 0.3187 | 0.1 |
| 63 | 1.97 | 9.5 | 0.253 | 0.3243 | 0.1 |
| 64 | 2.00 | 9.5 | 0.251 | 0.3278 | 0.1 |
| 65 | 2.02 | 9.5 | 0.197 | 0.3336 | 0.1 |
| 66 | 2.04 | 9.5 | 0.193 | 0.3332 | 0.1 |
| 67 | 2.07 | 9.5 | 0.188 | 0.3241 | 0.1 |
| 68 | 2.09 | 9.5 | 0.162 | 0.3332 | 0.1 |
| 69 | 2.11 | 9.5 | 0.180 | 0.3279 | 0.1 |
| 70 | 2.14 | 9.5 | 0.198 | 0.3364 | 0.1 |
| 71 | 2.17 | 9.5 | 0.169 | 0.3208 | 0.1 |
| 72 | 2.19 | 9.5 | 0.190 | 0.3264 | 0.1 |
| 73 | 2.22 | 9.5 | 0.203 | 0.3411 | 0.1 |
| 74 | 2.24 | 9.5 | 0.181 | 0.3505 | 0.1 |
| 75 | 2.27 | 9.5 | 0.198 | 0.3569 | 0.1 |
| 76 | 2.29 | 9.5 | 0.170 | 0.3566 | 0.0 |
| 77 | 2.31 | 9.5 | 0.179 | 0.3657 | 0.1 |
| 78 | 2.35 | 9.5 | 0.207 | 0.3712 | 0.1 |
| 79 | 2.37 | 9.5 | 0.171 | 0.3742 | 0.0 |
| 80 | 2.40 | 9.4 | 0.184 | 0.3657 | 0.1 |
| 81 | 2.43 | 9.4 | 0.212 | 0.3805 | 0.1 |
| 82 | 2.47 | 9.4 | 0.274 | 0.3726 | 0.1 |
| 83 | 2.51 | 9.4 | 0.261 | 0.3710 | 0.1 |
| 84 | 2.54 | 9.4 | 0.308 | 0.3624 | 0.2 |
| 85 | 2.58 | 9.4 | 0.391 | 0.3884 | 0.3 |
| 86 | 2.64 | 9.4 | 0.388 | 0.3863 | 0.3 |
| 87 | 2.69 | 9.4 | 0.411 | 0.3889 | 0.4 |
| 88 | 2.76 | 9.4 | 0.519 | 0.3998 | 0.6 |
| 89 | 2.89 | 9.4 | 0.639 | 0.5206 | 0.5 |
| 90 | 3.17 | 9.4 | 0.359 | 0.2525 | 0.4 |
| 91 | 3.24 | 9.4 | 0.543 | 0.2640 | 0.8 |
| 92 | 3.29 | 9.3 | 0.571 | 0.2860 | 0.9 |
| 93 | 3.35 | 9.3 | 0.379 | 0.3180 | 0.3 |
| 94 | 3.41 | 9.3 | 0.476 | 0.3076 | 0.5 |
| 95 | 3.49 | 9.3 | 0.608 | 0.3228 | 0.7 |
| 96 | 3.57 | 9.3 | 0.766 | 0.3844 | 1.0 |
| 97 | 3.67 | 9.3 | 0.159 | 0.2659 | 0.1 |
| 98 | 3.74 | 9.3 | 0.390 | 0.3814 | 0.3 |
| 99 | 3.81 | 9.3 | 0.331 | 0.3585 | 0.2 |
| 100 | 3.86 | 9.3 | 0.387 | 0.3445 | 0.3 |
| 101 | 3.95 | 9.3 | 0.466 | 0.2969 | 0.5 |
| 102 | 4.07 | 9.2 | 0.530 | 0.4290 | 0.5 |
| 103 | 4.18 | 9.2 | 0.630 | 0.4729 | 0.5 |
| 104 | 4.28 | 9.2 | 0.529 | 0.4183 | 0.5 |
| 105 | 4.36 | 9.2 | 0.612 | 0.4625 | 0.5 |
| 106 | 4.49 | 9.2 | 0.686 | 0.6195 | 0.5 |
| 107 | 4.56 | 9.2 | 0.548 | 0.5505 | 0.4 |
| 108 | 4.66 | 9.1 | 0.690 | 0.4984 | 0.6 |
| 109 | 4.78 | 9.1 | 0.783 | 0.5995 | 0.6 |
| 110 | 4.90 | 9.1 | 0.478 | 0.4286 | 0.3 |
| 111 | 5.00 | 9.1 | 0.586 | 0.5136 | 0.5 |
| 112 | 5.09 | 9.1 | 0.517 | 0.3734 | 0.5 |
| 113 | 5.17 | 9.0 | 0.286 | 0.3455 | 0.2 |
| 114 | 5.22 | 9.0 | 0.341 | 0.3303 | 0.3 |
| 115 | 5.30 | 9.0 | 0.336 | 0.3500 | 0.3 |
| 116 | 5.37 | 9.0 | 0.454 | 0.2980 | 0.5 |
| 117 | 5.44 | 9.0 | 0.592 | 0.3836 | 0.6 |
| 118 | 5.54 | 9.0 | 0.584 | 0.3528 | 0.6 |
| 119 | 5.75 | 8.9 | 0.487 | 0.3785 | 0.4 |
| 120 | 5.88 | 8.9 | 0.613 | 0.4881 | 0.5 |

The heat capacity comes to 1.13 MJ/(m³ K), and the last column to 0.0347 W/(m K). The mean mode moves at 0.33 km/s and has a width of 0.36 THz, against a mean spacing between branches of 6.05/120 = 0.050 THz. Weighted by the particle conductivity, the median speed is 0.77 km/s, the median lifetime 0.52 ps and the median mean free path 0.36 nm.

#### The conductivity

Conductivities are in W/(m K). x, y and z are the Cartesian axes in which the conventional cell's unit vectors are a = (1.000, 0.000, 0.000), b = (0.005, 1.000, 0.000), c = (0.001, 0.356, 0.934).

| T (K) | xx | yy | zz | yz | xz | xy | Mean as particles | Mean between branches | Mean in total | Width ÷ frequency, capped at 100%, mean by heat capacity |
| --- | --- | --- | --- | --- | --- | --- | --- | --- | --- | --- |
| 50 | 0.355 | 0.333 | 0.323 | 0.011 | −0.001 | 0.006 | 0.140 | 0.197 | 0.337 | 4.1% |
| 100 | 0.366 | 0.354 | 0.350 | 0.006 | 0.004 | 0.003 | 0.091 | 0.266 | 0.357 | 7.6% |
| 150 | 0.354 | 0.347 | 0.345 | 0.004 | 0.005 | 0.003 | 0.066 | 0.283 | 0.349 | 11.1% |
| 200 | 0.339 | 0.335 | 0.335 | 0.003 | 0.004 | 0.003 | 0.051 | 0.286 | 0.337 | 14.6% |
| 300 | 0.314 | 0.314 | 0.315 | 0.002 | 0.004 | 0.003 | 0.035 | 0.280 | 0.314 | 21.7% |
| 400 | 0.294 | 0.296 | 0.297 | 0.001 | 0.004 | 0.002 | 0.026 | 0.269 | 0.296 | 28.6% |
| 500 | 0.277 | 0.280 | 0.282 | 0.001 | 0.004 | 0.002 | 0.021 | 0.259 | 0.280 | 35.4% |
| 600 | 0.263 | 0.266 | 0.268 | 0.001 | 0.004 | 0.002 | 0.018 | 0.248 | 0.266 | 42.1% |
| 750 | 0.245 | 0.247 | 0.250 | 0.000 | 0.004 | 0.002 | 0.014 | 0.233 | 0.247 | 51.4% |
| 900 | 0.229 | 0.231 | 0.234 | 0.000 | 0.003 | 0.002 | 0.012 | 0.219 | 0.231 | 59.6% |

At 300 K the principal values are 0.310, 0.313 and 0.320, and the terms between branches give 89% of the mean. From 300 to 600 K the mean goes as T to the power −0.24, where particles with a classical heat capacity would give −1. The value at 50 K hangs on few modes, and is the least sure.

With the heat capacity C, the mean conductivity gives the diffusivity κ/C, which sets how fast a change of temperature spreads, and the effusivity √(κC), which sets how much heat a surface takes up.

| T (K) | κ (W/(m K)) | C (MJ/(m³ K)) | Diffusivity (mm²/s) | Effusivity (W √s/(m² K)) |
| --- | --- | --- | --- | --- |
| 100 | 0.357 | 1.01 | 0.352 | 600 |
| 300 | 0.314 | 1.13 | 0.278 | 600 |
| 600 | 0.266 | 1.14 | 0.232 | 550 |

#### Which phonons carry it

| Frequency (THz) | Particle conductivity at 300 K (mW/(m K)) |
| --- | --- |
| 0.00 to 0.30 | 5.1 |
| 0.30 to 0.60 | 4.3 |
| 0.60 to 0.91 | 2.2 |
| 0.91 to 1.21 | 1.5 |
| 1.21 to 1.51 | 1.3 |
| 1.51 to 1.81 | 1.2 |
| 1.81 to 2.12 | 1.4 |
| 2.12 to 2.42 | 0.7 |
| 2.42 to 2.72 | 1.5 |
| 2.72 to 3.02 | 1.1 |
| 3.02 to 3.33 | 2.0 |
| 3.33 to 3.63 | 2.4 |
| 3.63 to 3.93 | 1.0 |
| 3.93 to 4.23 | 1.3 |
| 4.23 to 4.54 | 1.6 |
| 4.54 to 4.84 | 1.6 |
| 4.84 to 5.14 | 1.3 |
| 5.14 to 5.44 | 1.4 |
| 5.44 to 5.75 | 1.0 |
| 5.75 to 6.05 | 0.7 |

| Mean free path up to (nm) | Share of the particle conductivity |
| --- | --- |
| 0.060 | 0.7% |
| 0.12 | 7.6% |
| 0.24 | 30.9% |
| 0.48 | 62.6% |
| 0.96 | 80.9% |
| 1.9 | 83.9% |
| 3.9 | 89.5% |
| 7.7 | 97.9% |

Walls a distance L apart add a rate of about v/L to each mode. This is the mean conductivity with them, taking the terms between branches as unchanged, beside that of an isotopically pure crystal.

| T (K) | Large crystal | L = 10 nm | L = 30 nm | L = 100 nm | L = 1,000 nm | No isotopes |
| --- | --- | --- | --- | --- | --- | --- |
| 100 | 0.357 | 0.340 | 0.348 | 0.354 | 0.357 | 0.357 |
| 300 | 0.314 | 0.312 | 0.313 | 0.314 | 0.314 | 0.315 |
| 600 | 0.266 | 0.265 | 0.265 | 0.265 | 0.266 | 0.266 |

#### Convergence

At 300 K, as means over directions in W/(m K):

| Run | Wave vectors | Range of the constants (Å) | As particles | Between branches | Total |
| --- | --- | --- | --- | --- | --- |
| Main | 112 | 6.94 | 0.035 | 0.280 | 0.314 |
| Coarser mesh | 45 | 6.94 | 0.031 | 0.279 | 0.310 |
| Coarser mesh and shorter range | 45 | 5.68 | 0.032 | 0.280 | 0.312 |

The potential was tested against r²SCAN+rVV10 (with parallel spins, and U = 1.70 eV on Mn, from the calculation of U) in a cell of 40 atoms of ordering F2-6, at rest and with every atom moved at random by about 0.06 Å along each axis, one way and then the opposite way. The part of the forces that changes sign is harmonic, and the part that keeps its sign is anharmonic.

| Part | DFT's rms force (eV/Å) | The potential's over DFT's, by least squares | Rms miss |
| --- | --- | --- | --- |
| Harmonic | 0.2857 | 0.98 | 6% |
| Anharmonic | 0.0490 | 1.00 | 4% |

The runs' differences give an error bar on the mean at 300 K. Where the finer mesh gives more, what a mesh misses is taken to go as its spacing. The particle part goes as the harmonic constants to the power 3.5, over the square of the cubic ones, and the coherence roughly as the root of the harmonic ones. Scaling each set to match DFT's forces gives the last two rows.

| Source | Arithmetic | Change (W/(m K)) |
| --- | --- | --- |
| Mesh, carried on to an endless one | (0.314 − 0.310)/(∛(112/45) − 1) | 0.011 |
| Range of the constants | 0.312 − 0.310 | 0.002 |
| The potential against DFT, in the particle part | 0.035 × (1.00²/0.98^3.5 − 1) | 0.003 |
| The potential against DFT, in the coherence | 0.280 × (1/√0.98 − 1) | 0.003 |

The root of the sum of their squares is 0.012 W/(m K).

A finite mesh misses the longest sound waves, and relaxation times treat collisions that keep the crystal momentum as if they resisted the flow. Both tend to make the value too low, and leaving out four-phonon scattering and defects makes it too high.

### Ordering F2-60

The structure (40 atoms in the primitive cell) is at rest in the potential, and its harmonic constants come from a supercell of 1280 atoms.

#### How anharmonic it is

Six supercells were drawn at each temperature from the harmonic phonons' own distribution of displacements, with zero-point motion and without modes under 0.3 THz. The measure is the rms of the force that the harmonic constants miss, over the rms of the whole force. The test's supercell is smaller than the phonons', and has harmonic constants of its own. Perturbation theory is taken here to be rough where that passes 0.4.

| T (K) | All atoms | Mn | Br | Sr | Cs | Hg | Pb |
| --- | --- | --- | --- | --- | --- | --- | --- |
| 100 | 0.275 | 0.278 | 0.266 | 0.206 | 0.377 | 0.372 | 0.206 |
| 300 | 0.568 | 0.473 | 0.557 | 0.309 | 0.737 | 0.648 | 0.335 |
| 600 | 0.782 | 0.534 | 0.774 | 0.432 | 0.874 | 0.814 | 0.600 |

#### Third-order force constants

Each atom of the primitive cell was moved by ±0.03 Å along each axis, together with each atom within 6.95 Å of it, in a supercell of 80 atoms. That took 59,472 supercells. From the force F on a third atom, Φ = −[F(+,+) − F(+,−) − F(−,+) + F(−,−)]/(4h²), where h is the step. The constants were kept for the 38,398 ordered sets of three atoms, the first in the primitive cell, that all lie within that range of one another. They should not depend on the order of the three, and averaging over the orders changed them by 3.05%. They should also sum to zero over any one atom, since moving the whole crystal costs nothing. The cut-off breaks that rule slightly, and restoring it changed them by 2.15%.

#### Widths

A mode decays into two others, or merges with one, at a rate given by the golden rule, and its width is that rate over 2π. The sum runs over a mesh of 112 wave vectors, of which 58 are distinct, with tetrahedra for the conservation of energy. Natural isotopes add a width that doesn't depend on temperature. Widths here are full widths in THz, and a lifetime is τ = 1/(2π × width). These are the optical modes at Γ. The rule fails for a mode that is wider than its frequency, and overstates the isotopes' width in a flat branch. No separate long-range electric term is added to the phonons, so the splitting of longitudinal from transverse optical modes is missing at Γ and rough near it.

| Mode | THz | Width at 100 K | 300 K | 600 K | From isotopes | Lifetime at 300 K (ps) |
| --- | --- | --- | --- | --- | --- | --- |
| 4 | 0.41 | 0.1288 | 0.3920 | overdamped | 0.0000 | 0.406 |
| 5 | 0.46 | 0.1576 | overdamped | overdamped | 0.0000 | overdamped |
| 6 | 0.47 | 0.1156 | 0.3520 | overdamped | 0.0000 | 0.452 |
| 7 | 0.52 | 0.1209 | 0.3692 | overdamped | 0.0000 | 0.431 |
| 8 | 0.61 | 0.1535 | 0.4664 | overdamped | 0.0000 | 0.341 |
| 9 | 0.64 | 0.1820 | 0.5549 | overdamped | 0.0000 | 0.287 |
| 10 | 0.65 | 0.0867 | 0.2643 | 0.5294 | 0.0000 | 0.602 |
| 11 | 0.68 | 0.0814 | 0.2495 | 0.4999 | 0.0000 | 0.638 |
| 12 | 0.74 | 0.1355 | 0.4141 | overdamped | 0.0000 | 0.384 |
| 13 | 0.77 | 0.1273 | 0.3869 | overdamped | 0.0000 | 0.411 |
| 14 | 0.79 | 0.1048 | 0.3192 | 0.6393 | 0.0000 | 0.499 |
| 15 | 0.84 | 0.1199 | 0.3658 | 0.7328 | 0.0000 | 0.435 |
| 16 | 0.88 | 0.0765 | 0.2338 | 0.4684 | 0.0000 | 0.681 |
| 17 | 0.91 | 0.1281 | 0.3896 | 0.7802 | 0.0000 | 0.408 |
| 18 | 0.94 | 0.1016 | 0.3140 | 0.6299 | 0.0000 | 0.507 |
| 19 | 0.97 | 0.0824 | 0.2516 | 0.5040 | 0.0000 | 0.633 |
| 20 | 0.99 | 0.0996 | 0.3038 | 0.6085 | 0.0000 | 0.524 |
| 21 | 1.03 | 0.1038 | 0.3164 | 0.6337 | 0.0000 | 0.503 |
| 22 | 1.04 | 0.0834 | 0.2560 | 0.5133 | 0.0000 | 0.622 |
| 23 | 1.08 | 0.0762 | 0.2327 | 0.4662 | 0.0000 | 0.684 |
| 24 | 1.10 | 0.0630 | 0.1921 | 0.3850 | 0.0001 | 0.828 |
| 25 | 1.11 | 0.1187 | 0.3621 | 0.7255 | 0.0001 | 0.439 |
| 26 | 1.13 | 0.0639 | 0.1946 | 0.3897 | 0.0001 | 0.818 |
| 27 | 1.15 | 0.1040 | 0.3168 | 0.6346 | 0.0002 | 0.502 |
| 28 | 1.16 | 0.0858 | 0.2611 | 0.5230 | 0.0001 | 0.609 |
| 29 | 1.18 | 0.0845 | 0.2574 | 0.5155 | 0.0001 | 0.618 |
| 30 | 1.22 | 0.1464 | 0.4426 | 0.8859 | 0.0001 | 0.359 |
| 31 | 1.24 | 0.0888 | 0.2698 | 0.5403 | 0.0001 | 0.590 |
| 32 | 1.26 | 0.0882 | 0.2679 | 0.5364 | 0.0001 | 0.594 |
| 33 | 1.27 | 0.1306 | 0.3954 | 0.7915 | 0.0002 | 0.402 |
| 34 | 1.28 | 0.0899 | 0.2732 | 0.5471 | 0.0001 | 0.582 |
| 35 | 1.30 | 0.0717 | 0.2187 | 0.4381 | 0.0001 | 0.727 |
| 36 | 1.37 | 0.1605 | 0.4837 | 0.9679 | 0.0003 | 0.329 |
| 37 | 1.39 | 0.1796 | 0.5401 | 1.0804 | 0.0004 | 0.294 |
| 38 | 1.42 | 0.1233 | 0.3749 | 0.7509 | 0.0001 | 0.424 |
| 39 | 1.44 | 0.1397 | 0.4240 | 0.8489 | 0.0003 | 0.375 |
| 40 | 1.46 | 0.1329 | 0.4016 | 0.8039 | 0.0002 | 0.396 |
| 41 | 1.48 | 0.1481 | 0.4465 | 0.8934 | 0.0003 | 0.356 |
| 42 | 1.49 | 0.1537 | 0.4624 | 0.9250 | 0.0004 | 0.344 |
| 43 | 1.51 | 0.1106 | 0.3352 | 0.6712 | 0.0004 | 0.474 |
| 44 | 1.54 | 0.1222 | 0.3700 | 0.7407 | 0.0002 | 0.430 |
| 45 | 1.58 | 0.1209 | 0.3664 | 0.7336 | 0.0002 | 0.434 |
| 46 | 1.59 | 0.1273 | 0.3848 | 0.7703 | 0.0003 | 0.413 |
| 47 | 1.60 | 0.1162 | 0.3533 | 0.7076 | 0.0003 | 0.450 |
| 48 | 1.63 | 0.1575 | 0.4790 | 0.9593 | 0.0004 | 0.332 |
| 49 | 1.65 | 0.1238 | 0.3738 | 0.7481 | 0.0005 | 0.425 |
| 50 | 1.67 | 0.1426 | 0.4322 | 0.8654 | 0.0004 | 0.368 |
| 51 | 1.68 | 0.1395 | 0.4212 | 0.8430 | 0.0008 | 0.377 |
| 52 | 1.70 | 0.1070 | 0.3220 | 0.6443 | 0.0002 | 0.494 |
| 53 | 1.70 | 0.1430 | 0.4311 | 0.8626 | 0.0004 | 0.369 |
| 54 | 1.72 | 0.1166 | 0.3531 | 0.7068 | 0.0003 | 0.450 |
| 55 | 1.80 | 0.0970 | 0.2951 | 0.5910 | 0.0004 | 0.539 |
| 56 | 1.81 | 0.1076 | 0.3250 | 0.6506 | 0.0004 | 0.489 |
| 57 | 1.85 | 0.0834 | 0.2522 | 0.5049 | 0.0003 | 0.630 |
| 58 | 1.88 | 0.0976 | 0.2969 | 0.5947 | 0.0004 | 0.535 |
| 59 | 1.91 | 0.1070 | 0.3260 | 0.6530 | 0.0004 | 0.488 |
| 60 | 1.94 | 0.1227 | 0.3707 | 0.7421 | 0.0004 | 0.429 |
| 61 | 1.95 | 0.1162 | 0.3557 | 0.7130 | 0.0002 | 0.447 |
| 62 | 1.97 | 0.1189 | 0.3617 | 0.7245 | 0.0006 | 0.439 |
| 63 | 2.00 | 0.1003 | 0.3014 | 0.6029 | 0.0006 | 0.527 |
| 64 | 2.03 | 0.0927 | 0.2820 | 0.5649 | 0.0004 | 0.564 |
| 65 | 2.04 | 0.1391 | 0.4255 | 0.8527 | 0.0004 | 0.374 |
| 66 | 2.05 | 0.1064 | 0.3188 | 0.6377 | 0.0006 | 0.498 |
| 67 | 2.08 | 0.1074 | 0.3225 | 0.6452 | 0.0007 | 0.492 |
| 68 | 2.11 | 0.1154 | 0.3467 | 0.6937 | 0.0005 | 0.458 |
| 69 | 2.12 | 0.1060 | 0.3204 | 0.6415 | 0.0006 | 0.496 |
| 70 | 2.14 | 0.1272 | 0.3810 | 0.7620 | 0.0006 | 0.417 |
| 71 | 2.18 | 0.1204 | 0.3652 | 0.7314 | 0.0003 | 0.435 |
| 72 | 2.21 | 0.1366 | 0.4094 | 0.8190 | 0.0005 | 0.388 |
| 73 | 2.23 | 0.1183 | 0.3565 | 0.7135 | 0.0005 | 0.446 |
| 74 | 2.27 | 0.1005 | 0.3021 | 0.6045 | 0.0008 | 0.525 |
| 75 | 2.29 | 0.1125 | 0.3371 | 0.6743 | 0.0008 | 0.471 |
| 76 | 2.33 | 0.1177 | 0.3503 | 0.7002 | 0.0015 | 0.452 |
| 77 | 2.34 | 0.1062 | 0.3171 | 0.6341 | 0.0010 | 0.500 |
| 78 | 2.35 | 0.1022 | 0.3074 | 0.6151 | 0.0010 | 0.516 |
| 79 | 2.39 | 0.1310 | 0.3939 | 0.7880 | 0.0005 | 0.404 |
| 80 | 2.40 | 0.1234 | 0.3681 | 0.7359 | 0.0014 | 0.431 |
| 81 | 2.45 | 0.0977 | 0.2937 | 0.5877 | 0.0005 | 0.541 |
| 82 | 2.50 | 0.0980 | 0.2942 | 0.5885 | 0.0006 | 0.540 |
| 83 | 2.53 | 0.1595 | 0.4833 | 0.9678 | 0.0002 | 0.329 |
| 84 | 2.58 | 0.1210 | 0.3626 | 0.7252 | 0.0009 | 0.438 |
| 85 | 2.63 | 0.0907 | 0.2750 | 0.5506 | 0.0014 | 0.576 |
| 86 | 2.64 | 0.1293 | 0.3903 | 0.7812 | 0.0004 | 0.407 |
| 87 | 2.75 | 0.1084 | 0.3242 | 0.6484 | 0.0002 | 0.491 |
| 88 | 2.89 | 0.1382 | 0.4278 | 0.8587 | 0.0012 | 0.371 |
| 89 | 2.97 | 0.1325 | 0.4017 | 0.8045 | 0.0003 | 0.396 |
| 90 | 3.04 | 0.0905 | 0.2769 | 0.5551 | 0.0013 | 0.572 |
| 91 | 3.08 | 0.1124 | 0.3359 | 0.6717 | 0.0003 | 0.473 |
| 92 | 3.16 | 0.0807 | 0.2459 | 0.4926 | 0.0005 | 0.646 |
| 93 | 3.21 | 0.2167 | 0.6493 | 1.2989 | 0.0010 | 0.245 |
| 94 | 3.30 | 0.0990 | 0.2978 | 0.5958 | 0.0008 | 0.533 |
| 95 | 3.36 | 0.0708 | 0.2126 | 0.4254 | 0.0018 | 0.742 |
| 96 | 3.42 | 0.0825 | 0.2475 | 0.4950 | 0.0020 | 0.638 |
| 97 | 3.56 | 0.1561 | 0.4660 | 0.9318 | 0.0010 | 0.341 |
| 98 | 3.59 | 0.1926 | 0.5736 | 1.1467 | 0.0015 | 0.277 |
| 99 | 3.63 | 0.1351 | 0.4075 | 0.8157 | 0.0013 | 0.389 |
| 100 | 3.69 | 0.1568 | 0.4646 | 0.9283 | 0.0008 | 0.342 |
| 101 | 3.96 | 0.1715 | 0.5037 | 1.0056 | 0.0038 | 0.314 |
| 102 | 4.10 | 0.0679 | 0.2005 | 0.4005 | 0.0006 | 0.791 |
| 103 | 4.22 | 0.1111 | 0.3270 | 0.6530 | 0.0006 | 0.486 |
| 104 | 4.30 | 0.2693 | 0.7784 | 1.5512 | 0.0013 | 0.204 |
| 105 | 4.42 | 0.0840 | 0.2462 | 0.4912 | 0.0002 | 0.646 |
| 106 | 4.51 | 0.2203 | 0.6528 | 1.3043 | 0.0006 | 0.244 |
| 107 | 4.61 | 0.1552 | 0.4551 | 0.9082 | 0.0003 | 0.350 |
| 108 | 4.65 | 0.1343 | 0.3920 | 0.7820 | 0.0002 | 0.406 |
| 109 | 4.75 | 0.1266 | 0.3697 | 0.7375 | 0.0011 | 0.429 |
| 110 | 4.82 | 0.0672 | 0.1960 | 0.3911 | 0.0040 | 0.795 |
| 111 | 4.90 | 0.2595 | 0.7571 | 1.5103 | 0.0034 | 0.209 |
| 112 | 5.00 | 0.1527 | 0.4404 | 0.8775 | 0.0023 | 0.360 |
| 113 | 5.08 | 0.1359 | 0.3877 | 0.7717 | 0.0023 | 0.408 |
| 114 | 5.16 | 0.1058 | 0.3092 | 0.6168 | 0.0013 | 0.513 |
| 115 | 5.24 | 0.1363 | 0.3806 | 0.7556 | 0.0020 | 0.416 |
| 116 | 5.28 | 0.1801 | 0.5307 | 1.0596 | 0.0016 | 0.299 |
| 117 | 5.58 | 0.0720 | 0.2033 | 0.4040 | 0.0088 | 0.750 |
| 118 | 5.60 | 0.1098 | 0.3037 | 0.6025 | 0.0015 | 0.521 |
| 119 | 5.86 | 0.1229 | 0.3360 | 0.6655 | 0.0003 | 0.473 |
| 120 | 5.97 | 0.1533 | 0.4239 | 0.8407 | 0.0007 | 0.375 |

Over the whole mesh at 300 K, with the branches numbered by frequency and the means weighted by heat capacity:

| Branch | Mean THz | Heat capacity (kJ/(m³ K)) | Mean speed (km/s) | Mean width (THz) | Particle conductivity (mW/(m K)) |
| --- | --- | --- | --- | --- | --- |
| 1 | 0.32 | 9.1 | 1.115 | 0.2882 | 7.5 |
| 2 | 0.41 | 9.5 | 0.689 | 0.2735 | 4.1 |
| 3 | 0.48 | 9.5 | 0.401 | 0.3002 | 0.4 |
| 4 | 0.52 | 9.6 | 0.362 | 0.2902 | 0.3 |
| 5 | 0.56 | 9.6 | 0.409 | 0.2419 | 0.7 |
| 6 | 0.60 | 9.6 | 0.375 | 0.2448 | 0.4 |
| 7 | 0.64 | 9.6 | 0.360 | 0.2817 | 0.3 |
| 8 | 0.68 | 9.6 | 0.342 | 0.2965 | 0.3 |
| 9 | 0.71 | 9.6 | 0.332 | 0.3111 | 0.3 |
| 10 | 0.74 | 9.6 | 0.367 | 0.3324 | 0.3 |
| 11 | 0.77 | 9.6 | 0.295 | 0.3187 | 0.2 |
| 12 | 0.80 | 9.6 | 0.312 | 0.3357 | 0.2 |
| 13 | 0.83 | 9.6 | 0.282 | 0.3407 | 0.2 |
| 14 | 0.86 | 9.6 | 0.270 | 0.3271 | 0.1 |
| 15 | 0.88 | 9.6 | 0.241 | 0.3539 | 0.1 |
| 16 | 0.91 | 9.6 | 0.230 | 0.3374 | 0.1 |
| 17 | 0.94 | 9.6 | 0.232 | 0.3302 | 0.1 |
| 18 | 0.96 | 9.6 | 0.238 | 0.3373 | 0.1 |
| 19 | 0.98 | 9.6 | 0.204 | 0.3391 | 0.1 |
| 20 | 1.00 | 9.6 | 0.234 | 0.3291 | 0.1 |
| 21 | 1.02 | 9.6 | 0.242 | 0.3206 | 0.1 |
| 22 | 1.04 | 9.5 | 0.202 | 0.3355 | 0.1 |
| 23 | 1.07 | 9.5 | 0.245 | 0.3190 | 0.1 |
| 24 | 1.09 | 9.5 | 0.271 | 0.3227 | 0.2 |
| 25 | 1.12 | 9.5 | 0.225 | 0.3327 | 0.1 |
| 26 | 1.14 | 9.5 | 0.212 | 0.3230 | 0.1 |
| 27 | 1.17 | 9.5 | 0.218 | 0.3077 | 0.1 |
| 28 | 1.19 | 9.5 | 0.217 | 0.3182 | 0.1 |
| 29 | 1.21 | 9.5 | 0.230 | 0.3244 | 0.1 |
| 30 | 1.23 | 9.5 | 0.221 | 0.3348 | 0.1 |
| 31 | 1.25 | 9.5 | 0.240 | 0.3241 | 0.1 |
| 32 | 1.27 | 9.5 | 0.258 | 0.3257 | 0.1 |
| 33 | 1.29 | 9.5 | 0.217 | 0.3399 | 0.1 |
| 34 | 1.32 | 9.5 | 0.270 | 0.3505 | 0.1 |
| 35 | 1.34 | 9.5 | 0.292 | 0.3554 | 0.2 |
| 36 | 1.36 | 9.5 | 0.253 | 0.3815 | 0.1 |
| 37 | 1.39 | 9.5 | 0.231 | 0.3908 | 0.1 |
| 38 | 1.41 | 9.5 | 0.250 | 0.4041 | 0.1 |
| 39 | 1.43 | 9.5 | 0.242 | 0.4017 | 0.1 |
| 40 | 1.46 | 9.5 | 0.249 | 0.4072 | 0.1 |
| 41 | 1.48 | 9.5 | 0.233 | 0.4102 | 0.1 |
| 42 | 1.50 | 9.5 | 0.229 | 0.4209 | 0.1 |
| 43 | 1.52 | 9.5 | 0.242 | 0.4109 | 0.1 |
| 44 | 1.54 | 9.5 | 0.200 | 0.3915 | 0.1 |
| 45 | 1.57 | 9.5 | 0.227 | 0.3871 | 0.1 |
| 46 | 1.59 | 9.5 | 0.248 | 0.3795 | 0.1 |
| 47 | 1.62 | 9.5 | 0.221 | 0.3791 | 0.1 |
| 48 | 1.64 | 9.5 | 0.218 | 0.3932 | 0.1 |
| 49 | 1.66 | 9.5 | 0.232 | 0.3883 | 0.1 |
| 50 | 1.68 | 9.5 | 0.241 | 0.3911 | 0.1 |
| 51 | 1.71 | 9.5 | 0.225 | 0.3886 | 0.1 |
| 52 | 1.73 | 9.5 | 0.232 | 0.3769 | 0.1 |
| 53 | 1.75 | 9.5 | 0.219 | 0.3809 | 0.1 |
| 54 | 1.78 | 9.5 | 0.218 | 0.3541 | 0.1 |
| 55 | 1.80 | 9.5 | 0.248 | 0.3462 | 0.1 |
| 56 | 1.83 | 9.5 | 0.191 | 0.3391 | 0.1 |
| 57 | 1.85 | 9.5 | 0.223 | 0.3306 | 0.1 |
| 58 | 1.87 | 9.5 | 0.196 | 0.3331 | 0.1 |
| 59 | 1.90 | 9.5 | 0.183 | 0.3282 | 0.1 |
| 60 | 1.92 | 9.5 | 0.212 | 0.3199 | 0.1 |
| 61 | 1.94 | 9.5 | 0.201 | 0.3341 | 0.1 |
| 62 | 1.97 | 9.5 | 0.231 | 0.3265 | 0.1 |
| 63 | 2.00 | 9.5 | 0.249 | 0.3297 | 0.1 |
| 64 | 2.02 | 9.5 | 0.210 | 0.3413 | 0.1 |
| 65 | 2.05 | 9.5 | 0.183 | 0.3408 | 0.1 |
| 66 | 2.07 | 9.5 | 0.189 | 0.3389 | 0.1 |
| 67 | 2.09 | 9.5 | 0.156 | 0.3360 | 0.0 |
| 68 | 2.12 | 9.5 | 0.179 | 0.3528 | 0.1 |
| 69 | 2.14 | 9.5 | 0.206 | 0.3590 | 0.1 |
| 70 | 2.16 | 9.5 | 0.211 | 0.3619 | 0.1 |
| 71 | 2.19 | 9.5 | 0.193 | 0.3511 | 0.1 |
| 72 | 2.21 | 9.5 | 0.205 | 0.3597 | 0.1 |
| 73 | 2.24 | 9.5 | 0.236 | 0.3592 | 0.1 |
| 74 | 2.27 | 9.5 | 0.191 | 0.3694 | 0.1 |
| 75 | 2.29 | 9.5 | 0.208 | 0.3637 | 0.1 |
| 76 | 2.31 | 9.5 | 0.191 | 0.3583 | 0.1 |
| 77 | 2.34 | 9.5 | 0.168 | 0.3528 | 0.1 |
| 78 | 2.36 | 9.5 | 0.181 | 0.3499 | 0.1 |
| 79 | 2.38 | 9.5 | 0.216 | 0.3653 | 0.1 |
| 80 | 2.41 | 9.5 | 0.201 | 0.3575 | 0.1 |
| 81 | 2.44 | 9.5 | 0.232 | 0.3652 | 0.1 |
| 82 | 2.47 | 9.4 | 0.221 | 0.3687 | 0.1 |
| 83 | 2.51 | 9.4 | 0.241 | 0.3718 | 0.1 |
| 84 | 2.54 | 9.4 | 0.245 | 0.3555 | 0.1 |
| 85 | 2.59 | 9.4 | 0.267 | 0.3615 | 0.1 |
| 86 | 2.64 | 9.4 | 0.404 | 0.3756 | 0.3 |
| 87 | 2.74 | 9.4 | 0.604 | 0.4487 | 0.5 |
| 88 | 2.87 | 9.4 | 0.550 | 0.4823 | 0.4 |
| 89 | 3.01 | 9.4 | 0.504 | 0.4594 | 0.4 |
| 90 | 3.10 | 9.4 | 0.365 | 0.3365 | 0.3 |
| 91 | 3.19 | 9.4 | 0.412 | 0.4103 | 0.3 |
| 92 | 3.26 | 9.4 | 0.614 | 0.3979 | 0.9 |
| 93 | 3.33 | 9.3 | 0.630 | 0.2817 | 0.9 |
| 94 | 3.39 | 9.3 | 0.340 | 0.2607 | 0.3 |
| 95 | 3.44 | 9.3 | 0.305 | 0.2979 | 0.2 |
| 96 | 3.48 | 9.3 | 0.303 | 0.3472 | 0.2 |
| 97 | 3.54 | 9.3 | 0.455 | 0.4221 | 0.3 |
| 98 | 3.61 | 9.3 | 0.283 | 0.3536 | 0.1 |
| 99 | 3.70 | 9.3 | 0.562 | 0.4344 | 0.5 |
| 100 | 3.82 | 9.3 | 0.883 | 0.5425 | 0.9 |
| 101 | 3.98 | 9.3 | 0.366 | 0.4076 | 0.3 |
| 102 | 4.04 | 9.2 | 0.626 | 0.4245 | 0.7 |
| 103 | 4.18 | 9.2 | 0.805 | 0.4718 | 0.9 |
| 104 | 4.29 | 9.2 | 0.614 | 0.5336 | 0.4 |
| 105 | 4.37 | 9.2 | 0.388 | 0.4655 | 0.2 |
| 106 | 4.49 | 9.2 | 0.641 | 0.3975 | 0.7 |
| 107 | 4.58 | 9.2 | 0.501 | 0.5083 | 0.3 |
| 108 | 4.71 | 9.1 | 0.557 | 0.4387 | 0.5 |
| 109 | 4.81 | 9.1 | 0.596 | 0.4679 | 0.6 |
| 110 | 4.90 | 9.1 | 0.501 | 0.5405 | 0.3 |
| 111 | 4.97 | 9.1 | 0.533 | 0.4046 | 0.5 |
| 112 | 5.07 | 9.1 | 0.451 | 0.4130 | 0.4 |
| 113 | 5.15 | 9.0 | 0.376 | 0.4233 | 0.2 |
| 114 | 5.28 | 9.0 | 0.617 | 0.4208 | 0.6 |
| 115 | 5.35 | 9.0 | 0.783 | 0.4117 | 1.0 |
| 116 | 5.43 | 9.0 | 0.481 | 0.4023 | 0.4 |
| 117 | 5.53 | 9.0 | 0.283 | 0.3263 | 0.1 |
| 118 | 5.62 | 9.0 | 0.380 | 0.3167 | 0.3 |
| 119 | 5.78 | 8.9 | 0.484 | 0.3845 | 0.3 |
| 120 | 5.91 | 8.9 | 0.605 | 0.4640 | 0.5 |

The heat capacity comes to 1.13 MJ/(m³ K), and the last column to 0.0376 W/(m K). The mean mode moves at 0.33 km/s and has a width of 0.37 THz, against a mean spacing between branches of 6.11/120 = 0.051 THz. Weighted by the particle conductivity, the median speed is 0.91 km/s, the median lifetime 0.51 ps and the median mean free path 0.39 nm.

#### The conductivity

Conductivities are in W/(m K). x, y and z are the Cartesian axes in which the conventional cell's unit vectors are a = (−1.000, 0.000, 0.000), b = (−0.004, 1.000, 0.000), c = (0.001, 0.353, −0.936).

| T (K) | xx | yy | zz | yz | xz | xy | Mean as particles | Mean between branches | Mean in total | Width ÷ frequency, capped at 100%, mean by heat capacity |
| --- | --- | --- | --- | --- | --- | --- | --- | --- | --- | --- |
| 50 | 0.364 | 0.360 | 0.342 | −0.036 | −0.019 | −0.026 | 0.161 | 0.194 | 0.355 | 4.2% |
| 100 | 0.350 | 0.382 | 0.356 | −0.038 | −0.010 | −0.016 | 0.100 | 0.263 | 0.363 | 7.8% |
| 150 | 0.334 | 0.373 | 0.348 | −0.037 | −0.007 | −0.012 | 0.072 | 0.280 | 0.352 | 11.4% |
| 200 | 0.319 | 0.360 | 0.336 | −0.035 | −0.005 | −0.010 | 0.055 | 0.283 | 0.338 | 15.0% |
| 300 | 0.296 | 0.335 | 0.315 | −0.031 | −0.002 | −0.008 | 0.038 | 0.278 | 0.315 | 22.2% |
| 400 | 0.277 | 0.314 | 0.296 | −0.028 | −0.001 | −0.006 | 0.028 | 0.268 | 0.296 | 29.3% |
| 500 | 0.262 | 0.296 | 0.280 | −0.025 | 0.000 | −0.005 | 0.023 | 0.257 | 0.280 | 36.2% |
| 600 | 0.249 | 0.280 | 0.266 | −0.023 | 0.001 | −0.004 | 0.019 | 0.246 | 0.265 | 42.8% |
| 750 | 0.232 | 0.259 | 0.248 | −0.020 | 0.002 | −0.003 | 0.015 | 0.231 | 0.246 | 52.0% |
| 900 | 0.218 | 0.241 | 0.232 | −0.017 | 0.003 | −0.003 | 0.013 | 0.218 | 0.230 | 60.1% |

At 300 K the principal values are 0.287, 0.300 and 0.358, and the terms between branches give 88% of the mean. From 300 to 600 K the mean goes as T to the power −0.25, where particles with a classical heat capacity would give −1. The value at 50 K hangs on few modes, and is the least sure.

With the heat capacity C, the mean conductivity gives the diffusivity κ/C, which sets how fast a change of temperature spreads, and the effusivity √(κC), which sets how much heat a surface takes up.

| T (K) | κ (W/(m K)) | C (MJ/(m³ K)) | Diffusivity (mm²/s) | Effusivity (W √s/(m² K)) |
| --- | --- | --- | --- | --- |
| 100 | 0.363 | 1.01 | 0.358 | 610 |
| 300 | 0.315 | 1.13 | 0.279 | 600 |
| 600 | 0.265 | 1.14 | 0.232 | 550 |

#### Which phonons carry it

| Frequency (THz) | Particle conductivity at 300 K (mW/(m K)) |
| --- | --- |
| 0.00 to 0.31 | 7.6 |
| 0.31 to 0.61 | 5.8 |
| 0.61 to 0.92 | 2.0 |
| 0.92 to 1.22 | 1.5 |
| 1.22 to 1.53 | 1.5 |
| 1.53 to 1.84 | 1.2 |
| 1.84 to 2.14 | 1.0 |
| 2.14 to 2.45 | 0.9 |
| 2.45 to 2.76 | 1.0 |
| 2.76 to 3.06 | 0.9 |
| 3.06 to 3.37 | 2.4 |
| 3.37 to 3.67 | 1.2 |
| 3.67 to 3.98 | 1.5 |
| 3.98 to 4.29 | 1.9 |
| 4.29 to 4.59 | 1.4 |
| 4.59 to 4.90 | 1.4 |
| 4.90 to 5.20 | 1.3 |
| 5.20 to 5.51 | 1.9 |
| 5.51 to 5.82 | 0.7 |
| 5.82 to 6.12 | 0.5 |

| Mean free path up to (nm) | Share of the particle conductivity |
| --- | --- |
| 0.060 | 0.7% |
| 0.12 | 7.3% |
| 0.24 | 28.7% |
| 0.48 | 56.9% |
| 0.96 | 70.8% |
| 1.9 | 74.4% |
| 3.9 | 80.1% |
| 7.7 | 97.7% |

Walls a distance L apart add a rate of about v/L to each mode. This is the mean conductivity with them, taking the terms between branches as unchanged, beside that of an isotopically pure crystal.

| T (K) | Large crystal | L = 10 nm | L = 30 nm | L = 100 nm | L = 1,000 nm | No isotopes |
| --- | --- | --- | --- | --- | --- | --- |
| 100 | 0.363 | 0.338 | 0.350 | 0.358 | 0.362 | 0.363 |
| 300 | 0.315 | 0.311 | 0.313 | 0.315 | 0.315 | 0.315 |
| 600 | 0.265 | 0.264 | 0.265 | 0.265 | 0.265 | 0.265 |

#### Convergence

At 300 K, as means over directions in W/(m K):

| Run | Wave vectors | Range of the constants (Å) | As particles | Between branches | Total |
| --- | --- | --- | --- | --- | --- |
| Main | 112 | 6.95 | 0.038 | 0.278 | 0.315 |
| Coarser mesh | 45 | 6.95 | 0.033 | 0.276 | 0.308 |
| Coarser mesh and shorter range | 45 | 5.70 | 0.034 | 0.276 | 0.310 |

The bar below also uses the test against r²SCAN+rVV10 that was made for the thermal expansion, in which the potential's harmonic forces were 0.95 times DFT's, and its anharmonic ones 1.00 times.

The runs' differences give an error bar on the mean at 300 K. Where the finer mesh gives more, what a mesh misses is taken to go as its spacing. The particle part goes as the harmonic constants to the power 3.5, over the square of the cubic ones, and the coherence roughly as the root of the harmonic ones. Scaling each set to match DFT's forces gives the last two rows.

| Source | Arithmetic | Change (W/(m K)) |
| --- | --- | --- |
| Mesh, carried on to an endless one | (0.315 − 0.308)/(∛(112/45) − 1) | 0.020 |
| Range of the constants | 0.310 − 0.308 | 0.002 |
| The potential against DFT, in the particle part | 0.038 × (1.00²/0.95^3.5 − 1) | 0.007 |
| The potential against DFT, in the coherence | 0.278 × (1/√0.95 − 1) | 0.007 |

The root of the sum of their squares is 0.022 W/(m K).

A finite mesh misses the longest sound waves, and relaxation times treat collisions that keep the crystal momentum as if they resisted the flow. Both tend to make the value too low, and leaving out four-phonon scattering and defects makes it too high.

### The polymorph's values

| T (K) | Mean over directions (W/(m K)) | Share from coherence between branches | Spread among orderings |
| --- | --- | --- | --- |
| 100 | 0.392 | 61% | 0.023 |
| 200 | 0.343 | 74% | 0.0042 |
| 300 | 0.311 | 80% | 0.0029 |
| 600 | 0.256 | 88% | 0.0065 |
| 900 | 0.223 | 90% | 0.0053 |

At 300 K the mean is 0.311 ± 0.015 W/(m K). That bar is the mean's alone, and covers the mesh and the range of the third-order constants, and the potential's difference from DFT. It doesn't cover the harmonic supercell's size, four-phonon scattering, the shift of frequencies with temperature or defects, which may matter more.

At 300 K ordering F2-1 conducts 0.284, 0.335 and 0.336 W/(m K) along its conventional axes a, b and c. Half of its particle part comes from mean free paths under 0.77 nm, and grains of 30 nm would bring the average over the orderings down to 0.309 W/(m K).

The error bar is the weighted mean of the orderings' own, which are 0.014 for ordering F2-1, 0.012 for ordering F2-6 and 0.022 for ordering F2-60. In ordering F2-1 the modes' widths at 300 K average 19% of their frequencies, counting none as over 100%, and modes wider than their frequency hold 0.7% of the heat capacity. The theory takes the widths to be small, so the value is far rougher than its bar. In ordering F2-6 the modes' widths at 300 K average 22% of their frequencies, counting none as over 100%, and modes wider than their frequency hold 0.4% of the heat capacity. The theory takes the widths to be small, so the value is far rougher than its bar. In ordering F2-60 the modes' widths at 300 K average 22% of their frequencies, counting none as over 100%, and modes wider than their frequency hold 0.5% of the heat capacity. The theory takes the widths to be small, so the value is far rougher than its bar. The potential has no spins, so magnetic order, its heat capacity and its coupling to the lattice are left out. With the force constants interpolated between the supercell's own wave vectors, ordering F2-6 has imaginary modes down to 0.10i THz, which are left out of any sum that meets them. At q = (1/2, 1/2, 1/2) in the conventional cell's reciprocal axes, interpolation gives 0.08i THz, and a supercell that holds that wave vector gives 0.12i THz. So the potential has a weak instability there, and values that hang on the lowest modes are unsure. With the force constants interpolated between the supercell's own wave vectors, ordering F2-60 has imaginary modes down to 0.17i THz, which are left out of any sum that meets them. At q = (−1/2, 1/2, −1/2) in the conventional cell's reciprocal axes, interpolation gives 0.15i THz, and a supercell that holds that wave vector gives 0.17i THz. So the potential has a weak instability there, and values that hang on the lowest modes are unsure. In ordering F2-1 50% of the rms force at 300 K isn't harmonic, so its values at that temperature and above are rough. In ordering F2-6 51% of the rms force at 300 K isn't harmonic, so its values at that temperature and above are rough. In ordering F2-60 57% of the rms force at 300 K isn't harmonic, so its values at that temperature and above are rough. No separate long-range electric term is added to the phonons, so the splitting of longitudinal from transverse optical modes is missing at Γ and rough near it. The values are for a perfect crystal, and assume that the phase survives at each temperature.

The terms between branches here have Lorentzian lines, which overstate the pairs of modes that lie far apart in frequency. A rough test took the modes as damped oscillators instead, with 16 wave vectors, a small supercell and the widths found before. At 300 K it lowers the mean conductivity of ordering F2-6 by 6%, or 6% in the worst direction; and the mean conductivity of ordering F2-60 by 6%, or 7% in the worst direction. So the values with Lorentzians are probably too high by about that much, which their bars don't cover.

Further known sources of error: the Lorentzian lines, which overstate the terms between branches.

## Inelastic neutron scattering of polymorph F2

The phonons here are calculated in the learned interatomic potential that was used for the structure search.

A neutron that creates a phonon loses that phonon's energy, so the scattering at each momentum transfer Q maps the spectrum. For one mode of angular frequency ω and eigenvector e, the strength is |Σ b·exp(−Q·U·Q/2)·(Q·e)/√m|²·(n + 1)·ħ/(2ω). Σ runs over the primitive cell's N atoms, b is the natural element's coherent scattering length in pymatgen's table, U the atom's mean square displacement, m its mass and n the mode's occupation. The dynamical matrix is taken at Q with the atoms' positions in its phases, so e already holds the phase factor through which the atoms interfere. S(Q, E) is the sum of the strengths in an energy bin, averaged over the directions of Q, and divided by N and by the bin's width. Modes under 0.1 THz are left out.

Polymorph F2 is an ensemble of orderings. This covers ordering F2-1 (P-1, 40 atoms), ordering F2-6 (P1, 40 atoms) and ordering F2-60 (P1, 40 atoms), which stand for 65%, 18% and 15% of its weight at 300 K, each for itself and for any uncalculated orderings that are assigned to it.

### Ordering F2-1

The phonons are the learned potential's, from a supercell of 1280 atoms. In each of 40 shells of Q, 0.25 1/Å thick, 100 vectors were drawn at random. The table gives S(Q, E) in thousandths of fm² per meV and atom, averaged over ranges of Q in 1/Å. Empty rows are skipped. Below the optical modes the scattering comes from few of the vectors, and is the least sure. Warming fills the low modes, but its thermal factor also weakens every one-phonon line, so the warm spectrum can lie under the cold one at high energies.

| Energy (meV) | 20 K, Q 0 to 2 | 20 K, Q 2 to 4 | 20 K, Q 4 to 6 | 20 K, Q 6 to 8 | 20 K, Q 8 to 10 | 300 K, Q 2 to 10 |
| --- | --- | --- | --- | --- | --- | --- |
| 0.0 to 0.7 | 7.3 | 12.6 | 50.1 | 51.8 | 42.3 | 165.4 |
| 0.7 to 1.4 | 9.6 | 84.7 | 188.4 | 315.5 | 563.5 | 591.1 |
| 1.4 to 2.1 | 24.2 | 178.4 | 373.3 | 528.5 | 884.3 | 882.5 |
| 2.1 to 2.8 | 28.3 | 191.3 | 479.9 | 790.8 | 1167.1 | 999.7 |
| 2.8 to 3.5 | 30.9 | 240.2 | 577.3 | 1017.0 | 1485.7 | 1198.1 |
| 3.5 to 4.3 | 30.9 | 248.6 | 633.8 | 1083.7 | 1523.4 | 1166.9 |
| 4.3 to 5.0 | 26.3 | 201.5 | 493.7 | 863.1 | 1240.3 | 836.1 |
| 5.0 to 5.7 | 21.9 | 176.8 | 433.3 | 760.1 | 1047.2 | 609.6 |
| 5.7 to 6.4 | 15.5 | 122.1 | 292.4 | 509.3 | 745.7 | 366.9 |
| 6.4 to 7.1 | 14.0 | 104.5 | 263.9 | 465.8 | 664.1 | 341.2 |
| 7.1 to 7.8 | 15.5 | 114.0 | 286.6 | 491.8 | 715.6 | 334.9 |
| 7.8 to 8.5 | 13.9 | 99.1 | 250.5 | 455.5 | 628.8 | 279.5 |
| 8.5 to 9.2 | 8.2 | 51.4 | 137.1 | 239.2 | 322.0 | 146.0 |
| 9.2 to 9.9 | 12.4 | 77.5 | 195.5 | 363.3 | 499.8 | 191.1 |
| 9.9 to 10.6 | 6.8 | 42.9 | 121.5 | 206.0 | 297.4 | 120.9 |
| 10.6 to 11.3 | 3.0 | 23.3 | 58.7 | 100.9 | 150.9 | 64.8 |
| 11.3 to 12.0 | 1.6 | 12.7 | 31.2 | 57.1 | 91.5 | 44.8 |
| 12.0 to 12.8 | 1.9 | 11.6 | 24.9 | 52.6 | 74.1 | 34.7 |
| 12.8 to 13.5 | 3.8 | 22.5 | 58.9 | 100.5 | 134.2 | 61.4 |
| 13.5 to 14.2 | 5.1 | 28.3 | 71.0 | 129.6 | 193.9 | 75.0 |
| 14.2 to 14.9 | 4.4 | 22.2 | 63.6 | 110.3 | 154.3 | 63.2 |
| 14.9 to 15.6 | 2.9 | 13.9 | 37.7 | 64.9 | 87.9 | 34.6 |
| 15.6 to 16.3 | 2.2 | 12.0 | 29.3 | 51.1 | 79.3 | 27.7 |
| 16.3 to 17.0 | 2.1 | 10.6 | 27.8 | 49.9 | 74.0 | 27.1 |
| 17.0 to 17.7 | 1.1 | 7.0 | 17.6 | 34.7 | 42.9 | 17.5 |
| 17.7 to 18.4 | 1.9 | 9.7 | 29.7 | 47.1 | 68.7 | 26.1 |
| 18.4 to 19.1 | 1.5 | 9.1 | 23.5 | 39.2 | 68.8 | 21.3 |
| 19.1 to 19.8 | 1.9 | 13.0 | 32.8 | 59.0 | 86.4 | 30.4 |
| 19.8 to 20.5 | 2.0 | 13.4 | 34.3 | 60.0 | 86.0 | 31.3 |
| 20.5 to 21.3 | 1.5 | 9.1 | 24.1 | 47.5 | 66.9 | 21.3 |
| 21.3 to 22.0 | 1.9 | 11.8 | 30.8 | 55.5 | 84.7 | 25.0 |
| 22.0 to 22.7 | 1.4 | 8.4 | 22.0 | 39.5 | 54.8 | 17.6 |
| 22.7 to 23.4 | 1.1 | 6.8 | 16.3 | 25.9 | 50.5 | 12.8 |
| 23.4 to 24.1 | 0.1 | 1.2 | 2.5 | 5.2 | 7.2 | 2.2 |
| 24.1 to 24.8 | 0.5 | 3.8 | 10.3 | 16.1 | 24.7 | 7.0 |
| 24.8 to 25.5 | 0.0 | 0.0 | 0.3 | 0.1 | 0.0 | 0.1 |
| 26.2 to 26.9 | 1.1 | 3.6 | 10.5 | 22.1 | 33.2 | 8.5 |
| 26.9 to 27.6 | 0.3 | 0.9 | 2.7 | 5.5 | 6.6 | 1.9 |

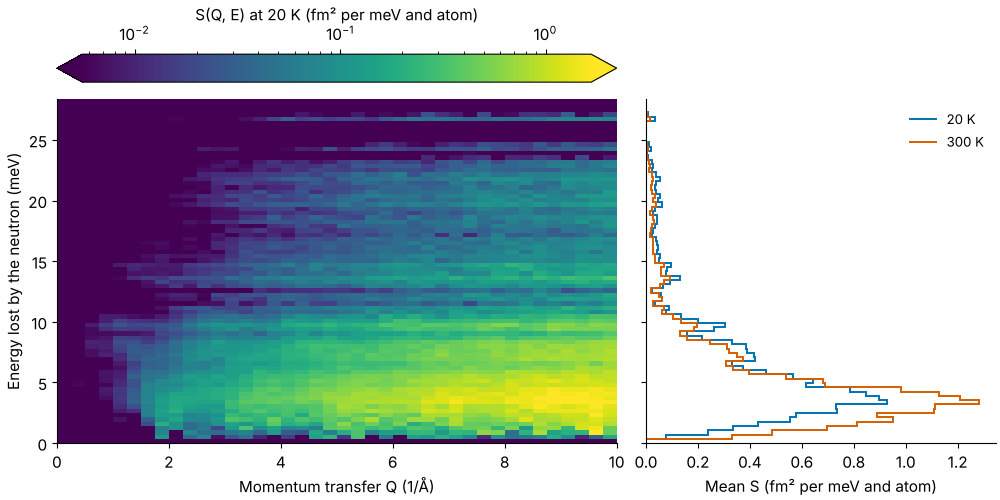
The coherent one-phonon scattering by a powder of ordering F2-1 at 20 K (left, on a logarithmic scale), and its mean over Q from 2 to 10 1/Å at two temperatures (right). The speckle comes from sampling 100 vectors in each shell of Q.

These are the peaks of the mean spectrum at 20 K. A peak is a bin, 0.35 meV wide, that stands over three combined standard errors above the dip between it and any higher one. The search starts after the first bin that lies wholly above 0.1 THz, and at most the ten highest are listed.

| Energy (meV) | THz | S (fm² per meV and atom) | Standard error of S over ten batches of directions |
| --- | --- | --- | --- |
| 3.4 | 0.81 | 0.9292 | ±0.0158 |
| 6.9 | 1.67 | 0.4187 | ±0.0060 |
| 9.7 | 2.36 | 0.3044 | ±0.0070 |
| 11.9 | 2.87 | 0.0602 | ±0.0019 |
| 13.6 | 3.30 | 0.1325 | ±0.0029 |
| 14.7 | 3.55 | 0.0962 | ±0.0039 |
| 18.2 | 4.41 | 0.0421 | ±0.0012 |
| 19.7 | 4.75 | 0.0621 | ±0.0021 |
| 21.8 | 5.27 | 0.0530 | ±0.0015 |
| 26.7 | 6.47 | 0.0347 | ±0.0017 |

### Ordering F2-6

The phonons are the learned potential's, from a supercell of 1280 atoms. In each of 40 shells of Q, 0.25 1/Å thick, 100 vectors were drawn at random. The table gives S(Q, E) in thousandths of fm² per meV and atom, averaged over ranges of Q in 1/Å. Empty rows are skipped. Below the optical modes the scattering comes from few of the vectors, and is the least sure. Warming fills the low modes, but its thermal factor also weakens every one-phonon line, so the warm spectrum can lie under the cold one at high energies.

| Energy (meV) | 20 K, Q 0 to 2 | 20 K, Q 2 to 4 | 20 K, Q 4 to 6 | 20 K, Q 6 to 8 | 20 K, Q 8 to 10 | 300 K, Q 2 to 10 |
| --- | --- | --- | --- | --- | --- | --- |
| 0.0 to 0.7 | 7.1 | 51.2 | 97.9 | 160.4 | 295.0 | 365.0 |
| 0.7 to 1.3 | 17.8 | 108.4 | 298.1 | 472.9 | 705.6 | 888.9 |
| 1.3 to 2.0 | 23.7 | 224.9 | 488.1 | 899.2 | 1189.3 | 1230.3 |
| 2.0 to 2.6 | 28.8 | 244.0 | 554.2 | 924.0 | 1315.5 | 1134.2 |
| 2.6 to 3.3 | 27.2 | 220.8 | 512.6 | 922.1 | 1255.4 | 944.9 |
| 3.3 to 3.9 | 25.2 | 198.8 | 471.2 | 800.5 | 1137.3 | 774.6 |
| 3.9 to 4.6 | 21.1 | 176.6 | 414.3 | 711.4 | 1015.3 | 675.2 |
| 4.6 to 5.2 | 22.7 | 176.3 | 426.5 | 761.4 | 1066.8 | 639.3 |
| 5.2 to 5.9 | 18.1 | 146.9 | 356.3 | 600.8 | 850.2 | 463.0 |
| 5.9 to 6.5 | 16.7 | 127.9 | 327.0 | 527.1 | 803.1 | 364.0 |
| 6.5 to 7.2 | 16.3 | 120.4 | 295.4 | 510.2 | 747.2 | 316.6 |
| 7.2 to 7.8 | 15.9 | 102.3 | 266.8 | 482.5 | 658.0 | 280.4 |
| 7.8 to 8.5 | 14.0 | 93.2 | 245.8 | 432.3 | 591.9 | 245.7 |
| 8.5 to 9.1 | 12.8 | 85.9 | 213.4 | 369.8 | 522.0 | 196.9 |
| 9.1 to 9.8 | 11.9 | 72.3 | 193.3 | 339.0 | 473.8 | 160.7 |
| 9.8 to 10.4 | 9.3 | 62.5 | 157.9 | 280.9 | 405.0 | 136.5 |
| 10.4 to 11.1 | 5.9 | 43.0 | 110.8 | 190.7 | 265.6 | 113.2 |
| 11.1 to 11.7 | 3.2 | 21.6 | 60.9 | 105.1 | 150.3 | 64.4 |
| 11.7 to 12.4 | 1.4 | 7.7 | 20.2 | 38.0 | 56.3 | 20.4 |
| 12.4 to 13.0 | 0.5 | 2.9 | 8.5 | 12.7 | 20.2 | 7.9 |
| 13.0 to 13.7 | 3.6 | 22.4 | 59.7 | 107.8 | 151.4 | 62.1 |
| 13.7 to 14.3 | 4.4 | 23.9 | 59.6 | 115.1 | 159.9 | 58.7 |
| 14.3 to 15.0 | 2.8 | 13.7 | 38.7 | 63.0 | 93.9 | 31.6 |
| 15.0 to 15.6 | 3.8 | 16.7 | 43.6 | 77.5 | 116.3 | 38.3 |
| 15.6 to 16.3 | 3.6 | 17.1 | 45.3 | 80.7 | 113.5 | 37.5 |
| 16.3 to 16.9 | 1.9 | 10.1 | 25.7 | 51.1 | 73.8 | 23.7 |
| 16.9 to 17.6 | 1.7 | 8.8 | 24.8 | 43.8 | 58.8 | 20.6 |
| 17.6 to 18.2 | 2.1 | 11.4 | 31.2 | 55.0 | 78.4 | 27.0 |
| 18.2 to 18.9 | 1.5 | 11.2 | 27.0 | 49.1 | 72.4 | 24.7 |
| 18.9 to 19.5 | 1.4 | 9.4 | 23.7 | 42.1 | 57.7 | 20.5 |
| 19.5 to 20.2 | 1.1 | 7.2 | 18.9 | 32.5 | 50.4 | 15.5 |
| 20.2 to 20.8 | 1.7 | 9.2 | 24.9 | 42.3 | 68.4 | 19.7 |
| 20.8 to 21.5 | 2.3 | 13.5 | 35.2 | 62.5 | 91.7 | 26.3 |
| 21.5 to 22.1 | 2.5 | 12.0 | 34.2 | 63.0 | 86.7 | 23.7 |
| 22.1 to 22.8 | 2.0 | 10.9 | 30.5 | 50.4 | 78.1 | 21.6 |
| 22.8 to 23.4 | 0.7 | 4.3 | 10.1 | 16.1 | 25.3 | 7.3 |
| 23.4 to 24.1 | 0.7 | 6.5 | 14.2 | 24.4 | 36.6 | 10.8 |
| 24.1 to 24.7 | 0.4 | 4.1 | 8.4 | 13.2 | 21.6 | 6.0 |
| 24.7 to 25.4 | 0.0 | 0.4 | 0.8 | 1.3 | 2.0 | 0.6 |

These are the peaks of the mean spectrum at 20 K. A peak is a bin, 0.33 meV wide, that stands over three combined standard errors above the dip between it and any higher one. The search starts after the first bin that lies wholly above 0.1 THz, and at most the ten highest are listed.

| Energy (meV) | THz | S (fm² per meV and atom) | Standard error of S over ten batches of directions |
| --- | --- | --- | --- |
| 2.1 | 0.51 | 0.8209 | ±0.0177 |
| 2.8 | 0.67 | 0.7986 | ±0.0194 |
| 4.7 | 1.14 | 0.6088 | ±0.0112 |
| 13.8 | 3.34 | 0.1042 | ±0.0026 |
| 15.1 | 3.66 | 0.0684 | ±0.0026 |
| 15.8 | 3.81 | 0.0748 | ±0.0015 |
| 17.7 | 4.29 | 0.0549 | ±0.0013 |
| 18.7 | 4.52 | 0.0465 | ±0.0016 |
| 21.3 | 5.15 | 0.0659 | ±0.0020 |
| 22.0 | 5.31 | 0.0541 | ±0.0017 |

### Ordering F2-60

The phonons are the learned potential's, from a supercell of 1280 atoms. In each of 40 shells of Q, 0.25 1/Å thick, 100 vectors were drawn at random. The table gives S(Q, E) in thousandths of fm² per meV and atom, averaged over ranges of Q in 1/Å. Empty rows are skipped. Below the optical modes the scattering comes from few of the vectors, and is the least sure. Warming fills the low modes, but its thermal factor also weakens every one-phonon line, so the warm spectrum can lie under the cold one at high energies.

| Energy (meV) | 20 K, Q 0 to 2 | 20 K, Q 2 to 4 | 20 K, Q 4 to 6 | 20 K, Q 6 to 8 | 20 K, Q 8 to 10 | 300 K, Q 2 to 10 |
| --- | --- | --- | --- | --- | --- | --- |
| 0.0 to 0.7 | 14.7 | 42.0 | 116.0 | 69.9 | 237.7 | 318.9 |
| 0.7 to 1.3 | 10.0 | 116.0 | 248.1 | 493.6 | 578.9 | 828.3 |
| 1.3 to 2.0 | 28.9 | 225.8 | 521.0 | 893.5 | 1275.7 | 1290.5 |
| 2.0 to 2.6 | 29.3 | 257.5 | 566.3 | 1057.1 | 1425.4 | 1257.6 |
| 2.6 to 3.3 | 27.2 | 219.9 | 519.0 | 874.3 | 1222.5 | 942.6 |
| 3.3 to 3.9 | 23.3 | 189.6 | 464.3 | 811.3 | 1136.7 | 785.8 |
| 3.9 to 4.6 | 19.7 | 171.8 | 424.3 | 739.5 | 1040.9 | 686.2 |
| 4.6 to 5.3 | 20.6 | 162.9 | 409.2 | 706.9 | 1005.0 | 588.0 |
| 5.3 to 5.9 | 18.1 | 140.6 | 338.4 | 586.8 | 815.6 | 440.8 |
| 5.9 to 6.6 | 18.3 | 124.5 | 332.6 | 570.2 | 774.9 | 389.4 |
| 6.6 to 7.2 | 16.2 | 115.2 | 302.6 | 518.5 | 722.5 | 320.4 |
| 7.2 to 7.9 | 14.8 | 101.9 | 261.6 | 457.1 | 638.8 | 266.1 |
| 7.9 to 8.5 | 13.1 | 90.0 | 224.8 | 410.2 | 558.3 | 222.3 |
| 8.5 to 9.2 | 13.4 | 85.2 | 223.1 | 393.9 | 560.1 | 209.8 |
| 9.2 to 9.9 | 12.7 | 80.0 | 215.1 | 362.9 | 536.9 | 190.6 |
| 9.9 to 10.5 | 8.6 | 55.1 | 148.0 | 243.5 | 370.5 | 124.1 |
| 10.5 to 11.2 | 4.9 | 33.0 | 85.0 | 137.5 | 218.6 | 72.7 |
| 11.2 to 11.8 | 2.2 | 16.2 | 37.6 | 70.4 | 94.1 | 39.7 |
| 11.8 to 12.5 | 2.1 | 12.6 | 34.0 | 54.5 | 91.7 | 34.6 |
| 12.5 to 13.1 | 3.0 | 18.0 | 46.9 | 78.8 | 113.5 | 45.5 |
| 13.1 to 13.8 | 3.0 | 19.3 | 51.8 | 92.0 | 135.8 | 51.1 |
| 13.8 to 14.5 | 5.6 | 28.2 | 72.6 | 132.2 | 189.1 | 71.5 |
| 14.5 to 15.1 | 3.7 | 19.3 | 45.8 | 90.5 | 135.0 | 44.6 |
| 15.1 to 15.8 | 2.0 | 9.7 | 23.1 | 42.0 | 60.0 | 19.7 |
| 15.8 to 16.4 | 1.7 | 9.5 | 24.4 | 41.1 | 61.1 | 19.7 |
| 16.4 to 17.1 | 2.1 | 12.9 | 27.9 | 48.5 | 73.4 | 24.1 |
| 17.1 to 17.7 | 1.2 | 7.7 | 19.9 | 37.6 | 61.9 | 18.4 |
| 17.7 to 18.4 | 2.0 | 11.6 | 28.4 | 53.7 | 77.6 | 26.1 |
| 18.4 to 19.1 | 1.7 | 9.7 | 25.1 | 44.7 | 67.9 | 21.9 |
| 19.1 to 19.7 | 1.4 | 8.5 | 22.9 | 36.5 | 52.4 | 18.3 |
| 19.7 to 20.4 | 1.9 | 10.5 | 26.7 | 49.1 | 71.2 | 21.9 |
| 20.4 to 21.0 | 2.0 | 11.0 | 29.9 | 53.3 | 79.1 | 22.9 |
| 21.0 to 21.7 | 1.6 | 10.0 | 24.4 | 41.4 | 65.6 | 18.4 |
| 21.7 to 22.3 | 1.5 | 8.8 | 22.3 | 44.0 | 57.0 | 16.5 |
| 22.3 to 23.0 | 2.0 | 10.9 | 27.9 | 51.2 | 69.1 | 19.9 |
| 23.0 to 23.7 | 1.1 | 6.5 | 16.8 | 25.1 | 41.8 | 11.7 |
| 23.7 to 24.3 | 0.8 | 6.2 | 14.8 | 26.3 | 36.9 | 10.9 |
| 24.3 to 25.0 | 0.3 | 2.6 | 6.6 | 11.1 | 18.1 | 4.7 |
| 25.0 to 25.6 | 0.0 | 0.2 | 0.8 | 1.4 | 0.8 | 0.5 |

These are the peaks of the mean spectrum at 20 K. A peak is a bin, 0.33 meV wide, that stands over three combined standard errors above the dip between it and any higher one. The search starts after the first bin that lies wholly above 0.1 THz, and at most the ten highest are listed.

| Energy (meV) | THz | S (fm² per meV and atom) | Standard error of S over ten batches of directions |
| --- | --- | --- | --- |
| 2.1 | 0.52 | 0.9446 | ±0.0194 |
| 7.7 | 1.87 | 0.3812 | ±0.0047 |
| 8.7 | 2.11 | 0.3385 | ±0.0034 |
| 9.7 | 2.34 | 0.3085 | ±0.0047 |
| 13.3 | 3.22 | 0.0839 | ±0.0024 |
| 14.3 | 3.46 | 0.1114 | ±0.0019 |
| 16.6 | 4.01 | 0.0529 | ±0.0009 |
| 17.9 | 4.33 | 0.0515 | ±0.0010 |
| 18.6 | 4.49 | 0.0417 | ±0.0009 |
| 20.5 | 4.97 | 0.0453 | ±0.0011 |

### Limits

As a test, six supercells were drawn from the harmonic phonons' own distribution of displacements, with zero-point motion. This is the rms force that the harmonic constants miss in them, as a share of the whole, at the first of 100, 300 and 600 K where it passes 40%. The test's supercell is smaller than the phonons', and has harmonic constants of its own. A large share need not shift an element's mean frequency much.

| T (K) | All atoms of ordering F2-1 | Mn | Br | Sr | Cs | Hg | Pb |
| --- | --- | --- | --- | --- | --- | --- | --- |
| 300 | 50% | 40% | 48% | 35% | 67% | 56% | 38% |

| T (K) | All atoms of ordering F2-6 | Mn | Br | Sr | Cs | Hg | Pb |
| --- | --- | --- | --- | --- | --- | --- | --- |
| 300 | 51% | 49% | 50% | 34% | 66% | 63% | 38% |

| T (K) | All atoms of ordering F2-60 | Mn | Br | Sr | Cs | Hg | Pb |
| --- | --- | --- | --- | --- | --- | --- | --- |
| 300 | 57% | 47% | 56% | 31% | 74% | 65% | 33% |

The bars cover the sampling alone. Incoherent scattering, absorption, scattering by several phonons and the modes' widths are left out, as is which Q and E an instrument can reach. With the force constants interpolated between the supercell's own wave vectors, ordering F2-6 has imaginary modes down to 0.10i THz, which are left out of any sum that meets them. At q = (1/2, 1/2, 1/2) in the conventional cell's reciprocal axes, interpolation gives 0.08i THz, and a supercell that holds that wave vector gives 0.12i THz. So the potential has a weak instability there, and values that hang on the lowest modes are unsure. With the force constants interpolated between the supercell's own wave vectors, ordering F2-60 has imaginary modes down to 0.17i THz, which are left out of any sum that meets them. At q = (−1/2, 1/2, −1/2) in the conventional cell's reciprocal axes, interpolation gives 0.15i THz, and a supercell that holds that wave vector gives 0.17i THz. So the potential has a weak instability there, and values that hang on the lowest modes are unsure. In ordering F2-1 50% of the rms force at 300 K isn't harmonic, so its values at that temperature and above are rough. In ordering F2-6 51% of the rms force at 300 K isn't harmonic, so its values at that temperature and above are rough. In ordering F2-60 57% of the rms force at 300 K isn't harmonic, so its values at that temperature and above are rough. No separate long-range electric term is added to the phonons, so the splitting of longitudinal from transverse optical modes is missing at Γ and rough near it. Neutrons are strongly absorbed by natural Hg, and that absorption is left out. The potential has no spins, and magnetic scattering is left out.

## Powder patterns and thermal motion of polymorph F2

DFT here is VASP in r²SCAN+rVV10.

The phonons here are calculated in the learned interatomic potential that was used for the structure search.

A powder pattern is how a laboratory would recognise the phase. The lines' places follow from the cell by Bragg's law, λ = 2d sin θ, and their strengths from the structure factor F = Σ f·exp(−2π² g·U·g)·exp(2πi g·r), summed over the atoms. Here g is the reciprocal vector of length 1/d, r an atom's place, U its tensor of mean square displacements, and f its scattering strength. For X-rays f starts at the atomic number and falls with sin θ/λ, and for neutrons it's a fixed length, which doesn't grow with the atomic number. Both come from standard tables for neutral, natural atoms. The wavelength is set to λ = 1.5406 Å (copper Kα₁) throughout.

Polymorph F2 is an ensemble of orderings. Patterns were simulated for ordering F2-1 (P-1, 40 atoms), ordering F2-6 (P1, 40 atoms) and ordering F2-60 (P1, 40 atoms), which stand for 65%, 18% and 15% of its weight at 300 K, each for itself and for any uncalculated orderings that are assigned to it. The drawn pattern is their sum with those weights. Each is a periodic ordering, so disorder within a crystal isn't included.

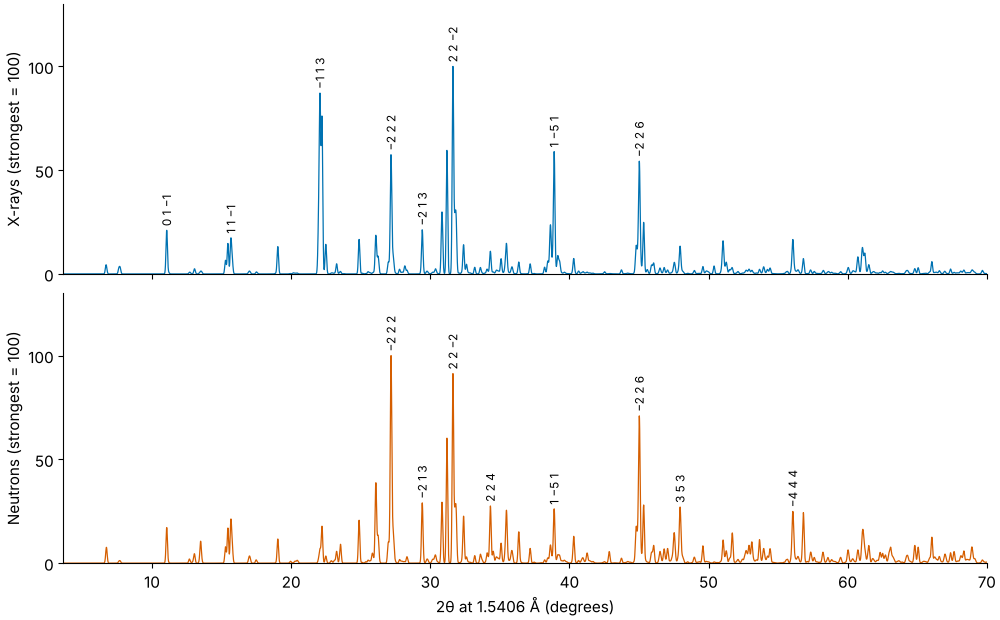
The calculated powder pattern of ordering F2-1, ordering F2-6 and ordering F2-60, added by their weights as separate crystallites, for X-rays (top) and neutrons (bottom). Lines are given a full width of 0.12°, and some strong peaks are labelled, in the conventional cell of ordering F2-1, by the reflection that adds the most at their top. Every ordering is drawn in its static cell, since not all have an expansion.

### Ordering F2-1

DFT's static cell, in P-1, has a = 7.994, b = 13.966 and c = 13.980 Å, with α = 69.8°, β = 90.0° and γ = 90.0°. The thermal strain comes from the learned potential's phonons in twelve strained cells. To first order it is the elastic compliance times Σ E·γ/V, where E is a mode's energy with its zero-point part, γ its Grüneisen tensor and V the volume. At 300 K that gives 1.06%, 1.15% and 0.30% along a, b and c. The cell then has a = 8.078, b = 14.126 and c = 14.022 Å, with α = 70.5°, β = 89.9° and γ = 90.1°, which is 3.0% larger in volume. The fractional coordinates are left as DFT's.

#### Thermal motion

An atom of mass m has U = Σ E·e·e*/(m·ω²), averaged over the mesh's wave vectors and summed over the branches, where E is a mode's energy with its zero-point part and e the atom's part of its eigenvector. These come from the learned potential's harmonic phonons, on a mesh of 10×6×6. A finite mesh misses a little of the longest waves' motion. At 300 K the distinct sites have the following, in Å², with B = 8π²U for the mean.

| Element and Wyckoff letter | x | y | z | Least U | Middle | Greatest | Mean U | B |
| --- | --- | --- | --- | --- | --- | --- | --- | --- |
| Mn i | 0.4996 | 0.7532 | 0.2467 | 0.0171 | 0.0174 | 0.0178 | 0.0174 | 1.38 |
| Br i | 0.7363 | 0.1299 | 0.8683 | 0.0176 | 0.0376 | 0.0658 | 0.0403 | 3.18 |
| Br i | 0.0013 | 0.8858 | 0.8878 | 0.0140 | 0.0747 | 0.0757 | 0.0548 | 4.33 |
| Br i | 0.7398 | 0.8674 | 0.1334 | 0.0175 | 0.0369 | 0.0627 | 0.0390 | 3.08 |
| Br i | 0.8298 | 0.9147 | 0.5867 | 0.0180 | 0.0411 | 0.0644 | 0.0412 | 3.25 |
| Br i | 0.0001 | 0.6302 | 0.6259 | 0.0135 | 0.1007 | 0.1108 | 0.0750 | 5.92 |
| Br i | 0.6711 | 0.6677 | 0.8374 | 0.0178 | 0.0411 | 0.0636 | 0.0408 | 3.22 |
| Br i | 0.4978 | 0.6323 | 0.1335 | 0.0140 | 0.0765 | 0.0789 | 0.0565 | 4.46 |
| Br i | 0.2609 | 0.6319 | 0.3667 | 0.0154 | 0.0419 | 0.0659 | 0.0411 | 3.24 |
| Br i | 0.1694 | 0.5852 | 0.9142 | 0.0180 | 0.0411 | 0.0644 | 0.0412 | 3.25 |
| Br i | 0.7325 | 0.6287 | 0.3691 | 0.0156 | 0.0409 | 0.0625 | 0.0397 | 3.13 |
| Br i | 0.6711 | 0.1616 | 0.3312 | 0.0178 | 0.0410 | 0.0636 | 0.0408 | 3.22 |
| Br i | 0.5010 | 0.1363 | 0.6296 | 0.0140 | 0.0766 | 0.0791 | 0.0566 | 4.47 |
| Sr e | 0.5000 | 0.5000 | 0.0000 | 0.0148 | 0.0195 | 0.0201 | 0.0181 | 1.43 |
| Sr f | 0.5000 | 0.0000 | 0.5000 | 0.0148 | 0.0195 | 0.0200 | 0.0181 | 1.43 |
| Cs i | 0.9972 | 0.8630 | 0.3612 | 0.0344 | 0.0456 | 0.0549 | 0.0450 | 3.55 |
| Cs i | 0.9991 | 0.6396 | 0.1365 | 0.0344 | 0.0455 | 0.0546 | 0.0448 | 3.54 |
| Cs i | 0.5010 | 0.6163 | 0.6141 | 0.0354 | 0.0432 | 0.0526 | 0.0437 | 3.45 |
| Cs i | 0.4995 | 0.1098 | 0.1085 | 0.0332 | 0.0446 | 0.0617 | 0.0465 | 3.67 |
| Hg a | 0.0000 | 0.0000 | 0.0000 | 0.0127 | 0.0309 | 0.0323 | 0.0253 | 2.00 |
| Pb i | 0.0002 | 0.7540 | 0.7542 | 0.0142 | 0.0216 | 0.0222 | 0.0193 | 1.53 |
| Pb g | 0.0000 | 0.5000 | 0.5000 | 0.0153 | 0.0160 | 0.0166 | 0.0160 | 1.26 |

| T (K) | Mean U of Mn | Mean U of Br | Mean U of Sr | Mean U of Cs | Mean U of Hg | Mean U of Pb |
| --- | --- | --- | --- | --- | --- | --- |
| 0 | 0.0027 | 0.0039 | 0.0022 | 0.0034 | 0.0020 | 0.0015 |
| 100 | 0.0064 | 0.0162 | 0.0064 | 0.0153 | 0.0086 | 0.0062 |
| 200 | 0.0118 | 0.0316 | 0.0122 | 0.0301 | 0.0169 | 0.0122 |
| 300 | 0.0174 | 0.0472 | 0.0181 | 0.0450 | 0.0253 | 0.0182 |
| 400 | 0.0231 | 0.0629 | 0.0241 | 0.0600 | 0.0337 | 0.0242 |
| 600 | 0.0345 | 0.0942 | 0.0360 | 0.0899 | 0.0505 | 0.0363 |
| 900 | 0.0516 | 0.1413 | 0.0540 | 0.1348 | 0.0757 | 0.0544 |

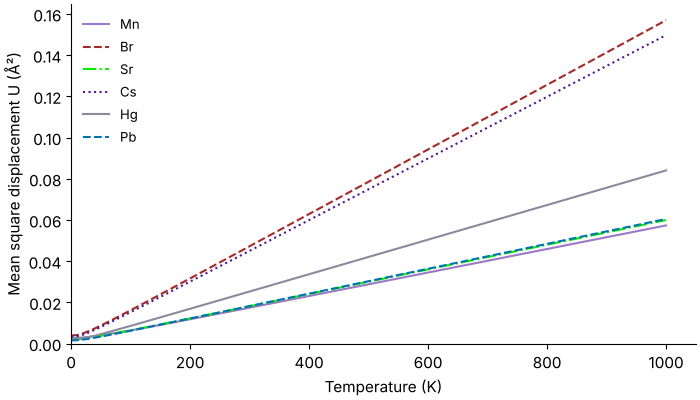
The harmonic mean square displacement along one direction in ordering F2-1, averaged over directions and over each element's atoms. What remains at 0 K is zero-point motion.

#### The strongest X-ray line, worked through

For 0 4 4, d = 2.8735 Å, so 2θ = 31.10° and sin θ/λ = 0.1740 per Å. Each element's sum is over its atoms in the calculated cell of 40, and holds their phases and thermal factors.

| Element | f (electrons) | Sum, real part | Imaginary part |
| --- | --- | --- | --- |
| Mn | 19.90 | 1.919 | 0.000 |
| Br | 28.94 | 20.763 | 0.000 |
| Sr | 31.11 | 1.930 | 0.000 |
| Cs | 45.66 | 5.835 | 0.000 |
| Hg | 70.22 | 0.970 | 0.000 |
| Pb | 71.63 | 2.857 | 0.000 |

Adding f times each sum gives |F| = 1238.3 electrons. The line's strength is |F|² times the number of equivalent reflections, 2, times the Lorentz and polarisation factor (1 + cos²2θ)/(sin²θ·cos θ) = 25.0. Neutrons have the same form without the factor 1 + cos²2θ.

#### Lines

From 2θ = 3.1° to 70°, 333 distinct reflections reach 1% of the strongest for X-rays or for neutrons. These are the 150 strongest. Reflections that overlap are listed apart.

| h k l | d (Å) | 2θ (°) | Equivalents | X-ray F (electrons) | X-ray strength (strongest = 100) | Neutron F (fm) | Neutron strength (strongest = 100) |
| --- | --- | --- | --- | --- | --- | --- | --- |
| 0 1 1 | 11.4939 | 7.69 | 2 | 63.6 | 4.7 | 7.0 | 1.6 |
| 0 1 −1 | 8.1216 | 10.88 | 2 | 175.4 | 17.6 | 29.8 | 14.4 |
| 1 0 0 | 8.0784 | 10.94 | 2 | 175.1 | 17.3 | 29.7 | 14.2 |
| 0 2 0 | 6.6576 | 13.29 | 2 | 10.6 | 0.0 | 18.2 | 3.6 |
| −1 1 1 | 6.6101 | 13.38 | 2 | 7.2 | 0.0 | 18.7 | 3.8 |
| 0 0 2 | 6.6084 | 13.39 | 2 | 2.9 | 0.0 | 19.2 | 4.0 |
| 1 1 1 | 6.6083 | 13.39 | 2 | 3.4 | 0.0 | 19.1 | 3.9 |
| 0 2 2 | 5.7470 | 15.41 | 2 | 294.9 | 24.5 | 58.6 | 28.0 |
| 1 −1 1 | 5.7355 | 15.44 | 2 | 214.4 | 12.9 | 43.9 | 15.6 |
| 1 1 −1 | 5.7195 | 15.48 | 2 | 214.5 | 12.9 | 43.9 | 15.6 |
| 0 3 1 | 4.7088 | 18.83 | 2 | 173.3 | 5.6 | 30.1 | 5.0 |
| −1 2 2 | 4.6835 | 18.93 | 2 | 173.0 | 5.5 | 30.1 | 4.9 |
| 1 2 2 | 4.6822 | 18.94 | 2 | 171.0 | 5.4 | 29.6 | 4.8 |
| 0 1 3 | 4.6739 | 18.97 | 2 | 172.0 | 5.4 | 29.7 | 4.8 |
| −1 3 1 | 4.0714 | 21.81 | 2 | 469.9 | 30.5 | 23.4 | 2.3 |
| 1 3 1 | 4.0649 | 21.85 | 2 | 467.8 | 30.1 | 23.0 | 2.2 |
| 0 2 −2 | 4.0608 | 21.87 | 2 | 626.3 | 53.8 | 55.7 | 12.8 |
| 1 1 3 | 4.0480 | 21.94 | 2 | 465.9 | 29.6 | 22.7 | 2.1 |
| −1 1 3 | 4.0432 | 21.97 | 2 | 469.5 | 30.0 | 23.5 | 2.3 |
| 2 0 0 | 4.0392 | 21.99 | 2 | 627.6 | 53.4 | 56.0 | 12.8 |
| 0 3 −1 | 3.8384 | 23.15 | 2 | 57.1 | 0.4 | 31.1 | 3.6 |
| 0 3 3 | 3.8313 | 23.20 | 2 | 250.0 | 7.6 | 48.8 | 8.7 |
| 0 1 −3 | 3.8194 | 23.27 | 2 | 50.5 | 0.3 | 30.2 | 3.3 |
| −2 1 1 | 3.8111 | 23.32 | 2 | 54.2 | 0.4 | 30.6 | 3.4 |
| 2 1 1 | 3.8104 | 23.33 | 2 | 53.4 | 0.3 | 30.8 | 3.4 |
| 1 −2 2 | 3.6323 | 24.49 | 2 | 362.3 | 14.2 | 73.0 | 17.6 |
| 2 1 −1 | 3.6126 | 24.62 | 2 | 362.1 | 14.0 | 73.1 | 17.5 |
| 1 3 −1 | 3.4633 | 25.70 | 2 | 213.2 | 4.4 | 66.2 | 13.2 |
| 2 −2 0 | 3.4571 | 25.75 | 2 | 204.3 | 4.1 | 65.1 | 12.7 |
| 2 0 2 | 3.4496 | 25.81 | 2 | 221.0 | 4.7 | 68.8 | 14.2 |
| 1 1 −3 | 3.4496 | 25.81 | 2 | 213.8 | 4.4 | 67.8 | 13.7 |
| 0 4 0 | 3.3288 | 26.76 | 2 | 499.0 | 22.4 | 117.0 | 38.2 |
| −2 2 2 | 3.3051 | 26.96 | 2 | 500.9 | 22.2 | 117.7 | 38.1 |
| 0 0 4 | 3.3042 | 26.96 | 2 | 495.3 | 21.7 | 116.6 | 37.3 |
| 2 2 2 | 3.3042 | 26.96 | 2 | 494.3 | 21.6 | 116.3 | 37.2 |
| 1 −4 0 | 3.0804 | 28.96 | 2 | 348.9 | 9.2 | 72.2 | 12.5 |
| 2 3 1 | 3.0630 | 29.13 | 2 | 345.0 | 8.9 | 71.7 | 12.2 |
| 1 0 4 | 3.0605 | 29.15 | 2 | 348.2 | 9.1 | 72.4 | 12.4 |
| −2 1 3 | 3.0540 | 29.22 | 2 | 353.0 | 9.3 | 73.3 | 12.7 |
| 0 4 4 | 2.8735 | 31.10 | 2 | 1238.3 | 100.0 | 218.3 | 100.0 |
| 2 −2 2 | 2.8677 | 31.16 | 2 | 1157.0 | 86.9 | 192.9 | 77.8 |
| 2 2 −2 | 2.8598 | 31.25 | 2 | 1155.7 | 86.2 | 192.8 | 77.3 |
| 0 5 1 | 2.7978 | 31.96 | 2 | 309.4 | 5.9 | 67.8 | 9.2 |
| −2 3 3 | 2.7801 | 32.17 | 2 | 307.1 | 5.7 | 67.3 | 8.9 |
| 2 3 3 | 2.7793 | 32.18 | 2 | 314.7 | 6.0 | 68.9 | 9.3 |
| 0 1 5 | 2.7759 | 32.22 | 2 | 311.8 | 5.9 | 68.1 | 9.1 |
| 0 3 −3 | 2.7072 | 33.06 | 2 | 215.9 | 2.7 | 43.4 | 3.5 |
| 3 0 0 | 2.6928 | 33.24 | 2 | 216.0 | 2.6 | 43.6 | 3.5 |
| 1 5 1 | 2.6420 | 33.90 | 2 | 201.5 | 2.2 | 68.1 | 8.3 |
| −2 4 2 | 2.6365 | 33.98 | 2 | 200.8 | 2.2 | 67.0 | 8.0 |
| 2 2 4 | 2.6266 | 34.11 | 2 | 205.8 | 2.3 | 68.2 | 8.2 |
| −1 1 5 | 2.6238 | 34.14 | 2 | 198.8 | 2.1 | 66.2 | 7.7 |
| −1 5 3 | 2.5750 | 34.81 | 2 | 249.7 | 3.2 | 49.2 | 4.1 |
| 1 5 3 | 2.5732 | 34.84 | 2 | 248.0 | 3.1 | 48.7 | 4.0 |
| 1 −3 3 | 2.5691 | 34.90 | 2 | 325.5 | 5.4 | 74.3 | 9.3 |
| 1 3 −3 | 2.5648 | 34.96 | 2 | 314.6 | 5.0 | 71.6 | 8.7 |
| 1 3 5 | 2.5632 | 34.98 | 2 | 249.4 | 3.1 | 49.0 | 4.0 |
| −1 3 5 | 2.5622 | 34.99 | 2 | 253.8 | 3.3 | 50.2 | 4.2 |
| 3 −1 1 | 2.5581 | 35.05 | 2 | 316.8 | 5.1 | 72.2 | 8.8 |
| 3 1 −1 | 2.5538 | 35.11 | 2 | 325.1 | 5.3 | 74.2 | 9.2 |
| 1 −2 4 | 2.5032 | 35.84 | 2 | 158.9 | 1.2 | 44.4 | 3.2 |
| 0 1 −5 | 2.4417 | 36.78 | 2 | 223.4 | 2.3 | 45.9 | 3.2 |
| 0 6 2 | 2.3544 | 38.20 | 2 | 478.4 | 9.5 | 48.4 | 3.4 |
| 1 −5 1 | 2.3520 | 38.23 | 2 | 549.2 | 12.5 | 61.7 | 5.5 |
| 1 5 −1 | 2.3486 | 38.29 | 2 | 542.9 | 12.2 | 60.2 | 5.2 |
| −2 4 4 | 2.3418 | 38.41 | 2 | 476.4 | 9.3 | 48.1 | 3.3 |
| 2 4 4 | 2.3411 | 38.42 | 2 | 482.9 | 9.6 | 49.9 | 3.5 |
| −3 3 1 | 2.3394 | 38.45 | 2 | 540.7 | 12.0 | 59.6 | 5.0 |
| 1 −1 5 | 2.3388 | 38.46 | 2 | 547.6 | 12.3 | 61.9 | 5.4 |
| 0 2 6 | 2.3370 | 38.49 | 2 | 479.0 | 9.4 | 49.2 | 3.4 |
| 1 1 −5 | 2.3357 | 38.51 | 2 | 534.2 | 11.7 | 58.5 | 4.8 |
| 3 3 1 | 2.3357 | 38.51 | 2 | 547.6 | 12.3 | 61.5 | 5.4 |
| 3 1 3 | 2.3346 | 38.53 | 2 | 536.5 | 11.8 | 58.9 | 4.9 |
| −3 1 3 | 2.3319 | 38.58 | 2 | 545.6 | 12.1 | 61.0 | 5.3 |
| −1 6 2 | 2.2615 | 39.83 | 2 | 293.5 | 3.3 | 65.6 | 5.7 |
| 2 5 3 | 2.2524 | 40.00 | 2 | 291.2 | 3.2 | 64.7 | 5.5 |
| 1 2 6 | 2.2457 | 40.12 | 2 | 293.1 | 3.2 | 65.1 | 5.6 |
| −2 3 5 | 2.2453 | 40.13 | 2 | 294.5 | 3.2 | 66.2 | 5.8 |
| −2 6 2 | 2.0357 | 44.47 | 2 | 900.1 | 24.0 | 167.5 | 30.7 |
| 2 6 2 | 2.0324 | 44.54 | 2 | 891.6 | 23.5 | 165.6 | 30.0 |
| 0 4 −4 | 2.0304 | 44.59 | 2 | 805.8 | 19.1 | 137.7 | 20.7 |
| 2 2 6 | 2.0240 | 44.74 | 2 | 887.2 | 23.0 | 165.1 | 29.6 |
| −2 2 6 | 2.0216 | 44.80 | 2 | 892.0 | 23.2 | 166.3 | 29.9 |
| 4 0 0 | 2.0196 | 44.84 | 2 | 808.6 | 19.0 | 138.4 | 20.7 |
| 0 5 −3 | 2.0022 | 45.25 | 2 | 267.9 | 2.0 | 54.9 | 3.2 |
| 0 3 −5 | 1.9968 | 45.38 | 2 | 273.8 | 2.1 | 55.6 | 3.3 |
| −4 1 1 | 1.9892 | 45.57 | 2 | 269.1 | 2.0 | 54.9 | 3.2 |
| 4 1 1 | 1.9890 | 45.57 | 2 | 274.8 | 2.1 | 55.9 | 3.3 |
| 1 4 −4 | 1.9679 | 46.09 | 2 | 267.1 | 2.0 | 61.0 | 3.8 |
| 4 −1 1 | 1.9612 | 46.25 | 2 | 266.4 | 1.9 | 61.0 | 3.8 |
| 1 −3 5 | 1.9396 | 46.80 | 2 | 149.6 | 0.6 | 58.4 | 3.4 |
| 2 4 6 | 1.9374 | 46.86 | 2 | 143.3 | 0.5 | 56.0 | 3.1 |
| 4 2 0 | 1.9313 | 47.01 | 2 | 141.3 | 0.5 | 56.5 | 3.2 |
| 4 0 −2 | 1.9303 | 47.04 | 2 | 150.5 | 0.6 | 57.5 | 3.3 |
| −1 7 1 | 1.9225 | 47.24 | 2 | 322.5 | 2.7 | 72.8 | 5.2 |
| 1 7 1 | 1.9205 | 47.29 | 2 | 320.9 | 2.7 | 72.3 | 5.2 |
| 0 6 6 | 1.9157 | 47.42 | 2 | 297.8 | 2.3 | 58.6 | 3.4 |
| −3 5 3 | 1.9133 | 47.48 | 2 | 320.9 | 2.6 | 72.4 | 5.1 |
| 3 5 3 | 1.9110 | 47.54 | 2 | 328.7 | 2.8 | 74.3 | 5.4 |
| 1 1 7 | 1.9081 | 47.62 | 2 | 331.6 | 2.8 | 75.1 | 5.5 |
| 3 3 5 | 1.9081 | 47.62 | 2 | 320.8 | 2.6 | 72.1 | 5.1 |
| −3 3 5 | 1.9068 | 47.65 | 2 | 325.3 | 2.7 | 73.6 | 5.3 |
| −1 1 7 | 1.9065 | 47.66 | 2 | 315.7 | 2.5 | 70.9 | 4.9 |
| 1 6 −2 | 1.8661 | 48.76 | 2 | 255.1 | 1.6 | 60.0 | 3.4 |
| 1 2 −6 | 1.8574 | 49.00 | 2 | 254.8 | 1.5 | 60.7 | 3.4 |
| −4 3 1 | 1.8573 | 49.01 | 2 | 257.7 | 1.6 | 61.2 | 3.5 |
| 4 1 3 | 1.8548 | 49.08 | 2 | 250.7 | 1.5 | 59.4 | 3.3 |
| 2 −4 4 | 1.8161 | 50.19 | 2 | 520.2 | 6.1 | 71.0 | 4.5 |
| 2 4 −4 | 1.8121 | 50.31 | 2 | 522.7 | 6.1 | 71.8 | 4.6 |
| 4 −2 2 | 1.8103 | 50.37 | 2 | 526.7 | 6.2 | 72.6 | 4.7 |
| 4 2 −2 | 1.8063 | 50.49 | 2 | 520.7 | 6.0 | 71.1 | 4.5 |
| 2 5 −3 | 1.7919 | 50.92 | 2 | 160.7 | 0.6 | 60.0 | 3.1 |
| 4 −3 1 | 1.7893 | 51.00 | 2 | 161.5 | 0.6 | 60.3 | 3.2 |
| 0 8 4 | 1.7378 | 52.62 | 2 | 173.9 | 0.6 | 70.5 | 4.1 |
| −2 6 6 | 1.7310 | 52.85 | 2 | 177.9 | 0.6 | 71.8 | 4.2 |
| 2 6 6 | 1.7307 | 52.86 | 2 | 166.4 | 0.6 | 68.8 | 3.9 |
| 0 4 8 | 1.7273 | 52.97 | 2 | 169.7 | 0.6 | 69.7 | 4.0 |
| 0 8 0 | 1.6644 | 55.14 | 2 | 647.3 | 7.6 | 119.7 | 11.0 |
| −4 4 4 | 1.6525 | 55.57 | 2 | 650.6 | 7.6 | 121.0 | 11.1 |
| 0 0 8 | 1.6521 | 55.58 | 2 | 638.3 | 7.3 | 118.4 | 10.6 |
| 4 4 4 | 1.6521 | 55.58 | 2 | 639.4 | 7.3 | 118.2 | 10.6 |
| 2 −7 1 | 1.6457 | 55.82 | 2 | 304.7 | 1.6 | 84.3 | 5.3 |
| 2 7 −1 | 1.6425 | 55.94 | 2 | 307.8 | 1.7 | 85.0 | 5.4 |
| 0 7 7 | 1.6420 | 55.96 | 2 | 300.0 | 1.6 | 67.6 | 3.4 |
| −4 5 1 | 1.6392 | 56.06 | 2 | 306.5 | 1.6 | 84.9 | 5.4 |
| 2 −1 7 | 1.6366 | 56.16 | 2 | 304.9 | 1.6 | 83.6 | 5.2 |
| 4 5 1 | 1.6359 | 56.18 | 2 | 308.2 | 1.7 | 85.1 | 5.4 |
| 4 1 5 | 1.6344 | 56.24 | 2 | 311.2 | 1.7 | 85.6 | 5.4 |
| 2 1 −7 | 1.6337 | 56.26 | 2 | 309.9 | 1.7 | 85.4 | 5.4 |
| −4 1 5 | 1.6318 | 56.34 | 2 | 304.0 | 1.6 | 84.0 | 5.2 |
| 0 9 1 | 1.5278 | 60.56 | 2 | 342.9 | 1.7 | 69.8 | 3.2 |
| 0 9 5 | 1.5264 | 60.61 | 2 | 324.8 | 1.6 | 79.2 | 4.1 |
| −2 7 7 | 1.5213 | 60.84 | 2 | 320.8 | 1.5 | 78.1 | 4.0 |
| 2 7 7 | 1.5210 | 60.86 | 2 | 327.7 | 1.6 | 80.1 | 4.2 |
| 0 5 9 | 1.5181 | 60.98 | 2 | 323.1 | 1.5 | 78.8 | 4.1 |
| 4 5 5 | 1.5170 | 61.03 | 2 | 347.4 | 1.7 | 70.7 | 3.3 |
| 0 1 9 | 1.5159 | 61.08 | 2 | 341.2 | 1.7 | 69.2 | 3.1 |
| 2 −5 5 | 1.5085 | 61.41 | 2 | 287.4 | 1.2 | 74.9 | 3.6 |
| 5 2 −2 | 1.4998 | 61.81 | 2 | 286.0 | 1.2 | 75.0 | 3.6 |
| 2 −7 3 | 1.4617 | 63.60 | 2 | 273.4 | 1.0 | 73.1 | 3.3 |
| 2 −3 7 | 1.4564 | 63.86 | 2 | 284.2 | 1.1 | 75.9 | 3.5 |
| 5 4 0 | 1.4521 | 64.07 | 2 | 280.0 | 1.0 | 75.1 | 3.4 |
| 5 0 −4 | 1.4502 | 64.17 | 2 | 273.2 | 1.0 | 73.6 | 3.3 |
| 0 8 8 | 1.4367 | 64.84 | 2 | 611.7 | 4.7 | 139.0 | 11.6 |
| 4 −4 4 | 1.4339 | 64.99 | 2 | 662.1 | 5.5 | 136.9 | 11.2 |
| 4 4 −4 | 1.4299 | 65.19 | 2 | 658.6 | 5.4 | 136.2 | 11.0 |
| 0 6 −6 | 1.3536 | 69.37 | 2 | 476.8 | 2.5 | 87.4 | 4.2 |
| 6 0 0 | 1.3464 | 69.80 | 2 | 480.9 | 2.5 | 88.3 | 4.2 |
| 0 7 −5 | 1.3455 | 69.85 | 2 | 224.5 | 0.5 | 83.3 | 3.8 |
| 0 5 −7 | 1.3431 | 69.99 | 2 | 216.7 | 0.5 | 81.9 | 3.6 |

### Ordering F2-6

DFT's static cell, in P1, has a = 7.905, b = 14.043 and c = 14.120 Å, with α = 69.2°, β = 89.9° and γ = 89.7°. No thermal expansion could be calculated for it, so that cell is used, and a warm sample's lines would shift.

#### Thermal motion

An atom of mass m has U = Σ E·e·e*/(m·ω²), averaged over the mesh's wave vectors and summed over the branches, where E is a mode's energy with its zero-point part and e the atom's part of its eigenvector. These come from the learned potential's harmonic phonons, on a mesh of 10×6×6. A finite mesh misses a little of the longest waves' motion. At 300 K the distinct sites have the following, in Å², with B = 8π²U for the mean.

| Element and Wyckoff letter | x | y | z | Least U | Middle | Greatest | Mean U | B |
| --- | --- | --- | --- | --- | --- | --- | --- | --- |
| Mn a | 0.5003 | 0.2502 | 0.7495 | 0.0179 | 0.0196 | 0.0207 | 0.0194 | 1.53 |
| Mn a | 0.0001 | 0.2493 | 0.2509 | 0.0170 | 0.0187 | 0.0206 | 0.0188 | 1.48 |
| Br a | 0.3211 | 0.1208 | 0.8972 | 0.0179 | 0.0675 | 0.0860 | 0.0571 | 4.51 |
| Br a | 0.0107 | 0.1329 | 0.1349 | 0.0150 | 0.0539 | 0.0755 | 0.0481 | 3.80 |
| Br a | 0.2424 | 0.8602 | 0.1338 | 0.0241 | 0.0534 | 0.0853 | 0.0543 | 4.29 |
| Br a | 0.1886 | 0.3925 | 0.1148 | 0.0183 | 0.0489 | 0.0546 | 0.0406 | 3.21 |
| Br a | 0.9905 | 0.3652 | 0.3673 | 0.0150 | 0.0550 | 0.0780 | 0.0493 | 3.89 |
| Br a | 0.2828 | 0.1624 | 0.3433 | 0.0164 | 0.0472 | 0.0750 | 0.0462 | 3.65 |
| Br a | 0.7338 | 0.8850 | 0.1167 | 0.0218 | 0.0449 | 0.0798 | 0.0488 | 3.86 |
| Br a | 0.4981 | 0.8751 | 0.3693 | 0.0187 | 0.0598 | 0.0750 | 0.0512 | 4.04 |
| Br a | 0.7570 | 0.6380 | 0.3634 | 0.0249 | 0.0582 | 0.0728 | 0.0520 | 4.10 |
| Br a | 0.8100 | 0.1066 | 0.3873 | 0.0170 | 0.0463 | 0.0537 | 0.0390 | 3.08 |
| Br a | 0.4883 | 0.1237 | 0.6427 | 0.0159 | 0.0631 | 0.0735 | 0.0508 | 4.01 |
| Br a | 0.6699 | 0.8404 | 0.6603 | 0.0171 | 0.0504 | 0.0608 | 0.0428 | 3.38 |
| Br a | 0.2652 | 0.6161 | 0.3821 | 0.0221 | 0.0455 | 0.0749 | 0.0475 | 3.75 |
| Br a | 0.9848 | 0.6087 | 0.6347 | 0.0141 | 0.0826 | 0.1154 | 0.0707 | 5.58 |
| Br a | 0.2155 | 0.3412 | 0.6586 | 0.0202 | 0.0622 | 0.0942 | 0.0589 | 4.65 |
| Br a | 0.1680 | 0.9070 | 0.5781 | 0.0176 | 0.0442 | 0.0638 | 0.0419 | 3.31 |
| Br a | 0.0121 | 0.8914 | 0.8651 | 0.0141 | 0.0823 | 0.1131 | 0.0698 | 5.51 |
| Br a | 0.3283 | 0.6580 | 0.8409 | 0.0174 | 0.0541 | 0.0638 | 0.0451 | 3.56 |
| Br a | 0.6786 | 0.3791 | 0.6011 | 0.0181 | 0.0684 | 0.0840 | 0.0568 | 4.49 |
| Br a | 0.5141 | 0.3768 | 0.8559 | 0.0195 | 0.0638 | 0.0765 | 0.0533 | 4.20 |
| Br a | 0.7853 | 0.1598 | 0.8413 | 0.0199 | 0.0628 | 0.0944 | 0.0590 | 4.66 |
| Br a | 0.8285 | 0.5915 | 0.9229 | 0.0180 | 0.0445 | 0.0659 | 0.0428 | 3.38 |
| Br a | 0.5025 | 0.6253 | 0.1272 | 0.0218 | 0.0529 | 0.0658 | 0.0468 | 3.70 |
| Br a | 0.7191 | 0.3375 | 0.1577 | 0.0173 | 0.0526 | 0.0849 | 0.0516 | 4.07 |
| Sr a | 0.4956 | 0.0074 | 0.4984 | 0.0178 | 0.0202 | 0.0203 | 0.0194 | 1.53 |
| Sr a | 0.9985 | 0.7498 | 0.7501 | 0.0151 | 0.0198 | 0.0219 | 0.0189 | 1.49 |
| Cs a | 0.0057 | 0.6258 | 0.1432 | 0.0405 | 0.0522 | 0.0805 | 0.0577 | 4.56 |
| Cs a | 0.9954 | 0.8721 | 0.3563 | 0.0379 | 0.0495 | 0.0667 | 0.0514 | 4.06 |
| Cs a | 0.4897 | 0.3858 | 0.3623 | 0.0478 | 0.0626 | 0.0676 | 0.0593 | 4.68 |
| Cs a | 0.4919 | 0.6182 | 0.6121 | 0.0403 | 0.0500 | 0.0597 | 0.0500 | 3.95 |
| Cs a | 0.9907 | 0.1312 | 0.6179 | 0.0468 | 0.0487 | 0.0576 | 0.0510 | 4.03 |
| Cs a | 0.0126 | 0.3691 | 0.8839 | 0.0481 | 0.0514 | 0.0652 | 0.0549 | 4.33 |
| Cs a | 0.5070 | 0.8803 | 0.8885 | 0.0380 | 0.0489 | 0.0599 | 0.0489 | 3.86 |
| Cs a | 0.5095 | 0.1178 | 0.1339 | 0.0519 | 0.0620 | 0.0679 | 0.0606 | 4.79 |
| Hg a | 0.5000 | 0.7501 | 0.2493 | 0.0187 | 0.0229 | 0.0242 | 0.0219 | 1.73 |
| Pb a | 0.5046 | 0.4929 | 0.0017 | 0.0191 | 0.0222 | 0.0228 | 0.0214 | 1.69 |
| Pb a | 0.0058 | 0.0158 | 0.9944 | 0.0166 | 0.0225 | 0.0247 | 0.0213 | 1.68 |
| Pb a | 0.9939 | 0.4843 | 0.5056 | 0.0167 | 0.0226 | 0.0249 | 0.0214 | 1.69 |

| T (K) | Mean U of Mn | Mean U of Br | Mean U of Sr | Mean U of Cs | Mean U of Hg | Mean U of Pb |
| --- | --- | --- | --- | --- | --- | --- |
| 0 | 0.0027 | 0.0039 | 0.0021 | 0.0035 | 0.0017 | 0.0016 |
| 100 | 0.0070 | 0.0174 | 0.0068 | 0.0183 | 0.0075 | 0.0073 |
| 200 | 0.0129 | 0.0342 | 0.0129 | 0.0362 | 0.0147 | 0.0143 |
| 300 | 0.0191 | 0.0510 | 0.0192 | 0.0542 | 0.0219 | 0.0214 |
| 400 | 0.0253 | 0.0679 | 0.0255 | 0.0723 | 0.0292 | 0.0284 |
| 600 | 0.0378 | 0.1018 | 0.0381 | 0.1083 | 0.0438 | 0.0426 |
| 900 | 0.0567 | 0.1526 | 0.0571 | 0.1624 | 0.0657 | 0.0639 |

#### The strongest X-ray line, worked through

For 0 4 4, d = 2.8986 Å, so 2θ = 30.82° and sin θ/λ = 0.1725 per Å. Each element's sum is over its atoms in the calculated cell of 40, and holds their phases and thermal factors.

| Element | f (electrons) | Sum, real part | Imaginary part |
| --- | --- | --- | --- |
| Mn | 19.96 | 1.917 | 0.000 |
| Br | 29.01 | 20.692 | −0.176 |
| Sr | 31.18 | 1.913 | 0.138 |
| Cs | 45.76 | 6.666 | −0.033 |
| Hg | 70.34 | 0.945 | −0.013 |
| Pb | 71.75 | 2.807 | −0.130 |

Adding f times each sum gives |F| = 1271.3 electrons. The line's strength is |F|² times the number of equivalent reflections, 2, times the Lorentz and polarisation factor (1 + cos²2θ)/(sin²θ·cos θ) = 25.5. Neutrons have the same form without the factor 1 + cos²2θ.

#### Lines

From 2θ = 3.1° to 70°, 329 distinct reflections reach 1% of the strongest for X-rays or for neutrons. These are the 150 strongest. Reflections that overlap are listed apart.

| h k l | d (Å) | 2θ (°) | Equivalents | X-ray F (electrons) | X-ray strength (strongest = 100) | Neutron F (fm) | Neutron strength (strongest = 100) |
| --- | --- | --- | --- | --- | --- | --- | --- |
| 0 0 1 | 13.1954 | 6.69 | 2 | 82.2 | 9.6 | 9.3 | 3.6 |
| 0 1 0 | 13.1235 | 6.73 | 2 | 52.1 | 3.8 | 20.6 | 17.1 |
| 0 1 1 | 11.5942 | 7.62 | 2 | 113.6 | 14.1 | 11.2 | 4.0 |
| 0 1 2 | 6.9744 | 12.68 | 2 | 64.9 | 1.6 | 22.7 | 5.9 |
| 1 1 0 | 6.7839 | 13.04 | 2 | 92.1 | 3.1 | 13.3 | 1.9 |
| 1 0 −1 | 6.7815 | 13.04 | 2 | 67.3 | 1.7 | 23.3 | 5.9 |
| 1 0 1 | 6.7809 | 13.05 | 2 | 64.5 | 1.5 | 22.9 | 5.7 |
| 0 2 0 | 6.5618 | 13.48 | 2 | 81.8 | 2.3 | 15.9 | 2.6 |
| 0 2 2 | 5.7971 | 15.27 | 2 | 277.2 | 20.6 | 56.2 | 25.1 |
| 1 1 −1 | 5.6272 | 15.74 | 2 | 217.9 | 11.9 | 44.6 | 14.9 |
| 1 −1 1 | 5.6125 | 15.78 | 2 | 224.4 | 12.6 | 45.6 | 15.4 |
| 1 2 1 | 5.2277 | 16.95 | 2 | 73.0 | 1.2 | 23.5 | 3.6 |
| −1 2 1 | 5.2051 | 17.02 | 2 | 76.0 | 1.2 | 24.4 | 3.8 |
| 0 1 −2 | 5.1988 | 17.04 | 2 | 81.3 | 1.4 | 25.1 | 4.0 |
| 0 3 2 | 4.4470 | 19.95 | 2 | 54.5 | 0.5 | 24.5 | 2.8 |
| 0 3 0 | 4.3745 | 20.28 | 2 | 84.6 | 1.1 | 23.6 | 2.5 |
| 1 1 3 | 4.0459 | 21.95 | 2 | 459.0 | 26.7 | 21.0 | 1.7 |
| −1 1 3 | 4.0409 | 21.98 | 2 | 481.7 | 29.3 | 25.4 | 2.5 |
| 1 3 1 | 4.0346 | 22.01 | 2 | 476.1 | 28.6 | 24.6 | 2.3 |
| −1 3 1 | 4.0189 | 22.10 | 2 | 485.5 | 29.5 | 26.5 | 2.7 |
| 0 2 −2 | 3.9955 | 22.23 | 2 | 600.8 | 44.6 | 52.3 | 10.4 |
| 2 0 0 | 3.9524 | 22.48 | 2 | 618.7 | 46.2 | 55.2 | 11.3 |
| 1 0 −3 | 3.8437 | 23.12 | 2 | 62.9 | 0.4 | 25.7 | 2.3 |
| 2 1 0 | 3.7889 | 23.46 | 2 | 63.6 | 0.4 | 26.1 | 2.3 |
| 0 2 4 | 3.4872 | 25.52 | 2 | 171.9 | 2.7 | 36.4 | 3.9 |
| −1 3 3 | 3.4671 | 25.67 | 2 | 129.6 | 1.5 | 28.5 | 2.3 |
| −2 1 2 | 3.4355 | 25.91 | 2 | 87.9 | 0.7 | 30.2 | 2.6 |
| 1 1 −3 | 3.4151 | 26.07 | 2 | 131.7 | 1.5 | 32.2 | 2.9 |
| 1 −1 3 | 3.4117 | 26.10 | 2 | 328.4 | 9.5 | 71.5 | 14.3 |
| 1 −3 1 | 3.3986 | 26.20 | 2 | 351.4 | 10.8 | 80.1 | 17.8 |
| 2 2 0 | 3.3920 | 26.25 | 2 | 385.3 | 12.9 | 84.8 | 19.9 |
| 2 0 −2 | 3.3907 | 26.26 | 2 | 295.5 | 7.6 | 66.9 | 12.4 |
| 0 0 4 | 3.2989 | 27.01 | 2 | 486.7 | 19.4 | 115.0 | 34.6 |
| 0 4 0 | 3.2809 | 27.16 | 2 | 521.0 | 22.0 | 120.8 | 37.8 |
| 2 2 2 | 3.2712 | 27.24 | 2 | 488.7 | 19.2 | 114.5 | 33.8 |
| −2 2 2 | 3.2602 | 27.33 | 2 | 522.9 | 21.9 | 122.0 | 38.1 |
| 0 3 4 | 3.2475 | 27.44 | 2 | 113.3 | 1.0 | 35.8 | 3.3 |
| 1 1 4 | 3.2078 | 27.79 | 2 | 213.2 | 3.5 | 35.3 | 3.1 |
| 2 1 −2 | 3.1490 | 28.32 | 2 | 155.3 | 1.8 | 43.4 | 4.5 |
| 2 2 −1 | 3.1485 | 28.32 | 2 | 207.4 | 3.2 | 39.6 | 3.7 |
| 1 4 3 | 3.0022 | 29.73 | 2 | 154.2 | 1.6 | 40.4 | 3.6 |
| −1 4 3 | 2.9936 | 29.82 | 2 | 146.7 | 1.4 | 39.4 | 3.4 |
| 1 −2 3 | 2.9393 | 30.39 | 2 | 179.2 | 2.0 | 48.5 | 4.9 |
| 2 3 0 | 2.9388 | 30.39 | 2 | 162.7 | 1.7 | 43.1 | 3.9 |
| 0 4 4 | 2.8986 | 30.82 | 2 | 1271.3 | 100.0 | 221.4 | 100.0 |
| 2 2 −2 | 2.8136 | 31.78 | 2 | 1117.1 | 72.3 | 186.9 | 67.3 |
| 2 −2 2 | 2.8063 | 31.86 | 2 | 1119.3 | 72.2 | 188.3 | 67.9 |
| 0 5 2 | 2.8058 | 31.87 | 2 | 131.5 | 1.0 | 35.6 | 2.4 |
| 1 −4 1 | 2.7585 | 32.43 | 2 | 193.0 | 2.1 | 49.7 | 4.6 |
| 1 2 5 | 2.6579 | 33.69 | 2 | 122.1 | 0.8 | 37.5 | 2.4 |
| −1 2 5 | 2.6551 | 33.73 | 2 | 124.2 | 0.8 | 39.1 | 2.6 |
| 1 1 5 | 2.6283 | 34.09 | 2 | 356.7 | 6.3 | 85.7 | 12.4 |
| −2 1 4 | 2.6224 | 34.16 | 2 | 127.3 | 0.8 | 40.1 | 2.7 |
| 2 4 2 | 2.6139 | 34.28 | 2 | 323.0 | 5.1 | 78.5 | 10.3 |
| −2 2 4 | 2.6122 | 34.30 | 2 | 349.1 | 6.0 | 81.3 | 11.0 |
| −1 5 1 | 2.6104 | 34.33 | 2 | 310.2 | 4.7 | 73.3 | 9.0 |
| 0 4 −2 | 2.5928 | 34.57 | 2 | 180.3 | 1.6 | 41.3 | 2.8 |
| 3 0 −1 | 2.5840 | 34.69 | 2 | 116.3 | 0.6 | 37.8 | 2.3 |
| 1 3 5 | 2.5824 | 34.71 | 2 | 208.0 | 2.1 | 42.1 | 2.9 |
| −1 3 5 | 2.5784 | 34.77 | 2 | 228.3 | 2.5 | 47.8 | 3.7 |
| 1 5 3 | 2.5752 | 34.81 | 2 | 214.5 | 2.2 | 46.2 | 3.5 |
| −1 5 3 | 2.5684 | 34.90 | 2 | 231.0 | 2.5 | 50.2 | 4.1 |
| 1 3 −3 | 2.5262 | 35.51 | 2 | 362.1 | 6.0 | 82.9 | 10.8 |
| 1 −3 3 | 2.5222 | 35.56 | 2 | 284.7 | 3.7 | 62.9 | 6.2 |
| −2 3 4 | 2.5054 | 35.81 | 2 | 124.0 | 0.7 | 39.6 | 2.4 |
| 3 1 −1 | 2.5044 | 35.83 | 2 | 271.6 | 3.3 | 61.4 | 5.8 |
| 1 0 5 | 2.5032 | 35.84 | 2 | 162.4 | 1.2 | 48.4 | 3.6 |
| 3 −1 1 | 2.5005 | 35.88 | 2 | 374.8 | 6.2 | 85.6 | 11.3 |
| 0 2 6 | 2.3527 | 38.22 | 2 | 506.9 | 9.9 | 53.6 | 3.9 |
| 2 4 4 | 2.3414 | 38.41 | 2 | 531.2 | 10.8 | 59.5 | 4.8 |
| 0 6 2 | 2.3397 | 38.44 | 2 | 492.5 | 9.3 | 50.4 | 3.4 |
| −2 4 4 | 2.3334 | 38.55 | 2 | 494.4 | 9.3 | 49.1 | 3.3 |
| 1 1 −5 | 2.3196 | 38.79 | 2 | 559.7 | 11.7 | 67.5 | 6.1 |
| 1 −1 5 | 2.3185 | 38.81 | 2 | 490.4 | 9.0 | 50.9 | 3.5 |
| 1 5 −1 | 2.3122 | 38.92 | 2 | 569.5 | 12.1 | 70.6 | 6.6 |
| 1 −5 1 | 2.3072 | 39.01 | 2 | 454.7 | 7.7 | 41.9 | 2.3 |
| 3 1 3 | 2.3004 | 39.13 | 2 | 576.5 | 12.2 | 71.0 | 6.6 |
| 3 3 1 | 2.3004 | 39.13 | 2 | 480.4 | 8.5 | 46.3 | 2.8 |
| −3 1 3 | 2.2977 | 39.18 | 2 | 507.3 | 9.4 | 52.2 | 3.6 |
| 2 5 2 | 2.2927 | 39.26 | 2 | 197.1 | 1.4 | 53.7 | 3.8 |
| −3 3 1 | 2.2916 | 39.28 | 2 | 557.8 | 11.3 | 65.5 | 5.6 |
| −2 5 2 | 2.2831 | 39.44 | 2 | 165.6 | 1.0 | 45.6 | 2.7 |
| 1 6 1 | 2.2053 | 40.89 | 2 | 174.7 | 1.0 | 44.6 | 2.4 |
| −1 6 1 | 2.2001 | 40.99 | 2 | 215.8 | 1.5 | 56.5 | 3.9 |
| 0 0 6 | 2.1992 | 41.01 | 2 | 192.5 | 1.2 | 45.5 | 2.5 |
| 3 4 3 | 2.0483 | 44.18 | 2 | 175.5 | 0.9 | 49.1 | 2.6 |
| 2 2 6 | 2.0229 | 44.76 | 2 | 873.9 | 20.8 | 160.9 | 26.8 |
| −2 2 6 | 2.0204 | 44.82 | 2 | 907.3 | 22.3 | 168.0 | 29.2 |
| 2 6 2 | 2.0173 | 44.90 | 2 | 868.4 | 20.4 | 159.3 | 26.2 |
| −2 6 2 | 2.0095 | 45.08 | 2 | 914.3 | 22.4 | 171.2 | 30.0 |
| 2 6 3 | 2.0009 | 45.29 | 2 | 260.6 | 1.8 | 52.3 | 2.8 |
| 0 4 −4 | 1.9978 | 45.36 | 2 | 749.3 | 14.8 | 130.2 | 17.2 |
| 4 0 0 | 1.9762 | 45.88 | 2 | 784.0 | 15.8 | 135.8 | 18.3 |
| 4 0 1 | 1.9544 | 46.42 | 2 | 255.5 | 1.6 | 54.8 | 2.9 |
| 1 3 7 | 1.9495 | 46.55 | 2 | 196.8 | 1.0 | 48.9 | 2.3 |
| 2 6 4 | 1.9414 | 46.75 | 2 | 248.2 | 1.5 | 64.8 | 4.0 |
| −1 7 3 | 1.9373 | 46.86 | 2 | 198.4 | 1.0 | 53.8 | 2.8 |
| 1 3 −5 | 1.9130 | 47.49 | 2 | 250.7 | 1.5 | 64.4 | 3.9 |
| 1 −3 5 | 1.9113 | 47.54 | 2 | 210.6 | 1.1 | 59.6 | 3.3 |
| 1 5 −3 | 1.9101 | 47.57 | 2 | 270.8 | 1.7 | 76.1 | 5.4 |
| 1 1 7 | 1.9091 | 47.59 | 2 | 311.4 | 2.3 | 69.5 | 4.5 |
| −1 1 7 | 1.9086 | 47.61 | 2 | 324.0 | 2.5 | 74.3 | 5.1 |
| 1 7 1 | 1.9003 | 47.83 | 2 | 319.1 | 2.4 | 78.8 | 5.7 |
| 3 3 5 | 1.8983 | 47.88 | 2 | 363.0 | 3.1 | 85.6 | 6.8 |
| 3 5 3 | 1.8965 | 47.93 | 2 | 237.8 | 1.3 | 54.9 | 2.8 |
| −1 7 1 | 1.8965 | 47.93 | 2 | 222.4 | 1.2 | 51.9 | 2.5 |
| −3 3 5 | 1.8935 | 48.01 | 2 | 274.3 | 1.7 | 63.7 | 3.7 |
| 4 0 −2 | 1.8932 | 48.02 | 2 | 201.5 | 0.9 | 55.1 | 2.8 |
| 4 0 2 | 1.8931 | 48.02 | 2 | 264.3 | 1.6 | 69.4 | 4.4 |
| 4 −2 0 | 1.8901 | 48.10 | 2 | 263.8 | 1.6 | 69.2 | 4.4 |
| −3 5 3 | 1.8884 | 48.15 | 2 | 307.0 | 2.2 | 73.6 | 4.9 |
| 0 7 0 | 1.8748 | 48.52 | 2 | 195.9 | 0.9 | 51.7 | 2.4 |
| 2 4 −4 | 1.7848 | 51.14 | 2 | 483.2 | 4.7 | 67.7 | 3.8 |
| 2 −4 4 | 1.7811 | 51.25 | 2 | 508.7 | 5.2 | 75.9 | 4.7 |
| 4 2 −2 | 1.7732 | 51.49 | 2 | 542.3 | 5.8 | 81.4 | 5.4 |
| 4 −2 2 | 1.7696 | 51.61 | 2 | 507.8 | 5.1 | 72.9 | 4.3 |
| 0 4 8 | 1.7436 | 52.44 | 2 | 203.7 | 0.8 | 73.1 | 4.2 |
| 2 6 6 | 1.7385 | 52.60 | 2 | 212.8 | 0.9 | 73.0 | 4.2 |
| 1 1 −7 | 1.7358 | 52.69 | 2 | 301.2 | 1.7 | 84.8 | 5.7 |
| 0 8 4 | 1.7356 | 52.70 | 2 | 273.7 | 1.4 | 86.8 | 5.9 |
| −2 6 6 | 1.7335 | 52.76 | 2 | 270.4 | 1.4 | 88.4 | 6.1 |
| 1 7 −1 | 1.7291 | 52.91 | 2 | 221.9 | 0.9 | 60.9 | 2.9 |
| 4 2 4 | 1.7209 | 53.18 | 2 | 260.4 | 1.2 | 70.6 | 3.9 |
| −4 4 2 | 1.7142 | 53.41 | 2 | 265.9 | 1.3 | 72.6 | 4.1 |
| 0 0 8 | 1.6494 | 55.68 | 2 | 613.1 | 6.2 | 113.1 | 9.2 |
| 0 8 0 | 1.6404 | 56.01 | 2 | 623.6 | 6.4 | 117.5 | 9.8 |
| 4 4 4 | 1.6356 | 56.19 | 2 | 621.9 | 6.3 | 114.0 | 9.2 |
| −4 4 4 | 1.6301 | 56.40 | 2 | 678.7 | 7.4 | 128.3 | 11.6 |
| 4 4 −2 | 1.5743 | 58.59 | 2 | 249.1 | 0.9 | 69.8 | 3.2 |
| 3 −5 3 | 1.5738 | 58.61 | 2 | 226.3 | 0.8 | 66.6 | 3.0 |
| 2 0 −8 | 1.5222 | 60.80 | 2 | 418.0 | 2.4 | 63.2 | 2.5 |
| 2 0 8 | 1.5221 | 60.80 | 2 | 427.7 | 2.5 | 67.9 | 2.9 |
| 2 8 0 | 1.5174 | 61.02 | 2 | 411.7 | 2.3 | 63.6 | 2.5 |
| 4 2 6 | 1.5143 | 61.15 | 2 | 427.8 | 2.5 | 66.4 | 2.7 |
| 4 6 2 | 1.5131 | 61.21 | 2 | 477.2 | 3.0 | 80.7 | 4.1 |
| 2 −8 0 | 1.5129 | 61.22 | 2 | 432.9 | 2.5 | 69.9 | 3.0 |
| −4 2 6 | 1.5122 | 61.25 | 2 | 444.1 | 2.6 | 68.3 | 2.9 |
| −4 6 2 | 1.5064 | 61.51 | 2 | 433.4 | 2.5 | 66.7 | 2.7 |
| 1 5 9 | 1.5058 | 61.53 | 2 | 243.8 | 0.8 | 70.1 | 3.0 |
| 2 8 6 | 1.5011 | 61.75 | 2 | 221.7 | 0.6 | 66.2 | 2.7 |
| −2 6 8 | 1.5003 | 61.78 | 2 | 222.0 | 0.6 | 62.5 | 2.4 |
| 4 3 −4 | 1.4932 | 62.11 | 2 | 206.5 | 0.6 | 62.8 | 2.4 |
| 3 −1 7 | 1.4739 | 63.02 | 2 | 224.2 | 0.6 | 66.0 | 2.6 |
| 4 0 −6 | 1.4700 | 63.20 | 2 | 244.1 | 0.7 | 69.2 | 2.8 |
| 4 5 −2 | 1.4686 | 63.27 | 2 | 213.1 | 0.6 | 63.3 | 2.4 |
| 0 8 8 | 1.4493 | 64.21 | 2 | 679.9 | 5.6 | 148.5 | 12.8 |
| 4 4 −4 | 1.4068 | 66.40 | 2 | 524.0 | 3.1 | 102.8 | 5.8 |
| 4 −4 4 | 1.4031 | 66.60 | 2 | 532.2 | 3.2 | 106.8 | 6.3 |
| 3 5 −5 | 1.3681 | 68.53 | 2 | 304.1 | 1.0 | 83.3 | 3.7 |
| 5 −3 3 | 1.3580 | 69.12 | 2 | 327.1 | 1.1 | 86.9 | 4.0 |

### Ordering F2-60

DFT's static cell, in P1, has a = 7.894, b = 14.040 and c = 14.124 Å, with α = 69.4°, β = 90.0° and γ = 89.7°. The thermal strain comes from the learned potential's phonons in twelve strained cells. To first order it is the elastic compliance times Σ E·γ/V, where E is a mode's energy with its zero-point part, γ its Grüneisen tensor and V the volume. At 300 K that gives 3.14%, 0.61% and −0.61% along a, b and c. The cell then has a = 8.143, b = 14.126 and c = 14.038 Å, with α = 69.2°, β = 89.3° and γ = 89.2°, which is 3.0% larger in volume. The fractional coordinates are left as DFT's.

#### Thermal motion

An atom of mass m has U = Σ E·e·e*/(m·ω²), averaged over the mesh's wave vectors and summed over the branches, where E is a mode's energy with its zero-point part and e the atom's part of its eigenvector. These come from the learned potential's harmonic phonons, on a mesh of 10×6×6. A finite mesh misses a little of the longest waves' motion. At 300 K the distinct sites have the following, in Å², with B = 8π²U for the mean.

| Element and Wyckoff letter | x | y | z | Least U | Middle | Greatest | Mean U | B |
| --- | --- | --- | --- | --- | --- | --- | --- | --- |
| Mn a | 0.4993 | 0.5010 | 0.9992 | 0.0171 | 0.0192 | 0.0210 | 0.0191 | 1.51 |
| Mn a | 0.9967 | 0.5008 | 0.4990 | 0.0179 | 0.0205 | 0.0219 | 0.0201 | 1.59 |
| Br a | 0.7404 | 0.1109 | 0.8857 | 0.0252 | 0.0536 | 0.0701 | 0.0496 | 3.92 |
| Br a | 0.0064 | 0.8765 | 0.8777 | 0.0228 | 0.0509 | 0.0664 | 0.0467 | 3.69 |
| Br a | 0.7715 | 0.8603 | 0.1327 | 0.0198 | 0.0449 | 0.0793 | 0.0480 | 3.79 |
| Br a | 0.8328 | 0.9125 | 0.5898 | 0.0178 | 0.0574 | 0.0636 | 0.0463 | 3.65 |
| Br a | 0.0144 | 0.6321 | 0.6018 | 0.0197 | 0.0630 | 0.0660 | 0.0496 | 3.92 |
| Br a | 0.6965 | 0.6408 | 0.8673 | 0.0191 | 0.0442 | 0.0539 | 0.0391 | 3.08 |
| Br a | 0.2630 | 0.8925 | 0.1121 | 0.0222 | 0.0610 | 0.0844 | 0.0558 | 4.41 |
| Br a | 0.4864 | 0.6177 | 0.1149 | 0.0144 | 0.0532 | 0.0749 | 0.0475 | 3.75 |
| Br a | 0.1765 | 0.6254 | 0.3494 | 0.0166 | 0.0572 | 0.0782 | 0.0507 | 4.00 |
| Br a | 0.2230 | 0.5901 | 0.9013 | 0.0174 | 0.0502 | 0.0772 | 0.0483 | 3.81 |
| Br a | 0.5117 | 0.3839 | 0.8837 | 0.0152 | 0.0507 | 0.0727 | 0.0462 | 3.65 |
| Br a | 0.3010 | 0.3611 | 0.1320 | 0.0190 | 0.0464 | 0.0554 | 0.0403 | 3.18 |
| Br a | 0.7126 | 0.5880 | 0.4079 | 0.0178 | 0.0598 | 0.0833 | 0.0536 | 4.24 |
| Br a | 0.9806 | 0.3684 | 0.3967 | 0.0196 | 0.0633 | 0.0680 | 0.0503 | 3.97 |
| Br a | 0.8216 | 0.3743 | 0.6513 | 0.0180 | 0.0575 | 0.0711 | 0.0489 | 3.86 |
| Br a | 0.7735 | 0.4088 | 0.0975 | 0.0174 | 0.0534 | 0.0811 | 0.0506 | 4.00 |
| Br a | 0.9943 | 0.1225 | 0.1227 | 0.0228 | 0.0506 | 0.0638 | 0.0457 | 3.61 |
| Br a | 0.6678 | 0.1559 | 0.3266 | 0.0183 | 0.0445 | 0.0678 | 0.0436 | 3.44 |
| Br a | 0.2842 | 0.4109 | 0.5901 | 0.0204 | 0.0596 | 0.0796 | 0.0532 | 4.20 |
| Br a | 0.5144 | 0.1432 | 0.6130 | 0.0143 | 0.0807 | 0.1077 | 0.0676 | 5.33 |
| Br a | 0.2319 | 0.1379 | 0.8672 | 0.0216 | 0.0417 | 0.0726 | 0.0453 | 3.58 |
| Br a | 0.1698 | 0.0904 | 0.4104 | 0.0175 | 0.0557 | 0.0764 | 0.0499 | 3.94 |
| Br a | 0.4866 | 0.8567 | 0.3876 | 0.0140 | 0.0831 | 0.1130 | 0.0700 | 5.53 |
| Br a | 0.3333 | 0.8417 | 0.6734 | 0.0184 | 0.0446 | 0.0642 | 0.0424 | 3.35 |
| Sr a | 0.4910 | 0.7343 | 0.2549 | 0.0152 | 0.0202 | 0.0260 | 0.0204 | 1.61 |
| Sr a | 0.5001 | 0.9993 | 0.5003 | 0.0151 | 0.0207 | 0.0235 | 0.0198 | 1.56 |
| Cs a | 0.9925 | 0.8686 | 0.3614 | 0.0409 | 0.0476 | 0.0612 | 0.0499 | 3.94 |
| Cs a | 0.9912 | 0.6307 | 0.1089 | 0.0468 | 0.0591 | 0.0686 | 0.0582 | 4.59 |
| Cs a | 0.5155 | 0.6177 | 0.6355 | 0.0437 | 0.0466 | 0.0652 | 0.0518 | 4.09 |
| Cs a | 0.4830 | 0.3787 | 0.3651 | 0.0458 | 0.0511 | 0.0704 | 0.0558 | 4.40 |
| Cs a | 0.0083 | 0.3664 | 0.8909 | 0.0492 | 0.0603 | 0.0644 | 0.0580 | 4.58 |
| Cs a | 0.0077 | 0.1345 | 0.6386 | 0.0394 | 0.0491 | 0.0580 | 0.0488 | 3.86 |
| Cs a | 0.4921 | 0.1282 | 0.1035 | 0.0389 | 0.0526 | 0.0741 | 0.0552 | 4.36 |
| Cs a | 0.5097 | 0.8767 | 0.8926 | 0.0388 | 0.0530 | 0.0684 | 0.0534 | 4.22 |
| Hg a | 0.9991 | 0.0003 | 0.9992 | 0.0189 | 0.0240 | 0.0250 | 0.0226 | 1.79 |
| Pb a | 0.5052 | 0.2670 | 0.7431 | 0.0167 | 0.0217 | 0.0259 | 0.0214 | 1.69 |
| Pb a | 0.0067 | 0.7457 | 0.7487 | 0.0214 | 0.0221 | 0.0227 | 0.0221 | 1.74 |
| Pb a | 0.9923 | 0.2546 | 0.2507 | 0.0211 | 0.0219 | 0.0229 | 0.0220 | 1.74 |

| T (K) | Mean U of Mn | Mean U of Br | Mean U of Sr | Mean U of Cs | Mean U of Hg | Mean U of Pb |
| --- | --- | --- | --- | --- | --- | --- |
| 0 | 0.0027 | 0.0039 | 0.0021 | 0.0035 | 0.0017 | 0.0016 |
| 100 | 0.0071 | 0.0170 | 0.0071 | 0.0182 | 0.0077 | 0.0074 |
| 200 | 0.0133 | 0.0332 | 0.0135 | 0.0360 | 0.0151 | 0.0146 |
| 300 | 0.0196 | 0.0495 | 0.0201 | 0.0539 | 0.0226 | 0.0218 |
| 400 | 0.0260 | 0.0660 | 0.0267 | 0.0718 | 0.0301 | 0.0290 |
| 600 | 0.0389 | 0.0988 | 0.0400 | 0.1076 | 0.0452 | 0.0435 |
| 900 | 0.0582 | 0.1482 | 0.0599 | 0.1614 | 0.0677 | 0.0653 |

#### The strongest X-ray line, worked through

For 0 4 4, d = 2.8972 Å, so 2θ = 30.84° and sin θ/λ = 0.1726 per Å. Each element's sum is over its atoms in the calculated cell of 40, and holds their phases and thermal factors.

| Element | f (electrons) | Sum, real part | Imaginary part |
| --- | --- | --- | --- |
| Mn | 19.95 | 1.912 | 0.000 |
| Br | 29.01 | 20.543 | −0.099 |
| Sr | 31.18 | 1.894 | −0.268 |
| Cs | 45.76 | 6.605 | −0.045 |
| Hg | 70.33 | 0.943 | −0.012 |
| Pb | 71.75 | 2.815 | 0.233 |

Adding f times each sum gives |F| = 1263.6 electrons. The line's strength is |F|² times the number of equivalent reflections, 2, times the Lorentz and polarisation factor (1 + cos²2θ)/(sin²θ·cos θ) = 25.5. Neutrons have the same form without the factor 1 + cos²2θ.

#### Lines

From 2θ = 3.1° to 70°, 361 distinct reflections reach 1% of the strongest for X-rays or for neutrons. These are the 150 strongest. Reflections that overlap are listed apart.

| h k l | d (Å) | 2θ (°) | Equivalents | X-ray F (electrons) | X-ray strength (strongest = 100) | Neutron F (fm) | Neutron strength (strongest = 100) |
| --- | --- | --- | --- | --- | --- | --- | --- |
| 0 1 0 | 13.2064 | 6.69 | 2 | 53.9 | 4.2 | 20.6 | 17.7 |
| 0 0 1 | 13.1243 | 6.73 | 2 | 84.4 | 10.1 | 9.4 | 3.6 |
| 1 0 0 | 8.1415 | 10.86 | 2 | 93.5 | 4.7 | 9.5 | 1.4 |
| 0 1 −1 | 7.9981 | 11.05 | 2 | 95.1 | 4.7 | 9.9 | 1.5 |
| 1 1 0 | 6.9626 | 12.70 | 2 | 92.5 | 3.4 | 14.4 | 2.4 |
| 1 0 1 | 6.9434 | 12.74 | 2 | 64.0 | 1.6 | 22.8 | 6.0 |
| 0 1 2 | 6.9388 | 12.75 | 2 | 66.8 | 1.7 | 23.2 | 6.2 |
| 1 0 −1 | 6.8937 | 12.83 | 2 | 61.4 | 1.5 | 22.2 | 5.6 |
| 0 2 0 | 6.6032 | 13.40 | 2 | 87.2 | 2.7 | 16.4 | 2.8 |
| 0 2 2 | 5.7944 | 15.28 | 2 | 276.4 | 20.7 | 55.9 | 25.2 |
| 1 1 −1 | 5.7094 | 15.51 | 2 | 218.7 | 12.6 | 44.6 | 15.5 |
| 1 −1 1 | 5.7016 | 15.53 | 2 | 227.8 | 13.6 | 46.1 | 16.5 |
| 1 2 1 | 5.3371 | 16.60 | 2 | 60.7 | 0.8 | 22.1 | 3.3 |
| −1 2 1 | 5.2578 | 16.85 | 2 | 87.6 | 1.7 | 26.1 | 4.5 |
| 0 1 −2 | 5.1888 | 17.07 | 2 | 72.7 | 1.1 | 24.5 | 3.9 |
| 0 3 2 | 4.4603 | 19.89 | 2 | 56.5 | 0.5 | 24.1 | 2.8 |
| 1 2 −1 | 4.3946 | 20.19 | 2 | 58.9 | 0.5 | 24.7 | 2.8 |
| 1 3 1 | 4.1000 | 21.66 | 2 | 478.9 | 30.3 | 24.8 | 2.5 |
| 1 1 3 | 4.0774 | 21.78 | 2 | 452.5 | 26.7 | 20.0 | 1.6 |
| 2 0 0 | 4.0708 | 21.82 | 2 | 619.8 | 50.0 | 54.8 | 12.0 |
| −1 3 1 | 4.0508 | 21.92 | 2 | 490.5 | 31.0 | 27.3 | 2.9 |
| −1 1 3 | 4.0346 | 22.01 | 2 | 483.6 | 29.9 | 26.1 | 2.7 |
| 0 2 −2 | 3.9990 | 22.21 | 2 | 597.2 | 44.7 | 51.4 | 10.2 |
| 2 1 0 | 3.9015 | 22.77 | 2 | 81.6 | 0.8 | 28.5 | 3.0 |
| 2 −1 0 | 3.8789 | 22.91 | 2 | 71.2 | 0.6 | 28.4 | 2.9 |
| 1 0 −3 | 3.8408 | 23.14 | 2 | 74.6 | 0.6 | 26.2 | 2.5 |
| 2 2 0 | 3.4813 | 25.57 | 2 | 400.0 | 14.9 | 86.6 | 22.1 |
| 0 2 4 | 3.4694 | 25.66 | 2 | 185.6 | 3.2 | 39.0 | 4.5 |
| 2 0 −2 | 3.4469 | 25.83 | 2 | 286.5 | 7.5 | 65.5 | 12.4 |
| 1 −1 3 | 3.4281 | 25.97 | 2 | 323.5 | 9.4 | 69.6 | 13.9 |
| 1 −3 1 | 3.4259 | 25.99 | 2 | 358.0 | 11.6 | 81.8 | 19.1 |
| 1 1 −3 | 3.4178 | 26.05 | 2 | 127.3 | 1.5 | 32.2 | 3.0 |
| 2 2 2 | 3.3565 | 26.53 | 2 | 484.7 | 20.3 | 113.3 | 35.3 |
| −2 2 2 | 3.3059 | 26.95 | 2 | 534.8 | 23.9 | 124.0 | 41.0 |
| 0 4 0 | 3.3016 | 26.98 | 2 | 518.5 | 22.4 | 120.4 | 38.6 |
| 0 0 4 | 3.2811 | 27.16 | 2 | 480.8 | 19.0 | 114.4 | 34.4 |
| 0 3 4 | 3.2381 | 27.52 | 2 | 130.6 | 1.4 | 38.9 | 3.9 |
| 1 1 4 | 3.2184 | 27.70 | 2 | 241.3 | 4.6 | 40.5 | 4.2 |
| 2 2 −1 | 3.2140 | 27.73 | 2 | 239.9 | 4.5 | 47.5 | 5.7 |
| 2 1 −2 | 3.1992 | 27.87 | 2 | 111.4 | 1.0 | 36.5 | 3.3 |
| 1 4 3 | 3.0325 | 29.43 | 2 | 123.9 | 1.1 | 35.3 | 2.8 |
| 2 2 3 | 3.0247 | 29.51 | 2 | 197.5 | 2.7 | 39.3 | 3.5 |
| 2 3 0 | 3.0042 | 29.71 | 2 | 142.4 | 1.4 | 40.7 | 3.7 |
| −1 4 3 | 2.9991 | 29.77 | 2 | 136.8 | 1.3 | 38.2 | 3.2 |
| −1 3 4 | 2.9929 | 29.83 | 2 | 202.3 | 2.8 | 33.9 | 2.5 |
| 1 −2 3 | 2.9519 | 30.25 | 2 | 152.0 | 1.5 | 44.1 | 4.2 |
| 0 4 4 | 2.8972 | 30.84 | 2 | 1263.6 | 100.0 | 220.0 | 100.0 |
| 2 2 −2 | 2.8547 | 31.31 | 2 | 1122.8 | 76.4 | 186.9 | 70.2 |
| 2 −2 2 | 2.8508 | 31.35 | 2 | 1129.3 | 77.1 | 189.7 | 72.1 |
| 1 4 −1 | 2.7909 | 32.04 | 2 | 126.1 | 0.9 | 36.4 | 2.6 |
| 1 −4 1 | 2.7775 | 32.20 | 2 | 187.7 | 2.0 | 49.3 | 4.6 |
| 2 4 2 | 2.6686 | 33.56 | 2 | 322.5 | 5.4 | 77.8 | 10.7 |
| 1 2 5 | 2.6622 | 33.64 | 2 | 119.7 | 0.7 | 37.2 | 2.4 |
| −1 2 5 | 2.6411 | 33.91 | 2 | 121.5 | 0.8 | 38.3 | 2.5 |
| 1 1 5 | 2.6302 | 34.06 | 2 | 351.3 | 6.2 | 84.9 | 12.4 |
| −1 5 1 | 2.6272 | 34.10 | 2 | 313.0 | 4.9 | 72.8 | 9.1 |
| −2 2 4 | 2.6226 | 34.16 | 2 | 352.3 | 6.2 | 81.3 | 11.3 |
| 0 4 −2 | 2.6020 | 34.44 | 2 | 210.2 | 2.2 | 46.5 | 3.6 |
| 1 5 3 | 2.6005 | 34.46 | 2 | 222.9 | 2.4 | 47.3 | 3.8 |
| 1 3 5 | 2.5897 | 34.61 | 2 | 207.3 | 2.1 | 41.1 | 2.8 |
| −1 5 3 | 2.5761 | 34.80 | 2 | 236.6 | 2.7 | 51.4 | 4.4 |
| 3 1 −1 | 2.5710 | 34.87 | 2 | 272.0 | 3.6 | 60.9 | 6.1 |
| 3 −1 1 | 2.5689 | 34.90 | 2 | 377.2 | 6.8 | 85.3 | 11.9 |
| −1 3 5 | 2.5670 | 34.92 | 2 | 233.5 | 2.6 | 49.0 | 3.9 |
| 1 3 −3 | 2.5347 | 35.38 | 2 | 363.2 | 6.1 | 82.1 | 10.8 |
| 1 −3 3 | 2.5326 | 35.41 | 2 | 287.0 | 3.8 | 62.3 | 6.2 |
| −2 3 4 | 2.5152 | 35.67 | 2 | 140.4 | 0.9 | 40.9 | 2.6 |
| 1 0 5 | 2.5041 | 35.83 | 2 | 148.4 | 1.0 | 45.9 | 3.3 |
| 2 4 4 | 2.3786 | 37.79 | 2 | 537.8 | 11.6 | 61.1 | 5.3 |
| 3 3 1 | 2.3654 | 38.01 | 2 | 480.3 | 9.2 | 45.2 | 2.9 |
| 3 1 3 | 2.3599 | 38.10 | 2 | 570.6 | 12.9 | 69.1 | 6.7 |
| 0 6 2 | 2.3537 | 38.21 | 2 | 503.6 | 10.0 | 52.1 | 3.8 |
| −2 4 4 | 2.3426 | 38.39 | 2 | 488.7 | 9.3 | 47.5 | 3.1 |
| 0 2 6 | 2.3388 | 38.46 | 2 | 493.1 | 9.4 | 51.6 | 3.7 |
| −3 3 1 | 2.3371 | 38.49 | 2 | 554.3 | 11.9 | 63.6 | 5.6 |
| −3 1 3 | 2.3350 | 38.52 | 2 | 510.0 | 10.0 | 52.1 | 3.7 |
| 2 5 2 | 2.3347 | 38.53 | 2 | 172.5 | 1.1 | 50.2 | 3.5 |
| 1 5 −1 | 2.3320 | 38.58 | 2 | 578.8 | 12.9 | 71.6 | 7.0 |
| 1 −5 1 | 2.3218 | 38.75 | 2 | 452.2 | 7.8 | 40.3 | 2.2 |
| 1 −1 5 | 2.3195 | 38.79 | 2 | 487.9 | 9.0 | 51.1 | 3.5 |
| 1 1 −5 | 2.3126 | 38.91 | 2 | 555.3 | 11.6 | 66.8 | 6.0 |
| −2 5 2 | 2.3033 | 39.08 | 2 | 176.8 | 1.2 | 47.1 | 3.0 |
| −1 6 1 | 2.2138 | 40.72 | 2 | 177.2 | 1.1 | 50.1 | 3.1 |
| 0 0 6 | 2.1874 | 41.24 | 2 | 209.2 | 1.4 | 48.7 | 2.9 |
| 3 4 3 | 2.0989 | 43.06 | 2 | 156.2 | 0.7 | 47.0 | 2.5 |
| 2 6 2 | 2.0500 | 44.14 | 2 | 865.7 | 21.3 | 156.6 | 26.4 |
| 2 2 6 | 2.0387 | 44.40 | 2 | 861.8 | 20.9 | 158.7 | 26.8 |
| 4 0 0 | 2.0354 | 44.48 | 2 | 799.9 | 17.9 | 137.8 | 20.2 |
| 2 6 3 | 2.0323 | 44.55 | 2 | 298.2 | 2.5 | 63.3 | 4.2 |
| −2 6 2 | 2.0254 | 44.71 | 2 | 932.2 | 24.0 | 174.4 | 32.0 |
| −2 2 6 | 2.0173 | 44.90 | 2 | 905.7 | 22.5 | 168.3 | 29.6 |
| 4 0 1 | 2.0138 | 44.98 | 2 | 296.3 | 2.4 | 62.5 | 4.1 |
| 0 4 −4 | 1.9995 | 45.32 | 2 | 752.8 | 15.2 | 130.6 | 17.5 |
| 2 6 4 | 1.9691 | 46.06 | 2 | 258.8 | 1.7 | 66.0 | 4.4 |
| 4 0 2 | 1.9484 | 46.57 | 2 | 264.1 | 1.8 | 68.6 | 4.6 |
| −1 7 3 | 1.9458 | 46.64 | 2 | 209.9 | 1.1 | 56.4 | 3.1 |
| 3 5 3 | 1.9399 | 46.79 | 2 | 243.4 | 1.5 | 54.5 | 2.9 |
| 4 0 −2 | 1.9396 | 46.80 | 2 | 215.5 | 1.2 | 57.4 | 3.2 |
| 4 −2 0 | 1.9394 | 46.80 | 2 | 273.6 | 1.9 | 71.4 | 5.0 |
| 3 3 5 | 1.9348 | 46.92 | 2 | 374.6 | 3.5 | 86.7 | 7.3 |
| 1 5 −3 | 1.9189 | 47.33 | 2 | 276.2 | 1.9 | 77.3 | 5.7 |
| 1 7 1 | 1.9185 | 47.35 | 2 | 327.5 | 2.6 | 79.2 | 6.0 |
| 1 −3 5 | 1.9137 | 47.47 | 2 | 211.4 | 1.1 | 61.1 | 3.5 |
| 1 3 −5 | 1.9125 | 47.50 | 2 | 260.3 | 1.6 | 64.6 | 4.0 |
| −3 5 3 | 1.9097 | 47.58 | 2 | 303.3 | 2.2 | 72.7 | 5.0 |
| −3 3 5 | 1.9066 | 47.66 | 2 | 271.6 | 1.8 | 63.2 | 3.8 |
| 1 1 7 | 1.9055 | 47.69 | 2 | 324.2 | 2.5 | 71.6 | 4.8 |
| −1 1 7 | 1.8970 | 47.92 | 2 | 315.9 | 2.4 | 71.4 | 4.8 |
| 4 2 −2 | 1.8149 | 50.23 | 2 | 540.0 | 6.2 | 78.8 | 5.4 |
| 4 −2 2 | 1.8129 | 50.29 | 2 | 507.2 | 5.4 | 71.8 | 4.4 |
| 2 4 −4 | 1.7957 | 50.81 | 2 | 478.9 | 4.7 | 65.3 | 3.6 |
| 2 −4 4 | 1.7937 | 50.86 | 2 | 499.8 | 5.2 | 72.9 | 4.5 |
| 4 2 4 | 1.7663 | 51.71 | 2 | 265.2 | 1.4 | 71.0 | 4.2 |
| 2 6 6 | 1.7560 | 52.04 | 2 | 193.6 | 0.7 | 68.8 | 3.8 |
| −4 4 2 | 1.7464 | 52.34 | 2 | 267.1 | 1.4 | 72.6 | 4.2 |
| 0 8 4 | 1.7438 | 52.43 | 2 | 264.5 | 1.3 | 84.8 | 5.8 |
| −3 1 6 | 1.7428 | 52.46 | 2 | 258.6 | 1.3 | 55.4 | 2.5 |
| 1 7 −1 | 1.7426 | 52.47 | 2 | 231.5 | 1.0 | 60.0 | 2.9 |
| 0 4 8 | 1.7347 | 52.73 | 2 | 191.3 | 0.7 | 70.6 | 4.0 |
| −2 6 6 | 1.7342 | 52.74 | 2 | 279.9 | 1.5 | 90.6 | 6.5 |
| 1 1 −7 | 1.7282 | 52.94 | 2 | 301.7 | 1.7 | 85.7 | 5.8 |
| 4 −4 0 | 1.7247 | 53.06 | 2 | 160.3 | 0.5 | 55.7 | 2.4 |
| 4 4 4 | 1.6782 | 54.64 | 2 | 621.6 | 6.8 | 112.7 | 9.6 |
| −4 4 4 | 1.6530 | 55.55 | 2 | 698.9 | 8.2 | 132.8 | 12.9 |
| 0 8 0 | 1.6508 | 55.63 | 2 | 635.1 | 6.8 | 118.3 | 10.2 |
| 0 0 8 | 1.6405 | 56.01 | 2 | 599.0 | 5.9 | 110.9 | 8.9 |
| 4 4 −2 | 1.6070 | 57.28 | 2 | 274.9 | 1.2 | 74.0 | 3.8 |
| 4 4 5 | 1.6006 | 57.53 | 2 | 285.8 | 1.3 | 62.1 | 2.7 |
| 3 −5 3 | 1.5925 | 57.85 | 2 | 245.2 | 0.9 | 72.0 | 3.6 |
| 4 6 2 | 1.5503 | 59.59 | 2 | 484.6 | 3.4 | 80.6 | 4.3 |
| 4 2 6 | 1.5447 | 59.82 | 2 | 415.2 | 2.5 | 63.4 | 2.6 |
| 2 8 0 | 1.5353 | 60.23 | 2 | 424.6 | 2.5 | 64.6 | 2.7 |
| −4 6 2 | 1.5291 | 60.50 | 2 | 437.5 | 2.7 | 66.4 | 2.8 |
| −4 2 6 | 1.5262 | 60.63 | 2 | 430.0 | 2.6 | 63.8 | 2.6 |
| 2 0 8 | 1.5259 | 60.64 | 2 | 402.6 | 2.2 | 62.4 | 2.5 |
| 2 −8 0 | 1.5243 | 60.71 | 2 | 440.8 | 2.7 | 70.1 | 3.1 |
| 2 8 6 | 1.5163 | 61.06 | 2 | 222.6 | 0.7 | 64.8 | 2.7 |
| 1 5 9 | 1.5038 | 61.62 | 2 | 228.5 | 0.7 | 66.2 | 2.7 |
| 3 −1 7 | 1.4873 | 62.39 | 2 | 231.0 | 0.7 | 68.0 | 2.8 |
| 4 0 −6 | 1.4842 | 62.53 | 2 | 263.0 | 0.9 | 72.9 | 3.3 |
| 3 −6 3 | 1.4583 | 63.77 | 2 | 220.5 | 0.6 | 64.5 | 2.5 |
| 0 8 8 | 1.4486 | 64.25 | 2 | 666.0 | 5.4 | 145.2 | 12.4 |
| 4 4 −4 | 1.4274 | 65.32 | 2 | 531.4 | 3.3 | 102.7 | 6.1 |
| 4 −4 4 | 1.4254 | 65.42 | 2 | 541.5 | 3.4 | 108.8 | 6.8 |
| 5 −3 3 | 1.3888 | 67.37 | 2 | 337.0 | 1.3 | 88.0 | 4.3 |
| 3 5 −5 | 1.3789 | 67.92 | 2 | 308.3 | 1.0 | 81.9 | 3.6 |
| 6 0 0 | 1.3569 | 69.18 | 2 | 469.7 | 2.3 | 88.3 | 4.1 |
| 5 −1 5 | 1.3537 | 69.37 | 2 | 405.7 | 1.7 | 73.0 | 2.8 |
| 5 −5 1 | 1.3474 | 69.74 | 2 | 422.4 | 1.8 | 76.1 | 3.0 |
| 3 7 −3 | 1.3456 | 69.84 | 2 | 436.9 | 2.0 | 82.0 | 3.5 |

### Limits

As a test, six supercells were drawn from the harmonic phonons' own distribution of displacements, with zero-point motion. This is the rms force that the harmonic constants miss in them, as a share of the whole, at the first of 100, 300 and 600 K where it passes 40%. The test's supercell is smaller than the phonons', and has harmonic constants of its own. A large share need not shift an element's mean frequency much.

| T (K) | All atoms of ordering F2-1 | Mn | Br | Sr | Cs | Hg | Pb |
| --- | --- | --- | --- | --- | --- | --- | --- |
| 300 | 50% | 40% | 48% | 35% | 67% | 56% | 38% |

| T (K) | All atoms of ordering F2-6 | Mn | Br | Sr | Cs | Hg | Pb |
| --- | --- | --- | --- | --- | --- | --- | --- |
| 300 | 51% | 49% | 50% | 34% | 66% | 63% | 38% |

| T (K) | All atoms of ordering F2-60 | Mn | Br | Sr | Cs | Hg | Pb |
| --- | --- | --- | --- | --- | --- | --- | --- |
| 300 | 57% | 47% | 56% | 31% | 74% | 65% | 33% |

Texture, absorption, anomalous scattering and diffuse scattering are left out. No thermal expansion could be calculated for ordering F2-6, so its cell is the static one, and a warm sample's lines would shift. Each ordering is periodic, so lines that come only from its order would be weaker, broader or absent in a disordered sample. The neutron pattern is the nuclei's alone, with no magnetic lines. Neutrons are strongly absorbed by natural Hg, and that absorption is left out. With the force constants interpolated between the supercell's own wave vectors, ordering F2-6 has imaginary modes down to 0.10i THz, which are left out of any sum that meets them. At q = (1/2, 1/2, 1/2) in the conventional cell's reciprocal axes, interpolation gives 0.08i THz, and a supercell that holds that wave vector gives 0.12i THz. So the potential has a weak instability there, and values that hang on the lowest modes are unsure. With the force constants interpolated between the supercell's own wave vectors, ordering F2-60 has imaginary modes down to 0.17i THz, which are left out of any sum that meets them. At q = (−1/2, 1/2, −1/2) in the conventional cell's reciprocal axes, interpolation gives 0.15i THz, and a supercell that holds that wave vector gives 0.17i THz. So the potential has a weak instability there, and values that hang on the lowest modes are unsure. In ordering F2-1 50% of the rms force at 300 K isn't harmonic, so its values at that temperature and above are rough. In ordering F2-6 51% of the rms force at 300 K isn't harmonic, so its values at that temperature and above are rough. In ordering F2-60 57% of the rms force at 300 K isn't harmonic, so its values at that temperature and above are rough. No separate long-range electric term is added to the phonons, so the splitting of longitudinal from transverse optical modes is missing at Γ and rough near it. Fluorescence from Mn would raise the background at this wavelength (copper Kα₁).

## Local structure and the atoms' vibrations of polymorph F2

The phonons here are calculated in the learned interatomic potential that was used for the structure search.

Total scattering and X-ray absorption fine structure see distances between atoms, blurred by vibration. Neighbours tend to move together, so the blur is less than their separate motions would give. For two atoms joined by the unit vector d, the mean square relative displacement is σ² = d·U₁·d + d·U₂·d − 2⟨(d·u₁)(d·u₂)⟩, where U is an atom's own mean square displacement and the last term is summed over all the phonons with their phases.

Polymorph F2 is an ensemble of orderings. This covers ordering F2-1 (P-1, 40 atoms), ordering F2-6 (P1, 40 atoms) and ordering F2-60 (P1, 40 atoms), which stand for 65%, 18% and 15% of its weight at 300 K, each for itself and for any uncalculated orderings that are assigned to it.

### Ordering F2-1

The phonons are the learned potential's, from a supercell of 1280 atoms and a mesh of 10×6×6 wave vectors. Distances are those of its static structure, with no thermal expansion.

#### Near contacts

Each row is a set of contacts that symmetry makes equal, in the first shell of its two elements. Two elements are listed if their shortest distance is within 1.25 times the larger of their nearest-neighbour distances. A shell ends at the widest gap in their distances that begins within 1.35 times the shortest. σ² is in Å². The last column is the share of the two atoms' separate motion at 300 K that their moving together removes.

| Pair | Length (Å) | In the primitive cell | σ² at 20 K | σ² at 100 K | σ² at 200 K | σ² at 300 K | σ² at 450 K | σ² at 600 K | Correlation |
| --- | --- | --- | --- | --- | --- | --- | --- | --- | --- |
| Mn–Br | 2.646 | 2 | 0.0034 | 0.0048 | 0.0080 | 0.0115 | 0.0168 | 0.0223 | 67% |
| Mn–Br | 2.646 | 2 | 0.0034 | 0.0048 | 0.0080 | 0.0115 | 0.0169 | 0.0223 | 67% |
| Mn–Br | 2.688 | 2 | 0.0035 | 0.0048 | 0.0079 | 0.0114 | 0.0167 | 0.0221 | 64% |
| Mn–Br | 2.688 | 2 | 0.0035 | 0.0048 | 0.0079 | 0.0114 | 0.0167 | 0.0221 | 64% |
| Mn–Br | 2.717 | 2 | 0.0038 | 0.0057 | 0.0097 | 0.0141 | 0.0208 | 0.0276 | 57% |
| Mn–Br | 2.721 | 2 | 0.0038 | 0.0058 | 0.0099 | 0.0143 | 0.0211 | 0.0280 | 57% |
| Sr–Br | 2.970 | 2 | 0.0027 | 0.0037 | 0.0060 | 0.0086 | 0.0127 | 0.0168 | 78% |
| Sr–Br | 2.970 | 2 | 0.0027 | 0.0037 | 0.0060 | 0.0086 | 0.0127 | 0.0168 | 78% |
| Sr–Br | 2.971 | 2 | 0.0027 | 0.0037 | 0.0060 | 0.0087 | 0.0127 | 0.0168 | 78% |
| Sr–Br | 2.971 | 2 | 0.0027 | 0.0037 | 0.0060 | 0.0087 | 0.0127 | 0.0168 | 78% |
| Sr–Br | 3.016 | 2 | 0.0029 | 0.0042 | 0.0070 | 0.0101 | 0.0149 | 0.0197 | 65% |
| Sr–Br | 3.016 | 2 | 0.0029 | 0.0042 | 0.0070 | 0.0101 | 0.0149 | 0.0197 | 65% |
| Cs–Br | 3.667 | 2 | 0.0060 | 0.0155 | 0.0297 | 0.0442 | 0.0661 | 0.0881 | 53% |
| Cs–Br | 3.667 | 2 | 0.0060 | 0.0155 | 0.0298 | 0.0444 | 0.0664 | 0.0884 | 53% |
| Cs–Br | 3.673 | 2 | 0.0059 | 0.0151 | 0.0290 | 0.0432 | 0.0646 | 0.0860 | 54% |
| Cs–Br | 3.676 | 2 | 0.0060 | 0.0153 | 0.0295 | 0.0439 | 0.0656 | 0.0873 | 53% |
| Cs–Br | 3.687 | 2 | 0.0063 | 0.0166 | 0.0321 | 0.0478 | 0.0714 | 0.0951 | 51% |
| Cs–Br | 3.691 | 2 | 0.0064 | 0.0169 | 0.0327 | 0.0487 | 0.0728 | 0.0970 | 50% |
| Cs–Br | 3.698 | 2 | 0.0063 | 0.0167 | 0.0321 | 0.0479 | 0.0716 | 0.0953 | 51% |
| Cs–Br | 3.698 | 2 | 0.0063 | 0.0167 | 0.0321 | 0.0479 | 0.0716 | 0.0953 | 50% |
| Cs–Br | 3.760 | 2 | 0.0067 | 0.0186 | 0.0359 | 0.0536 | 0.0801 | 0.1067 | 43% |
| Cs–Br | 3.761 | 2 | 0.0067 | 0.0188 | 0.0363 | 0.0542 | 0.0810 | 0.1079 | 45% |
| Cs–Br | 3.762 | 2 | 0.0067 | 0.0187 | 0.0363 | 0.0541 | 0.0809 | 0.1078 | 45% |
| Cs–Br | 3.764 | 2 | 0.0068 | 0.0189 | 0.0367 | 0.0547 | 0.0818 | 0.1090 | 42% |
| Cs–Br | 3.777 | 2 | 0.0067 | 0.0187 | 0.0361 | 0.0538 | 0.0805 | 0.1073 | 40% |
| Cs–Br | 3.779 | 2 | 0.0067 | 0.0188 | 0.0363 | 0.0542 | 0.0810 | 0.1080 | 40% |
| Cs–Br | 3.800 | 2 | 0.0071 | 0.0206 | 0.0400 | 0.0596 | 0.0892 | 0.1188 | 36% |
| Cs–Br | 3.801 | 2 | 0.0071 | 0.0206 | 0.0400 | 0.0597 | 0.0894 | 0.1190 | 35% |
| Cs–Br | 3.815 | 2 | 0.0075 | 0.0219 | 0.0427 | 0.0636 | 0.0952 | 0.1269 | 36% |
| Cs–Br | 3.820 | 2 | 0.0076 | 0.0224 | 0.0436 | 0.0651 | 0.0974 | 0.1297 | 35% |
| Cs–Br | 3.827 | 2 | 0.0076 | 0.0225 | 0.0438 | 0.0654 | 0.0979 | 0.1304 | 31% |
| Cs–Br | 3.828 | 2 | 0.0076 | 0.0226 | 0.0440 | 0.0657 | 0.0983 | 0.1310 | 31% |
| Cs–Br | 3.833 | 2 | 0.0074 | 0.0216 | 0.0421 | 0.0628 | 0.0939 | 0.1251 | 30% |
| Cs–Br | 3.834 | 2 | 0.0074 | 0.0217 | 0.0421 | 0.0629 | 0.0941 | 0.1253 | 30% |
| Cs–Br | 3.861 | 2 | 0.0079 | 0.0240 | 0.0468 | 0.0699 | 0.1046 | 0.1393 | 25% |
| Cs–Br | 3.866 | 2 | 0.0079 | 0.0243 | 0.0474 | 0.0708 | 0.1060 | 0.1412 | 24% |
| Cs–Br | 3.922 | 2 | 0.0110 | 0.0385 | 0.0759 | 0.1134 | 0.1699 | 0.2265 | 10% |
| Cs–Br | 3.932 | 2 | 0.0111 | 0.0392 | 0.0772 | 0.1154 | 0.1729 | 0.2304 | 8% |
| Cs–Br | 3.964 | 2 | 0.0110 | 0.0386 | 0.0759 | 0.1135 | 0.1700 | 0.2266 | 9% |
| Cs–Br | 3.969 | 2 | 0.0120 | 0.0433 | 0.0855 | 0.1279 | 0.1916 | 0.2554 | 0% |
| Cs–Br | 3.973 | 2 | 0.0112 | 0.0393 | 0.0773 | 0.1157 | 0.1733 | 0.2309 | 7% |
| Cs–Br | 3.976 | 2 | 0.0121 | 0.0440 | 0.0867 | 0.1298 | 0.1944 | 0.2591 | −1% |
| Cs–Br | 3.977 | 2 | 0.0110 | 0.0386 | 0.0760 | 0.1137 | 0.1703 | 0.2269 | 7% |
| Cs–Br | 3.983 | 2 | 0.0111 | 0.0389 | 0.0767 | 0.1147 | 0.1718 | 0.2289 | 6% |
| Cs–Br | 3.985 | 2 | 0.0132 | 0.0488 | 0.0964 | 0.1442 | 0.2161 | 0.2881 | 4% |
| Cs–Br | 3.989 | 2 | 0.0124 | 0.0453 | 0.0893 | 0.1337 | 0.2003 | 0.2669 | −4% |
| Cs–Br | 3.996 | 2 | 0.0133 | 0.0496 | 0.0981 | 0.1467 | 0.2199 | 0.2931 | 2% |
| Cs–Br | 3.996 | 2 | 0.0124 | 0.0456 | 0.0899 | 0.1345 | 0.2016 | 0.2687 | −5% |
| Cs–Br | 4.015 | 2 | 0.0142 | 0.0539 | 0.1067 | 0.1597 | 0.2393 | 0.3190 | 0% |
| Cs–Br | 4.022 | 2 | 0.0143 | 0.0545 | 0.1078 | 0.1613 | 0.2417 | 0.3222 | −2% |
| Cs–Br | 4.041 | 2 | 0.0140 | 0.0532 | 0.1052 | 0.1574 | 0.2359 | 0.3144 | −13% |
| Cs–Br | 4.056 | 2 | 0.0141 | 0.0541 | 0.1070 | 0.1601 | 0.2399 | 0.3198 | −15% |
| Cs–Br | 4.793 | 2 | 0.0107 | 0.0373 | 0.0735 | 0.1099 | 0.1646 | 0.2194 | −10% |
| Cs–Br | 4.798 | 2 | 0.0106 | 0.0370 | 0.0727 | 0.1087 | 0.1629 | 0.2170 | −10% |
| Cs–Br | 4.834 | 2 | 0.0103 | 0.0354 | 0.0697 | 0.1042 | 0.1560 | 0.2079 | −8% |
| Cs–Br | 4.834 | 2 | 0.0103 | 0.0354 | 0.0696 | 0.1041 | 0.1559 | 0.2077 | −8% |
| Cs–Br | 4.908 | 2 | 0.0104 | 0.0362 | 0.0711 | 0.1063 | 0.1593 | 0.2123 | −8% |
| Cs–Br | 4.910 | 2 | 0.0104 | 0.0361 | 0.0711 | 0.1063 | 0.1592 | 0.2122 | −8% |
| Cs–Br | 4.943 | 2 | 0.0099 | 0.0334 | 0.0656 | 0.0981 | 0.1469 | 0.1958 | −4% |
| Cs–Br | 4.949 | 2 | 0.0098 | 0.0333 | 0.0654 | 0.0977 | 0.1464 | 0.1951 | −4% |
| Hg–Br | 2.533 | 2 | 0.0017 | 0.0022 | 0.0035 | 0.0050 | 0.0073 | 0.0096 | 81% |
| Hg–Br | 2.948 | 2 | 0.0043 | 0.0110 | 0.0210 | 0.0312 | 0.0466 | 0.0621 | 36% |
| Hg–Br | 2.959 | 2 | 0.0044 | 0.0117 | 0.0224 | 0.0333 | 0.0498 | 0.0663 | 33% |
| Pb–Br | 2.852 | 2 | 0.0022 | 0.0033 | 0.0057 | 0.0083 | 0.0122 | 0.0162 | 70% |
| Pb–Br | 2.925 | 2 | 0.0025 | 0.0040 | 0.0069 | 0.0101 | 0.0150 | 0.0199 | 65% |
| Pb–Br | 2.944 | 2 | 0.0025 | 0.0040 | 0.0071 | 0.0104 | 0.0154 | 0.0204 | 76% |
| Pb–Br | 2.944 | 2 | 0.0027 | 0.0046 | 0.0083 | 0.0122 | 0.0180 | 0.0240 | 62% |
| Pb–Br | 2.944 | 2 | 0.0025 | 0.0041 | 0.0071 | 0.0104 | 0.0154 | 0.0204 | 76% |
| Pb–Br | 2.944 | 2 | 0.0025 | 0.0040 | 0.0071 | 0.0104 | 0.0154 | 0.0204 | 75% |
| Pb–Br | 2.945 | 2 | 0.0025 | 0.0041 | 0.0071 | 0.0104 | 0.0154 | 0.0204 | 75% |
| Pb–Br | 2.949 | 2 | 0.0027 | 0.0047 | 0.0085 | 0.0124 | 0.0185 | 0.0245 | 61% |
| Pb–Br | 3.093 | 2 | 0.0028 | 0.0053 | 0.0096 | 0.0141 | 0.0210 | 0.0279 | 50% |

Where a shell is narrow, a measurement sees its thermal σ² and the static variance of its lengths added together. By kind, and split at any gap of over 0.2 Å, these are:

| Pair | Contacts in the primitive cell | Mean length (Å) | Static variance (Å²) | Thermal σ² at 20 K (Å²) | At 300 K | Range of lengths (Å) | Range of σ² at 300 K |
| --- | --- | --- | --- | --- | --- | --- | --- |
| Mn–Br | 12 | 2.684 | 0.0009 | 0.0036 | 0.0123 | 2.646 to 2.721 | 0.0114 to 0.0143 |
| Sr–Br | 12 | 2.986 | 0.0005 | 0.0028 | 0.0091 | 2.970 to 3.016 | 0.0086 to 0.0101 |
| Cs–Br from 3.67 Å | 80 | 3.854 | 0.0149 | 0.0091 | 0.0870 | 3.667 to 4.056 | 0.0432 to 0.1613 |
| Cs–Br from 4.79 Å | 16 | 4.871 | 0.0035 | 0.0103 | 0.1044 | 4.793 to 4.949 | 0.0977 to 0.1099 |
| Hg–Br from 2.53 Å | 2 | 2.533 | 0.0000 | 0.0017 | 0.0050 | 2.533 to 2.533 | 0.0050 to 0.0050 |
| Hg–Br from 2.95 Å | 4 | 2.954 | 0.0000 | 0.0043 | 0.0323 | 2.948 to 2.959 | 0.0312 to 0.0333 |
| Pb–Br | 18 | 2.949 | 0.0034 | 0.0026 | 0.0110 | 2.852 to 3.093 | 0.0083 to 0.0141 |

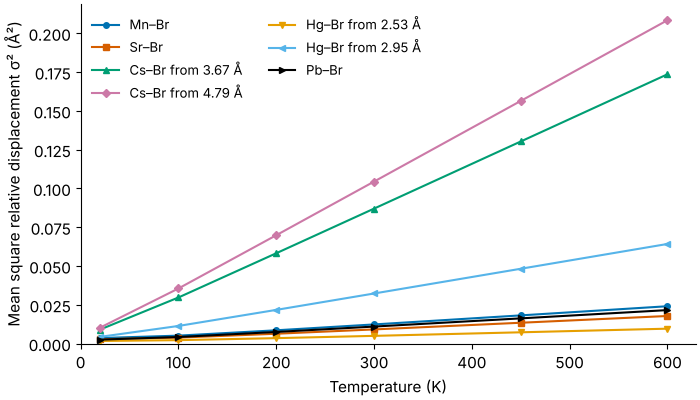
The mean σ² of each kind of near contact in ordering F2-1. A stiff bond has a small value that rises slowly.

#### Pair distribution

Every pair within 13.5 Å adds a Gaussian of variance σ² at its distance. With ρᵢⱼ(r) the pairs of two elements per Å and per atom, each counted from both of its atoms, ρ the atoms per Å³ and w an element's weight, G(r) = Σ wᵢ·wⱼ·ρᵢⱼ(r)/(⟨w⟩²·r) − 4πr·ρ. Here ρ = 1/36.170. For X-rays w is taken as the atomic number, and for neutrons it is the natural element's scattering length in pymatgen's table. That length is negative for Mn, whose pairs with the other elements give negative peaks. At 300 K, in 1/Å²:

| r (Å) | X-rays | neutrons |
| --- | --- | --- |
| 1.20 | −0.42 | −0.42 |
| 1.30 | −0.45 | −0.45 |
| 1.40 | −0.49 | −0.49 |
| 1.50 | −0.52 | −0.52 |
| 1.60 | −0.56 | −0.56 |
| 1.70 | −0.59 | −0.59 |
| 1.80 | −0.63 | −0.63 |
| 1.90 | −0.66 | −0.66 |
| 2.00 | −0.69 | −0.69 |
| 2.10 | −0.73 | −0.73 |
| 2.20 | −0.76 | −0.76 |
| 2.30 | −0.80 | −0.80 |
| 2.40 | −0.75 | −0.77 |
| 2.50 | −0.45 | −0.56 |
| 2.60 | −0.35 | −0.93 |
| 2.70 | −0.30 | −1.07 |
| 2.80 | 0.29 | −0.02 |
| 2.90 | 1.24 | 1.53 |
| 3.00 | 1.13 | 1.63 |
| 3.10 | 0.00 | 0.27 |
| 3.20 | −0.67 | −0.61 |
| 3.30 | −0.77 | −0.78 |
| 3.40 | −0.57 | −0.59 |
| 3.50 | −0.18 | −0.14 |
| 3.60 | 0.34 | 0.50 |
| 3.70 | 0.82 | 1.17 |
| 3.80 | 1.05 | 1.58 |
| 3.90 | 0.97 | 1.59 |
| 4.00 | 0.71 | 1.36 |
| 4.10 | 0.40 | 1.06 |
| 4.20 | 0.12 | 0.71 |
| 4.30 | −0.14 | 0.29 |
| 4.40 | −0.31 | −0.17 |
| 4.50 | −0.35 | −0.53 |
| 4.60 | −0.24 | −0.73 |
| 4.70 | −0.07 | −0.79 |
| 4.80 | 0.06 | −0.75 |
| 4.90 | 0.12 | −0.68 |
| 5.00 | 0.07 | −0.61 |
| 5.10 | −0.07 | −0.61 |
| 5.20 | −0.27 | −0.62 |
| 5.30 | −0.41 | −0.59 |
| 5.40 | −0.43 | −0.56 |
| 5.50 | −0.29 | −0.55 |
| 5.60 | −0.09 | −0.55 |
| 5.70 | −0.07 | −0.54 |
| 5.80 | −0.23 | −0.39 |
| 5.90 | −0.34 | −0.17 |
| 6.00 | −0.26 | −0.01 |
| 6.10 | 0.03 | 0.20 |
| 6.20 | 0.44 | 0.52 |
| 6.30 | 0.81 | 0.84 |
| 6.40 | 1.00 | 1.03 |
| 6.50 | 0.99 | 1.06 |
| 6.60 | 0.80 | 0.96 |
| 6.70 | 0.52 | 0.75 |
| 6.80 | 0.19 | 0.48 |
| 6.90 | −0.13 | 0.20 |
| 7.00 | −0.40 | −0.05 |
| 7.10 | −0.60 | −0.25 |
| 7.20 | −0.74 | −0.41 |
| 7.30 | −0.82 | −0.53 |
| 7.40 | −0.87 | −0.61 |
| 7.50 | −0.85 | −0.62 |
| 7.60 | −0.75 | −0.55 |
| 7.70 | −0.52 | −0.35 |
| 7.80 | −0.16 | −0.08 |
| 7.90 | 0.21 | 0.18 |
| 8.00 | 0.38 | 0.28 |

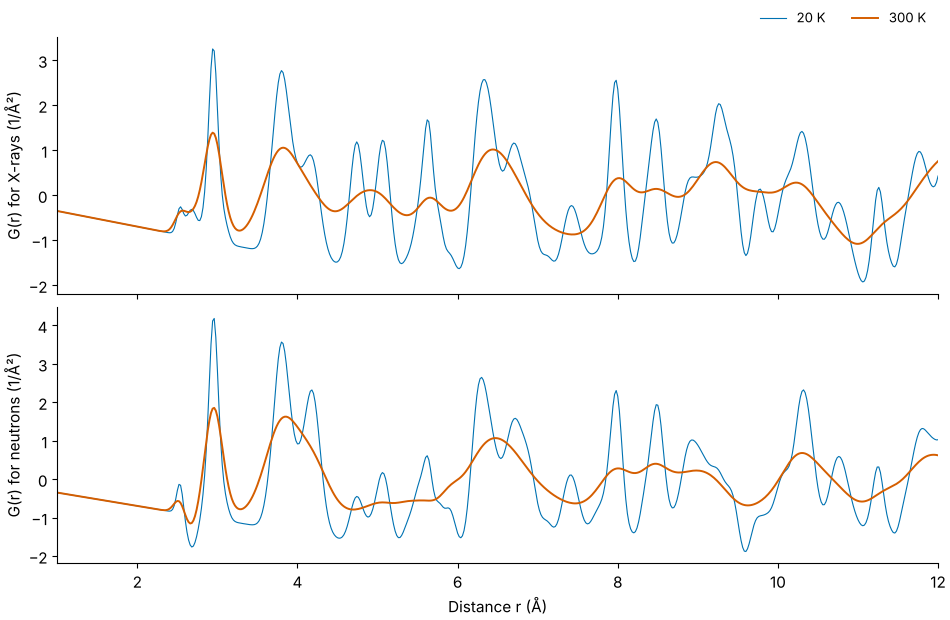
The reduced pair distribution function of ordering F2-1 at 20 and 300 K, weighted for X-rays and for neutrons. The peaks' widths come from harmonic vibration alone, with no instrument's blur.

#### Kinetic energies and isotopes

An atom's kinetic energy K is half of its share of every mode's energy, and its mean force constant is its mass times its mean square angular frequency. K exceeds the classical 3kT/2 by an amount that, when hot, goes as the force constant over the mass, so among one element's sites the stiffest draws the heavy isotopes most. Modes too soft to count elsewhere are given their classical energy here. For a nominal isotope one unit heavier than the element's mean mass m, whether or not it has one, ln β = (K/kT − 3/2)/(m + 1), to first order in the mass. For the first site below at 300 K that is (40.390/25.852 − 1.5)/(54.94 + 1) = 1.11×10⁻³. Between two phases at equilibrium the difference of their 1000 ln β is the vibrational part of the fractionation, per thousand. In the heaviest elements the nucleus's size matters more.

| Element | Atoms | Nearest neighbour (Å) | K at 20 K (meV) | K at 300 K | K at 600 K | Force constant (N/m) | 1000 ln β at 300 K | At 600 K |
| --- | --- | --- | --- | --- | --- | --- | --- | --- |
| Mn | 2 | 2.646 | 13.260 | 40.390 | 78.368 | 71 | 1.11 | 0.28 |
| Br | 2 | 2.646 | 7.839 | 39.407 | 77.872 | 40 | 0.30 | 0.08 |
| Br | 2 | 2.533 | 8.007 | 39.587 | 77.964 | 52 | 0.39 | 0.10 |
| Br | 2 | 2.646 | 7.866 | 39.407 | 77.872 | 40 | 0.30 | 0.08 |
| Br | 2 | 2.944 | 7.809 | 39.417 | 77.877 | 41 | 0.31 | 0.08 |
| Br | 2 | 2.852 | 7.002 | 39.358 | 77.848 | 37 | 0.28 | 0.07 |
| Br | 2 | 2.945 | 7.799 | 39.415 | 77.876 | 41 | 0.30 | 0.08 |
| Br | 2 | 2.688 | 7.419 | 39.384 | 77.861 | 39 | 0.29 | 0.07 |
| Br | 2 | 2.717 | 7.708 | 39.394 | 77.866 | 39 | 0.29 | 0.07 |
| Br | 2 | 2.944 | 7.807 | 39.417 | 77.877 | 41 | 0.31 | 0.08 |
| Br | 2 | 2.721 | 7.713 | 39.390 | 77.864 | 39 | 0.29 | 0.07 |
| Br | 2 | 2.944 | 7.800 | 39.415 | 77.876 | 41 | 0.30 | 0.08 |
| Br | 2 | 2.688 | 7.421 | 39.384 | 77.861 | 39 | 0.29 | 0.07 |
| Sr | 1 | 2.970 | 11.423 | 40.041 | 78.192 | 89 | 0.55 | 0.14 |
| Sr | 1 | 2.970 | 11.425 | 40.041 | 78.192 | 89 | 0.55 | 0.14 |
| Cs | 2 | 3.667 | 4.517 | 38.939 | 77.637 | 17 | 0.05 | 0.01 |
| Cs | 2 | 3.667 | 4.519 | 38.939 | 77.637 | 17 | 0.05 | 0.01 |
| Cs | 2 | 3.687 | 4.452 | 38.932 | 77.633 | 16 | 0.04 | 0.01 |
| Cs | 2 | 3.673 | 4.580 | 38.946 | 77.640 | 18 | 0.05 | 0.01 |
| Hg | 1 | 2.533 | 6.628 | 39.359 | 77.850 | 94 | 0.11 | 0.03 |
| Pb | 2 | 2.852 | 6.844 | 39.243 | 77.790 | 77 | 0.09 | 0.02 |
| Pb | 1 | 2.925 | 6.885 | 39.239 | 77.787 | 76 | 0.09 | 0.02 |

### Ordering F2-6

The phonons are the learned potential's, from a supercell of 1280 atoms and a mesh of 10×6×6 wave vectors. Distances are those of its static structure, with no thermal expansion.

#### Near contacts

Each row is a set of contacts that symmetry makes equal, in the first shell of its two elements. Two elements are listed if their shortest distance is within 1.25 times the larger of their nearest-neighbour distances. A shell ends at the widest gap in their distances that begins within 1.35 times the shortest. σ² is in Å². The last column is the share of the two atoms' separate motion at 300 K that their moving together removes.

| Pair | Length (Å) | In the primitive cell | σ² at 20 K | σ² at 100 K | σ² at 200 K | σ² at 300 K | σ² at 450 K | σ² at 600 K | Correlation |
| --- | --- | --- | --- | --- | --- | --- | --- | --- | --- |
| Mn–Br | 2.645 | 1 | 0.0033 | 0.0046 | 0.0075 | 0.0108 | 0.0159 | 0.0210 | 71% |
| Mn–Br | 2.646 | 1 | 0.0033 | 0.0046 | 0.0076 | 0.0109 | 0.0159 | 0.0211 | 71% |
| Mn–Br | 2.657 | 1 | 0.0032 | 0.0042 | 0.0068 | 0.0097 | 0.0143 | 0.0189 | 73% |
| Mn–Br | 2.659 | 1 | 0.0034 | 0.0046 | 0.0075 | 0.0107 | 0.0157 | 0.0208 | 71% |
| Mn–Br | 2.685 | 1 | 0.0037 | 0.0055 | 0.0094 | 0.0136 | 0.0200 | 0.0265 | 67% |
| Mn–Br | 2.688 | 1 | 0.0037 | 0.0056 | 0.0095 | 0.0138 | 0.0204 | 0.0270 | 66% |
| Mn–Br | 2.690 | 1 | 0.0037 | 0.0053 | 0.0089 | 0.0128 | 0.0189 | 0.0250 | 67% |
| Mn–Br | 2.702 | 1 | 0.0036 | 0.0051 | 0.0084 | 0.0121 | 0.0179 | 0.0237 | 68% |
| Mn–Br | 2.702 | 1 | 0.0037 | 0.0053 | 0.0089 | 0.0128 | 0.0189 | 0.0250 | 60% |
| Mn–Br | 2.704 | 1 | 0.0037 | 0.0053 | 0.0089 | 0.0129 | 0.0190 | 0.0251 | 60% |
| Mn–Br | 2.711 | 1 | 0.0043 | 0.0069 | 0.0122 | 0.0177 | 0.0263 | 0.0349 | 54% |
| Mn–Br | 2.718 | 1 | 0.0038 | 0.0056 | 0.0095 | 0.0137 | 0.0202 | 0.0268 | 61% |
| Sr–Br | 2.949 | 1 | 0.0026 | 0.0034 | 0.0054 | 0.0077 | 0.0113 | 0.0150 | 82% |
| Sr–Br | 2.954 | 1 | 0.0026 | 0.0034 | 0.0056 | 0.0079 | 0.0116 | 0.0154 | 80% |
| Sr–Br | 2.955 | 1 | 0.0026 | 0.0034 | 0.0056 | 0.0080 | 0.0117 | 0.0154 | 81% |
| Sr–Br | 2.967 | 1 | 0.0027 | 0.0036 | 0.0058 | 0.0083 | 0.0122 | 0.0162 | 79% |
| Sr–Br | 2.969 | 1 | 0.0027 | 0.0036 | 0.0059 | 0.0085 | 0.0125 | 0.0166 | 80% |
| Sr–Br | 2.972 | 1 | 0.0027 | 0.0037 | 0.0061 | 0.0087 | 0.0128 | 0.0169 | 78% |
| Sr–Br | 2.973 | 1 | 0.0027 | 0.0036 | 0.0059 | 0.0085 | 0.0125 | 0.0165 | 71% |
| Sr–Br | 2.974 | 1 | 0.0027 | 0.0036 | 0.0060 | 0.0085 | 0.0125 | 0.0166 | 71% |
| Sr–Br | 2.978 | 1 | 0.0027 | 0.0037 | 0.0062 | 0.0089 | 0.0130 | 0.0172 | 77% |
| Sr–Br | 2.996 | 1 | 0.0028 | 0.0039 | 0.0066 | 0.0095 | 0.0139 | 0.0185 | 76% |
| Sr–Br | 3.017 | 1 | 0.0030 | 0.0043 | 0.0072 | 0.0105 | 0.0154 | 0.0204 | 70% |
| Sr–Br | 3.019 | 1 | 0.0031 | 0.0045 | 0.0077 | 0.0111 | 0.0165 | 0.0218 | 70% |
| Cs–Br | 3.568 | 1 | 0.0047 | 0.0100 | 0.0188 | 0.0279 | 0.0416 | 0.0554 | 68% |
| Cs–Br | 3.573 | 1 | 0.0047 | 0.0102 | 0.0193 | 0.0286 | 0.0427 | 0.0568 | 67% |
| Cs–Br | 3.595 | 1 | 0.0051 | 0.0116 | 0.0219 | 0.0325 | 0.0486 | 0.0647 | 75% |
| Cs–Br | 3.601 | 1 | 0.0050 | 0.0113 | 0.0213 | 0.0317 | 0.0473 | 0.0629 | 71% |
| Cs–Br | 3.633 | 1 | 0.0052 | 0.0124 | 0.0235 | 0.0349 | 0.0522 | 0.0695 | 74% |
| Cs–Br | 3.636 | 1 | 0.0057 | 0.0140 | 0.0268 | 0.0399 | 0.0596 | 0.0794 | 66% |
| Cs–Br | 3.641 | 1 | 0.0058 | 0.0144 | 0.0277 | 0.0412 | 0.0616 | 0.0820 | 63% |
| Cs–Br | 3.642 | 1 | 0.0054 | 0.0130 | 0.0248 | 0.0368 | 0.0550 | 0.0732 | 63% |
| Cs–Br | 3.643 | 1 | 0.0058 | 0.0146 | 0.0279 | 0.0415 | 0.0621 | 0.0827 | 71% |
| Cs–Br | 3.647 | 1 | 0.0054 | 0.0129 | 0.0246 | 0.0366 | 0.0546 | 0.0728 | 73% |
| Cs–Br | 3.649 | 1 | 0.0056 | 0.0139 | 0.0267 | 0.0396 | 0.0592 | 0.0789 | 66% |
| Cs–Br | 3.660 | 1 | 0.0058 | 0.0145 | 0.0278 | 0.0414 | 0.0619 | 0.0824 | 67% |
| Cs–Br | 3.663 | 1 | 0.0060 | 0.0155 | 0.0298 | 0.0443 | 0.0662 | 0.0882 | 67% |
| Cs–Br | 3.665 | 1 | 0.0057 | 0.0142 | 0.0271 | 0.0404 | 0.0603 | 0.0804 | 59% |
| Cs–Br | 3.666 | 1 | 0.0059 | 0.0147 | 0.0282 | 0.0420 | 0.0628 | 0.0836 | 56% |
| Cs–Br | 3.670 | 1 | 0.0060 | 0.0155 | 0.0299 | 0.0445 | 0.0665 | 0.0886 | 59% |
| Cs–Br | 3.682 | 1 | 0.0062 | 0.0163 | 0.0315 | 0.0469 | 0.0701 | 0.0933 | 59% |
| Cs–Br | 3.684 | 1 | 0.0061 | 0.0157 | 0.0303 | 0.0451 | 0.0674 | 0.0898 | 56% |
| Cs–Br | 3.690 | 1 | 0.0056 | 0.0137 | 0.0262 | 0.0390 | 0.0583 | 0.0776 | 54% |
| Cs–Br | 3.692 | 1 | 0.0064 | 0.0173 | 0.0335 | 0.0499 | 0.0746 | 0.0993 | 57% |
| Cs–Br | 3.695 | 1 | 0.0063 | 0.0168 | 0.0325 | 0.0484 | 0.0724 | 0.0964 | 63% |
| Cs–Br | 3.706 | 1 | 0.0058 | 0.0144 | 0.0276 | 0.0410 | 0.0613 | 0.0816 | 53% |
| Cs–Br | 3.706 | 1 | 0.0065 | 0.0177 | 0.0341 | 0.0509 | 0.0761 | 0.1013 | 63% |
| Cs–Br | 3.711 | 1 | 0.0062 | 0.0162 | 0.0312 | 0.0464 | 0.0694 | 0.0925 | 57% |
| Cs–Br | 3.720 | 1 | 0.0069 | 0.0196 | 0.0381 | 0.0567 | 0.0849 | 0.1131 | 57% |
| Cs–Br | 3.722 | 1 | 0.0066 | 0.0182 | 0.0352 | 0.0525 | 0.0785 | 0.1045 | 65% |
| Cs–Br | 3.725 | 1 | 0.0063 | 0.0167 | 0.0321 | 0.0479 | 0.0716 | 0.0953 | 53% |
| Cs–Br | 3.728 | 1 | 0.0070 | 0.0199 | 0.0385 | 0.0575 | 0.0860 | 0.1145 | 57% |
| Cs–Br | 3.736 | 1 | 0.0069 | 0.0194 | 0.0375 | 0.0560 | 0.0837 | 0.1115 | 47% |
| Cs–Br | 3.738 | 1 | 0.0067 | 0.0185 | 0.0358 | 0.0534 | 0.0799 | 0.1065 | 57% |
| Cs–Br | 3.750 | 1 | 0.0071 | 0.0200 | 0.0387 | 0.0578 | 0.0865 | 0.1152 | 58% |
| Cs–Br | 3.751 | 1 | 0.0070 | 0.0200 | 0.0388 | 0.0579 | 0.0866 | 0.1153 | 51% |
| Cs–Br | 3.778 | 1 | 0.0077 | 0.0228 | 0.0444 | 0.0662 | 0.0991 | 0.1321 | 54% |
| Cs–Br | 3.790 | 1 | 0.0080 | 0.0243 | 0.0474 | 0.0708 | 0.1059 | 0.1411 | 46% |
| Cs–Br | 3.824 | 1 | 0.0092 | 0.0299 | 0.0586 | 0.0875 | 0.1310 | 0.1746 | 33% |
| Cs–Br | 3.835 | 1 | 0.0085 | 0.0268 | 0.0524 | 0.0782 | 0.1171 | 0.1561 | 38% |
| Cs–Br | 3.844 | 1 | 0.0089 | 0.0285 | 0.0559 | 0.0835 | 0.1250 | 0.1665 | 39% |
| Cs–Br | 3.852 | 1 | 0.0095 | 0.0315 | 0.0617 | 0.0923 | 0.1382 | 0.1841 | 27% |
| Cs–Br | 3.869 | 1 | 0.0101 | 0.0337 | 0.0662 | 0.0990 | 0.1483 | 0.1976 | 26% |
| Cs–Br | 3.873 | 1 | 0.0101 | 0.0338 | 0.0663 | 0.0992 | 0.1485 | 0.1979 | 25% |
| Cs–Br | 3.876 | 1 | 0.0116 | 0.0413 | 0.0814 | 0.1218 | 0.1824 | 0.2432 | 23% |
| Cs–Br | 3.877 | 1 | 0.0117 | 0.0417 | 0.0821 | 0.1229 | 0.1841 | 0.2453 | 24% |
| Cs–Br | 3.880 | 1 | 0.0087 | 0.0278 | 0.0544 | 0.0813 | 0.1218 | 0.1623 | 27% |
| Cs–Br | 3.883 | 1 | 0.0078 | 0.0236 | 0.0460 | 0.0686 | 0.1027 | 0.1368 | 21% |
| Cs–Br | 3.886 | 1 | 0.0077 | 0.0232 | 0.0453 | 0.0676 | 0.1012 | 0.1348 | 22% |
| Cs–Br | 3.895 | 1 | 0.0088 | 0.0281 | 0.0550 | 0.0822 | 0.1230 | 0.1640 | 26% |
| Cs–Br | 3.907 | 1 | 0.0101 | 0.0343 | 0.0675 | 0.1009 | 0.1511 | 0.2013 | 15% |
| Cs–Br | 3.911 | 1 | 0.0100 | 0.0339 | 0.0665 | 0.0995 | 0.1490 | 0.1985 | 14% |
| Cs–Br | 3.915 | 1 | 0.0106 | 0.0370 | 0.0728 | 0.1088 | 0.1630 | 0.2173 | 12% |
| Cs–Br | 3.919 | 1 | 0.0102 | 0.0350 | 0.0689 | 0.1030 | 0.1543 | 0.2056 | 12% |
| Cs–Br | 3.922 | 1 | 0.0112 | 0.0399 | 0.0786 | 0.1176 | 0.1762 | 0.2348 | 7% |
| Cs–Br | 3.927 | 1 | 0.0107 | 0.0374 | 0.0736 | 0.1101 | 0.1649 | 0.2198 | 13% |
| Cs–Br | 3.937 | 1 | 0.0094 | 0.0313 | 0.0614 | 0.0917 | 0.1374 | 0.1831 | 16% |
| Cs–Br | 3.948 | 1 | 0.0108 | 0.0376 | 0.0739 | 0.1106 | 0.1656 | 0.2207 | 9% |
| Cs–Br | 3.948 | 1 | 0.0106 | 0.0368 | 0.0724 | 0.1082 | 0.1621 | 0.2160 | 12% |
| Cs–Br | 3.950 | 1 | 0.0090 | 0.0291 | 0.0571 | 0.0853 | 0.1277 | 0.1702 | 11% |
| Cs–Br | 3.954 | 1 | 0.0105 | 0.0361 | 0.0710 | 0.1061 | 0.1589 | 0.2118 | 8% |
| Cs–Br | 3.956 | 1 | 0.0109 | 0.0381 | 0.0751 | 0.1123 | 0.1682 | 0.2241 | 5% |
| Cs–Br | 3.961 | 1 | 0.0110 | 0.0386 | 0.0759 | 0.1135 | 0.1701 | 0.2266 | 13% |
| Cs–Br | 3.965 | 1 | 0.0106 | 0.0368 | 0.0724 | 0.1082 | 0.1621 | 0.2160 | 10% |
| Cs–Br | 4.000 | 1 | 0.0100 | 0.0341 | 0.0670 | 0.1001 | 0.1499 | 0.1998 | 5% |
| Cs–Br | 4.002 | 1 | 0.0112 | 0.0398 | 0.0784 | 0.1172 | 0.1756 | 0.2340 | 4% |
| Cs–Br | 4.005 | 1 | 0.0121 | 0.0433 | 0.0854 | 0.1278 | 0.1915 | 0.2552 | 6% |
| Cs–Br | 4.008 | 1 | 0.0121 | 0.0437 | 0.0861 | 0.1288 | 0.1930 | 0.2573 | 6% |
| Cs–Br | 4.075 | 1 | 0.0114 | 0.0408 | 0.0804 | 0.1203 | 0.1802 | 0.2402 | 9% |
| Cs–Br | 4.110 | 1 | 0.0126 | 0.0467 | 0.0921 | 0.1379 | 0.2066 | 0.2753 | 4% |
| Cs–Br | 4.112 | 1 | 0.0129 | 0.0487 | 0.0962 | 0.1440 | 0.2158 | 0.2877 | −18% |
| Cs–Br | 4.113 | 1 | 0.0127 | 0.0475 | 0.0938 | 0.1404 | 0.2103 | 0.2803 | −7% |
| Cs–Br | 4.130 | 1 | 0.0132 | 0.0499 | 0.0986 | 0.1475 | 0.2210 | 0.2946 | −10% |
| Cs–Br | 4.183 | 1 | 0.0114 | 0.0413 | 0.0814 | 0.1217 | 0.1823 | 0.2430 | −11% |
| Cs–Br | 4.197 | 1 | 0.0156 | 0.0621 | 0.1230 | 0.1842 | 0.2761 | 0.3680 | −27% |
| Cs–Br | 4.236 | 1 | 0.0113 | 0.0408 | 0.0804 | 0.1202 | 0.1801 | 0.2400 | −12% |
| Cs–Br | 4.246 | 1 | 0.0133 | 0.0507 | 0.1002 | 0.1499 | 0.2246 | 0.2994 | −15% |
| Cs–Br | 4.314 | 1 | 0.0143 | 0.0555 | 0.1098 | 0.1643 | 0.2463 | 0.3283 | −18% |
| Cs–Br | 4.319 | 1 | 0.0151 | 0.0588 | 0.1164 | 0.1743 | 0.2612 | 0.3482 | −23% |
| Cs–Br | 4.354 | 1 | 0.0189 | 0.0772 | 0.1532 | 0.2294 | 0.3439 | 0.4584 | −25% |
| Cs–Br | 4.355 | 1 | 0.0183 | 0.0738 | 0.1464 | 0.2193 | 0.3287 | 0.4381 | −24% |
| Cs–Br | 4.374 | 1 | 0.0135 | 0.0517 | 0.1022 | 0.1530 | 0.2293 | 0.3056 | −18% |
| Cs–Br | 4.392 | 1 | 0.0148 | 0.0574 | 0.1135 | 0.1700 | 0.2547 | 0.3395 | −23% |
| Cs–Br | 4.402 | 1 | 0.0129 | 0.0485 | 0.0958 | 0.1434 | 0.2149 | 0.2865 | −17% |
| Cs–Br | 4.469 | 1 | 0.0147 | 0.0575 | 0.1139 | 0.1705 | 0.2555 | 0.3406 | −19% |
| Cs–Br | 4.520 | 1 | 0.0160 | 0.0641 | 0.1269 | 0.1901 | 0.2849 | 0.3797 | −23% |
| Cs–Br | 4.526 | 1 | 0.0117 | 0.0423 | 0.0835 | 0.1249 | 0.1871 | 0.2494 | −6% |
| Cs–Br | 4.559 | 1 | 0.0117 | 0.0424 | 0.0836 | 0.1250 | 0.1873 | 0.2496 | −10% |
| Cs–Br | 4.581 | 1 | 0.0145 | 0.0568 | 0.1123 | 0.1682 | 0.2520 | 0.3359 | −27% |
| Cs–Br | 4.619 | 1 | 0.0122 | 0.0452 | 0.0892 | 0.1335 | 0.2001 | 0.2667 | −15% |
| Cs–Br | 4.640 | 1 | 0.0114 | 0.0414 | 0.0815 | 0.1219 | 0.1827 | 0.2435 | −13% |
| Cs–Br | 4.656 | 1 | 0.0128 | 0.0483 | 0.0953 | 0.1426 | 0.2137 | 0.2849 | −16% |
| Cs–Br | 4.662 | 1 | 0.0119 | 0.0433 | 0.0853 | 0.1277 | 0.1913 | 0.2550 | −8% |
| Cs–Br | 4.704 | 1 | 0.0118 | 0.0428 | 0.0844 | 0.1262 | 0.1891 | 0.2520 | −8% |
| Cs–Br | 4.713 | 1 | 0.0114 | 0.0412 | 0.0812 | 0.1215 | 0.1821 | 0.2427 | −14% |
| Cs–Br | 4.722 | 1 | 0.0127 | 0.0480 | 0.0949 | 0.1420 | 0.2128 | 0.2836 | −14% |
| Hg–Br | 2.677 | 1 | 0.0027 | 0.0056 | 0.0103 | 0.0151 | 0.0225 | 0.0299 | 65% |
| Hg–Br | 2.677 | 1 | 0.0027 | 0.0056 | 0.0102 | 0.0150 | 0.0223 | 0.0297 | 66% |
| Hg–Br | 2.801 | 1 | 0.0033 | 0.0073 | 0.0135 | 0.0200 | 0.0298 | 0.0396 | 56% |
| Hg–Br | 2.803 | 1 | 0.0034 | 0.0074 | 0.0138 | 0.0204 | 0.0304 | 0.0405 | 55% |
| Hg–Br | 2.813 | 1 | 0.0030 | 0.0059 | 0.0109 | 0.0160 | 0.0239 | 0.0317 | 62% |
| Hg–Br | 2.856 | 1 | 0.0042 | 0.0107 | 0.0204 | 0.0303 | 0.0453 | 0.0603 | 34% |
| Pb–Br | 2.913 | 1 | 0.0027 | 0.0048 | 0.0086 | 0.0126 | 0.0187 | 0.0248 | 75% |
| Pb–Br | 2.914 | 1 | 0.0027 | 0.0048 | 0.0087 | 0.0128 | 0.0190 | 0.0252 | 75% |
| Pb–Br | 2.915 | 1 | 0.0025 | 0.0040 | 0.0071 | 0.0104 | 0.0154 | 0.0204 | 76% |
| Pb–Br | 2.917 | 1 | 0.0024 | 0.0039 | 0.0068 | 0.0099 | 0.0146 | 0.0194 | 68% |
| Pb–Br | 2.918 | 1 | 0.0024 | 0.0039 | 0.0068 | 0.0100 | 0.0148 | 0.0196 | 68% |
| Pb–Br | 2.931 | 1 | 0.0025 | 0.0042 | 0.0073 | 0.0107 | 0.0159 | 0.0211 | 75% |
| Pb–Br | 2.941 | 1 | 0.0027 | 0.0050 | 0.0091 | 0.0133 | 0.0198 | 0.0263 | 72% |
| Pb–Br | 2.944 | 1 | 0.0030 | 0.0057 | 0.0103 | 0.0152 | 0.0226 | 0.0300 | 66% |
| Pb–Br | 2.945 | 1 | 0.0028 | 0.0051 | 0.0091 | 0.0134 | 0.0200 | 0.0265 | 72% |
| Pb–Br | 2.949 | 1 | 0.0030 | 0.0057 | 0.0105 | 0.0155 | 0.0230 | 0.0306 | 66% |
| Pb–Br | 2.963 | 1 | 0.0035 | 0.0076 | 0.0142 | 0.0211 | 0.0314 | 0.0418 | 49% |
| Pb–Br | 2.968 | 1 | 0.0027 | 0.0046 | 0.0083 | 0.0122 | 0.0181 | 0.0240 | 62% |
| Pb–Br | 2.976 | 1 | 0.0027 | 0.0047 | 0.0085 | 0.0125 | 0.0185 | 0.0246 | 61% |
| Pb–Br | 2.987 | 1 | 0.0028 | 0.0049 | 0.0087 | 0.0128 | 0.0190 | 0.0252 | 70% |
| Pb–Br | 2.998 | 1 | 0.0033 | 0.0069 | 0.0129 | 0.0190 | 0.0283 | 0.0377 | 63% |
| Pb–Br | 3.002 | 1 | 0.0033 | 0.0070 | 0.0130 | 0.0193 | 0.0287 | 0.0382 | 63% |
| Pb–Br | 3.022 | 1 | 0.0029 | 0.0054 | 0.0098 | 0.0143 | 0.0213 | 0.0283 | 67% |
| Pb–Br | 3.036 | 1 | 0.0036 | 0.0079 | 0.0148 | 0.0219 | 0.0327 | 0.0435 | 46% |

Where a shell is narrow, a measurement sees its thermal σ² and the static variance of its lengths added together. By kind, and split at any gap of over 0.2 Å, these are:

| Pair | Contacts in the primitive cell | Mean length (Å) | Static variance (Å²) | Thermal σ² at 20 K (Å²) | At 300 K | Range of lengths (Å) | Range of σ² at 300 K |
| --- | --- | --- | --- | --- | --- | --- | --- |
| Mn–Br | 12 | 2.684 | 0.0006 | 0.0036 | 0.0126 | 2.645 to 2.718 | 0.0097 to 0.0177 |
| Sr–Br | 12 | 2.977 | 0.0005 | 0.0027 | 0.0088 | 2.949 to 3.019 | 0.0077 to 0.0111 |
| Cs–Br | 92 | 3.978 | 0.1038 | 0.0096 | 0.0956 | 3.568 to 4.722 | 0.0279 to 0.2294 |
| Hg–Br | 6 | 2.771 | 0.0048 | 0.0032 | 0.0195 | 2.677 to 2.856 | 0.0150 to 0.0303 |
| Pb–Br | 18 | 2.958 | 0.0014 | 0.0029 | 0.0143 | 2.913 to 3.036 | 0.0099 to 0.0219 |

#### Pair distribution

Every pair within 13.5 Å adds a Gaussian of variance σ² at its distance. With ρᵢⱼ(r) the pairs of two elements per Å and per atom, each counted from both of its atoms, ρ the atoms per Å³ and w an element's weight, G(r) = Σ wᵢ·wⱼ·ρᵢⱼ(r)/(⟨w⟩²·r) − 4πr·ρ. Here ρ = 1/36.085. For X-rays w is taken as the atomic number, and for neutrons it is the natural element's scattering length in pymatgen's table. That length is negative for Mn, whose pairs with the other elements give negative peaks. At 300 K, in 1/Å²:

| r (Å) | X-rays | neutrons |
| --- | --- | --- |
| 1.20 | −0.42 | −0.42 |
| 1.30 | −0.45 | −0.45 |
| 1.40 | −0.49 | −0.49 |
| 1.50 | −0.52 | −0.52 |
| 1.60 | −0.56 | −0.56 |
| 1.70 | −0.59 | −0.59 |
| 1.80 | −0.63 | −0.63 |
| 1.90 | −0.66 | −0.66 |
| 2.00 | −0.70 | −0.70 |
| 2.10 | −0.73 | −0.73 |
| 2.20 | −0.77 | −0.77 |
| 2.30 | −0.80 | −0.80 |
| 2.40 | −0.80 | −0.83 |
| 2.50 | −0.66 | −0.87 |
| 2.60 | −0.33 | −0.91 |
| 2.70 | 0.00 | −0.65 |
| 2.80 | 0.46 | 0.26 |
| 2.90 | 1.20 | 1.53 |
| 3.00 | 1.04 | 1.50 |
| 3.10 | −0.05 | 0.15 |
| 3.20 | −0.71 | −0.69 |
| 3.30 | −0.77 | −0.79 |
| 3.40 | −0.52 | −0.54 |
| 3.50 | −0.08 | −0.06 |
| 3.60 | 0.40 | 0.56 |
| 3.70 | 0.77 | 1.14 |
| 3.80 | 0.92 | 1.47 |
| 3.90 | 0.82 | 1.48 |
| 4.00 | 0.59 | 1.27 |
| 4.10 | 0.34 | 0.97 |
| 4.20 | 0.10 | 0.64 |
| 4.30 | −0.09 | 0.30 |
| 4.40 | −0.19 | −0.02 |
| 4.50 | −0.15 | −0.26 |
| 4.60 | 0.01 | −0.40 |
| 4.70 | 0.19 | −0.47 |
| 4.80 | 0.28 | −0.52 |
| 4.90 | 0.22 | −0.61 |
| 5.00 | 0.01 | −0.72 |
| 5.10 | −0.27 | −0.83 |
| 5.20 | −0.50 | −0.90 |
| 5.30 | −0.60 | −0.92 |
| 5.40 | −0.57 | −0.93 |
| 5.50 | −0.43 | −0.88 |
| 5.60 | −0.23 | −0.71 |
| 5.70 | −0.08 | −0.44 |
| 5.80 | −0.01 | −0.09 |
| 5.90 | −0.01 | 0.17 |
| 6.00 | −0.06 | 0.20 |
| 6.10 | −0.01 | 0.24 |
| 6.20 | 0.22 | 0.46 |
| 6.30 | 0.51 | 0.75 |
| 6.40 | 0.73 | 0.98 |
| 6.50 | 0.82 | 1.06 |
| 6.60 | 0.78 | 1.00 |
| 6.70 | 0.61 | 0.82 |
| 6.80 | 0.36 | 0.56 |
| 6.90 | 0.07 | 0.29 |
| 7.00 | −0.20 | 0.02 |
| 7.10 | −0.45 | −0.21 |
| 7.20 | −0.66 | −0.40 |
| 7.30 | −0.82 | −0.53 |
| 7.40 | −0.90 | −0.60 |
| 7.50 | −0.87 | −0.57 |
| 7.60 | −0.70 | −0.42 |
| 7.70 | −0.40 | −0.18 |
| 7.80 | −0.04 | 0.10 |
| 7.90 | 0.29 | 0.33 |
| 8.00 | 0.49 | 0.46 |

#### Kinetic energies and isotopes

An atom's kinetic energy K is half of its share of every mode's energy, and its mean force constant is its mass times its mean square angular frequency. K exceeds the classical 3kT/2 by an amount that, when hot, goes as the force constant over the mass, so among one element's sites the stiffest draws the heavy isotopes most. Modes too soft to count elsewhere are given their classical energy here. For a nominal isotope one unit heavier than the element's mean mass m, whether or not it has one, ln β = (K/kT − 3/2)/(m + 1), to first order in the mass. For the first site below at 300 K that is (40.363/25.852 − 1.5)/(54.94 + 1) = 1.10×10⁻³. Between two phases at equilibrium the difference of their 1000 ln β is the vibrational part of the fractionation, per thousand. In the heaviest elements the nucleus's size matters more.

| Element | Atoms | Nearest neighbour (Å) | K at 20 K (meV) | K at 300 K | K at 600 K | Force constant (N/m) | 1000 ln β at 300 K | At 600 K |
| --- | --- | --- | --- | --- | --- | --- | --- | --- |
| Mn | 1 | 2.645 | 13.104 | 40.363 | 78.355 | 70 | 1.10 | 0.28 |
| Mn | 1 | 2.657 | 13.175 | 40.375 | 78.360 | 70 | 1.10 | 0.28 |
| Br | 1 | 2.646 | 8.019 | 39.459 | 77.899 | 43 | 0.33 | 0.08 |
| Br | 1 | 2.704 | 7.411 | 39.357 | 77.847 | 37 | 0.28 | 0.07 |
| Br | 1 | 2.677 | 7.676 | 39.426 | 77.882 | 41 | 0.31 | 0.08 |
| Br | 1 | 2.690 | 7.743 | 39.381 | 77.859 | 38 | 0.29 | 0.07 |
| Br | 1 | 2.702 | 7.447 | 39.365 | 77.851 | 37 | 0.28 | 0.07 |
| Br | 1 | 2.657 | 8.387 | 39.521 | 77.930 | 47 | 0.36 | 0.09 |
| Br | 1 | 2.801 | 7.360 | 39.351 | 77.844 | 37 | 0.27 | 0.07 |
| Br | 1 | 2.813 | 7.173 | 39.333 | 77.835 | 35 | 0.27 | 0.07 |
| Br | 1 | 2.677 | 7.643 | 39.421 | 77.880 | 41 | 0.31 | 0.08 |
| Br | 1 | 2.702 | 7.933 | 39.431 | 77.884 | 42 | 0.31 | 0.08 |
| Br | 1 | 2.718 | 7.376 | 39.360 | 77.848 | 37 | 0.28 | 0.07 |
| Br | 1 | 2.954 | 8.103 | 39.494 | 77.916 | 46 | 0.34 | 0.09 |
| Br | 1 | 2.803 | 7.364 | 39.348 | 77.843 | 36 | 0.27 | 0.07 |
| Br | 1 | 2.917 | 7.066 | 39.368 | 77.853 | 38 | 0.28 | 0.07 |
| Br | 1 | 2.688 | 7.786 | 39.415 | 77.876 | 41 | 0.30 | 0.08 |
| Br | 1 | 2.949 | 8.253 | 39.512 | 77.925 | 47 | 0.35 | 0.09 |
| Br | 1 | 2.918 | 7.064 | 39.367 | 77.852 | 38 | 0.28 | 0.07 |
| Br | 1 | 2.931 | 7.763 | 39.415 | 77.876 | 41 | 0.30 | 0.08 |
| Br | 1 | 2.645 | 8.032 | 39.463 | 77.900 | 44 | 0.33 | 0.08 |
| Br | 1 | 2.711 | 6.947 | 39.280 | 77.808 | 32 | 0.24 | 0.06 |
| Br | 1 | 2.685 | 7.798 | 39.418 | 77.878 | 41 | 0.31 | 0.08 |
| Br | 1 | 2.915 | 8.137 | 39.468 | 77.903 | 44 | 0.33 | 0.08 |
| Br | 1 | 2.856 | 6.914 | 39.272 | 77.804 | 31 | 0.24 | 0.06 |
| Br | 1 | 2.659 | 8.052 | 39.443 | 77.890 | 42 | 0.32 | 0.08 |
| Sr | 1 | 2.955 | 11.409 | 40.040 | 78.191 | 88 | 0.55 | 0.14 |
| Sr | 1 | 2.949 | 11.873 | 40.147 | 78.246 | 96 | 0.60 | 0.15 |
| Cs | 1 | 3.568 | 4.595 | 38.950 | 77.642 | 18 | 0.05 | 0.01 |
| Cs | 1 | 3.573 | 4.572 | 38.947 | 77.641 | 18 | 0.05 | 0.01 |
| Cs | 1 | 3.601 | 4.657 | 38.957 | 77.646 | 19 | 0.05 | 0.01 |
| Cs | 1 | 3.670 | 4.547 | 38.943 | 77.639 | 17 | 0.05 | 0.01 |
| Cs | 1 | 3.641 | 4.676 | 38.958 | 77.646 | 19 | 0.05 | 0.01 |
| Cs | 1 | 3.636 | 4.649 | 38.956 | 77.645 | 19 | 0.05 | 0.01 |
| Cs | 1 | 3.666 | 4.588 | 38.947 | 77.641 | 18 | 0.05 | 0.01 |
| Cs | 1 | 3.595 | 4.618 | 38.953 | 77.644 | 18 | 0.05 | 0.01 |
| Hg | 1 | 2.677 | 6.634 | 39.229 | 77.782 | 72 | 0.09 | 0.02 |
| Pb | 1 | 2.915 | 6.532 | 39.196 | 77.766 | 69 | 0.08 | 0.02 |
| Pb | 1 | 2.913 | 6.772 | 39.226 | 77.781 | 74 | 0.08 | 0.02 |
| Pb | 1 | 2.914 | 6.775 | 39.227 | 77.781 | 74 | 0.08 | 0.02 |

### Ordering F2-60

The phonons are the learned potential's, from a supercell of 1280 atoms and a mesh of 10×6×6 wave vectors. Distances are those of its static structure, with no thermal expansion.

#### Near contacts

Each row is a set of contacts that symmetry makes equal, in the first shell of its two elements. Two elements are listed if their shortest distance is within 1.25 times the larger of their nearest-neighbour distances. A shell ends at the widest gap in their distances that begins within 1.35 times the shortest. σ² is in Å². The last column is the share of the two atoms' separate motion at 300 K that their moving together removes.

| Pair | Length (Å) | In the primitive cell | σ² at 20 K | σ² at 100 K | σ² at 200 K | σ² at 300 K | σ² at 450 K | σ² at 600 K | Correlation |
| --- | --- | --- | --- | --- | --- | --- | --- | --- | --- |
| Mn–Br | 2.641 | 1 | 0.0031 | 0.0041 | 0.0065 | 0.0092 | 0.0135 | 0.0179 | 74% |
| Mn–Br | 2.652 | 1 | 0.0033 | 0.0045 | 0.0073 | 0.0104 | 0.0153 | 0.0202 | 72% |
| Mn–Br | 2.653 | 1 | 0.0033 | 0.0045 | 0.0073 | 0.0104 | 0.0153 | 0.0202 | 72% |
| Mn–Br | 2.658 | 1 | 0.0034 | 0.0049 | 0.0080 | 0.0116 | 0.0170 | 0.0225 | 69% |
| Mn–Br | 2.659 | 1 | 0.0033 | 0.0044 | 0.0071 | 0.0101 | 0.0148 | 0.0196 | 74% |
| Mn–Br | 2.689 | 1 | 0.0037 | 0.0053 | 0.0089 | 0.0128 | 0.0189 | 0.0251 | 68% |
| Mn–Br | 2.693 | 1 | 0.0037 | 0.0054 | 0.0090 | 0.0130 | 0.0192 | 0.0254 | 68% |
| Mn–Br | 2.697 | 1 | 0.0035 | 0.0049 | 0.0080 | 0.0116 | 0.0170 | 0.0225 | 64% |
| Mn–Br | 2.704 | 1 | 0.0037 | 0.0053 | 0.0090 | 0.0129 | 0.0191 | 0.0253 | 60% |
| Mn–Br | 2.710 | 1 | 0.0039 | 0.0062 | 0.0107 | 0.0156 | 0.0230 | 0.0305 | 62% |
| Mn–Br | 2.732 | 1 | 0.0046 | 0.0079 | 0.0142 | 0.0207 | 0.0308 | 0.0409 | 49% |
| Mn–Br | 2.736 | 1 | 0.0046 | 0.0080 | 0.0142 | 0.0208 | 0.0308 | 0.0409 | 49% |
| Sr–Br | 2.942 | 1 | 0.0025 | 0.0032 | 0.0052 | 0.0074 | 0.0108 | 0.0143 | 75% |
| Sr–Br | 2.952 | 1 | 0.0026 | 0.0036 | 0.0058 | 0.0083 | 0.0122 | 0.0162 | 83% |
| Sr–Br | 2.954 | 1 | 0.0025 | 0.0033 | 0.0054 | 0.0077 | 0.0112 | 0.0149 | 74% |
| Sr–Br | 2.960 | 1 | 0.0027 | 0.0036 | 0.0058 | 0.0083 | 0.0122 | 0.0162 | 81% |
| Sr–Br | 2.962 | 1 | 0.0027 | 0.0036 | 0.0059 | 0.0084 | 0.0123 | 0.0163 | 81% |
| Sr–Br | 2.963 | 1 | 0.0026 | 0.0036 | 0.0058 | 0.0083 | 0.0122 | 0.0162 | 72% |
| Sr–Br | 2.964 | 1 | 0.0027 | 0.0036 | 0.0060 | 0.0086 | 0.0126 | 0.0167 | 80% |
| Sr–Br | 2.964 | 1 | 0.0027 | 0.0036 | 0.0060 | 0.0086 | 0.0126 | 0.0166 | 80% |
| Sr–Br | 2.966 | 1 | 0.0027 | 0.0037 | 0.0060 | 0.0087 | 0.0128 | 0.0169 | 81% |
| Sr–Br | 2.974 | 1 | 0.0027 | 0.0036 | 0.0059 | 0.0085 | 0.0124 | 0.0165 | 72% |
| Sr–Br | 2.976 | 1 | 0.0028 | 0.0040 | 0.0066 | 0.0095 | 0.0140 | 0.0186 | 77% |
| Sr–Br | 3.007 | 1 | 0.0030 | 0.0047 | 0.0080 | 0.0116 | 0.0172 | 0.0228 | 77% |
| Cs–Br | 3.558 | 1 | 0.0046 | 0.0096 | 0.0179 | 0.0266 | 0.0396 | 0.0527 | 69% |
| Cs–Br | 3.560 | 1 | 0.0046 | 0.0096 | 0.0179 | 0.0266 | 0.0396 | 0.0527 | 68% |
| Cs–Br | 3.583 | 1 | 0.0049 | 0.0107 | 0.0203 | 0.0301 | 0.0449 | 0.0598 | 76% |
| Cs–Br | 3.587 | 1 | 0.0048 | 0.0107 | 0.0202 | 0.0299 | 0.0447 | 0.0594 | 74% |
| Cs–Br | 3.622 | 1 | 0.0050 | 0.0114 | 0.0216 | 0.0321 | 0.0480 | 0.0638 | 72% |
| Cs–Br | 3.629 | 1 | 0.0056 | 0.0136 | 0.0260 | 0.0387 | 0.0579 | 0.0771 | 68% |
| Cs–Br | 3.634 | 1 | 0.0056 | 0.0140 | 0.0268 | 0.0399 | 0.0596 | 0.0793 | 69% |
| Cs–Br | 3.638 | 1 | 0.0056 | 0.0138 | 0.0264 | 0.0392 | 0.0586 | 0.0780 | 65% |
| Cs–Br | 3.639 | 1 | 0.0052 | 0.0122 | 0.0231 | 0.0344 | 0.0513 | 0.0683 | 70% |
| Cs–Br | 3.645 | 1 | 0.0056 | 0.0139 | 0.0266 | 0.0396 | 0.0592 | 0.0788 | 69% |
| Cs–Br | 3.647 | 1 | 0.0058 | 0.0147 | 0.0281 | 0.0419 | 0.0626 | 0.0834 | 69% |
| Cs–Br | 3.653 | 1 | 0.0056 | 0.0138 | 0.0264 | 0.0393 | 0.0587 | 0.0782 | 66% |
| Cs–Br | 3.656 | 1 | 0.0055 | 0.0131 | 0.0251 | 0.0373 | 0.0557 | 0.0742 | 60% |
| Cs–Br | 3.661 | 1 | 0.0059 | 0.0148 | 0.0284 | 0.0423 | 0.0633 | 0.0843 | 63% |
| Cs–Br | 3.661 | 1 | 0.0055 | 0.0133 | 0.0253 | 0.0377 | 0.0563 | 0.0750 | 58% |
| Cs–Br | 3.676 | 1 | 0.0063 | 0.0167 | 0.0322 | 0.0479 | 0.0717 | 0.0955 | 63% |
| Cs–Br | 3.678 | 1 | 0.0054 | 0.0129 | 0.0246 | 0.0365 | 0.0546 | 0.0727 | 56% |
| Cs–Br | 3.683 | 1 | 0.0061 | 0.0157 | 0.0303 | 0.0451 | 0.0674 | 0.0898 | 56% |
| Cs–Br | 3.686 | 1 | 0.0061 | 0.0157 | 0.0302 | 0.0450 | 0.0673 | 0.0896 | 55% |
| Cs–Br | 3.688 | 1 | 0.0061 | 0.0158 | 0.0305 | 0.0454 | 0.0679 | 0.0904 | 62% |
| Cs–Br | 3.691 | 1 | 0.0057 | 0.0137 | 0.0263 | 0.0391 | 0.0584 | 0.0777 | 55% |
| Cs–Br | 3.694 | 1 | 0.0061 | 0.0161 | 0.0310 | 0.0462 | 0.0690 | 0.0919 | 63% |
| Cs–Br | 3.696 | 1 | 0.0060 | 0.0152 | 0.0292 | 0.0435 | 0.0650 | 0.0865 | 58% |
| Cs–Br | 3.697 | 1 | 0.0061 | 0.0158 | 0.0303 | 0.0452 | 0.0676 | 0.0900 | 64% |
| Cs–Br | 3.700 | 1 | 0.0063 | 0.0166 | 0.0321 | 0.0478 | 0.0714 | 0.0952 | 67% |
| Cs–Br | 3.701 | 1 | 0.0065 | 0.0179 | 0.0346 | 0.0515 | 0.0770 | 0.1026 | 55% |
| Cs–Br | 3.702 | 1 | 0.0065 | 0.0175 | 0.0339 | 0.0505 | 0.0755 | 0.1005 | 59% |
| Cs–Br | 3.704 | 1 | 0.0062 | 0.0163 | 0.0314 | 0.0468 | 0.0700 | 0.0932 | 58% |
| Cs–Br | 3.716 | 1 | 0.0066 | 0.0183 | 0.0354 | 0.0528 | 0.0789 | 0.1051 | 53% |
| Cs–Br | 3.732 | 1 | 0.0069 | 0.0195 | 0.0379 | 0.0565 | 0.0845 | 0.1125 | 56% |
| Cs–Br | 3.741 | 1 | 0.0071 | 0.0200 | 0.0387 | 0.0577 | 0.0864 | 0.1150 | 59% |
| Cs–Br | 3.743 | 1 | 0.0069 | 0.0194 | 0.0377 | 0.0562 | 0.0840 | 0.1119 | 58% |
| Cs–Br | 3.762 | 1 | 0.0071 | 0.0205 | 0.0398 | 0.0593 | 0.0887 | 0.1182 | 49% |
| Cs–Br | 3.769 | 1 | 0.0074 | 0.0216 | 0.0419 | 0.0626 | 0.0936 | 0.1248 | 49% |
| Cs–Br | 3.784 | 1 | 0.0080 | 0.0245 | 0.0477 | 0.0712 | 0.1066 | 0.1420 | 40% |
| Cs–Br | 3.792 | 1 | 0.0077 | 0.0234 | 0.0456 | 0.0681 | 0.1019 | 0.1357 | 46% |
| Cs–Br | 3.802 | 1 | 0.0082 | 0.0255 | 0.0499 | 0.0745 | 0.1115 | 0.1485 | 37% |
| Cs–Br | 3.844 | 1 | 0.0078 | 0.0235 | 0.0458 | 0.0684 | 0.1024 | 0.1364 | 34% |
| Cs–Br | 3.844 | 1 | 0.0071 | 0.0207 | 0.0402 | 0.0599 | 0.0896 | 0.1194 | 27% |
| Cs–Br | 3.852 | 1 | 0.0088 | 0.0280 | 0.0549 | 0.0820 | 0.1228 | 0.1636 | 36% |
| Cs–Br | 3.856 | 1 | 0.0107 | 0.0368 | 0.0723 | 0.1081 | 0.1620 | 0.2159 | 29% |
| Cs–Br | 3.868 | 1 | 0.0098 | 0.0326 | 0.0640 | 0.0957 | 0.1434 | 0.1911 | 27% |
| Cs–Br | 3.871 | 1 | 0.0100 | 0.0332 | 0.0653 | 0.0976 | 0.1461 | 0.1947 | 25% |
| Cs–Br | 3.876 | 1 | 0.0076 | 0.0228 | 0.0444 | 0.0663 | 0.0992 | 0.1321 | 24% |
| Cs–Br | 3.878 | 1 | 0.0096 | 0.0322 | 0.0631 | 0.0943 | 0.1412 | 0.1882 | 18% |
| Cs–Br | 3.888 | 1 | 0.0120 | 0.0434 | 0.0855 | 0.1280 | 0.1917 | 0.2556 | 18% |
| Cs–Br | 3.889 | 1 | 0.0101 | 0.0346 | 0.0681 | 0.1018 | 0.1525 | 0.2032 | 15% |
| Cs–Br | 3.909 | 1 | 0.0096 | 0.0319 | 0.0625 | 0.0934 | 0.1399 | 0.1865 | 17% |
| Cs–Br | 3.919 | 1 | 0.0099 | 0.0331 | 0.0651 | 0.0973 | 0.1457 | 0.1941 | 13% |
| Cs–Br | 3.924 | 1 | 0.0092 | 0.0299 | 0.0586 | 0.0875 | 0.1311 | 0.1746 | 22% |
| Cs–Br | 3.929 | 1 | 0.0108 | 0.0377 | 0.0743 | 0.1111 | 0.1664 | 0.2218 | 11% |
| Cs–Br | 3.929 | 1 | 0.0093 | 0.0305 | 0.0597 | 0.0892 | 0.1336 | 0.1781 | 17% |
| Cs–Br | 3.931 | 1 | 0.0113 | 0.0400 | 0.0789 | 0.1180 | 0.1767 | 0.2355 | 9% |
| Cs–Br | 3.935 | 1 | 0.0101 | 0.0340 | 0.0668 | 0.0998 | 0.1495 | 0.1992 | 11% |
| Cs–Br | 3.940 | 1 | 0.0102 | 0.0349 | 0.0685 | 0.1024 | 0.1534 | 0.2045 | 9% |
| Cs–Br | 3.951 | 1 | 0.0108 | 0.0378 | 0.0744 | 0.1112 | 0.1666 | 0.2220 | 17% |
| Cs–Br | 3.958 | 1 | 0.0096 | 0.0321 | 0.0629 | 0.0941 | 0.1409 | 0.1878 | 13% |
| Cs–Br | 3.961 | 1 | 0.0109 | 0.0383 | 0.0753 | 0.1126 | 0.1687 | 0.2249 | 13% |
| Cs–Br | 3.963 | 1 | 0.0107 | 0.0372 | 0.0731 | 0.1094 | 0.1638 | 0.2183 | 7% |
| Cs–Br | 3.969 | 1 | 0.0105 | 0.0363 | 0.0714 | 0.1067 | 0.1599 | 0.2131 | 5% |
| Cs–Br | 3.975 | 1 | 0.0093 | 0.0309 | 0.0606 | 0.0906 | 0.1356 | 0.1807 | 8% |
| Cs–Br | 3.998 | 1 | 0.0118 | 0.0422 | 0.0832 | 0.1245 | 0.1866 | 0.2486 | 8% |
| Cs–Br | 3.998 | 1 | 0.0118 | 0.0420 | 0.0828 | 0.1239 | 0.1856 | 0.2474 | 7% |
| Cs–Br | 4.022 | 1 | 0.0105 | 0.0367 | 0.0722 | 0.1079 | 0.1616 | 0.2154 | −1% |
| Cs–Br | 4.042 | 1 | 0.0097 | 0.0331 | 0.0650 | 0.0972 | 0.1456 | 0.1940 | 1% |
| Cs–Br | 4.065 | 1 | 0.0100 | 0.0345 | 0.0678 | 0.1014 | 0.1519 | 0.2024 | 0% |
| Cs–Br | 4.132 | 1 | 0.0121 | 0.0448 | 0.0884 | 0.1323 | 0.1982 | 0.2642 | −7% |
| Cs–Br | 4.136 | 1 | 0.0123 | 0.0451 | 0.0891 | 0.1333 | 0.1997 | 0.2661 | 1% |
| Cs–Br | 4.165 | 1 | 0.0134 | 0.0512 | 0.1013 | 0.1516 | 0.2272 | 0.3028 | −20% |
| Cs–Br | 4.184 | 1 | 0.0131 | 0.0494 | 0.0976 | 0.1461 | 0.2190 | 0.2918 | −12% |
| Cs–Br | 4.228 | 1 | 0.0135 | 0.0508 | 0.1003 | 0.1502 | 0.2250 | 0.2999 | −5% |
| Cs–Br | 4.271 | 1 | 0.0130 | 0.0490 | 0.0969 | 0.1450 | 0.2172 | 0.2895 | −17% |
| Cs–Br | 4.278 | 1 | 0.0160 | 0.0639 | 0.1266 | 0.1896 | 0.2842 | 0.3788 | −31% |
| Cs–Br | 4.282 | 1 | 0.0133 | 0.0506 | 0.1000 | 0.1496 | 0.2242 | 0.2988 | −18% |
| Cs–Br | 4.314 | 1 | 0.0135 | 0.0518 | 0.1024 | 0.1532 | 0.2296 | 0.3060 | −18% |
| Cs–Br | 4.369 | 1 | 0.0173 | 0.0690 | 0.1368 | 0.2049 | 0.3072 | 0.4095 | −21% |
| Cs–Br | 4.403 | 1 | 0.0145 | 0.0566 | 0.1119 | 0.1675 | 0.2511 | 0.3347 | −22% |
| Cs–Br | 4.442 | 1 | 0.0120 | 0.0439 | 0.0866 | 0.1295 | 0.1941 | 0.2587 | −10% |
| Cs–Br | 4.470 | 1 | 0.0187 | 0.0761 | 0.1510 | 0.2262 | 0.3390 | 0.4519 | −26% |
| Cs–Br | 4.475 | 1 | 0.0143 | 0.0548 | 0.1084 | 0.1623 | 0.2433 | 0.3243 | −22% |
| Cs–Br | 4.482 | 1 | 0.0139 | 0.0529 | 0.1046 | 0.1566 | 0.2347 | 0.3128 | −21% |
| Cs–Br | 4.502 | 1 | 0.0131 | 0.0499 | 0.0986 | 0.1476 | 0.2211 | 0.2947 | −18% |
| Cs–Br | 4.507 | 1 | 0.0119 | 0.0435 | 0.0857 | 0.1282 | 0.1922 | 0.2561 | −11% |
| Cs–Br | 4.565 | 1 | 0.0150 | 0.0589 | 0.1166 | 0.1745 | 0.2616 | 0.3486 | −28% |
| Cs–Br | 4.610 | 1 | 0.0140 | 0.0539 | 0.1067 | 0.1597 | 0.2393 | 0.3190 | −18% |
| Cs–Br | 4.615 | 1 | 0.0120 | 0.0446 | 0.0879 | 0.1315 | 0.1971 | 0.2627 | −15% |
| Cs–Br | 4.626 | 1 | 0.0121 | 0.0442 | 0.0873 | 0.1306 | 0.1956 | 0.2608 | −8% |
| Cs–Br | 4.670 | 1 | 0.0136 | 0.0520 | 0.1028 | 0.1539 | 0.2306 | 0.3073 | −18% |
| Cs–Br | 4.690 | 1 | 0.0118 | 0.0428 | 0.0845 | 0.1263 | 0.1893 | 0.2523 | −8% |
| Cs–Br | 4.698 | 1 | 0.0121 | 0.0448 | 0.0884 | 0.1323 | 0.1982 | 0.2641 | −14% |
| Hg–Br | 2.674 | 1 | 0.0027 | 0.0056 | 0.0102 | 0.0150 | 0.0223 | 0.0296 | 66% |
| Hg–Br | 2.688 | 1 | 0.0026 | 0.0051 | 0.0092 | 0.0135 | 0.0201 | 0.0267 | 68% |
| Hg–Br | 2.817 | 1 | 0.0030 | 0.0058 | 0.0106 | 0.0156 | 0.0232 | 0.0309 | 65% |
| Hg–Br | 2.822 | 1 | 0.0039 | 0.0094 | 0.0177 | 0.0263 | 0.0392 | 0.0522 | 45% |
| Hg–Br | 2.822 | 1 | 0.0036 | 0.0080 | 0.0151 | 0.0223 | 0.0333 | 0.0443 | 51% |
| Hg–Br | 2.834 | 1 | 0.0041 | 0.0103 | 0.0196 | 0.0291 | 0.0435 | 0.0579 | 39% |
| Pb–Br | 2.911 | 1 | 0.0025 | 0.0040 | 0.0070 | 0.0102 | 0.0151 | 0.0201 | 77% |
| Pb–Br | 2.912 | 1 | 0.0025 | 0.0040 | 0.0070 | 0.0103 | 0.0152 | 0.0202 | 77% |
| Pb–Br | 2.913 | 1 | 0.0028 | 0.0051 | 0.0091 | 0.0134 | 0.0199 | 0.0265 | 74% |
| Pb–Br | 2.921 | 1 | 0.0024 | 0.0039 | 0.0068 | 0.0099 | 0.0147 | 0.0195 | 68% |
| Pb–Br | 2.926 | 1 | 0.0025 | 0.0041 | 0.0071 | 0.0104 | 0.0155 | 0.0205 | 76% |
| Pb–Br | 2.927 | 1 | 0.0025 | 0.0040 | 0.0071 | 0.0104 | 0.0154 | 0.0204 | 76% |
| Pb–Br | 2.945 | 1 | 0.0028 | 0.0052 | 0.0095 | 0.0139 | 0.0207 | 0.0275 | 71% |
| Pb–Br | 2.958 | 1 | 0.0030 | 0.0059 | 0.0108 | 0.0159 | 0.0237 | 0.0315 | 64% |
| Pb–Br | 2.970 | 1 | 0.0027 | 0.0047 | 0.0083 | 0.0122 | 0.0182 | 0.0241 | 62% |
| Pb–Br | 2.975 | 1 | 0.0027 | 0.0047 | 0.0083 | 0.0122 | 0.0181 | 0.0241 | 71% |
| Pb–Br | 2.979 | 1 | 0.0027 | 0.0047 | 0.0085 | 0.0125 | 0.0185 | 0.0246 | 70% |
| Pb–Br | 2.990 | 1 | 0.0037 | 0.0084 | 0.0158 | 0.0235 | 0.0350 | 0.0466 | 47% |
| Pb–Br | 2.996 | 1 | 0.0037 | 0.0084 | 0.0159 | 0.0235 | 0.0351 | 0.0467 | 47% |
| Pb–Br | 3.011 | 1 | 0.0035 | 0.0080 | 0.0149 | 0.0221 | 0.0329 | 0.0438 | 48% |
| Pb–Br | 3.012 | 1 | 0.0036 | 0.0079 | 0.0149 | 0.0220 | 0.0328 | 0.0437 | 48% |
| Pb–Br | 3.026 | 1 | 0.0029 | 0.0054 | 0.0099 | 0.0145 | 0.0216 | 0.0287 | 66% |
| Pb–Br | 3.029 | 1 | 0.0035 | 0.0077 | 0.0145 | 0.0214 | 0.0319 | 0.0425 | 59% |
| Pb–Br | 3.029 | 1 | 0.0030 | 0.0055 | 0.0099 | 0.0146 | 0.0217 | 0.0289 | 65% |

Where a shell is narrow, a measurement sees its thermal σ² and the static variance of its lengths added together. By kind, and split at any gap of over 0.2 Å, these are:

| Pair | Contacts in the primitive cell | Mean length (Å) | Static variance (Å²) | Thermal σ² at 20 K (Å²) | At 300 K | Range of lengths (Å) | Range of σ² at 300 K |
| --- | --- | --- | --- | --- | --- | --- | --- |
| Mn–Br | 12 | 2.685 | 0.0010 | 0.0037 | 0.0133 | 2.641 to 2.736 | 0.0092 to 0.0208 |
| Sr–Br | 12 | 2.965 | 0.0002 | 0.0027 | 0.0087 | 2.942 to 3.007 | 0.0074 to 0.0116 |
| Cs–Br | 90 | 3.959 | 0.1001 | 0.0093 | 0.0916 | 3.558 to 4.698 | 0.0266 to 0.2262 |
| Hg–Br | 6 | 2.776 | 0.0046 | 0.0033 | 0.0203 | 2.674 to 2.834 | 0.0135 to 0.0291 |
| Pb–Br | 18 | 2.968 | 0.0018 | 0.0029 | 0.0152 | 2.911 to 3.029 | 0.0099 to 0.0235 |

#### Pair distribution

Every pair within 13.5 Å adds a Gaussian of variance σ² at its distance. With ρᵢⱼ(r) the pairs of two elements per Å and per atom, each counted from both of its atoms, ρ the atoms per Å³ and w an element's weight, G(r) = Σ wᵢ·wⱼ·ρᵢⱼ(r)/(⟨w⟩²·r) − 4πr·ρ. Here ρ = 1/36.063. For X-rays w is taken as the atomic number, and for neutrons it is the natural element's scattering length in pymatgen's table. That length is negative for Mn, whose pairs with the other elements give negative peaks. At 300 K, in 1/Å²:

| r (Å) | X-rays | neutrons |
| --- | --- | --- |
| 1.20 | −0.42 | −0.42 |
| 1.30 | −0.45 | −0.45 |
| 1.40 | −0.49 | −0.49 |
| 1.50 | −0.52 | −0.52 |
| 1.60 | −0.56 | −0.56 |
| 1.70 | −0.59 | −0.59 |
| 1.80 | −0.63 | −0.63 |
| 1.90 | −0.66 | −0.66 |
| 2.00 | −0.70 | −0.70 |
| 2.10 | −0.73 | −0.73 |
| 2.20 | −0.77 | −0.77 |
| 2.30 | −0.80 | −0.80 |
| 2.40 | −0.80 | −0.83 |
| 2.50 | −0.66 | −0.88 |
| 2.60 | −0.34 | −0.92 |
| 2.70 | −0.03 | −0.66 |
| 2.80 | 0.41 | 0.24 |
| 2.90 | 1.18 | 1.53 |
| 3.00 | 1.03 | 1.48 |
| 3.10 | −0.03 | 0.15 |
| 3.20 | −0.67 | −0.65 |
| 3.30 | −0.75 | −0.77 |
| 3.40 | −0.50 | −0.52 |
| 3.50 | −0.06 | −0.03 |
| 3.60 | 0.43 | 0.59 |
| 3.70 | 0.80 | 1.16 |
| 3.80 | 0.92 | 1.48 |
| 3.90 | 0.81 | 1.47 |
| 4.00 | 0.57 | 1.25 |
| 4.10 | 0.30 | 0.93 |
| 4.20 | 0.06 | 0.60 |
| 4.30 | −0.12 | 0.26 |
| 4.40 | −0.21 | −0.05 |
| 4.50 | −0.17 | −0.27 |
| 4.60 | −0.03 | −0.40 |
| 4.70 | 0.14 | −0.46 |
| 4.80 | 0.24 | −0.51 |
| 4.90 | 0.20 | −0.59 |
| 5.00 | 0.03 | −0.69 |
| 5.10 | −0.22 | −0.80 |
| 5.20 | −0.43 | −0.87 |
| 5.30 | −0.54 | −0.89 |
| 5.40 | −0.53 | −0.90 |
| 5.50 | −0.42 | −0.87 |
| 5.60 | −0.25 | −0.73 |
| 5.70 | −0.10 | −0.46 |
| 5.80 | 0.01 | −0.07 |
| 5.90 | 0.03 | 0.21 |
| 6.00 | −0.04 | 0.23 |
| 6.10 | −0.03 | 0.23 |
| 6.20 | 0.18 | 0.42 |
| 6.30 | 0.45 | 0.71 |
| 6.40 | 0.67 | 0.93 |
| 6.50 | 0.77 | 1.02 |
| 6.60 | 0.73 | 0.97 |
| 6.70 | 0.57 | 0.79 |
| 6.80 | 0.33 | 0.54 |
| 6.90 | 0.06 | 0.27 |
| 7.00 | −0.19 | 0.02 |
| 7.10 | −0.42 | −0.20 |
| 7.20 | −0.62 | −0.38 |
| 7.30 | −0.77 | −0.51 |
| 7.40 | −0.85 | −0.57 |
| 7.50 | −0.83 | −0.53 |
| 7.60 | −0.67 | −0.39 |
| 7.70 | −0.39 | −0.15 |
| 7.80 | −0.05 | 0.11 |
| 7.90 | 0.26 | 0.32 |
| 8.00 | 0.43 | 0.43 |

#### Kinetic energies and isotopes

An atom's kinetic energy K is half of its share of every mode's energy, and its mean force constant is its mass times its mean square angular frequency. K exceeds the classical 3kT/2 by an amount that, when hot, goes as the force constant over the mass, so among one element's sites the stiffest draws the heavy isotopes most. Modes too soft to count elsewhere are given their classical energy here. For a nominal isotope one unit heavier than the element's mean mass m, whether or not it has one, ln β = (K/kT − 3/2)/(m + 1), to first order in the mass. For the first site below at 300 K that is (40.388/25.852 − 1.5)/(54.94 + 1) = 1.11×10⁻³. Between two phases at equilibrium the difference of their 1000 ln β is the vibrational part of the fractionation, per thousand. In the heaviest elements the nucleus's size matters more.

| Element | Atoms | Nearest neighbour (Å) | K at 20 K (meV) | K at 300 K | K at 600 K | Force constant (N/m) | 1000 ln β at 300 K | At 600 K |
| --- | --- | --- | --- | --- | --- | --- | --- | --- |
| Mn | 1 | 2.652 | 13.242 | 40.388 | 78.367 | 71 | 1.11 | 0.28 |
| Mn | 1 | 2.641 | 12.967 | 40.347 | 78.346 | 69 | 1.08 | 0.27 |
| Br | 1 | 2.674 | 7.677 | 39.419 | 77.878 | 41 | 0.31 | 0.08 |
| Br | 1 | 2.822 | 6.921 | 39.274 | 77.805 | 32 | 0.24 | 0.06 |
| Br | 1 | 2.817 | 7.587 | 39.391 | 77.864 | 39 | 0.29 | 0.07 |
| Br | 1 | 2.927 | 7.868 | 39.432 | 77.885 | 42 | 0.31 | 0.08 |
| Br | 1 | 2.736 | 6.919 | 39.270 | 77.803 | 31 | 0.24 | 0.06 |
| Br | 1 | 2.689 | 7.660 | 39.370 | 77.853 | 38 | 0.28 | 0.07 |
| Br | 1 | 2.688 | 7.925 | 39.475 | 77.907 | 45 | 0.33 | 0.08 |
| Br | 1 | 2.697 | 7.802 | 39.447 | 77.893 | 43 | 0.32 | 0.08 |
| Br | 1 | 2.641 | 8.300 | 39.526 | 77.932 | 48 | 0.36 | 0.09 |
| Br | 1 | 2.652 | 8.209 | 39.472 | 77.905 | 44 | 0.33 | 0.08 |
| Br | 1 | 2.704 | 7.541 | 39.374 | 77.855 | 38 | 0.28 | 0.07 |
| Br | 1 | 2.693 | 7.674 | 39.372 | 77.854 | 38 | 0.28 | 0.07 |
| Br | 1 | 2.659 | 8.251 | 39.514 | 77.927 | 47 | 0.35 | 0.09 |
| Br | 1 | 2.732 | 6.991 | 39.281 | 77.809 | 32 | 0.24 | 0.06 |
| Br | 1 | 2.658 | 8.111 | 39.462 | 77.900 | 44 | 0.33 | 0.08 |
| Br | 1 | 2.653 | 8.150 | 39.463 | 77.900 | 44 | 0.33 | 0.08 |
| Br | 1 | 2.834 | 6.933 | 39.273 | 77.805 | 32 | 0.24 | 0.06 |
| Br | 1 | 2.911 | 8.201 | 39.481 | 77.910 | 45 | 0.34 | 0.08 |
| Br | 1 | 2.710 | 7.711 | 39.393 | 77.865 | 39 | 0.29 | 0.07 |
| Br | 1 | 2.921 | 7.065 | 39.366 | 77.852 | 38 | 0.28 | 0.07 |
| Br | 1 | 2.822 | 7.369 | 39.338 | 77.838 | 36 | 0.27 | 0.07 |
| Br | 1 | 2.926 | 7.794 | 39.425 | 77.881 | 41 | 0.31 | 0.08 |
| Br | 1 | 2.942 | 7.331 | 39.443 | 77.891 | 43 | 0.32 | 0.08 |
| Br | 1 | 2.912 | 8.205 | 39.481 | 77.909 | 45 | 0.34 | 0.08 |
| Sr | 1 | 2.942 | 11.740 | 40.110 | 78.227 | 93 | 0.58 | 0.15 |
| Sr | 1 | 2.954 | 11.893 | 40.151 | 78.248 | 96 | 0.60 | 0.15 |
| Cs | 1 | 3.676 | 4.604 | 38.949 | 77.641 | 18 | 0.05 | 0.01 |
| Cs | 1 | 3.583 | 4.716 | 38.963 | 77.649 | 20 | 0.05 | 0.01 |
| Cs | 1 | 3.638 | 4.669 | 38.958 | 77.646 | 19 | 0.05 | 0.01 |
| Cs | 1 | 3.629 | 4.652 | 38.957 | 77.645 | 19 | 0.05 | 0.01 |
| Cs | 1 | 3.587 | 4.692 | 38.961 | 77.647 | 19 | 0.05 | 0.01 |
| Cs | 1 | 3.661 | 4.646 | 38.953 | 77.644 | 18 | 0.05 | 0.01 |
| Cs | 1 | 3.560 | 4.681 | 38.959 | 77.647 | 19 | 0.05 | 0.01 |
| Cs | 1 | 3.558 | 4.651 | 38.956 | 77.645 | 19 | 0.05 | 0.01 |
| Hg | 1 | 2.674 | 6.530 | 39.217 | 77.776 | 70 | 0.08 | 0.02 |
| Pb | 1 | 2.913 | 6.712 | 39.218 | 77.777 | 73 | 0.08 | 0.02 |
| Pb | 1 | 2.912 | 6.519 | 39.196 | 77.766 | 69 | 0.08 | 0.02 |
| Pb | 1 | 2.911 | 6.539 | 39.199 | 77.767 | 69 | 0.08 | 0.02 |

### Limits

As a test, six supercells were drawn from the harmonic phonons' own distribution of displacements, with zero-point motion. This is the rms force that the harmonic constants miss in them, as a share of the whole, at the first of 100, 300 and 600 K where it passes 40%. The test's supercell is smaller than the phonons', and has harmonic constants of its own. A large share need not shift an element's mean frequency much.

| T (K) | All atoms of ordering F2-1 | Mn | Br | Sr | Cs | Hg | Pb |
| --- | --- | --- | --- | --- | --- | --- | --- |
| 300 | 50% | 40% | 48% | 35% | 67% | 56% | 38% |

| T (K) | All atoms of ordering F2-6 | Mn | Br | Sr | Cs | Hg | Pb |
| --- | --- | --- | --- | --- | --- | --- | --- |
| 300 | 51% | 49% | 50% | 34% | 66% | 63% | 38% |

| T (K) | All atoms of ordering F2-60 | Mn | Br | Sr | Cs | Hg | Pb |
| --- | --- | --- | --- | --- | --- | --- | --- |
| 300 | 57% | 47% | 56% | 31% | 74% | 65% | 33% |

The motion is harmonic, so the peaks are symmetric. These values have no error bar of their own. The potential has no spins, so magnetic order, its heat capacity and its coupling to the lattice are left out. With the force constants interpolated between the supercell's own wave vectors, ordering F2-6 has imaginary modes down to 0.10i THz, which are left out of any sum that meets them. At q = (1/2, 1/2, 1/2) in the conventional cell's reciprocal axes, interpolation gives 0.08i THz, and a supercell that holds that wave vector gives 0.12i THz. So the potential has a weak instability there, and values that hang on the lowest modes are unsure. With the force constants interpolated between the supercell's own wave vectors, ordering F2-60 has imaginary modes down to 0.17i THz, which are left out of any sum that meets them. At q = (−1/2, 1/2, −1/2) in the conventional cell's reciprocal axes, interpolation gives 0.15i THz, and a supercell that holds that wave vector gives 0.17i THz. So the potential has a weak instability there, and values that hang on the lowest modes are unsure. In ordering F2-1 50% of the rms force at 300 K isn't harmonic, so its values at that temperature and above are rough. In ordering F2-6 51% of the rms force at 300 K isn't harmonic, so its values at that temperature and above are rough. In ordering F2-60 57% of the rms force at 300 K isn't harmonic, so its values at that temperature and above are rough. No separate long-range electric term is added to the phonons, so the splitting of longitudinal from transverse optical modes is missing at Γ and rough near it. Neutrons are strongly absorbed by natural Hg, and that absorption is left out.

## Optical properties of Cs8Sr2Mn2HgPb3Br24 in polymorph F2

Values are weighted means over 2 orderings of this polymorph, ordering F2-6 (P1) (18%) and ordering F2-60 (P1) (15%), which together stand for 32% of its weight at 300 K. Each one's share includes the orderings that it stands for, which have no DFT of their own.

### Ordering F2-6 (P1)

#### Set-up

The cell has 40 atoms, and these vectors in Å, which fix the axes x, y and z and all fractional coordinates: a₁ = (7.9050, -0.0016, 0.0042); a₂ = (0.0652, 14.0430, -0.0044); a₃ = (0.0152, 5.0295, 13.1939). The ground state is that of r²SCAN+rVV10 in VASP, at 600 eV on a 2×2×2 mesh, with 358 valence electrons. A Hubbard U − J of 1.7 eV on the d shell of Mn is added, as calculated in VASP for this composition, chosen within the range tried to match HSE06's moment, and the structure is kept as it was relaxed, without a U and with the relaxation's own spins. The spins are parallel, as in the relaxation, which need not be the lowest order.

```
       N       E                     dE             d eps       ncg     rms          rms(c)
DAV:   1     0.526823420892E+04    0.52682E+04   -0.15172E+05  7695   0.173E+03
DAV:   2     0.278533823397E+03   -0.49897E+04   -0.47902E+04 11565   0.677E+02
DAV:   3    -0.844281896786E+03   -0.11228E+04   -0.10812E+04 13725   0.342E+02
DAV:   4    -0.967309031099E+03   -0.12303E+03   -0.12130E+03 13695   0.110E+02
DAV:   5    -0.976614964789E+03   -0.93059E+01   -0.92029E+01 13155   0.340E+01
DAV:   6    -0.977516472149E+03   -0.90151E+00   -0.89413E+00 12285   0.109E+01    0.396E+01
DAV:   7    -0.877807326808E+03    0.99709E+02   -0.75751E+01 12450   0.568E+01    0.217E+01
DAV:   8    -0.877263297281E+03    0.54403E+00   -0.66065E+00 14115   0.151E+01    0.178E+01
DAV:   9    -0.875490460480E+03    0.17728E+01   -0.82631E+00 12405   0.188E+01    0.101E+01
DAV:  10    -0.875881694765E+03   -0.39123E+00   -0.40175E+00 13035   0.598E+00    0.634E+00
DAV:  11    -0.875955034774E+03   -0.73340E-01   -0.37844E-01 13140   0.428E+00    0.421E+00
DAV:  12    -0.875863801685E+03    0.91233E-01   -0.37155E-01 12975   0.436E+00    0.145E+00
DAV:  13    -0.875858299249E+03    0.55024E-02   -0.93125E-02 12840   0.825E-01    0.621E-01
DAV:  14    -0.875857544812E+03    0.75444E-03   -0.97881E-03 13740   0.854E-01    0.282E-01
DAV:  15    -0.875856068361E+03    0.14765E-02   -0.43344E-03 12420   0.471E-01    0.200E-01
DAV:  16    -0.875854921472E+03    0.11469E-02   -0.35212E-03 12990   0.384E-01    0.167E-01
DAV:  17    -0.875854476460E+03    0.44501E-03   -0.29165E-03 12240   0.290E-01    0.846E-02
DAV:  18    -0.875854478307E+03   -0.18472E-05   -0.77206E-04 12090   0.123E-01    0.795E-02
DAV:  19    -0.875854434465E+03    0.43842E-04   -0.24462E-04 10875   0.779E-02    0.435E-02
DAV:  20    -0.875854421381E+03    0.13084E-04   -0.19409E-04 11160   0.667E-02    0.496E-02
DAV:  21    -0.875854419574E+03    0.18070E-05   -0.74583E-05  9315   0.251E-02
   1 F= -.87585442E+03 E0= -.87585442E+03  d E =-.154214-118  mag=    10.0002
```

Its density was then held while many empty bands were found on other meshes. ε₂ is the sum of the squared dipoles of all the vertical transitions at each energy, broadened by Gaussians of 0.1 eV, since tetrahedra need too much memory in so large a cell. This treats electrons and holes as independent, so it has no excitons, no local fields and no transitions that need a phonon. These are the optical run's main settings.

```
ENCUT = 600
NBANDS = 585
ISMEAR = 0
SIGMA = 0.1
ISPIN = 2
LDAU = True
LDAUL = 2 -1 -1 -1 -1 -1
LDAUU = 1.7 0.0 0.0 0.0 0.0 0.0
METAGGA = R2SCAN
LUSE_VDW = True
BPARAM = 11.95
CPARAM = 0.0093
ICHARG = 11
LOPTICS = True
OMEGAMAX = 120
NEDOS = 12001
CSHIFT = 1e-06
```

#### Convergence

On the 2×1×1 mesh VASP's real part begins with the static tensor:

```
  frequency dependent      REAL DIELECTRIC FUNCTION (independent particle, no local field effects) density-density
     E(ev)        X           Y           Z
    0.000000    3.919201    3.885517    3.918837
```

On the 3×2×2 mesh VASP's real part begins with the static tensor:

```
  frequency dependent      REAL DIELECTRIC FUNCTION (independent particle, no local field effects) density-density
     E(ev)        X           Y           Z
    0.000000    3.877928    3.850076    3.897307
```

| Mesh | Distinct points | Bands | Complete to (eV) | Least direct gap (eV) | ε₁(0) along x | Along y | Along z | Mean |
| --- | --- | --- | --- | --- | --- | --- | --- | --- |
| 2×1×1 | 2 | 600 | 22.65 | 1.819 | 3.919 | 3.885 | 3.918 | 3.907 |
| 3×2×2 | 8 | 600 | 22.49 | 1.891 | 3.877 | 3.849 | 3.897 | 3.875 |

A run is complete up to its top band's lowest level, measured from the valence top. VASP rounds the number of bands up to suit its processors, so two meshes can have unlike numbers. The finer mesh is the one used from here on. As a check, the static limit was also summed directly from the dipoles at the mesh's points, as ε = 1 + (8π e²/V) Σ w r²/ΔE, where r² is the squared dipole as a mean over x, y and z, with e² = 14.400 eV Å, V = 1464.82 Å³ and w each point's weight with its spins. That gives 3.875, against 3.875 from VASP. Up to 20 eV, where both runs are complete, this sum is 3.825 on the coarser mesh and 3.792 on the finer. The table shows how this sum and the oscillator strengths build up with the transitions' energy.

| Up to (eV) | ε₁(0) so far | Electrons' worth of strength |
| --- | --- | --- |
| 2 | 1.012 | 0.05 |
| 3 | 1.169 | 1.09 |
| 4 | 1.292 | 2.60 |
| 5 | 1.741 | 12.56 |
| 6 | 2.041 | 22.03 |
| 7 | 2.276 | 32.71 |
| 8 | 2.579 | 50.89 |
| 9 | 2.826 | 69.78 |
| 10 | 3.001 | 86.46 |
| 12 | 3.289 | 123.30 |
| 14 | 3.496 | 160.54 |
| 16 | 3.678 | 203.47 |
| 18 | 3.751 | 225.73 |
| 20 | 3.792 | 241.19 |
| 22 | 3.823 | 255.52 |
| 24 | 3.847 | 268.79 |
| 26 | 3.859 | 276.65 |
| 28 | 3.863 | 280.30 |
| 30 | 3.866 | 282.91 |
| all | 3.875 | 296.98 |

A complete set of bands would give about the cell's 358 electrons, so 61 are missing, all in transitions above 22.49 eV. One electron's strength at the energy ΔE adds (4π e² ħ²/mV)/ΔE² = 0.94 eV²/ΔE² to the static permittivity. So the permittivity here is too low, by at most 61 × 0.94/22.49² = 0.11, and by less as far as those transitions lie higher.

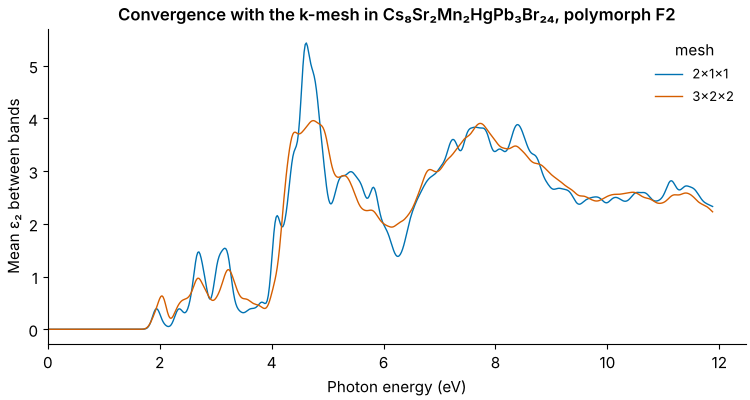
Ordering F2-6 (P1). The mean ε₂ of transitions between bands on each k-mesh, as calculated, with no shift and no further smoothing.

#### The gap

The band edges were sought on the finer mesh and in a further run at the held density, at Γ and at the points where the band edges lay without a U. These are VASP's levels in eV round the gap, where the edges and the least direct gap lie.

```
 spin component 1
 k-point     1 :       0.3333    0.5000    0.5000
  band No.  band energies     occupation
    183       0.3104      1.00000
    184       0.4959      1.00000
    185       2.3867      0.00000
    186       4.0267      0.00000
 spin component 1
 k-point     2 :       0.0000    0.0000    0.0000
  band No.  band energies     occupation
    183       0.0131      1.00000
    184       0.3974      1.00000
    185       2.3405      0.00000
    186       4.0675      0.00000
```

So r²SCAN+rVV10+U has the valence top at (0.333, 0.5, 0.5), spin 1 and the conduction bottom at Γ, spin 1, and its gap is 2.3405 − 0.4959 = 1.845 eV. The least direct gap is 1.891 eV, at (0.333, 0.5, 0.5), spin 1.

A semilocal functional tends to make gaps too narrow, so the levels were calculated again in the hybrid HSE06, with no U. A gap needs fewer k-points than a spectrum does. It was run at 500 eV on a 2×1×1 mesh, with the points where the band edges lay without a U added at no weight where the mesh lacks them. r²SCAN+U was run first with the same settings and no rVV10, to give the starting orbitals and a gap to compare with.

```
 spin component 1
 k-point     1 :       0.0000    0.0000    0.0000
  band No.  band energies     occupation
    183       0.0219      1.00000
    184       0.4082      1.00000
    185       2.3625      0.00000
    186       4.1035      0.00000
 k-point     2 :       0.5000    0.0000    0.0000
  band No.  band energies     occupation
    183       0.3568      1.00000
    184       0.6158      1.00000
    185       2.4411      0.00000
    186       4.1944      0.00000
 k-point     3 :       0.3333    0.5000    0.5000
  band No.  band energies     occupation
    183       0.3203      1.00000
    184       0.5092      1.00000
    185       2.4076      0.00000
    186       4.0615      0.00000
 spin component 2
 k-point     1 :       0.0000    0.0000    0.0000
  band No.  band energies     occupation
    173      -0.3021      1.00000
    174      -0.0109      1.00000
    175       2.3805      0.00000
    176       4.1129      0.00000
 k-point     2 :       0.5000    0.0000    0.0000
  band No.  band energies     occupation
    173      -0.1660      1.00000
    174       0.0772      1.00000
    175       2.4091      0.00000
    176       4.2606      0.00000
 k-point     3 :       0.3333    0.5000    0.5000
  band No.  band energies     occupation
    173      -0.1154      1.00000
    174      -0.0385      1.00000
    175       2.4241      0.00000
    176       4.1286      0.00000
```

Its gap is 2.3625 − 0.6158 = 1.747 eV, and its least direct gap among these few points 1.825 eV. The hybrid then took these settings and cycles.

```
ENCUT = 500
NBANDS = 200
ISPIN = 2
GGA = PE
LHFCALC = True
HFSCREEN = 0.20787
PRECFOCK = Fast
```

```
       N       E                     dE             d eps       ncg     rms          rms(c)
DAV:   1    -0.195101326242E+03   -0.19510E+03   -0.11737E+01  3770   0.242E+01    0.323E+01
DAV:   2    -0.195064899502E+03    0.36427E-01   -0.50537E-01  4650   0.493E+00    0.303E+01
DAV:   3    -0.194994778758E+03    0.70121E-01   -0.10694E-01  4190   0.211E+00    0.238E+01
DAV:   4    -0.194970572595E+03    0.24206E-01   -0.39922E-02  3230   0.128E+00    0.183E+01
DAV:   5    -0.194962396766E+03    0.81758E-02   -0.16335E-02  2850   0.762E-01    0.143E+01
DAV:   6    -0.194959885395E+03    0.25114E-02   -0.88044E-03  2660   0.457E-01    0.111E+01
DAV:   7    -0.194958980548E+03    0.90485E-03   -0.20232E-03  1880   0.323E-01    0.850E+00
DAV:   8    -0.194958679983E+03    0.30056E-03   -0.12347E-03  1700   0.287E-01
   1 F= -.19495868E+03 E0= -.19495868E+03  d E =-.103276E-19  mag=    10.0000
```

These are its levels at every point that was run.

```
 spin component 1
 k-point     1 :       0.0000    0.0000    0.0000
  band No.  band energies     occupation
    183      -0.4734      1.00000
    184       0.0664      1.00000
    185       2.5485      0.00000
    186       4.2215      0.00000
 k-point     2 :       0.5000    0.0000    0.0000
  band No.  band energies     occupation
    183      -0.0231      1.00000
    184       0.2874      1.00000
    185       2.6482      0.00000
    186       4.3416      0.00000
 k-point     3 :       0.3333    0.5000    0.5000
  band No.  band energies     occupation
    183      -0.0610      1.00000
    184       0.1715      1.00000
    185       2.6077      0.00000
    186       4.1985      0.00000
 spin component 2
 k-point     1 :       0.0000    0.0000    0.0000
  band No.  band energies     occupation
    173      -0.6292      1.00000
    174      -0.3397      1.00000
    175       2.5670      0.00000
    176       4.2418      0.00000
 k-point     2 :       0.5000    0.0000    0.0000
  band No.  band energies     occupation
    173      -0.5000      1.00000
    174      -0.2272      1.00000
    175       2.6173      0.00000
    176       4.4041      0.00000
 k-point     3 :       0.3333    0.5000    0.5000
  band No.  band energies     occupation
    173      -0.4486      1.00000
    174      -0.3584      1.00000
    175       2.6288      0.00000
    176       4.2587      0.00000
```

The valence top lies at (0.5, 0, 0) in spin 1 and the conduction bottom at Γ in spin 1, so the gap is 2.5485 − 0.2874 = 2.261 eV. Among these points the least direct gap is 2.361 eV, at (0.5, 0, 0). At the same settings the hybrid thus changes the gap by +0.514 eV. Those settings, with no rVV10, a lower cutoff and fewer points, take the gap from r²SCAN+rVV10+U's 1.845 to 1.747 eV, which no error bar here covers. Against the gap of the spectrum's own bands, HSE06's lies 2.2611 − 1.8446 = 0.4165 eV higher. Moving all their empty levels up by that puts their least direct gap at 1.891 + 0.416 = 2.31 eV.

These are the gaps within each spin, from the levels of those two runs.

| Spin | r²SCAN+U (eV) | HSE06 (eV) | Change |
| --- | --- | --- | --- |
| 1 | 1.747 | 2.261 | +0.514 |
| 2 | 2.304 | 2.795 | +0.491 |

For an error bar both were run again on a 1×1×1 mesh. First r²SCAN+U, then HSE06:

```
 spin component 1
 k-point     2 :       0.3333    0.5000    0.5000
  band No.  band energies     occupation
    183       0.3436      1.00000
    184       0.5204      1.00000
    185       2.4397      0.00000
    186       4.0595      0.00000
 spin component 1
 k-point     1 :       0.0000    0.0000    0.0000
  band No.  band energies     occupation
    183       0.0439      1.00000
    184       0.4355      1.00000
    185       2.3875      0.00000
    186       4.1063      0.00000
```

```
 spin component 1
 k-point     2 :       0.3333    0.5000    0.5000
  band No.  band energies     occupation
    183      -0.0220      1.00000
    184       0.2042      1.00000
    185       2.6268      0.00000
    186       4.1934      0.00000
 spin component 1
 k-point     1 :       0.0000    0.0000    0.0000
  band No.  band energies     occupation
    183      -0.4749      1.00000
    184       0.0880      1.00000
    185       2.5871      0.00000
    186       4.2366      0.00000
```

Here the gaps are 2.3875 − 0.5204 = 1.867 eV and 2.5871 − 0.2042 = 2.383 eV, so the hybrid's change is +0.516 eV. HSE06's gaps on the two meshes differ by |2.2611 − 2.3829| = 0.1218 eV.

Heavy atoms' orbitals make up part of the band edges, so r²SCAN+U was also run with spinors and spin–orbit coupling, self-consistently on a 2×1×1 mesh with the points where the band edges lay without a U added, and with the spins along z. Without the coupling it gave edges that are already printed above. These are the edges with it, where each level holds one electron.

```
 k-point     2 :       0.5000    0.0000    0.0000
  band No.  band energies     occupation
    355       0.1214      1.00000
    356       0.1461      1.00000
    357       0.3802      1.00000
    358       0.6415      1.00000
    359       2.3485      0.00000
    360       2.3826      0.00000
    361       3.5947      0.00000
    362       3.6446      0.00000
 k-point     1 :       0.0000    0.0000    0.0000
  band No.  band energies     occupation
    355      -0.0166      1.00000
    356       0.0263      1.00000
    357       0.0541      1.00000
    358       0.4351      1.00000
    359       2.2782      0.00000
    360       2.3129      0.00000
    361       3.4019      0.00000
    362       3.4315      0.00000
```

The gap goes from 2.3625 − 0.6158 = 1.747 eV to 2.2782 − 0.6415 = 1.637 eV, a change of -0.110 eV. Added to HSE06's gap, that gives 2.15 eV. The spectrum below leaves the coupling out.

#### Which transitions are allowed

A transition's oscillator strength along an axis is f = ΔE |r|² / (ħ²/2m), with r the dipole between its two states, read from VASP's file WAVEDER. It is added up over degenerate levels, for one spin. ħ²/2m is 3.810 eV Å². Here and below, physical constants are CODATA's. V1 is the highest filled band and C1 the lowest empty one. Here a transition counts as allowed if f reaches 0.05 along some axis, as forbidden if it stays under 0.001, and as weak in between. These are the lowest at the points of the further run, among those from at most the 11 highest filled bands to at most the 7 lowest empty ones, with r²SCAN+rVV10+U's own energies.

At (0.333, 0.5, 0.5):

| ΔE (eV) | Spin | From | To | r² along x, y, z (Å²) | f along x | f along y | f along z | Kind |
| --- | --- | --- | --- | --- | --- | --- | --- | --- |
| 1.891 | 1 | V1 (Br p 58%, Mn d 20% and Pb s 16%) | C1 (Hg s 37%, Br p 32% and Pb p 16%) | 0.0045, 0.3260, 0.8590 | 0.0022 | 0.1618 | 0.4263 | allowed |
| 2.076 | 1 | V2 (Br p 59%, Mn d 25% and Pb s 12%) | C1 (Hg s 37%, Br p 32% and Pb p 16%) | 0.0746, 0.5904, 0.0468 | 0.0406 | 0.3217 | 0.0255 | allowed |
| 2.450 | 1 | V3 (Br p 57% and Mn d 35%) | C1 (Hg s 37%, Br p 32% and Pb p 16%) | 0.5330, 0.3007, 0.0965 | 0.3428 | 0.1933 | 0.0621 | allowed |
| 2.455 | 2 | V1 (Br p 68% and Pb s 18%) | C1 (Hg s 38%, Br p 33% and Pb p 16%) | 0.0382, 0.0478, 0.0475 | 0.0246 | 0.0308 | 0.0306 | weak |
| 2.526 | 1 | V4 (Br p 58% and Mn d 35%) | C1 (Hg s 37%, Br p 32% and Pb p 16%) | 0.2294, 0.0250, 0.2716 | 0.1521 | 0.0165 | 0.1800 | allowed |
| 2.531 | 2 | V2 (Br p 73% and Pb s 19%) | C1 (Hg s 38%, Br p 33% and Pb p 16%) | 0.1502, 0.1579, 0.0625 | 0.0998 | 0.1048 | 0.0415 | allowed |
| 2.628 | 1 | V5 (Br p 74% and Pb s 11%) | C1 (Hg s 37%, Br p 32% and Pb p 16%) | 0.4588, 0.0362, 0.1048 | 0.3164 | 0.0250 | 0.0723 | allowed |
| 2.712 | 2 | V3 (Br p 78% and Pb s 17%) | C1 (Hg s 38%, Br p 33% and Pb p 16%) | 0.6852, 0.0326, 0.0256 | 0.4878 | 0.0232 | 0.0182 | allowed |
| 2.818 | 1 | V6 (Br p 91%) | C1 (Hg s 37%, Br p 32% and Pb p 16%) | 0.0284, 0.0223, 0.0666 | 0.0210 | 0.0165 | 0.0493 | weak |
| 2.823 | 2 | V4 (Br p 98%) | C1 (Hg s 38%, Br p 33% and Pb p 16%) | 0.0463, 0.0008, 0.0047 | 0.0343 | 0.0006 | 0.0034 | weak |
| 2.825 | 1 | V7 (Br p 94%) | C1 (Hg s 37%, Br p 32% and Pb p 16%) | 0.0101, 0.0102, 0.0291 | 0.0075 | 0.0076 | 0.0216 | weak |
| 2.851 | 2 | V5 (Br p 99%) | C1 (Hg s 38%, Br p 33% and Pb p 16%) | 0.0041, 0.0059, 0.0057 | 0.0031 | 0.0044 | 0.0043 | weak |

At Γ:

| ΔE (eV) | Spin | From | To | r² along x, y, z (Å²) | f along x | f along y | f along z | Kind |
| --- | --- | --- | --- | --- | --- | --- | --- | --- |
| 1.943 | 1 | V1 (Br p 59%, Mn d 20% and Pb s 16%) | C1 (Hg s 34%, Br p 30% and Pb p 19%) | 0.0001, 0.7338, 0.3147 | 0.0000 | 0.3743 | 0.1605 | allowed |
| 2.327 | 1 | V2 (Br p 57% and Mn d 39%) | C1 (Hg s 34%, Br p 30% and Pb p 19%) | 0.0009, 0.0171, 0.0123 | 0.0006 | 0.0104 | 0.0075 | weak |
| 2.381 | 2 | V1 (Br p 73% and Pb s 19%) | C1 (Hg s 35%, Br p 30% and Pb p 18%) | 0.0003, 0.2266, 0.1233 | 0.0002 | 0.1416 | 0.0771 | allowed |
| 2.393 | 1 | V3 (Br p 58% and Mn d 36%) | C1 (Hg s 34%, Br p 30% and Pb p 19%) | 0.0001, 0.0590, 0.0238 | 0.0001 | 0.0371 | 0.0150 | weak |
| 2.500 | 1 | V4 (Br p 60% and Mn d 34%) | C1 (Hg s 34%, Br p 30% and Pb p 19%) | 0.0000, 0.2294, 0.0996 | 0.0000 | 0.1505 | 0.0654 | allowed |
| 2.653 | 1 | V5 (Br p 81% and Mn d 10%) | C1 (Hg s 34%, Br p 30% and Pb p 19%) | 0.0005, 0.0179, 0.0381 | 0.0004 | 0.0125 | 0.0265 | weak |
| 2.677 | 2 | V2 (Br p 74% and Pb s 22%) | C1 (Hg s 35%, Br p 30% and Pb p 18%) | 0.0478, 0.6027, 0.9650 | 0.0336 | 0.4235 | 0.6780 | allowed |
| 2.685 | 1 | V6 (Br p 74% and Pb s 21%) | C1 (Hg s 34%, Br p 30% and Pb p 19%) | 0.0673, 0.4900, 1.0099 | 0.0474 | 0.3453 | 0.7117 | allowed |
| 2.710 | 2 | V3 (Br p 91%) | C1 (Hg s 35%, Br p 30% and Pb p 18%) | 0.0000, 0.0041, 0.0013 | 0.0000 | 0.0029 | 0.0009 | weak |
| 2.756 | 1 | V7 (Br p 89%) | C1 (Hg s 34%, Br p 30% and Pb p 19%) | 0.0001, 0.0072, 0.0027 | 0.0001 | 0.0052 | 0.0020 | weak |
| 2.763 | 2 | V4 (Br p 96%) | C1 (Hg s 35%, Br p 30% and Pb p 18%) | 0.0051, 0.0019, 0.0167 | 0.0037 | 0.0014 | 0.0121 | weak |
| 2.770 | 1 | V8 (Br p 96%) | C1 (Hg s 34%, Br p 30% and Pb p 19%) | 0.0058, 0.0033, 0.0171 | 0.0043 | 0.0024 | 0.0124 | weak |

The lowest transition, at (0.333, 0.5, 0.5), goes from Br p 58%, Mn d 20% and Pb s 16% to Hg s 37%, Br p 32% and Pb p 16%. It is allowed, with f = 0.426 along z.

#### The spectrum

These are rows of VASP's imaginary part, every 0.1 eV and then every 0.5, on the 3×2×2 mesh, from just under the gap, before any shift.

```
  frequency dependent IMAGINARY DIELECTRIC FUNCTION (independent particle, no local field effects) density-density
     E(ev)      X         Y         Z
    1.600000    0.000000    0.000027    0.000069
    1.700000    0.000044    0.003530    0.008498
    1.800000    0.001094    0.072042    0.151435
    1.900000    0.028982    0.313541    0.530823
    2.000000    0.275581    0.646820    0.827225
    2.100000    0.397557    0.583812    0.446078
    2.200000    0.324782    0.166773    0.125930
    2.300000    0.612619    0.288378    0.246017
    2.400000    0.510429    0.640914    0.469203
    2.500000    0.609407    0.725795    0.478469
    2.600000    1.053290    0.691966    0.654493
    2.700000    1.157540    0.659165    1.034071
    2.800000    1.076908    0.471450    0.766635
    2.900000    0.947014    0.369022    0.485871
    3.000000    0.931879    0.408710    0.405556
    3.100000    1.007985    0.714504    0.740633
    3.200000    1.211687    1.024999    1.134115
    3.300000    1.036535    0.916243    1.041272
    3.400000    0.658969    0.633675    0.831514
    3.500000    0.378062    0.579159    0.792585
    3.600000    0.356642    0.514319    0.732017
    3.700000    0.543495    0.314911    0.577596
    3.800000    0.577112    0.237838    0.473673
    3.900000    0.454917    0.321221    0.434426
    4.000000    0.735198    0.664879    0.616298
    4.100000    1.193632    1.144063    1.192464
    4.200000    2.263466    2.185820    2.329126
    4.300000    3.730634    2.823288    3.286145
    4.400000    4.262847    3.359122    3.575648
    4.500000    3.652806    3.946200    3.539575
    4.600000    3.877288    3.908365    3.602135
    4.700000    4.180057    3.609905    4.086325
    4.800000    3.694963    3.685880    4.396025
    4.900000    3.334051    3.991112    4.223157
    5.000000    3.159749    3.725210    3.638722
    5.100000    2.809988    3.171936    3.024793
    5.200000    2.607948    2.912301    3.102071
    5.300000    2.649164    2.946018    3.170052
    5.400000    2.651564    2.811793    2.932906
    5.500000    2.520941    2.496105    2.599288
    5.600000    2.223418    2.379048    2.328584
    5.700000    2.029999    2.405641    2.284463
    5.800000    2.014038    2.420932    2.318419
    5.900000    1.978414    2.269403    2.151173
    6.000000    2.053723    2.048462    1.912339
    6.100000    2.013237    2.012338    1.820473
    6.200000    1.933391    2.081759    1.861030
    6.300000    1.924972    2.189302    1.999684
    6.400000    1.895400    2.319047    2.149399
    6.500000    1.976983    2.421029    2.374377
    6.600000    2.327021    2.548386    2.623567
    6.700000    2.762677    2.853038    2.784832
    6.800000    3.042396    3.052786    2.969428
    6.900000    2.987637    3.025174    2.993138
    7.000000    2.917575    3.042771    3.096484
    7.100000    3.067518    3.247123    3.189661
    7.200000    3.283057    3.402382    3.170239
    7.300000    3.397763    3.471851    3.355677
    7.400000    3.497920    3.586956    3.564916
    7.500000    3.612292    3.666856    3.703316
    7.600000    3.656553    3.897186    3.785839
    7.700000    3.753728    4.084890    3.854347
    7.800000    3.770354    3.975164    3.821191
    7.900000    3.669801    3.792719    3.677820
    8.000000    3.596210    3.593211    3.543668
    8.100000    3.492268    3.456051    3.431966
    8.200000    3.496262    3.358658    3.409605
    8.300000    3.544748    3.403700    3.409157
    8.400000    3.622820    3.377215    3.370307
    8.500000    3.521959    3.247148    3.312715
    8.600000    3.345727    3.136176    3.229754
    8.700000    3.302813    3.000505    3.162955
    8.800000    3.315318    2.952597    3.118893
    8.900000    3.247870    2.864616    3.006756
    9.000000    3.066698    2.808864    2.926258
    9.100000    2.935738    2.772638    2.859027
    9.200000    2.797164    2.714826    2.784872
    9.300000    2.651608    2.686961    2.718910
    9.400000    2.523379    2.649389    2.654791
    9.500000    2.444580    2.570950    2.595136
    9.600000    2.424683    2.645198    2.499054
    9.700000    2.351022    2.627204    2.431824
    9.800000    2.347748    2.533311    2.416720
    9.900000    2.397883    2.558310    2.429341
   10.000000    2.467292    2.616140    2.480088
   10.100000    2.521549    2.629987    2.514297
   10.200000    2.487443    2.679174    2.523809
   10.300000    2.464969    2.717617    2.547994
   10.400000    2.493292    2.735874    2.556240
   10.500000    2.539221    2.654032    2.585256
   10.600000    2.512162    2.540587    2.545847
   10.700000    2.450202    2.506171    2.509380
   10.800000    2.407851    2.428510    2.508949
   10.900000    2.383813    2.354095    2.441337
   11.000000    2.390282    2.376418    2.456753
   11.100000    2.436296    2.477963    2.548385
   11.200000    2.476841    2.550573    2.633545
   11.300000    2.437631    2.642822    2.588838
   11.400000    2.474444    2.659811    2.604729
   11.500000    2.495967    2.537158    2.585875
   11.600000    2.413095    2.438282    2.479353
   11.700000    2.368828    2.397005    2.353142
   11.800000    2.404638    2.288047    2.235226
   12.000000    2.179113    2.090404    2.074390
   12.500000    1.987567    1.840054    1.857735
   13.000000    2.223928    1.922822    2.206952
   13.500000    2.247910    2.240752    2.327623
   14.000000    2.485552    2.499774    2.331801
   14.500000    2.428626    2.517684    2.384271
   15.000000    2.198353    2.260465    2.257670
   15.500000    1.722509    1.922479    1.922007
   16.000000    1.216017    1.231135    1.267320
   16.500000    1.021239    1.009863    1.040315
   17.000000    1.052049    0.941274    0.976828
   17.500000    0.891784    0.859431    0.851222
   18.000000    0.789472    0.805803    0.804036
   18.500000    0.668296    0.707338    0.683359
   19.000000    0.563455    0.541428    0.559298
   19.500000    0.555483    0.540065    0.542394
   20.000000    0.495912    0.484873    0.484871
   20.500000    0.596880    0.605978    0.594273
   21.000000    0.559878    0.526406    0.548423
   21.500000    0.393390    0.408915    0.422823
   22.000000    0.613642    0.701992    0.624530
```

Every transition under 30 eV was moved up by the 0.416 eV that brings the gap to HSE06's, with its dipole kept, and ε₁ was found again. That takes the mean static permittivity from 3.87 to 3.70, with principal values from 3.66 to 3.75.

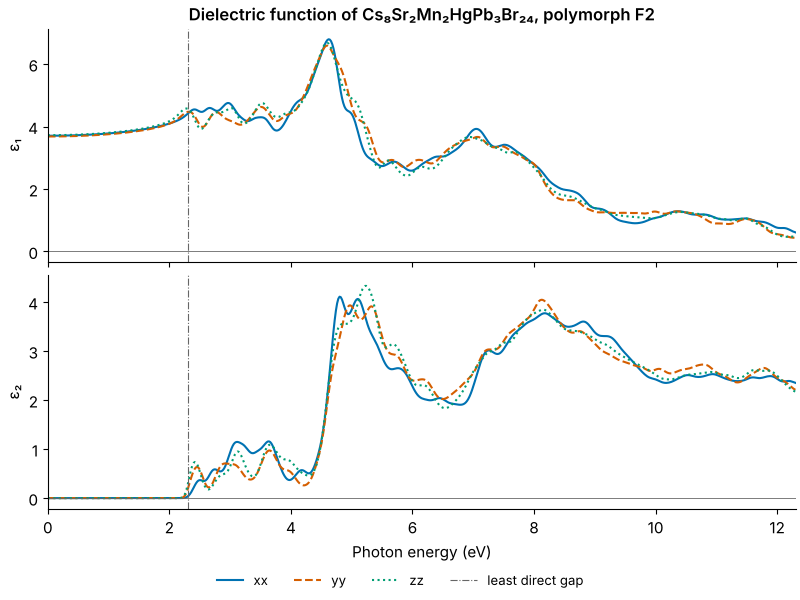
Ordering F2-6 (P1). The real (top) and imaginary (bottom) diagonal parts of the dielectric tensor from independent transitions in r²SCAN+rVV10+U, moved up by 0.42 eV to HSE06's gap, smoothed by 0.05 eV.

The table gives the tensor that results, in the axes above, each value as a mean over 0.02 eV. The complex index is n + ik = √ε, the absorption coefficient is α = 4πk/λ, and the reflectance face on is |(√ε − 1)/(√ε + 1)|². In the table n, k and α are those of the mean of the tensor's diagonal, and R is the mean over its three principal polarisations.

| Energy (eV) | ε₁ xx | ε₁ yy | ε₁ zz | ε₁ xy | ε₁ xz | ε₁ yz | ε₂ xx | ε₂ yy | ε₂ zz | ε₂ xy | ε₂ xz | ε₂ yz | n | k | α (1/µm) | R (%) |
| --- | --- | --- | --- | --- | --- | --- | --- | --- | --- | --- | --- | --- | --- | --- | --- | --- |
| 0.0 | 3.70 | 3.68 | 3.72 | 0.00 | 0.02 | -0.04 | 0.00 | 0.00 | 0.00 | 0.00 | 0.00 | 0.00 | 1.924 | 0.000 | 0.00 | 10.0 |
| 0.5 | 3.72 | 3.70 | 3.74 | 0.00 | 0.02 | -0.04 | 0.00 | 0.00 | 0.00 | 0.00 | 0.00 | 0.00 | 1.929 | 0.000 | 0.00 | 10.1 |
| 1.0 | 3.78 | 3.75 | 3.80 | 0.00 | 0.02 | -0.04 | 0.00 | 0.00 | 0.00 | 0.00 | 0.00 | 0.00 | 1.943 | 0.000 | 0.00 | 10.3 |
| 1.4 | 3.86 | 3.83 | 3.88 | 0.00 | 0.02 | -0.05 | 0.00 | 0.00 | 0.00 | 0.00 | 0.00 | 0.00 | 1.964 | 0.000 | 0.00 | 10.6 |
| 1.5 | 3.89 | 3.86 | 3.91 | 0.00 | 0.02 | -0.06 | 0.00 | 0.00 | 0.00 | 0.00 | 0.00 | 0.00 | 1.971 | 0.000 | 0.00 | 10.7 |
| 1.6 | 3.92 | 3.89 | 3.95 | 0.00 | 0.02 | -0.06 | 0.00 | 0.00 | 0.00 | 0.00 | 0.00 | 0.00 | 1.979 | 0.000 | 0.00 | 10.8 |
| 1.7 | 3.95 | 3.93 | 3.99 | 0.00 | 0.02 | -0.07 | 0.00 | 0.00 | 0.00 | 0.00 | 0.00 | 0.00 | 1.989 | 0.000 | 0.00 | 10.9 |
| 1.8 | 3.99 | 3.97 | 4.03 | 0.00 | 0.02 | -0.08 | 0.00 | 0.00 | 0.00 | 0.00 | 0.00 | 0.00 | 1.999 | 0.000 | 0.00 | 11.1 |
| 1.9 | 4.04 | 4.02 | 4.09 | 0.00 | 0.02 | -0.09 | 0.00 | 0.00 | 0.00 | 0.00 | 0.00 | 0.00 | 2.012 | 0.000 | 0.00 | 11.3 |
| 2.0 | 4.09 | 4.08 | 4.17 | 0.00 | 0.02 | -0.10 | 0.00 | 0.00 | 0.00 | 0.00 | 0.00 | 0.00 | 2.028 | 0.000 | 0.00 | 11.5 |
| 2.1 | 4.16 | 4.18 | 4.28 | 0.00 | 0.01 | -0.14 | 0.00 | 0.00 | 0.00 | 0.00 | 0.00 | 0.00 | 2.051 | 0.000 | 0.00 | 11.9 |
| 2.2 | 4.25 | 4.34 | 4.50 | 0.00 | 0.01 | -0.20 | 0.00 | 0.00 | 0.00 | 0.00 | 0.00 | 0.00 | 2.089 | 0.000 | 0.00 | 12.4 |
| 2.3 | 4.40 | 4.50 | 4.62 | 0.00 | 0.01 | -0.21 | 0.00 | 0.00 | 0.00 | 0.00 | 0.00 | 0.00 | 2.123 | 0.000 | 0.00 | 12.9 |
| 2.4 | 4.59 | 4.43 | 4.33 | 0.00 | 0.01 | -0.07 | 0.21 | 0.59 | 0.81 | 0.00 | -0.02 | -0.30 | 2.114 | 0.127 | 3.09 | 13.0 |
| 2.5 | 4.44 | 3.99 | 3.84 | 0.00 | 0.02 | 0.13 | 0.42 | 0.65 | 0.57 | 0.00 | -0.03 | -0.15 | 2.027 | 0.135 | 3.43 | 11.7 |
| 2.6 | 4.54 | 4.01 | 4.06 | 0.01 | 0.02 | 0.01 | 0.30 | 0.21 | 0.15 | 0.02 | -0.03 | -0.01 | 2.051 | 0.053 | 1.39 | 11.9 |
| 2.7 | 4.61 | 4.41 | 4.40 | -0.02 | 0.03 | -0.06 | 0.61 | 0.24 | 0.21 | 0.04 | -0.05 | -0.08 | 2.116 | 0.083 | 2.27 | 12.9 |
| 2.8 | 4.45 | 4.49 | 4.47 | -0.05 | 0.07 | 0.05 | 0.55 | 0.59 | 0.45 | 0.02 | -0.06 | -0.11 | 2.118 | 0.125 | 3.55 | 13.0 |
| 2.9 | 4.69 | 4.27 | 4.45 | -0.06 | 0.12 | 0.01 | 0.55 | 0.73 | 0.48 | -0.04 | 0.00 | 0.15 | 2.119 | 0.139 | 4.07 | 13.1 |
| 3.0 | 4.80 | 4.19 | 4.63 | 0.02 | 0.07 | -0.43 | 0.96 | 0.69 | 0.60 | -0.05 | 0.05 | 0.05 | 2.138 | 0.175 | 5.32 | 13.4 |
| 3.1 | 4.43 | 4.10 | 4.47 | 0.04 | 0.03 | -0.33 | 1.18 | 0.70 | 1.02 | 0.02 | 0.03 | -0.53 | 2.094 | 0.231 | 7.26 | 13.1 |
| 3.2 | 4.26 | 4.04 | 4.05 | -0.03 | 0.05 | 0.15 | 1.11 | 0.51 | 0.83 | 0.06 | -0.03 | -0.49 | 2.039 | 0.200 | 6.49 | 12.2 |
| 3.3 | 4.13 | 4.21 | 4.15 | -0.08 | 0.10 | 0.24 | 0.96 | 0.37 | 0.51 | 0.00 | 0.02 | -0.25 | 2.046 | 0.149 | 4.99 | 12.1 |
| 3.4 | 4.29 | 4.47 | 4.46 | -0.03 | 0.04 | 0.23 | 0.91 | 0.39 | 0.40 | -0.04 | 0.01 | -0.16 | 2.103 | 0.135 | 4.64 | 12.9 |
| 3.5 | 4.29 | 4.67 | 4.79 | -0.04 | 0.15 | 0.26 | 0.99 | 0.65 | 0.66 | 0.01 | -0.06 | -0.03 | 2.149 | 0.179 | 6.34 | 13.6 |
| 3.6 | 4.26 | 4.53 | 4.67 | -0.10 | 0.25 | 0.10 | 1.17 | 0.98 | 1.09 | -0.06 | 0.14 | 0.11 | 2.133 | 0.253 | 9.24 | 13.6 |
| 3.7 | 3.90 | 4.21 | 4.33 | 0.00 | 0.04 | -0.06 | 1.11 | 0.96 | 1.08 | -0.12 | 0.26 | 0.04 | 2.052 | 0.256 | 9.59 | 12.5 |
| 3.8 | 3.86 | 4.16 | 4.28 | 0.05 | -0.07 | -0.12 | 0.71 | 0.67 | 0.86 | -0.05 | 0.14 | -0.09 | 2.033 | 0.184 | 7.08 | 11.9 |
| 3.9 | 4.11 | 4.36 | 4.43 | 0.00 | -0.03 | -0.08 | 0.41 | 0.57 | 0.78 | -0.02 | 0.04 | -0.27 | 2.078 | 0.141 | 5.58 | 12.5 |
| 4.0 | 4.51 | 4.41 | 4.44 | -0.02 | 0.05 | 0.16 | 0.35 | 0.55 | 0.77 | -0.05 | 0.06 | -0.32 | 2.114 | 0.131 | 5.33 | 13.0 |
| 4.1 | 4.80 | 4.55 | 4.56 | 0.00 | 0.01 | 0.23 | 0.51 | 0.35 | 0.59 | -0.07 | 0.14 | -0.12 | 2.157 | 0.112 | 4.67 | 13.5 |
| 4.2 | 4.88 | 4.93 | 4.83 | 0.02 | -0.05 | 0.14 | 0.60 | 0.24 | 0.50 | -0.06 | 0.09 | -0.09 | 2.212 | 0.101 | 4.29 | 14.3 |
| 4.3 | 5.21 | 5.39 | 5.20 | 0.00 | 0.00 | 0.20 | 0.45 | 0.30 | 0.44 | -0.05 | 0.08 | -0.09 | 2.297 | 0.086 | 3.76 | 15.5 |
| 4.4 | 5.80 | 5.90 | 5.80 | -0.05 | -0.02 | 0.17 | 0.67 | 0.60 | 0.56 | -0.09 | 0.15 | 0.07 | 2.419 | 0.126 | 5.64 | 17.3 |
| 4.5 | 6.32 | 6.34 | 6.43 | -0.02 | -0.06 | -0.08 | 1.10 | 1.03 | 1.07 | -0.25 | 0.16 | 0.01 | 2.530 | 0.211 | 9.63 | 19.1 |
| 4.6 | 6.87 | 6.70 | 6.79 | 0.30 | -0.25 | -0.03 | 2.03 | 1.96 | 2.10 | -0.31 | 0.29 | -0.28 | 2.634 | 0.386 | 17.99 | 21.2 |
| 4.7 | 6.66 | 6.27 | 6.33 | 0.45 | -0.55 | 0.22 | 3.47 | 2.77 | 3.16 | 0.09 | -0.17 | -0.36 | 2.604 | 0.602 | 28.66 | 22.0 |
| 4.8 | 5.27 | 5.98 | 5.54 | 0.14 | 0.01 | 0.53 | 4.31 | 3.25 | 3.57 | 0.34 | -0.56 | -0.25 | 2.481 | 0.748 | 36.37 | 21.9 |
| 4.9 | 4.46 | 5.45 | 5.06 | -0.16 | 0.37 | 0.59 | 3.73 | 3.85 | 3.55 | 0.10 | -0.06 | 0.25 | 2.367 | 0.783 | 38.89 | 20.8 |
| 5.0 | 4.49 | 4.60 | 4.89 | 0.06 | 0.02 | 0.07 | 3.81 | 3.97 | 3.58 | -0.13 | 0.17 | 0.39 | 2.309 | 0.821 | 41.58 | 20.6 |
| 5.1 | 3.86 | 4.20 | 4.76 | 0.22 | -0.05 | -0.06 | 4.16 | 3.64 | 3.97 | 0.05 | -0.09 | 0.05 | 2.244 | 0.874 | 45.17 | 20.5 |
| 5.2 | 3.14 | 4.16 | 4.10 | 0.10 | 0.17 | 0.15 | 3.80 | 3.65 | 4.38 | 0.24 | -0.07 | -0.07 | 2.153 | 0.916 | 48.27 | 20.2 |
| 5.3 | 2.98 | 3.80 | 3.31 | -0.14 | 0.18 | 0.19 | 3.38 | 3.96 | 4.27 | 0.13 | 0.13 | 0.10 | 2.060 | 0.940 | 50.47 | 19.6 |
| 5.4 | 2.82 | 3.08 | 2.67 | -0.02 | 0.04 | 0.16 | 3.20 | 3.80 | 3.78 | -0.07 | 0.23 | 0.08 | 1.930 | 0.931 | 50.94 | 18.3 |
| 5.5 | 2.70 | 2.81 | 2.72 | 0.11 | -0.12 | 0.11 | 2.86 | 3.26 | 3.09 | 0.03 | 0.21 | 0.22 | 1.853 | 0.829 | 46.20 | 16.0 |
| 5.6 | 2.81 | 2.91 | 2.98 | 0.05 | -0.20 | -0.12 | 2.63 | 2.95 | 3.08 | 0.10 | 0.06 | 0.13 | 1.869 | 0.772 | 43.80 | 15.3 |
| 5.7 | 2.90 | 2.95 | 2.77 | 0.02 | -0.16 | -0.09 | 2.63 | 2.94 | 3.17 | 0.11 | -0.04 | -0.12 | 1.866 | 0.781 | 45.14 | 15.4 |
| 5.8 | 2.79 | 2.73 | 2.51 | -0.03 | -0.13 | 0.12 | 2.66 | 2.85 | 2.97 | 0.09 | -0.12 | -0.25 | 1.813 | 0.780 | 45.86 | 14.9 |
| 5.9 | 2.62 | 2.69 | 2.39 | -0.03 | 0.04 | 0.36 | 2.54 | 2.53 | 2.66 | 0.07 | -0.16 | -0.16 | 1.762 | 0.732 | 43.74 | 13.8 |
| 6.0 | 2.57 | 2.87 | 2.51 | -0.03 | 0.09 | 0.50 | 2.27 | 2.38 | 2.35 | 0.05 | -0.01 | 0.08 | 1.757 | 0.664 | 40.35 | 12.7 |
| 6.1 | 2.71 | 2.95 | 2.70 | -0.02 | 0.02 | 0.37 | 2.06 | 2.42 | 2.28 | 0.07 | 0.03 | 0.36 | 1.784 | 0.631 | 39.04 | 12.4 |
| 6.2 | 2.86 | 2.90 | 2.71 | -0.07 | -0.01 | 0.14 | 2.02 | 2.43 | 2.33 | 0.07 | -0.01 | 0.42 | 1.794 | 0.630 | 39.56 | 12.5 |
| 6.3 | 2.96 | 2.79 | 2.62 | -0.08 | 0.02 | -0.02 | 1.98 | 2.31 | 2.19 | 0.01 | -0.03 | 0.34 | 1.778 | 0.607 | 38.76 | 12.1 |
| 6.4 | 3.05 | 2.89 | 2.72 | -0.05 | 0.05 | -0.03 | 2.04 | 2.07 | 1.95 | -0.03 | 0.01 | 0.22 | 1.790 | 0.564 | 36.59 | 11.6 |
| 6.5 | 3.02 | 3.11 | 2.96 | 0.01 | 0.03 | -0.02 | 2.03 | 2.01 | 1.83 | 0.00 | 0.03 | 0.22 | 1.822 | 0.537 | 35.35 | 11.7 |
| 6.6 | 3.11 | 3.31 | 3.22 | -0.01 | 0.02 | -0.05 | 1.93 | 2.07 | 1.85 | 0.04 | 0.04 | 0.21 | 1.866 | 0.522 | 34.93 | 12.1 |
| 6.7 | 3.23 | 3.41 | 3.41 | -0.06 | 0.02 | -0.08 | 1.92 | 2.17 | 1.97 | 0.03 | 0.04 | 0.22 | 1.906 | 0.531 | 36.04 | 12.7 |
| 6.8 | 3.39 | 3.51 | 3.56 | -0.06 | 0.02 | -0.17 | 1.89 | 2.28 | 2.11 | -0.01 | 0.08 | 0.19 | 1.944 | 0.540 | 37.18 | 13.2 |
| 6.9 | 3.66 | 3.55 | 3.67 | -0.05 | -0.05 | -0.23 | 1.95 | 2.42 | 2.34 | -0.05 | 0.12 | 0.07 | 1.986 | 0.563 | 39.37 | 14.0 |
| 7.0 | 3.92 | 3.63 | 3.66 | 0.01 | -0.17 | -0.16 | 2.26 | 2.53 | 2.60 | -0.06 | 0.02 | -0.11 | 2.026 | 0.608 | 43.12 | 15.0 |
| 7.1 | 3.93 | 3.69 | 3.58 | 0.03 | -0.06 | 0.01 | 2.70 | 2.80 | 2.75 | -0.01 | -0.14 | -0.14 | 2.046 | 0.672 | 48.37 | 15.9 |
| 7.2 | 3.65 | 3.49 | 3.50 | 0.01 | 0.09 | 0.18 | 3.02 | 3.04 | 2.95 | 0.01 | -0.05 | -0.07 | 2.024 | 0.742 | 54.13 | 16.5 |
| 7.3 | 3.36 | 3.33 | 3.34 | 0.00 | 0.03 | 0.19 | 3.01 | 3.03 | 3.00 | -0.01 | 0.06 | 0.18 | 1.980 | 0.760 | 56.23 | 16.3 |
| 7.4 | 3.34 | 3.34 | 3.33 | 0.02 | -0.03 | 0.00 | 2.91 | 3.03 | 3.07 | 0.01 | 0.02 | 0.22 | 1.978 | 0.759 | 56.95 | 16.2 |
| 7.5 | 3.44 | 3.38 | 3.20 | 0.00 | 0.01 | -0.02 | 3.03 | 3.20 | 3.19 | 0.01 | 0.02 | 0.14 | 1.990 | 0.789 | 59.96 | 16.8 |
| 7.6 | 3.38 | 3.24 | 3.15 | 0.00 | -0.06 | -0.02 | 3.24 | 3.38 | 3.16 | 0.01 | 0.06 | 0.16 | 1.983 | 0.823 | 63.38 | 17.2 |
| 7.7 | 3.22 | 3.12 | 3.21 | 0.00 | -0.10 | -0.05 | 3.39 | 3.46 | 3.31 | 0.00 | -0.05 | 0.16 | 1.979 | 0.856 | 66.80 | 17.6 |
| 7.8 | 3.10 | 3.03 | 3.08 | 0.01 | 0.00 | -0.08 | 3.48 | 3.57 | 3.54 | 0.00 | -0.09 | 0.16 | 1.969 | 0.897 | 70.88 | 18.1 |
| 7.9 | 2.93 | 2.89 | 2.90 | 0.02 | 0.05 | -0.12 | 3.60 | 3.66 | 3.68 | 0.01 | -0.05 | 0.13 | 1.946 | 0.937 | 75.02 | 18.6 |
| 8.0 | 2.79 | 2.84 | 2.68 | 0.01 | 0.06 | -0.12 | 3.64 | 3.84 | 3.77 | 0.01 | -0.01 | 0.11 | 1.928 | 0.972 | 78.83 | 19.0 |
| 8.1 | 2.63 | 2.48 | 2.47 | 0.05 | 0.04 | -0.13 | 3.74 | 4.08 | 3.84 | 0.00 | 0.04 | 0.10 | 1.893 | 1.026 | 84.27 | 19.7 |
| 8.2 | 2.37 | 2.08 | 2.18 | 0.07 | 0.02 | -0.17 | 3.79 | 4.00 | 3.85 | 0.09 | 0.04 | 0.14 | 1.827 | 1.062 | 88.22 | 19.9 |
| 8.3 | 2.16 | 1.83 | 1.96 | -0.02 | -0.03 | -0.28 | 3.68 | 3.83 | 3.71 | 0.12 | 0.04 | 0.03 | 1.763 | 1.060 | 89.20 | 19.6 |
| 8.4 | 2.04 | 1.68 | 1.83 | -0.08 | -0.05 | -0.21 | 3.61 | 3.62 | 3.56 | 0.07 | -0.02 | -0.12 | 1.717 | 1.048 | 89.21 | 19.1 |
| 8.5 | 1.97 | 1.64 | 1.79 | -0.06 | -0.01 | -0.11 | 3.50 | 3.47 | 3.44 | 0.03 | -0.05 | -0.13 | 1.690 | 1.026 | 88.43 | 18.5 |
| 8.6 | 1.95 | 1.64 | 1.76 | -0.08 | 0.04 | -0.05 | 3.49 | 3.37 | 3.42 | 0.03 | -0.05 | -0.11 | 1.681 | 1.020 | 88.90 | 18.3 |
| 8.7 | 1.89 | 1.65 | 1.69 | -0.06 | 0.07 | -0.03 | 3.53 | 3.39 | 3.41 | -0.02 | -0.03 | -0.07 | 1.674 | 1.029 | 90.75 | 18.4 |
| 8.8 | 1.73 | 1.46 | 1.57 | -0.03 | 0.11 | -0.04 | 3.62 | 3.41 | 3.38 | 0.01 | 0.02 | -0.06 | 1.643 | 1.056 | 94.16 | 18.9 |
| 8.9 | 1.48 | 1.34 | 1.48 | -0.07 | 0.07 | -0.05 | 3.55 | 3.26 | 3.32 | 0.00 | 0.09 | -0.09 | 1.598 | 1.057 | 95.38 | 18.8 |
| 9.0 | 1.37 | 1.26 | 1.38 | -0.04 | 0.02 | 0.01 | 3.37 | 3.16 | 3.25 | -0.06 | 0.10 | -0.12 | 1.559 | 1.045 | 95.28 | 18.4 |
| 9.1 | 1.37 | 1.25 | 1.34 | 0.01 | -0.01 | 0.06 | 3.30 | 3.01 | 3.17 | -0.03 | 0.10 | -0.09 | 1.540 | 1.026 | 94.60 | 17.9 |
| 9.2 | 1.29 | 1.26 | 1.26 | 0.02 | -0.06 | 0.07 | 3.31 | 2.96 | 3.13 | 0.02 | 0.08 | -0.06 | 1.525 | 1.027 | 95.80 | 17.9 |
| 9.3 | 1.12 | 1.23 | 1.18 | -0.04 | -0.05 | 0.09 | 3.27 | 2.88 | 3.03 | 0.04 | 0.01 | -0.02 | 1.492 | 1.025 | 96.60 | 17.8 |
| 9.4 | 0.99 | 1.24 | 1.16 | -0.08 | -0.01 | 0.05 | 3.10 | 2.81 | 2.94 | 0.00 | 0.02 | 0.03 | 1.464 | 1.008 | 96.00 | 17.4 |
| 9.5 | 0.95 | 1.24 | 1.13 | -0.05 | -0.01 | 0.03 | 2.95 | 2.77 | 2.87 | -0.06 | 0.02 | 0.00 | 1.445 | 0.991 | 95.42 | 17.0 |
| 9.6 | 0.91 | 1.22 | 1.11 | 0.01 | 0.02 | 0.04 | 2.83 | 2.73 | 2.80 | -0.05 | 0.04 | -0.02 | 1.426 | 0.976 | 94.94 | 16.6 |
| 9.7 | 0.90 | 1.24 | 1.10 | 0.00 | -0.03 | 0.10 | 2.68 | 2.69 | 2.73 | -0.01 | 0.08 | -0.02 | 1.412 | 0.956 | 94.02 | 16.2 |
| 9.8 | 0.94 | 1.21 | 1.08 | -0.03 | -0.07 | 0.12 | 2.55 | 2.66 | 2.67 | -0.02 | 0.05 | 0.06 | 1.399 | 0.939 | 93.29 | 15.7 |
| 9.9 | 1.02 | 1.24 | 1.07 | -0.01 | -0.07 | 0.06 | 2.45 | 2.58 | 2.60 | -0.04 | 0.01 | 0.11 | 1.393 | 0.912 | 91.52 | 15.1 |
| 10.0 | 1.07 | 1.30 | 1.06 | 0.00 | -0.02 | 0.03 | 2.43 | 2.63 | 2.51 | -0.02 | -0.01 | 0.09 | 1.399 | 0.902 | 91.42 | 14.8 |
| 10.1 | 1.12 | 1.21 | 1.13 | -0.02 | -0.01 | 0.03 | 2.36 | 2.64 | 2.43 | -0.03 | 0.04 | 0.09 | 1.394 | 0.889 | 90.99 | 14.5 |
| 10.2 | 1.21 | 1.21 | 1.19 | 0.01 | -0.06 | 0.00 | 2.35 | 2.54 | 2.42 | -0.06 | 0.05 | 0.11 | 1.400 | 0.870 | 89.91 | 14.1 |
| 10.3 | 1.28 | 1.29 | 1.24 | 0.05 | -0.08 | -0.02 | 2.39 | 2.55 | 2.43 | -0.03 | 0.00 | 0.07 | 1.420 | 0.865 | 90.26 | 14.0 |
| 10.4 | 1.29 | 1.28 | 1.27 | 0.04 | -0.04 | 0.01 | 2.46 | 2.61 | 2.47 | 0.01 | -0.04 | 0.06 | 1.432 | 0.878 | 92.51 | 14.3 |
| 10.5 | 1.25 | 1.24 | 1.25 | 0.02 | 0.01 | 0.04 | 2.52 | 2.63 | 2.51 | 0.01 | 0.00 | 0.08 | 1.430 | 0.893 | 94.99 | 14.6 |
| 10.6 | 1.18 | 1.23 | 1.22 | 0.01 | -0.02 | 0.05 | 2.50 | 2.66 | 2.52 | 0.01 | 0.05 | 0.14 | 1.422 | 0.901 | 96.77 | 14.8 |
| 10.7 | 1.18 | 1.16 | 1.21 | 0.00 | -0.08 | -0.02 | 2.46 | 2.71 | 2.54 | -0.01 | 0.03 | 0.21 | 1.417 | 0.908 | 98.44 | 15.0 |
| 10.8 | 1.19 | 1.06 | 1.17 | 0.02 | -0.08 | -0.14 | 2.48 | 2.73 | 2.55 | 0.00 | -0.02 | 0.20 | 1.409 | 0.919 | 100.61 | 15.2 |
| 10.9 | 1.15 | 0.92 | 1.13 | 0.01 | -0.05 | -0.20 | 2.53 | 2.68 | 2.58 | 0.02 | -0.05 | 0.09 | 1.393 | 0.932 | 103.00 | 15.6 |
| 11.0 | 1.06 | 0.89 | 1.05 | -0.02 | -0.02 | -0.16 | 2.52 | 2.55 | 2.56 | 0.01 | -0.04 | 0.01 | 1.367 | 0.931 | 103.79 | 15.5 |
| 11.1 | 1.02 | 0.90 | 1.04 | 0.01 | 0.00 | -0.11 | 2.46 | 2.51 | 2.51 | -0.03 | -0.03 | -0.02 | 1.355 | 0.920 | 103.53 | 15.2 |
| 11.2 | 1.02 | 0.87 | 1.01 | 0.03 | 0.02 | -0.06 | 2.42 | 2.45 | 2.52 | 0.02 | 0.00 | 0.00 | 1.343 | 0.916 | 103.95 | 15.1 |
| 11.3 | 1.03 | 0.91 | 0.99 | -0.02 | -0.02 | -0.07 | 2.38 | 2.36 | 2.45 | 0.03 | 0.03 | 0.01 | 1.336 | 0.898 | 102.84 | 14.7 |
| 11.4 | 1.05 | 1.01 | 1.04 | -0.01 | -0.04 | -0.05 | 2.39 | 2.36 | 2.45 | 0.00 | -0.01 | 0.00 | 1.350 | 0.888 | 102.60 | 14.4 |
| 11.5 | 1.07 | 1.05 | 1.07 | 0.00 | -0.02 | -0.02 | 2.42 | 2.46 | 2.53 | 0.02 | -0.02 | 0.04 | 1.370 | 0.902 | 105.11 | 14.8 |
| 11.6 | 1.00 | 1.00 | 0.97 | -0.02 | -0.01 | -0.04 | 2.48 | 2.54 | 2.63 | 0.00 | -0.02 | 0.08 | 1.364 | 0.934 | 109.81 | 15.5 |
| 11.7 | 0.96 | 0.93 | 0.85 | -0.01 | -0.01 | -0.08 | 2.44 | 2.62 | 2.59 | -0.01 | 0.00 | 0.11 | 1.346 | 0.947 | 112.34 | 15.9 |
| 11.8 | 0.94 | 0.76 | 0.80 | 0.00 | -0.04 | -0.16 | 2.47 | 2.67 | 2.60 | -0.01 | -0.01 | 0.09 | 1.332 | 0.970 | 116.00 | 16.5 |
| 11.9 | 0.86 | 0.59 | 0.66 | 0.02 | -0.02 | -0.16 | 2.50 | 2.57 | 2.60 | 0.00 | -0.03 | 0.01 | 1.295 | 0.987 | 118.99 | 17.1 |
| 12.0 | 0.74 | 0.56 | 0.53 | 0.00 | 0.01 | -0.12 | 2.44 | 2.44 | 2.50 | 0.03 | -0.02 | 0.00 | 1.254 | 0.981 | 119.32 | 17.0 |
| 12.1 | 0.76 | 0.52 | 0.47 | -0.04 | 0.00 | -0.14 | 2.36 | 2.40 | 2.37 | 0.02 | 0.00 | 0.00 | 1.232 | 0.965 | 118.37 | 16.8 |
| 12.2 | 0.71 | 0.45 | 0.47 | -0.03 | 0.00 | -0.14 | 2.41 | 2.31 | 2.25 | -0.03 | 0.01 | -0.04 | 1.209 | 0.960 | 118.66 | 16.7 |
| 12.3 | 0.59 | 0.44 | 0.49 | 0.01 | -0.02 | -0.10 | 2.34 | 2.18 | 2.16 | -0.02 | 0.02 | -0.04 | 1.181 | 0.942 | 117.49 | 16.4 |
| 12.5 | 0.55 | 0.51 | 0.53 | 0.00 | -0.05 | -0.13 | 2.05 | 2.09 | 2.06 | 0.02 | -0.01 | -0.03 | 1.154 | 0.895 | 113.44 | 15.2 |
| 13.0 | 0.83 | 0.64 | 0.77 | -0.02 | -0.03 | -0.10 | 1.93 | 1.75 | 1.78 | -0.04 | 0.02 | -0.14 | 1.164 | 0.781 | 102.97 | 12.1 |
| 13.5 | 0.94 | 1.00 | 0.86 | -0.01 | 0.00 | 0.10 | 2.27 | 1.98 | 2.16 | 0.01 | -0.05 | -0.18 | 1.278 | 0.835 | 114.26 | 13.2 |
| 14.0 | 0.82 | 0.86 | 0.76 | 0.04 | 0.05 | 0.09 | 2.36 | 2.28 | 2.39 | 0.07 | -0.11 | -0.17 | 1.283 | 0.913 | 129.51 | 15.1 |
| 14.5 | 0.41 | 0.63 | 0.58 | -0.01 | 0.02 | 0.20 | 2.53 | 2.55 | 2.40 | -0.01 | -0.02 | -0.01 | 1.243 | 1.003 | 147.40 | 17.7 |
| 15.0 | 0.09 | 0.00 | 0.11 | -0.02 | 0.04 | 0.05 | 2.44 | 2.44 | 2.34 | 0.01 | -0.03 | 0.00 | 1.112 | 1.083 | 164.58 | 21.0 |
| 15.5 | -0.27 | -0.12 | -0.23 | 0.00 | -0.03 | 0.06 | 2.26 | 2.35 | 2.28 | -0.06 | -0.05 | 0.09 | 1.024 | 1.121 | 176.08 | 23.5 |
| 16.0 | -0.58 | -0.81 | -0.71 | 0.06 | 0.02 | -0.12 | 1.70 | 1.68 | 1.74 | 0.02 | -0.04 | -0.01 | 0.757 | 1.128 | 182.88 | 30.6 |
| 16.5 | -0.49 | -0.56 | -0.50 | 0.03 | -0.02 | -0.01 | 1.18 | 1.18 | 1.24 | 0.03 | 0.02 | 0.02 | 0.629 | 0.955 | 159.73 | 29.5 |
| 17.0 | -0.24 | -0.29 | -0.28 | -0.03 | 0.00 | -0.02 | 1.02 | 1.01 | 1.04 | 0.01 | 0.01 | -0.05 | 0.626 | 0.816 | 140.57 | 24.4 |
| 17.5 | -0.23 | -0.21 | -0.23 | -0.01 | 0.00 | 0.04 | 1.03 | 0.92 | 0.95 | 0.02 | -0.02 | -0.02 | 0.622 | 0.781 | 138.46 | 23.3 |
| 18.0 | -0.18 | -0.12 | -0.16 | -0.01 | 0.01 | 0.00 | 0.85 | 0.83 | 0.81 | 0.00 | 0.00 | -0.01 | 0.587 | 0.706 | 128.88 | 22.2 |
| 18.5 | -0.15 | -0.10 | -0.13 | 0.00 | -0.01 | 0.01 | 0.75 | 0.79 | 0.78 | -0.01 | 0.02 | 0.02 | 0.574 | 0.673 | 126.23 | 21.7 |
| 19.0 | -0.03 | -0.09 | -0.07 | 0.00 | 0.00 | -0.06 | 0.67 | 0.68 | 0.66 | -0.01 | 0.00 | 0.00 | 0.552 | 0.606 | 116.62 | 20.5 |
| 19.5 | 0.05 | 0.05 | 0.02 | 0.00 | -0.01 | 0.01 | 0.55 | 0.54 | 0.54 | 0.00 | -0.01 | -0.02 | 0.541 | 0.503 | 99.36 | 17.7 |
| 20.0 | 0.11 | 0.12 | 0.12 | 0.00 | 0.00 | 0.01 | 0.54 | 0.54 | 0.54 | 0.00 | 0.01 | 0.01 | 0.578 | 0.466 | 94.53 | 14.6 |
| 20.5 | 0.23 | 0.24 | 0.23 | 0.00 | 0.00 | 0.00 | 0.50 | 0.50 | 0.50 | -0.01 | 0.00 | 0.00 | 0.628 | 0.399 | 82.86 | 10.6 |
| 21.0 | 0.19 | 0.18 | 0.20 | 0.00 | 0.00 | 0.00 | 0.57 | 0.56 | 0.56 | -0.01 | 0.00 | -0.01 | 0.627 | 0.449 | 95.64 | 12.0 |
| 21.5 | 0.14 | 0.17 | 0.17 | 0.00 | 0.00 | 0.01 | 0.51 | 0.50 | 0.53 | 0.01 | -0.01 | -0.01 | 0.589 | 0.435 | 94.80 | 13.2 |
| 22.0 | 0.31 | 0.31 | 0.30 | 0.00 | 0.01 | 0.02 | 0.41 | 0.41 | 0.42 | 0.00 | -0.01 | 0.00 | 0.642 | 0.324 | 72.30 | 8.3 |
| 22.5 | 0.37 | 0.20 | 0.32 | 0.01 | 0.03 | -0.09 | 0.68 | 0.65 | 0.66 | 0.02 | 0.00 | -0.04 | 0.716 | 0.465 | 106.05 | 9.7 |

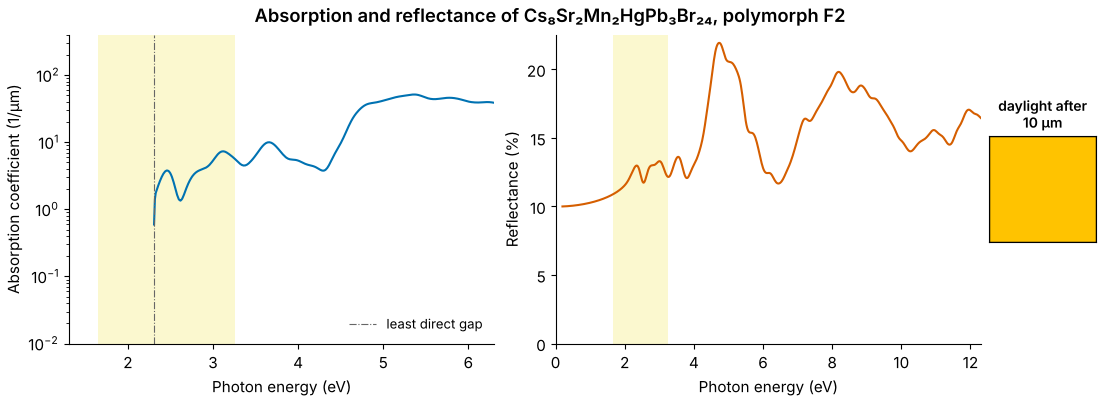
Ordering F2-6 (P1). The absorption coefficient of the mean permittivity (left), and the reflectance face on as a mean over polarisations, smoothed by 0.05 eV (middle), moved up by 0.42 eV to HSE06's gap. Yellow marks the visible range. The square is the colour of daylight after 10 µm of the crystal, with no loss to reflection.

Daylight that has passed 10 µm of the crystal has the CIELAB coordinates L* 86, a* 22, b* 143, which is yellow. With no shift it has L* 7, a* 42, b* 13, which is dark red. Daylight and the eye are the CIE's standards, D65 and the observer of 1931.

These are the most prominent peaks of the mean ε₂ between bands below 12 eV, after smoothing by 0.1 eV. The shares are those of the transitions within 0.25 eV of each, by the shells on which they start and end.

| Energy (eV) | ε₂ | Largest shares |
| --- | --- | --- |
| 3.12 | 0.83 | Br p → Hg s 27%, Br p → Br p 23% and Br p → Pb p 13% |
| 3.64 | 0.97 | Br p → Hg s 34%, Br p → Br p 30% and Br p → Pb p 16% |
| 5.16 | 3.90 | Br p → Pb p 30%, Br p → Mn d 14% and Br p → Br p 14% |
| 8.14 | 3.84 | Br p → Cs d 31%, Br p → Br p 12% and Br p → Sr d 12% |

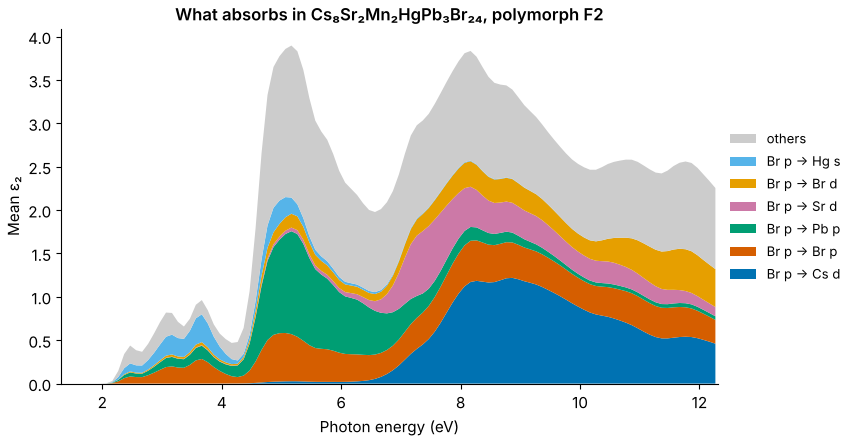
Ordering F2-6 (P1). The mean ε₂, moved up by 0.42 eV to HSE06's gap, smoothed by 0.1 eV and split by the shells on which its transitions start and end. The shares are those at the coarser mesh's points, by the states' weights in the atoms' spheres.

#### Energy loss and films

A fast electron loses energy in proportion to −Im(1/ε), which peaks at a plasmon, where ε₁ passes through zero. A peak at which ε₁ stays far from zero comes from transitions between bands, and the main plasmon can lie above the range shown. Local fields, which are left out, move such peaks, and transitions above 30 eV count here only by their static part. The curve is highest near the end of its range, and isn't reliable there, since local fields can damp such a rise strongly and the calculated bands are running out.

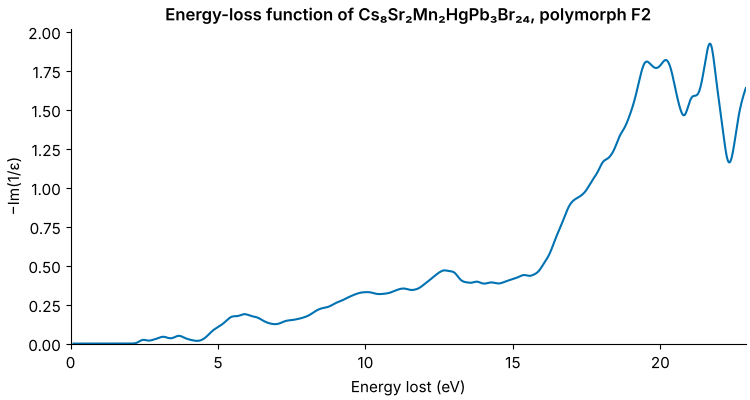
Ordering F2-6 (P1). The loss function of the mean permittivity, as fast electrons would see it at small angles, moved up by 0.42 eV to HSE06's gap, smoothed by 0.1 eV.

| Peak (eV) | −Im(1/ε) | ε₁ there | ε₂ there |
| --- | --- | --- | --- |
| 20.18 | 1.82 | 0.14 | 0.51 |
| 21.68 | 1.92 | 0.17 | 0.43 |

A free-standing film of thickness d passes the share |(1 − r²) e^(iδ) / (1 − r² e^(2iδ))|² of the light, with r = (√ε − 1)/(√ε + 1) and δ = 2π √ε d/λ. The table gives it in %, for the mean permittivity.

| Wavelength (nm) | 50 nm | 200 nm | 1000 nm |
| --- | --- | --- | --- |
| 193 | 14.5 | 0.1 | 0.0 |
| 248 | 9.4 | 0.0 | 0.0 |
| 355 | 48.4 | 20.4 | 0.2 |
| 405 | 45.8 | 20.8 | 0.1 |
| 486 | 58.7 | 47.3 | 8.6 |
| 589 | 67.4 | 64.6 | 99.5 |
| 656 | 72.1 | 80.4 | 91.6 |
| 1064 | 86.7 | 77.8 | 72.1 |
| 1550 | 93.1 | 66.5 | 66.5 |
| 2500 | 97.2 | 74.7 | 67.2 |

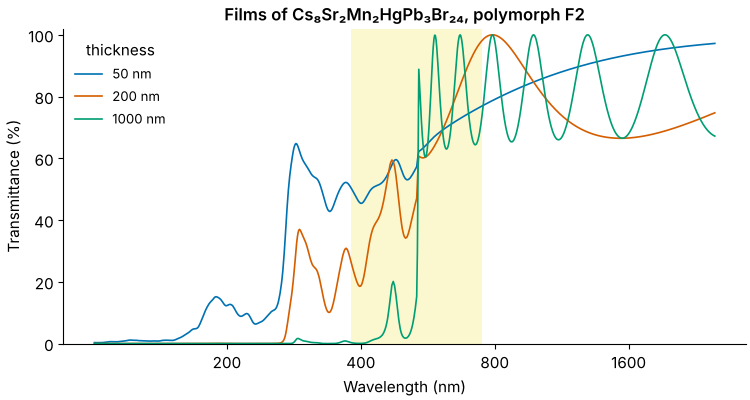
Ordering F2-6 (P1). The transmittance of free-standing films of fine grains, with their interference fringes, moved up by 0.42 eV to HSE06's gap. Yellow marks the visible range.

#### Refractive index

Under the gap the principal indices are the roots of the tensor's eigenvalues, and the birefringence is the greatest less the least. The lattice's part, which lowers the index in the infrared, is left out.

| Wavelength (nm) | Least | Middle | Greatest | Mean | Birefringence |
| --- | --- | --- | --- | --- | --- |
| 589 | 2.022 | 2.041 | 2.095 | 2.053 | 0.073 |
| 656 | 1.989 | 2.008 | 2.036 | 2.011 | 0.047 |
| 1064 | 1.937 | 1.951 | 1.965 | 1.951 | 0.028 |
| 1550 | 1.924 | 1.936 | 1.949 | 1.936 | 0.025 |
| 2500 | 1.917 | 1.928 | 1.941 | 1.929 | 0.024 |
| 5000 | 1.914 | 1.925 | 1.937 | 1.925 | 0.023 |

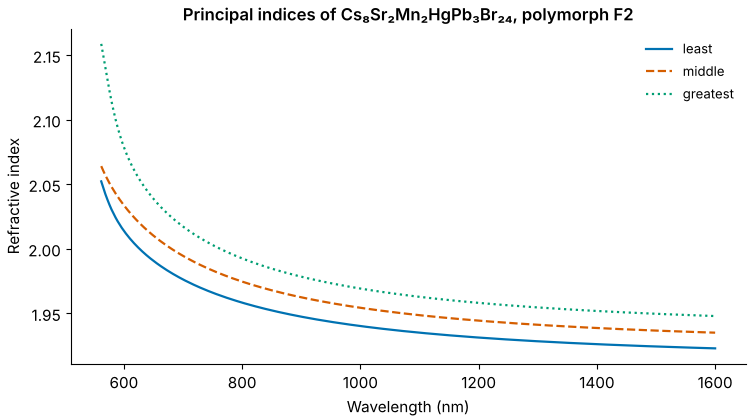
Ordering F2-6 (P1). The three principal refractive indices where the crystal doesn't absorb by direct transitions, moved up by 0.42 eV to HSE06's gap. The lattice's part is left out.

Up to 1.73 eV the mean permittivity fits Sellmeier's form n² = 2.8282 + 0.8746 λ²/(λ² − 0.11882), with λ in µm, and misses by 2.9e-04 as a root mean square. From it come the group index, n − λ dn/dλ, and the dispersion of the group velocity, λ³/(2πc²) d²n/dλ². The lattice's part, which turns the dispersion negative in the infrared, is left out.

| Wavelength (nm) | Index | Group index | Dispersion (fs²/mm) |
| --- | --- | --- | --- |
| 1064 | 1.951 | 2.009 | 381 |
| 1550 | 1.936 | 1.961 | 217 |
| 2500 | 1.929 | 1.938 | 122 |

#### As a solar absorber

A film of thickness d with a mirror behind it absorbs the share 1 − exp(−2αd) of each energy in the standard spectrum AM1.5G (ASTM G173, 1000 W/m²), which gives its short-circuit current J. Its dark current is taken as the emission of a perfect absorber with its gap of 2.2611 eV, without spin–orbit coupling, at 300 K: J₀ = 2πq (kT)³ (x² + 2x + 2) exp(−x)/(h³c²) = 2.22e-32 mA/cm², with q the electron's charge and x the gap over kT. So a weak edge lowers the current, and isn't allowed to raise the open-circuit voltage, V = kT ln(J/J₀ + 1)/q. The efficiency is the greatest power on the diode's curve, J × V × the fill factor, over the sunlight's. All the sunlight above the gap would give 9.6 mA/cm² and 17.3%, which is Shockley and Queisser's limit. Defects, reflection and transport are left out.

| Thickness (nm) | J (mA/cm²) | Share of the light above the gap (%) | V (V) | Fill factor | Efficiency (%) |
| --- | --- | --- | --- | --- | --- |
| 50 | 2.57 | 27 | 1.909 | 0.929 | 4.6 |
| 100 | 4.27 | 45 | 1.922 | 0.929 | 7.6 |
| 200 | 6.25 | 65 | 1.932 | 0.930 | 11.2 |
| 500 | 8.18 | 85 | 1.939 | 0.930 | 14.7 |
| 1000 | 8.72 | 91 | 1.940 | 0.930 | 15.7 |
| 2000 | 8.83 | 92 | 1.941 | 0.930 | 15.9 |
| 5000 | 8.83 | 92 | 1.941 | 0.930 | 15.9 |

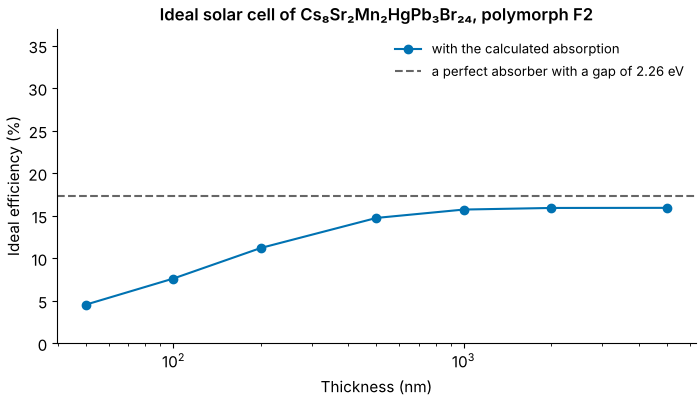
Ordering F2-6 (P1). An ideal solar cell's efficiency against the film's thickness, with two passes of the light and a perfect absorber's dark current.

#### Error bars

Each value was found again from the coarser mesh's spectrum, and with the gap raised by its own error bar. Its error bar is the root of the sum of the two changes' squares. That covers the sampling of the Brillouin zone alone. The last column has each value with r²SCAN+rVV10+U's own gap, and so shows how much it hangs on the functional. Neither covers excitons, local fields or the lattice's motion.

|  | Finer mesh | Coarser mesh | Gap raised by its error bar | ± | With no shift |
| --- | --- | --- | --- | --- | --- |
| Mean electronic permittivity after the shift | 3.702 | 3.733 | 3.657 | 0.055 | 3.875 |
| Least principal permittivity | 3.659 | 3.705 | 3.615 | 0.064 | 3.822 |
| Greatest principal permittivity | 3.747 | 3.760 | 3.700 | 0.049 | 3.928 |
| Mean index at 589 nm | 2.0526 | 2.0523 | 2.0190 | 0.0336 | – |
| Birefringence at 589 nm without local fields | 0.0732 | 0.0428 | 0.0539 | 0.0359 | – |
| Energy at which absorption first reaches 1 per µm (eV) | 2.312 | 2.311 | 2.432 | 0.120 | 1.896 |
| Absorption 0.5 eV above the least direct gap (1/µm) | 3.61 | 2.37 | 3.77 | 1.25 | 3.04 |
| Absorption 1 eV above the least direct gap (1/µm) | 4.90 | 4.68 | 5.09 | 0.29 | 4.25 |
| Ideal solar efficiency of a 500 nm film (%) | 14.75 | 12.32 | 12.66 | 3.20 | 22.23 |
| Ideal solar efficiency of a 2 µm film (%) | 15.92 | 15.35 | 13.60 | 2.39 | 24.43 |
| Solar limit of a perfect absorber with the same gap (%) | 17.30 | 17.30 | 14.82 | 2.48 | 26.21 |
| Reflectance at 589 nm (%) | 11.89 | 11.89 | 11.39 | 0.50 | 11.80 |

The error bar of HSE06's gaps is the 0.1218 eV between its two meshes, and covers the mesh alone.

### Ordering F2-60 (P1)

#### Set-up

The cell has 40 atoms, and these vectors in Å, which fix the axes x, y and z and all fractional coordinates: a₁ = (7.8941, -0.0027, 0.0063); a₂ = (-0.0578, 14.0403, 0.0039); a₃ = (-0.0017, -4.9793, 13.2172). The ground state is that of r²SCAN+rVV10 in VASP, at 600 eV on a 2×2×2 mesh, with 358 valence electrons. A Hubbard U − J of 1.7 eV on the d shell of Mn is added, as calculated in VASP for this composition, chosen within the range tried to match HSE06's moment, and the structure is kept as it was relaxed, without a U and with the relaxation's own spins. The spins are parallel, as in the relaxation, which need not be the lowest order.

```
       N       E                     dE             d eps       ncg     rms          rms(c)
DAV:   1     0.523602050055E+04    0.52360E+04   -0.15186E+05  7680   0.172E+03
DAV:   2     0.245971803060E+03   -0.49900E+04   -0.48055E+04 11790   0.673E+02
DAV:   3    -0.851099316991E+03   -0.10971E+04   -0.10598E+04 13725   0.338E+02
DAV:   4    -0.967968964798E+03   -0.11687E+03   -0.11525E+03 13725   0.108E+02
DAV:   5    -0.976715636521E+03   -0.87467E+01   -0.86571E+01 13200   0.329E+01
DAV:   6    -0.977551668568E+03   -0.83603E+00   -0.82945E+00 11985   0.104E+01    0.394E+01
DAV:   7    -0.877690007863E+03    0.99862E+02   -0.77479E+01 12510   0.574E+01    0.215E+01
DAV:   8    -0.877173373205E+03    0.51663E+00   -0.64953E+00 14085   0.150E+01    0.177E+01
DAV:   9    -0.875420290108E+03    0.17531E+01   -0.83781E+00 12735   0.183E+01    0.101E+01
DAV:  10    -0.875832542890E+03   -0.41225E+00   -0.38648E+00 12945   0.593E+00    0.661E+00
DAV:  11    -0.875923093145E+03   -0.90550E-01   -0.32764E-01 13440   0.374E+00    0.451E+00
DAV:  12    -0.875827111377E+03    0.95982E-01   -0.39104E-01 12780   0.435E+00    0.147E+00
DAV:  13    -0.875824693921E+03    0.24175E-02   -0.98515E-02 12450   0.846E-01    0.582E-01
DAV:  14    -0.875824872979E+03   -0.17906E-03   -0.98580E-03 13680   0.855E-01    0.279E-01
DAV:  15    -0.875824949485E+03   -0.76505E-04   -0.30578E-03 12285   0.399E-01    0.207E-01
DAV:  16    -0.875824894625E+03    0.54859E-04   -0.25779E-03 12990   0.305E-01    0.163E-01
DAV:  17    -0.875824719649E+03    0.17498E-03   -0.15239E-03 12090   0.221E-01    0.697E-02
DAV:  18    -0.875824731689E+03   -0.12040E-04   -0.43545E-04 12435   0.980E-02    0.516E-02
DAV:  19    -0.875824683969E+03    0.47720E-04   -0.40642E-05  7650   0.342E-02    0.328E-02
DAV:  20    -0.875824637117E+03    0.46853E-04   -0.18706E-04 11370   0.776E-02    0.397E-02
DAV:  21    -0.875824650393E+03   -0.13276E-04   -0.89011E-05  9615   0.295E-02    0.157E-02
DAV:  22    -0.875824667471E+03   -0.17077E-04   -0.45490E-06  5730   0.214E-02    0.113E-02
DAV:  23    -0.875824678658E+03   -0.11188E-04   -0.66739E-06  5685   0.289E-02
   1 F= -.87582468E+03 E0= -.87582468E+03  d E =-.585465-132  mag=     9.9999
```

Its density was then held while many empty bands were found on other meshes. ε₂ is the sum of the squared dipoles of all the vertical transitions at each energy, broadened by Gaussians of 0.1 eV, since tetrahedra need too much memory in so large a cell. This treats electrons and holes as independent, so it has no excitons, no local fields and no transitions that need a phonon. These are the optical run's main settings.

```
ENCUT = 600
NBANDS = 585
ISMEAR = 0
SIGMA = 0.1
ISPIN = 2
LDAU = True
LDAUL = 2 -1 -1 -1 -1 -1
LDAUU = 1.7 0.0 0.0 0.0 0.0 0.0
METAGGA = R2SCAN
LUSE_VDW = True
BPARAM = 11.95
CPARAM = 0.0093
ICHARG = 11
LOPTICS = True
OMEGAMAX = 120
NEDOS = 12001
CSHIFT = 1e-06
```

#### Convergence

On the 2×1×1 mesh VASP's real part begins with the static tensor:

```
  frequency dependent      REAL DIELECTRIC FUNCTION (independent particle, no local field effects) density-density
     E(ev)        X           Y           Z
    0.000000    3.879822    3.852767    3.857978
```

On the 3×2×2 mesh VASP's real part begins with the static tensor:

```
  frequency dependent      REAL DIELECTRIC FUNCTION (independent particle, no local field effects) density-density
     E(ev)        X           Y           Z
    0.000000    3.794916    3.858101    3.851814
```

| Mesh | Distinct points | Bands | Complete to (eV) | Least direct gap (eV) | ε₁(0) along x | Along y | Along z | Mean |
| --- | --- | --- | --- | --- | --- | --- | --- | --- |
| 2×1×1 | 2 | 600 | 22.74 | 1.950 | 3.879 | 3.853 | 3.858 | 3.863 |
| 3×2×2 | 8 | 600 | 22.55 | 1.950 | 3.795 | 3.858 | 3.851 | 3.834 |

A run is complete up to its top band's lowest level, measured from the valence top. VASP rounds the number of bands up to suit its processors, so two meshes can have unlike numbers. The finer mesh is the one used from here on. As a check, the static limit was also summed directly from the dipoles at the mesh's points, as ε = 1 + (8π e²/V) Σ w r²/ΔE, where r² is the squared dipole as a mean over x, y and z, with e² = 14.400 eV Å, V = 1465.10 Å³ and w each point's weight with its spins. That gives 3.834, against 3.835 from VASP. Up to 20 eV, where both runs are complete, this sum is 3.781 on the coarser mesh and 3.752 on the finer. The table shows how this sum and the oscillator strengths build up with the transitions' energy.

| Up to (eV) | ε₁(0) so far | Electrons' worth of strength |
| --- | --- | --- |
| 2 | 1.003 | 0.01 |
| 3 | 1.133 | 0.87 |
| 4 | 1.250 | 2.33 |
| 5 | 1.683 | 12.04 |
| 6 | 2.004 | 22.17 |
| 7 | 2.242 | 32.98 |
| 8 | 2.538 | 50.73 |
| 9 | 2.785 | 69.67 |
| 10 | 2.962 | 86.54 |
| 12 | 3.249 | 123.28 |
| 14 | 3.456 | 160.59 |
| 16 | 3.638 | 203.42 |
| 18 | 3.711 | 225.66 |
| 20 | 3.752 | 241.22 |
| 22 | 3.783 | 255.67 |
| 24 | 3.807 | 268.79 |
| 26 | 3.818 | 276.51 |
| 28 | 3.823 | 280.26 |
| 30 | 3.826 | 282.87 |
| all | 3.834 | 296.88 |

A complete set of bands would give about the cell's 358 electrons, so 61 are missing, all in transitions above 22.55 eV. One electron's strength at the energy ΔE adds (4π e² ħ²/mV)/ΔE² = 0.94 eV²/ΔE² to the static permittivity. So the permittivity here is too low, by at most 61 × 0.94/22.55² = 0.11, and by less as far as those transitions lie higher.

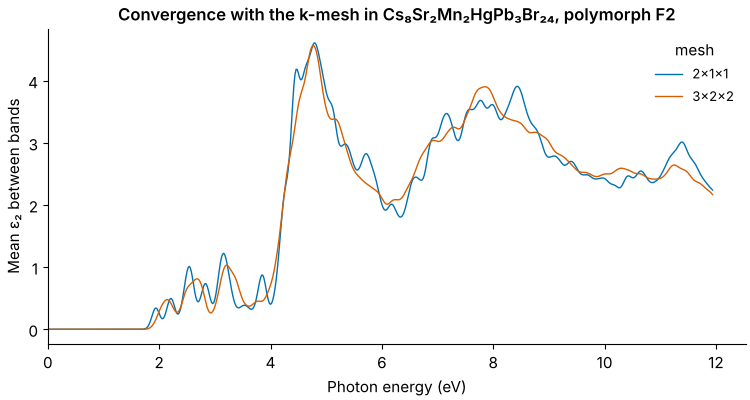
Ordering F2-60 (P1). The mean ε₂ of transitions between bands on each k-mesh, as calculated, with no shift and no further smoothing.

#### The gap

The band edges were sought on the finer mesh and in a further run at the held density, at Γ and at the points where the band edges lay without a U. These are VASP's levels in eV round the gap, where the edges and the least direct gap lie.

```
 spin component 1
 k-point     2 :       0.3333    0.0000    0.5000
  band No.  band energies     occupation
    183       0.3064      1.00000
    184       0.4873      1.00000
    185       2.4992      0.00000
    186       4.0376      0.00000
 spin component 1
 k-point     1 :       0.0000    0.0000    0.0000
  band No.  band energies     occupation
    183       0.0061      1.00000
    184       0.4392      1.00000
    185       2.3887      0.00000
    186       3.9858      0.00000
```

So r²SCAN+rVV10+U has the valence top at (0.333, 0, 0.5), spin 1 and the conduction bottom at Γ, spin 1, and its gap is 2.3887 − 0.4873 = 1.901 eV. The least direct gap is 1.950 eV, at Γ, spin 1.

A semilocal functional tends to make gaps too narrow, so the levels were calculated again in the hybrid HSE06, with no U. A gap needs fewer k-points than a spectrum does. It was run at 500 eV on a 2×1×1 mesh, with the points where the band edges lay without a U added at no weight where the mesh lacks them. r²SCAN+U was run first with the same settings and no rVV10, to give the starting orbitals and a gap to compare with.

```
 spin component 1
 k-point     1 :       0.0000    0.0000    0.0000
  band No.  band energies     occupation
    183       0.0174      1.00000
    184       0.4507      1.00000
    185       2.4092      0.00000
    186       4.0240      0.00000
 k-point     2 :       0.5000    0.0000    0.0000
  band No.  band energies     occupation
    183       0.3529      1.00000
    184       0.4191      1.00000
    185       2.5711      0.00000
    186       4.0966      0.00000
 k-point     3 :       0.3333    0.0000    0.5000
  band No.  band energies     occupation
    183       0.3172      1.00000
    184       0.4990      1.00000
    185       2.5174      0.00000
    186       4.0724      0.00000
 spin component 2
 k-point     1 :       0.0000    0.0000    0.0000
  band No.  band energies     occupation
    173      -0.1207      1.00000
    174      -0.0383      1.00000
    175       2.4189      0.00000
    176       4.1352      0.00000
 k-point     2 :       0.5000    0.0000    0.0000
  band No.  band energies     occupation
    173      -0.0803      1.00000
    174      -0.0659      1.00000
    175       2.5184      0.00000
    176       4.2186      0.00000
 k-point     3 :       0.3333    0.0000    0.5000
  band No.  band energies     occupation
    173      -0.2002      1.00000
    174      -0.0389      1.00000
    175       2.5141      0.00000
    176       4.1228      0.00000
```

Its gap is 2.4092 − 0.4990 = 1.910 eV, and its least direct gap among these few points 1.958 eV. The hybrid then took these settings and cycles.

```
ENCUT = 500
NBANDS = 200
ISPIN = 2
GGA = PE
LHFCALC = True
HFSCREEN = 0.20787
PRECFOCK = Fast
```

```
       N       E                     dE             d eps       ncg     rms          rms(c)
DAV:   1    -0.195093757297E+03   -0.19509E+03   -0.11752E+01  3790   0.242E+01    0.325E+01
DAV:   2    -0.195057395975E+03    0.36361E-01   -0.50018E-01  4600   0.480E+00    0.302E+01
DAV:   3    -0.194987230149E+03    0.70166E-01   -0.10741E-01  4240   0.212E+00    0.238E+01
DAV:   4    -0.194962901166E+03    0.24329E-01   -0.38904E-02  2980   0.127E+00    0.183E+01
DAV:   5    -0.194954731740E+03    0.81694E-02   -0.17367E-02  3000   0.765E-01    0.141E+01
DAV:   6    -0.194952169306E+03    0.25624E-02   -0.82976E-03  2480   0.486E-01    0.110E+01
DAV:   7    -0.194951296941E+03    0.87236E-03   -0.26279E-03  2020   0.336E-01    0.861E+00
DAV:   8    -0.194950997539E+03    0.29940E-03   -0.11281E-03  1640   0.289E-01
   1 F= -.19495100E+03 E0= -.19495100E+03  d E =-.326654E-26  mag=    10.0000
```

These are its levels at every point that was run.

```
 spin component 1
 k-point     1 :       0.0000    0.0000    0.0000
  band No.  band energies     occupation
    183      -0.4708      1.00000
    184       0.1065      1.00000
    185       2.6140      0.00000
    186       4.1362      0.00000
 k-point     2 :       0.5000    0.0000    0.0000
  band No.  band energies     occupation
    183      -0.0102      1.00000
    184       0.0491      1.00000
    185       2.8061      0.00000
    186       4.2346      0.00000
 k-point     3 :       0.3333    0.0000    0.5000
  band No.  band energies     occupation
    183      -0.0443      1.00000
    184       0.1430      1.00000
    185       2.7420      0.00000
    186       4.2063      0.00000
 spin component 2
 k-point     1 :       0.0000    0.0000    0.0000
  band No.  band energies     occupation
    173      -0.4534      1.00000
    174      -0.3683      1.00000
    175       2.6246      0.00000
    176       4.2409      0.00000
 k-point     2 :       0.5000    0.0000    0.0000
  band No.  band energies     occupation
    173      -0.4053      1.00000
    174      -0.3955      1.00000
    175       2.7506      0.00000
    176       4.3572      0.00000
 k-point     3 :       0.3333    0.0000    0.5000
  band No.  band energies     occupation
    173      -0.5401      1.00000
    174      -0.3595      1.00000
    175       2.7418      0.00000
    176       4.2561      0.00000
```

The valence top lies at (0.333, 0, 0.5) in spin 1 and the conduction bottom at Γ in spin 1, so the gap is 2.6140 − 0.1430 = 2.471 eV. Among these points the least direct gap is 2.507 eV, at Γ. At the same settings the hybrid thus changes the gap by +0.561 eV. Those settings, with no rVV10, a lower cutoff and fewer points, take the gap from r²SCAN+rVV10+U's 1.901 to 1.910 eV, which no error bar here covers. Against the gap of the spectrum's own bands, HSE06's lies 2.4710 − 1.9014 = 0.5696 eV higher. Moving all their empty levels up by that puts their least direct gap at 1.950 + 0.570 = 2.52 eV.

These are the gaps within each spin, from the levels of those two runs.

| Spin | r²SCAN+U (eV) | HSE06 (eV) | Change |
| --- | --- | --- | --- |
| 1 | 1.910 | 2.471 | +0.561 |
| 2 | 2.457 | 2.984 | +0.527 |

For an error bar both were run again on a 1×1×1 mesh. First r²SCAN+U, then HSE06:

```
 spin component 1
 k-point     2 :       0.3333    0.0000    0.5000
  band No.  band energies     occupation
    183       0.3345      1.00000
    184       0.5241      1.00000
    185       2.5430      0.00000
    186       4.0760      0.00000
 spin component 1
 k-point     1 :       0.0000    0.0000    0.0000
  band No.  band energies     occupation
    183       0.0487      1.00000
    184       0.4774      1.00000
    185       2.4298      0.00000
    186       4.0286      0.00000
```

```
 spin component 1
 k-point     2 :       0.3333    0.0000    0.5000
  band No.  band energies     occupation
    183      -0.0081      1.00000
    184       0.1840      1.00000
    185       2.7589      0.00000
    186       4.2047      0.00000
 spin component 1
 k-point     1 :       0.0000    0.0000    0.0000
  band No.  band energies     occupation
    183      -0.4663      1.00000
    184       0.1293      1.00000
    185       2.6494      0.00000
    186       4.1515      0.00000
```

Here the gaps are 2.4298 − 0.5241 = 1.906 eV and 2.6494 − 0.1840 = 2.465 eV, so the hybrid's change is +0.560 eV. HSE06's gaps on the two meshes differ by |2.4710 − 2.4654| = 0.0056 eV.

Heavy atoms' orbitals make up part of the band edges, so r²SCAN+U was also run with spinors and spin–orbit coupling, self-consistently on a 2×1×1 mesh with the points where the band edges lay without a U added, and with the spins along z. Without the coupling it gave edges that are already printed above. These are the edges with it, where each level holds one electron.

```
 k-point     3 :       0.3333    0.0000    0.5000
  band No.  band energies     occupation
    355       0.0031      1.00000
    356       0.0170      1.00000
    357       0.3484      1.00000
    358       0.5217      1.00000
    359       2.4034      0.00000
    360       2.5155      0.00000
    361       3.5139      0.00000
    362       3.5225      0.00000
 k-point     1 :       0.0000    0.0000    0.0000
  band No.  band energies     occupation
    355      -0.0455      1.00000
    356       0.0050      1.00000
    357       0.0482      1.00000
    358       0.4786      1.00000
    359       2.3363      0.00000
    360       2.3551      0.00000
    361       3.4502      0.00000
    362       3.5367      0.00000
```

The gap goes from 2.4092 − 0.4990 = 1.910 eV to 2.3363 − 0.5217 = 1.815 eV, a change of -0.096 eV. Added to HSE06's gap, that gives 2.38 eV. The spectrum below leaves the coupling out.

#### Which transitions are allowed

A transition's oscillator strength along an axis is f = ΔE |r|² / (ħ²/2m), with r the dipole between its two states, read from VASP's file WAVEDER. It is added up over degenerate levels, for one spin. ħ²/2m is 3.810 eV Å². Here and below, physical constants are CODATA's. V1 is the highest filled band and C1 the lowest empty one. Here a transition counts as allowed if f reaches 0.05 along some axis, as forbidden if it stays under 0.001, and as weak in between. These are the lowest at the points of the further run, among those from at most the 11 highest filled bands to at most the 7 lowest empty ones, with r²SCAN+rVV10+U's own energies.

At Γ:

| ΔE (eV) | Spin | From | To | r² along x, y, z (Å²) | f along x | f along y | f along z | Kind |
| --- | --- | --- | --- | --- | --- | --- | --- | --- |
| 1.950 | 1 | V1 (Br p 60%, Mn d 20% and Pb s 16%) | C1 (Hg s 37%, Br p 32% and Pb p 15%) | 0.0010, 0.4245, 0.5082 | 0.0005 | 0.2172 | 0.2601 | allowed |
| 2.383 | 1 | V2 (Br p 58% and Mn d 38%) | C1 (Hg s 37%, Br p 32% and Pb p 15%) | 0.0045, 0.0003, 0.0098 | 0.0028 | 0.0002 | 0.0061 | weak |
| 2.450 | 2 | V1 (Br p 72% and Pb s 19%) | C1 (Hg s 37%, Br p 31% and Pb p 15%) | 0.0010, 0.1427, 0.2228 | 0.0006 | 0.0917 | 0.1433 | allowed |
| 2.470 | 1 | V3 (Br p 56% and Mn d 39%) | C1 (Hg s 37%, Br p 32% and Pb p 15%) | 0.4746, 0.0004, 0.0115 | 0.3076 | 0.0003 | 0.0075 | allowed |
| 2.533 | 2 | V2 (Br p 77% and Pb s 21%) | C1 (Hg s 37%, Br p 31% and Pb p 15%) | 0.0005, 0.4325, 0.2243 | 0.0003 | 0.2876 | 0.1491 | allowed |
| 2.540 | 1 | V4 (Br p 63% and Mn d 26%) | C1 (Hg s 37%, Br p 32% and Pb p 15%) | 0.3871, 0.0580, 0.2565 | 0.2581 | 0.0386 | 0.1710 | allowed |
| 2.546 | 1 | V5 (Br p 70%, Pb s 14% and Mn d 12%) | C1 (Hg s 37%, Br p 32% and Pb p 15%) | 0.1176, 0.3479, 0.0362 | 0.0786 | 0.2325 | 0.0242 | allowed |
| 2.744 | 1 | V6 (Br p 87%) | C1 (Hg s 37%, Br p 32% and Pb p 15%) | 0.0001, 0.0137, 0.0114 | 0.0000 | 0.0099 | 0.0082 | weak |
| 2.749 | 2 | V3 (Br p 91%) | C1 (Hg s 37%, Br p 31% and Pb p 15%) | 0.0165, 0.0901, 0.1071 | 0.0119 | 0.0650 | 0.0772 | allowed |
| 2.794 | 2 | V4 (Br p 92%) | C1 (Hg s 37%, Br p 31% and Pb p 15%) | 0.0451, 0.0147, 0.0086 | 0.0331 | 0.0107 | 0.0063 | weak |
| 2.803 | 1 | V7 (Br p 90%) | C1 (Hg s 37%, Br p 32% and Pb p 15%) | 0.1580, 0.0493, 0.0460 | 0.1162 | 0.0363 | 0.0338 | allowed |
| 2.814 | 2 | V5 (Br p 99%) | C1 (Hg s 37%, Br p 31% and Pb p 15%) | 0.0001, 0.0103, 0.0003 | 0.0000 | 0.0076 | 0.0002 | weak |

At (0.333, 0, 0.5):

| ΔE (eV) | Spin | From | To | r² along x, y, z (Å²) | f along x | f along y | f along z | Kind |
| --- | --- | --- | --- | --- | --- | --- | --- | --- |
| 2.012 | 1 | V1 (Br p 59%, Mn d 24% and Pb s 15%) | C1 (Hg s 39%, Br p 35% and Pb p 11%) | 0.1397, 0.7683, 0.1576 | 0.0738 | 0.4057 | 0.0832 | allowed |
| 2.193 | 1 | V2 (Br p 60%, Mn d 21% and Pb s 14%) | C1 (Hg s 39%, Br p 35% and Pb p 11%) | 0.3531, 0.1672, 0.3541 | 0.2032 | 0.0962 | 0.2038 | allowed |
| 2.523 | 1 | V3 (Br p 59% and Mn d 28%) | C1 (Hg s 39%, Br p 35% and Pb p 11%) | 0.0486, 0.0882, 0.0885 | 0.0322 | 0.0584 | 0.0586 | allowed |
| 2.548 | 2 | V1 (Br p 71% and Pb s 19%) | C1 (Hg s 39%, Br p 35% and Pb p 12%) | 0.2576, 0.0338, 0.0504 | 0.1723 | 0.0226 | 0.0337 | allowed |
| 2.660 | 1 | V4 (Br p 60% and Mn d 34%) | C1 (Hg s 39%, Br p 35% and Pb p 11%) | 0.0818, 0.3478, 0.5362 | 0.0571 | 0.2428 | 0.3744 | allowed |
| 2.710 | 2 | V2 (Br p 74% and Pb s 17%) | C1 (Hg s 39%, Br p 35% and Pb p 12%) | 0.3373, 0.0762, 0.0050 | 0.2399 | 0.0542 | 0.0036 | allowed |
| 2.733 | 1 | V5 (Br p 68% and Mn d 17%) | C1 (Hg s 39%, Br p 35% and Pb p 11%) | 0.0108, 0.0487, 0.0180 | 0.0077 | 0.0350 | 0.0129 | weak |
| 2.740 | 2 | V3 (Br p 75% and Pb s 20%) | C1 (Hg s 39%, Br p 35% and Pb p 12%) | 0.0137, 0.2870, 0.1706 | 0.0098 | 0.2064 | 0.1227 | allowed |
| 2.931 | 2 | V4 (Br p 97%) | C1 (Hg s 39%, Br p 35% and Pb p 12%) | 0.0020, 0.0020, 0.0091 | 0.0015 | 0.0015 | 0.0070 | weak |
| 2.944 | 1 | V6 (Br p 97%) | C1 (Hg s 39%, Br p 35% and Pb p 11%) | 0.0096, 0.0092, 0.0242 | 0.0074 | 0.0071 | 0.0187 | weak |
| 2.974 | 2 | V5 (Br p 98%) | C1 (Hg s 39%, Br p 35% and Pb p 12%) | 0.0172, 0.0046, 0.0023 | 0.0134 | 0.0036 | 0.0018 | weak |
| 2.981 | 1 | V7 (Br p 84%) | C1 (Hg s 39%, Br p 35% and Pb p 11%) | 0.0343, 0.0135, 0.0265 | 0.0268 | 0.0106 | 0.0208 | weak |

The lowest transition, at Γ, goes from Br p 60%, Mn d 20% and Pb s 16% to Hg s 37%, Br p 32% and Pb p 15%. It is allowed, with f = 0.260 along z.

#### The spectrum

These are rows of VASP's imaginary part, every 0.1 eV and then every 0.5, on the 3×2×2 mesh, from just under the gap, before any shift.

```
  frequency dependent IMAGINARY DIELECTRIC FUNCTION (independent particle, no local field effects) density-density
     E(ev)      X         Y         Z
    1.700000    0.000004    0.000172    0.000189
    1.800000    0.000649    0.011592    0.010791
    1.900000    0.018532    0.149871    0.101717
    2.000000    0.116253    0.471044    0.275531
    2.100000    0.378382    0.507388    0.466632
    2.200000    0.573015    0.287014    0.489560
    2.300000    0.306633    0.287636    0.255456
    2.400000    0.239281    0.709826    0.221709
    2.500000    0.678451    0.841935    0.407082
    2.600000    0.819180    0.778800    0.678618
    2.700000    0.707414    0.907198    0.821230
    2.800000    0.275563    0.808882    0.649572
    2.900000    0.185933    0.299333    0.346386
    3.000000    0.341009    0.429536    0.319255
    3.100000    0.766937    0.842827    0.609266
    3.200000    1.157870    0.990887    0.932535
    3.300000    0.889695    0.982707    0.967236
    3.400000    0.562679    0.808910    0.898261
    3.500000    0.326653    0.499083    0.610208
    3.600000    0.251775    0.371486    0.488768
    3.700000    0.369343    0.405575    0.466511
    3.800000    0.351863    0.510450    0.496976
    3.900000    0.239680    0.688559    0.572356
    4.000000    0.427450    0.989852    0.710013
    4.100000    0.756932    1.410829    1.166734
    4.200000    1.522450    1.946941    1.955355
    4.300000    2.718290    2.471575    2.469874
    4.400000    3.109348    3.056936    3.024755
    4.500000    3.242192    3.724917    3.849760
    4.600000    3.915653    3.778960    4.052775
    4.700000    4.865447    3.758074    4.652177
    4.800000    4.445749    4.410690    4.790056
    4.900000    3.623065    4.243642    4.355401
    5.000000    3.390977    3.474013    3.756663
    5.100000    3.432284    3.242155    3.477448
    5.200000    3.430523    3.210627    3.444377
    5.300000    3.092946    2.981182    3.207900
    5.400000    2.741365    2.724736    2.909311
    5.500000    2.527043    2.476156    2.681708
    5.600000    2.455707    2.285704    2.598945
    5.700000    2.556501    2.070620    2.431947
    5.800000    2.525925    2.096475    2.260638
    5.900000    2.441629    2.098846    2.153501
    6.000000    2.401659    1.903291    2.019898
    6.100000    2.275459    1.839831    1.923218
    6.200000    2.188657    1.981735    2.085786
    6.300000    2.108055    2.053067    2.088370
    6.400000    2.194730    2.177264    2.139195
    6.500000    2.315824    2.426387    2.308923
    6.600000    2.542525    2.598857    2.498505
    6.700000    2.674027    2.804327    2.832756
    6.800000    2.684855    3.016245    3.059704
    6.900000    2.904494    3.151224    3.026064
    7.000000    3.033741    3.063325    2.975160
    7.100000    3.045643    3.103965    3.069169
    7.200000    3.122549    3.242431    3.219952
    7.300000    3.272036    3.313336    3.164326
    7.400000    3.167501    3.391647    3.133241
    7.500000    3.457502    3.391139    3.319144
    7.600000    3.825146    3.456931    3.553602
    7.700000    3.928333    3.743153    3.834116
    7.800000    3.850697    3.956289    3.867468
    7.900000    3.888704    3.928120    3.823348
    8.000000    3.859330    3.689044    3.657793
    8.100000    3.664986    3.424199    3.533214
    8.200000    3.541427    3.315475    3.429586
    8.300000    3.506387    3.296722    3.325727
    8.400000    3.423722    3.348253    3.306981
    8.500000    3.297611    3.265902    3.365158
    8.600000    3.173435    3.096200    3.323693
    8.700000    3.210459    3.072810    3.223402
    8.800000    3.295237    3.091152    3.113162
    8.900000    3.220654    3.047518    3.033346
    9.000000    3.147876    2.922615    2.959246
    9.100000    2.915454    2.835866    2.872196
    9.200000    2.763721    2.852728    2.804822
    9.300000    2.602516    2.847409    2.790396
    9.400000    2.443846    2.803463    2.711959
    9.500000    2.395577    2.741846    2.554785
    9.600000    2.385497    2.676776    2.527656
    9.700000    2.378146    2.650697    2.503257
    9.800000    2.325478    2.619203    2.467524
    9.900000    2.313618    2.644516    2.438394
   10.000000    2.342183    2.718140    2.439748
   10.100000    2.380789    2.681066    2.443214
   10.200000    2.446051    2.702025    2.509809
   10.300000    2.519748    2.665103    2.591184
   10.400000    2.468524    2.652880    2.592909
   10.500000    2.386979    2.650880    2.556364
   10.600000    2.444156    2.583120    2.492424
   10.700000    2.489916    2.444595    2.503673
   10.800000    2.426355    2.341907    2.519761
   10.900000    2.389639    2.365932    2.483384
   11.000000    2.435802    2.401285    2.443873
   11.100000    2.464727    2.522879    2.515846
   11.200000    2.542192    2.631896    2.686118
   11.300000    2.577059    2.663906    2.664840
   11.400000    2.526266    2.642752    2.577565
   11.500000    2.419383    2.600530    2.515639
   11.600000    2.358973    2.441763    2.413891
   11.700000    2.397047    2.326183    2.345060
   11.800000    2.345233    2.229600    2.255319
   11.900000    2.254353    2.164835    2.200965
   12.000000    2.075897    2.129203    2.104087
   12.500000    2.027459    1.858203    1.860288
   13.000000    2.261737    1.988520    2.220743
   13.500000    2.207081    2.152575    2.153909
   14.000000    2.530591    2.498474    2.411459
   14.500000    2.271765    2.374943    2.269688
   15.000000    2.214497    2.269404    2.272229
   15.500000    1.880524    2.031126    2.026876
   16.000000    1.203064    1.256686    1.237537
   16.500000    1.064020    1.014278    1.108902
   17.000000    1.013750    0.956271    0.992278
   17.500000    0.860827    0.836560    0.831536
   18.000000    0.777670    0.808707    0.778824
   18.500000    0.663791    0.674358    0.656542
   19.000000    0.563803    0.575608    0.570969
   19.500000    0.546809    0.534835    0.532797
   20.000000    0.517293    0.493492    0.494953
   20.500000    0.593996    0.583744    0.579061
   21.000000    0.565889    0.548091    0.550391
   21.500000    0.365315    0.370062    0.375179
   22.000000    0.567049    0.600400    0.616899
   22.500000    0.516995    0.525460    0.519703
```

Every transition under 30 eV was moved up by the 0.570 eV that brings the gap to HSE06's, with its dipole kept, and ε₁ was found again. That takes the mean static permittivity from 3.83 to 3.61, with principal values from 3.57 to 3.67.

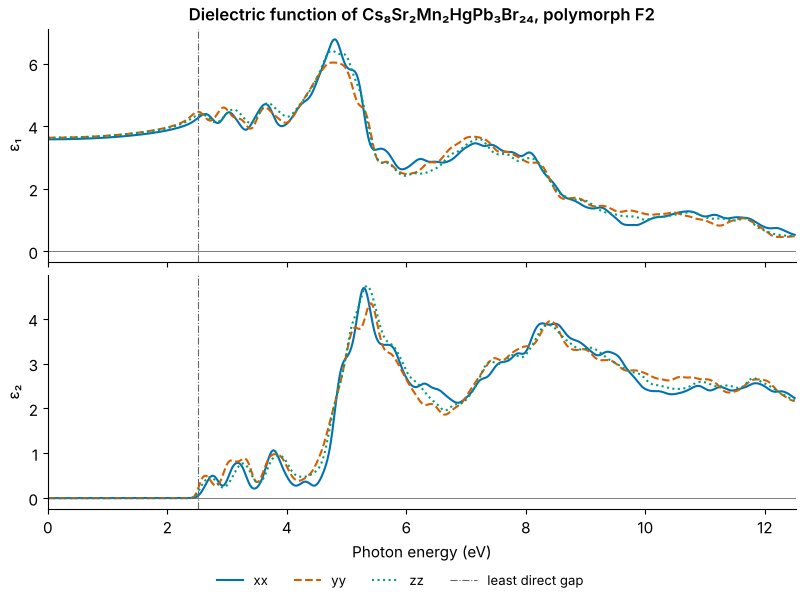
Ordering F2-60 (P1). The real (top) and imaginary (bottom) diagonal parts of the dielectric tensor from independent transitions in r²SCAN+rVV10+U, moved up by 0.57 eV to HSE06's gap, smoothed by 0.05 eV.

The table gives the tensor that results, in the axes above, each value as a mean over 0.02 eV. The complex index is n + ik = √ε, the absorption coefficient is α = 4πk/λ, and the reflectance face on is |(√ε − 1)/(√ε + 1)|². In the table n, k and α are those of the mean of the tensor's diagonal, and R is the mean over its three principal polarisations.

| Energy (eV) | ε₁ xx | ε₁ yy | ε₁ zz | ε₁ xy | ε₁ xz | ε₁ yz | ε₂ xx | ε₂ yy | ε₂ zz | ε₂ xy | ε₂ xz | ε₂ yz | n | k | α (1/µm) | R (%) |
| --- | --- | --- | --- | --- | --- | --- | --- | --- | --- | --- | --- | --- | --- | --- | --- | --- |
| 0.0 | 3.58 | 3.63 | 3.63 | 0.00 | 0.01 | -0.04 | 0.00 | 0.00 | 0.00 | 0.00 | 0.00 | 0.00 | 1.901 | 0.000 | 0.00 | 9.6 |
| 0.5 | 3.59 | 3.65 | 3.64 | 0.00 | 0.01 | -0.04 | 0.00 | 0.00 | 0.00 | 0.00 | 0.00 | 0.00 | 1.905 | 0.000 | 0.00 | 9.7 |
| 1.0 | 3.64 | 3.70 | 3.69 | 0.00 | 0.01 | -0.04 | 0.00 | 0.00 | 0.00 | 0.00 | 0.00 | 0.00 | 1.917 | 0.000 | 0.00 | 9.9 |
| 1.5 | 3.72 | 3.79 | 3.78 | 0.00 | 0.01 | -0.05 | 0.00 | 0.00 | 0.00 | 0.00 | 0.00 | 0.00 | 1.940 | 0.000 | 0.00 | 10.2 |
| 1.6 | 3.74 | 3.82 | 3.80 | 0.00 | 0.02 | -0.05 | 0.00 | 0.00 | 0.00 | 0.00 | 0.00 | 0.00 | 1.946 | 0.000 | 0.00 | 10.3 |
| 1.7 | 3.77 | 3.84 | 3.83 | 0.00 | 0.02 | -0.05 | 0.00 | 0.00 | 0.00 | 0.00 | 0.00 | 0.00 | 1.953 | 0.000 | 0.00 | 10.4 |
| 1.8 | 3.80 | 3.88 | 3.86 | 0.00 | 0.02 | -0.05 | 0.00 | 0.00 | 0.00 | 0.00 | 0.00 | 0.00 | 1.961 | 0.000 | 0.00 | 10.5 |
| 1.9 | 3.83 | 3.92 | 3.90 | 0.00 | 0.02 | -0.06 | 0.00 | 0.00 | 0.00 | 0.00 | 0.00 | 0.00 | 1.970 | 0.000 | 0.00 | 10.7 |
| 2.0 | 3.87 | 3.96 | 3.94 | 0.01 | 0.02 | -0.06 | 0.00 | 0.00 | 0.00 | 0.00 | 0.00 | 0.00 | 1.980 | 0.000 | 0.00 | 10.8 |
| 2.1 | 3.91 | 4.01 | 3.98 | 0.01 | 0.02 | -0.07 | 0.00 | 0.00 | 0.00 | 0.00 | 0.00 | 0.00 | 1.992 | 0.000 | 0.00 | 11.0 |
| 2.2 | 3.96 | 4.08 | 4.04 | 0.01 | 0.02 | -0.07 | 0.00 | 0.00 | 0.00 | 0.00 | 0.00 | 0.00 | 2.006 | 0.000 | 0.00 | 11.2 |
| 2.3 | 4.02 | 4.17 | 4.12 | 0.01 | 0.02 | -0.08 | 0.00 | 0.00 | 0.00 | 0.00 | 0.00 | 0.00 | 2.025 | 0.000 | 0.00 | 11.5 |
| 2.4 | 4.10 | 4.32 | 4.24 | 0.01 | 0.02 | -0.09 | 0.00 | 0.00 | 0.00 | 0.00 | 0.00 | 0.00 | 2.055 | 0.000 | 0.00 | 11.9 |
| 2.5 | 4.24 | 4.50 | 4.36 | 0.01 | 0.01 | -0.20 | 0.00 | 0.00 | 0.00 | 0.00 | 0.00 | 0.00 | 2.089 | 0.000 | 0.00 | 12.4 |
| 2.6 | 4.39 | 4.38 | 4.38 | 0.00 | 0.01 | -0.15 | 0.18 | 0.53 | 0.34 | 0.01 | -0.01 | -0.17 | 2.096 | 0.084 | 2.21 | 12.6 |
| 2.7 | 4.37 | 4.13 | 4.27 | 0.00 | 0.01 | 0.00 | 0.47 | 0.45 | 0.50 | 0.00 | -0.02 | -0.09 | 2.066 | 0.115 | 3.14 | 12.2 |
| 2.8 | 4.10 | 4.26 | 4.08 | 0.01 | 0.03 | -0.10 | 0.52 | 0.23 | 0.41 | 0.00 | -0.02 | 0.02 | 2.038 | 0.094 | 2.68 | 11.8 |
| 2.9 | 4.12 | 4.61 | 4.19 | 0.03 | 0.03 | -0.16 | 0.24 | 0.37 | 0.22 | 0.00 | -0.01 | -0.07 | 2.077 | 0.066 | 1.95 | 12.3 |
| 3.0 | 4.49 | 4.56 | 4.43 | 0.04 | 0.06 | -0.15 | 0.37 | 0.82 | 0.26 | 0.06 | -0.02 | -0.08 | 2.123 | 0.114 | 3.47 | 13.1 |
| 3.1 | 4.37 | 4.26 | 4.56 | -0.04 | 0.08 | -0.26 | 0.76 | 0.84 | 0.49 | 0.08 | 0.05 | -0.18 | 2.103 | 0.166 | 5.20 | 12.9 |
| 3.2 | 4.10 | 4.25 | 4.46 | -0.10 | -0.02 | -0.07 | 0.81 | 0.80 | 0.74 | 0.02 | 0.08 | -0.41 | 2.075 | 0.189 | 6.14 | 12.6 |
| 3.3 | 3.82 | 4.13 | 4.21 | -0.06 | -0.06 | 0.15 | 0.58 | 0.94 | 0.80 | -0.09 | -0.04 | -0.25 | 2.022 | 0.191 | 6.39 | 11.8 |
| 3.4 | 4.03 | 3.82 | 4.06 | 0.05 | 0.04 | 0.15 | 0.21 | 0.63 | 0.54 | -0.08 | -0.08 | -0.09 | 1.996 | 0.115 | 3.98 | 11.2 |
| 3.5 | 4.39 | 4.23 | 4.29 | 0.07 | 0.07 | 0.02 | 0.21 | 0.28 | 0.31 | -0.01 | -0.02 | 0.01 | 2.076 | 0.064 | 2.26 | 12.3 |
| 3.6 | 4.70 | 4.62 | 4.64 | 0.03 | 0.07 | -0.09 | 0.45 | 0.55 | 0.38 | 0.01 | -0.02 | -0.07 | 2.160 | 0.107 | 3.89 | 13.6 |
| 3.7 | 4.70 | 4.55 | 4.78 | 0.07 | 0.14 | -0.08 | 0.94 | 0.93 | 0.74 | -0.02 | 0.02 | -0.18 | 2.172 | 0.201 | 7.54 | 14.0 |
| 3.8 | 4.19 | 4.33 | 4.58 | 0.08 | 0.08 | 0.01 | 1.13 | 0.99 | 0.96 | 0.07 | 0.13 | -0.24 | 2.104 | 0.243 | 9.37 | 13.2 |
| 3.9 | 3.97 | 4.18 | 4.42 | -0.02 | 0.00 | 0.10 | 0.76 | 0.96 | 0.96 | 0.09 | 0.12 | -0.25 | 2.058 | 0.217 | 8.57 | 12.4 |
| 4.0 | 4.06 | 4.07 | 4.26 | -0.03 | -0.04 | 0.22 | 0.48 | 0.71 | 0.81 | 0.02 | 0.06 | -0.15 | 2.039 | 0.163 | 6.61 | 12.0 |
| 4.1 | 4.31 | 4.28 | 4.40 | 0.01 | -0.01 | 0.17 | 0.28 | 0.44 | 0.55 | 0.02 | 0.04 | 0.02 | 2.083 | 0.102 | 4.24 | 12.4 |
| 4.2 | 4.62 | 4.60 | 4.64 | 0.01 | -0.02 | 0.02 | 0.28 | 0.37 | 0.48 | 0.04 | 0.04 | 0.05 | 2.152 | 0.087 | 3.70 | 13.4 |
| 4.3 | 4.80 | 4.91 | 4.89 | 0.01 | -0.03 | -0.09 | 0.40 | 0.44 | 0.47 | 0.06 | 0.06 | 0.01 | 2.208 | 0.099 | 4.32 | 14.3 |
| 4.4 | 4.94 | 5.20 | 5.17 | -0.02 | -0.08 | -0.18 | 0.30 | 0.54 | 0.51 | 0.04 | 0.03 | -0.13 | 2.261 | 0.099 | 4.43 | 15.0 |
| 4.5 | 5.40 | 5.55 | 5.50 | 0.00 | -0.08 | -0.16 | 0.27 | 0.78 | 0.61 | 0.03 | -0.01 | -0.34 | 2.345 | 0.118 | 5.36 | 16.3 |
| 4.6 | 5.90 | 5.81 | 5.97 | -0.03 | -0.11 | 0.06 | 0.53 | 1.09 | 0.80 | 0.07 | -0.05 | -0.51 | 2.433 | 0.166 | 7.73 | 17.7 |
| 4.7 | 6.42 | 6.04 | 6.41 | -0.07 | -0.05 | 0.35 | 0.90 | 1.61 | 1.41 | -0.05 | -0.22 | -0.50 | 2.521 | 0.259 | 12.34 | 19.2 |
| 4.8 | 6.91 | 6.03 | 6.40 | 0.21 | 0.25 | 0.53 | 1.88 | 2.10 | 2.16 | -0.02 | -0.18 | -0.30 | 2.570 | 0.398 | 19.36 | 20.4 |
| 4.9 | 6.40 | 6.00 | 6.26 | 0.09 | 0.24 | 0.65 | 2.96 | 2.60 | 2.55 | 0.41 | 0.15 | -0.06 | 2.550 | 0.530 | 26.33 | 20.8 |
| 5.0 | 5.83 | 5.87 | 6.33 | -0.43 | -0.04 | 0.54 | 3.12 | 3.22 | 3.27 | 0.33 | 0.22 | 0.25 | 2.532 | 0.633 | 32.08 | 21.4 |
| 5.1 | 5.80 | 5.25 | 5.68 | -0.47 | -0.19 | 0.31 | 3.38 | 3.85 | 3.98 | -0.20 | -0.01 | 0.29 | 2.479 | 0.753 | 38.95 | 21.7 |
| 5.2 | 5.62 | 4.62 | 5.27 | -0.11 | 0.01 | 0.25 | 4.28 | 3.73 | 4.21 | -0.34 | -0.20 | 0.36 | 2.424 | 0.840 | 44.29 | 21.9 |
| 5.3 | 4.28 | 4.62 | 4.58 | 0.09 | 0.17 | -0.06 | 4.86 | 3.93 | 4.77 | -0.22 | -0.04 | 0.32 | 2.331 | 0.970 | 52.11 | 22.6 |
| 5.4 | 3.27 | 3.85 | 3.59 | 0.12 | 0.09 | -0.02 | 4.15 | 4.49 | 4.69 | -0.03 | 0.01 | 0.01 | 2.153 | 1.032 | 56.47 | 21.7 |
| 5.5 | 3.24 | 2.88 | 2.95 | 0.01 | 0.13 | 0.17 | 3.50 | 4.00 | 4.16 | -0.02 | 0.01 | 0.03 | 1.994 | 0.975 | 54.37 | 19.6 |
| 5.6 | 3.30 | 2.82 | 2.81 | 0.06 | 0.15 | 0.23 | 3.41 | 3.34 | 3.64 | -0.02 | 0.09 | 0.17 | 1.942 | 0.892 | 50.61 | 17.8 |
| 5.7 | 3.16 | 2.89 | 2.85 | 0.00 | 0.09 | 0.11 | 3.43 | 3.25 | 3.46 | 0.04 | 0.16 | 0.29 | 1.932 | 0.875 | 50.57 | 17.4 |
| 5.8 | 2.82 | 2.66 | 2.64 | -0.02 | 0.01 | -0.02 | 3.36 | 3.16 | 3.39 | -0.01 | 0.18 | 0.25 | 1.868 | 0.884 | 51.96 | 17.0 |
| 5.9 | 2.60 | 2.51 | 2.46 | 0.00 | -0.08 | -0.08 | 2.98 | 2.90 | 3.14 | 0.01 | 0.14 | 0.16 | 1.795 | 0.837 | 50.08 | 15.7 |
| 6.0 | 2.65 | 2.46 | 2.40 | -0.03 | -0.10 | -0.03 | 2.67 | 2.65 | 2.82 | 0.03 | 0.06 | 0.05 | 1.760 | 0.770 | 46.84 | 14.3 |
| 6.1 | 2.79 | 2.50 | 2.50 | -0.09 | -0.08 | 0.08 | 2.48 | 2.42 | 2.65 | 0.02 | 0.01 | 0.09 | 1.763 | 0.714 | 44.14 | 13.4 |
| 6.2 | 2.96 | 2.54 | 2.49 | -0.10 | -0.07 | 0.05 | 2.48 | 2.22 | 2.56 | -0.06 | -0.01 | 0.21 | 1.770 | 0.683 | 42.91 | 13.0 |
| 6.3 | 2.93 | 2.75 | 2.48 | -0.04 | -0.01 | -0.10 | 2.59 | 2.05 | 2.38 | -0.12 | -0.07 | 0.19 | 1.776 | 0.659 | 42.05 | 12.8 |
| 6.4 | 2.84 | 2.87 | 2.57 | 0.01 | 0.04 | -0.06 | 2.48 | 2.12 | 2.23 | -0.09 | -0.01 | 0.02 | 1.780 | 0.639 | 41.45 | 12.5 |
| 6.5 | 2.88 | 2.82 | 2.65 | 0.03 | 0.01 | 0.11 | 2.44 | 2.05 | 2.12 | -0.10 | -0.02 | 0.10 | 1.780 | 0.619 | 40.76 | 12.2 |
| 6.6 | 2.82 | 2.97 | 2.78 | 0.09 | 0.08 | 0.05 | 2.37 | 1.86 | 1.97 | -0.05 | -0.02 | 0.26 | 1.786 | 0.578 | 38.66 | 11.8 |
| 6.7 | 2.87 | 3.24 | 3.07 | 0.06 | 0.09 | -0.10 | 2.24 | 1.87 | 1.96 | 0.02 | 0.06 | 0.33 | 1.835 | 0.552 | 37.51 | 12.1 |
| 6.8 | 2.97 | 3.38 | 3.14 | 0.03 | 0.04 | -0.31 | 2.14 | 2.01 | 2.10 | 0.01 | 0.10 | 0.24 | 1.864 | 0.559 | 38.55 | 12.6 |
| 6.9 | 3.18 | 3.48 | 3.23 | 0.03 | -0.01 | -0.35 | 2.12 | 2.07 | 2.09 | 0.01 | 0.10 | 0.00 | 1.898 | 0.552 | 38.59 | 12.8 |
| 7.0 | 3.32 | 3.65 | 3.41 | 0.01 | -0.01 | -0.20 | 2.24 | 2.26 | 2.18 | 0.04 | 0.06 | -0.15 | 1.946 | 0.572 | 40.56 | 13.6 |
| 7.1 | 3.44 | 3.66 | 3.52 | -0.04 | -0.01 | -0.02 | 2.36 | 2.47 | 2.36 | 0.03 | 0.10 | -0.10 | 1.977 | 0.606 | 43.63 | 14.3 |
| 7.2 | 3.46 | 3.66 | 3.62 | -0.03 | -0.09 | -0.02 | 2.61 | 2.67 | 2.59 | -0.03 | 0.08 | 0.04 | 2.002 | 0.655 | 47.80 | 15.2 |
| 7.3 | 3.34 | 3.60 | 3.53 | 0.01 | -0.06 | -0.13 | 2.67 | 2.86 | 2.93 | -0.02 | 0.00 | 0.02 | 1.997 | 0.706 | 52.27 | 15.8 |
| 7.4 | 3.42 | 3.47 | 3.26 | 0.00 | -0.05 | -0.07 | 2.74 | 3.08 | 3.07 | 0.01 | 0.01 | -0.08 | 1.985 | 0.746 | 55.98 | 16.1 |
| 7.5 | 3.37 | 3.21 | 3.10 | -0.03 | -0.02 | -0.03 | 2.97 | 3.14 | 3.01 | -0.02 | -0.05 | -0.01 | 1.957 | 0.777 | 59.05 | 16.3 |
| 7.6 | 3.21 | 3.16 | 3.11 | 0.00 | 0.05 | -0.07 | 3.04 | 3.05 | 2.98 | -0.05 | 0.01 | -0.04 | 1.941 | 0.779 | 60.02 | 16.1 |
| 7.7 | 3.17 | 3.19 | 3.12 | 0.04 | 0.01 | 0.02 | 3.05 | 3.15 | 3.12 | -0.03 | 0.08 | -0.08 | 1.948 | 0.797 | 62.23 | 16.5 |
| 7.8 | 3.18 | 3.09 | 2.94 | 0.04 | -0.06 | 0.06 | 3.18 | 3.27 | 3.22 | 0.03 | 0.05 | 0.03 | 1.940 | 0.832 | 65.75 | 16.9 |
| 7.9 | 3.01 | 2.99 | 2.86 | -0.05 | -0.03 | -0.03 | 3.25 | 3.35 | 3.13 | 0.02 | 0.01 | 0.05 | 1.915 | 0.846 | 67.77 | 16.9 |
| 8.0 | 3.13 | 2.86 | 2.98 | -0.01 | -0.04 | -0.02 | 3.20 | 3.39 | 3.18 | -0.07 | 0.01 | 0.02 | 1.925 | 0.846 | 68.63 | 17.0 |
| 8.1 | 3.17 | 2.82 | 2.97 | 0.07 | 0.00 | -0.03 | 3.59 | 3.39 | 3.39 | -0.01 | -0.02 | 0.05 | 1.944 | 0.889 | 72.98 | 17.8 |
| 8.2 | 2.86 | 2.86 | 2.89 | 0.02 | 0.02 | -0.05 | 3.88 | 3.53 | 3.65 | 0.05 | 0.02 | 0.06 | 1.942 | 0.949 | 78.87 | 18.7 |
| 8.3 | 2.50 | 2.70 | 2.58 | -0.04 | 0.01 | -0.11 | 3.90 | 3.83 | 3.85 | 0.06 | 0.05 | 0.04 | 1.903 | 1.014 | 85.31 | 19.5 |
| 8.4 | 2.32 | 2.32 | 2.27 | -0.10 | -0.05 | -0.08 | 3.86 | 3.98 | 3.87 | -0.03 | 0.06 | -0.07 | 1.848 | 1.055 | 89.86 | 19.9 |
| 8.5 | 2.10 | 1.90 | 1.97 | -0.01 | -0.07 | 0.06 | 3.91 | 3.89 | 3.78 | -0.10 | 0.00 | -0.05 | 1.780 | 1.085 | 93.45 | 20.1 |
| 8.6 | 1.80 | 1.67 | 1.81 | 0.02 | -0.03 | 0.07 | 3.80 | 3.59 | 3.62 | -0.03 | -0.04 | 0.11 | 1.707 | 1.075 | 93.67 | 19.5 |
| 8.7 | 1.68 | 1.68 | 1.72 | 0.01 | 0.03 | -0.06 | 3.61 | 3.37 | 3.50 | -0.07 | -0.02 | 0.17 | 1.670 | 1.046 | 92.20 | 18.7 |
| 8.8 | 1.64 | 1.72 | 1.65 | 0.10 | 0.00 | -0.17 | 3.53 | 3.30 | 3.39 | -0.04 | 0.02 | 0.10 | 1.653 | 1.031 | 91.93 | 18.4 |
| 8.9 | 1.53 | 1.70 | 1.64 | 0.06 | 0.02 | -0.15 | 3.49 | 3.31 | 3.31 | 0.06 | 0.00 | 0.01 | 1.638 | 1.029 | 92.80 | 18.3 |
| 9.0 | 1.42 | 1.58 | 1.64 | -0.02 | 0.02 | -0.12 | 3.38 | 3.34 | 3.32 | 0.05 | 0.04 | -0.01 | 1.617 | 1.034 | 94.33 | 18.3 |
| 9.1 | 1.36 | 1.44 | 1.51 | -0.03 | 0.00 | -0.08 | 3.26 | 3.21 | 3.37 | 0.00 | 0.03 | 0.00 | 1.585 | 1.036 | 95.53 | 18.3 |
| 9.2 | 1.39 | 1.45 | 1.36 | -0.01 | 0.04 | -0.10 | 3.16 | 3.08 | 3.29 | -0.03 | 0.05 | 0.05 | 1.561 | 1.018 | 94.95 | 17.8 |
| 9.3 | 1.41 | 1.47 | 1.26 | 0.01 | -0.03 | -0.15 | 3.24 | 3.08 | 3.19 | -0.03 | 0.10 | 0.05 | 1.555 | 1.019 | 96.05 | 17.8 |
| 9.4 | 1.23 | 1.40 | 1.22 | 0.04 | -0.07 | -0.20 | 3.27 | 3.08 | 3.08 | -0.03 | 0.05 | 0.02 | 1.529 | 1.028 | 97.97 | 18.0 |
| 9.5 | 1.09 | 1.29 | 1.19 | 0.04 | -0.05 | -0.22 | 3.22 | 3.02 | 3.01 | 0.02 | 0.03 | -0.06 | 1.499 | 1.029 | 99.08 | 18.0 |
| 9.6 | 0.88 | 1.25 | 1.13 | -0.02 | -0.07 | -0.16 | 3.09 | 2.88 | 2.94 | 0.03 | 0.00 | -0.10 | 1.458 | 1.018 | 99.09 | 17.7 |
| 9.7 | 0.84 | 1.31 | 1.12 | -0.02 | -0.02 | -0.18 | 2.85 | 2.84 | 2.85 | -0.03 | -0.03 | -0.07 | 1.439 | 0.988 | 97.17 | 17.0 |
| 9.8 | 0.84 | 1.30 | 1.12 | 0.03 | 0.00 | -0.20 | 2.72 | 2.86 | 2.80 | -0.05 | 0.02 | -0.12 | 1.429 | 0.977 | 97.08 | 16.7 |
| 9.9 | 0.85 | 1.24 | 1.07 | 0.06 | -0.04 | -0.20 | 2.54 | 2.84 | 2.78 | 0.01 | 0.01 | -0.15 | 1.409 | 0.965 | 96.87 | 16.4 |
| 10.0 | 0.96 | 1.20 | 0.99 | 0.01 | 0.01 | -0.20 | 2.42 | 2.79 | 2.66 | 0.03 | -0.01 | -0.22 | 1.392 | 0.943 | 95.55 | 15.8 |
| 10.1 | 1.05 | 1.17 | 1.06 | 0.00 | 0.02 | -0.12 | 2.38 | 2.72 | 2.53 | 0.01 | 0.04 | -0.27 | 1.389 | 0.916 | 93.74 | 15.1 |
| 10.2 | 1.11 | 1.19 | 1.11 | -0.01 | -0.02 | -0.08 | 2.39 | 2.66 | 2.52 | 0.00 | 0.06 | -0.27 | 1.397 | 0.904 | 93.47 | 14.8 |
| 10.3 | 1.10 | 1.20 | 1.11 | 0.01 | -0.03 | -0.05 | 2.37 | 2.65 | 2.49 | -0.03 | 0.05 | -0.31 | 1.394 | 0.897 | 93.66 | 14.6 |
| 10.4 | 1.15 | 1.22 | 1.14 | 0.06 | -0.04 | 0.05 | 2.31 | 2.61 | 2.46 | -0.02 | 0.06 | -0.30 | 1.396 | 0.881 | 92.92 | 14.3 |
| 10.5 | 1.22 | 1.26 | 1.18 | 0.06 | -0.10 | 0.08 | 2.32 | 2.68 | 2.43 | 0.04 | 0.06 | -0.24 | 1.410 | 0.878 | 93.42 | 14.2 |
| 10.6 | 1.26 | 1.17 | 1.21 | -0.01 | -0.10 | 0.08 | 2.35 | 2.71 | 2.44 | 0.07 | -0.03 | -0.25 | 1.413 | 0.885 | 95.10 | 14.4 |
| 10.7 | 1.29 | 1.14 | 1.25 | -0.05 | -0.02 | 0.14 | 2.40 | 2.68 | 2.46 | 0.02 | -0.04 | -0.25 | 1.418 | 0.886 | 96.09 | 14.5 |
| 10.8 | 1.27 | 1.08 | 1.26 | -0.03 | -0.01 | 0.19 | 2.47 | 2.70 | 2.54 | -0.02 | 0.03 | -0.20 | 1.422 | 0.904 | 99.00 | 15.0 |
| 10.9 | 1.17 | 1.02 | 1.18 | 0.00 | -0.09 | 0.20 | 2.52 | 2.65 | 2.60 | -0.02 | 0.04 | -0.14 | 1.405 | 0.921 | 101.79 | 15.3 |
| 11.0 | 1.10 | 1.01 | 1.09 | 0.01 | -0.10 | 0.20 | 2.44 | 2.66 | 2.59 | -0.02 | -0.05 | -0.09 | 1.386 | 0.924 | 103.02 | 15.4 |
| 11.1 | 1.16 | 0.91 | 1.04 | 0.04 | -0.03 | 0.18 | 2.39 | 2.64 | 2.53 | -0.01 | -0.07 | -0.06 | 1.371 | 0.918 | 103.28 | 15.2 |
| 11.2 | 1.17 | 0.83 | 1.06 | 0.03 | -0.01 | 0.18 | 2.47 | 2.55 | 2.49 | 0.03 | -0.05 | -0.04 | 1.364 | 0.918 | 104.18 | 15.3 |
| 11.3 | 1.07 | 0.83 | 1.06 | 0.00 | 0.02 | 0.16 | 2.48 | 2.39 | 2.51 | 0.05 | -0.02 | 0.00 | 1.348 | 0.912 | 104.48 | 15.1 |
| 11.4 | 1.05 | 0.95 | 1.01 | -0.03 | 0.00 | 0.11 | 2.40 | 2.35 | 2.52 | 0.03 | 0.02 | 0.02 | 1.347 | 0.900 | 103.94 | 14.7 |
| 11.5 | 1.10 | 1.01 | 0.98 | -0.05 | -0.03 | 0.07 | 2.40 | 2.38 | 2.47 | 0.00 | 0.03 | 0.00 | 1.352 | 0.894 | 104.17 | 14.6 |
| 11.6 | 1.09 | 1.07 | 1.03 | -0.03 | -0.05 | 0.06 | 2.45 | 2.43 | 2.45 | -0.04 | 0.01 | -0.04 | 1.365 | 0.895 | 105.23 | 14.6 |
| 11.7 | 1.08 | 1.05 | 1.08 | 0.01 | -0.07 | 0.07 | 2.48 | 2.56 | 2.57 | -0.03 | -0.01 | -0.06 | 1.382 | 0.918 | 108.87 | 15.2 |
| 11.8 | 1.00 | 0.93 | 0.90 | 0.01 | -0.06 | 0.10 | 2.57 | 2.65 | 2.71 | -0.02 | -0.04 | -0.08 | 1.369 | 0.964 | 115.29 | 16.3 |
| 11.9 | 0.87 | 0.80 | 0.73 | 0.01 | -0.03 | 0.12 | 2.56 | 2.65 | 2.62 | -0.01 | -0.06 | -0.07 | 1.328 | 0.983 | 118.50 | 16.8 |
| 12.0 | 0.77 | 0.69 | 0.67 | 0.00 | 0.00 | 0.14 | 2.50 | 2.64 | 2.56 | -0.02 | -0.06 | -0.07 | 1.298 | 0.988 | 120.17 | 17.0 |
| 12.1 | 0.73 | 0.52 | 0.58 | -0.01 | 0.01 | 0.19 | 2.39 | 2.57 | 2.49 | -0.01 | -0.03 | -0.05 | 1.258 | 0.986 | 120.98 | 17.2 |
| 12.2 | 0.77 | 0.46 | 0.54 | -0.02 | 0.01 | 0.20 | 2.37 | 2.39 | 2.39 | -0.07 | -0.02 | 0.02 | 1.234 | 0.966 | 119.49 | 16.8 |
| 12.3 | 0.69 | 0.47 | 0.51 | 0.08 | 0.02 | 0.14 | 2.39 | 2.30 | 2.32 | -0.07 | 0.00 | 0.08 | 1.216 | 0.961 | 119.81 | 16.7 |
| 12.4 | 0.60 | 0.47 | 0.50 | 0.08 | 0.00 | 0.09 | 2.33 | 2.21 | 2.24 | 0.01 | 0.03 | 0.03 | 1.192 | 0.948 | 119.10 | 16.4 |
| 12.5 | 0.52 | 0.49 | 0.48 | 0.05 | -0.04 | 0.13 | 2.20 | 2.15 | 2.18 | 0.02 | 0.03 | 0.03 | 1.168 | 0.932 | 118.09 | 16.2 |
| 13.0 | 0.79 | 0.67 | 0.71 | 0.03 | -0.01 | 0.20 | 2.05 | 1.85 | 1.88 | 0.04 | -0.05 | 0.10 | 1.179 | 0.816 | 107.49 | 13.0 |
| 13.5 | 1.08 | 0.94 | 1.03 | 0.02 | -0.06 | 0.11 | 2.11 | 1.91 | 2.13 | 0.04 | -0.02 | 0.27 | 1.286 | 0.797 | 109.09 | 12.2 |
| 14.0 | 0.74 | 0.86 | 0.77 | 0.00 | -0.09 | -0.07 | 2.20 | 2.09 | 2.11 | 0.07 | 0.02 | 0.20 | 1.238 | 0.863 | 122.42 | 13.9 |
| 14.5 | 0.50 | 0.67 | 0.57 | -0.03 | 0.04 | -0.16 | 2.54 | 2.47 | 2.42 | -0.06 | 0.00 | -0.01 | 1.250 | 0.991 | 145.69 | 17.3 |
| 15.0 | 0.13 | 0.12 | 0.14 | 0.04 | -0.01 | -0.12 | 2.34 | 2.46 | 2.38 | 0.00 | -0.02 | -0.01 | 1.124 | 1.065 | 161.87 | 20.4 |
| 15.5 | -0.31 | -0.16 | -0.24 | -0.04 | -0.03 | -0.04 | 2.30 | 2.35 | 2.40 | 0.02 | 0.07 | -0.07 | 1.032 | 1.140 | 179.09 | 24.0 |
| 16.0 | -0.60 | -0.71 | -0.58 | -0.05 | 0.09 | 0.09 | 1.94 | 2.10 | 2.09 | 0.02 | 0.00 | -0.05 | 0.868 | 1.177 | 190.88 | 28.8 |
| 16.5 | -0.64 | -0.57 | -0.60 | -0.01 | -0.01 | -0.02 | 1.27 | 1.28 | 1.30 | -0.01 | 0.03 | -0.02 | 0.639 | 1.006 | 168.26 | 30.9 |
| 17.0 | -0.29 | -0.40 | -0.31 | -0.01 | 0.00 | 0.04 | 1.06 | 1.04 | 1.10 | -0.01 | 0.00 | 0.02 | 0.626 | 0.851 | 146.63 | 25.7 |
| 17.5 | -0.23 | -0.21 | -0.23 | 0.00 | 0.01 | 0.00 | 1.04 | 0.96 | 1.00 | -0.01 | 0.00 | 0.03 | 0.633 | 0.789 | 140.02 | 23.1 |
| 18.0 | -0.21 | -0.15 | -0.21 | 0.02 | 0.00 | -0.02 | 0.89 | 0.86 | 0.86 | -0.01 | -0.01 | -0.01 | 0.592 | 0.733 | 133.76 | 22.9 |
| 18.5 | -0.13 | -0.09 | -0.12 | 0.02 | 0.00 | -0.03 | 0.78 | 0.81 | 0.78 | 0.01 | 0.02 | -0.01 | 0.587 | 0.677 | 126.85 | 21.2 |
| 19.0 | -0.07 | -0.11 | -0.11 | 0.01 | -0.01 | 0.03 | 0.67 | 0.70 | 0.68 | 0.00 | 0.00 | -0.03 | 0.546 | 0.627 | 120.82 | 21.6 |
| 19.5 | 0.00 | -0.01 | -0.01 | 0.00 | -0.01 | 0.00 | 0.58 | 0.59 | 0.59 | 0.01 | 0.00 | 0.02 | 0.536 | 0.545 | 107.80 | 19.3 |
| 20.0 | 0.12 | 0.09 | 0.12 | 0.00 | 0.00 | 0.01 | 0.55 | 0.53 | 0.53 | 0.01 | 0.00 | 0.00 | 0.573 | 0.466 | 94.52 | 14.8 |
| 20.5 | 0.18 | 0.19 | 0.19 | 0.00 | -0.01 | -0.01 | 0.52 | 0.48 | 0.49 | 0.00 | 0.00 | 0.01 | 0.599 | 0.416 | 86.42 | 12.2 |
| 21.0 | 0.24 | 0.25 | 0.24 | 0.00 | -0.01 | 0.00 | 0.58 | 0.57 | 0.57 | 0.00 | 0.00 | 0.02 | 0.657 | 0.436 | 92.83 | 10.5 |
| 21.5 | 0.15 | 0.17 | 0.19 | -0.01 | 0.00 | -0.01 | 0.59 | 0.56 | 0.55 | 0.01 | 0.00 | 0.01 | 0.618 | 0.462 | 100.63 | 12.7 |
| 22.0 | 0.21 | 0.23 | 0.21 | 0.00 | 0.00 | -0.02 | 0.37 | 0.38 | 0.38 | 0.00 | 0.00 | 0.00 | 0.571 | 0.331 | 73.71 | 11.4 |
| 22.5 | 0.35 | 0.40 | 0.39 | 0.01 | 0.00 | -0.01 | 0.55 | 0.57 | 0.58 | 0.01 | 0.00 | -0.02 | 0.730 | 0.389 | 88.76 | 7.2 |
| 23.0 | 0.16 | 0.16 | 0.17 | -0.01 | 0.01 | -0.04 | 0.54 | 0.55 | 0.52 | 0.00 | 0.00 | -0.01 | 0.603 | 0.444 | 103.41 | 12.9 |

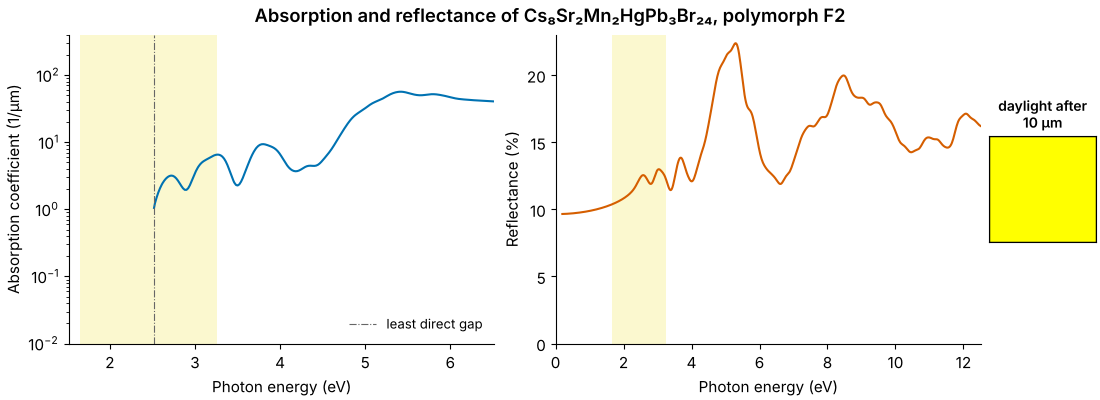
Ordering F2-60 (P1). The absorption coefficient of the mean permittivity (left), and the reflectance face on as a mean over polarisations, smoothed by 0.05 eV (middle), moved up by 0.57 eV to HSE06's gap. Yellow marks the visible range. The square is the colour of daylight after 10 µm of the crystal, with no loss to reflection.

Daylight that has passed 10 µm of the crystal has the CIELAB coordinates L* 98, a* -24, b* 116, which is yellow. With no shift it has L* 19, a* 61, b* 33, which is dark red. Daylight and the eye are the CIE's standards, D65 and the observer of 1931.

These are the most prominent peaks of the mean ε₂ between bands below 13 eV, after smoothing by 0.1 eV. The shares are those of the transitions within 0.25 eV of each, by the shells on which they start and end.

| Energy (eV) | ε₂ | Largest shares |
| --- | --- | --- |
| 3.22 | 0.72 | Br p → Hg s 27%, Br p → Br p 24% and Br p → Pb p 10% |
| 3.82 | 0.90 | Br p → Hg s 36%, Br p → Br p 31% and Br p → Pb p 13% |
| 5.34 | 4.32 | Br p → Pb p 29%, Br p → Mn d 16% and Br p → Br p 14% |
| 8.40 | 3.85 | Br p → Cs d 32%, Br p → Br p 13% and Br p → Sr d 12% |

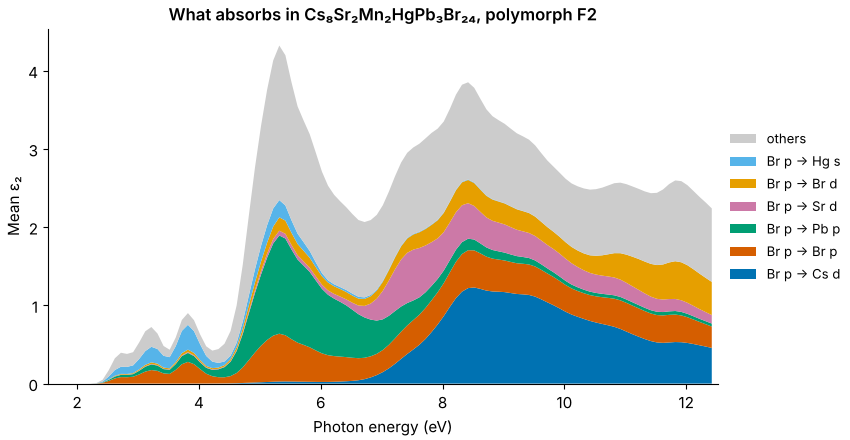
Ordering F2-60 (P1). The mean ε₂, moved up by 0.57 eV to HSE06's gap, smoothed by 0.1 eV and split by the shells on which its transitions start and end. The shares are those at the coarser mesh's points, by the states' weights in the atoms' spheres.

#### Energy loss and films

A fast electron loses energy in proportion to −Im(1/ε), which peaks at a plasmon, where ε₁ passes through zero. A peak at which ε₁ stays far from zero comes from transitions between bands, and the main plasmon can lie above the range shown. Local fields, which are left out, move such peaks, and transitions above 30 eV count here only by their static part. The curve is highest near the end of its range, and isn't reliable there, since local fields can damp such a rise strongly and the calculated bands are running out.

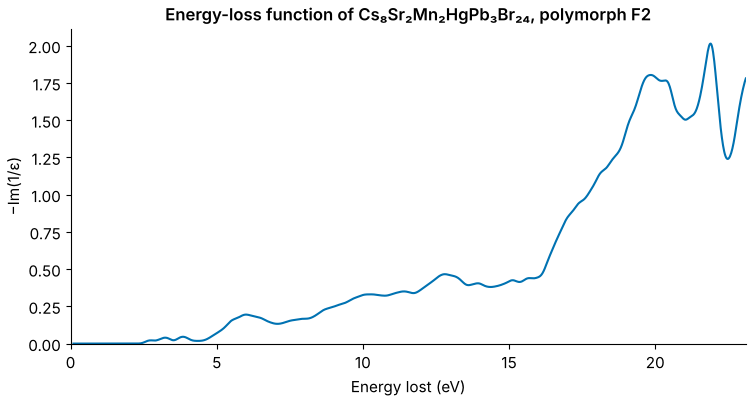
Ordering F2-60 (P1). The loss function of the mean permittivity, as fast electrons would see it at small angles, moved up by 0.57 eV to HSE06's gap, smoothed by 0.1 eV.

| Peak (eV) | −Im(1/ε) | ε₁ there | ε₂ there |
| --- | --- | --- | --- |
| 19.84 | 1.80 | 0.07 | 0.54 |
| 21.90 | 2.01 | 0.16 | 0.41 |

A free-standing film of thickness d passes the share |(1 − r²) e^(iδ) / (1 − r² e^(2iδ))|² of the light, with r = (√ε − 1)/(√ε + 1) and δ = 2π √ε d/λ. The table gives it in %, for the mean permittivity.

| Wavelength (nm) | 50 nm | 200 nm | 1000 nm |
| --- | --- | --- | --- |
| 193 | 11.3 | 0.0 | 0.0 |
| 248 | 14.3 | 0.1 | 0.0 |
| 355 | 57.9 | 44.9 | 7.8 |
| 405 | 49.8 | 32.1 | 0.7 |
| 486 | 57.5 | 55.1 | 16.1 |
| 589 | 70.2 | 69.2 | 80.0 |
| 656 | 74.1 | 84.4 | 100.0 |
| 1064 | 87.5 | 77.7 | 69.9 |
| 1550 | 93.6 | 67.5 | 67.7 |
| 2500 | 97.4 | 75.9 | 67.9 |

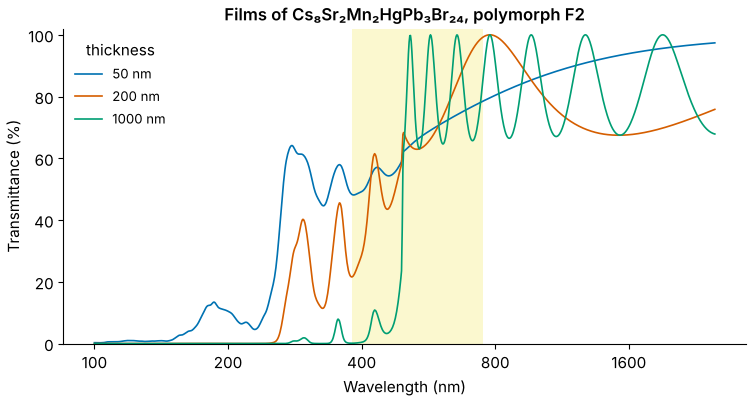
Ordering F2-60 (P1). The transmittance of free-standing films of fine grains, with their interference fringes, moved up by 0.57 eV to HSE06's gap. Yellow marks the visible range.

#### Refractive index

Under the gap the principal indices are the roots of the tensor's eigenvalues, and the birefringence is the greatest less the least. The lattice's part, which lowers the index in the infrared, is left out.

| Wavelength (nm) | Least | Middle | Greatest | Mean | Birefringence |
| --- | --- | --- | --- | --- | --- |
| 589 | 1.975 | 1.985 | 2.017 | 1.992 | 0.042 |
| 656 | 1.954 | 1.963 | 1.990 | 1.969 | 0.036 |
| 1064 | 1.911 | 1.919 | 1.939 | 1.923 | 0.028 |
| 1550 | 1.900 | 1.907 | 1.926 | 1.911 | 0.026 |
| 2500 | 1.894 | 1.901 | 1.919 | 1.905 | 0.025 |
| 5000 | 1.891 | 1.898 | 1.916 | 1.902 | 0.025 |

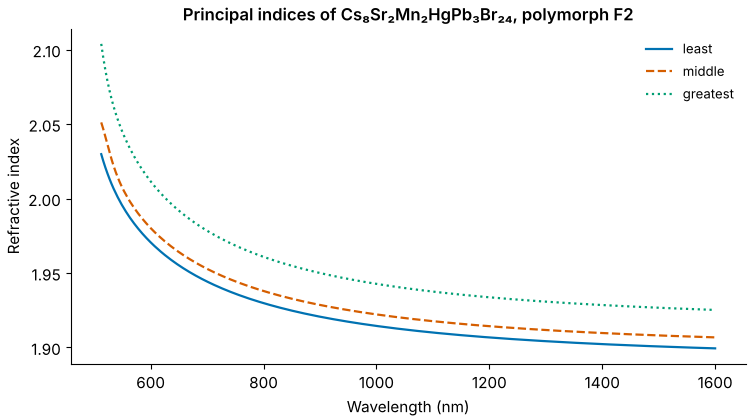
Ordering F2-60 (P1). The three principal refractive indices where the crystal doesn't absorb by direct transitions, moved up by 0.57 eV to HSE06's gap. The lattice's part is left out.

Up to 1.89 eV the mean permittivity fits Sellmeier's form n² = 2.6664 + 0.9477 λ²/(λ² − 0.09304), with λ in µm, and misses by 2.5e-04 as a root mean square. From it come the group index, n − λ dn/dλ, and the dispersion of the group velocity, λ³/(2πc²) d²n/dλ². The lattice's part, which turns the dispersion negative in the infrared, is left out.

| Wavelength (nm) | Index | Group index | Dispersion (fs²/mm) |
| --- | --- | --- | --- |
| 1064 | 1.923 | 1.971 | 302 |
| 1550 | 1.911 | 1.932 | 180 |
| 2500 | 1.905 | 1.912 | 103 |

#### As a solar absorber

A film of thickness d with a mirror behind it absorbs the share 1 − exp(−2αd) of each energy in the standard spectrum AM1.5G (ASTM G173, 1000 W/m²), which gives its short-circuit current J. Its dark current is taken as the emission of a perfect absorber with its gap of 2.4710 eV, without spin–orbit coupling, at 300 K: J₀ = 2πq (kT)³ (x² + 2x + 2) exp(−x)/(h³c²) = 7.87e-36 mA/cm², with q the electron's charge and x the gap over kT. So a weak edge lowers the current, and isn't allowed to raise the open-circuit voltage, V = kT ln(J/J₀ + 1)/q. The efficiency is the greatest power on the diode's curve, J × V × the fill factor, over the sunlight's. All the sunlight above the gap would give 6.6 mA/cm² and 13.1%, which is Shockley and Queisser's limit. Defects, reflection and transport are left out.

| Thickness (nm) | J (mA/cm²) | Share of the light above the gap (%) | V (V) | Fill factor | Efficiency (%) |
| --- | --- | --- | --- | --- | --- |
| 50 | 1.62 | 25 | 2.102 | 0.934 | 3.2 |
| 100 | 2.74 | 42 | 2.116 | 0.935 | 5.4 |
| 200 | 4.09 | 62 | 2.126 | 0.935 | 8.1 |
| 500 | 5.50 | 84 | 2.134 | 0.935 | 11.0 |
| 1000 | 5.89 | 90 | 2.135 | 0.935 | 11.8 |
| 2000 | 5.95 | 91 | 2.136 | 0.935 | 11.9 |
| 5000 | 5.95 | 91 | 2.136 | 0.935 | 11.9 |

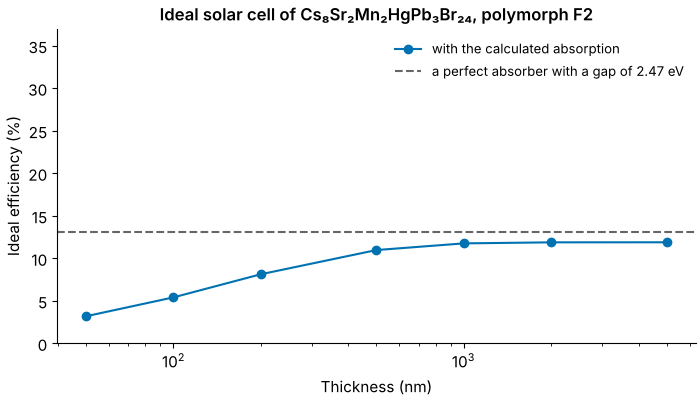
Ordering F2-60 (P1). An ideal solar cell's efficiency against the film's thickness, with two passes of the light and a perfect absorber's dark current.

#### Error bars

Each value was found again from the coarser mesh's spectrum, and with the gap raised by its own error bar. Its error bar is the root of the sum of the two changes' squares. That covers the sampling of the Brillouin zone alone. The last column has each value with r²SCAN+rVV10+U's own gap, and so shows how much it hangs on the functional. Neither covers excitons, local fields or the lattice's motion.

|  | Finer mesh | Coarser mesh | Gap raised by its error bar | ± | With no shift |
| --- | --- | --- | --- | --- | --- |
| Mean electronic permittivity after the shift | 3.614 | 3.638 | 3.612 | 0.025 | 3.834 |
| Least principal permittivity | 3.574 | 3.605 | 3.572 | 0.032 | 3.787 |
| Greatest principal permittivity | 3.667 | 3.665 | 3.665 | 0.003 | 3.899 |
| Mean index at 589 nm | 1.9924 | 2.0032 | 1.9914 | 0.0108 | – |
| Birefringence at 589 nm without local fields | 0.0423 | 0.0172 | 0.0421 | 0.0251 | – |
| Energy at which absorption first reaches 1 per µm (eV) | 2.519 | 2.519 | 2.535 | 0.016 | 1.966 |
| Absorption 0.5 eV above the least direct gap (1/µm) | 3.89 | 4.66 | 3.90 | 0.77 | 3.12 |
| Absorption 1 eV above the least direct gap (1/µm) | 2.34 | 3.65 | 2.35 | 1.31 | 1.94 |
| Ideal solar efficiency of a 500 nm film (%) | 10.97 | 10.60 | 10.84 | 0.40 | 20.68 |
| Ideal solar efficiency of a 2 µm film (%) | 11.88 | 11.87 | 11.79 | 0.09 | 23.13 |
| Solar limit of a perfect absorber with the same gap (%) | 13.12 | 13.12 | 13.02 | 0.11 | 24.98 |
| Reflectance at 589 nm (%) | 11.00 | 11.16 | 10.98 | 0.16 | 12.75 |

The error bar of HSE06's gaps is the 0.0056 eV between its two meshes, and covers the mesh alone.

### Means over the orderings

The weights are scaled to add to one: 0.551 and 0.449. The spread is the weighted standard deviation, and the error bar is the weighted mean of the orderings' own.

|  | F2-6 (P1) | F2-60 (P1) | Weighted mean | Spread |
| --- | --- | --- | --- | --- |
| Gap in r²SCAN+rVV10+U (eV) | 1.84 | 1.90 | 1.87 | 0.03 |
| Least direct gap in r²SCAN+rVV10+U (eV) | 1.89 | 1.95 | 1.92 | 0.03 |
| Gap in HSE06 (eV) | 2.26 | 2.47 | 2.36 ± 0.07 | 0.10 |
| Least direct gap after the shift (eV) | 2.31 | 2.52 | 2.40 ± 0.07 | 0.11 |
| Change of the gap by spin–orbit coupling (eV) | -0.11 | -0.10 | -0.10 | 0.01 |
| Gap in HSE06 with r²SCAN+U's spin–orbit change (eV) | 2.15 | 2.38 | 2.25 ± 0.07 | 0.11 |
| Mean electronic permittivity after the shift | 3.70 | 3.61 | 3.66 ± 0.04 | 0.04 |
| Most that the missing bands could add to it, by the sum rule | 0.11 | 0.11 | 0.11 | 0.00 |
| Least principal permittivity | 3.66 | 3.57 | 3.62 ± 0.05 | 0.04 |
| Greatest principal permittivity | 3.75 | 3.67 | 3.71 ± 0.03 | 0.04 |
| Mean permittivity with no shift | 3.87 | 3.83 | 3.86 | 0.02 |
| Mean index at 589 nm | 2.053 | 1.992 | 2.026 ± 0.023 | 0.030 |
| Birefringence at 589 nm without local fields | 0.073 | 0.042 | 0.059 ± 0.031 | 0.015 |
| Energy at which absorption first reaches 1 per µm (eV) | 2.31 | 2.52 | 2.41 ± 0.07 | 0.10 |
| Absorption 0.5 eV above the least direct gap (1/µm) | 3.6 | 3.9 | 3.7 ± 1.0 | 0.1 |
| Absorption 1 eV above the least direct gap (1/µm) | 4.9 | 2.3 | 3.8 ± 0.7 | 1.3 |
| Ideal solar efficiency of a 500 nm film (%) | 14.7 | 11.0 | 13.1 ± 1.9 | 1.9 |
| Ideal solar efficiency of a 2 µm film (%) | 15.9 | 11.9 | 14.1 ± 1.4 | 2.0 |
| Solar limit of a perfect absorber with the same gap (%) | 17.3 | 13.1 | 15.4 ± 1.4 | 2.1 |
| Reflectance at 589 nm (%) | 11.9 | 11.0 | 11.5 ± 0.3 | 0.4 |

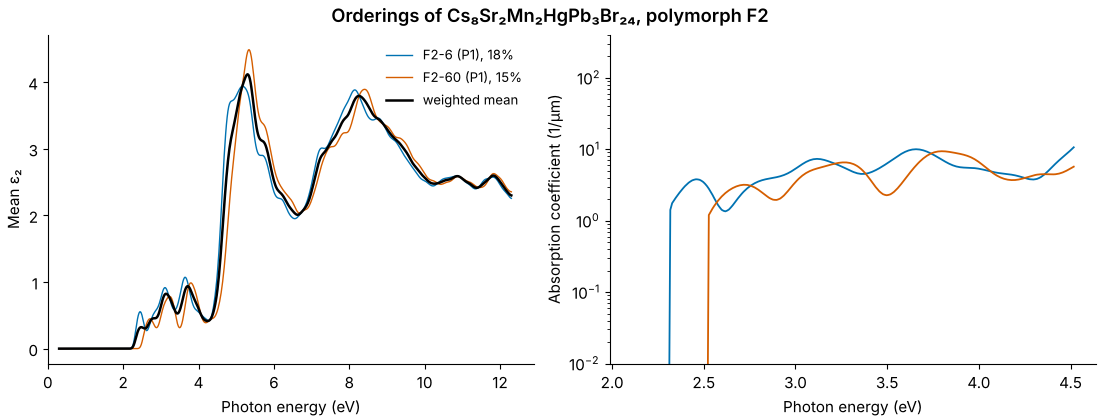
The mean ε₂ of each ordering, with the weight that it stands for at 300 K, and their weighted mean, smoothed by 0.05 eV (left), and each one's absorption near its edge (right). Any shift is each ordering's own.

### Limits

Ordering F2-1 (P-1) is left out, because it ran out of memory.

The shift rests on HSE06. Another hybrid can give another gap, which the error bars don't cover.

Local fields differ between the axes, so they can change the birefringence by far more than its error bar here. A self-consistent response to a field includes them, and this spectrum doesn't.

Gaussians at a few k-points give the absorption just above the edge as separate bumps, and what they spill under the least direct gap is cut from ε₂ but kept in ε₁. So the onset and any thin film's efficiency are rough.

Transitions within an open shell (d–d or f–f), which are weak but can set a crystal's colour, aren't described by independent electrons. Nor are the multiplets and the pull of a hole left in such a shell, so an edge that starts on one is rough.

The search for the band edges of F2-6 (P1) left out the spectrum's 2×1×1 mesh, which has a higher valence top. These are VASP's levels there in r²SCAN+rVV10+U.

```
 spin component 1
 k-point     2 :       0.5000    0.0000    0.0000
  band No.  band energies     occupation
    183       0.3477      1.00000
    184       0.6025      1.00000
    185       2.4214      0.00000
    186       4.1630      0.00000
```

With them the gap is 2.3405 − 0.6025 = 1.738 eV and not 1.845, so HSE06's gap or the shift may be off by about as much.



```

mean index at 589 nm: 2.062, not 2.053 (0.4% more)
local fields are still left out, and the other values, tables and pictures keep the first bands
```

Further known sources of error: the mesh of k-points or wave vectors; the limited number of empty bands.

## Carrier masses and polarons of Cs8Sr2Mn2HgPb3Br24 (F2)

The bands are VASP's, in r²SCAN, with a Hubbard U where the polymorph has one.

The values are those of one ordering, F2-1, which stands for 65% of the polymorph at 300 K. The other orderings are left out, and so is the scattering by disorder.

### The bands

The cell, in Å, is the one relaxed in r²SCAN+rVV10, with 40 atoms. Tensors below are in its Cartesian frame, directions in square brackets are the nearest short multiples of its vectors, within 8°, and k-points are fractions of its reciprocal vectors.

```
    7.9939    -0.0070    -0.0019
    0.0132    13.9657     0.0128
    0.0152     4.8107    13.1263
```

The density was found in r²SCAN+U without spin–orbit coupling, in VASP, with plane waves to 500 eV on a 4×2×2 mesh. rVV10, which serves the forces, is left out. U − J is 1.7 eV on Mn d, as fixed by matching HSE06's moment in this compound. The moments were started opposed, as in the lowest of the calculated orders that fit this cell, and the cell ended with 0.0 μB. That state is kept at every temperature.

VASP printed these iterations, with the energy, its change and the residuals:

```
       N       E                     dE             d eps       ncg     rms          rms(c)
DAV:   1     0.478946044990E+04    0.47895E+04   -0.13881E+05 11580   0.150E+03
DAV:   2     0.102131733073E+03   -0.46873E+04   -0.44974E+04 17205   0.618E+02
DAV:   3    -0.886296565992E+03   -0.98843E+03   -0.95691E+03 20490   0.322E+02
DAV:   4    -0.980465253649E+03   -0.94169E+02   -0.92873E+02 19875   0.975E+01
DAV:   5    -0.988140456348E+03   -0.76752E+01   -0.76089E+01 19605   0.325E+01
DAV:   6    -0.988817799940E+03   -0.67734E+00   -0.67240E+00 17430   0.943E+00    0.372E+01
DAV:   7    -0.890129587710E+03    0.98688E+02   -0.88043E+01 18660   0.526E+01    0.210E+01
DAV:   8    -0.889266400036E+03    0.86319E+00   -0.62343E+00 21450   0.146E+01    0.172E+01
DAV:   9    -0.887419058036E+03    0.18473E+01   -0.79825E+00 18915   0.140E+01    0.969E+00
DAV:  10    -0.887874664649E+03   -0.45561E+00   -0.40345E+00 19035   0.543E+00    0.569E+00
DAV:  11    -0.887904846924E+03   -0.30182E-01   -0.39986E-01 20145   0.339E+00    0.378E+00
DAV:  12    -0.887829635529E+03    0.75211E-01   -0.43080E-01 19170   0.256E+00    0.119E+00
DAV:  13    -0.887834999556E+03   -0.53640E-02   -0.54646E-02 18090   0.748E-01    0.509E-01
DAV:  14    -0.887835579268E+03   -0.57971E-03   -0.57404E-03 20700   0.479E-01    0.231E-01
DAV:  15    -0.887836312839E+03   -0.73357E-03   -0.41224E-03 17955   0.204E-01    0.153E-01
DAV:  16    -0.887836813184E+03   -0.50035E-03   -0.12667E-03 15675   0.206E-01    0.102E-01
DAV:  17    -0.887836701674E+03    0.11151E-03   -0.28889E-04 11160   0.949E-02    0.321E-02
DAV:  18    -0.887836638142E+03    0.63532E-04   -0.95481E-05  8970   0.107E-01    0.252E-02
DAV:  19    -0.887836693875E+03   -0.55733E-04   -0.16755E-04  9885   0.910E-02    0.331E-02
DAV:  20    -0.887836708253E+03   -0.14378E-04   -0.57357E-05  8640   0.100E-01    0.131E-02
DAV:  21    -0.887836692642E+03    0.15611E-04   -0.37211E-05  8625   0.526E-02    0.685E-03
DAV:  22    -0.887836688196E+03    0.44464E-05   -0.35524E-05  8610   0.555E-02
   1 F= -.88783669E+03 E0= -.88783669E+03  d E =-.117321E-20  mag=    -0.0000
```

Transport needs the bands' slopes within a few kT of each edge, which a uniform mesh smooths over where a valley is narrow. So the levels were found on a 4×4×4 mesh, and its spacing was then halved at some of the places where a band bends sharply near an edge, the sharpest first. That gave 99 distinct k-points, 36 of them on the uniform mesh. 40 valence and 2 conduction levels come within 1.2 eV of the edges, and BoltzTraP2 fitted each by a Fourier series that reaches 97 Å in real space.

These are the levels in eV that VASP returned at those k-points, beginning with the nearest to either edge. V1 is the highest valence level and C1 the lowest conduction level.

| k | V3 | V2 | V1 | C1 | C2 |
| --- | --- | --- | --- | --- | --- |
| (0.5, 0, 0) | −0.0578 | 0.4394 | 0.4394 | 2.5978 | 2.5978 |
| (0, 0.5, 0) | 0.0319 | 0.1506 | 0.1506 | 2.2223 | 2.2223 |
| (0, 0, 0.5) | 0.0317 | 0.1498 | 0.1498 | 2.2236 | 2.2236 |
| (0, 0.25, 0.25) | 0.0454 | 0.1498 | 0.1498 | 2.2327 | 2.2327 |
| (0, 0.375, 0) | 0.0336 | 0.1394 | 0.1394 | 2.2398 | 2.2398 |
| (0, 0.25, 0.125) | 0.0436 | 0.1161 | 0.1161 | 2.2401 | 2.2401 |
| (0.5, 0, 0.125) | −0.0542 | 0.4213 | 0.4213 | 2.5731 | 2.5731 |
| (0.5, 0.125, 0) | −0.0542 | 0.4212 | 0.4212 | 2.5729 | 2.5729 |
| (0, 0.125, 0.25) | 0.0436 | 0.1159 | 0.1159 | 2.2406 | 2.2406 |
| (0, 0, 0.375) | 0.0337 | 0.1387 | 0.1387 | 2.2409 | 2.2409 |
| (0.375, 0, 0) | −0.0151 | 0.4164 | 0.4164 | 2.5636 | 2.5636 |
| (0, 0.5, 0.125) | 0.0333 | 0.1695 | 0.1695 | 2.2496 | 2.2496 |
| (0, 0.125, 0.5) | 0.0334 | 0.1688 | 0.1688 | 2.2507 | 2.2507 |
| (0.125, 0.5, 0) | 0.0539 | 0.1589 | 0.1589 | 2.2537 | 2.2537 |
| (0.125, 0, 0.5) | 0.0531 | 0.1585 | 0.1585 | 2.2549 | 2.2549 |
| (0.375, 0, 0.125) | −0.0129 | 0.3996 | 0.3996 | 2.5388 | 2.5388 |
| (0.375, −0.125, 0) | −0.0125 | 0.3994 | 0.3994 | 2.5386 | 2.5386 |
| (0.5, 0.125, 0.125) | −0.0570 | 0.3992 | 0.3992 | 2.5106 | 2.5106 |
| (0, 0.375, 0.25) | 0.0430 | 0.1798 | 0.1798 | 2.2641 | 2.2641 |
| (0, 0.25, 0.375) | 0.0430 | 0.1795 | 0.1795 | 2.2646 | 2.2646 |
| (0.375, 0.125, 0) | −0.0162 | 0.3969 | 0.3969 | 2.5385 | 2.5385 |
| (0.375, 0, −0.125) | −0.0159 | 0.3967 | 0.3967 | 2.5387 | 2.5387 |
| (0.125, 0.25, 0.25) | 0.0700 | 0.1690 | 0.1690 | 2.2667 | 2.2667 |
| (0.125, −0.25, −0.25) | 0.0696 | 0.1680 | 0.1680 | 2.2668 | 2.2668 |
| (0.125, 0.375, 0) | 0.0401 | 0.1677 | 0.1677 | 2.2720 | 2.2720 |
| (0.125, −0.375, 0) | 0.0453 | 0.1672 | 0.1672 | 2.2721 | 2.2721 |
| (0.125, 0, 0.375) | 0.0446 | 0.1674 | 0.1674 | 2.2731 | 2.2731 |
| (0.125, 0, −0.375) | 0.0395 | 0.1668 | 0.1668 | 2.2731 | 2.2731 |
| (0.125, 0.25, 0.125) | 0.0378 | 0.1775 | 0.1775 | 2.2751 | 2.2751 |
| (0.125, −0.25, −0.125) | 0.0427 | 0.1770 | 0.1770 | 2.2751 | 2.2751 |
| (0.125, 0.125, 0.25) | 0.0429 | 0.1778 | 0.1778 | 2.2755 | 2.2755 |
| (0.125, −0.125, −0.25) | 0.0369 | 0.1766 | 0.1766 | 2.2756 | 2.2756 |
| (0.125, 0.5, 0.125) | 0.0549 | 0.1655 | 0.1655 | 2.2807 | 2.2807 |
| (0.125, 0.5, −0.125) | 0.0583 | 0.1677 | 0.1677 | 2.2807 | 2.2807 |
| (0.125, 0.125, 0.5) | 0.0586 | 0.1674 | 0.1674 | 2.2817 | 2.2817 |
| (0.125, −0.125, 0.5) | 0.0537 | 0.1649 | 0.1649 | 2.2818 | 2.2818 |
| (0.375, 0.125, 0.125) | −0.0121 | 0.3794 | 0.3794 | 2.4794 | 2.4794 |
| (0.375, −0.125, −0.125) | −0.0114 | 0.3790 | 0.3790 | 2.4795 | 2.4795 |
| (0, 0.125, 0.125) | 0.0460 | 0.0753 | 0.0753 | 2.2833 | 2.2833 |
| (0, 0.25, 0) | 0.0385 | 0.1066 | 0.1066 | 2.2848 | 2.2848 |
| (0, 0, 0.25) | 0.0386 | 0.1062 | 0.1062 | 2.2854 | 2.2854 |
| (0.5, 0, 0.25) | −0.0460 | 0.3709 | 0.3709 | 2.5193 | 2.5193 |
| (0.5, 0.25, 0) | −0.0459 | 0.3708 | 0.3708 | 2.5189 | 2.5189 |
| (0.125, 0.375, 0.25) | 0.0799 | 0.1684 | 0.1684 | 2.2961 | 2.2961 |
| (0.125, −0.375, −0.25) | 0.0835 | 0.1691 | 0.1691 | 2.2962 | 2.2962 |
| (0, 0.375, −0.125) | 0.0314 | 0.1676 | 0.1676 | 2.2963 | 2.2963 |
| (0.125, 0.25, 0.375) | 0.0839 | 0.1696 | 0.1696 | 2.2965 | 2.2965 |
| (0.125, −0.25, −0.375) | 0.0792 | 0.1677 | 0.1677 | 2.2966 | 2.2966 |
| (0, 0.125, −0.375) | 0.0315 | 0.1670 | 0.1670 | 2.2972 | 2.2972 |
| (0, 0.5, 0.25) | 0.0378 | 0.1971 | 0.1971 | 2.3189 | 2.3189 |
| (0.25, 0, 0) | 0.0029 | 0.3423 | 0.3423 | 2.4811 | 2.4811 |
| (0, 0.25, 0.5) | 0.0379 | 0.1967 | 0.1967 | 2.3196 | 2.3196 |
| (0.125, 0.125, 0.125) | 0.0077 | 0.1950 | 0.1950 | 2.3198 | 2.3198 |
| (0.125, −0.125, −0.125) | 0.0067 | 0.1943 | 0.1943 | 2.3199 | 2.3199 |
| (0.125, 0.375, −0.125) | 0.0356 | 0.1812 | 0.1812 | 2.3276 | 2.3276 |
| (0.125, −0.375, 0.125) | 0.0356 | 0.1793 | 0.1793 | 2.3277 | 2.3277 |
| (0.125, 0.125, −0.375) | 0.0360 | 0.1806 | 0.1806 | 2.3285 | 2.3285 |
| (0.125, −0.125, 0.375) | 0.0347 | 0.1791 | 0.1791 | 2.3286 | 2.3286 |
| (0.25, 0.5, 0) | 0.0420 | 0.1933 | 0.1933 | 2.3320 | 2.3320 |
| (0, 0.375, 0.375) | 0.0448 | 0.2027 | 0.2027 | 2.3321 | 2.3321 |
| (0.25, 0, 0.5) | 0.0407 | 0.1936 | 0.1936 | 2.3331 | 2.3331 |
| (0.5, 0.25, −0.25) | −0.0395 | 0.3228 | 0.3228 | 2.6150 | 2.6150 |
| (0.25, 0.25, 0.25) | 0.0250 | 0.2405 | 0.2405 | 2.3423 | 2.3423 |
| (0.25, −0.25, −0.25) | 0.0240 | 0.2392 | 0.2392 | 2.3424 | 2.3424 |
| (0.25, 0.375, 0) | 0.0260 | 0.2244 | 0.2244 | 2.3514 | 2.3514 |
| (0.25, −0.375, 0) | 0.0282 | 0.2267 | 0.2267 | 2.3515 | 2.3515 |
| (0.25, 0.5, 0.125) | 0.0447 | 0.1895 | 0.1895 | 2.3569 | 2.3569 |
| (0.25, 0.5, −0.125) | 0.0480 | 0.1896 | 0.1896 | 2.3570 | 2.3570 |
| (0, 0, 0) | 0.0155 | 0.0465 | 0.0465 | 2.3571 | 2.3571 |
| (0.125, 0.375, 0.375) | 0.0891 | 0.1812 | 0.1812 | 2.3626 | 2.3626 |
| (0.125, −0.375, −0.375) | 0.0887 | 0.1808 | 0.1808 | 2.3626 | 2.3626 |
| (0.5, 0.25, 0.25) | −0.0548 | 0.2907 | 0.2907 | 2.4376 | 2.4376 |
| (0.25, 0, 0.25) | 0.0130 | 0.2843 | 0.2843 | 2.4018 | 2.4018 |
| (0.25, −0.25, 0) | 0.0135 | 0.2837 | 0.2837 | 2.4013 | 2.4013 |
| (0.375, −0.375, 0) | −0.0038 | 0.2833 | 0.2833 | 2.4349 | 2.4349 |
| (0, 0.25, −0.25) | 0.0314 | 0.1794 | 0.1794 | 2.3800 | 2.3800 |
| (0.25, 0.25, 0) | 0.0112 | 0.2807 | 0.2807 | 2.4011 | 2.4011 |
| (0.25, 0, −0.25) | 0.0109 | 0.2802 | 0.2802 | 2.4018 | 2.4018 |
| (0.375, 0.375, 0) | −0.0080 | 0.2802 | 0.2802 | 2.4348 | 2.4348 |
| (0.375, −0.375, 0.125) | −0.0088 | 0.2751 | 0.2751 | 2.4901 | 2.4901 |
| (0.375, 0.375, −0.125) | −0.0110 | 0.2725 | 0.2725 | 2.4900 | 2.4900 |
| (0.5, 0, 0.5) | −0.0354 | 0.2690 | 0.2690 | 2.4541 | 2.4541 |
| (0.5, 0.5, 0) | −0.0351 | 0.2686 | 0.2686 | 2.4533 | 2.4533 |
| (0.25, 0.375, −0.125) | 0.0269 | 0.2185 | 0.2185 | 2.4059 | 2.4059 |
| (0.25, −0.375, 0.125) | 0.0268 | 0.2202 | 0.2202 | 2.4059 | 2.4059 |
| (0.375, 0.5, 0) | 0.0000 | 0.2450 | 0.2450 | 2.4161 | 2.4161 |
| (0.25, 0.5, 0.25) | 0.0599 | 0.1793 | 0.1793 | 2.4202 | 2.4202 |
| (0.25, 0.5, −0.25) | 0.0649 | 0.1782 | 0.1782 | 2.4202 | 2.4202 |
| (0.25, 0.25, 0.5) | 0.0653 | 0.1790 | 0.1790 | 2.4208 | 2.4208 |
| (0.25, −0.25, 0.5) | 0.0584 | 0.1789 | 0.1789 | 2.4208 | 2.4208 |
| (0.25, −0.25, 0.25) | 0.0179 | 0.2402 | 0.2402 | 2.4912 | 2.4912 |
| (0.25, 0.25, −0.25) | 0.0185 | 0.2378 | 0.2378 | 2.4911 | 2.4911 |
| (0.375, 0.5, −0.125) | 0.0042 | 0.2333 | 0.2333 | 2.4369 | 2.4369 |
| (0.375, 0.5, 0.125) | 0.0014 | 0.2331 | 0.2331 | 2.4368 | 2.4368 |
| (0, 0.5, 0.5) | 0.0445 | 0.2205 | 0.2205 | 2.4286 | 2.4286 |
| (0.5, 0.25, 0.5) | −0.0213 | 0.2099 | 0.2099 | 2.5196 | 2.5196 |
| (0.5, 0.5, 0.25) | −0.0208 | 0.2098 | 0.2098 | 2.5192 | 2.5192 |
| (0.25, 0.5, 0.5) | 0.1083 | 0.1483 | 0.1483 | 2.5200 | 2.5200 |
| (0.5, 0.5, 0.5) | 0.0151 | 0.1208 | 0.1208 | 2.5958 | 2.5958 |

BoltzTraP2 returned 0.4393 eV for the valence band's top and 2.2223 eV for the conduction band's bottom. Their difference is a gap of 1.783 eV, against 1.517 eV in the run that relaxed the cell, which had rVV10 and other settings, and no Hubbard term. The gap is left as it is, with no hybrid's correction.

A series can swing between its points, so 40 further k-points beside the edges were calculated and kept out of the fit:

| k | V1 calculated | V1 fitted | C1 calculated | C1 fitted |
| --- | --- | --- | --- | --- |
| (0.007, −0.018, 0.239) | 0.1063 | 0.1053 | 2.2983 | 2.2969 |
| (−0.039, −0.013, 0.278) | 0.1270 | 0.1242 | 2.2833 | 2.2826 |
| (−0.024, 0.048, 0.179) | 0.0874 | 0.0883 | 2.2952 | 2.2937 |
| (−0.102, 0.088, 0.307) | 0.1554 | 0.1572 | 2.2588 | 2.2591 |
| (0.007, −0.018, 0.489) | 0.1503 | 0.1504 | 2.2249 | 2.2249 |
| (−0.039, −0.013, −0.472) | 0.1503 | 0.1505 | 2.2271 | 2.2274 |
| (−0.024, 0.048, 0.429) | 0.1473 | 0.1478 | 2.2259 | 2.2259 |
| (−0.102, 0.088, −0.443) | 0.1647 | 0.1642 | 2.2739 | 2.2752 |
| (0.007, 0.232, −0.011) | 0.1030 | 0.1027 | 2.2974 | 2.2960 |
| (−0.039, 0.237, 0.028) | 0.1124 | 0.1114 | 2.2813 | 2.2805 |
| (−0.024, 0.298, −0.071) | 0.1404 | 0.1367 | 2.3004 | 2.2991 |
| (−0.102, 0.338, 0.057) | 0.1562 | 0.1575 | 2.2571 | 2.2572 |
| (0.007, 0.232, 0.239) | 0.1419 | 0.1415 | 2.2309 | 2.2310 |
| (−0.039, 0.237, 0.278) | 0.1526 | 0.1539 | 2.2381 | 2.2383 |
| (−0.024, 0.298, 0.179) | 0.1445 | 0.1444 | 2.2310 | 2.2308 |
| (−0.102, 0.338, 0.307) | 0.1730 | 0.1724 | 2.2975 | 2.2986 |
| (0.007, 0.482, −0.011) | 0.1507 | 0.1508 | 2.2235 | 2.2235 |
| (−0.039, 0.487, 0.028) | 0.1524 | 0.1524 | 2.2262 | 2.2264 |
| (−0.024, −0.452, −0.071) | 0.1536 | 0.1538 | 2.2265 | 2.2264 |
| (−0.102, −0.412, 0.057) | 0.1645 | 0.1638 | 2.2701 | 2.2713 |
| (0.257, −0.018, −0.011) | 0.3478 | 0.3476 | 2.4851 | 2.4857 |
| (0.211, −0.013, 0.028) | 0.3063 | 0.3076 | 2.4516 | 2.4447 |
| (0.226, 0.048, −0.071) | 0.3125 | 0.3137 | 2.4621 | 2.4516 |
| (0.148, 0.088, 0.057) | 0.2316 | 0.2302 | 2.3774 | 2.3703 |
| (−0.493, −0.018, −0.011) | 0.4388 | 0.4388 | 2.5962 | 2.5962 |
| (0.461, −0.013, 0.028) | 0.4363 | 0.4364 | 2.5941 | 2.5931 |
| (0.476, 0.048, −0.071) | 0.4305 | 0.4308 | 2.5977 | 2.5950 |
| (0.398, 0.088, 0.057) | 0.4104 | 0.4106 | 2.5397 | 2.5396 |
| (−0.493, −0.018, 0.239) | 0.3768 | 0.3771 | 2.5339 | 2.5324 |
| (0.461, −0.013, 0.278) | 0.3556 | 0.3546 | 2.5102 | 2.5130 |
| (0.476, 0.048, 0.179) | 0.3975 | 0.3971 | 2.5237 | 2.5260 |
| (0.398, 0.088, 0.307) | 0.3153 | 0.3143 | 2.4365 | 2.4508 |
| (−0.493, 0.232, −0.011) | 0.3801 | 0.3805 | 2.5328 | 2.5317 |
| (0.461, 0.237, 0.028) | 0.3716 | 0.3709 | 2.5056 | 2.5073 |
| (0.476, 0.298, −0.071) | 0.3446 | 0.3456 | 2.5347 | 2.5354 |
| (0.398, 0.338, 0.057) | 0.3006 | 0.2996 | 2.4378 | 2.4408 |
| (−0.493, 0.232, −0.261) | 0.3254 | 0.3255 | 2.6134 | 2.6133 |
| (0.461, 0.237, −0.222) | 0.3361 | 0.3376 | 2.6103 | 2.6057 |
| (0.476, 0.298, −0.321) | 0.2681 | 0.2554 | 2.6098 | 2.5981 |
| (0.398, 0.338, −0.193) | 0.2831 | 0.2794 | 2.5533 | 2.5464 |

Over all the bands, weighted by how near each level is to its edge, the root mean square miss is 2.1 meV. The series doesn't overshoot the calculated edges.

### Valleys and band edges

A valley is a minimum of a band's distance from the gap. Minima with a barrier of under 15 meV between them count as one valley, which is placed at a point of symmetry if it holds one, and its depth is that of its lowest point. These lie within 0.3 eV of their edge. Copies are those that symmetry makes, less any that are joined in that way, and more copies or bands hold more carriers at the same energy. Each band here holds one electron to a cell, since the two spins are counted apart.

| Carriers | k | Depth (eV) | Copies | Bands |
| --- | --- | --- | --- | --- |
| holes | (0.5, 0, 0) | 0.000 | 1 | 2 |
| holes | (0, 0.5, 0.5) | 0.219 | 1 | 2 |
| electrons | (0, 0.5, 0) | 0.000 | 1 | 2 |

The highest valence band is 0.39 eV wide among the calculated points, and the lowest conduction band 0.39 eV.

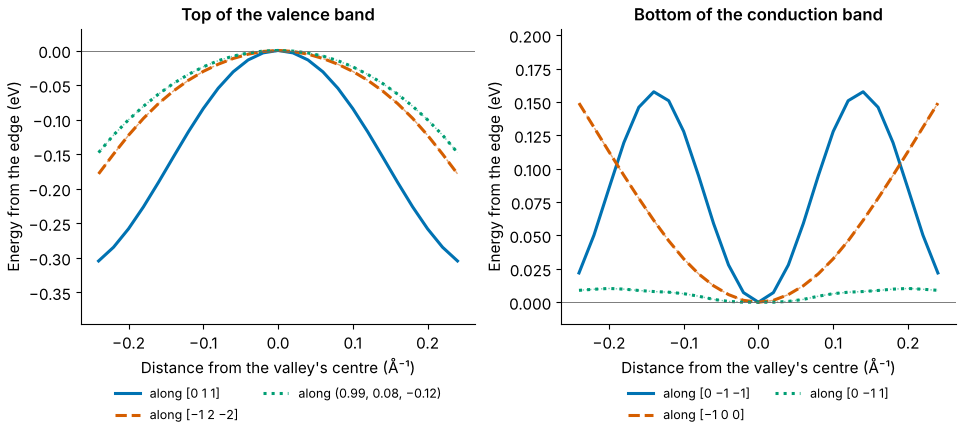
The interpolated bands of Cs8Sr2Mn2HgPb3Br24 (F2) near each edge, in r²SCAN+U, along the three principal axes of that side's conductivity. Thick lines are the band at the edge, and thin ones any of the next three that come into view. The two panels have their own scales.

The band at the holes' edge, in eV from that edge, through k = (0.5, 0, 0):

| Distance (Å⁻¹) | Along [0 1 1] | Along [−1 2 −2] | Along (0.99, 0.08, −0.12) |
| --- | --- | --- | --- |
| −0.24 | −0.3044 | −0.1784 | −0.1476 |
| −0.22 | −0.2845 | −0.1498 | −0.1223 |
| −0.20 | −0.2579 | −0.1226 | −0.1002 |
| −0.18 | −0.2261 | −0.0981 | −0.0806 |
| −0.16 | −0.1908 | −0.0768 | −0.0631 |
| −0.14 | −0.1540 | −0.0586 | −0.0477 |
| −0.12 | −0.1177 | −0.0431 | −0.0346 |
| −0.10 | −0.0840 | −0.0302 | −0.0236 |
| −0.08 | −0.0545 | −0.0198 | −0.0147 |
| −0.06 | −0.0308 | −0.0115 | −0.0080 |
| −0.04 | −0.0136 | −0.0053 | −0.0035 |
| −0.02 | −0.0034 | −0.0013 | −0.0008 |
| 0.00 | 0.0001 | 0.0001 | 0.0001 |
| 0.02 | −0.0034 | −0.0013 | −0.0008 |
| 0.04 | −0.0136 | −0.0053 | −0.0035 |
| 0.06 | −0.0308 | −0.0115 | −0.0080 |
| 0.08 | −0.0545 | −0.0198 | −0.0147 |
| 0.10 | −0.0840 | −0.0302 | −0.0236 |
| 0.12 | −0.1177 | −0.0431 | −0.0346 |
| 0.14 | −0.1540 | −0.0586 | −0.0477 |
| 0.16 | −0.1908 | −0.0768 | −0.0631 |
| 0.18 | −0.2261 | −0.0981 | −0.0806 |
| 0.20 | −0.2579 | −0.1226 | −0.1002 |
| 0.22 | −0.2845 | −0.1498 | −0.1223 |
| 0.24 | −0.3044 | −0.1784 | −0.1476 |

Its rise is its mean move away from the gap at ±0.04 Å⁻¹, and a parabola has m/mₑ = 3.81 eV Å² × k² over that rise. These masses are the fitted series' at this one point, and the next section's average over all the warm carriers.

| Along | Rise (meV) | Mass (mₑ) |
| --- | --- | --- |
| [0 1 1] | 13.70 | 0.44 |
| [−1 2 −2] | 5.40 | 1.1 |
| (0.99, 0.08, −0.12) | 3.60 | 1.7 |

The band at the electrons' edge, in eV from that edge, through k = (0, 0.5, 0):

| Distance (Å⁻¹) | Along [0 −1 −1] | Along [−1 0 0] | Along [0 −1 1] |
| --- | --- | --- | --- |
| −0.24 | 0.0219 | 0.1491 | 0.0089 |
| −0.22 | 0.0502 | 0.1310 | 0.0097 |
| −0.20 | 0.0851 | 0.1128 | 0.0103 |
| −0.18 | 0.1195 | 0.0950 | 0.0098 |
| −0.16 | 0.1460 | 0.0778 | 0.0088 |
| −0.14 | 0.1576 | 0.0613 | 0.0080 |
| −0.12 | 0.1509 | 0.0460 | 0.0075 |
| −0.10 | 0.1279 | 0.0325 | 0.0064 |
| −0.08 | 0.0946 | 0.0212 | 0.0045 |
| −0.06 | 0.0589 | 0.0123 | 0.0021 |
| −0.04 | 0.0279 | 0.0057 | 0.0006 |
| −0.02 | 0.0072 | 0.0014 | 0.0000 |
| 0.00 | 0.0000 | 0.0000 | 0.0000 |
| 0.02 | 0.0072 | 0.0014 | 0.0000 |
| 0.04 | 0.0279 | 0.0057 | 0.0006 |
| 0.06 | 0.0589 | 0.0123 | 0.0021 |
| 0.08 | 0.0946 | 0.0212 | 0.0045 |
| 0.10 | 0.1279 | 0.0325 | 0.0064 |
| 0.12 | 0.1509 | 0.0460 | 0.0075 |
| 0.14 | 0.1576 | 0.0613 | 0.0080 |
| 0.16 | 0.1460 | 0.0778 | 0.0088 |
| 0.18 | 0.1195 | 0.0950 | 0.0098 |
| 0.20 | 0.0851 | 0.1128 | 0.0103 |
| 0.22 | 0.0502 | 0.1310 | 0.0097 |
| 0.24 | 0.0219 | 0.1491 | 0.0089 |

Its rises and masses are found in the same way. A rise that is smaller than the fit's miss gives only a rough mass.

| Along | Rise (meV) | Mass (mₑ) |
| --- | --- | --- |
| [0 −1 −1] | 27.90 | 0.22 |
| [−1 0 0] | 5.70 | 1.1 |
| [0 −1 1] | 0.60 | 10 |

### Effective masses

The mass that counts for conduction averages over every valley and band that the carriers occupy. With one time τ between collisions, σ = ne²τ/m, so the calculated σ/τ and n give the tensor 1/m without any knowledge of τ.

For holes at 300 K, BoltzTraP2 returned these densities and conductivities, with σ/τ in 10¹⁶ S/(m s):

| Fermi level into the band (eV) | Holes per cm³ | xx | xy | xz | yy | yz | zz |
| --- | --- | --- | --- | --- | --- | --- | --- |
| −0.200 | 1.04×10¹⁶ | 0.0186 | −0.0003 | 0.0006 | 0.0472 | 0.0170 | 0.0352 |
| −0.180 | 2.25×10¹⁶ | 0.0404 | −0.0006 | 0.0013 | 0.1024 | 0.0369 | 0.0763 |
| −0.160 | 4.87×10¹⁶ | 0.0875 | −0.0013 | 0.0029 | 0.2218 | 0.0800 | 0.1654 |
| −0.140 | 1.05×10¹⁷ | 0.1896 | −0.0028 | 0.0063 | 0.4804 | 0.1732 | 0.3582 |
| −0.120 | 2.28×10¹⁷ | 0.4103 | −0.0059 | 0.0137 | 1.0394 | 0.3746 | 0.7750 |
| −0.100 | 4.92×10¹⁷ | 0.8859 | −0.0128 | 0.0295 | 2.2435 | 0.8086 | 1.6729 |
| −0.080 | 1.06×10¹⁸ | 1.9044 | −0.0274 | 0.0631 | 4.8198 | 1.7366 | 3.5944 |
| −0.060 | 2.26×10¹⁸ | 4.0564 | −0.0578 | 0.1335 | 10.2519 | 3.6916 | 7.6477 |
| −0.040 | 4.72×10¹⁸ | 8.4820 | −0.1183 | 0.2753 | 21.3770 | 7.6881 | 15.9562 |
| −0.020 | 9.54×10¹⁸ | 17.1412 | −0.2295 | 0.5414 | 42.9661 | 15.4134 | 32.1079 |
| 0.000 | 1.83×10¹⁹ | 32.7723 | −0.4070 | 0.9863 | 81.3495 | 29.0406 | 60.9179 |
| +0.020 | 3.25×10¹⁹ | 58.1078 | −0.6380 | 1.6204 | 141.9810 | 50.2510 | 106.6710 |
| +0.040 | 5.32×10¹⁹ | 94.7221 | −0.8666 | 2.3725 | 226.1200 | 78.9456 | 170.6350 |
| +0.060 | 8.10×10¹⁹ | 142.6910 | −1.0125 | 3.1127 | 329.8010 | 112.9200 | 250.1130 |

Between those rows, the 1.0×10¹⁷ holes per cm³ of a net doping of 10¹⁷ have this σ/τ, in the same unit:

```
    0.1799    -0.0026     0.0060
   -0.0026     0.4558     0.1643
    0.0060     0.1643     0.3398
```

Dividing by ne²/mₑ = 0.2818, also in that unit, gives 1/m in 1/mₑ:

```
    0.638    -0.009     0.021
   -0.009     1.617     0.583
    0.021     0.583     1.206
```

Its principal masses are 0.49 along [0 1 1], 1.3 along [1 −2 2] and 1.6 along (0.99, 0.08, −0.12). The conductivity mass of grains side by side is their harmonic mean, 0.867 mₑ. The Fermi level lies 0.141 eV from the edge, inside the gap, where one parabolic band of free electrons would hold 1.06×10¹⁷ per cm³. The density-of-states mass is therefore (1.00×10¹⁷/1.06×10¹⁷)^(2/3) = 0.964 mₑ.

With four different tenths of the k-points left out of the fit, though never the two at the edges, the conductivity mass is 0.8539, 0.8619, 0.8686 and 0.8650. Its largest change, 0.013 mₑ, is taken as the error from the sampling.

For electrons at 300 K, BoltzTraP2 returned these densities and conductivities, with σ/τ in 10¹⁶ S/(m s):

| Fermi level into the band (eV) | Electrons per cm³ | xx | xy | xz | yy | yz | zz |
| --- | --- | --- | --- | --- | --- | --- | --- |
| −0.223 | 1.03×10¹⁶ | 0.0238 | 0.0001 | 0.0001 | 0.0760 | 0.0526 | 0.0380 |
| −0.203 | 2.23×10¹⁶ | 0.0515 | 0.0002 | 0.0002 | 0.1647 | 0.1141 | 0.0823 |
| −0.183 | 4.83×10¹⁶ | 0.1117 | 0.0004 | 0.0003 | 0.3570 | 0.2473 | 0.1784 |
| −0.163 | 1.05×10¹⁷ | 0.2421 | 0.0009 | 0.0007 | 0.7736 | 0.5357 | 0.3865 |
| −0.143 | 2.27×10¹⁷ | 0.5242 | 0.0019 | 0.0016 | 1.6752 | 1.1601 | 0.8369 |
| −0.123 | 4.90×10¹⁷ | 1.1341 | 0.0042 | 0.0034 | 3.6236 | 2.5094 | 1.8103 |
| −0.103 | 1.06×10¹⁸ | 2.4479 | 0.0090 | 0.0073 | 7.8190 | 5.4148 | 3.9062 |
| −0.083 | 2.27×10¹⁸ | 5.2578 | 0.0193 | 0.0158 | 16.7845 | 11.6236 | 8.3844 |
| −0.063 | 4.84×10¹⁸ | 11.1783 | 0.0410 | 0.0335 | 35.6400 | 24.6811 | 17.8006 |
| −0.043 | 1.01×10¹⁹ | 23.2815 | 0.0853 | 0.0695 | 74.0325 | 51.2671 | 36.9647 |
| −0.023 | 2.04×10¹⁹ | 46.6545 | 0.1701 | 0.1387 | 147.5520 | 102.1720 | 73.6351 |
| −0.003 | 3.87×10¹⁹ | 87.7126 | 0.3168 | 0.2586 | 274.4700 | 190.0270 | 136.8760 |
| +0.017 | 6.77×10¹⁹ | 150.9950 | 0.5373 | 0.4392 | 463.4910 | 320.7810 | 230.9840 |

Between those rows, the 1.0×10¹⁷ electrons per cm³ of a net doping of 10¹⁷ have this σ/τ, in the same unit:

```
    0.2314     0.0009     0.0007
    0.0009     0.7396     0.5122
    0.0007     0.5122     0.3695
```

Dividing by ne²/mₑ = 0.2818, also in that unit, gives 1/m in 1/mₑ:

```
    0.821     0.003     0.002
    0.003     2.625     1.818
    0.002     1.818     1.311
```

Its principal masses are 0.26 along [0 1 1], 1.2 along [1 0 0] and 28 along [0 −1 1]. The conductivity mass of grains side by side is their harmonic mean, 0.631 mₑ. The Fermi level lies 0.164 eV from the edge, inside the gap, where one parabolic band of free electrons would hold 4.38×10¹⁶ per cm³. The density-of-states mass is therefore (1.00×10¹⁷/4.38×10¹⁶)^(2/3) = 1.73 mₑ.

With four different tenths of the k-points left out of the fit, though never the two at the edges, the conductivity mass is 0.6367, 0.6395, 0.6368 and 0.6292. Its largest change, 0.0088 mₑ, is taken as the error from the sampling. BoltzTraP2's four fits and sums, for both carriers, took 16 s on 4 CPUs (AMD EPYC).

Hotter carriers reach further from the edge, where a band is no longer a parabola and other valleys begin:

| Carriers | T (K) | Lightest | Middle | Heaviest | Conductivity mass | Density-of-states mass |
| --- | --- | --- | --- | --- | --- | --- |
| holes | 300 | 0.493 | 1.26 | 1.57 | 0.867 | 0.964 |
| holes | 600 | 0.698 | 1.65 | 1.82 | 1.16 | 1.04 |
| holes | 900 | 1.07 | 2.35 | 2.45 | 1.70 | 1.14 |
| electrons | 300 | 0.256 | 1.22 | 28.3 | 0.631 | 1.73 |
| electrons | 600 | 0.358 | 1.45 | over 30 | 0.855 | 1.58 |
| electrons | 900 | 0.484 | 1.80 | over 30 | 1.13 | 1.47 |

### Polarons

A carrier in a polar crystal polarises the ions round it, and drags that cloud along. The coupling comes from the gap between the electronic permittivity ε∞ and the static one ε₀, which were calculated with the infrared response:

```
    3.436     0.001     0.001
    0.001     3.643     0.142
    0.001     0.142     3.539
```

```
   12.558     0.003    -0.042
    0.003    10.430    -1.437
   -0.042    -1.437    11.483
```

For long waves along x, y and z the longitudinal modes are the zeros of ε(ω), and each contributes a part of 1/ε∞ − 1/ε₀, here divided by three for the mean over the directions. The strongest are:

| Wave along | Energy (meV) | Frequency (THz) | Part of 1/ε∞ − 1/ε₀ |
| --- | --- | --- | --- |
| x | 23.7 | 5.73 | 0.0368 |
| z | 23.5 | 5.67 | 0.0218 |
| y | 23.4 | 5.65 | 0.0165 |
| x | 9.4 | 2.27 | 0.0152 |
| y | 24.5 | 5.93 | 0.0132 |
| z | 24.3 | 5.89 | 0.0111 |
| y | 10.5 | 2.53 | 0.0093 |
| z | 10.3 | 2.48 | 0.0082 |
| x | 15.2 | 3.67 | 0.0051 |
| y | 16.9 | 4.08 | 0.0048 |
| z | 16.5 | 3.98 | 0.0046 |
| z | 9.8 | 2.37 | 0.0042 |
| x | 14.0 | 3.38 | 0.0037 |
| y | 21.5 | 5.19 | 0.0025 |
| z | 8.6 | 2.08 | 0.0022 |
| z | 21.8 | 5.26 | 0.0022 |
| z | 13.7 | 3.31 | 0.0021 |
| y | 9.9 | 2.38 | 0.0020 |
| y | 17.9 | 4.32 | 0.0017 |
| y | 21.6 | 5.22 | 0.0017 |
| z | 7.0 | 1.69 | 0.0017 |
| x | 7.1 | 1.72 | 0.0016 |
| x | 12.5 | 3.02 | 0.0016 |
| x | 7.6 | 1.84 | 0.0012 |
| y | 6.2 | 1.50 | 0.0012 |
| x | 5.8 | 1.39 | 0.0011 |
| z | 6.3 | 1.53 | 0.0010 |
| y | 13.5 | 3.27 | 0.0010 |
| x | 7.4 | 1.80 | 0.0009 |
| z | 8.3 | 2.02 | 0.0008 |

All of them add up to 0.1951. They are replaced by the one phonon that a slow carrier would absorb as often, which is 15.4 meV at 300 K.

For holes, with their conductivity mass at 300 K, Fröhlich's coupling is α = (1/ε∞ − 1/ε₀) √(m Ry/ħω) = 0.1951 × √(0.867 × 13.606/0.0154) = 5.40. Feynman's model ties the carrier by a spring to a second particle that stands for the cloud, and chooses its two frequencies v and w, in units of ω, to make the energy least. At 0 K they are 4.25 and 2.04, which binds the polaron by 91.4 meV. At 300 K the free energy is least for 14.98 and 8.82. The length √(ħ/mω) is 23.9 Å, so the radius is 23.9 × √(3v/(2(v² − w²))) = 9.4 Å. That is only a few atoms, so the continuum is marginal. The mass rises by a factor of about (v/w)² = 2.88, and Hellwarth and Biaggio's formula gives a mobility of 3.6 cm²/(V s).

For electrons, with their conductivity mass at 300 K, Fröhlich's coupling is α = (1/ε∞ − 1/ε₀) √(m Ry/ħω) = 0.1951 × √(0.631 × 13.606/0.0154) = 4.61. Feynman's model ties the carrier by a spring to a second particle that stands for the cloud, and chooses its two frequencies v and w, in units of ω, to make the energy least. At 0 K they are 3.87 and 2.23, which binds the polaron by 76.4 meV. At 300 K the free energy is least for 14.21 and 9.20. The length √(ħ/mω) is 28.0 Å, so the radius is 28.0 × √(3v/(2(v² − w²))) = 12 Å. That spans many atoms, so the continuum applies. The mass rises by a factor of about (v/w)² = 2.39, and Hellwarth and Biaggio's formula gives a mobility of 6.9 cm²/(V s).

| Carriers | T (K) | Phonon (meV) | α | v | w | Radius (Å) | Mobility (cm²/(V s)) |
| --- | --- | --- | --- | --- | --- | --- | --- |
| holes | 300 | 15.4 | 5.40 | 14.98 | 8.82 | 9.4 | 3.6 |
| holes | 600 | 15.4 | 5.41 | 26.86 | 18.87 | 7.9 | 3.2 |
| holes | 900 | 15.3 | 5.41 | 38.67 | 29.22 | 7.2 | 2.9 |
| electrons | 300 | 15.4 | 4.61 | 14.21 | 9.20 | 12 | 6.9 |
| electrons | 600 | 15.4 | 4.61 | 25.98 | 19.37 | 10 | 5.7 |
| electrons | 900 | 15.3 | 4.62 | 37.67 | 29.80 | 9.2 | 5.1 |

The model takes one round, parabolic band, with its mass at 300 K in every row, and one phonon, and leaves out the short-range pull of the lattice, which can trap a carrier even where the radius is large.

### The undoped crystal, and its dopants

A band holds carriers as N = 2(m kT/2πħ²)^(3/2) levels at its edge would, with m the density-of-states mass above. Heat then excites nᵢ = √(N_c N_v) exp(−E_g/2kT) of each kind. The gap is 1.783 eV, as these bands have it, and is kept at its value for atoms at rest.

| T (K) | N_c (per cm³) | N_v (per cm³) | E_g/2kT | nᵢ (per cm³) | Fermi level above the valence top (eV) |
| --- | --- | --- | --- | --- | --- |
| 300 | 5.73×10¹⁹ | 2.37×10¹⁹ | 34.49 | 38900 | 0.880 |
| 600 | 1.41×10²⁰ | 7.53×10¹⁹ | 17.24 | 3.34×10¹² | 0.875 |
| 900 | 2.34×10²⁰ | 1.59×10²⁰ | 11.50 | 1.96×10¹⁵ | 0.877 |

A singly charged acceptor that kept the band's shape would hold one of its holes as a hydrogen atom does. With the mean static permittivity of 11.49, it is bound by 13.606 eV × 0.867/11.49² = 89.3 meV, at a radius of 0.529 Å × 11.49/0.867 = 7.0 Å.

A singly charged donor that kept the band's shape would hold one of its electrons as a hydrogen atom does. With the mean static permittivity of 11.49, it is bound by 13.606 eV × 0.631/11.49² = 65.0 meV, at a radius of 0.529 Å × 11.49/0.631 = 9.6 Å. The band is far from round, and a carrier that can't spread along one axis is bound more tightly, so this is rough.

Doping fills the band, which moves the absorption edge up once the Fermi level is inside it, and the free carriers reflect light below their plasma energy ħ√((σ/τ)/(ε_vac ε∞)), where ε_vac is the vacuum's permittivity. Carriers with a mass over 3 are left out. With a mean ε∞ of 3.54, at 300 K:

| Carriers | Per cm³ | Fermi level into the band (eV) | Mean σ/τ (10¹⁶ S/(m s)) | Plasma energy (eV) |
| --- | --- | --- | --- | --- |
| holes | 10¹⁸ | −0.081 | 3.25 | 0.0212 |
| holes | 10¹⁹ | −0.019 | 32.2 | 0.0667 |
| holes | 10²⁰ | +0.071 | 290 | 0.200 |
| holes | 10²¹ | +0.268 | 531 | 0.271 |
| electrons | 10¹⁸ | −0.104 | 4.46 | 0.0248 |
| electrons | 10¹⁹ | −0.043 | 44.3 | 0.0782 |
| electrons | 10²⁰ | +0.033 | 400 | 0.235 |
| electrons | 10²¹ | +0.261 | 960 | 0.364 |

### The Hall effect

With one kind of carrier alone, a Hall measurement gives n/r in place of the carriers' density n. With one time between collisions, the factor r is 1 for a single parabolic band, and departs from it where bands are warped or where light and heavy carriers conduct together. The sums were taken on a mesh of 63×45×45. For each carrier, S is the sum of v²(−∂f/∂E) along an axis, in 1/mₑ, and A is that of the slopes times the band's curvature in the plane of two axes, in 1/mₑ². For a field along axis 3, r₃ = A₁₂/(S₁S₂), and likewise for the others. None is given where the carriers would have to move along an axis with a mass over 3, since they would hop. A time that changes with energy would raise r.

For holes, axes 1, 2 and 3 lie along [0 1 1], [−1 2 −2] and (0.99, 0.08, −0.12).

| T (K) | Per cm³ | S₁ | S₂ | S₃ | A₂₃ | A₁₃ | A₁₂ | r₁ | r₂ | r₃ |
| --- | --- | --- | --- | --- | --- | --- | --- | --- | --- | --- |
| 300 | 10¹⁷ | 2.030 | 0.7964 | 0.6349 | 0.5057 | 1.291 | 1.627 | 1.00 | 1.00 | 1.01 |
| 300 | 10¹⁹ | 2.004 | 0.7914 | 0.6348 | 0.5029 | 1.275 | 1.598 | 1.00 | 1.00 | 1.01 |
| 300 | 10²⁰ | 1.735 | 0.7322 | 0.6189 | 0.4594 | 1.084 | 1.290 | 1.01 | 1.01 | 1.02 |
| 600 | 10¹⁷ | 1.433 | 0.6058 | 0.5500 | 0.3662 | 0.8785 | 0.9964 | 1.10 | 1.11 | 1.15 |
| 600 | 10¹⁹ | 1.408 | 0.5978 | 0.5465 | 0.3604 | 0.8615 | 0.9704 | 1.10 | 1.12 | 1.15 |
| 600 | 10²⁰ | 1.194 | 0.5254 | 0.5120 | 0.3070 | 0.7135 | 0.7482 | 1.14 | 1.17 | 1.19 |
| 900 | 10¹⁷ | 0.9319 | 0.4109 | 0.4230 | 0.2289 | 0.5408 | 0.5541 | 1.32 | 1.37 | 1.45 |
| 900 | 10¹⁹ | 0.9174 | 0.4055 | 0.4198 | 0.2250 | 0.5310 | 0.5406 | 1.32 | 1.38 | 1.45 |
| 900 | 10²⁰ | 0.7959 | 0.3589 | 0.3908 | 0.1918 | 0.4486 | 0.4300 | 1.37 | 1.44 | 1.51 |

For electrons, axes 1, 2 and 3 lie along [0 −1 −1], [−1 0 0] and [0 −1 1].

| T (K) | Per cm³ | S₁ | S₂ | S₃ | A₂₃ | A₁₃ | A₁₂ | r₃ |
| --- | --- | --- | --- | --- | --- | --- | --- | --- |
| 300 | 10¹⁷ | 3.900 | 0.8213 | 0.03535 | 0.02653 | 0.02912 | 3.211 | 1.00 |
| 300 | 10¹⁹ | 3.860 | 0.8169 | 0.03455 | 0.02566 | 0.02326 | 3.159 | 1.00 |
| 300 | 10²⁰ | 3.455 | 0.7771 | 0.03096 | 0.02161 | −0.01736 | 2.662 | 0.99 |
| 600 | 10¹⁷ | 2.791 | 0.6874 | 0.02937 | 0.02005 | −0.03360 | 1.923 | 1.00 |
| 600 | 10¹⁹ | 2.759 | 0.6835 | 0.02920 | 0.01987 | −0.03537 | 1.886 | 1.00 |
| 600 | 10²⁰ | 2.469 | 0.6473 | 0.02791 | 0.01850 | −0.04904 | 1.553 | 0.97 |
| 900 | 10¹⁷ | 2.066 | 0.5565 | 0.02423 | 0.01508 | −0.04577 | 1.156 | 1.01 |
| 900 | 10¹⁹ | 2.044 | 0.5529 | 0.02410 | 0.01494 | −0.04634 | 1.132 | 1.00 |
| 900 | 10²⁰ | 1.851 | 0.5201 | 0.02284 | 0.01371 | −0.05039 | 0.9240 | 0.96 |

### Limits

A mass's error bar is its largest change when a tenth of the k-points is left out of the fit. That covers the sampling alone, and not the functional or the model. Along [0 −1 1] the electrons' mass is over 3, so their motion that way would be by hopping, and band transport's values along it aren't to be believed. Spin–orbit coupling is left out of F2-1, though heavy elements make up much of a band edge in the run that relaxed the cell, so that side's mass is uncertain. Any open shell's filling is the one in which the run settled, and wasn't compared with others. No Boltzmann mobility is given. Moments that heat has disordered would scatter the carriers and change their bands, which this calculation leaves out. Whether the crystal can be doped is a question for its defects.

## The gap against temperature of Cs8Sr2Mn2HgPb3Br24 in polymorph F2

Structure: F2-1 (P-1), 40 atoms, which stands for 65% of the polymorph's weight at 300 K; these results are for that ordering alone
Spins: collinear, with opposed sublattices (Mn↑, Mn↓), held fully ordered at every temperature; U − J: Mn 1.7 eV, from the calculation of the Hubbard U

Atoms move even at 0 K, and that moves the band edges. The shift is found here by freezing the motion. In a supercell every phonon is given its root mean square amplitude at a temperature, with a random sign, and DFT gives the levels of that one arrangement. Each pattern of signs is calculated forward and reversed, which cancels every term that is odd in the displacements, and several patterns show how much is left of the cross terms between modes. The same signs serve at every temperature. Freezing the atoms is sound between levels that lie far more than a phonon's energy apart, and is rough for closer ones.

The levels are from VASP with r²SCAN+rVV10+U at a cutoff of 500 eV. The density is summed at the one wave vector (¼, ¼, ¼) of the supercell, which can split degenerate levels a little, and the wave vectors of the band edges are added with no weight. The weighted point alone sets the Fermi level, so the occupations that VASP prints at the others mean nothing, and the edges are found by counting bands. Only differences from the same supercell at rest are used. A single edge's shift is measured from the cell's mean electrostatic potential, and only the gap's is free of that reference.

### The magnetic state

The crystal's own cell was first run in r²SCAN+rVV10+U with its moment free, at 600 eV and on a 3×2×2 mesh. VASP's last line, and its levels at the edges, were:

```
   1 F= -.87600175E+03 E0= -.87600175E+03  d E =-.188677E-14  mag=     0.0000
 spin component 1
 k-point     2 :       0.3333    0.0000    0.0000
  band No.  band energies     occupation
    178      -0.0156      1.00000
    179       0.3884      1.00000
    180       2.5238      0.00000
    181       3.7720      0.00000
 spin component 1
 k-point     3 :       0.0000    0.5000    0.0000
  band No.  band energies     occupation
    178       0.0217      1.00000
    179       0.1394      1.00000
    180       2.2036      0.00000
    181       3.8909      0.00000
```

The moments within the atoms' spheres, in μB, are +4.54 on Mn and −4.54 on Mn, and the gap is 1.815 eV. Every supercell is held at this cell's net moment, 0 μB for each cell in it, and takes these edges' wave vectors. The supercells' energies can't be compared with this one, as their cutoff and wave vectors differ.

### The supercells and their phonons

A displaced supercell samples only the phonons whose waves fit it, so it should be wide in every direction. Among the multiples of the cell of its size, the roundest was taken. There is no smaller one to check it against.

| Supercell | Atoms | Rows, in the cell's vectors | Lengths (Å) | Volume (Å³) |
| --- | --- | --- | --- | --- |
| Main | 40 | 1 0 0; 0 1 0; 0 0 1 | 7.99, 13.97, 13.98 | 1465 |

The phonons come from PET-MAD, a potential learned from r²SCAN, which is the one meant here unless another is named, by displacements of 0.02 Å at DFT's lattice. Its atoms were first relaxed, and moved by at most 0.182 Å. The modes are then laid on DFT's own positions. The main supercell has 117 modes besides the translations, all real. Their frequencies in THz are:

```
0.49 0.54 0.68 0.70 0.74 0.77 0.78 0.79 0.83 0.88 0.90 0.91 0.93 0.94 0.97 0.97
0.98 0.98 1.02 1.05 1.07 1.08 1.09 1.15 1.17 1.18 1.19 1.21 1.24 1.31 1.33 1.34
1.35 1.37 1.42 1.42 1.44 1.44 1.48 1.50 1.52 1.54 1.59 1.59 1.62 1.63 1.63 1.65
1.66 1.72 1.74 1.78 1.79 1.80 1.81 1.86 1.87 1.89 1.89 1.94 1.96 2.03 2.03 2.05
2.06 2.07 2.09 2.12 2.14 2.16 2.18 2.27 2.28 2.44 2.48 2.50 2.61 2.64 2.65 2.70
2.71 2.73 2.81 2.86 2.94 2.96 2.97 3.03 3.21 3.22 3.23 3.29 3.33 3.36 3.44 3.51
3.55 3.64 3.69 3.80 3.97 4.14 4.25 4.54 4.72 4.81 4.82 4.93 4.96 5.09 5.15 5.21
5.37 5.43 5.46 5.55 5.65
```

A mode of angular frequency ω has the mean square amplitude σ² = (ħ/2ω) coth(ħω/2kT), in coordinates weighted by the square root of the mass. Summed over the modes, that gives each element's root mean square displacement along one axis, in pm:

| T (K) | Mn | Br | Sr | Cs | Hg | Pb |
| --- | --- | --- | --- | --- | --- | --- |
| 0 | 4.8 | 5.9 | 4.6 | 5.5 | 4.8 | 3.7 |
| 75 | 5.9 | 9.7 | 6.3 | 9.5 | 9.2 | 5.9 |
| 150 | 7.6 | 13.4 | 8.4 | 13.2 | 12.9 | 8.1 |
| 300 | 10.4 | 18.9 | 11.7 | 18.5 | 18.1 | 11.3 |
| 600 | 14.6 | 26.6 | 16.5 | 26.2 | 25.6 | 16.0 |

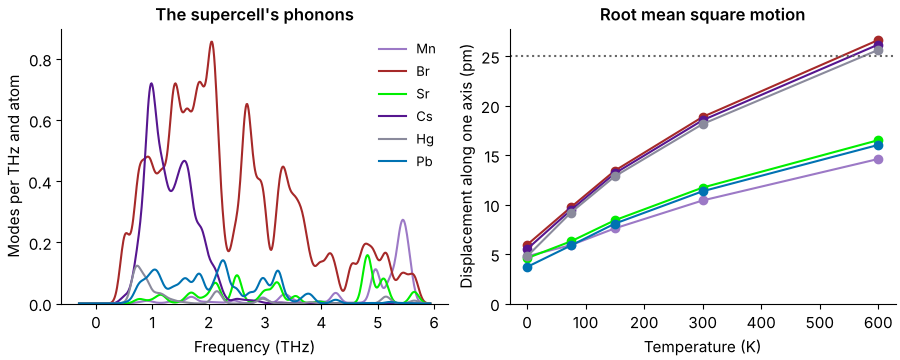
The phonons from which the supercell of 40 atoms is displaced, divided among the elements by their shares of each mode's kinetic energy (left), and each element's harmonic motion (right). Temperatures at which any element passes the dotted line aren't used.

Harmonic motion is taken as a guide only up to 25 pm, and the supercells are displaced as at 0, 150 and 300 K.

### The main supercell, of 40 atoms

At rest its 358 electrons fill 179 and 179 bands in the two spins. VASP's settings, its cycles and its levels round the gap were:

```
ENCUT = 500
EDIFF = 1.2e-05
NBANDS = 215
ISMEAR = 0
SIGMA = 0.02
ISPIN = 2
NUPDOWN = 0
LDAU = True
LDAUL = 2 -1 -1 -1 -1 -1
LDAUU = 1.7 0.0 0.0 0.0 0.0 0.0
METAGGA = R2SCAN
LUSE_VDW = True
BPARAM = 11.95
CPARAM = 0.0093
ISYM = -1
```

```
       N       E                     dE             d eps       ncg     rms          rms(c)
DAV:   1     0.501551187007E+04    0.50155E+04   -0.13719E+05  2740   0.157E+03
DAV:   2     0.298773956099E+03   -0.47167E+04   -0.45693E+04  3675   0.617E+02
DAV:   3    -0.803193216444E+03   -0.11020E+04   -0.10516E+04  4920   0.395E+02
DAV:   4    -0.962515070656E+03   -0.15932E+03   -0.15668E+03  5160   0.153E+02
DAV:   5    -0.974569558699E+03   -0.12054E+02   -0.11863E+02  3980   0.361E+01
DAV:   6    -0.977500378691E+03   -0.29308E+01   -0.29025E+01  5160   0.272E+01    0.364E+01
DAV:   7    -0.877548523086E+03    0.99952E+02   -0.97425E+01  4490   0.580E+01    0.220E+01
DAV:   8    -0.877266753260E+03    0.28177E+00   -0.81013E+00  5100   0.174E+01    0.178E+01
DAV:   9    -0.875677062428E+03    0.15897E+01   -0.71626E+00  4740   0.136E+01    0.105E+01
DAV:  10    -0.875900002512E+03   -0.22294E+00   -0.45425E+00  4630   0.641E+00    0.600E+00
DAV:  11    -0.876010242492E+03   -0.11024E+00   -0.51968E-01  4910   0.409E+00    0.399E+00
DAV:  12    -0.875953527337E+03    0.56715E-01   -0.25027E-01  4690   0.216E+00    0.160E+00
DAV:  13    -0.875947352699E+03    0.61746E-02   -0.98010E-02  4590   0.950E-01    0.655E-01
DAV:  14    -0.875949149191E+03   -0.17965E-02   -0.11095E-02  4860   0.524E-01    0.338E-01
DAV:  15    -0.875949080923E+03    0.68268E-04   -0.40690E-03  4690   0.513E-01    0.196E-01
DAV:  16    -0.875949287451E+03   -0.20653E-03   -0.28942E-03  4730   0.182E-01    0.149E-01
DAV:  17    -0.875949388200E+03   -0.10075E-03   -0.65438E-04  4550   0.208E-01    0.711E-02
DAV:  18    -0.875949408149E+03   -0.19949E-04   -0.21457E-04  4340   0.565E-02    0.496E-02
DAV:  19    -0.875949390902E+03    0.17247E-04   -0.46933E-05  2720   0.931E-02    0.297E-02
DAV:  20    -0.875949389096E+03    0.18063E-05   -0.37556E-05  2260   0.403E-02
   1 F= -.87594939E+03 E0= -.87594939E+03  d E =-.132583E-13  mag=     0.0000
```

```
 spin component 1
 k-point     2 :       0.3333    0.0000    0.0000
  band No.  band energies     occupation
    174      -0.4628      1.00000
    175      -0.4573      1.00000
    176      -0.2978      1.00000
    177      -0.1640      1.00000
    178      -0.0198      1.00000
    179       0.3871      0.00007
    180       2.5196      0.00000
    181       3.7823      0.00000
    182       4.0351      0.00000
    183       4.4138      0.00000
    184       4.5376      0.00000
    185       4.5538      0.00000
 spin component 1
 k-point     3 :       0.0000   -0.5000    0.0000
  band No.  band energies     occupation
    174      -0.4392      1.00000
    175      -0.4343      1.00000
    176      -0.1264      1.00000
    177       0.0095      1.00000
    178       0.0213      1.00000
    179       0.1425      1.00000
    180       2.2007      0.00000
    181       3.8916      0.00000
    182       4.2549      0.00000
    183       4.2921      0.00000
    184       4.5101      0.00000
    185       4.5388      0.00000
```

In the supercell's zone the valence edge lies at (0.333, 0, 0) in spin 1 (the other spin's is within 10 meV), and the conduction edge at (0, −0.5, 0) in spin 1 (the other spin's is within 10 meV). The gap at rest is 2.2007 − 0.3871 = 1.8136 eV, the energy is −875.9494 eV, and the root mean square force 0.028 eV/Å.

Vibrations mix levels that are closer than a phonon's energy, which here reaches 23 meV. So each edge is followed as the mean of a group of levels, cut off at the widest spacing that starts within 35 meV of the edge and ends beyond 35 meV. That is one level for the valence edge, at 0.3871 eV, and one level for the conduction edge, at 2.2007 eV. Their separation at rest is 1.8136 eV, and its change is taken as the gap's shift.

#### Main supercell at 0 K

Pattern 1, forward: 20 cycles, energy −875.6625 eV, root mean square force 0.158 eV/Å.

```
 spin component 1
 k-point     2 :       0.3333    0.0000    0.0000
  band No.  band energies     occupation
    174      -0.4244      1.00000
    175      -0.3759      1.00000
    176      -0.3136      1.00000
    177      -0.1313      1.00000
    178       0.0535      1.00000
    179       0.4197      1.00000
    180       2.4583      0.00000
    181       3.8060      0.00000
    182       4.1215      0.00000
    183       4.4066      0.00000
    184       4.4327      0.00000
    185       4.4541      0.00000
 spin component 1
 k-point     3 :       0.0000   -0.5000    0.0000
  band No.  band energies     occupation
    174      -0.4051      1.00000
    175      -0.3139      1.00000
    176      -0.0819      1.00000
    177      -0.0075      1.00000
    178       0.0258      1.00000
    179       0.2016      1.00000
    180       2.1540      0.00000
    181       3.9900      0.00000
    182       4.2232      0.00000
    183       4.3087      0.00000
    184       4.4062      0.00000
    185       4.4133      0.00000
```

Pattern 1, reversed: 22 cycles, energy −875.6410 eV, root mean square force 0.172 eV/Å.

```
 spin component 1
 k-point     2 :       0.3333    0.0000    0.0000
  band No.  band energies     occupation
    174      -0.3665      1.00000
    175      -0.3294      1.00000
    176      -0.2109      1.00000
    177      -0.2054      1.00000
    178      -0.0570      1.00000
    179       0.3608      1.00000
    180       2.5627      0.00000
    181       3.7669      0.00000
    182       3.9270      0.00000
    183       4.3348      0.00000
    184       4.6487      0.00000
    185       4.6538      0.00000
 spin component 1
 k-point     3 :       0.0000   -0.5000    0.0000
  band No.  band energies     occupation
    174      -0.3300      1.00000
    175      -0.3079      1.00000
    176      -0.1720      1.00000
    177      -0.0045      1.00000
    178       0.0374      1.00000
    179       0.1532      1.00000
    180       2.2471      0.00000
    181       3.7892      0.00000
    182       4.2172      0.00000
    183       4.2514      0.00000
    184       4.6031      0.00000
    185       4.6420      0.00000
```

Pattern 2, forward: 23 cycles, energy −875.6301 eV, root mean square force 0.166 eV/Å.

```
 spin component 1
 k-point     2 :       0.3333    0.0000    0.0000
  band No.  band energies     occupation
    174      -0.4136      1.00000
    175      -0.3723      1.00000
    176      -0.2560      1.00000
    177      -0.1094      1.00000
    178       0.0595      1.00000
    179       0.4014      1.00000
    180       2.2828      0.00000
    181       3.7879      0.00000
    182       3.9337      0.00000
    183       4.2840      0.00000
    184       4.4891      0.00000
    185       4.5129      0.00000
 spin component 1
 k-point     3 :       0.0000   -0.5000    0.0000
  band No.  band energies     occupation
    174      -0.3958      1.00000
    175      -0.3332      1.00000
    176      -0.0690      1.00000
    177       0.0806      1.00000
    178       0.1185      1.00000
    179       0.1635      1.00000
    180       1.9896      0.00000
    181       3.8359      0.00000
    182       4.1561      0.00000
    183       4.2149      0.00000
    184       4.4347      0.00000
    185       4.4980      0.00000
```

Pattern 2, reversed: 19 cycles, energy −875.6754 eV, root mean square force 0.152 eV/Å.

```
 spin component 1
 k-point     2 :       0.3333    0.0000    0.0000
  band No.  band energies     occupation
    174      -0.4370      1.00000
    175      -0.4179      1.00000
    176      -0.3124      1.00000
    177      -0.2143      1.00000
    178      -0.0770      1.00000
    179       0.3876      0.00042
    180       2.7636      0.00000
    181       3.7629      0.00000
    182       4.1204      0.00000
    183       4.4946      0.00000
    184       4.5738      0.00000
    185       4.5800      0.00000
 spin component 1
 k-point     3 :       0.0000   -0.5000    0.0000
  band No.  band energies     occupation
    174      -0.4130      1.00000
    175      -0.4045      1.00000
    176      -0.1768      1.00000
    177      -0.0713      1.00000
    178      -0.0378      1.00000
    179       0.1424      1.00000
    180       2.4238      0.00000
    181       3.9424      0.00000
    182       4.2747      0.00000
    183       4.4050      0.00000
    184       4.5541      0.00000
    185       4.5657      0.00000
```

Pattern 3, forward: 23 cycles, energy −875.6765 eV, root mean square force 0.146 eV/Å.

```
 spin component 1
 k-point     2 :       0.3333    0.0000    0.0000
  band No.  band energies     occupation
    174      -0.4377      1.00000
    175      -0.4007      1.00000
    176      -0.2825      1.00000
    177      -0.0984      1.00000
    178       0.0588      1.00000
    179       0.4843      1.00000
    180       2.6671      0.00000
    181       3.7242      0.00000
    182       4.0557      0.00000
    183       4.3760      0.00000
    184       4.4674      0.00000
    185       4.4747      0.00000
 spin component 1
 k-point     3 :       0.0000   -0.5000    0.0000
  band No.  band energies     occupation
    174      -0.4017      1.00000
    175      -0.3731      1.00000
    176      -0.0772      1.00000
    177       0.0079      1.00000
    178       0.1681      1.00000
    179       0.2359      1.00000
    180       2.3397      0.00000
    181       3.8543      0.00000
    182       4.2081      0.00000
    183       4.2698      0.00000
    184       4.4535      0.00000
    185       4.4811      0.00000
```

Pattern 3, reversed: 20 cycles, energy −875.6699 eV, root mean square force 0.152 eV/Å.

```
 spin component 1
 k-point     2 :       0.3333    0.0000    0.0000
  band No.  band energies     occupation
    174      -0.4188      1.00000
    175      -0.3940      1.00000
    176      -0.2681      1.00000
    177      -0.2398      1.00000
    178      -0.0718      1.00000
    179       0.3337      0.81702
    180       2.3732      0.00000
    181       3.8215      0.00000
    182       4.0231      0.00000
    183       4.4582      0.00000
    184       4.5803      0.00000
    185       4.5970      0.00000
 spin component 1
 k-point     3 :       0.0000   -0.5000    0.0000
  band No.  band energies     occupation
    174      -0.3915      1.00000
    175      -0.3728      1.00000
    176      -0.2087      1.00000
    177      -0.1522      1.00000
    178       0.0411      1.00000
    179       0.1300      1.00000
    180       2.0754      0.00000
    181       3.9408      0.00000
    182       4.2510      0.00000
    183       4.3186      0.00000
    184       4.5228      0.00000
    185       4.5705      0.00000
```

| Pattern | Separation, forward (eV) | Reversed (eV) | Their mean (eV) | Less that at rest (meV) | Valence edge's shift (meV) | Conduction edge's shift (meV) |
| --- | --- | --- | --- | --- | --- | --- |
| 1 | 1.7343 | 1.8863 | 1.8103 | −3.3 | +3.1 | −0.2 |
| 2 | 1.5882 | 2.0362 | 1.8122 | −1.4 | +7.4 | +6.0 |
| 3 | 1.8554 | 1.7417 | 1.7986 | −15.0 | +21.9 | +6.9 |

The mean shift of the gap is −6.6 meV, with a standard error of 4.3 meV over the 3 patterns.

#### Main supercell at 150 K

Pattern 1, forward: 21 cycles, energy −875.0905 eV, root mean square force 0.221 eV/Å.

```
 spin component 1
 k-point     2 :       0.3333    0.0000    0.0000
  band No.  band energies     occupation
    174      -0.3858      1.00000
    175      -0.3204      1.00000
    176      -0.2166      1.00000
    177      -0.1044      1.00000
    178       0.0785      1.00000
    179       0.3831      1.00000
    180       2.3522      0.00000
    181       3.8437      0.00000
    182       4.1032      0.00000
    183       4.3425      0.00000
    184       4.3649      0.00000
    185       4.4086      0.00000
 spin component 1
 k-point     3 :       0.0000   -0.5000    0.0000
  band No.  band energies     occupation
    174      -0.3405      1.00000
    175      -0.2234      1.00000
    176      -0.0818      1.00000
    177      -0.0309      1.00000
    178       0.0277      1.00000
    179       0.2304      1.00000
    180       2.0887      0.00000
    181       4.0017      0.00000
    182       4.1376      0.00000
    183       4.2484      0.00000
    184       4.3378      0.00000
    185       4.3533      0.00000
```

Pattern 1, reversed: 21 cycles, energy −874.9084 eV, root mean square force 0.267 eV/Å.

```
 spin component 1
 k-point     2 :       0.3333    0.0000    0.0000
  band No.  band energies     occupation
    174      -0.2880      1.00000
    175      -0.2561      1.00000
    176      -0.2284      1.00000
    177      -0.1710      1.00000
    178      -0.0473      1.00000
    179       0.3102      1.00000
    180       2.5636      0.00000
    181       3.7433      0.00000
    182       3.8889      0.00000
    183       4.3011      0.00000
    184       4.6689      0.00000
    185       4.6826      0.00000
 spin component 1
 k-point     3 :       0.0000   -0.5000    0.0000
  band No.  band energies     occupation
    174      -0.2661      1.00000
    175      -0.2211      1.00000
    176      -0.1902      1.00000
    177      -0.0027      1.00000
    178       0.0239      1.00000
    179       0.1441      1.00000
    180       2.2933      0.00000
    181       3.7448      0.00000
    182       4.1276      0.00000
    183       4.2261      0.00000
    184       4.6354      0.00000
    185       4.6556      0.00000
```

Pattern 2, forward: 23 cycles, energy −874.9826 eV, root mean square force 0.237 eV/Å.

```
 spin component 1
 k-point     2 :       0.3333    0.0000    0.0000
  band No.  band energies     occupation
    174      -0.3341      1.00000
    175      -0.2749      1.00000
    176      -0.2242      1.00000
    177      -0.0660      1.00000
    178       0.0973      1.00000
    179       0.3942      1.00000
    180       2.1191      0.00000
    181       3.7939      0.00000
    182       3.8605      0.00000
    183       4.1743      0.00000
    184       4.3915      0.00000
    185       4.4132      0.00000
 spin component 1
 k-point     3 :       0.0000   -0.5000    0.0000
  band No.  band energies     occupation
    174      -0.3089      1.00000
    175      -0.2589      1.00000
    176      -0.0326      1.00000
    177       0.0818      1.00000
    178       0.1422      1.00000
    179       0.2235      1.00000
    180       1.8642      0.00000
    181       3.8046      0.00000
    182       4.0399      0.00000
    183       4.1952      0.00000
    184       4.3075      0.00000
    185       4.4058      0.00000
```

Pattern 2, reversed: 21 cycles, energy −875.0806 eV, root mean square force 0.237 eV/Å.

```
 spin component 1
 k-point     2 :       0.3333    0.0000    0.0000
  band No.  band energies     occupation
    174      -0.3898      1.00000
    175      -0.3414      1.00000
    176      -0.3177      1.00000
    177      -0.2431      1.00000
    178      -0.0974      1.00000
    179       0.3300      0.00490
    180       2.9093      0.00000
    181       3.7304      0.00000
    182       4.1333      0.00000
    183       4.4739      0.00000
    184       4.6221      0.00000
    185       4.6319      0.00000
 spin component 1
 k-point     3 :       0.0000   -0.5000    0.0000
  band No.  band energies     occupation
    174      -0.3596      1.00000
    175      -0.3407      1.00000
    176      -0.1991      1.00000
    177      -0.1350      1.00000
    178      -0.0684      1.00000
    179       0.0797      1.00000
    180       2.5696      0.00000
    181       3.9379      0.00000
    182       4.1906      0.00000
    183       4.4189      0.00000
    184       4.5105      0.00000
    185       4.5672      0.00000
```

Pattern 3, forward: 20 cycles, energy −875.1029 eV, root mean square force 0.224 eV/Å.

```
 spin component 1
 k-point     2 :       0.3333    0.0000    0.0000
  band No.  band energies     occupation
    174      -0.4060      1.00000
    175      -0.3627      1.00000
    176      -0.2469      1.00000
    177      -0.0733      1.00000
    178       0.0494      1.00000
    179       0.5097      1.00000
    180       2.7192      0.00000
    181       3.6695      0.00000
    182       4.0858      0.00000
    183       4.3491      0.00000
    184       4.4349      0.00000
    185       4.4498      0.00000
 spin component 1
 k-point     3 :       0.0000   -0.5000    0.0000
  band No.  band energies     occupation
    174      -0.3551      1.00000
    175      -0.3313      1.00000
    176      -0.0560      1.00000
    177       0.0108      1.00000
    178       0.1419      1.00000
    179       0.3050      1.00000
    180       2.4079      0.00000
    181       3.8421      0.00000
    182       4.1368      0.00000
    183       4.2419      0.00000
    184       4.4156      0.00000
    185       4.4793      0.00000
```

Pattern 3, reversed: 20 cycles, energy −875.1249 eV, root mean square force 0.216 eV/Å.

```
 spin component 1
 k-point     2 :       0.3333    0.0000    0.0000
  band No.  band energies     occupation
    174      -0.4209      1.00000
    175      -0.3910      1.00000
    176      -0.2680      1.00000
    177      -0.2244      1.00000
    178      -0.0790      1.00000
    179       0.2994      1.00000
    180       2.3073      0.00000
    181       3.8178      0.00000
    182       4.0150      0.00000
    183       4.4775      0.00000
    184       4.5737      0.00000
    185       4.5907      0.00000
 spin component 1
 k-point     3 :       0.0000   -0.5000    0.0000
  band No.  band energies     occupation
    174      -0.3833      1.00000
    175      -0.3692      1.00000
    176      -0.2693      1.00000
    177      -0.1607      1.00000
    178       0.0356      1.00000
    179       0.1132      1.00000
    180       2.0456      0.00000
    181       3.9743      0.00000
    182       4.1872      0.00000
    183       4.3572      0.00000
    184       4.5053      0.00000
    185       4.5443      0.00000
```

| Pattern | Separation, forward (eV) | Reversed (eV) | Their mean (eV) | Less that at rest (meV) | Valence edge's shift (meV) | Conduction edge's shift (meV) |
| --- | --- | --- | --- | --- | --- | --- |
| 1 | 1.7056 | 1.9831 | 1.8443 | +30.8 | −40.4 | −9.7 |
| 2 | 1.4700 | 2.2396 | 1.8548 | +41.2 | −25.0 | +16.2 |
| 3 | 1.8982 | 1.7462 | 1.8222 | +8.6 | +17.5 | +26.1 |

The mean shift of the gap is +26.9 meV, with a standard error of 9.6 meV over the 3 patterns.

#### Main supercell at 300 K

Pattern 1, forward: 20 cycles, energy −874.2127 eV, root mean square force 0.313 eV/Å.

```
 spin component 1
 k-point     2 :       0.3333    0.0000    0.0000
  band No.  band energies     occupation
    174      -0.3373      1.00000
    175      -0.2812      1.00000
    176      -0.1416      1.00000
    177      -0.0348      1.00000
    178       0.1103      1.00000
    179       0.3609      1.00000
    180       2.2739      0.00000
    181       3.8604      0.00000
    182       4.0851      0.00000
    183       4.2626      0.00000
    184       4.2853      0.00000
    185       4.3401      0.00000
 spin component 1
 k-point     3 :       0.0000   -0.5000    0.0000
  band No.  band energies     occupation
    174      -0.2515      1.00000
    175      -0.1534      1.00000
    176      -0.0843      1.00000
    177      -0.0485      1.00000
    178       0.0819      1.00000
    179       0.2602      1.00000
    180       2.0382      0.00000
    181       4.0065      0.00000
    182       4.0766      0.00000
    183       4.1946      0.00000
    184       4.2561      0.00000
    185       4.2848      0.00000
```

Pattern 1, reversed: 23 cycles, energy −873.5405 eV, root mean square force 0.477 eV/Å.

```
 spin component 1
 k-point     2 :       0.3333    0.0000    0.0000
  band No.  band energies     occupation
    174      -0.2910      1.00000
    175      -0.1777      1.00000
    176      -0.1504      1.00000
    177      -0.1086      1.00000
    178      -0.0199      1.00000
    179       0.2641      1.00000
    180       2.5390      0.00000
    181       3.7149      0.00000
    182       3.8309      0.00000
    183       4.2527      0.00000
    184       4.6547      0.00000
    185       4.7044      0.00000
 spin component 1
 k-point     3 :       0.0000   -0.5000    0.0000
  band No.  band energies     occupation
    174      -0.2043      1.00000
    175      -0.1528      1.00000
    176      -0.0997      1.00000
    177      -0.0177      1.00000
    178       0.0289      1.00000
    179       0.1599      1.00000
    180       2.3191      0.00000
    181       3.6948      0.00000
    182       4.0212      0.00000
    183       4.1704      0.00000
    184       4.6020      0.00000
    185       4.6503      0.00000
```

Pattern 2, forward: 23 cycles, energy −873.9885 eV, root mean square force 0.331 eV/Å.

```
 spin component 1
 k-point     2 :       0.3333    0.0000    0.0000
  band No.  band energies     occupation
    174      -0.2421      1.00000
    175      -0.2148      1.00000
    176      -0.1332      1.00000
    177      -0.0208      1.00000
    178       0.1281      1.00000
    179       0.3976      1.00000
    180       1.9814      0.00000
    181       3.7321      0.00000
    182       3.8125      0.00000
    183       4.0601      0.00000
    184       4.3112      0.00000
    185       4.3458      0.00000
 spin component 1
 k-point     3 :       0.0000   -0.5000    0.0000
  band No.  band energies     occupation
    174      -0.2287      1.00000
    175      -0.1656      1.00000
    176      -0.0112      1.00000
    177       0.0885      1.00000
    178       0.1684      1.00000
    179       0.2948      1.00000
    180       1.7567      0.00000
    181       3.7524      0.00000
    182       3.9150      0.00000
    183       4.1538      0.00000
    184       4.2185      0.00000
    185       4.3090      0.00000
```

Pattern 2, reversed: 19 cycles, energy −874.1703 eV, root mean square force 0.352 eV/Å.

```
 spin component 1
 k-point     2 :       0.3333    0.0000    0.0000
  band No.  band energies     occupation
    174      -0.3539      1.00000
    175      -0.3150      1.00000
    176      -0.2601      1.00000
    177      -0.2118      1.00000
    178      -0.0900      1.00000
    179       0.2877      0.99350
    180       3.0313      0.00000
    181       3.7000      0.00000
    182       4.1434      0.00000
    183       4.4379      0.00000
    184       4.5492      0.00000
    185       4.6286      0.00000
 spin component 1
 k-point     3 :       0.0000   -0.5000    0.0000
  band No.  band energies     occupation
    174      -0.2922      1.00000
    175      -0.2844      1.00000
    176      -0.1776      1.00000
    177      -0.1602      1.00000
    178      -0.0939      1.00000
    179       0.0402      1.00000
    180       2.6960      0.00000
    181       3.9338      0.00000
    182       4.1219      0.00000
    183       4.3132      0.00000
    184       4.4652      0.00000
    185       4.4866      0.00000
```

Pattern 3, forward: 23 cycles, energy −874.2206 eV, root mean square force 0.339 eV/Å.

```
 spin component 1
 k-point     2 :       0.3333    0.0000    0.0000
  band No.  band energies     occupation
    174      -0.3344      1.00000
    175      -0.2892      1.00000
    176      -0.2065      1.00000
    177      -0.0492      1.00000
    178       0.0633      1.00000
    179       0.5577      1.00000
    180       2.7778      0.00000
    181       3.6178      0.00000
    182       4.1108      0.00000
    183       4.3053      0.00000
    184       4.3819      0.00000
    185       4.3995      0.00000
 spin component 1
 k-point     3 :       0.0000   -0.5000    0.0000
  band No.  band energies     occupation
    174      -0.2860      1.00000
    175      -0.2575      1.00000
    176      -0.0299      1.00000
    177       0.0224      1.00000
    178       0.1261      1.00000
    179       0.3996      1.00000
    180       2.4905      0.00000
    181       3.8311      0.00000
    182       4.0806      0.00000
    183       4.1984      0.00000
    184       4.3559      0.00000
    185       4.4207      0.00000
```

Pattern 3, reversed: 21 cycles, energy −874.2874 eV, root mean square force 0.313 eV/Å.

```
 spin component 1
 k-point     2 :       0.3333    0.0000    0.0000
  band No.  band energies     occupation
    174      -0.3950      1.00000
    175      -0.3564      1.00000
    176      -0.2854      1.00000
    177      -0.1939      1.00000
    178      -0.0828      1.00000
    179       0.2748      1.00000
    180       2.2277      0.00000
    181       3.8036      0.00000
    182       4.0084      0.00000
    183       4.4868      0.00000
    184       4.5634      0.00000
    185       4.5864      0.00000
 spin component 1
 k-point     3 :       0.0000   -0.5000    0.0000
  band No.  band energies     occupation
    174      -0.3566      1.00000
    175      -0.3323      1.00000
    176      -0.3182      1.00000
    177      -0.1574      1.00000
    178       0.0123      1.00000
    179       0.1236      1.00000
    180       2.0011      0.00000
    181       3.9715      0.00000
    182       4.1251      0.00000
    183       4.3956      0.00000
    184       4.4876      0.00000
    185       4.5267      0.00000
```

| Pattern | Separation, forward (eV) | Reversed (eV) | Their mean (eV) | Less that at rest (meV) | Valence edge's shift (meV) | Conduction edge's shift (meV) |
| --- | --- | --- | --- | --- | --- | --- |
| 1 | 1.6773 | 2.0550 | 1.8661 | +52.6 | −74.6 | −22.0 |
| 2 | 1.3591 | 2.4083 | 1.8837 | +70.1 | −44.4 | +25.7 |
| 3 | 1.9328 | 1.7263 | 1.8296 | +16.0 | +29.2 | +45.1 |

The mean shift of the gap is +46.2 meV, with a standard error of 16.0 meV over the 3 patterns.

### Wider groups of levels

Displacements also make the edge's levels repel those a little further out. That narrows the gap in the real crystal too, but a supercell holds only a few of those levels, and one that happens to lie close can push far too hard. In a flat band the outermost level is also just that of the site which the displacements favour most. The mean of a wider group, cut off at the widest spacing between 0.15 and 0.35 eV from the edge, has none of these effects among its own levels, real or not, though it keeps those with deeper ones, and may take in other bands that move differently. Its difference from the edge's own shift is counted as an error. In the main supercell the wide groups have 1 and 1 of the valence and conduction levels, whose means lie 1.8136 eV apart at rest.

| Supercell | T (K) | Pattern | Separation, forward (eV) | Reversed (eV) | Their mean less that at rest (meV) |
| --- | --- | --- | --- | --- | --- |
| Main | 0 | 1 | 1.7343 | 1.8863 | −3.3 |
| Main | 0 | 2 | 1.5882 | 2.0362 | −1.4 |
| Main | 0 | 3 | 1.8554 | 1.7417 | −15.0 |
| Main | 150 | 1 | 1.7056 | 1.9831 | +30.8 |
| Main | 150 | 2 | 1.4700 | 2.2396 | +41.2 |
| Main | 150 | 3 | 1.8982 | 1.7462 | +8.6 |
| Main | 300 | 1 | 1.6773 | 2.0550 | +52.6 |
| Main | 300 | 2 | 1.3591 | 2.4083 | +70.1 |
| Main | 300 | 3 | 1.9328 | 1.7263 | +16.0 |

### The amplitudes against DFT's forces

The displaced supercells also test the amplitudes. DFT's forces F do the work W = −F·u against the displacements u, which for harmonic motion is twice the energy E above rest. So 2E − W/2 is the quadratic part of DFT's energy, which should equal the potential's harmonic energy, and W/2 − E is the quartic part.

| T (K) | Pattern | Potential's harmonic energy (eV) | E, mean of the pair (eV) | W, mean of the pair (eV) | Quadratic part (eV) | Quartic part (eV) |
| --- | --- | --- | --- | --- | --- | --- |
| 0 | 1 | 0.280 | 0.298 | 0.602 | 0.294 | 0.003 |
| 0 | 2 | 0.280 | 0.297 | 0.597 | 0.295 | 0.002 |
| 0 | 3 | 0.280 | 0.276 | 0.559 | 0.273 | 0.003 |
| 150 | 1 | 0.801 | 0.950 | 2.120 | 0.840 | 0.110 |
| 150 | 2 | 0.801 | 0.918 | 1.945 | 0.863 | 0.055 |
| 150 | 3 | 0.801 | 0.836 | 1.767 | 0.787 | 0.048 |
| 300 | 1 | 1.535 | 2.073 | 5.254 | 1.518 | 0.554 |
| 300 | 2 | 1.535 | 1.870 | 4.152 | 1.664 | 0.206 |
| 300 | 3 | 1.535 | 1.695 | 3.761 | 1.511 | 0.185 |

The mean work over twice the potential's mean harmonic energy is r = 1.046 at 0 K, r = 1.213 at 150 K and r = 1.429 at 300 K. A ratio above 1, from either part, means that DFT's own amplitudes would be smaller. Their squares, and with them the shift, go as 1/√r at 0 K and nearer to 1/r when warm.

### Along molecular dynamics at 300 K

Harmonic displacements can strain bonds that real motion would keep, both because they run in straight lines and because the potential's modes are laid on DFT's positions, which aren't quite its own. As a check, the main supercell was also run by classical Langevin dynamics in PET-MAD at the static lattice, in steps of 3 fs. Every atom was given a mass of 30 u, which leaves classical averages over positions unchanged. This has the potential's full anharmonicity, and no zero-point motion. The shifts are measured from the potential's own structure at rest, which cancels part of its error in the structure. In DFT that structure lies +0.785 eV from the one used above, with a root mean square force of 0.335 eV/Å, and its levels were:

```
 spin component 2
 k-point     2 :       0.3333    0.0000    0.0000
  band No.  band energies     occupation
    174      -0.3669      1.00000
    175      -0.3362      1.00000
    176      -0.3226      1.00000
    177      -0.1148      1.00000
    178       0.3640      1.00000
    179       0.6245      1.00000
    180       1.9443      0.00000
    181       3.8600      0.00000
    182       4.1435      0.00000
    183       4.4288      0.00000
    184       4.6956      0.00000
    185       4.6969      0.00000
 spin component 2
 k-point     3 :       0.0000   -0.5000    0.0000
  band No.  band energies     occupation
    174      -0.3507      1.00000
    175      -0.3400      1.00000
    176      -0.1189      1.00000
    177       0.0365      1.00000
    178       0.4078      1.00000
    179       0.4365      1.00000
    180       1.6896      0.00000
    181       3.9462      0.00000
    182       4.3095      0.00000
    183       4.3583      0.00000
    184       4.6459      0.00000
    185       4.6939      0.00000
```

Its gap is 1.0651 eV, −748.5 meV from that of DFT's structure. As above, the valence edge is the mean of 1 and the conduction edge of 1 of its levels, and their separation is 1.6896 − 0.6245 = 1.0651 eV.

Snapshot 1, at 3 ps:

```
 spin component 2
 k-point     2 :       0.3333    0.0000    0.0000
  band No.  band energies     occupation
    174      -0.3103      1.00000
    175      -0.1727      1.00000
    176      -0.1099      1.00000
    177      -0.0759      1.00000
    178       0.4079      1.00000
    179       0.7788      0.99445
    180       1.6060      0.00000
    181       4.0295      0.00000
    182       4.4186      0.00000
    183       4.5120      0.00000
    184       4.5389      0.00000
    185       4.5965      0.00000
 spin component 2
 k-point     3 :       0.0000   -0.5000    0.0000
  band No.  band energies     occupation
    174      -0.1776      1.00000
    175      -0.1336      1.00000
    176      -0.1203      1.00000
    177      -0.0188      1.00000
    178       0.4801      1.00000
    179       0.5516      1.00000
    180       1.4645      0.00000
    181       4.2201      0.00000
    182       4.2754      0.00000
    183       4.4794      0.00000
    184       4.5074      0.00000
    185       4.5469      0.00000
```

Snapshot 2, at 4.2 ps:

```
 spin component 2
 k-point     2 :       0.3333    0.0000    0.0000
  band No.  band energies     occupation
    174      -0.2720      1.00000
    175      -0.2426      1.00000
    176      -0.1778      1.00000
    177      -0.1049      1.00000
    178       0.3452      1.00000
    179       0.5681      1.00000
    180       1.6059      0.00000
    181       4.0246      0.00000
    182       4.1907      0.00000
    183       4.4740      0.00000
    184       4.4945      0.00000
    185       4.5468      0.00000
 spin component 2
 k-point     3 :       0.0000   -0.5000    0.0000
  band No.  band energies     occupation
    174      -0.2692      1.00000
    175      -0.2230      1.00000
    176      -0.0609      1.00000
    177      -0.0241      1.00000
    178       0.2405      1.00000
    179       0.4740      1.00000
    180       1.4781      0.00000
    181       3.9995      0.00000
    182       4.2565      0.00000
    183       4.3725      0.00000
    184       4.4900      0.00000
    185       4.5255      0.00000
```

Snapshot 3, at 5.4 ps:

```
 spin component 2
 k-point     2 :       0.3333    0.0000    0.0000
  band No.  band energies     occupation
    174      -0.1073      1.00000
    175      -0.0466      1.00000
    176       0.0182      1.00000
    177       0.0758      1.00000
    178       0.3957      1.00000
    179       0.6024      1.00000
    180       1.9781      0.00000
    181       3.7636      0.00000
    182       4.0937      0.00000
    183       4.3682      0.00000
    184       4.4535      0.00000
    185       4.6766      0.00000
 spin component 2
 k-point     3 :       0.0000   -0.5000    0.0000
  band No.  band energies     occupation
    174      -0.1015      1.00000
    175      -0.0314      1.00000
    176       0.0071      1.00000
    177       0.1596      1.00000
    178       0.3492      1.00000
    179       0.5105      1.00000
    180       1.7615      0.00000
    181       3.8088      0.00000
    182       4.0676      0.00000
    183       4.3361      0.00000
    184       4.4968      0.00000
    185       4.6220      0.00000
```

Snapshot 4, at 6.6 ps:

```
 spin component 2
 k-point     2 :       0.3333    0.0000    0.0000
  band No.  band energies     occupation
    174      -0.2648      1.00000
    175      -0.2304      1.00000
    176      -0.1493      1.00000
    177      -0.1037      1.00000
    178       0.4032      1.00000
    179       0.6971      1.00000
    180       2.2531      0.00000
    181       3.7871      0.00000
    182       4.2532      0.00000
    183       4.4216      0.00000
    184       4.5307      0.00000
    185       4.6089      0.00000
 spin component 2
 k-point     3 :       0.0000   -0.5000    0.0000
  band No.  band energies     occupation
    174      -0.1769      1.00000
    175      -0.1496      1.00000
    176      -0.1308      1.00000
    177      -0.0825      1.00000
    178       0.4682      1.00000
    179       0.5569      1.00000
    180       2.0690      0.00000
    181       3.9853      0.00000
    182       4.1741      0.00000
    183       4.3345      0.00000
    184       4.4343      0.00000
    185       4.5015      0.00000
```

Snapshot 5, at 7.8 ps:

```
 spin component 2
 k-point     2 :       0.3333    0.0000    0.0000
  band No.  band energies     occupation
    174      -0.2161      1.00000
    175      -0.1793      1.00000
    176      -0.0371      1.00000
    177      -0.0162      1.00000
    178       0.3318      1.00000
    179       0.6955      1.00000
    180       2.2546      0.00000
    181       3.7563      0.00000
    182       4.2726      0.00000
    183       4.4300      0.00000
    184       4.4710      0.00000
    185       4.5238      0.00000
 spin component 2
 k-point     3 :       0.0000   -0.5000    0.0000
  band No.  band energies     occupation
    174      -0.2190      1.00000
    175      -0.1398      1.00000
    176      -0.0455      1.00000
    177      -0.0111      1.00000
    178       0.3695      1.00000
    179       0.6726      1.00000
    180       2.0558      0.00000
    181       3.9646      0.00000
    182       4.0676      0.00000
    183       4.3792      0.00000
    184       4.4220      0.00000
    185       4.4842      0.00000
```

Snapshot 6, at 9 ps:

```
 spin component 2
 k-point     2 :       0.3333    0.0000    0.0000
  band No.  band energies     occupation
    174      -0.2082      1.00000
    175      -0.1776      1.00000
    176      -0.1359      1.00000
    177      -0.0391      1.00000
    178       0.1442      1.00000
    179       0.4680      1.00000
    180       1.9368      0.00000
    181       3.6727      0.00000
    182       3.9196      0.00000
    183       4.3424      0.00000
    184       4.5638      0.00000
    185       4.6196      0.00000
 spin component 2
 k-point     3 :       0.0000   -0.5000    0.0000
  band No.  band energies     occupation
    174      -0.1745      1.00000
    175      -0.1194      1.00000
    176      -0.0492      1.00000
    177       0.0054      1.00000
    178       0.1564      1.00000
    179       0.4078      1.00000
    180       1.7616      0.00000
    181       3.8321      0.00000
    182       3.8650      0.00000
    183       4.1328      0.00000
    184       4.5430      0.00000
    185       4.5599      0.00000
```

Snapshot 7, at 10.2 ps:

```
 spin component 2
 k-point     2 :       0.3333    0.0000    0.0000
  band No.  band energies     occupation
    174      -0.2776      1.00000
    175      -0.2191      1.00000
    176      -0.1231      1.00000
    177       0.0659      1.00000
    178       0.3532      1.00000
    179       0.5466      1.00000
    180       1.8689      0.00000
    181       3.7892      0.00000
    182       3.8252      0.00000
    183       4.2913      0.00000
    184       4.6007      0.00000
    185       4.6083      0.00000
 spin component 2
 k-point     3 :       0.0000   -0.5000    0.0000
  band No.  band energies     occupation
    174      -0.2724      1.00000
    175      -0.2011      1.00000
    176       0.0013      1.00000
    177       0.2037      1.00000
    178       0.3278      1.00000
    179       0.4596      1.00000
    180       1.6654      0.00000
    181       3.8646      0.00000
    182       3.9822      0.00000
    183       4.0572      0.00000
    184       4.5411      0.00000
    185       4.5700      0.00000
```

Snapshot 8, at 11.4 ps:

```
 spin component 2
 k-point     2 :       0.3333    0.0000    0.0000
  band No.  band energies     occupation
    174      -0.3001      1.00000
    175      -0.2045      1.00000
    176      -0.1594      1.00000
    177      -0.0109      1.00000
    178       0.5636      1.00000
    179       0.7187      1.00000
    180       1.5459      0.00000
    181       3.9358      0.00000
    182       4.0804      0.00000
    183       4.3410      0.00000
    184       4.4491      0.00000
    185       4.4961      0.00000
 spin component 2
 k-point     3 :       0.0000   -0.5000    0.0000
  band No.  band energies     occupation
    174      -0.2333      1.00000
    175      -0.1378      1.00000
    176      -0.0326      1.00000
    177       0.0074      1.00000
    178       0.5620      1.00000
    179       0.6604      1.00000
    180       1.4042      0.00000
    181       3.9615      0.00000
    182       4.1283      0.00000
    183       4.1590      0.00000
    184       4.4385      0.00000
    185       4.4884      0.00000
```

| Snapshot | Potential's energy above rest (eV) | DFT's (eV) | Valence edge (eV) | Conduction edge (eV) | Shift of their separation (meV) | The same by the wide groups (meV) |
| --- | --- | --- | --- | --- | --- | --- |
| 1 | 1.458 | 1.578 | 0.7788 | 1.4645 | −379.4 | −379.4 |
| 2 | 1.239 | 1.392 | 0.5681 | 1.4781 | −155.1 | −155.1 |
| 3 | 1.675 | 1.705 | 0.6024 | 1.7615 | +94.0 | +94.0 |
| 4 | 1.464 | 0.915 | 0.6971 | 2.0690 | +306.8 | +306.8 |
| 5 | 1.543 | 0.996 | 0.6955 | 2.0558 | +295.2 | +295.2 |
| 6 | 2.124 | 2.124 | 0.4680 | 1.7616 | +228.5 | +228.5 |
| 7 | 1.665 | 1.579 | 0.5466 | 1.6654 | +53.7 | +53.7 |
| 8 | 1.261 | 1.688 | 0.7187 | 1.4042 | −379.6 | −379.6 |

The mean shift is +8.0 meV, with a standard error of 99.7 meV over the 8 snapshots. The wide groups, of 1 and 1 levels, give +8.0 meV, and that difference, the standard error and the difference between the two gaps at rest make an error bar of 755.1 meV in quadrature. DFT's mean energy above rest is 0.96 times the potential's. In the snapshots the root mean square displacements along one axis are 9.7 pm for Mn, 18.8 pm for Br, 14.2 pm for Sr, 20.1 pm for Cs, 18.0 pm for Hg and 11.9 pm for Pb, and the farthest that any atom lies from its site is 1.00 Å.

### Polar waves longer than the supercell

A periodic supercell holds no wave longer than itself, and so misses the long-range field of those longitudinal optical phonons, which binds a free electron and a free hole. That part is added by Fröhlich's model, to lowest order, over a sphere of wave vectors with the volume of the supercell's zone. Its radius is q = (6π²/1465)^(1/3) = 0.3432 Å⁻¹. A phonon of energy ħω and strength s moves an edge of mass m into the gap by s (e²k/π) [(n + 1) arctan(q/k) + (n/2) ln|(q − k)/(q + k)|], where k = √(2mω/ħ), n is its Bose occupation and e² = 14.400 eV Å. The second term, for absorption, works against the first, so this part need not grow on warming. Its singularity at q = k is rounded off over a tenth of k.

The phonons and strengths are the poles of the inverse of the direction-averaged permittivity, from this structure's Born charges, modes at Γ and electronic permittivity, ε∞ = 3.540. Those three are taken from the calculation of the permittivity and Born charges, by perturbation theory and finite displacements. The strengths add up to 0.1948, which is 1/ε∞ less the inverse of the static permittivity. The bands' curvatures are second differences of VASP's r²SCAN levels in the relaxed structure, at each edge and 0.05 Å⁻¹ to either side of it:

| Inverse mass (1/mₑ) | Along x | Along y | Along z |
| --- | --- | --- | --- |
| Holes | 1.417 | 1.732 | 0.992 |
| Electrons | 0.546 | 2.971 | 2.184 |

The masses are the inverses of these. The formula is averaged over 400 directions d, along each of which the inverse mass is the sum of d²/m over x, y and z. Those masses are from a run without a U that started from parallel spins, and the permittivity has its own calculation's spin order and U, so they need not be of the supercell's electronic state.

| Phonon (meV) | Strength s | Hole at 0 K (meV) | Electron at 0 K (meV) | Hole at 150 K (meV) | Electron at 150 K (meV) | Hole at 300 K (meV) | Electron at 300 K (meV) |
| --- | --- | --- | --- | --- | --- | --- | --- |
| 2.99 | 0.0005 | 0.1 | 0.1 | 0.4 | 0.3 | 0.7 | 0.6 |
| 3.14 | 0.0006 | 0.1 | 0.1 | 0.4 | 0.4 | 0.8 | 0.7 |
| 3.22 | 0.0005 | 0.1 | 0.1 | 0.4 | 0.3 | 0.7 | 0.6 |
| 4.26 | 0.0001 | 0.0 | 0.0 | 0.1 | 0.1 | 0.2 | 0.2 |
| 4.30 | 0.0003 | 0.1 | 0.0 | 0.2 | 0.2 | 0.3 | 0.3 |
| 4.49 | 0.0002 | 0.0 | 0.0 | 0.1 | 0.1 | 0.2 | 0.2 |
| 4.95 | 0.0004 | 0.1 | 0.1 | 0.3 | 0.3 | 0.5 | 0.5 |
| 5.54 | 0.0016 | 0.3 | 0.3 | 0.9 | 0.9 | 1.7 | 1.5 |
| 5.94 | 0.0003 | 0.1 | 0.1 | 0.2 | 0.1 | 0.3 | 0.2 |
| 6.03 | 0.0006 | 0.1 | 0.1 | 0.4 | 0.3 | 0.6 | 0.6 |
| 6.24 | 0.0025 | 0.6 | 0.5 | 1.4 | 1.3 | 2.6 | 2.3 |
| 6.41 | 0.0019 | 0.4 | 0.4 | 1.1 | 1.0 | 1.9 | 1.7 |
| 6.87 | 0.0001 | 0.0 | 0.0 | 0.1 | 0.1 | 0.1 | 0.1 |
| 6.98 | 0.0057 | 1.4 | 1.3 | 3.2 | 2.9 | 5.6 | 5.1 |
| 7.23 | 0.0005 | 0.1 | 0.1 | 0.3 | 0.2 | 0.5 | 0.4 |
| 7.35 | 0.0013 | 0.3 | 0.3 | 0.7 | 0.7 | 1.3 | 1.2 |
| 7.54 | 0.0003 | 0.1 | 0.1 | 0.1 | 0.1 | 0.3 | 0.2 |
| 7.90 | 0.0007 | 0.2 | 0.2 | 0.4 | 0.3 | 0.6 | 0.6 |
| 8.07 | 0.0001 | 0.0 | 0.0 | 0.1 | 0.1 | 0.1 | 0.1 |
| 8.37 | 0.0014 | 0.4 | 0.3 | 0.8 | 0.7 | 1.3 | 1.2 |
| 8.60 | 0.0065 | 1.8 | 1.6 | 3.4 | 3.1 | 5.8 | 5.3 |
| 9.79 | 0.0138 | 4.0 | 3.6 | 7.2 | 6.5 | 11.8 | 10.7 |
| 9.94 | 0.0008 | 0.2 | 0.2 | 0.4 | 0.4 | 0.7 | 0.7 |
| 10.23 | 0.0207 | 6.1 | 5.5 | 10.6 | 9.6 | 17.4 | 15.8 |
| 11.92 | 0.0005 | 0.2 | 0.1 | 0.2 | 0.2 | 0.4 | 0.4 |
| 12.35 | 0.0024 | 0.8 | 0.7 | 1.2 | 1.1 | 1.9 | 1.7 |
| 12.44 | 0.0001 | 0.0 | 0.0 | 0.1 | 0.1 | 0.1 | 0.1 |
| 13.72 | 0.0068 | 2.3 | 2.1 | 3.3 | 3.0 | 5.2 | 4.7 |
| 14.78 | 0.0012 | 0.4 | 0.4 | 0.6 | 0.5 | 0.9 | 0.8 |
| 15.34 | 0.0004 | 0.1 | 0.1 | 0.2 | 0.2 | 0.3 | 0.3 |
| 16.47 | 0.0141 | 5.1 | 4.6 | 6.9 | 6.2 | 10.2 | 9.2 |
| 17.72 | 0.0014 | 0.5 | 0.5 | 0.7 | 0.6 | 1.0 | 0.9 |
| 19.61 | 0.0002 | 0.1 | 0.1 | 0.1 | 0.1 | 0.1 | 0.1 |
| 19.84 | 0.0002 | 0.1 | 0.1 | 0.1 | 0.1 | 0.1 | 0.1 |
| 21.50 | 0.0009 | 0.4 | 0.3 | 0.4 | 0.4 | 0.6 | 0.5 |
| 21.75 | 0.0069 | 2.8 | 2.6 | 3.4 | 3.1 | 4.7 | 4.3 |
| 23.47 | 0.0645 | 27.4 | 24.8 | 31.9 | 29.0 | 43.2 | 39.3 |
| 24.36 | 0.0340 | 14.7 | 13.3 | 16.9 | 15.3 | 22.7 | 20.6 |
| Sum | 0.1948 | 71.5 | 64.6 | 99.2 | 89.9 | 147.4 | 133.7 |

Both edges move into the gap, so its shift is minus their sum. A band isn't parabolic over the whole sphere, so the sum is repeated with every mass halved and doubled, and the larger change is its error bar.

| T (K) | Shift of the gap (meV) | With the masses halved | Doubled | Error bar |
| --- | --- | --- | --- | --- |
| 0 | −136.1 | −99.6 | −183.3 | 47.1 |
| 150 | −189.1 | −139.5 | −251.4 | 62.3 |
| 300 | −281.1 | −209.1 | −368.6 | 87.5 |

Fröhlich's coupling constant, the sum of s e²k/2ħω averaged over directions, is 5.01 for holes and 4.49 for electrons with these masses. The carriers' calculation uses its own bands' thermally averaged masses and one effective phonon, so its constants differ.

### Thermal expansion

The supercells keep the static lattice. In the calculation of compression and biaxial strain, VASP's relaxations under pressure changed this polymorph's gap by dE/d ln V = 1.48 eV. The calculation of thermal expansion and heat capacity works to first order in the phonons' Grüneisen tensors, in the structure search's learned potential, which isn't PET-MAD. It gave the volume's expansion coefficient, in 10⁻⁶/K, as 88.0 at 100 K, 94.7 at 200 K and 96.1 at 300 K. That is joined by straight lines from zero at 0 K and integrated. This leaves out the expansion by zero-point motion, and takes the cell to swell in the shape in which it shrinks under pressure.

| T (K) | ΔV/V | Shift of the gap (meV) |
| --- | --- | --- |
| 150 | 0.00888 | 1.48 eV × 0.00888 = +13.2 |
| 300 | 0.02307 | 1.48 eV × 0.02307 = +34.2 |

### Error bars and the sum

The sampling error is the standard error over the patterns. The error from the choice of levels is the difference from the wide groups' mean shifts, of −6.6 meV at 0 K, +26.9 meV at 150 K and +46.2 meV at 300 K. The error from the amplitudes is the shift times |1/√r − 1| at 0 K, and times |1/r − 1| above.

| T (K) | Sampling (meV) | Choice of levels (meV) | Supercell's size, by the wider groups (meV) | Amplitudes (meV) | In quadrature (meV) | DFT's restoring work over the harmonic one |
| --- | --- | --- | --- | --- | --- | --- |
| 0 | 4.3 | 0.0 | not tested | 0.1 | 4.3 | 1.05 |
| 150 | 9.6 | 0.0 | not tested | 4.7 | 10.7 | 1.21 |
| 300 | 16.0 | 0.0 | not tested | 13.9 | 21.1 | 1.43 |

The parts add up as follows, and their bars in quadrature.

| T (K) | In the supercell (meV) | By longer polar waves (meV) | By expansion (meV) | In all (meV) |
| --- | --- | --- | --- | --- |
| 0 | −7 ± 4 | −136 ± 47 | 0 | −143 ± 47 |
| 150 | +27 ± 11 | −189 ± 62 | +13 | −149 ± 63 |
| 300 | +46 ± 21 | −281 ± 87 | +34 | −201 ± 90 |
| 300, by classical dynamics | +8 ± 755 | −281 ± 87 | +34 | −239 ± 760 |

Between 150 and 300 K the slope is (−201 − (−149))/150 = −0.347 meV/K. The patterns' own slopes in the supercell are +0.145, +0.193 and +0.049 meV/K, with a standard error of 0.042. The errors from the levels, the size and the amplitudes change between those temperatures by 0.000, 0.000 and 0.061 meV/K, and all four in quadrature give ±0.074 meV/K.

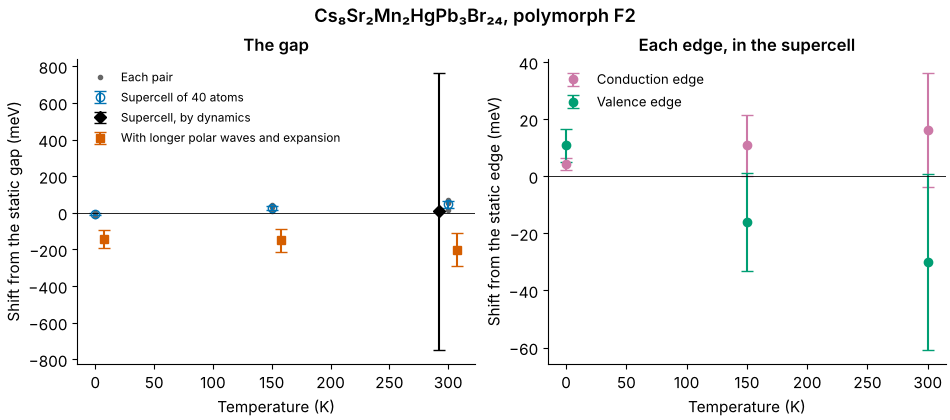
The gap's shift from its value with the atoms at rest, with its error bars (left), and each edge's shift in the main supercell, with its standard error (right). Points of one temperature are set a little apart. The diamond is measured from the potential's own structure at rest.

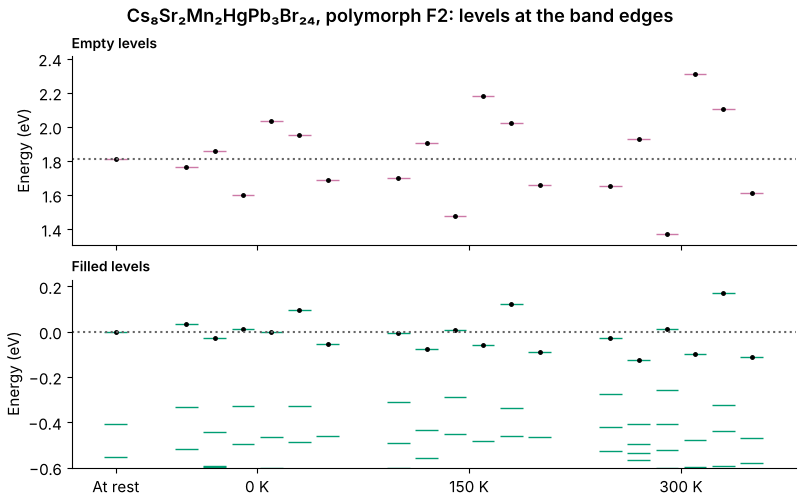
The levels at each band edge's wave vector in the main supercell, at rest and in each displaced arrangement that is used, measured from the highest filled level at rest. Black dots are the means that stand for the edges, and the dotted lines are those at rest.

### Limits

No bar covers the functional's error in the coupling, or the error of the expansion's part. Self-trapping, spin disorder and spin–orbit coupling are left out. Each edge is followed at one wave vector and in one spin, and another may pass it.

The phonons are those of the potential's own structure, whose atoms lie up to 0.18 Å from DFT's.

At 300 K DFT's restoring work is over 1.25 times the harmonic one. The amplitudes' error is then one-sided, towards a smaller shift.

The row by dynamics has 8 snapshots of the potential's anharmonic motion, in which DFT's energy above rest is 0.96 times the potential's and atoms lie up to 1.00 Å from their sites. It is measured from the potential's own structure, whose gap is 1.065 eV and on which DFT's root mean square force is 0.33 eV/Å, so its edges need not be the same states. Its bar covers that gap's difference from DFT's structure's, sampling and the choice of levels. It lacks the supercell's zero-point motion, so it can't be set against the row at 0 K.

Fröhlich's coupling constant is 5.0 for holes and 4.5 for electrons, from the masses at the very edges and summed over all polar phonons (thermally averaged masses and one effective phonon, as used for mobility, give other values). The longer polar waves are taken only to lowest order, which no bar covers.

The longer polar waves' part is for a free electron and a free hole, and would be smaller for a bound pair. Its bar is from halving and doubling the masses. They come from a run without a U that started from parallel spins, so this state's own may lie outside that range.

The expansion by zero-point motion is left out.

Harmonic motion would pass 25 pm at 600 K, so no harmonic displacements were made above 300 K.

Of the two rows at 300 K the harmonic one is the main result, as it has the zero-point motion, and the one by dynamics is a check on it.

### Wall time and hardware

Phonons by finite displacements in PET-MAD, supercells of 40 atoms: 40 s of wall time on 16 virtual x86-64 CPUs (Intel(R) Xeon(R) Processor @ 2.80GHz), loading included
Molecular dynamics in PET-MAD, 40 atoms, 3800 steps: 414 s of wall time on 16 virtual x86-64 CPUs (AMD EPYC), loading included

## Absorption with the atoms in motion, of Cs8Sr2Mn2HgPb3Br24 in polymorph F2

Structure: F2-1 (P-1), 40 atoms, which stands for 65% of the polymorph's weight at 300 K; these results are for that ordering alone
Spins: collinear, with opposed sublattices (Mn↑, Mn↓), held fully ordered at every temperature; U − J: Mn 1.7 eV, from the calculation of the Hubbard U

Displacing a supercell's atoms lets light drive transitions that the static crystal forbids, by momentum or by symmetry, and it shifts and smears the allowed ones. So the independent-particle spectrum of the main supercell of 40 atoms, from the calculation of the gap against temperature, is compared at rest and as displaced for 300 K. Each is VASP's, in r²SCAN+rVV10+U at the held density, on a 3×2×2 mesh of 6 distinct wave vectors, with Gaussians of 0.1 eV. It is used up to 5.94 eV, within which the empty bands cover every transition. The density comes from one wave vector and the mesh need not have the crystal's symmetry, so directions that should be alike can differ a little.

### At rest

The least gap on the mesh is 1.9429 eV. VASP printed these diagonal components:

```
  frequency dependent IMAGINARY DIELECTRIC FUNCTION (independent particle, no local field effects) density-density
     E(ev)      X         Y         Z
    1.000000    0.000000    0.000000    0.000000
    1.100000    0.000000    0.000000    0.000000
    1.200000    0.000000    0.000000    0.000000
    1.300000    0.000000    0.000000    0.000000
    1.400000    0.000000    0.000000    0.000000
    1.500000    0.000000    0.000000    0.000000
    1.600000    0.000000    0.000000    0.000000
    1.700000    0.000000    0.000001    0.000001
    1.800000    0.000008    0.000946    0.000504
    1.900000    0.001564    0.087584    0.047478
    2.000000    0.056200    1.231636    0.684966
    2.100000    0.481061    2.753790    1.590952
    2.200000    1.072764    1.271734    0.870317
    2.300000    0.892805    1.243953    0.888613
    2.400000    0.471938    1.735423    1.029372
    2.500000    0.273381    1.151929    0.696721
    2.600000    0.320212    1.254459    0.763020
    2.700000    0.145436    1.184722    0.829491
    2.800000    0.120853    0.624734    0.563983
    2.900000    0.221386    0.637311    0.533765
    3.000000    0.449367    0.782898    0.716968
    3.100000    0.434321    0.889292    0.720005
    3.200000    0.285842    0.601795    0.473544
    3.300000    0.206441    0.425573    0.330592
    3.400000    0.224865    0.722649    0.520286
    3.500000    0.227556    2.266772    1.245238
    3.600000    0.225649    2.218682    1.181952
    3.700000    0.863170    0.993913    0.734219
    3.800000    1.472550    1.268062    0.905591
    3.900000    0.938548    1.564597    0.998989
    4.000000    0.675647    1.644785    1.238773
    4.100000    0.979562    1.558123    1.619660
    4.200000    1.434984    1.501739    2.051318
    4.300000    1.462265    1.624897    1.745147
    4.400000    1.491903    1.394623    1.229636
    4.500000    2.673790    1.559801    1.415289
    4.600000    3.074622    2.032160    2.198102
    4.700000    2.559968    2.654296    2.914376
    4.800000    2.787979    3.573194    3.593807
    4.900000    3.539957    3.731301    4.036083
    5.000000    3.740657    2.777478    3.346003
    5.100000    3.142384    2.142577    2.628531
    5.200000    2.862960    2.544503    2.769424
    5.300000    3.341031    2.963257    3.240349
    5.400000    3.574946    2.964247    3.158898
    5.500000    4.529938    2.791941    3.264498
    5.600000    4.189256    2.337659    3.022816
    5.700000    3.324463    2.203575    2.743536
    5.800000    2.992798    2.705240    2.972798
    5.900000    2.756721    2.914695    2.871925
```

### At 300 K, pattern 1, forward

The least gap on the mesh is 1.7074 eV. VASP printed these diagonal components:

```
  frequency dependent IMAGINARY DIELECTRIC FUNCTION (independent particle, no local field effects) density-density
     E(ev)      X         Y         Z
    1.000000    0.000000    0.000000    0.000000
    1.100000    0.000000    0.000000    0.000000
    1.200000    0.000000    0.000000    0.000000
    1.300000    0.000000    0.000000    0.000000
    1.400000    0.000000    0.000000    0.000000
    1.500000    0.000000    0.000058    0.000038
    1.600000    0.000031    0.007645    0.005008
    1.700000    0.001478    0.141390    0.094956
    1.800000    0.037681    0.505442    0.338662
    1.900000    0.289687    0.938988    0.578216
    2.000000    0.742049    1.141859    0.713193
    2.100000    1.032331    1.255303    0.804491
    2.200000    0.914618    0.980291    0.819469
    2.300000    0.535677    0.796343    0.775952
    2.400000    0.300807    0.990903    0.777535
    2.500000    0.290833    1.097931    0.730053
    2.600000    0.323187    0.847919    0.578986
    2.700000    0.346199    0.782137    0.627695
    2.800000    0.349401    0.640708    0.636059
    2.900000    0.419023    0.717117    0.587189
    3.000000    0.475771    0.643476    0.493586
    3.100000    0.352444    0.502636    0.459879
    3.200000    0.216245    0.519740    0.449070
    3.300000    0.177100    0.494054    0.491711
    3.400000    0.140118    0.428515    0.518765
    3.500000    0.116368    0.778421    0.743313
    3.600000    0.155094    1.183451    1.058090
    3.700000    0.354265    1.630716    1.301024
    3.800000    0.759203    1.835273    1.348384
    3.900000    1.084613    1.415912    1.094988
    4.000000    1.516554    1.464211    1.280666
    4.100000    1.606354    1.501346    1.162873
    4.200000    1.724298    1.803942    1.405069
    4.300000    1.786419    1.970908    1.664993
    4.400000    2.178671    2.175375    1.910517
    4.500000    2.998790    2.728846    2.456445
    4.600000    3.344288    3.041800    2.970573
    4.700000    3.061835    2.998423    2.933543
    4.800000    3.052901    2.832551    2.768413
    4.900000    3.630033    2.955977    3.005674
    5.000000    4.004291    2.996729    3.529271
    5.100000    4.004132    3.141680    3.548056
    5.200000    3.711033    2.986443    3.163295
    5.300000    3.567861    2.556742    2.939344
    5.400000    3.499311    2.456540    2.885181
    5.500000    3.295657    2.452957    3.056503
    5.600000    3.103069    2.605368    3.052220
    5.700000    2.756827    2.636510    2.721421
    5.800000    2.569400    2.410796    2.534513
    5.900000    2.617786    2.347154    2.647424
```

### At 300 K, pattern 1, reversed

The least gap on the mesh is 1.9519 eV. VASP printed these diagonal components:

```
  frequency dependent IMAGINARY DIELECTRIC FUNCTION (independent particle, no local field effects) density-density
     E(ev)      X         Y         Z
    1.000000    0.000000    0.000000    0.000000
    1.100000    0.000000    0.000000    0.000000
    1.200000    0.000000    0.000000    0.000000
    1.300000    0.000000    0.000000    0.000000
    1.400000    0.000000    0.000000    0.000000
    1.500000    0.000000    0.000000    0.000000
    1.600000    0.000000    0.000000    0.000000
    1.700000    0.000008    0.000002    0.000000
    1.800000    0.002064    0.000557    0.000134
    1.900000    0.077617    0.027397    0.009351
    2.000000    0.477222    0.280269    0.141046
    2.100000    0.770816    0.739236    0.492635
    2.200000    0.792826    0.956714    0.813777
    2.300000    0.710169    1.009407    0.986783
    2.400000    0.372844    1.555339    1.118651
    2.500000    0.149080    1.841829    1.040273
    2.600000    0.134947    1.403129    0.809347
    2.700000    0.138355    0.739877    0.624475
    2.800000    0.132364    0.548312    0.491346
    2.900000    0.219317    0.762623    0.450308
    3.000000    0.294807    0.867784    0.579637
    3.100000    0.314940    0.763121    0.658095
    3.200000    0.347631    0.650514    0.587430
    3.300000    0.473538    0.842692    0.627777
    3.400000    0.733534    1.153131    0.767445
    3.500000    0.958641    1.258837    0.947987
    3.600000    1.053752    1.126861    0.935461
    3.700000    0.929764    1.068535    0.918180
    3.800000    0.918384    1.370960    1.073834
    3.900000    0.932476    1.541525    1.167252
    4.000000    0.868600    1.743435    1.375433
    4.100000    0.769029    2.140369    1.764513
    4.200000    0.947316    2.056615    1.475253
    4.300000    1.443542    2.015695    1.632533
    4.400000    2.166481    1.870285    1.884604
    4.500000    2.459792    1.963410    1.881255
    4.600000    2.661770    2.262390    2.144278
    4.700000    3.133672    2.606220    2.850882
    4.800000    3.272968    3.094459    3.597510
    4.900000    2.906940    2.947620    3.556461
    5.000000    2.725634    2.480794    3.397378
    5.100000    2.895973    2.430032    3.453600
    5.200000    2.992738    2.584760    3.064778
    5.300000    3.196016    2.503281    2.881870
    5.400000    3.458338    2.815222    3.323955
    5.500000    3.412789    3.154306    3.369655
    5.600000    3.334519    3.023932    2.996289
    5.700000    3.535863    2.936972    2.940820
    5.800000    3.555816    2.704758    2.959942
    5.900000    3.239742    2.405628    2.925082
```

### At 300 K, pattern 2, forward

The least gap on the mesh is 1.4232 eV. VASP printed these diagonal components:

```
  frequency dependent IMAGINARY DIELECTRIC FUNCTION (independent particle, no local field effects) density-density
     E(ev)      X         Y         Z
    1.000000    0.000000    0.000000    0.000000
    1.100000    0.000001    0.000000    0.000000
    1.200000    0.000459    0.000055    0.000061
    1.300000    0.032072    0.004167    0.004586
    1.400000    0.325361    0.081491    0.081647
    1.500000    0.652703    0.775858    0.661210
    1.600000    0.631542    1.923251    1.438758
    1.700000    0.600745    1.951430    1.009187
    1.800000    1.192369    2.890430    1.201120
    1.900000    1.090229    2.346294    0.928613
    2.000000    0.544226    1.681677    0.770273
    2.100000    0.507472    1.625337    1.315140
    2.200000    0.420876    1.016229    1.094573
    2.300000    0.308728    0.829255    0.855445
    2.400000    0.249153    0.937415    0.766457
    2.500000    0.261214    0.937927    0.724074
    2.600000    0.310815    0.818785    0.622620
    2.700000    0.348955    0.714431    0.522610
    2.800000    0.370201    0.632419    0.507112
    2.900000    0.327161    0.600844    0.448619
    3.000000    0.244682    0.681706    0.507147
    3.100000    0.184632    0.717943    0.596385
    3.200000    0.152588    0.612915    0.504664
    3.300000    0.254183    0.696312    0.455120
    3.400000    0.757441    0.911135    0.553956
    3.500000    0.997019    1.483280    0.881009
    3.600000    0.820612    2.016923    1.234096
    3.700000    1.035568    1.786255    1.364798
    3.800000    1.369178    1.286885    1.207566
    3.900000    1.223478    1.278720    1.346502
    4.000000    1.151279    1.294868    1.399749
    4.100000    1.261165    1.502565    1.439323
    4.200000    1.282011    1.674290    1.705583
    4.300000    1.446277    1.801927    2.051305
    4.400000    1.654906    2.056724    2.407484
    4.500000    1.836993    2.392573    3.044721
    4.600000    2.039371    2.522118    3.170299
    4.700000    2.521170    2.518232    3.261390
    4.800000    3.326524    2.304225    3.153197
    4.900000    3.732492    2.195976    2.770220
    5.000000    3.755939    2.159589    2.646378
    5.100000    3.416206    2.208935    2.696445
    5.200000    3.269386    2.445927    2.712165
    5.300000    3.535799    2.594234    2.580687
    5.400000    3.460775    2.535697    2.535243
    5.500000    3.120964    2.580369    2.734297
    5.600000    3.102520    2.483403    2.894973
    5.700000    3.174930    2.541111    2.945307
    5.800000    3.024391    2.517735    2.815828
    5.900000    2.943741    2.419022    2.746458
```

### At 300 K, pattern 2, reversed

The least gap on the mesh is 2.3688 eV. VASP printed these diagonal components:

```
  frequency dependent IMAGINARY DIELECTRIC FUNCTION (independent particle, no local field effects) density-density
     E(ev)      X         Y         Z
    1.000000    0.000000    0.000000    0.000000
    1.100000    0.000000    0.000000    0.000000
    1.200000    0.000000    0.000000    0.000000
    1.300000    0.000000    0.000000    0.000000
    1.400000    0.000000    0.000000    0.000000
    1.500000    0.000000    0.000000    0.000000
    1.600000    0.000000    0.000000    0.000000
    1.700000    0.000000    0.000000    0.000000
    1.800000    0.000000    0.000000    0.000000
    1.900000    0.000000    0.000000    0.000000
    2.000000    0.000000    0.000000    0.000000
    2.100000    0.000000    0.000000    0.000000
    2.200000    0.000001    0.000006    0.000003
    2.300000    0.000300    0.001607    0.000842
    2.400000    0.011272    0.058558    0.031200
    2.500000    0.077317    0.309905    0.166827
    2.600000    0.213318    0.490080    0.236713
    2.700000    0.345800    0.765996    0.371815
    2.800000    0.389616    0.749073    0.533923
    2.900000    0.337756    1.205183    0.787212
    3.000000    0.283815    1.458066    0.799978
    3.100000    0.233508    1.108328    0.705854
    3.200000    0.286189    1.121635    0.690381
    3.300000    0.369220    0.983309    0.724287
    3.400000    0.428524    1.196615    0.912785
    3.500000    0.458917    1.768984    1.063595
    3.600000    0.443746    1.648952    0.983028
    3.700000    0.554302    1.121392    0.976248
    3.800000    0.891138    1.027631    1.103486
    3.900000    1.036576    1.038364    1.012643
    4.000000    0.875537    1.215919    1.052412
    4.100000    1.059040    1.314468    1.045750
    4.200000    1.621219    1.834566    1.282822
    4.300000    1.765094    2.321489    1.682459
    4.400000    1.989305    2.477801    1.967261
    4.500000    2.449634    2.517664    2.024197
    4.600000    2.409766    2.838155    2.193785
    4.700000    2.487232    2.842894    2.502990
    4.800000    3.498519    3.001990    3.027882
    4.900000    3.926469    2.813978    3.140160
    5.000000    3.557154    2.468149    3.206119
    5.100000    3.853241    2.588776    3.210771
    5.200000    4.083370    2.743817    3.128132
    5.300000    3.900043    2.902604    3.121771
    5.400000    3.894657    2.875419    3.125699
    5.500000    3.815311    2.835710    3.154278
    5.600000    3.653120    2.990713    3.300333
    5.700000    3.570995    3.089378    3.206073
    5.800000    3.223353    2.993885    2.959733
    5.900000    2.936026    2.830811    2.852402
```

### The onset and the weight

VASP's data file has the same curves more finely. Averaged over the three directions, over steps of 0.02 eV, and over each pair of arrangements, they are:

```
E (eV), at rest, pattern 1, pattern 2
1.20 0.0000 0.0000 0.0001
1.22 0.0000 0.0000 0.0003
1.24 0.0000 0.0000 0.0007
1.26 0.0000 0.0000 0.0016
1.28 0.0000 0.0000 0.0035
1.30 0.0000 0.0000 0.0070
1.32 0.0000 0.0000 0.0129
1.34 0.0000 0.0000 0.0224
1.36 0.0000 0.0000 0.0365
1.38 0.0000 0.0000 0.0560
1.40 0.0000 0.0000 0.0819
1.42 0.0000 0.0000 0.1150
1.44 0.0000 0.0000 0.1569
1.46 0.0000 0.0000 0.2092
1.48 0.0000 0.0000 0.2734
1.50 0.0000 0.0000 0.3488
1.52 0.0000 0.0001 0.4318
1.54 0.0000 0.0001 0.5148
1.56 0.0000 0.0004 0.5873
1.58 0.0000 0.0010 0.6391
1.60 0.0000 0.0022 0.6639
1.62 0.0000 0.0045 0.6618
1.64 0.0000 0.0087 0.6406
1.66 0.0000 0.0156 0.6131
1.68 0.0000 0.0259 0.5939
1.70 0.0000 0.0399 0.5953
1.72 0.0000 0.0574 0.6233
1.74 0.0000 0.0778 0.6766
1.76 0.0000 0.0999 0.7465
1.78 0.0002 0.1231 0.8192
1.80 0.0005 0.1476 0.8790
1.82 0.0015 0.1741 0.9122
1.84 0.0039 0.2043 0.9109
1.86 0.0097 0.2389 0.8742
1.88 0.0221 0.2779 0.8089
1.90 0.0468 0.3204 0.7274
1.92 0.0919 0.3655 0.6446
1.94 0.1678 0.4132 0.5739
1.96 0.2847 0.4646 0.5249
1.98 0.4492 0.5210 0.5011
2.00 0.6597 0.5828 0.5004
2.02 0.9026 0.6479 0.5163
2.04 1.1516 0.7119 0.5397
2.06 1.3722 0.7692 0.5616
2.08 1.5304 0.8154 0.5745
2.10 1.6028 0.8483 0.5737
2.12 1.5843 0.8690 0.5584
2.14 1.4903 0.8800 0.5308
2.16 1.3508 0.8845 0.4955
2.18 1.2018 0.8842 0.4578
2.20 1.0743 0.8793 0.4223
2.22 0.9877 0.8694 0.3922
2.24 0.9472 0.8545 0.3687
2.26 0.9462 0.8362 0.3516
2.28 0.9715 0.8176 0.3401
2.30 1.0084 0.8029 0.3329
2.32 1.0455 0.7957 0.3292
2.34 1.0752 0.7982 0.3284
2.36 1.0931 0.8104 0.3303
2.38 1.0953 0.8299 0.3349
2.40 1.0774 0.8525 0.3426
2.42 1.0353 0.8732 0.3534
2.44 0.9683 0.8868 0.3671
2.46 0.8822 0.8895 0.3828
2.48 0.7899 0.8796 0.3986
2.50 0.7092 0.8577 0.4127
2.52 0.6567 0.8267 0.4235
2.54 0.6428 0.7904 0.4308
2.56 0.6671 0.7527 0.4359
2.58 0.7185 0.7165 0.4412
2.60 0.7784 0.6831 0.4490
2.62 0.8266 0.6525 0.4605
2.64 0.8472 0.6238 0.4751
2.66 0.8331 0.5962 0.4903
2.68 0.7871 0.5693 0.5031
2.70 0.7194 0.5432 0.5113
2.72 0.6432 0.5190 0.5146
2.74 0.5708 0.4980 0.5151
2.76 0.5105 0.4816 0.5160
2.78 0.4659 0.4709 0.5207
2.80 0.4374 0.4668 0.5307
2.82 0.4231 0.4693 0.5461
2.84 0.4206 0.4780 0.5647
2.86 0.4277 0.4916 0.5841
2.88 0.4427 0.5083 0.6021
2.90 0.4645 0.5258 0.6176
2.92 0.4925 0.5418 0.6308
2.94 0.5263 0.5541 0.6421
2.96 0.5652 0.5612 0.6516
2.98 0.6073 0.5626 0.6588
3.00 0.6494 0.5589 0.6622
3.02 0.6860 0.5513 0.6598
3.04 0.7111 0.5413 0.6504
3.06 0.7194 0.5304 0.6342
3.08 0.7088 0.5194 0.6133
3.10 0.6804 0.5085 0.5913
3.12 0.6390 0.4978 0.5725
3.14 0.5910 0.4871 0.5600
3.16 0.5421 0.4768 0.5551
3.18 0.4959 0.4680 0.5565
3.20 0.4540 0.4620 0.5614
3.22 0.4163 0.4609 0.5663
3.24 0.3828 0.4659 0.5693
3.26 0.3546 0.4777 0.5707
3.28 0.3334 0.4956 0.5732
3.30 0.3216 0.5179 0.5810
3.32 0.3213 0.5419 0.5986
3.34 0.3347 0.5650 0.6289
3.36 0.3644 0.5859 0.6728
3.38 0.4148 0.6047 0.7288
3.40 0.4912 0.6238 0.7937
3.42 0.5990 0.6464 0.8636
3.44 0.7393 0.6755 0.9340
3.46 0.9057 0.7123 1.0007
3.48 1.0820 0.7553 1.0597
3.50 1.2439 0.8004 1.1080
3.52 1.3645 0.8422 1.1441
3.54 1.4223 0.8759 1.1684
3.56 1.4083 0.8988 1.1827
3.58 1.3298 0.9118 1.1896
3.60 1.2079 0.9188 1.1909
3.62 1.0719 0.9254 1.1874
3.64 0.9519 0.9375 1.1792
3.66 0.8714 0.9593 1.1671
3.68 0.8429 0.9920 1.1529
3.70 0.8663 1.0341 1.1400
3.72 0.9303 1.0814 1.1315
3.74 1.0157 1.1284 1.1292
3.76 1.1017 1.1692 1.1325
3.78 1.1709 1.1994 1.1396
3.80 1.2136 1.2169 1.1475
3.82 1.2289 1.2221 1.1541
3.84 1.2230 1.2181 1.1579
3.86 1.2053 1.2102 1.1589
3.88 1.1849 1.2046 1.1579
3.90 1.1678 1.2069 1.1561
3.92 1.1570 1.2211 1.1544
3.94 1.1535 1.2481 1.1539
3.96 1.1574 1.2859 1.1551
3.98 1.1686 1.3299 1.1587
4.00 1.1868 1.3745 1.1652
4.02 1.2115 1.4146 1.1752
4.04 1.2427 1.4464 1.1895
4.06 1.2812 1.4688 1.2093
4.08 1.3288 1.4825 1.2359
4.10 1.3863 1.4906 1.2710
4.12 1.4517 1.4971 1.3155
4.14 1.5192 1.5061 1.3694
4.16 1.5809 1.5205 1.4313
4.18 1.6296 1.5416 1.4983
4.20 1.6616 1.5690 1.5666
4.22 1.6777 1.6009 1.6328
4.24 1.6803 1.6355 1.6941
4.26 1.6709 1.6720 1.7494
4.28 1.6482 1.7106 1.7991
4.30 1.6097 1.7526 1.8447
4.32 1.5556 1.7993 1.8885
4.34 1.4915 1.8510 1.9334
4.36 1.4296 1.9073 1.9816
4.38 1.3858 1.9675 2.0346
4.40 1.3748 2.0312 2.0925
4.42 1.4058 2.0988 2.1537
4.44 1.4805 2.1711 2.2157
4.46 1.5930 2.2488 2.2753
4.48 1.7317 2.3308 2.3297
4.50 1.8828 2.4146 2.3772
4.52 2.0323 2.4960 2.4173
4.54 2.1680 2.5708 2.4510
4.56 2.2815 2.6360 2.4798
4.58 2.3695 2.6910 2.5053
4.60 2.4339 2.7372 2.5289
4.62 2.4819 2.7777 2.5521
4.64 2.5239 2.8157 2.5769
4.66 2.5708 2.8534 2.6058
4.68 2.6314 2.8918 2.6424
4.70 2.7108 2.9307 2.6898
4.72 2.8094 2.9694 2.7499
4.74 2.9243 3.0067 2.8217
4.76 3.0507 3.0420 2.9010
4.78 3.1836 3.0742 2.9804
4.80 3.3181 3.1029 3.0510
4.82 3.4489 3.1269 3.1044
4.84 3.5692 3.1456 3.1350
4.86 3.6694 3.1582 3.1412
4.88 3.7385 3.1650 3.1261
4.90 3.7661 3.1670 3.0962
4.92 3.7462 3.1664 3.0596
4.94 3.6793 3.1662 3.0241
4.96 3.5728 3.1690 2.9954
4.98 3.4380 3.1766 2.9760
5.00 3.2878 3.1893 2.9660
5.02 3.1331 3.2055 2.9637
5.04 2.9832 3.2228 2.9670
5.06 2.8459 3.2375 2.9741
5.08 2.7290 3.2459 2.9839
5.10 2.6400 3.2448 2.9958
5.12 2.5855 3.2321 3.0093
5.14 2.5691 3.2075 3.0235
5.16 2.5907 3.1723 3.0376
5.18 2.6458 3.1298 3.0512
5.20 2.7266 3.0839 3.0637
5.22 2.8238 3.0391 3.0753
5.24 2.9271 2.9993 3.0857
5.26 3.0267 2.9682 3.0948
5.28 3.1135 2.9484 3.1017
5.30 3.1800 2.9417 3.1056
5.32 3.2217 2.9486 3.1058
5.34 3.2392 2.9684 3.1017
5.36 3.2387 2.9986 3.0939
5.38 3.2321 3.0352 3.0832
5.40 3.2341 3.0728 3.0713
5.42 3.2575 3.1057 3.0600
5.44 3.3082 3.1290 3.0507
5.46 3.3812 3.1395 3.0443
5.48 3.4613 3.1368 3.0409
5.50 3.5264 3.1232 3.0403
5.52 3.5544 3.1025 3.0421
5.54 3.5305 3.0792 3.0461
5.56 3.4520 3.0567 3.0523
5.58 3.3294 3.0367 3.0607
5.60 3.1833 3.0193 3.0709
5.62 3.0380 3.0032 3.0816
5.64 2.9144 2.9864 3.0911
5.66 2.8257 2.9676 3.0969
5.68 2.7753 2.9459 3.0964
5.70 2.7588 2.9213 3.0873
5.72 2.7676 2.8946 3.0684
5.74 2.7925 2.8670 3.0397
5.76 2.8253 2.8397 3.0035
5.78 2.8596 2.8135 2.9632
5.80 2.8897 2.7893 2.9227
5.82 2.9106 2.7672 2.8857
5.84 2.9180 2.7472 2.8540
5.86 2.9092 2.7291 2.8279
5.88 2.8845 2.7126 2.8065
5.90 2.8474 2.6972 2.7882
5.92 2.8055 2.6821 2.7713
```

Each is summed from zero, a row standing for 0.01 eV on either side, and the table gives the photon energy by which the area reaches each value. Areas are used since the mesh leaves spikes in the curve itself.

| Area under ε₂ from zero (eV) | Reached at rest by (eV) | At 300 K, pattern 1 (eV) | At 300 K, pattern 2 (eV) | Shift (meV) |
| --- | --- | --- | --- | --- |
| 0.01 | 1.961 | 1.796 | 1.450 | −338 ± 173 |
| 0.03 | 2.003 | 1.890 | 1.518 | −299 ± 186 |
| 0.1 | 2.068 | 2.035 | 1.635 | −233 ± 200 |
| 0.3 | 2.210 | 2.272 | 1.903 | −123 ± 184 |
| 1 | 3.169 | 3.415 | 3.283 | +180 ± 66 |
| 3 | 4.710 | 4.692 | 4.658 | −35 ± 17 |

The area in each window, in eV, shows how the motion changes the absorption there.

| Window (eV) | At rest | At 300 K |
| --- | --- | --- |
| 1.0 to 1.5 | 0.0000 | 0.0115 ± 0.0115 |
| 1.5 to 2.0 | 0.0282 | 0.2046 ± 0.1271 |
| 2.0 to 2.5 | 0.5574 | 0.3135 ± 0.1007 |
| 2.5 to 3.0 | 0.3031 | 0.2784 ± 0.0134 |
| 3.0 to 3.5 | 0.2847 | 0.3083 ± 0.0313 |
| 3.5 to 4.0 | 0.5726 | 0.5625 ± 0.0160 |
| 4.0 to 4.5 | 0.7513 | 0.8627 ± 0.0095 |
| 4.5 to 5.0 | 1.4941 | 1.4412 ± 0.0356 |
| 5.0 to 5.5 | 1.5100 | 1.5376 ± 0.0138 |

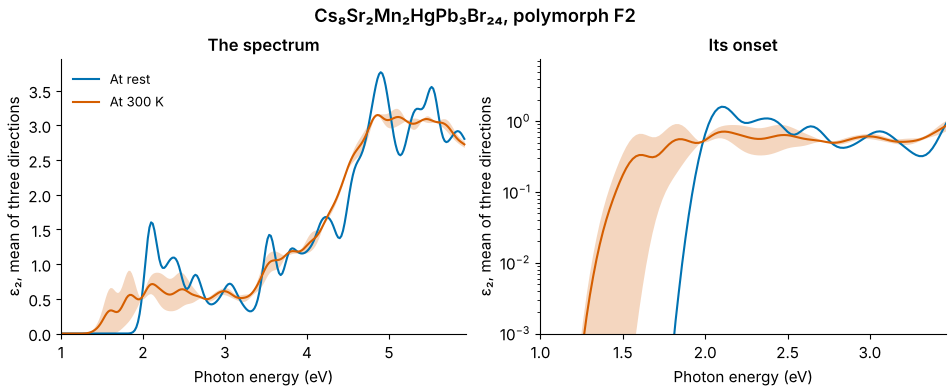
The imaginary part of the permittivity in a supercell of 40 atoms, at rest and displaced as at 300 K, on a linear and a logarithmic scale. The shading spans the two pairs of arrangements. Both curves have the same Gaussian smearing of 0.1 eV.

### Limits

The mesh's least gap at rest is 1.94 eV, against 1.81 eV at the wave vectors where the gap's shift is followed. A mesh this coarse can leave false peaks in either curve, and no finer one was tried.

The smallest areas can follow the smearing's tail and each arrangement's outermost levels, whose least gaps on the mesh are 1.71, 1.95, 1.42 and 2.37 eV. Those depend on the supercell's size, so these shifts aren't the gap's.

Electrons and holes don't interact, the gap is that of r²SCAN+rVV10+U, and spin–orbit coupling, thermal expansion and polar waves longer than the supercell are left out.

The bars are half the difference between two pairs of arrangements, and at least one in the last digit. They cover sampling alone, and two pairs can agree by chance.

The displacements are those of PET-MAD's harmonic phonons, and DFT's restoring work on them is 1.43 times the harmonic one.

### Wall time and hardware

